# Simulated properties of NaFeCuO2, polymorph S1 (part 2 of 3)

The nominal charges in NaFeCuO2 are Na +1, Fe +2, Cu +1 and O -2. A structure search gave the polymorphs and their orderings their names. “The learned potential” is the interatomic potential of that search. Our DFT code, like VASP, is a plane-wave DFT code. These logs supplement a report on the compound, whose other calculations supply the inputs that aren't derived here.

S107, an ordered state of polymorph S1, as relaxed in r²SCAN+rVV10 with no U, in fractional coordinates:
P1; a 3.006, b 15.359, c 15.698, α 104.0, β 90.0, γ 95.6
Na 0.476 0.923 0.407
Na 0.651 0.280 0.371
Na 0.292 0.555 0.415
Na 0.976 0.925 0.241
Na 0.146 0.268 0.196
Na 0.473 0.920 0.072
Na 0.641 0.260 0.021
Na 0.970 0.912 0.899
Na 0.789 0.550 0.594
Na 0.468 0.908 0.731
Na 0.971 0.914 0.569
Na 0.150 0.280 0.549
Fe 0.065 0.105 0.392
Fe 0.889 0.748 0.088
Fe 0.562 0.100 0.223
Fe 0.883 0.737 0.416
Fe 0.058 0.090 0.053
Fe 0.390 0.750 0.254
Fe 0.556 0.087 0.886
Fe 0.378 0.728 0.578
Fe 0.059 0.091 0.722
Fe 0.385 0.741 0.920
Fe 0.563 0.100 0.558
Fe 0.879 0.729 0.749
Cu 0.290 0.548 0.992
Cu 0.734 0.435 0.220
Cu 0.296 0.560 0.245
Cu 0.231 0.430 0.098
Cu 0.793 0.555 0.120
Cu 0.660 0.289 0.841
Cu 0.728 0.423 0.972
Cu 0.159 0.286 0.718
Cu 0.224 0.417 0.847
Cu 0.788 0.545 0.866
Cu 0.723 0.414 0.723
Cu 0.287 0.544 0.741
O 0.529 0.032 0.320
O 0.922 0.816 0.990
O 0.352 0.676 0.018
O 0.102 0.180 0.295
O 0.026 0.025 0.153
O 0.924 0.819 0.328
O 0.348 0.666 0.342
O 0.597 0.168 0.124
O 0.028 0.030 0.484
O 0.425 0.822 0.161
O 0.855 0.679 0.182
O 0.603 0.182 0.465
O 0.020 0.014 0.811
O 0.418 0.807 0.491
O 0.840 0.651 0.506
O 0.594 0.162 0.796
O 0.524 0.020 0.647
O 0.417 0.805 0.819
O 0.848 0.666 0.850
O 0.099 0.172 0.632
O 0.521 0.015 0.982
O 0.913 0.797 0.652
O 0.338 0.646 0.680
O 0.091 0.158 0.958
Na has 3 or 6 O at 2.22–2.46 Å; Fe has 6 O at 2.01–2.26 Å; Cu has 0 or 1 O at 1.89–2.02 Å; Cu–Cu contacts of 2.39–2.48 Å.
By those neighbours, the Na polyhedra share corners and edges with one another and form chains and sheets; the Fe polyhedra share edges with one another and form sheets; no two Cu share an anion. All the bonds between cations and anions together form isolated groups and sheets.

A calculation below may use another cell or other axes, or relax the structure again.

## The vibrations under pressure: polymorph S1 of NaFeCuO2

The state of this polymorph that was run is S107.

The modes are from r²SCAN+rVV10 with a Hubbard U of 4.9 eV on Fe, in our DFT code. The log of the vibrations tells of the spins and the U.

Pressure shortens bonds and usually raises their frequencies, and a mode that falls instead may point to a coming distortion. The elastic constants and the atoms' shifts under strain, from strained cells, gave the cell and the atoms for a small pressure of each sign. Each of those cells then had its force constants calculated as the relaxed one had, by displacements of 0.015 Å in r²SCAN+rVV10 with a Hubbard U of 4.9 eV on Fe, in our DFT code.

The relaxed cell was strained in each of the six ways, in both senses, with the atoms held at their fractional places. The stress in GPa, positive in tension, and the forces in eV/Å are from r²SCAN+rVV10 with a Hubbard U of 4.9 eV on Fe on a mesh of 13×3×3 k-points. Shears are engineering strains, and tensors are listed as xx, yy, zz, yz, xz and xy. Our DFT code returned:

```
strain xx +1%
stress 2.2799 0.8349 1.0209 -0.0104 0.0078 0.0055
O1 0.00086 0.07430 0.01980
O2 0.00086 -0.05651 0.00699
O3 -0.00092 0.07023 0.06125
O4 -0.00073 -0.03589 0.01657
O5 0.00062 0.07788 0.02243
O6 0.00102 -0.07341 -0.02177
O7 0.00104 0.04382 0.01629
O8 -0.00061 -0.04460 0.01384
O9 0.00153 0.07379 0.01733
O10 0.00094 -0.06677 0.00401
O11 -0.00102 0.04442 0.02171
O12 -0.00133 -0.03477 -0.00683
O13 0.00183 0.06233 0.01227
O14 0.00217 -0.07512 -0.03532
O15 0.00474 0.03827 -0.00321
O16 -0.00145 -0.10252 -0.03744
O17 0.00124 0.06378 0.01006
O18 -0.00130 -0.04903 -0.01373
O19 -0.00074 0.12197 0.03062
O20 -0.00210 -0.06067 -0.03965
O21 0.00065 0.07518 0.01983
O22 -0.01171 -0.05283 -0.03233
O23 -0.00037 0.02973 -0.00688
O24 -0.00084 -0.05526 0.00700
Na1 0.00013 -0.00188 -0.00441
Na2 -0.00001 -0.03742 -0.02329
Na3 -0.00158 0.03418 0.01255
Na4 0.00029 -0.00674 -0.00418
Na5 -0.00008 -0.00543 -0.01943
Na6 0.00018 -0.00718 -0.00655
Na7 -0.00004 -0.02348 -0.00418
Na8 0.00007 -0.00365 -0.00298
Na9 0.00184 0.02466 0.03998
Na10 0.00142 -0.00467 -0.00445
Na11 -0.00078 0.00045 -0.00345
Na12 0.00010 -0.03202 -0.00209
Fe1 -0.00016 -0.02357 -0.01285
Fe2 0.00006 -0.01159 -0.04066
Fe3 0.00021 -0.02242 -0.03005
Fe4 0.00006 0.03550 -0.01101
Fe5 0.00029 -0.01190 -0.02535
Fe6 0.00041 0.00441 -0.01471
Fe7 0.00038 0.00295 -0.00811
Fe8 0.00130 0.01477 0.02536
Fe9 -0.00136 0.01250 0.03371
Fe10 -0.00019 -0.03492 -0.04408
Fe11 -0.00030 -0.00201 0.02050
Fe12 0.00261 -0.02954 0.04584
Cu1 0.00042 -0.02839 -0.04395
Cu2 0.00001 0.10733 -0.07562
Cu3 0.00060 -0.06889 -0.05605
Cu4 -0.00028 0.05191 0.05482
Cu5 0.00013 -0.07016 0.01188
Cu6 0.00001 0.04461 -0.05157
Cu7 0.00010 0.06871 0.01190
Cu8 0.00014 0.03249 0.05309
Cu9 -0.00016 0.04241 -0.01794
Cu10 0.00002 -0.04359 -0.00930
Cu11 -0.00001 -0.02762 0.07933
Cu12 -0.00026 -0.04831 0.04459

strain xx -1%
stress -2.5089 -0.8248 -0.9398 -0.0306 -0.0071 -0.0061
O1 -0.00085 -0.06266 -0.02287
O2 -0.00070 0.06994 0.01084
O3 0.00054 -0.08521 -0.01815
O4 0.00086 0.06687 0.00274
O5 -0.00048 -0.06969 -0.01331
O6 -0.00114 0.07789 0.03061
O7 -0.00170 -0.05184 -0.02246
O8 0.00048 0.05792 0.00296
O9 -0.00160 -0.06154 -0.04112
O10 -0.00110 0.07128 0.01438
O11 0.00089 -0.09606 -0.04877
O12 0.00135 0.08109 -0.00015
O13 -0.00183 -0.07309 -0.00552
O14 -0.00164 0.07235 0.03589
O15 -0.00638 -0.07267 0.00051
O16 0.00133 0.04477 0.03533
O17 -0.00142 -0.06887 -0.03223
O18 0.00121 0.06478 0.00474
O19 0.00051 -0.04646 -0.04225
O20 0.00203 0.07285 0.01681
O21 -0.00067 -0.07327 -0.00139
O22 0.01222 0.05850 0.01896
O23 0.00084 -0.04958 -0.02572
O24 0.00054 0.06075 0.02834
Na1 -0.00023 -0.00015 0.00579
Na2 0.00006 0.00758 0.00433
Na3 0.00140 -0.00638 -0.03788
Na4 -0.00023 0.00002 0.00256
Na5 -0.00007 0.02728 0.00914
Na6 -0.00023 -0.00098 0.00022
Na7 0.00021 0.03104 0.00670
Na8 -0.00017 -0.00131 0.00018
Na9 -0.00212 -0.00011 -0.00846
Na10 -0.00124 0.00475 0.00786
Na11 0.00067 0.00146 0.01032
Na12 0.00003 -0.00326 0.03170
Fe1 -0.00012 -0.00368 0.01890
Fe2 0.00003 0.01580 0.01442
Fe3 -0.00041 0.00958 0.01034
Fe4 -0.00057 -0.02971 -0.00957
Fe5 -0.00012 0.00420 -0.00294
Fe6 -0.00060 -0.00930 0.00910
Fe7 -0.00033 0.00570 -0.04186
Fe8 -0.00008 -0.00754 -0.00833
Fe9 0.00157 -0.00685 -0.01137
Fe10 0.00020 0.01428 0.01503
Fe11 0.00021 -0.01635 0.02071
Fe12 -0.00219 0.00763 -0.00402
Cu1 0.00026 0.07412 -0.02107
Cu2 0.00003 -0.04069 0.02168
Cu3 0.00112 0.02010 0.05793
Cu4 -0.00018 -0.07018 0.00651
Cu5 0.00004 0.04188 0.02547
Cu6 -0.00010 -0.05235 0.04264
Cu7 0.00004 -0.06978 0.00703
Cu8 0.00035 -0.02027 -0.04402
Cu9 -0.00006 0.01585 -0.01811
Cu10 0.00005 0.03093 0.01104
Cu11 -0.00018 0.00187 -0.05670
Cu12 -0.00038 0.03659 -0.00330

strain yy +1%
stress 0.7620 2.4628 0.8739 0.1373 0.0023 0.0082
O1 0.00000 0.12029 -0.00171
O2 0.00016 -0.09787 0.00789
O3 -0.00079 -0.03814 -0.01206
O4 -0.00013 -0.08264 -0.00299
O5 0.00013 0.11314 0.01128
O6 -0.00036 -0.07760 -0.02310
O7 -0.00038 0.05962 -0.04936
O8 -0.00019 -0.09644 0.01693
O9 -0.00018 0.12400 -0.01571
O10 0.00009 -0.09730 0.00236
O11 -0.00120 -0.01127 -0.07865
O12 -0.00031 -0.07673 -0.02708
O13 0.00075 0.10505 0.01221
O14 -0.00349 -0.08019 -0.02552
O15 0.00545 0.06558 -0.00891
O16 -0.00026 -0.03857 0.04092
O17 -0.00015 0.11333 -0.01104
O18 -0.00100 -0.10632 -0.00116
O19 -0.00003 0.01054 0.00951
O20 -0.00107 -0.04767 0.02559
O21 0.00017 0.10896 0.02391
O22 -0.00720 -0.08443 0.03110
O23 0.00301 -0.02901 0.04024
O24 -0.00016 -0.11576 0.04382
Na1 0.00009 -0.01637 0.00581
Na2 -0.00002 -0.09227 -0.02131
Na3 0.00041 0.09970 -0.00788
Na4 0.00008 -0.00642 -0.00690
Na5 -0.00017 -0.04010 -0.01795
Na6 0.00001 -0.01146 -0.00794
Na7 0.00004 -0.03065 -0.03004
Na8 -0.00007 -0.01578 0.00269
Na9 0.00142 0.08300 0.03426
Na10 0.00041 -0.02546 0.00845
Na11 -0.00107 -0.00952 0.00165
Na12 0.00026 -0.08936 0.00945
Fe1 -0.00032 -0.01357 0.01868
Fe2 0.00017 -0.00900 -0.01046
Fe3 -0.00013 -0.00294 -0.00534
Fe4 -0.00136 -0.02853 0.02018
Fe5 0.00019 0.00615 -0.02605
Fe6 0.00014 -0.01833 -0.00136
Fe7 0.00047 0.00515 -0.03980
Fe8 0.00239 0.00820 -0.00491
Fe9 0.00024 -0.00076 0.01943
Fe10 -0.00001 -0.01350 -0.02346
Fe11 -0.00038 -0.01388 0.03907
Fe12 0.00018 0.01401 -0.01242
Cu1 0.00081 0.11508 -0.01683
Cu2 0.00050 0.09844 -0.02672
Cu3 0.00187 0.00604 0.02216
Cu4 -0.00026 0.07312 0.04814
Cu5 0.00121 0.03767 0.06615
Cu6 0.00008 -0.05604 -0.04162
Cu7 -0.00006 0.05327 0.01976
Cu8 0.00077 -0.00945 -0.01100
Cu9 -0.00019 0.03170 -0.02813
Cu10 0.00004 0.07620 -0.02355
Cu11 -0.00005 -0.00162 0.03341
Cu12 -0.00058 0.05667 0.00604

strain yy -1%
stress -0.8994 -2.5360 -0.7933 -0.1221 -0.0012 -0.0088
O1 0.00002 -0.10692 0.00641
O2 0.00000 0.11013 0.00400
O3 0.00046 0.04436 0.06884
O4 0.00027 0.11373 0.01738
O5 0.00000 -0.10200 0.00448
O6 0.00027 0.08015 0.02555
O7 -0.00030 -0.06699 0.05472
O8 0.00006 0.10937 -0.00631
O9 0.00015 -0.11157 0.00108
O10 -0.00024 0.10086 0.00995
O11 0.00118 -0.02871 0.06892
O12 0.00035 0.12312 0.01502
O13 -0.00079 -0.11546 0.00148
O14 0.00415 0.07278 0.02056
O15 -0.00631 -0.10381 0.01151
O16 0.00015 -0.03396 -0.05862
O17 0.00002 -0.11863 -0.00306
O18 0.00096 0.12072 -0.01409
O19 -0.00023 0.08773 -0.01508
O20 0.00104 0.05576 -0.06088
O21 -0.00022 -0.10508 0.00070
O22 0.00684 0.09079 -0.05309
O23 -0.00277 0.02093 -0.07632
O24 -0.00015 0.12177 -0.01776
Na1 -0.00021 0.01517 -0.00568
Na2 0.00009 0.06402 0.00053
Na3 -0.00058 -0.07446 -0.01412
Na4 -0.00003 -0.00053 0.00505
Na5 0.00004 0.06124 0.00570
Na6 -0.00007 0.00323 0.00141
Na7 0.00013 0.03614 0.03166
Na8 -0.00003 0.01107 -0.00572
Na9 -0.00182 -0.05954 -0.00010
Na10 -0.00026 0.02619 -0.00611
Na11 0.00108 0.01135 0.00419
Na12 -0.00014 0.05618 0.01782
Fe1 0.00007 -0.01400 -0.01470
Fe2 -0.00008 0.01222 -0.01660
Fe3 -0.00005 -0.01101 -0.01624
Fe4 0.00053 0.04084 -0.04205
Fe5 -0.00002 -0.01501 -0.00238
Fe6 -0.00036 0.01620 -0.00437
Fe7 -0.00045 0.00420 -0.00879
Fe8 -0.00075 -0.00082 0.02440
Fe9 -0.00006 0.00704 0.00313
Fe10 0.00003 -0.00935 -0.00630
Fe11 0.00033 -0.00432 0.00042
Fe12 0.00044 -0.03923 0.05883
Cu1 -0.00021 -0.08604 -0.05259
Cu2 -0.00050 -0.03217 -0.03049
Cu3 -0.00021 -0.05715 -0.02444
Cu4 -0.00019 -0.09406 0.01439
Cu5 -0.00118 -0.07375 -0.03546
Cu6 -0.00018 0.05949 0.03488
Cu7 0.00020 -0.05503 -0.00102
Cu8 -0.00032 0.02285 0.02509
Cu9 -0.00002 0.02617 -0.00719
Cu10 0.00004 -0.10436 0.02810
Cu11 -0.00014 -0.02537 -0.00857
Cu12 -0.00003 -0.07633 0.04190

strain zz +1%
stress 0.9060 0.8270 2.4891 -0.0549 0.0158 -0.0017
O1 0.00053 0.07465 0.04542
O2 0.00059 -0.05662 -0.02874
O3 -0.00070 0.06189 0.04969
O4 -0.00026 -0.02241 -0.04107
O5 0.00041 0.06809 0.05254
O6 0.00021 -0.04632 -0.06855
O7 -0.00247 0.00493 0.00374
O8 -0.00034 -0.04996 -0.03256
O9 0.00095 0.07652 0.04231
O10 0.00047 -0.05277 -0.04162
O11 -0.00095 0.02022 0.00800
O12 -0.00053 -0.01010 -0.06477
O13 0.00075 0.05938 0.05938
O14 0.00539 -0.06115 -0.06850
O15 0.00353 0.02863 0.00817
O16 -0.00099 -0.09041 -0.04354
O17 0.00084 0.06072 0.04760
O18 0.00059 -0.05492 -0.03537
O19 -0.00025 0.09409 0.03967
O20 -0.00148 -0.00636 -0.04468
O21 0.00034 0.05861 0.06411
O22 -0.00984 -0.08521 -0.00345
O23 -0.00164 0.00558 0.04808
O24 -0.00071 -0.07421 -0.01210
Na1 0.00000 -0.00955 -0.00612
Na2 -0.00002 -0.04029 -0.02700
Na3 -0.00141 0.04798 -0.01344
Na4 0.00015 -0.00660 -0.00825
Na5 -0.00003 -0.01259 -0.01934
Na6 0.00009 -0.00807 -0.00597
Na7 0.00011 -0.01283 -0.00446
Na8 0.00011 -0.00561 0.00349
Na9 0.00029 0.03617 0.04980
Na10 0.00009 -0.00535 0.00750
Na11 0.00028 -0.00565 -0.00010
Na12 -0.00027 -0.04506 0.03098
Fe1 -0.00003 -0.04234 0.00474
Fe2 0.00003 -0.02402 -0.00003
Fe3 0.00010 -0.02021 -0.02058
Fe4 0.00970 0.01201 -0.01019
Fe5 0.00015 0.01422 -0.03435
Fe6 0.00029 -0.01601 -0.00100
Fe7 0.00001 0.03740 -0.02747
Fe8 -0.00298 0.04134 -0.00178
Fe9 -0.00080 0.00076 0.01746
Fe10 -0.00040 -0.02805 -0.00349
Fe11 0.00001 -0.03832 0.03027
Fe12 -0.00329 0.00637 0.03642
Cu1 0.00055 0.01691 -0.02812
Cu2 -0.00050 0.08063 -0.10280
Cu3 0.00251 0.01597 0.02090
Cu4 -0.00023 0.01240 0.04324
Cu5 0.00052 -0.00124 0.03947
Cu6 -0.00011 0.00977 -0.04976
Cu7 0.00023 0.00824 -0.00765
Cu8 0.00101 -0.01172 0.00959
Cu9 -0.00001 0.01710 -0.03021
Cu10 0.00008 -0.01360 -0.01802
Cu11 -0.00015 -0.01997 0.09575
Cu12 -0.00054 0.00671 0.04689

strain zz -1%
stress -1.0567 -0.8410 -2.4377 0.0657 -0.0156 0.0017
O1 -0.00055 -0.06425 -0.04172
O2 -0.00046 0.07149 0.04111
O3 0.00033 -0.07736 0.00135
O4 0.00042 0.05368 0.05653
O5 -0.00029 -0.06028 -0.03644
O6 -0.00031 0.05072 0.07164
O7 0.00202 -0.01060 -0.00210
O8 0.00023 0.06501 0.04410
O9 -0.00106 -0.06597 -0.05987
O10 -0.00065 0.05812 0.05490
O11 0.00086 -0.07210 -0.02770
O12 0.00058 0.05569 0.05411
O13 -0.00080 -0.07120 -0.04802
O14 -0.00516 0.05652 0.06448
O15 -0.00448 -0.06421 -0.00819
O16 0.00091 0.03489 0.03545
O17 -0.00105 -0.06728 -0.06453
O18 -0.00076 0.07232 0.02014
O19 -0.00001 -0.01818 -0.04180
O20 0.00148 0.01502 0.01475
O21 -0.00039 -0.05677 -0.04017
O22 0.00981 0.09477 -0.01565
O23 0.00208 -0.02289 -0.07721
O24 0.00044 0.08317 0.04043
Na1 -0.00010 0.00779 0.00748
Na2 0.00007 0.01084 0.00708
Na3 0.00135 -0.02126 -0.00808
Na4 -0.00010 -0.00017 0.00684
Na5 -0.00011 0.03481 0.00752
Na6 -0.00015 -0.00024 -0.00041
Na7 0.00006 0.01926 0.00584
Na8 -0.00022 0.00058 -0.00680
Na9 -0.00066 -0.01273 -0.01861
Na10 0.00010 0.00533 -0.00494
Na11 -0.00037 0.00811 0.00668
Na12 0.00043 0.01090 -0.00601
Fe1 -0.00025 0.01562 0.00020
Fe2 0.00007 0.02687 -0.02656
Fe3 -0.00030 0.00674 -0.00011
Fe4 -0.01147 -0.00350 -0.00756
Fe5 0.00003 -0.02308 0.00593
Fe6 -0.00050 0.01048 -0.00143
Fe7 0.00006 -0.02870 -0.02155
Fe8 0.00521 -0.03488 0.02012
Fe9 0.00105 0.00652 0.00394
Fe10 0.00045 0.00525 -0.02668
Fe11 -0.00011 0.02169 0.00947
Fe12 0.00408 -0.03071 0.00334
Cu1 0.00010 0.02740 -0.03510
Cu2 0.00059 -0.01239 0.05130
Cu3 -0.00096 -0.07094 -0.02269
Cu4 -0.00022 -0.02907 0.01726
Cu5 -0.00038 -0.03022 -0.00090
Cu6 0.00003 -0.01699 0.03920
Cu7 -0.00010 -0.00584 0.02784
Cu8 -0.00059 0.02686 0.00010
Cu9 -0.00021 0.04266 -0.00465
Cu10 0.00000 0.00058 0.02037
Cu11 -0.00003 -0.00643 -0.07641
Cu12 -0.00010 -0.02165 -0.00752

strain yz +2%
stress -0.0452 0.2147 -0.1306 1.4578 -0.0039 0.0060
O1 -0.00016 -0.01278 0.10592
O2 0.00033 0.02153 -0.08701
O3 -0.00059 -0.10347 0.14558
O4 -0.00051 0.00806 -0.05342
O5 0.00022 0.00228 0.09868
O6 0.00201 -0.04337 -0.06878
O7 0.00060 -0.08438 0.01528
O8 -0.00043 0.04680 -0.08538
O9 -0.00036 -0.02373 0.10751
O10 0.00071 -0.00540 -0.07739
O11 -0.00052 -0.18592 0.08449
O12 -0.00110 -0.00577 -0.06705
O13 0.00216 -0.01651 0.10063
O14 -0.00166 -0.05158 -0.05377
O15 0.00827 -0.06550 0.08319
O16 -0.00039 0.07089 -0.13402
O17 -0.00044 -0.02727 0.09729
O18 -0.00194 0.04761 -0.10619
O19 -0.00063 0.07230 0.12478
O20 -0.00181 0.05766 -0.03085
O21 0.00074 0.01138 0.08820
O22 -0.00913 0.10383 -0.13877
O23 -0.00043 0.09453 -0.01124
O24 -0.00026 0.07528 -0.12674
Na1 -0.00006 0.00856 -0.02244
Na2 0.00001 -0.03648 -0.06527
Na3 0.00015 0.03303 0.04548
Na4 0.00015 -0.01382 -0.00572
Na5 0.00002 -0.01739 -0.06524
Na6 -0.00003 -0.01084 -0.00897
Na7 -0.00025 -0.04962 -0.03911
Na8 -0.00016 0.00767 -0.00515
Na9 -0.00147 0.02162 0.06981
Na10 0.00223 0.02040 -0.00906
Na11 0.00003 0.00089 -0.02207
Na12 0.00088 -0.04133 -0.03833
Fe1 -0.00003 0.01781 -0.04094
Fe2 0.00000 0.02386 -0.03850
Fe3 0.00015 -0.00566 -0.02830
Fe4 -0.01136 0.09287 -0.01859
Fe5 0.00015 -0.03532 0.02306
Fe6 -0.00006 0.02357 0.01514
Fe7 -0.00002 0.00084 0.03471
Fe8 0.00550 -0.02699 0.05242
Fe9 -0.00019 0.02533 -0.01520
Fe10 0.00010 -0.03033 -0.02699
Fe11 0.00023 0.03055 -0.02581
Fe12 0.00748 -0.10413 0.08785
Cu1 0.00045 0.06371 -0.00010
Cu2 0.00012 0.05393 0.03557
Cu3 0.00057 0.03707 0.06018
Cu4 -0.00012 0.00841 0.03668
Cu5 0.00042 0.06726 0.06527
Cu6 0.00000 -0.04503 0.00120
Cu7 0.00016 0.02510 -0.01642
Cu8 0.00036 -0.03868 -0.02774
Cu9 0.00002 0.02439 -0.04941
Cu10 0.00008 -0.03394 -0.01288
Cu11 -0.00035 -0.01077 -0.00217
Cu12 0.00010 -0.07323 0.04624

strain yz -2%
stress -0.0845 -0.3024 0.1108 -1.4539 0.0041 -0.0072
O1 0.00014 0.01839 -0.10090
O2 -0.00021 -0.00189 0.09815
O3 0.00027 0.08345 -0.09234
O4 0.00068 0.02741 0.07096
O5 -0.00012 0.00173 -0.08270
O6 -0.00213 0.04813 0.07352
O7 -0.00109 0.08017 -0.00276
O8 0.00034 -0.02614 0.09745
O9 0.00029 0.02862 -0.12278
O10 -0.00093 0.01460 0.09024
O11 0.00062 0.13692 -0.09496
O12 0.00118 0.05587 0.05795
O13 -0.00239 -0.00011 -0.08711
O14 0.00216 0.04796 0.05026
O15 -0.01036 0.02663 -0.08240
O16 0.00038 -0.12695 0.12059
O17 0.00033 0.01508 -0.11203
O18 0.00193 -0.02386 0.08950
O19 0.00037 -0.00452 -0.12999
O20 0.00195 -0.05452 -0.00881
O21 -0.00084 -0.01325 -0.06427
O22 0.01047 -0.08988 0.11277
O23 0.00087 -0.10913 -0.02355
O24 0.00000 -0.05842 0.15195
Na1 -0.00006 -0.00916 0.02337
Na2 0.00006 0.01163 0.04569
Na3 -0.00002 -0.00952 -0.06914
Na4 -0.00013 0.00633 0.00456
Na5 -0.00015 0.04506 0.05444
Na6 -0.00006 0.00272 0.00268
Na7 0.00044 0.06035 0.04197
Na8 0.00002 -0.01113 0.00115
Na9 0.00070 -0.00179 -0.03797
Na10 -0.00226 -0.01806 0.01055
Na11 -0.00005 0.00248 0.02872
Na12 -0.00075 0.01019 0.06803
Fe1 -0.00024 -0.04315 0.04290
Fe2 0.00007 -0.01951 0.00936
Fe3 -0.00035 -0.00843 0.00588
Fe4 0.01012 -0.08029 -0.00440
Fe5 0.00001 0.02320 -0.05017
Fe6 -0.00019 -0.02758 -0.02058
Fe7 0.00005 0.00501 -0.08393
Fe8 -0.00392 0.03057 -0.02887
Fe9 0.00045 -0.01517 0.03713
Fe10 -0.00006 0.00757 -0.00427
Fe11 -0.00032 -0.04418 0.06465
Fe12 -0.00674 0.07436 -0.03967
Cu1 0.00019 -0.02140 -0.06439
Cu2 -0.00007 0.01366 -0.08975
Cu3 0.00086 -0.09625 -0.07392
Cu4 -0.00034 -0.02691 0.02443
Cu5 -0.00040 -0.10801 -0.03552
Cu6 -0.00007 0.04447 -0.01488
Cu7 -0.00002 -0.02277 0.03964
Cu8 0.00001 0.06047 0.04557
Cu9 -0.00025 0.03467 0.01903
Cu10 -0.00001 0.02171 0.01699
Cu11 0.00018 -0.01895 0.02431
Cu12 -0.00070 0.05143 -0.00223

strain xz +2%
stress -0.0853 0.0049 0.0147 -0.0175 1.6687 0.0613
O1 0.02948 0.00527 -0.00179
O2 0.00305 0.00728 0.01011
O3 0.07822 -0.00992 0.01916
O4 0.01715 0.01543 0.00995
O5 0.02976 0.00380 0.00439
O6 -0.04063 0.00508 0.00683
O7 0.02889 -0.00473 -0.01042
O8 0.01234 0.00634 0.00917
O9 0.03837 0.00527 -0.01213
O10 -0.00639 0.00377 0.01034
O11 0.06393 -0.02810 -0.01761
O12 -0.00037 0.02280 -0.00350
O13 0.01642 -0.00398 0.00401
O14 -0.07122 0.00100 0.01017
O15 -0.04408 -0.01026 0.01236
O16 -0.06578 -0.02795 -0.00103
O17 0.03050 -0.00325 -0.01180
O18 -0.00256 0.00500 -0.00247
O19 0.08272 0.03665 -0.00829
O20 -0.05277 0.00646 -0.01225
O21 0.02152 0.00085 0.00930
O22 -0.00382 -0.00805 -0.02786
O23 0.03313 -0.00764 -0.02659
O24 -0.00589 0.00331 0.01830
Na1 -0.01085 -0.00059 0.00122
Na2 -0.02855 -0.01422 -0.00875
Na3 0.05924 0.01308 -0.01734
Na4 -0.00924 -0.00300 -0.00026
Na5 -0.02979 0.01174 -0.00458
Na6 -0.00919 -0.00384 -0.00274
Na7 -0.00968 0.00402 0.00084
Na8 -0.00407 -0.00244 -0.00118
Na9 0.05421 0.00825 0.01347
Na10 -0.01031 0.00237 0.00159
Na11 -0.01483 0.00248 0.00531
Na12 -0.04190 -0.01660 0.01540
Fe1 -0.02607 -0.01329 0.00363
Fe2 -0.05467 0.00231 -0.01263
Fe3 -0.03545 -0.00591 -0.00964
Fe4 0.02755 -0.01057 0.00807
Fe5 -0.01922 -0.00380 -0.01412
Fe6 -0.01219 -0.00311 -0.00042
Fe7 0.02750 0.00414 -0.02571
Fe8 0.02587 0.00890 0.00550
Fe9 0.03321 0.00114 0.00960
Fe10 -0.05879 -0.00949 -0.01615
Fe11 0.00109 -0.00946 0.02121
Fe12 0.00284 -0.00188 0.01522
Cu1 -0.01091 0.02142 -0.03324
Cu2 -0.07194 0.03323 -0.02300
Cu3 -0.09755 -0.02526 0.00906
Cu4 0.03694 -0.00758 0.03121
Cu5 -0.01164 -0.01432 0.01880
Cu6 -0.08602 -0.00379 0.00085
Cu7 0.01389 0.00062 0.01013
Cu8 0.08055 0.00883 0.00211
Cu9 0.00393 0.02909 -0.01847
Cu10 -0.01746 -0.00808 0.00153
Cu11 0.08562 -0.01149 0.00709
Cu12 0.02588 -0.00750 0.01814

strain xz -2%
stress -0.1149 -0.0020 -0.0482 -0.0097 -1.6683 -0.0624
O1 -0.02953 0.00514 -0.00335
O2 -0.00295 0.00663 0.00891
O3 -0.07856 -0.00908 0.02106
O4 -0.01694 0.01647 0.01072
O5 -0.02966 0.00336 0.00328
O6 0.04038 0.00174 0.00338
O7 -0.02983 -0.00761 -0.00093
O8 -0.01243 0.00694 0.00982
O9 -0.03857 0.00512 -0.01477
O10 0.00616 0.00198 0.00879
O11 -0.06397 -0.02552 -0.01291
O12 0.00051 0.02485 -0.00196
O13 -0.01660 -0.00885 0.00040
O14 0.07112 -0.00444 -0.00866
O15 0.04145 -0.02628 -0.01448
O16 0.06574 -0.02720 0.00187
O17 -0.03081 -0.00405 -0.01416
O18 0.00263 0.01091 -0.00338
O19 -0.08289 0.03719 -0.00541
O20 0.05284 0.01023 -0.00681
O21 -0.02160 -0.00035 0.00783
O22 0.00556 0.01713 0.01759
O23 -0.03263 -0.01102 -0.00534
O24 0.00563 0.00338 0.01976
Na1 0.01074 -0.00085 0.00094
Na2 0.02861 -0.01396 -0.00826
Na3 -0.05938 0.01287 -0.01109
Na4 0.00928 -0.00313 -0.00081
Na5 0.02966 0.01165 -0.00462
Na6 0.00912 -0.00376 -0.00333
Na7 0.00987 0.00477 0.00086
Na8 0.00399 -0.00244 -0.00173
Na9 -0.05466 0.01521 0.01230
Na10 0.01038 -0.00213 0.00174
Na11 0.01484 0.00024 0.00291
Na12 0.04197 -0.01794 0.01675
Fe1 0.02582 -0.01321 0.00292
Fe2 0.05477 0.00285 -0.01301
Fe3 0.03525 -0.00639 -0.01042
Fe4 -0.02795 0.01763 -0.02264
Fe5 0.01938 -0.00400 -0.01406
Fe6 0.01198 -0.00105 -0.00294
Fe7 -0.02750 0.00422 -0.02469
Fe8 -0.02378 -0.00328 0.01064
Fe9 -0.03286 0.00378 0.01335
Fe10 0.05880 -0.01031 -0.01530
Fe11 -0.00112 -0.00946 0.02042
Fe12 -0.00290 -0.02097 0.01875
Cu1 0.01156 0.02097 -0.03374
Cu2 0.07198 0.03281 -0.02049
Cu3 0.09945 -0.02730 0.00039
Cu4 -0.03738 -0.00770 0.03124
Cu5 0.01177 -0.01653 0.01687
Cu6 0.08591 -0.00400 0.00133
Cu7 -0.01375 0.00043 0.00939
Cu8 -0.07997 0.00827 -0.00154
Cu9 -0.00414 0.02887 -0.01871
Cu10 0.01754 -0.00767 0.00139
Cu11 -0.08583 -0.01132 0.00731
Cu12 -0.02652 -0.00413 0.01670

strain xy +2%
stress -0.0614 -0.0193 0.0450 -0.0203 0.0620 1.4998
O1 0.10659 0.00464 0.00065
O2 -0.09294 0.00891 0.00773
O3 0.13588 -0.01205 0.02273
O4 -0.08344 0.01759 0.00714
O5 0.11852 0.00240 0.00682
O6 -0.10506 0.00442 0.00277
O7 0.09324 -0.00557 -0.00146
O8 -0.08230 0.00812 0.00580
O9 0.10456 0.00495 -0.00954
O10 -0.09979 0.00455 0.00779
O11 0.13175 -0.03111 -0.01218
O12 -0.09313 0.02502 -0.00619
O13 0.10426 -0.00528 0.00714
O14 -0.07688 -0.00928 0.00222
O15 0.06267 -0.00292 0.01425
O16 -0.12847 -0.02751 -0.00352
O17 0.10306 -0.00426 -0.00940
O18 -0.09246 0.00882 -0.00749
O19 0.15662 0.03457 -0.00548
O20 -0.11532 0.00758 -0.01502
O21 0.12155 -0.00065 0.01186
O22 -0.05710 -0.01445 -0.02707
O23 0.04542 -0.00845 -0.02001
O24 -0.09557 0.00349 0.01419
Na1 -0.00460 -0.00099 0.00058
Na2 -0.05404 -0.01253 -0.00817
Na3 0.05210 0.01227 -0.01463
Na4 -0.01022 -0.00328 -0.00051
Na5 -0.04608 0.01219 -0.00409
Na6 -0.01080 -0.00380 -0.00299
Na7 -0.07202 0.00643 0.00225
Na8 -0.00615 -0.00228 -0.00147
Na9 0.03543 0.01441 0.01353
Na10 -0.01502 0.00176 0.00504
Na11 -0.00701 -0.00177 0.00374
Na12 -0.03521 -0.01511 0.01654
Fe1 -0.01583 -0.01502 0.00260
Fe2 -0.00767 0.00074 -0.01299
Fe3 -0.02403 -0.00715 -0.01015
Fe4 0.02478 0.00226 -0.02516
Fe5 -0.01416 -0.00350 -0.01427
Fe6 0.02647 -0.00280 -0.00127
Fe7 -0.00809 0.00705 -0.02481
Fe8 0.01095 0.00591 0.01946
Fe9 0.00009 0.00450 0.01110
Fe10 -0.02744 -0.01182 -0.01511
Fe11 0.00680 -0.01104 0.02031
Fe12 0.00033 -0.01042 0.02954
Cu1 -0.06985 0.02878 -0.03227
Cu2 0.10711 0.03144 -0.03001
Cu3 -0.08943 -0.01567 0.00120
Cu4 0.08564 -0.01502 0.03053
Cu5 -0.09285 -0.00668 0.01931
Cu6 0.07003 -0.00815 -0.00453
Cu7 0.11317 -0.00699 0.00814
Cu8 0.05285 0.00018 0.00688
Cu9 0.01727 0.02859 -0.01929
Cu10 -0.05687 -0.00150 0.00194
Cu11 -0.01889 -0.01334 0.01214
Cu12 -0.07846 -0.00144 0.02328

strain xy -2%
stress -0.0840 -0.0535 0.0518 -0.0335 -0.0613 -1.5000
O1 -0.10663 0.00444 0.00049
O2 0.09305 0.00833 0.00669
O3 -0.13623 -0.00888 0.02326
O4 0.08362 0.01853 0.00836
O5 -0.11843 0.00192 0.00647
O6 0.10489 0.00201 0.00090
O7 -0.09391 -0.00738 -0.00160
O8 0.08222 0.00875 0.00668
O9 -0.10465 0.00605 -0.00998
O10 0.09958 0.00356 0.00668
O11 -0.13182 -0.02552 -0.01089
O12 0.09324 0.02679 -0.00417
O13 -0.10444 -0.00898 0.00341
O14 0.07716 0.00919 -0.00438
O15 -0.06407 -0.03388 -0.01336
O16 0.12844 -0.02700 -0.00238
O17 -0.10313 -0.00304 -0.00937
O18 0.09238 0.01112 -0.00533
O19 -0.15685 0.03644 -0.00578
O20 0.11534 0.01100 -0.01101
O21 -0.12165 -0.00191 0.01055
O22 0.05734 0.01933 0.00761
O23 -0.04474 -0.01730 -0.01325
O24 0.09531 0.00344 0.01501
Na1 0.00447 -0.00149 0.00113
Na2 0.05408 -0.01243 -0.00822
Na3 -0.05208 0.01119 -0.01299
Na4 0.01025 -0.00332 -0.00085
Na5 0.04593 0.01258 -0.00423
Na6 0.01072 -0.00389 -0.00300
Na7 0.07221 0.00657 0.00273
Na8 0.00603 -0.00188 -0.00120
Na9 -0.03578 0.00736 0.01680
Na10 0.01507 -0.00041 -0.00087
Na11 0.00692 0.00270 0.00334
Na12 0.03536 -0.01622 0.01505
Fe1 0.01553 -0.01448 0.00292
Fe2 0.00776 0.00005 -0.01272
Fe3 0.02381 -0.00701 -0.01061
Fe4 -0.02563 0.00342 0.00507
Fe5 0.01433 -0.00375 -0.01474
Fe6 -0.02672 -0.00426 -0.00284
Fe7 0.00816 0.00594 -0.02537
Fe8 -0.00933 0.00369 -0.00124
Fe9 0.00019 0.00346 0.01179
Fe10 0.02748 -0.01178 -0.01404
Fe11 -0.00693 -0.00992 0.02023
Fe12 0.00008 -0.01064 0.01454
Cu1 0.07051 0.02715 -0.03257
Cu2 -0.10707 0.02899 -0.03065
Cu3 0.09122 -0.01995 0.00089
Cu4 -0.08608 -0.01499 0.03031
Cu5 0.09300 -0.00997 0.01895
Cu6 -0.07014 -0.00850 -0.00443
Cu7 -0.11303 -0.00651 0.00802
Cu8 -0.05234 -0.00143 0.00645
Cu9 -0.01748 0.02907 -0.01917
Cu10 0.05695 -0.00220 0.00189
Cu11 0.01870 -0.01357 0.01250
Cu12 0.07782 -0.00080 0.02265
```

### The squeezed cell

Its vectors, as rows in Å, are:

```
 3.0221   0.0004   0.0009
-1.4944  15.2639  -0.0062
-0.0503  -3.9972  15.2793
```

It returned this stress in GPa, positive in tension:

```
-1.1338  -0.0003   0.0004
-0.0003  -1.1624   0.0099
 0.0004   0.0099  -1.1883
```

So its pressure is +1.1638 GPa from the relaxed cell's -0.0023, at a volume -1.20% from it. The largest force left on an atom is 9.4 meV/Å. Its displaced cells returned these forces in eV/Å, with the shifts in Å:

```
at rest
O1 0.00007 -0.00008 0.00158
O2 0.00009 0.00075 -0.00183
O3 -0.00017 -0.00251 -0.00334
O4 0.00010 -0.00080 0.00127
O5 0.00009 0.00103 -0.00206
O6 0.00009 -0.00044 0.00122
O7 0.00047 0.00167 0.00141
O8 -0.00014 -0.00371 -0.00185
O9 0.00005 0.00134 0.00300
O10 -0.00007 -0.00020 -0.00200
O11 0.00018 -0.00074 -0.00214
O12 -0.00011 0.00129 0.00215
O13 0.00004 0.00140 -0.00064
O14 0.00069 -0.00068 0.00040
O15 0.00001 0.00089 0.00288
O16 0.00003 0.00891 0.00294
O17 -0.00006 0.00042 0.00345
O18 -0.00002 0.00061 -0.00059
O19 -0.00014 -0.00597 0.00110
O20 -0.00001 0.00034 0.00414
O21 0.00006 0.00141 -0.00002
O22 0.00042 -0.00066 0.00075
O23 0.00010 -0.00097 0.00620
O24 -0.00016 -0.00058 -0.00022
Na1 0.00002 -0.00001 -0.00066
Na2 0.00006 -0.00356 -0.00105
Na3 -0.00021 0.00014 -0.00009
Na4 0.00007 -0.00055 0.00104
Na5 -0.00011 -0.00062 -0.00012
Na6 -0.00002 -0.00075 0.00091
Na7 0.00010 0.00133 -0.00077
Na8 -0.00001 -0.00072 0.00151
Na9 -0.00011 -0.00054 -0.00037
Na10 0.00016 -0.00105 -0.00040
Na11 -0.00011 0.00105 -0.00140
Na12 0.00008 -0.00177 -0.00078
Fe1 -0.00009 0.00004 -0.00221
Fe2 0.00008 0.00027 0.00371
Fe3 -0.00008 0.00104 -0.00022
Fe4 -0.00012 0.00130 -0.00254
Fe5 0.00009 -0.00172 0.00389
Fe6 -0.00010 -0.00042 0.00053
Fe7 0.00002 -0.00244 -0.00007
Fe8 -0.00071 0.00161 -0.00387
Fe9 -0.00001 -0.00056 -0.00430
Fe10 -0.00005 -0.00010 0.00199
Fe11 -0.00005 0.00029 -0.00375
Fe12 0.00012 -0.00199 -0.00223
Cu1 0.00014 -0.00474 0.00313
Cu2 0.00007 0.00252 0.00204
Cu3 -0.00029 -0.00403 -0.00121
Cu4 -0.00018 0.00261 -0.00248
Cu5 -0.00013 0.00080 0.00049
Cu6 0.00002 0.00074 -0.00331
Cu7 0.00022 0.00401 0.00166
Cu8 -0.00006 0.00450 -0.00393
Cu9 0.00003 -0.00047 -0.00003
Cu10 -0.00007 0.00406 -0.00136
Cu11 -0.00006 -0.00237 0.00200
Cu12 -0.00015 -0.00081 -0.00376

O1 moved by 0.01500 0.00000 0.00000
O1 -0.11747 -0.00239 -0.00169
O2 0.00009 0.00076 -0.00182
O3 -0.00017 -0.00250 -0.00333
O4 0.01709 -0.00050 0.00107
O5 0.00766 0.00104 -0.00204
O6 0.00097 -0.00040 0.00121
O7 0.00052 0.00168 0.00140
O8 0.00065 -0.00378 -0.00180
O9 0.00784 0.00118 0.00333
O10 -0.00018 -0.00017 -0.00198
O11 0.00018 -0.00072 -0.00213
O12 0.00587 0.00123 0.00202
O13 0.00006 0.00139 -0.00062
O14 0.00069 -0.00069 0.00039
O15 0.00001 0.00089 0.00288
O16 0.00005 0.00891 0.00297
O17 0.00013 0.00041 0.00349
O18 -0.00002 0.00061 -0.00058
O19 -0.00014 -0.00596 0.00111
O20 0.00029 0.00035 0.00419
O21 0.00024 0.00141 0.00001
O22 0.00042 -0.00066 0.00076
O23 0.00010 -0.00097 0.00621
O24 -0.00005 -0.00059 -0.00019
Na1 0.00177 0.00001 -0.00063
Na2 0.00021 -0.00357 -0.00103
Na3 -0.00021 0.00014 -0.00009
Na4 0.01534 -0.00068 0.00094
Na5 -0.00010 -0.00060 -0.00011
Na6 0.00004 -0.00076 0.00089
Na7 0.00011 0.00134 -0.00077
Na8 -0.00001 -0.00072 0.00151
Na9 -0.00011 -0.00054 -0.00037
Na10 0.00016 -0.00105 -0.00040
Na11 -0.00009 0.00107 -0.00140
Na12 0.00005 -0.00180 -0.00079
Fe1 0.04805 0.00237 0.00110
Fe2 0.00009 0.00025 0.00370
Fe3 0.01151 0.00114 -0.00020
Fe4 -0.00010 0.00129 -0.00253
Fe5 0.00025 -0.00171 0.00382
Fe6 -0.00010 -0.00045 0.00053
Fe7 0.00001 -0.00243 -0.00012
Fe8 -0.00070 0.00162 -0.00387
Fe9 -0.00001 -0.00056 -0.00435
Fe10 -0.00005 -0.00010 0.00198
Fe11 -0.00051 0.00028 -0.00381
Fe12 0.00012 -0.00199 -0.00224
Cu1 0.00015 -0.00475 0.00313
Cu2 0.00008 0.00252 0.00204
Cu3 -0.00030 -0.00404 -0.00121
Cu4 -0.00019 0.00261 -0.00248
Cu5 -0.00013 0.00079 0.00049
Cu6 0.00002 0.00074 -0.00331
Cu7 0.00022 0.00401 0.00166
Cu8 -0.00005 0.00449 -0.00394
Cu9 0.00003 -0.00047 -0.00003
Cu10 -0.00007 0.00406 -0.00136
Cu11 -0.00006 -0.00237 0.00200
Cu12 -0.00014 -0.00081 -0.00376

O1 moved by -0.01500 0.00000 0.00000
O1 0.11751 -0.00062 0.00068
O2 0.00009 0.00076 -0.00182
O3 -0.00017 -0.00249 -0.00333
O4 -0.01689 -0.00048 0.00107
O5 -0.00748 0.00108 -0.00218
O6 -0.00079 -0.00047 0.00120
O7 0.00042 0.00167 0.00140
O8 -0.00093 -0.00379 -0.00177
O9 -0.00774 0.00129 0.00308
O10 0.00004 -0.00015 -0.00198
O11 0.00018 -0.00072 -0.00214
O12 -0.00609 0.00130 0.00212
O13 0.00002 0.00139 -0.00062
O14 0.00069 -0.00069 0.00039
O15 0.00001 0.00089 0.00289
O16 0.00001 0.00890 0.00296
O17 -0.00024 0.00041 0.00348
O18 -0.00002 0.00061 -0.00058
O19 -0.00014 -0.00596 0.00111
O20 -0.00031 0.00035 0.00418
O21 -0.00012 0.00141 0.00001
O22 0.00042 -0.00066 0.00076
O23 0.00010 -0.00097 0.00621
O24 -0.00028 -0.00059 -0.00019
Na1 -0.00174 0.00003 -0.00067
Na2 -0.00009 -0.00357 -0.00103
Na3 -0.00021 0.00014 -0.00009
Na4 -0.01522 -0.00137 0.00031
Na5 -0.00012 -0.00060 -0.00010
Na6 -0.00009 -0.00076 0.00089
Na7 0.00009 0.00134 -0.00078
Na8 -0.00001 -0.00072 0.00151
Na9 -0.00011 -0.00054 -0.00037
Na10 0.00016 -0.00105 -0.00040
Na11 -0.00013 0.00106 -0.00140
Na12 0.00010 -0.00179 -0.00079
Fe1 -0.04820 0.00120 -0.00048
Fe2 0.00007 0.00025 0.00370
Fe3 -0.01168 0.00100 -0.00004
Fe4 -0.00015 0.00130 -0.00254
Fe5 -0.00007 -0.00173 0.00382
Fe6 -0.00011 -0.00045 0.00055
Fe7 0.00003 -0.00243 -0.00012
Fe8 -0.00071 0.00162 -0.00387
Fe9 -0.00001 -0.00056 -0.00434
Fe10 -0.00005 -0.00010 0.00198
Fe11 0.00042 0.00028 -0.00384
Fe12 0.00012 -0.00198 -0.00224
Cu1 0.00014 -0.00475 0.00313
Cu2 0.00007 0.00251 0.00204
Cu3 -0.00029 -0.00403 -0.00121
Cu4 -0.00018 0.00261 -0.00248
Cu5 -0.00013 0.00079 0.00049
Cu6 0.00001 0.00074 -0.00331
Cu7 0.00022 0.00401 0.00166
Cu8 -0.00006 0.00449 -0.00394
Cu9 0.00003 -0.00047 -0.00003
Cu10 -0.00007 0.00406 -0.00136
Cu11 -0.00007 -0.00237 0.00200
Cu12 -0.00015 -0.00081 -0.00376

O1 moved by -0.00146 0.01493 -0.00001
O1 0.01092 -0.18156 -0.00445
O2 0.00009 -0.00082 0.00023
O3 -0.00017 -0.00029 -0.00028
O4 -0.00163 0.03656 -0.00482
O5 -0.00067 -0.01105 -0.00777
O6 0.00001 0.01538 0.00250
O7 0.00047 0.00732 0.00202
O8 -0.00021 0.00031 -0.01040
O9 -0.00074 -0.00996 -0.01125
O10 -0.00007 0.00507 0.00689
O11 0.00018 0.00409 0.00152
O12 -0.00075 0.00607 0.02504
O13 0.00004 0.00113 -0.00258
O14 0.00064 0.00218 -0.00234
O15 -0.00010 0.00357 0.00140
O16 0.00003 0.00932 0.00150
O17 -0.00008 -0.00035 0.00130
O18 -0.00002 0.00017 -0.00079
O19 -0.00014 -0.00514 0.00162
O20 -0.00004 -0.00219 0.00337
O21 0.00004 0.00029 -0.00312
O22 0.00036 -0.00025 -0.00090
O23 0.00008 0.00018 0.00569
O24 -0.00017 0.00023 -0.00328
Na1 -0.00018 0.00055 0.00417
Na2 0.00004 -0.00818 -0.00376
Na3 -0.00021 -0.00085 -0.00032
Na4 -0.00100 0.01202 0.00081
Na5 -0.00011 -0.00464 0.00101
Na6 -0.00003 0.00259 -0.00081
Na7 0.00010 -0.00029 -0.00005
Na8 -0.00001 0.00043 0.00210
Na9 -0.00011 -0.00117 -0.00009
Na10 0.00017 -0.00058 0.00037
Na11 -0.00012 0.00105 0.00070
Na12 0.00008 -0.00296 -0.00235
Fe1 -0.00457 0.07485 0.02689
Fe2 0.00008 -0.00213 -0.00333
Fe3 -0.00109 0.05800 -0.02084
Fe4 -0.00008 -0.00560 0.00166
Fe5 0.00007 0.00024 0.01042
Fe6 -0.00008 -0.01101 -0.00637
Fe7 0.00001 -0.00284 0.00358
Fe8 -0.00054 0.00075 -0.00193
Fe9 -0.00001 -0.00023 -0.00195
Fe10 -0.00005 0.00000 0.00032
Fe11 0.00002 0.01034 -0.00129
Fe12 0.00012 -0.00280 -0.00134
Cu1 0.00014 -0.00597 0.00295
Cu2 0.00008 0.00364 0.00194
Cu3 -0.00030 -0.00631 -0.00221
Cu4 -0.00018 0.00304 -0.00247
Cu5 -0.00014 -0.00083 -0.00046
Cu6 0.00002 0.00049 -0.00330
Cu7 0.00022 0.00419 0.00171
Cu8 -0.00006 0.00451 -0.00376
Cu9 0.00003 -0.00039 -0.00006
Cu10 -0.00007 0.00351 -0.00153
Cu11 -0.00007 -0.00233 0.00213
Cu12 -0.00015 -0.00145 -0.00379

O1 moved by 0.00146 -0.01493 0.00001
O1 -0.01025 0.17979 0.00950
O2 0.00009 0.00233 -0.00390
O3 -0.00017 -0.00474 -0.00641
O4 0.00171 -0.03737 0.00722
O5 0.00085 0.01299 0.00373
O6 0.00017 -0.01637 -0.00007
O7 0.00046 -0.00400 0.00079
O8 -0.00007 -0.00768 0.00662
O9 0.00085 0.01272 0.01712
O10 -0.00008 -0.00548 -0.01094
O11 0.00018 -0.00559 -0.00581
O12 0.00053 -0.00353 -0.02054
O13 0.00004 0.00167 0.00128
O14 0.00074 -0.00355 0.00316
O15 0.00011 -0.00180 0.00437
O16 0.00003 0.00849 0.00437
O17 -0.00003 0.00120 0.00556
O18 -0.00002 0.00105 -0.00040
O19 -0.00014 -0.00679 0.00058
O20 0.00002 0.00285 0.00488
O21 0.00008 0.00253 0.00308
O22 0.00047 -0.00106 0.00241
O23 0.00012 -0.00213 0.00672
O24 -0.00015 -0.00138 0.00283
Na1 0.00021 -0.00133 -0.00501
Na2 0.00007 0.00105 0.00164
Na3 -0.00021 0.00114 0.00013
Na4 0.00130 -0.01368 0.00061
Na5 -0.00011 0.00339 -0.00123
Na6 -0.00001 -0.00409 0.00263
Na7 0.00010 0.00295 -0.00148
Na8 -0.00001 -0.00187 0.00093
Na9 -0.00012 0.00008 -0.00065
Na10 0.00016 -0.00153 -0.00117
Na11 -0.00010 0.00103 -0.00351
Na12 0.00008 -0.00057 0.00081
Fe1 0.00370 -0.07474 -0.03001
Fe2 0.00007 0.00269 0.01078
Fe3 0.00100 -0.05361 0.01739
Fe4 -0.00016 0.00824 -0.00677
Fe5 0.00010 -0.00364 -0.00264
Fe6 -0.00012 0.01023 0.00748
Fe7 0.00002 -0.00204 -0.00371
Fe8 -0.00087 0.00249 -0.00582
Fe9 -0.00001 -0.00090 -0.00661
Fe10 -0.00005 -0.00019 0.00367
Fe11 -0.00012 -0.00973 -0.00611
Fe12 0.00012 -0.00117 -0.00312
Cu1 0.00015 -0.00351 0.00332
Cu2 0.00007 0.00140 0.00214
Cu3 -0.00029 -0.00176 -0.00021
Cu4 -0.00018 0.00218 -0.00248
Cu5 -0.00012 0.00244 0.00144
Cu6 0.00002 0.00099 -0.00331
Cu7 0.00022 0.00383 0.00161
Cu8 -0.00006 0.00450 -0.00409
Cu9 0.00003 -0.00054 0.00000
Cu10 -0.00007 0.00462 -0.00120
Cu11 -0.00006 -0.00242 0.00187
Cu12 -0.00015 -0.00017 -0.00372

O1 moved by -0.00005 -0.00380 0.01451
O1 -0.00045 0.03628 -0.18029
O2 0.00009 0.00436 0.00034
O3 -0.00017 -0.00018 -0.00240
O4 0.00007 -0.01848 -0.02613
O5 0.00013 -0.00640 0.02740
O6 0.00008 -0.00415 -0.00389
O7 0.00045 0.00061 -0.00025
O8 -0.00016 -0.01604 0.00785
O9 0.00015 -0.00336 0.03619
O10 -0.00008 0.00776 -0.00179
O11 0.00018 0.00093 -0.00420
O12 -0.00017 0.02599 0.02131
O13 0.00003 0.00001 0.00633
O14 0.00071 -0.00489 0.00001
O15 0.00002 -0.00030 0.00328
O16 0.00003 0.00769 0.00914
O17 -0.00006 -0.00226 0.01251
O18 -0.00002 0.00136 0.00142
O19 -0.00015 -0.00507 0.00225
O20 -0.00002 0.00380 0.01529
O21 0.00006 0.00057 0.00954
O22 0.00046 -0.00198 0.00247
O23 0.00009 -0.00114 0.00714
O24 -0.00016 -0.00452 0.00825
Na1 0.00003 0.00193 0.00682
Na2 0.00005 -0.00429 0.00361
Na3 -0.00021 0.00045 -0.00003
Na4 0.00023 -0.00204 0.01691
Na5 -0.00011 0.00438 0.00111
Na6 -0.00002 -0.00571 -0.00356
Na7 0.00010 0.00494 -0.00201
Na8 -0.00001 -0.00204 -0.00091
Na9 -0.00012 -0.00007 -0.00044
Na10 0.00016 -0.00036 -0.00213
Na11 -0.00011 0.00459 -0.00339
Na12 0.00007 -0.00598 -0.00313
Fe1 0.00032 -0.00521 0.06892
Fe2 0.00008 -0.00438 0.00280
Fe3 -0.00018 -0.01494 0.04439
Fe4 -0.00012 0.00434 -0.00106
Fe5 0.00010 0.00529 -0.01448
Fe6 -0.00010 -0.00198 0.00683
Fe7 0.00003 0.00056 -0.01195
Fe8 -0.00074 0.00260 -0.00508
Fe9 -0.00001 0.00133 -0.01574
Fe10 -0.00005 -0.00211 -0.00050
Fe11 -0.00008 -0.00188 -0.02555
Fe12 0.00010 -0.00169 -0.00458
Cu1 0.00014 -0.00559 0.00284
Cu2 0.00007 0.00122 0.00209
Cu3 -0.00028 -0.00345 -0.00092
Cu4 -0.00018 0.00202 -0.00234
Cu5 -0.00013 0.00031 0.00051
Cu6 0.00001 0.00087 -0.00347
Cu7 0.00022 0.00408 0.00132
Cu8 -0.00004 0.00221 -0.00610
Cu9 0.00003 -0.00050 0.00009
Cu10 -0.00007 0.00374 -0.00117
Cu11 -0.00007 -0.00213 0.00257
Cu12 -0.00015 -0.00121 -0.00425

O1 moved by 0.00005 0.00380 -0.01451
O1 0.00055 -0.04180 0.18646
O2 0.00009 -0.00289 -0.00401
O3 -0.00017 -0.00485 -0.00427
O4 0.00013 0.01682 0.02916
O5 0.00005 0.00853 -0.03212
O6 0.00010 0.00337 0.00632
O7 0.00048 0.00276 0.00306
O8 -0.00012 0.00882 -0.01166
O9 -0.00004 0.00592 -0.02977
O10 -0.00006 -0.00818 -0.00216
O11 0.00018 -0.00239 -0.00005
O12 -0.00006 -0.02312 -0.01695
O13 0.00004 0.00279 -0.00765
O14 0.00067 0.00352 0.00076
O15 0.00000 0.00208 0.00248
O16 0.00003 0.01017 -0.00328
O17 -0.00006 0.00310 -0.00562
O18 -0.00002 -0.00016 -0.00261
O19 -0.00014 -0.00688 -0.00006
O20 -0.00001 -0.00308 -0.00699
O21 0.00007 0.00225 -0.00966
O22 0.00037 0.00066 -0.00098
O23 0.00011 -0.00081 0.00526
O24 -0.00016 0.00342 -0.00876
Na1 0.00001 -0.00254 -0.00775
Na2 0.00006 -0.00281 -0.00568
Na3 -0.00021 -0.00017 -0.00016
Na4 -0.00009 0.00070 -0.01501
Na5 -0.00011 -0.00564 -0.00137
Na6 -0.00002 0.00428 0.00541
Na7 0.00010 -0.00232 0.00048
Na8 -0.00001 0.00062 0.00396
Na9 -0.00011 -0.00102 -0.00030
Na10 0.00016 -0.00173 0.00134
Na11 -0.00011 -0.00248 0.00060
Na12 0.00008 0.00244 0.00159
Fe1 -0.00050 0.00685 -0.07262
Fe2 0.00007 0.00495 0.00459
Fe3 0.00002 0.02139 -0.04918
Fe4 -0.00013 -0.00176 -0.00400
Fe5 0.00007 -0.00883 0.02242
Fe6 -0.00011 0.00109 -0.00582
Fe7 0.00000 -0.00547 0.01189
Fe8 -0.00067 0.00063 -0.00265
Fe9 -0.00001 -0.00248 0.00716
Fe10 -0.00005 0.00194 0.00449
Fe11 -0.00002 0.00238 0.01805
Fe12 0.00013 -0.00227 0.00012
Cu1 0.00015 -0.00389 0.00343
Cu2 0.00008 0.00382 0.00199
Cu3 -0.00030 -0.00463 -0.00151
Cu4 -0.00018 0.00321 -0.00262
Cu5 -0.00013 0.00128 0.00047
Cu6 0.00002 0.00058 -0.00315
Cu7 0.00022 0.00394 0.00201
Cu8 -0.00007 0.00676 -0.00178
Cu9 0.00003 -0.00043 -0.00014
Cu10 -0.00007 0.00439 -0.00156
Cu11 -0.00006 -0.00262 0.00143
Cu12 -0.00014 -0.00041 -0.00327

O2 moved by 0.01500 0.00000 0.00000
O1 0.00007 -0.00009 0.00157
O2 -0.10806 0.00239 0.00027
O3 0.01769 -0.00280 -0.00318
O4 0.00010 -0.00081 0.00126
O5 -0.00001 0.00100 -0.00208
O6 0.00029 -0.00043 0.00119
O7 0.00059 0.00169 0.00138
O8 -0.00013 -0.00372 -0.00186
O9 0.00005 0.00134 0.00299
O10 0.00684 -0.00018 -0.00204
O11 0.00111 -0.00064 -0.00219
O12 -0.00011 0.00129 0.00214
O13 0.00004 0.00140 -0.00063
O14 0.00069 -0.00067 0.00038
O15 0.00000 0.00089 0.00286
O16 0.00005 0.00891 0.00295
O17 -0.00004 0.00043 0.00344
O18 0.00670 0.00068 -0.00087
O19 0.00589 -0.00589 0.00124
O20 -0.00001 0.00034 0.00414
O21 0.00159 0.00139 0.00000
O22 0.00065 -0.00064 0.00072
O23 0.00044 -0.00100 0.00618
O24 -0.00008 -0.00059 -0.00021
Na1 0.00002 -0.00001 -0.00066
Na2 0.00005 -0.00355 -0.00104
Na3 -0.00021 0.00014 -0.00009
Na4 0.00015 -0.00054 0.00106
Na5 -0.00011 -0.00061 -0.00011
Na6 0.02099 -0.00024 0.00141
Na7 0.00010 0.00133 -0.00077
Na8 0.00088 -0.00081 0.00155
Na9 -0.00012 -0.00054 -0.00037
Na10 0.00017 -0.00107 -0.00040
Na11 -0.00011 0.00104 -0.00139
Na12 0.00008 -0.00177 -0.00078
Fe1 -0.00009 0.00004 -0.00219
Fe2 0.01103 0.00019 0.00370
Fe3 -0.00008 0.00105 -0.00020
Fe4 -0.00011 0.00129 -0.00251
Fe5 0.00009 -0.00168 0.00389
Fe6 0.00000 -0.00045 0.00059
Fe7 0.00006 -0.00243 -0.00010
Fe8 -0.00070 0.00162 -0.00385
Fe9 -0.00003 -0.00056 -0.00430
Fe10 0.03353 -0.00207 -0.00061
Fe11 -0.00005 0.00029 -0.00374
Fe12 -0.00029 -0.00194 -0.00220
Cu1 0.00107 -0.00475 0.00314
Cu2 0.00009 0.00251 0.00204
Cu3 -0.00033 -0.00404 -0.00121
Cu4 -0.00020 0.00261 -0.00247
Cu5 -0.00024 0.00079 0.00048
Cu6 -0.00003 0.00074 -0.00331
Cu7 0.00029 0.00401 0.00166
Cu8 -0.00004 0.00450 -0.00393
Cu9 0.00008 -0.00047 -0.00003
Cu10 0.00000 0.00408 -0.00136
Cu11 -0.00006 -0.00237 0.00200
Cu12 -0.00013 -0.00080 -0.00375

O2 moved by -0.01500 0.00000 0.00000
O1 0.00007 -0.00009 0.00157
O2 0.10821 0.00147 -0.00104
O3 -0.01802 -0.00292 -0.00319
O4 0.00010 -0.00080 0.00126
O5 0.00019 0.00100 -0.00207
O6 -0.00012 -0.00043 0.00120
O7 0.00034 0.00169 0.00139
O8 -0.00015 -0.00372 -0.00185
O9 0.00005 0.00134 0.00299
O10 -0.00699 -0.00024 -0.00189
O11 -0.00075 -0.00063 -0.00221
O12 -0.00011 0.00129 0.00214
O13 0.00003 0.00141 -0.00064
O14 0.00069 -0.00067 0.00038
O15 0.00002 0.00090 0.00287
O16 0.00001 0.00891 0.00294
O17 -0.00007 0.00043 0.00344
O18 -0.00674 0.00066 -0.00069
O19 -0.00618 -0.00598 0.00114
O20 -0.00001 0.00034 0.00414
O21 -0.00147 0.00144 0.00000
O22 0.00018 -0.00066 0.00073
O23 -0.00024 -0.00098 0.00619
O24 -0.00025 -0.00058 -0.00022
Na1 0.00002 -0.00001 -0.00066
Na2 0.00006 -0.00356 -0.00104
Na3 -0.00021 0.00014 -0.00009
Na4 -0.00001 -0.00054 0.00106
Na5 -0.00011 -0.00061 -0.00012
Na6 -0.02102 -0.00008 0.00154
Na7 0.00010 0.00133 -0.00077
Na8 -0.00090 -0.00080 0.00155
Na9 -0.00011 -0.00054 -0.00037
Na10 0.00015 -0.00106 -0.00039
Na11 -0.00011 0.00105 -0.00139
Na12 0.00008 -0.00177 -0.00078
Fe1 -0.00009 0.00004 -0.00220
Fe2 -0.01088 0.00033 0.00355
Fe3 -0.00009 0.00105 -0.00021
Fe4 -0.00014 0.00129 -0.00252
Fe5 0.00008 -0.00169 0.00387
Fe6 -0.00021 -0.00043 0.00059
Fe7 -0.00003 -0.00244 -0.00008
Fe8 -0.00071 0.00161 -0.00385
Fe9 0.00001 -0.00057 -0.00430
Fe10 -0.03361 -0.00119 0.00048
Fe11 -0.00005 0.00029 -0.00374
Fe12 0.00052 -0.00198 -0.00218
Cu1 -0.00078 -0.00474 0.00315
Cu2 0.00006 0.00251 0.00204
Cu3 -0.00025 -0.00405 -0.00121
Cu4 -0.00016 0.00261 -0.00247
Cu5 -0.00002 0.00077 0.00048
Cu6 0.00007 0.00074 -0.00331
Cu7 0.00016 0.00401 0.00166
Cu8 -0.00007 0.00450 -0.00393
Cu9 -0.00003 -0.00047 -0.00002
Cu10 -0.00015 0.00409 -0.00136
Cu11 -0.00007 -0.00237 0.00200
Cu12 -0.00016 -0.00079 -0.00375

O2 moved by -0.00146 0.01493 -0.00001
O1 0.00007 -0.00167 0.00490
O2 0.01087 -0.20156 0.00389
O3 -0.00180 0.04131 -0.00906
O4 0.00010 0.00162 0.00560
O5 0.00009 0.00611 0.00720
O6 0.00007 -0.00187 -0.00027
O7 0.00045 0.00144 -0.00027
O8 -0.00014 0.00118 0.00214
O9 0.00005 0.00089 0.00397
O10 -0.00071 -0.01200 -0.00594
O11 0.00008 0.00329 -0.00866
O12 -0.00011 0.00243 0.00383
O13 0.00005 0.00519 -0.00607
O14 0.00067 -0.00140 -0.00092
O15 -0.00002 0.00043 0.00182
O16 0.00004 0.01414 0.00034
O17 -0.00005 0.00125 0.00191
O18 -0.00066 -0.01172 -0.01282
O19 -0.00072 0.00275 0.02271
O20 -0.00001 0.00252 0.00437
O21 -0.00009 0.02071 -0.00103
O22 0.00031 -0.00186 -0.00164
O23 0.00005 -0.00496 0.00602
O24 -0.00017 0.00563 -0.00258
Na1 0.00002 0.00116 -0.00047
Na2 0.00006 -0.00525 -0.00195
Na3 -0.00021 0.00039 0.00020
Na4 0.00006 0.00258 -0.00128
Na5 -0.00011 -0.00326 -0.00115
Na6 -0.00225 0.01494 0.00435
Na7 0.00010 -0.00178 -0.00100
Na8 -0.00009 0.01380 -0.00365
Na9 -0.00012 0.00009 -0.00024
Na10 0.00016 -0.00099 0.00209
Na11 -0.00011 0.00151 -0.00061
Na12 0.00008 -0.00284 -0.00127
Fe1 -0.00009 0.00036 -0.00590
Fe2 -0.00110 0.05709 -0.02071
Fe3 -0.00008 -0.00108 -0.00879
Fe4 -0.00014 0.00182 -0.00062
Fe5 0.00008 -0.01330 -0.00281
Fe6 -0.00012 0.00224 0.00378
Fe7 -0.00001 -0.01117 0.00979
Fe8 -0.00051 0.00258 -0.00224
Fe9 -0.00002 -0.00423 -0.00062
Fe10 -0.00343 0.07030 0.02789
Fe11 -0.00005 -0.00056 -0.00422
Fe12 0.00013 0.00783 0.00044
Cu1 0.00004 -0.01131 0.00144
Cu2 0.00007 0.00304 0.00209
Cu3 -0.00028 -0.00468 -0.00068
Cu4 -0.00018 0.00350 -0.00248
Cu5 -0.00012 -0.00116 0.00024
Cu6 0.00002 -0.00151 -0.00352
Cu7 0.00022 0.00435 0.00163
Cu8 -0.00005 0.00327 -0.00433
Cu9 0.00002 -0.00003 0.00002
Cu10 -0.00008 0.00138 -0.00194
Cu11 -0.00007 -0.00247 0.00217
Cu12 -0.00015 -0.00067 -0.00529

O2 moved by 0.00146 -0.01493 0.00001
O1 0.00007 0.00149 -0.00173
O2 -0.01120 0.20477 -0.00909
O3 0.00159 -0.04723 0.00254
O4 0.00010 -0.00320 -0.00305
O5 0.00008 -0.00404 -0.01127
O6 0.00010 0.00100 0.00270
O7 0.00048 0.00191 0.00309
O8 -0.00014 -0.00857 -0.00583
O9 0.00005 0.00178 0.00203
O10 0.00057 0.01171 0.00186
O11 0.00029 -0.00481 0.00443
O12 -0.00011 0.00017 0.00048
O13 0.00002 -0.00240 0.00475
O14 0.00071 0.00004 0.00172
O15 0.00004 0.00135 0.00396
O16 0.00002 0.00370 0.00554
O17 -0.00006 -0.00042 0.00497
O18 0.00061 0.01287 0.01180
O19 0.00042 -0.01465 -0.02076
O20 -0.00001 -0.00184 0.00391
O21 0.00020 -0.01776 0.00098
O22 0.00052 0.00053 0.00318
O23 0.00015 0.00305 0.00641
O24 -0.00015 -0.00675 0.00213
Na1 0.00002 -0.00118 -0.00086
Na2 0.00005 -0.00188 -0.00014
Na3 -0.00021 -0.00011 -0.00039
Na4 0.00008 -0.00366 0.00336
Na5 -0.00011 0.00202 0.00092
Na6 0.00199 -0.01591 -0.00177
Na7 0.00010 0.00442 -0.00054
Na8 0.00010 -0.01398 0.00554
Na9 -0.00011 -0.00118 -0.00051
Na10 0.00016 -0.00108 -0.00288
Na11 -0.00011 0.00060 -0.00219
Na12 0.00008 -0.00071 -0.00029
Fe1 -0.00009 -0.00028 0.00147
Fe2 0.00119 -0.05903 0.03145
Fe3 -0.00008 0.00316 0.00833
Fe4 -0.00010 0.00078 -0.00448
Fe5 0.00009 0.00981 0.01054
Fe6 -0.00009 -0.00312 -0.00271
Fe7 0.00004 0.00626 -0.00988
Fe8 -0.00090 0.00065 -0.00553
Fe9 0.00000 0.00310 -0.00796
Fe10 0.00395 -0.07080 -0.02532
Fe11 -0.00004 0.00114 -0.00328
Fe12 0.00011 -0.01185 -0.00500
Cu1 0.00025 0.00188 0.00484
Cu2 0.00007 0.00199 0.00199
Cu3 -0.00031 -0.00339 -0.00176
Cu4 -0.00019 0.00172 -0.00247
Cu5 -0.00014 0.00278 0.00074
Cu6 0.00001 0.00297 -0.00309
Cu7 0.00023 0.00368 0.00170
Cu8 -0.00006 0.00572 -0.00354
Cu9 0.00003 -0.00090 -0.00008
Cu10 -0.00006 0.00672 -0.00077
Cu11 -0.00006 -0.00227 0.00183
Cu12 -0.00014 -0.00096 -0.00223

O2 moved by -0.00005 -0.00380 0.01451
O1 0.00007 0.00235 0.00343
O2 0.00099 0.06095 -0.18731
O3 -0.00023 -0.02678 -0.02741
O4 0.00010 0.00089 0.00190
O5 0.00009 0.00794 -0.00224
O6 0.00007 -0.00311 0.00822
O7 0.00049 -0.00292 0.00614
O8 -0.00014 -0.00270 -0.00462
O9 0.00005 0.00145 0.00473
O10 -0.00017 -0.01073 0.02670
O11 0.00022 -0.01707 0.00608
O12 -0.00011 0.00190 0.00337
O13 0.00002 -0.00358 0.00029
O14 0.00081 -0.00180 0.00495
O15 0.00023 -0.00012 0.00753
O16 0.00002 0.00656 0.00344
O17 -0.00006 -0.00131 0.00508
O18 -0.00011 0.00135 0.02983
O19 -0.00017 0.02657 0.02046
O20 -0.00001 -0.00057 0.00483
O21 0.00006 -0.00387 -0.00566
O22 0.00064 -0.00281 0.00877
O23 0.00010 0.00512 0.01241
O24 -0.00016 -0.00164 -0.00146
Na1 0.00002 -0.00063 -0.00273
Na2 0.00006 -0.00419 -0.00119
Na3 -0.00021 0.00075 -0.00072
Na4 0.00007 -0.00421 -0.00323
Na5 -0.00011 -0.00101 0.00002
Na6 -0.00014 0.00091 0.01963
Na7 0.00010 0.00152 -0.00046
Na8 -0.00001 -0.01044 0.01790
Na9 -0.00011 -0.00167 -0.00165
Na10 0.00016 0.00258 -0.00254
Na11 -0.00011 0.00214 -0.00322
Na12 0.00008 -0.00204 -0.00094
Fe1 -0.00009 -0.00112 -0.00447
Fe2 0.00008 -0.01983 0.05351
Fe3 -0.00008 -0.00275 -0.00053
Fe4 -0.00010 0.00489 -0.01009
Fe5 0.00008 -0.00257 0.01121
Fe6 -0.00014 0.01040 -0.01258
Fe7 0.00002 0.00142 0.00027
Fe8 -0.00133 0.00128 -0.00997
Fe9 0.00000 0.00211 -0.00644
Fe10 -0.00052 -0.01369 0.05747
Fe11 -0.00005 0.00097 -0.00611
Fe12 0.00013 -0.00899 -0.01873
Cu1 0.00015 0.00040 0.00387
Cu2 0.00007 0.00282 0.00209
Cu3 -0.00033 -0.00155 -0.00123
Cu4 -0.00018 0.00210 -0.00279
Cu5 -0.00011 0.00557 0.00251
Cu6 0.00002 0.00152 -0.00338
Cu7 0.00022 0.00353 0.00226
Cu8 -0.00006 0.00412 -0.00370
Cu9 0.00003 -0.00019 -0.00067
Cu10 -0.00008 -0.00306 -0.00002
Cu11 -0.00006 -0.00228 0.00224
Cu12 -0.00014 -0.00512 -0.00527

O2 moved by 0.00005 0.00380 -0.01451
O1 0.00007 -0.00247 -0.00028
O2 -0.00086 -0.05497 0.18094
O3 -0.00011 0.02182 0.02027
O4 0.00010 -0.00247 0.00062
O5 0.00009 -0.00586 -0.00193
O6 0.00010 0.00220 -0.00572
O7 0.00044 0.00621 -0.00329
O8 -0.00014 -0.00473 0.00089
O9 0.00005 0.00123 0.00127
O10 0.00002 0.01022 -0.03010
O11 0.00014 0.01533 -0.01029
O12 -0.00011 0.00070 0.00093
O13 0.00005 0.00638 -0.00155
O14 0.00057 0.00044 -0.00413
O15 -0.00021 0.00188 -0.00174
O16 0.00003 0.01123 0.00246
O17 -0.00005 0.00215 0.00183
O18 0.00008 -0.00012 -0.03141
O19 -0.00012 -0.03876 -0.01826
O20 -0.00001 0.00124 0.00346
O21 0.00006 0.00656 0.00564
O22 0.00019 0.00149 -0.00726
O23 0.00010 -0.00708 0.00001
O24 -0.00016 0.00046 0.00102
Na1 0.00002 0.00059 0.00139
Na2 0.00006 -0.00293 -0.00091
Na3 -0.00021 -0.00045 0.00053
Na4 0.00006 0.00306 0.00528
Na5 -0.00011 -0.00022 -0.00025
Na6 0.00010 -0.00209 -0.01758
Na7 0.00010 0.00114 -0.00107
Na8 -0.00001 0.01042 -0.01586
Na9 -0.00012 0.00059 0.00091
Na10 0.00016 -0.00469 0.00173
Na11 -0.00011 -0.00005 0.00041
Na12 0.00008 -0.00151 -0.00061
Fe1 -0.00009 0.00116 0.00006
Fe2 0.00009 0.01581 -0.04166
Fe3 -0.00008 0.00481 0.00014
Fe4 -0.00015 -0.00225 0.00495
Fe5 0.00009 -0.00080 -0.00337
Fe6 -0.00007 -0.01108 0.01352
Fe7 0.00001 -0.00626 -0.00048
Fe8 -0.00008 0.00196 0.00222
Fe9 -0.00002 -0.00322 -0.00218
Fe10 0.00045 0.01221 -0.05418
Fe11 -0.00005 -0.00040 -0.00140
Fe12 0.00010 0.00512 0.01422
Cu1 0.00013 -0.00988 0.00238
Cu2 0.00008 0.00222 0.00199
Cu3 -0.00026 -0.00648 -0.00120
Cu4 -0.00018 0.00311 -0.00217
Cu5 -0.00015 -0.00392 -0.00150
Cu6 0.00002 -0.00004 -0.00322
Cu7 0.00023 0.00449 0.00107
Cu8 -0.00005 0.00487 -0.00417
Cu9 0.00003 -0.00075 0.00061
Cu10 -0.00006 0.01118 -0.00271
Cu11 -0.00006 -0.00246 0.00175
Cu12 -0.00015 0.00350 -0.00224

O3 moved by 0.01500 0.00000 0.00000
O1 0.00007 -0.00007 0.00158
O2 0.01795 0.00115 -0.00201
O3 -0.11959 -0.00534 -0.00590
O4 0.00010 -0.00079 0.00127
O5 0.00010 0.00105 -0.00206
O6 0.00041 -0.00044 0.00124
O7 0.00061 0.00165 0.00142
O8 -0.00014 -0.00370 -0.00185
O9 0.00005 0.00134 0.00300
O10 0.00594 -0.00022 -0.00201
O11 0.00729 -0.00081 -0.00204
O12 -0.00011 0.00130 0.00215
O13 0.00006 0.00139 -0.00064
O14 0.00070 -0.00068 0.00041
O15 0.00000 0.00088 0.00289
O16 0.00028 0.00889 0.00293
O17 -0.00004 0.00042 0.00345
O18 0.00082 0.00056 -0.00051
O19 0.00659 -0.00582 0.00092
O20 -0.00010 0.00034 0.00414
O21 0.00014 0.00142 -0.00002
O22 0.00052 -0.00065 0.00077
O23 0.00026 -0.00096 0.00621
O24 -0.00018 -0.00058 -0.00022
Na1 0.00002 -0.00001 -0.00067
Na2 0.00005 -0.00356 -0.00105
Na3 -0.00021 0.00014 -0.00009
Na4 0.00006 -0.00056 0.00103
Na5 -0.00011 -0.00062 -0.00011
Na6 0.00004 -0.00076 0.00092
Na7 0.00016 0.00132 -0.00077
Na8 0.00001 -0.00071 0.00153
Na9 -0.00011 -0.00054 -0.00037
Na10 0.00017 -0.00104 -0.00040
Na11 -0.00011 0.00105 -0.00140
Na12 0.00008 -0.00178 -0.00078
Fe1 -0.00009 0.00003 -0.00221
Fe2 0.06698 0.00207 0.00602
Fe3 -0.00008 0.00103 -0.00022
Fe4 -0.00012 0.00131 -0.00256
Fe5 0.00010 -0.00172 0.00389
Fe6 -0.00044 -0.00040 0.00048
Fe7 0.00002 -0.00244 -0.00007
Fe8 -0.00069 0.00162 -0.00389
Fe9 -0.00003 -0.00056 -0.00430
Fe10 0.00733 -0.00025 0.00224
Fe11 -0.00004 0.00029 -0.00376
Fe12 0.00032 -0.00203 -0.00227
Cu1 0.00485 -0.00393 0.00336
Cu2 0.00010 0.00252 0.00205
Cu3 -0.00033 -0.00403 -0.00122
Cu4 -0.00060 0.00260 -0.00246
Cu5 0.00041 0.00082 0.00049
Cu6 -0.00046 0.00073 -0.00328
Cu7 0.00215 0.00404 0.00167
Cu8 0.00020 0.00449 -0.00393
Cu9 -0.00044 -0.00045 -0.00005
Cu10 -0.00033 0.00407 -0.00132
Cu11 -0.00005 -0.00237 0.00198
Cu12 -0.00041 -0.00081 -0.00375

O3 moved by -0.01500 0.00000 0.00000
O1 0.00007 -0.00007 0.00159
O2 -0.01777 0.00105 -0.00201
O3 0.11923 -0.00508 -0.00668
O4 0.00010 -0.00079 0.00127
O5 0.00008 0.00105 -0.00205
O6 -0.00024 -0.00044 0.00125
O7 0.00032 0.00165 0.00143
O8 -0.00014 -0.00370 -0.00185
O9 0.00005 0.00134 0.00300
O10 -0.00608 -0.00029 -0.00209
O11 -0.00693 -0.00091 -0.00185
O12 -0.00011 0.00130 0.00215
O13 0.00002 0.00139 -0.00065
O14 0.00069 -0.00068 0.00041
O15 0.00002 0.00088 0.00290
O16 -0.00022 0.00891 0.00294
O17 -0.00007 0.00042 0.00345
O18 -0.00086 0.00056 -0.00055
O19 -0.00688 -0.00593 0.00108
O20 0.00007 0.00034 0.00415
O21 -0.00002 0.00142 -0.00002
O22 0.00031 -0.00067 0.00077
O23 -0.00006 -0.00097 0.00621
O24 -0.00014 -0.00058 -0.00023
Na1 0.00002 -0.00002 -0.00067
Na2 0.00006 -0.00357 -0.00105
Na3 -0.00021 0.00015 -0.00009
Na4 0.00007 -0.00057 0.00102
Na5 -0.00011 -0.00062 -0.00012
Na6 -0.00008 -0.00076 0.00092
Na7 0.00004 0.00133 -0.00077
Na8 -0.00003 -0.00071 0.00152
Na9 -0.00012 -0.00054 -0.00037
Na10 0.00015 -0.00104 -0.00040
Na11 -0.00011 0.00105 -0.00141
Na12 0.00007 -0.00178 -0.00078
Fe1 -0.00009 0.00003 -0.00221
Fe2 -0.06684 0.00278 0.00689
Fe3 -0.00008 0.00103 -0.00022
Fe4 -0.00013 0.00132 -0.00257
Fe5 0.00008 -0.00173 0.00389
Fe6 0.00023 -0.00041 0.00049
Fe7 0.00001 -0.00244 -0.00006
Fe8 -0.00072 0.00162 -0.00388
Fe9 0.00001 -0.00056 -0.00430
Fe10 -0.00743 -0.00007 0.00207
Fe11 -0.00005 0.00029 -0.00376
Fe12 -0.00009 -0.00200 -0.00225
Cu1 -0.00455 -0.00472 0.00315
Cu2 0.00005 0.00252 0.00204
Cu3 -0.00025 -0.00401 -0.00122
Cu4 0.00023 0.00261 -0.00248
Cu5 -0.00067 0.00082 0.00052
Cu6 0.00049 0.00074 -0.00330
Cu7 -0.00171 0.00402 0.00166
Cu8 -0.00031 0.00449 -0.00393
Cu9 0.00049 -0.00047 -0.00003
Cu10 0.00019 0.00405 -0.00136
Cu11 -0.00008 -0.00237 0.00200
Cu12 0.00012 -0.00081 -0.00376

O3 moved by -0.00146 0.01493 -0.00001
O1 0.00007 0.00214 0.00456
O2 -0.00166 0.04546 -0.01536
O3 0.01194 -0.27370 -0.02791
O4 0.00010 0.00169 0.00314
O5 0.00009 0.00612 0.00044
O6 0.00005 -0.00444 0.00488
O7 0.00046 -0.00341 0.00130
O8 -0.00014 0.00028 -0.00041
O9 0.00005 0.00228 0.00472
O10 -0.00062 0.00747 0.03081
O11 -0.00046 -0.01763 -0.00387
O12 -0.00011 0.00296 0.00394
O13 0.00004 0.00500 -0.00229
O14 0.00065 -0.00129 0.00011
O15 -0.00002 -0.00159 0.00173
O16 0.00001 0.01246 0.00139
O17 -0.00005 0.00227 0.00302
O18 -0.00017 0.00394 -0.01432
O19 -0.00077 -0.02340 -0.01332
O20 0.00000 0.00298 0.00540
O21 0.00006 0.00810 -0.00018
O22 0.00028 -0.00040 -0.00337
O23 0.00010 -0.00679 0.00215
O24 -0.00016 0.00212 -0.00097
Na1 0.00002 -0.00052 -0.00211
Na2 0.00006 -0.00526 -0.00162
Na3 -0.00021 0.00168 0.00063
Na4 0.00008 -0.00315 -0.00250
Na5 -0.00011 -0.00262 -0.00058
Na6 -0.00002 -0.00744 -0.00221
Na7 0.00009 -0.00070 -0.00137
Na8 -0.00001 -0.00586 0.00389
Na9 -0.00012 0.00151 0.00030
Na10 0.00016 -0.00323 0.00088
Na11 -0.00011 0.00017 -0.00120
Na12 0.00008 -0.00299 -0.00145
Fe1 -0.00009 -0.00148 -0.00548
Fe2 -0.00724 0.06028 0.01853
Fe3 -0.00008 -0.00269 -0.00346
Fe4 -0.00018 0.00438 -0.00296
Fe5 0.00008 -0.00706 0.00246
Fe6 -0.00010 0.01421 -0.00750
Fe7 0.00001 -0.00694 0.00314
Fe8 -0.00043 0.00289 -0.00158
Fe9 -0.00002 -0.00409 -0.00287
Fe10 -0.00083 0.04915 -0.00443
Fe11 -0.00005 -0.00139 -0.00533
Fe12 0.00011 0.00342 0.00860
Cu1 -0.00006 0.10925 0.02825
Cu2 0.00006 0.00308 0.00290
Cu3 -0.00029 -0.00167 -0.00031
Cu4 -0.00014 0.00463 -0.00307
Cu5 -0.00011 0.00622 -0.00126
Cu6 0.00006 -0.00096 -0.00178
Cu7 0.00003 0.00822 0.00203
Cu8 -0.00008 0.00322 -0.00442
Cu9 0.00009 0.00087 -0.00010
Cu10 -0.00004 0.01065 0.00132
Cu11 -0.00006 -0.00226 0.00121
Cu12 -0.00012 0.00376 -0.00234

O3 moved by 0.00146 -0.01493 0.00001
O1 0.00007 -0.00231 -0.00141
O2 0.00171 -0.04307 0.01146
O3 -0.01115 0.27678 0.02577
O4 0.00010 -0.00329 -0.00059
O5 0.00009 -0.00406 -0.00455
O6 0.00012 0.00355 -0.00245
O7 0.00048 0.00676 0.00149
O8 -0.00014 -0.00769 -0.00330
O9 0.00005 0.00039 0.00127
O10 0.00048 -0.00789 -0.03446
O11 0.00083 0.01632 -0.00048
O12 -0.00011 -0.00036 0.00035
O13 0.00003 -0.00219 0.00099
O14 0.00073 -0.00007 0.00067
O15 0.00004 0.00337 0.00404
O16 0.00005 0.00537 0.00450
O17 -0.00006 -0.00143 0.00387
O18 0.00013 -0.00268 0.01301
O19 0.00047 0.01129 0.01560
O20 -0.00002 -0.00234 0.00288
O21 0.00006 -0.00525 0.00014
O22 0.00055 -0.00092 0.00486
O23 0.00010 0.00485 0.01025
O24 -0.00016 -0.00327 0.00052
Na1 0.00002 0.00051 0.00079
Na2 0.00005 -0.00186 -0.00049
Na3 -0.00021 -0.00140 -0.00083
Na4 0.00006 0.00207 0.00459
Na5 -0.00011 0.00139 0.00035
Na6 -0.00002 0.00591 0.00400
Na7 0.00011 0.00335 -0.00017
Na8 -0.00001 0.00440 -0.00085
Na9 -0.00011 -0.00260 -0.00104
Na10 0.00016 0.00113 -0.00167
Na11 -0.00011 0.00193 -0.00159
Na12 0.00008 -0.00056 -0.00009
Fe1 -0.00009 0.00155 0.00107
Fe2 0.00656 -0.05942 -0.00968
Fe3 -0.00008 0.00477 0.00302
Fe4 -0.00006 -0.00178 -0.00212
Fe5 0.00009 0.00361 0.00531
Fe6 -0.00011 -0.01501 0.00863
Fe7 0.00002 0.00204 -0.00327
Fe8 -0.00098 0.00035 -0.00615
Fe9 0.00000 0.00297 -0.00574
Fe10 0.00079 -0.04695 0.00540
Fe11 -0.00004 0.00198 -0.00216
Fe12 0.00012 -0.00735 -0.01306
Cu1 0.00014 -0.13005 -0.02484
Cu2 0.00009 0.00195 0.00122
Cu3 -0.00030 -0.00642 -0.00211
Cu4 -0.00023 0.00051 -0.00184
Cu5 -0.00015 -0.00462 0.00217
Cu6 -0.00003 0.00245 -0.00482
Cu7 0.00042 -0.00040 0.00125
Cu8 -0.00004 0.00578 -0.00347
Cu9 -0.00003 -0.00185 0.00000
Cu10 -0.00010 -0.00250 -0.00401
Cu11 -0.00006 -0.00249 0.00277
Cu12 -0.00017 -0.00536 -0.00517

O3 moved by -0.00005 -0.00380 0.01451
O1 0.00007 0.00233 0.00253
O2 0.00003 -0.01616 -0.02352
O3 0.00070 0.03762 -0.16426
O4 0.00010 0.00027 0.00124
O5 0.00009 0.00303 -0.00376
O6 0.00007 -0.00109 0.00762
O7 0.00048 -0.00268 0.00568
O8 -0.00014 -0.00347 -0.00299
O9 0.00005 0.00189 0.00433
O10 -0.00008 0.01863 0.01609
O11 0.00006 -0.01351 0.02360
O12 -0.00011 0.00184 0.00292
O13 0.00003 -0.00115 -0.00044
O14 0.00079 -0.00155 0.00414
O15 0.00018 -0.00032 0.00650
O16 0.00002 0.00662 0.00294
O17 -0.00006 -0.00043 0.00415
O18 0.00006 -0.00604 0.00909
O19 -0.00026 -0.00013 0.02853
O20 -0.00002 0.00119 0.00467
O21 0.00006 -0.00082 -0.00139
O22 0.00059 -0.00260 0.00646
O23 0.00011 0.00234 0.01099
O24 -0.00016 -0.00105 -0.00062
Na1 0.00002 -0.00094 -0.00238
Na2 0.00006 -0.00398 -0.00109
Na3 -0.00021 0.00098 -0.00045
Na4 0.00008 -0.00379 -0.00031
Na5 -0.00011 -0.00086 -0.00013
Na6 -0.00002 -0.00180 0.00538
Na7 0.00010 0.00136 -0.00060
Na8 -0.00001 0.00246 0.00230
Na9 -0.00011 -0.00116 -0.00138
Na10 0.00016 0.00130 -0.00128
Na11 -0.00011 0.00169 -0.00278
Na12 0.00008 -0.00198 -0.00112
Fe1 -0.00009 -0.00117 -0.00341
Fe2 -0.00048 0.01070 0.06820
Fe3 -0.00008 -0.00084 0.00061
Fe4 -0.00011 0.00447 -0.00913
Fe5 0.00009 -0.00130 0.00650
Fe6 -0.00010 0.00282 -0.01336
Fe7 0.00002 -0.00062 -0.00027
Fe8 -0.00118 0.00160 -0.00835
Fe9 0.00000 0.00058 -0.00471
Fe10 0.00000 -0.03348 0.04627
Fe11 -0.00005 0.00022 -0.00549
Fe12 0.00006 -0.00109 -0.01462
Cu1 0.00016 -0.00810 0.00103
Cu2 0.00007 0.00280 0.00192
Cu3 -0.00033 -0.00067 -0.00160
Cu4 -0.00019 0.00062 -0.00201
Cu5 -0.00016 0.00527 0.00434
Cu6 0.00002 0.00093 -0.00371
Cu7 0.00022 0.00343 0.00176
Cu8 -0.00005 0.00357 -0.00259
Cu9 0.00003 0.00073 0.00072
Cu10 -0.00007 -0.00230 0.00043
Cu11 -0.00007 -0.00235 0.00204
Cu12 -0.00014 -0.00400 -0.00536

O3 moved by 0.00005 0.00380 -0.01451
O1 0.00007 -0.00249 0.00062
O2 0.00015 0.01765 0.02029
O3 -0.00099 -0.05020 0.16158
O4 0.00010 -0.00185 0.00130
O5 0.00009 -0.00098 -0.00035
O6 0.00011 0.00024 -0.00518
O7 0.00045 0.00601 -0.00285
O8 -0.00014 -0.00395 -0.00070
O9 0.00005 0.00079 0.00166
O10 -0.00007 -0.01879 -0.02007
O11 0.00029 0.01202 -0.02726
O12 -0.00011 0.00077 0.00137
O13 0.00004 0.00396 -0.00084
O14 0.00060 0.00019 -0.00336
O15 -0.00016 0.00208 -0.00075
O16 0.00004 0.01117 0.00293
O17 -0.00005 0.00129 0.00273
O18 -0.00010 0.00735 -0.01038
O19 -0.00003 -0.01172 -0.02704
O20 -0.00001 -0.00051 0.00360
O21 0.00006 0.00364 0.00137
O22 0.00024 0.00131 -0.00501
O23 0.00009 -0.00431 0.00134
O24 -0.00016 -0.00010 0.00019
Na1 0.00002 0.00091 0.00106
Na2 0.00006 -0.00315 -0.00102
Na3 -0.00021 -0.00068 0.00027
Na4 0.00006 0.00270 0.00241
Na5 -0.00011 -0.00038 -0.00011
Na6 -0.00002 0.00032 -0.00356
Na7 0.00010 0.00129 -0.00095
Na8 -0.00001 -0.00391 0.00070
Na9 -0.00012 0.00010 0.00066
Na10 0.00016 -0.00342 0.00049
Na11 -0.00011 0.00040 -0.00001
Na12 0.00008 -0.00158 -0.00043
Fe1 -0.00009 0.00124 -0.00100
Fe2 0.00061 -0.00877 -0.06050
Fe3 -0.00008 0.00292 -0.00104
Fe4 -0.00014 -0.00187 0.00405
Fe5 0.00009 -0.00213 0.00126
Fe6 -0.00010 -0.00378 0.01441
Fe7 0.00001 -0.00426 0.00010
Fe8 -0.00023 0.00164 0.00064
Fe9 -0.00002 -0.00172 -0.00387
Fe10 -0.00012 0.03803 -0.04694
Fe11 -0.00005 0.00035 -0.00199
Fe12 0.00017 -0.00294 0.01031
Cu1 0.00013 -0.00036 0.00528
Cu2 0.00008 0.00222 0.00217
Cu3 -0.00026 -0.00736 -0.00083
Cu4 -0.00018 0.00461 -0.00293
Cu5 -0.00011 -0.00360 -0.00340
Cu6 0.00002 0.00055 -0.00287
Cu7 0.00023 0.00458 0.00156
Cu8 -0.00007 0.00540 -0.00526
Cu9 0.00003 -0.00164 -0.00078
Cu10 -0.00007 0.01054 -0.00308
Cu11 -0.00006 -0.00239 0.00194
Cu12 -0.00015 0.00245 -0.00209

O4 moved by 0.01500 0.00000 0.00000
O1 0.01706 -0.00041 0.00178
O2 0.00009 0.00074 -0.00184
O3 -0.00017 -0.00251 -0.00334
O4 -0.10010 -0.00017 0.00174
O5 0.00631 0.00104 -0.00202
O6 0.00014 -0.00044 0.00123
O7 0.00047 0.00167 0.00141
O8 0.00638 -0.00366 -0.00197
O9 0.00074 0.00139 0.00293
O10 -0.00007 -0.00021 -0.00200
O11 0.00018 -0.00074 -0.00213
O12 0.00634 0.00123 0.00227
O13 0.00006 0.00140 -0.00067
O14 0.00069 -0.00067 0.00040
O15 0.00001 0.00089 0.00288
O16 0.00005 0.00892 0.00292
O17 0.00002 0.00042 0.00342
O18 -0.00002 0.00060 -0.00060
O19 -0.00014 -0.00597 0.00110
O20 0.00018 0.00033 0.00413
O21 0.00035 0.00141 -0.00005
O22 0.00042 -0.00066 0.00075
O23 0.00010 -0.00097 0.00620
O24 0.00005 -0.00056 -0.00026
Na1 0.00007 -0.00002 -0.00068
Na2 0.02334 -0.00287 -0.00042
Na3 -0.00021 0.00014 -0.00009
Na4 0.00013 -0.00054 0.00103
Na5 0.00131 -0.00066 -0.00011
Na6 -0.00005 -0.00073 0.00092
Na7 0.00013 0.00131 -0.00076
Na8 -0.00001 -0.00071 0.00152
Na9 -0.00012 -0.00054 -0.00037
Na10 0.00016 -0.00105 -0.00039
Na11 -0.00010 0.00104 -0.00139
Na12 0.00016 -0.00176 -0.00076
Fe1 0.01213 -0.00003 -0.00226
Fe2 0.00008 0.00028 0.00371
Fe3 0.02546 0.00013 -0.00150
Fe4 -0.00012 0.00130 -0.00255
Fe5 -0.00034 -0.00171 0.00396
Fe6 -0.00010 -0.00041 0.00052
Fe7 0.00002 -0.00245 -0.00003
Fe8 -0.00070 0.00161 -0.00387
Fe9 -0.00001 -0.00057 -0.00427
Fe10 -0.00005 -0.00009 0.00200
Fe11 0.00010 0.00031 -0.00369
Fe12 0.00012 -0.00198 -0.00223
Cu1 0.00015 -0.00474 0.00314
Cu2 0.00010 0.00252 0.00204
Cu3 -0.00031 -0.00403 -0.00121
Cu4 -0.00020 0.00261 -0.00248
Cu5 -0.00013 0.00080 0.00049
Cu6 0.00002 0.00074 -0.00331
Cu7 0.00022 0.00401 0.00166
Cu8 -0.00006 0.00450 -0.00393
Cu9 0.00002 -0.00047 -0.00003
Cu10 -0.00007 0.00407 -0.00136
Cu11 -0.00006 -0.00237 0.00200
Cu12 -0.00014 -0.00081 -0.00376

O4 moved by -0.01500 0.00000 0.00000
O1 -0.01692 -0.00039 0.00176
O2 0.00009 0.00074 -0.00184
O3 -0.00017 -0.00252 -0.00334
O4 0.10023 0.00070 0.00301
O5 -0.00613 0.00111 -0.00195
O6 0.00004 -0.00045 0.00122
O7 0.00046 0.00167 0.00141
O8 -0.00666 -0.00361 -0.00212
O9 -0.00064 0.00139 0.00296
O10 -0.00008 -0.00022 -0.00200
O11 0.00018 -0.00074 -0.00214
O12 -0.00657 0.00130 0.00210
O13 0.00001 0.00140 -0.00067
O14 0.00069 -0.00068 0.00040
O15 0.00001 0.00089 0.00288
O16 0.00001 0.00892 0.00292
O17 -0.00014 0.00043 0.00342
O18 -0.00002 0.00060 -0.00060
O19 -0.00014 -0.00597 0.00110
O20 -0.00021 0.00034 0.00412
O21 -0.00023 0.00140 -0.00006
O22 0.00042 -0.00066 0.00075
O23 0.00010 -0.00097 0.00620
O24 -0.00037 -0.00056 -0.00027
Na1 -0.00003 -0.00001 -0.00068
Na2 -0.02325 -0.00296 -0.00048
Na3 -0.00021 0.00014 -0.00009
Na4 0.00001 -0.00053 0.00103
Na5 -0.00153 -0.00071 -0.00006
Na6 0.00001 -0.00072 0.00093
Na7 0.00007 0.00131 -0.00076
Na8 -0.00001 -0.00071 0.00152
Na9 -0.00011 -0.00054 -0.00037
Na10 0.00016 -0.00105 -0.00039
Na11 -0.00012 0.00104 -0.00140
Na12 -0.00001 -0.00176 -0.00076
Fe1 -0.01231 -0.00008 -0.00224
Fe2 0.00007 0.00029 0.00371
Fe3 -0.02563 -0.00082 -0.00254
Fe4 -0.00012 0.00130 -0.00255
Fe5 0.00051 -0.00171 0.00395
Fe6 -0.00011 -0.00041 0.00053
Fe7 0.00002 -0.00245 -0.00002
Fe8 -0.00071 0.00162 -0.00387
Fe9 -0.00001 -0.00057 -0.00427
Fe10 -0.00005 -0.00009 0.00200
Fe11 -0.00020 0.00028 -0.00370
Fe12 0.00012 -0.00198 -0.00223
Cu1 0.00014 -0.00474 0.00314
Cu2 0.00005 0.00252 0.00204
Cu3 -0.00028 -0.00403 -0.00121
Cu4 -0.00017 0.00261 -0.00248
Cu5 -0.00013 0.00080 0.00049
Cu6 0.00001 0.00073 -0.00331
Cu7 0.00023 0.00401 0.00166
Cu8 -0.00005 0.00450 -0.00393
Cu9 0.00003 -0.00047 -0.00003
Cu10 -0.00007 0.00407 -0.00136
Cu11 -0.00006 -0.00237 0.00200
Cu12 -0.00015 -0.00081 -0.00376

O4 moved by -0.00146 0.01493 -0.00001
O1 -0.00154 0.03650 -0.00683
O2 0.00009 0.00317 0.00053
O3 -0.00017 -0.00001 -0.00159
O4 0.00920 -0.16641 -0.00943
O5 -0.00054 0.00724 0.02457
O6 0.00008 0.00536 0.00201
O7 0.00047 0.00502 0.00205
O8 -0.00080 -0.01682 -0.00834
O9 -0.00001 0.00602 -0.00969
O10 -0.00008 0.00472 0.00055
O11 0.00018 0.00200 -0.00058
O12 -0.00078 -0.01012 -0.00800
O13 0.00003 0.00113 -0.00069
O14 0.00068 0.00221 0.00018
O15 -0.00003 0.00298 0.00246
O16 0.00002 0.00580 0.00167
O17 -0.00007 0.00100 -0.00078
O18 -0.00002 0.00182 -0.00006
O19 -0.00014 -0.00348 0.00199
O20 -0.00003 -0.00255 -0.00196
O21 0.00003 -0.00089 0.00309
O22 0.00042 0.00084 0.00014
O23 0.00010 0.00059 0.00616
O24 -0.00019 -0.00309 0.00090
Na1 0.00002 -0.00500 0.00075
Na2 -0.00232 0.01387 0.00597
Na3 -0.00021 0.00017 -0.00002
Na4 0.00007 -0.00645 -0.00194
Na5 -0.00020 0.00928 -0.00361
Na6 -0.00002 -0.00331 -0.00216
Na7 0.00010 0.00256 -0.00049
Na8 -0.00001 -0.00143 0.00057
Na9 -0.00011 -0.00130 -0.00032
Na10 0.00016 -0.00185 -0.00023
Na11 -0.00011 -0.00101 -0.00033
Na12 0.00007 0.00118 0.00023
Fe1 -0.00125 0.03851 0.00262
Fe2 0.00008 -0.00333 0.00050
Fe3 -0.00192 0.06916 0.01288
Fe4 -0.00010 -0.00248 -0.00201
Fe5 0.00014 0.00938 -0.00242
Fe6 -0.00009 -0.00543 -0.00102
Fe7 0.00002 -0.00042 -0.00195
Fe8 -0.00071 0.00045 -0.00329
Fe9 0.00000 0.00076 -0.00033
Fe10 -0.00005 -0.00232 -0.00015
Fe11 -0.00004 0.00201 0.00811
Fe12 0.00013 -0.00402 -0.00202
Cu1 0.00014 -0.00597 0.00293
Cu2 0.00008 0.00637 0.00031
Cu3 -0.00030 -0.00648 -0.00131
Cu4 -0.00018 0.00195 -0.00263
Cu5 -0.00013 0.00064 -0.00057
Cu6 0.00002 0.00238 -0.00285
Cu7 0.00022 0.00395 0.00199
Cu8 -0.00007 0.00640 -0.00219
Cu9 0.00003 -0.00058 -0.00027
Cu10 -0.00007 0.00297 -0.00159
Cu11 -0.00006 -0.00247 0.00170
Cu12 -0.00014 -0.00137 -0.00341

O4 moved by 0.00146 -0.01493 0.00001
O1 0.00180 -0.03744 0.01012
O2 0.00009 -0.00165 -0.00419
O3 -0.00016 -0.00499 -0.00508
O4 -0.00950 0.16671 0.01113
O5 0.00072 -0.00518 -0.02895
O6 0.00009 -0.00627 0.00043
O7 0.00046 -0.00167 0.00076
O8 0.00051 0.00932 0.00476
O9 0.00011 -0.00340 0.01575
O10 -0.00007 -0.00511 -0.00455
O11 0.00018 -0.00350 -0.00369
O12 0.00056 0.01286 0.01225
O13 0.00004 0.00165 -0.00058
O14 0.00070 -0.00359 0.00062
O15 0.00004 -0.00125 0.00331
O16 0.00004 0.01200 0.00423
O17 -0.00004 -0.00016 0.00768
O18 -0.00002 -0.00060 -0.00113
O19 -0.00014 -0.00842 0.00021
O20 0.00000 0.00324 0.01025
O21 0.00009 0.00371 -0.00309
O22 0.00041 -0.00216 0.00136
O23 0.00010 -0.00253 0.00623
O24 -0.00014 0.00194 -0.00130
Na1 0.00002 0.00500 -0.00208
Na2 0.00216 -0.02041 -0.00727
Na3 -0.00021 0.00016 -0.00018
Na4 0.00007 0.00536 0.00405
Na5 0.00001 -0.00962 0.00253
Na6 -0.00002 0.00179 0.00398
Na7 0.00010 0.00011 -0.00106
Na8 -0.00001 -0.00002 0.00245
Na9 -0.00012 0.00023 -0.00039
Na10 0.00016 -0.00024 -0.00057
Na11 -0.00011 0.00312 -0.00247
Na12 0.00008 -0.00475 -0.00177
Fe1 0.00103 -0.04053 -0.00481
Fe2 0.00007 0.00387 0.00690
Fe3 0.00229 -0.06756 -0.01459
Fe4 -0.00015 0.00511 -0.00310
Fe5 0.00003 -0.01285 0.01011
Fe6 -0.00011 0.00460 0.00209
Fe7 0.00001 -0.00445 0.00176
Fe8 -0.00070 0.00279 -0.00443
Fe9 -0.00002 -0.00188 -0.00828
Fe10 -0.00005 0.00210 0.00413
Fe11 -0.00005 -0.00147 -0.01562
Fe12 0.00010 0.00004 -0.00242
Cu1 0.00014 -0.00352 0.00333
Cu2 0.00007 -0.00131 0.00374
Cu3 -0.00029 -0.00161 -0.00110
Cu4 -0.00018 0.00326 -0.00233
Cu5 -0.00013 0.00097 0.00154
Cu6 0.00002 -0.00090 -0.00376
Cu7 0.00022 0.00408 0.00133
Cu8 -0.00005 0.00259 -0.00568
Cu9 0.00003 -0.00035 0.00022
Cu10 -0.00007 0.00514 -0.00113
Cu11 -0.00007 -0.00229 0.00230
Cu12 -0.00015 -0.00025 -0.00410

O4 moved by -0.00005 -0.00380 0.01451
O1 0.00003 -0.01530 -0.02568
O2 0.00009 0.00434 -0.00069
O3 -0.00017 -0.00132 -0.00333
O4 -0.00008 0.03306 -0.15575
O5 0.00005 0.02176 0.01311
O6 0.00009 -0.00263 -0.00068
O7 0.00046 0.00094 0.00060
O8 -0.00010 -0.00798 0.02625
O9 0.00003 -0.00782 0.01304
O10 -0.00008 0.00259 -0.00406
O11 0.00018 0.00003 -0.00343
O12 -0.00004 -0.00504 0.02977
O13 0.00003 0.00018 0.00602
O14 0.00070 -0.00306 0.00012
O15 0.00002 0.00018 0.00326
O16 0.00003 0.00706 0.00856
O17 -0.00006 -0.00219 0.01085
O18 -0.00002 0.00170 0.00098
O19 -0.00015 -0.00498 0.00189
O20 -0.00001 0.00124 0.01366
O21 0.00006 0.00246 0.00934
O22 0.00045 -0.00143 0.00201
O23 0.00009 -0.00088 0.00698
O24 -0.00016 -0.00422 0.00868
Na1 0.00002 0.00333 0.00057
Na2 0.00001 -0.00056 0.01601
Na3 -0.00021 0.00065 -0.00020
Na4 0.00006 -0.00179 0.00640
Na5 -0.00015 -0.00377 0.01295
Na6 -0.00002 -0.00535 -0.00058
Na7 0.00010 0.00578 -0.00261
Na8 -0.00001 -0.00240 -0.00069
Na9 -0.00012 -0.00005 -0.00019
Na10 0.00016 -0.00070 -0.00192
Na11 -0.00011 0.00348 -0.00257
Na12 0.00008 -0.00642 -0.00509
Fe1 -0.00013 -0.00315 0.02626
Fe2 0.00008 -0.00238 0.00485
Fe3 0.00020 -0.01324 0.06201
Fe4 -0.00012 0.00308 -0.00192
Fe5 0.00009 -0.00319 -0.01478
Fe6 -0.00010 -0.00037 0.00345
Fe7 0.00003 0.00047 -0.01203
Fe8 -0.00074 0.00218 -0.00472
Fe9 0.00000 0.00163 -0.01412
Fe10 -0.00005 -0.00212 0.00045
Fe11 -0.00005 0.00652 -0.02087
Fe12 0.00011 -0.00217 -0.00394
Cu1 0.00014 -0.00520 0.00275
Cu2 0.00007 -0.00007 0.00238
Cu3 -0.00029 -0.00332 -0.00112
Cu4 -0.00018 0.00186 -0.00231
Cu5 -0.00013 0.00036 0.00078
Cu6 0.00001 0.00123 -0.00349
Cu7 0.00022 0.00413 0.00121
Cu8 -0.00004 0.00283 -0.00574
Cu9 0.00003 -0.00050 0.00025
Cu10 -0.00007 0.00384 -0.00123
Cu11 -0.00007 -0.00212 0.00225
Cu12 -0.00015 -0.00134 -0.00412

O4 moved by 0.00005 0.00380 -0.01451
O1 0.00011 0.01522 0.02836
O2 0.00009 -0.00284 -0.00297
O3 -0.00017 -0.00369 -0.00334
O4 0.00023 -0.03151 0.15707
O5 0.00013 -0.01994 -0.01726
O6 0.00009 0.00175 0.00311
O7 0.00047 0.00240 0.00221
O8 -0.00018 0.00059 -0.03037
O9 0.00007 0.01034 -0.00697
O10 -0.00007 -0.00299 0.00006
O11 0.00018 -0.00151 -0.00084
O12 -0.00018 0.00751 -0.02494
O13 0.00004 0.00260 -0.00730
O14 0.00068 0.00167 0.00066
O15 0.00000 0.00158 0.00251
O16 0.00003 0.01078 -0.00265
O17 -0.00005 0.00299 -0.00390
O18 -0.00002 -0.00050 -0.00216
O19 -0.00014 -0.00696 0.00031
O20 -0.00001 -0.00054 -0.00528
O21 0.00006 0.00033 -0.00937
O22 0.00038 0.00010 -0.00051
O23 0.00010 -0.00106 0.00542
O24 -0.00016 0.00308 -0.00913
Na1 0.00002 -0.00334 -0.00186
Na2 0.00010 -0.00624 -0.01796
Na3 -0.00021 -0.00035 0.00001
Na4 0.00007 0.00067 -0.00433
Na5 -0.00006 0.00367 -0.01410
Na6 -0.00002 0.00385 0.00240
Na7 0.00010 -0.00314 0.00107
Na8 -0.00001 0.00097 0.00371
Na9 -0.00011 -0.00102 -0.00054
Na10 0.00016 -0.00139 0.00112
Na11 -0.00011 -0.00136 -0.00022
Na12 0.00008 0.00282 0.00348
Fe1 -0.00005 0.00021 -0.02767
Fe2 0.00007 0.00293 0.00257
Fe3 -0.00035 0.01410 -0.06307
Fe4 -0.00012 -0.00046 -0.00316
Fe5 0.00008 -0.00015 0.02256
Fe6 -0.00010 -0.00048 -0.00239
Fe7 0.00000 -0.00535 0.01188
Fe8 -0.00067 0.00107 -0.00301
Fe9 -0.00002 -0.00275 0.00546
Fe10 -0.00005 0.00193 0.00354
Fe11 -0.00005 -0.00584 0.01322
Fe12 0.00012 -0.00178 -0.00052
Cu1 0.00014 -0.00429 0.00352
Cu2 0.00008 0.00507 0.00171
Cu3 -0.00030 -0.00475 -0.00131
Cu4 -0.00018 0.00337 -0.00265
Cu5 -0.00013 0.00123 0.00020
Cu6 0.00002 0.00023 -0.00312
Cu7 0.00022 0.00389 0.00211
Cu8 -0.00007 0.00614 -0.00215
Cu9 0.00003 -0.00043 -0.00030
Cu10 -0.00007 0.00429 -0.00150
Cu11 -0.00006 -0.00262 0.00176
Cu12 -0.00014 -0.00027 -0.00340

O5 moved by 0.01500 0.00000 0.00000
O1 0.00764 -0.00019 0.00185
O2 -0.00001 0.00079 -0.00182
O3 -0.00016 -0.00249 -0.00334
O4 0.00632 -0.00084 0.00118
O5 -0.11875 -0.00094 -0.00449
O6 0.00009 -0.00045 0.00121
O7 0.00047 0.00167 0.00140
O8 0.01923 -0.00341 -0.00206
O9 0.00025 0.00132 0.00304
O10 0.00125 -0.00018 -0.00201
O11 0.00025 -0.00073 -0.00214
O12 0.00020 0.00131 0.00219
O13 0.00021 0.00139 -0.00061
O14 0.00069 -0.00069 0.00040
O15 0.00001 0.00089 0.00289
O16 0.00013 0.00889 0.00297
O17 -0.00004 0.00041 0.00347
O18 -0.00002 0.00061 -0.00058
O19 -0.00015 -0.00595 0.00111
O20 0.00001 0.00034 0.00417
O21 0.00652 0.00142 -0.00001
O22 0.00042 -0.00066 0.00076
O23 0.00010 -0.00097 0.00621
O24 0.00075 -0.00065 -0.00016
Na1 0.00003 0.00001 -0.00066
Na2 0.00005 -0.00358 -0.00106
Na3 -0.00021 0.00014 -0.00009
Na4 0.00129 -0.00049 0.00104
Na5 0.00006 -0.00063 -0.00010
Na6 0.01445 -0.00118 0.00050
Na7 0.00014 0.00134 -0.00076
Na8 0.00005 -0.00073 0.00150
Na9 -0.00011 -0.00054 -0.00037
Na10 0.00016 -0.00105 -0.00041
Na11 -0.00011 0.00106 -0.00140
Na12 0.00008 -0.00178 -0.00078
Fe1 -0.00052 0.00003 -0.00227
Fe2 0.00008 0.00025 0.00371
Fe3 0.04940 0.00318 0.00260
Fe4 -0.00012 0.00130 -0.00254
Fe5 0.01105 -0.00162 0.00392
Fe6 -0.00006 -0.00043 0.00055
Fe7 0.00012 -0.00243 -0.00014
Fe8 -0.00071 0.00162 -0.00388
Fe9 -0.00002 -0.00055 -0.00434
Fe10 -0.00004 -0.00011 0.00198
Fe11 -0.00005 0.00030 -0.00380
Fe12 0.00012 -0.00199 -0.00224
Cu1 0.00015 -0.00475 0.00313
Cu2 0.00008 0.00252 0.00204
Cu3 -0.00030 -0.00404 -0.00121
Cu4 -0.00018 0.00261 -0.00248
Cu5 -0.00013 0.00079 0.00049
Cu6 0.00002 0.00075 -0.00330
Cu7 0.00022 0.00401 0.00166
Cu8 -0.00006 0.00449 -0.00394
Cu9 0.00003 -0.00047 -0.00003
Cu10 -0.00007 0.00406 -0.00136
Cu11 -0.00006 -0.00237 0.00200
Cu12 -0.00015 -0.00081 -0.00376

O5 moved by -0.01500 0.00000 0.00000
O1 -0.00750 -0.00014 0.00172
O2 0.00019 0.00079 -0.00182
O3 -0.00017 -0.00250 -0.00334
O4 -0.00611 -0.00080 0.00121
O5 0.11889 -0.00047 -0.00364
O6 0.00009 -0.00045 0.00121
O7 0.00046 0.00167 0.00140
O8 -0.01952 -0.00331 -0.00210
O9 -0.00014 0.00133 0.00304
O10 -0.00140 -0.00023 -0.00202
O11 0.00011 -0.00074 -0.00214
O12 -0.00043 0.00131 0.00218
O13 -0.00013 0.00140 -0.00061
O14 0.00069 -0.00069 0.00040
O15 0.00001 0.00089 0.00289
O16 -0.00007 0.00889 0.00297
O17 -0.00008 0.00041 0.00347
O18 -0.00002 0.00062 -0.00058
O19 -0.00014 -0.00595 0.00111
O20 -0.00004 0.00034 0.00417
O21 -0.00640 0.00145 -0.00009
O22 0.00042 -0.00066 0.00076
O23 0.00010 -0.00097 0.00621
O24 -0.00108 -0.00066 -0.00014
Na1 0.00001 0.00001 -0.00067
Na2 0.00006 -0.00359 -0.00106
Na3 -0.00021 0.00014 -0.00009
Na4 -0.00115 -0.00047 0.00101
Na5 -0.00028 -0.00063 -0.00010
Na6 -0.01449 -0.00123 0.00047
Na7 0.00006 0.00134 -0.00076
Na8 -0.00006 -0.00073 0.00149
Na9 -0.00011 -0.00054 -0.00037
Na10 0.00016 -0.00105 -0.00041
Na11 -0.00011 0.00105 -0.00141
Na12 0.00008 -0.00178 -0.00078
Fe1 0.00034 0.00002 -0.00228
Fe2 0.00007 0.00025 0.00373
Fe3 -0.04955 0.00265 0.00195
Fe4 -0.00012 0.00131 -0.00255
Fe5 -0.01087 -0.00169 0.00400
Fe6 -0.00015 -0.00042 0.00054
Fe7 -0.00009 -0.00245 -0.00015
Fe8 -0.00071 0.00162 -0.00388
Fe9 0.00000 -0.00055 -0.00434
Fe10 -0.00006 -0.00012 0.00198
Fe11 -0.00005 0.00030 -0.00380
Fe12 0.00012 -0.00199 -0.00224
Cu1 0.00014 -0.00474 0.00313
Cu2 0.00007 0.00252 0.00204
Cu3 -0.00029 -0.00403 -0.00121
Cu4 -0.00018 0.00261 -0.00248
Cu5 -0.00014 0.00080 0.00049
Cu6 0.00001 0.00075 -0.00330
Cu7 0.00022 0.00401 0.00166
Cu8 -0.00006 0.00450 -0.00394
Cu9 0.00003 -0.00047 -0.00003
Cu10 -0.00007 0.00406 -0.00136
Cu11 -0.00006 -0.00237 0.00200
Cu12 -0.00015 -0.00081 -0.00376

O5 moved by -0.00146 0.01493 -0.00001
O1 -0.00067 -0.01207 -0.00933
O2 0.00010 0.00582 0.00657
O3 -0.00017 0.00257 0.00005
O4 -0.00055 0.00541 0.02445
O5 0.01180 -0.19187 -0.00331
O6 0.00008 0.00272 -0.00195
O7 0.00046 0.00465 0.00046
O8 -0.00215 0.03501 -0.01109
O9 0.00003 0.00038 0.00153
O10 -0.00021 0.01763 -0.00145
O11 0.00017 0.00566 -0.00220
O12 -0.00014 -0.00108 0.00229
O13 0.00002 0.00058 -0.00382
O14 0.00068 -0.00050 -0.00088
O15 -0.00003 0.00198 0.00222
O16 0.00002 0.01054 0.00049
O17 -0.00006 0.00021 0.00193
O18 -0.00001 -0.00070 0.00119
O19 -0.00014 -0.00363 0.00390
O20 -0.00001 0.00067 0.00325
O21 -0.00058 -0.01033 -0.00482
O22 0.00040 -0.00119 0.00053
O23 0.00008 -0.00011 0.00657
O24 -0.00024 0.00312 -0.00947
Na1 0.00002 0.00025 0.00136
Na2 0.00006 -0.00500 -0.00280
Na3 -0.00021 -0.00041 -0.00015
Na4 -0.00008 0.00986 -0.00071
Na5 -0.00013 -0.00547 -0.00256
Na6 -0.00133 0.01109 0.00022
Na7 0.00010 -0.00268 0.00062
Na8 -0.00001 0.00231 0.00012
Na9 -0.00011 -0.00096 -0.00034
Na10 0.00017 0.00004 0.00019
Na11 -0.00011 0.00160 -0.00065
Na12 0.00008 -0.00186 -0.00095
Fe1 -0.00004 0.00992 -0.00202
Fe2 0.00009 -0.01055 -0.00315
Fe3 -0.00503 0.07810 0.02914
Fe4 -0.00010 -0.00078 -0.00019
Fe5 -0.00089 0.05131 -0.01451
Fe6 -0.00009 -0.00836 0.00559
Fe7 0.00001 -0.00066 0.00707
Fe8 -0.00064 0.00145 -0.00328
Fe9 -0.00001 -0.00130 -0.00147
Fe10 -0.00004 -0.00255 -0.00443
Fe11 -0.00005 0.00076 -0.00224
Fe12 0.00011 -0.00208 -0.00357
Cu1 0.00014 -0.00673 0.00275
Cu2 0.00008 0.00356 0.00224
Cu3 -0.00029 -0.00568 -0.00149
Cu4 -0.00018 0.00366 -0.00250
Cu5 -0.00014 -0.00113 -0.00037
Cu6 0.00002 -0.00036 -0.00334
Cu7 0.00022 0.00423 0.00177
Cu8 -0.00006 0.00413 -0.00378
Cu9 0.00003 -0.00024 -0.00005
Cu10 -0.00007 0.00273 -0.00168
Cu11 -0.00006 -0.00240 0.00198
Cu12 -0.00015 -0.00150 -0.00407

O5 moved by 0.00146 -0.01493 0.00001
O1 0.00082 0.01197 0.01235
O2 0.00008 -0.00432 -0.01028
O3 -0.00016 -0.00761 -0.00674
O4 0.00075 -0.00701 -0.02168
O5 -0.01095 0.19274 0.00026
O6 0.00009 -0.00360 0.00441
O7 0.00048 -0.00132 0.00235
O8 0.00173 -0.04162 0.00716
O9 0.00007 0.00231 0.00443
O10 0.00007 -0.01815 -0.00254
O11 0.00019 -0.00716 -0.00207
O12 -0.00008 0.00366 0.00198
O13 0.00005 0.00221 0.00253
O14 0.00070 -0.00086 0.00168
O15 0.00005 -0.00020 0.00355
O16 0.00004 0.00727 0.00539
O17 -0.00005 0.00064 0.00495
O18 -0.00003 0.00192 -0.00238
O19 -0.00014 -0.00831 -0.00170
O20 -0.00001 0.00000 0.00502
O21 0.00070 0.01305 0.00487
O22 0.00043 -0.00012 0.00097
O23 0.00011 -0.00183 0.00583
O24 -0.00008 -0.00424 0.00897
Na1 0.00002 -0.00030 -0.00269
Na2 0.00005 -0.00210 0.00071
Na3 -0.00021 0.00070 -0.00003
Na4 0.00019 -0.01216 0.00374
Na5 -0.00009 0.00423 0.00231
Na6 0.00146 -0.01309 0.00096
Na7 0.00010 0.00533 -0.00214
Na8 -0.00001 -0.00376 0.00290
Na9 -0.00012 -0.00013 -0.00040
Na10 0.00015 -0.00214 -0.00098
Na11 -0.00011 0.00049 -0.00214
Na12 0.00008 -0.00168 -0.00060
Fe1 -0.00014 -0.00981 -0.00231
Fe2 0.00006 0.01116 0.01061
Fe3 0.00413 -0.07584 -0.02810
Fe4 -0.00014 0.00339 -0.00491
Fe5 0.00113 -0.05283 0.01956
Fe6 -0.00012 0.00755 -0.00455
Fe7 0.00003 -0.00419 -0.00722
Fe8 -0.00077 0.00178 -0.00446
Fe9 -0.00001 0.00018 -0.00712
Fe10 -0.00005 0.00237 0.00843
Fe11 -0.00005 -0.00018 -0.00523
Fe12 0.00012 -0.00189 -0.00089
Cu1 0.00015 -0.00274 0.00352
Cu2 0.00007 0.00147 0.00184
Cu3 -0.00030 -0.00238 -0.00094
Cu4 -0.00018 0.00156 -0.00246
Cu5 -0.00012 0.00273 0.00136
Cu6 0.00001 0.00183 -0.00326
Cu7 0.00022 0.00379 0.00155
Cu8 -0.00006 0.00486 -0.00408
Cu9 0.00003 -0.00070 -0.00001
Cu10 -0.00007 0.00540 -0.00104
Cu11 -0.00006 -0.00235 0.00202
Cu12 -0.00015 -0.00011 -0.00344

O5 moved by -0.00005 -0.00380 0.01451
O1 0.00011 -0.00263 0.03285
O2 0.00009 0.00843 -0.00176
O3 -0.00017 -0.00137 -0.00526
O4 0.00005 0.02376 0.01740
O5 0.00018 0.04590 -0.18273
O6 0.00010 -0.00563 0.00114
O7 0.00046 -0.00018 0.00117
O8 -0.00015 -0.02331 -0.02987
O9 0.00005 -0.00169 0.01260
O10 -0.00007 -0.00494 -0.00782
O11 0.00018 -0.00250 -0.00373
O12 -0.00011 0.00438 0.01208
O13 0.00003 -0.00056 0.00910
O14 0.00072 -0.00235 0.00151
O15 0.00006 0.00023 0.00392
O16 0.00002 0.00318 0.01009
O17 -0.00006 -0.00153 0.00999
O18 -0.00002 0.00367 0.00145
O19 -0.00015 -0.00357 0.00175
O20 -0.00001 -0.00010 0.01055
O21 0.00007 -0.00485 0.02741
O22 0.00049 -0.00032 0.00267
O23 0.00011 -0.00014 0.00717
O24 -0.00018 -0.01237 0.01083
Na1 0.00002 0.00398 -0.00273
Na2 0.00006 -0.00852 -0.00273
Na3 -0.00021 0.00075 -0.00002
Na4 0.00008 -0.00725 0.01527
Na5 -0.00011 -0.00156 0.00472
Na6 -0.00005 -0.00229 0.01688
Na7 0.00010 0.00583 -0.00009
Na8 -0.00001 -0.00509 -0.00273
Na9 -0.00011 -0.00038 -0.00051
Na10 0.00015 -0.00186 -0.00270
Na11 -0.00011 0.00211 -0.00316
Na12 0.00008 -0.00386 -0.00277
Fe1 -0.00010 -0.00300 -0.02217
Fe2 0.00008 -0.00090 0.01044
Fe3 -0.00002 -0.00554 0.07169
Fe4 -0.00012 0.00391 -0.00401
Fe5 0.00001 -0.01464 0.04546
Fe6 -0.00011 0.00373 0.00233
Fe7 0.00004 0.00536 -0.01942
Fe8 -0.00086 0.00172 -0.00554
Fe9 0.00000 0.00330 -0.01455
Fe10 -0.00004 -0.00437 0.00100
Fe11 -0.00005 0.00266 -0.01585
Fe12 0.00012 -0.00358 -0.00434
Cu1 0.00014 -0.00493 0.00289
Cu2 0.00007 0.00272 0.00159
Cu3 -0.00029 -0.00357 -0.00080
Cu4 -0.00018 0.00174 -0.00263
Cu5 -0.00013 0.00156 0.00066
Cu6 0.00001 0.00318 -0.00293
Cu7 0.00022 0.00369 0.00162
Cu8 -0.00005 0.00419 -0.00469
Cu9 0.00003 -0.00071 -0.00016
Cu10 -0.00007 0.00342 -0.00112
Cu11 -0.00006 -0.00218 0.00228
Cu12 -0.00014 -0.00132 -0.00384

O5 moved by 0.00005 0.00380 -0.01451
O1 0.00003 0.00240 -0.02926
O2 0.00010 -0.00694 -0.00186
O3 -0.00017 -0.00363 -0.00139
O4 0.00015 -0.02511 -0.01485
O5 0.00001 -0.04832 0.18170
O6 0.00008 0.00474 0.00128
O7 0.00047 0.00353 0.00163
O8 -0.00013 0.01585 0.02668
O9 0.00005 0.00436 -0.00660
O10 -0.00007 0.00466 0.00382
O11 0.00018 0.00105 -0.00055
O12 -0.00011 -0.00175 -0.00778
O13 0.00005 0.00337 -0.01047
O14 0.00066 0.00099 -0.00073
O15 -0.00004 0.00154 0.00185
O16 0.00004 0.01470 -0.00425
O17 -0.00005 0.00237 -0.00313
O18 -0.00002 -0.00249 -0.00264
O19 -0.00014 -0.00837 0.00046
O20 -0.00001 0.00080 -0.00227
O21 0.00005 0.00774 -0.02798
O22 0.00034 -0.00102 -0.00118
O23 0.00009 -0.00181 0.00524
O24 -0.00014 0.01142 -0.01138
Na1 0.00002 -0.00399 0.00142
Na2 0.00005 0.00141 0.00065
Na3 -0.00021 -0.00046 -0.00017
Na4 0.00006 0.00503 -0.01249
Na5 -0.00011 0.00036 -0.00493
Na6 0.00001 0.00053 -0.01529
Na7 0.00010 -0.00319 -0.00148
Na8 -0.00001 0.00371 0.00578
Na9 -0.00012 -0.00070 -0.00022
Na10 0.00017 -0.00022 0.00193
Na11 -0.00011 0.00000 0.00037
Na12 0.00008 0.00030 0.00122
Fe1 -0.00008 0.00298 0.01777
Fe2 0.00008 0.00140 -0.00308
Fe3 -0.00015 0.00904 -0.07159
Fe4 -0.00012 -0.00131 -0.00107
Fe5 0.00017 0.01528 -0.04213
Fe6 -0.00010 -0.00461 -0.00122
Fe7 -0.00001 -0.01035 0.01942
Fe8 -0.00055 0.00152 -0.00219
Fe9 -0.00002 -0.00446 0.00601
Fe10 -0.00006 0.00419 0.00295
Fe11 -0.00004 -0.00210 0.00836
Fe12 0.00011 -0.00037 -0.00011
Cu1 0.00014 -0.00456 0.00337
Cu2 0.00008 0.00230 0.00249
Cu3 -0.00030 -0.00450 -0.00162
Cu4 -0.00018 0.00348 -0.00233
Cu5 -0.00013 0.00003 0.00032
Cu6 0.00002 -0.00174 -0.00368
Cu7 0.00022 0.00434 0.00170
Cu8 -0.00006 0.00479 -0.00318
Cu9 0.00003 -0.00021 0.00011
Cu10 -0.00007 0.00471 -0.00161
Cu11 -0.00006 -0.00257 0.00172
Cu12 -0.00015 -0.00030 -0.00368

O6 moved by 0.01500 0.00000 0.00000
O1 0.00095 -0.00008 0.00159
O2 0.00030 0.00077 -0.00187
O3 0.00016 -0.00253 -0.00338
O4 0.00015 -0.00081 0.00128
O5 0.00009 0.00103 -0.00204
O6 -0.12864 0.00022 0.00319
O7 0.01802 0.00165 0.00165
O8 -0.00014 -0.00371 -0.00185
O9 -0.00007 0.00130 0.00295
O10 0.00755 -0.00006 -0.00229
O11 0.00590 -0.00069 -0.00207
O12 -0.00011 0.00128 0.00214
O13 0.00004 0.00139 -0.00065
O14 0.00989 -0.00051 0.00068
O15 0.00081 0.00105 0.00300
O16 0.00003 0.00890 0.00294
O17 -0.00006 0.00042 0.00344
O18 0.00000 0.00062 -0.00062
O19 -0.00013 -0.00595 0.00108
O20 -0.00002 0.00032 0.00412
O21 0.00006 0.00142 -0.00002
O22 0.00056 -0.00075 0.00069
O23 0.00005 -0.00090 0.00622
O24 -0.00016 -0.00058 -0.00022
Na1 0.02068 0.00111 0.00061
Na2 0.00006 -0.00355 -0.00104
Na3 -0.00014 0.00013 -0.00011
Na4 0.00156 -0.00067 0.00109
Na5 -0.00011 -0.00061 -0.00012
Na6 0.00000 -0.00076 0.00091
Na7 0.00010 0.00133 -0.00077
Na8 -0.00001 -0.00072 0.00152
Na9 -0.00012 -0.00056 -0.00037
Na10 0.00016 -0.00104 -0.00039
Na11 0.00001 0.00104 -0.00139
Na12 0.00008 -0.00176 -0.00077
Fe1 -0.00007 0.00008 -0.00220
Fe2 -0.00045 0.00027 0.00377
Fe3 -0.00006 0.00105 -0.00024
Fe4 0.00682 0.00115 -0.00277
Fe5 0.00009 -0.00172 0.00388
Fe6 0.05637 -0.00248 -0.00249
Fe7 0.00002 -0.00244 -0.00007
Fe8 -0.00025 0.00172 -0.00434
Fe9 -0.00001 -0.00055 -0.00429
Fe10 -0.00005 -0.00011 0.00204
Fe11 -0.00004 0.00030 -0.00372
Fe12 0.00012 -0.00204 -0.00214
Cu1 0.00020 -0.00473 0.00314
Cu2 0.00003 0.00252 0.00204
Cu3 0.00021 -0.00399 -0.00122
Cu4 -0.00019 0.00260 -0.00248
Cu5 0.00002 0.00082 0.00051
Cu6 0.00002 0.00074 -0.00331
Cu7 0.00020 0.00401 0.00166
Cu8 -0.00005 0.00450 -0.00393
Cu9 0.00001 -0.00047 -0.00003
Cu10 -0.00006 0.00406 -0.00136
Cu11 -0.00006 -0.00237 0.00200
Cu12 -0.00015 -0.00082 -0.00375

O6 moved by -0.01500 0.00000 0.00000
O1 -0.00081 -0.00011 0.00160
O2 -0.00012 0.00075 -0.00185
O3 -0.00049 -0.00252 -0.00335
O4 0.00005 -0.00081 0.00127
O5 0.00009 0.00104 -0.00205
O6 0.12885 0.00203 0.00338
O7 -0.01707 0.00119 0.00148
O8 -0.00014 -0.00371 -0.00185
O9 0.00017 0.00130 0.00299
O10 -0.00770 -0.00015 -0.00209
O11 -0.00554 -0.00073 -0.00201
O12 -0.00011 0.00128 0.00215
O13 0.00004 0.00140 -0.00065
O14 -0.00851 -0.00089 0.00023
O15 -0.00081 0.00088 0.00270
O16 0.00003 0.00890 0.00293
O17 -0.00005 0.00041 0.00342
O18 -0.00004 0.00060 -0.00060
O19 -0.00016 -0.00597 0.00109
O20 -0.00001 0.00033 0.00413
O21 0.00006 0.00142 -0.00002
O22 0.00028 -0.00055 0.00076
O23 0.00015 -0.00101 0.00615
O24 -0.00016 -0.00058 -0.00023
Na1 -0.02064 0.00000 -0.00078
Na2 0.00005 -0.00356 -0.00105
Na3 -0.00028 0.00013 -0.00010
Na4 -0.00142 -0.00055 0.00100
Na5 -0.00011 -0.00062 -0.00012
Na6 -0.00004 -0.00076 0.00092
Na7 0.00010 0.00133 -0.00077
Na8 -0.00001 -0.00072 0.00151
Na9 -0.00011 -0.00055 -0.00037
Na10 0.00016 -0.00106 -0.00039
Na11 -0.00023 0.00108 -0.00135
Na12 0.00008 -0.00177 -0.00078
Fe1 -0.00011 0.00005 -0.00222
Fe2 0.00061 0.00030 0.00375
Fe3 -0.00010 0.00104 -0.00023
Fe4 -0.00705 0.00110 -0.00230
Fe5 0.00009 -0.00172 0.00389
Fe6 -0.05657 -0.00199 -0.00205
Fe7 0.00001 -0.00244 -0.00007
Fe8 -0.00115 0.00151 -0.00332
Fe9 -0.00001 -0.00056 -0.00428
Fe10 -0.00005 -0.00009 0.00200
Fe11 -0.00005 0.00031 -0.00373
Fe12 0.00011 -0.00197 -0.00226
Cu1 0.00008 -0.00474 0.00313
Cu2 0.00012 0.00251 0.00204
Cu3 -0.00079 -0.00407 -0.00122
Cu4 -0.00017 0.00261 -0.00248
Cu5 -0.00028 0.00080 0.00049
Cu6 0.00001 0.00074 -0.00331
Cu7 0.00024 0.00401 0.00166
Cu8 -0.00006 0.00450 -0.00393
Cu9 0.00004 -0.00047 -0.00003
Cu10 -0.00009 0.00407 -0.00136
Cu11 -0.00007 -0.00237 0.00200
Cu12 -0.00014 -0.00081 -0.00376

O6 moved by -0.00146 0.01493 -0.00001
O1 0.00002 0.01585 0.00186
O2 0.00007 -0.00069 -0.00492
O3 -0.00020 -0.00649 -0.00505
O4 0.00010 0.00504 0.00053
O5 0.00009 0.00420 -0.00658
O6 0.01147 -0.16220 -0.03605
O7 -0.00089 0.03926 0.00380
O8 -0.00014 -0.00056 -0.00440
O9 0.00005 0.00695 0.01317
O10 -0.00077 -0.01191 -0.01862
O11 -0.00031 0.00557 0.02142
O12 -0.00011 0.00563 0.00625
O13 0.00004 0.00109 -0.00102
O14 -0.00039 -0.01264 -0.00659
O15 -0.00085 0.00609 -0.00321
O16 0.00004 0.01094 0.00365
O17 -0.00006 -0.00116 0.00624
O18 -0.00002 -0.00005 -0.00234
O19 -0.00014 -0.00690 -0.00041
O20 -0.00002 0.00285 0.00906
O21 0.00006 0.00174 -0.00232
O22 0.00032 -0.00169 -0.00193
O23 -0.00001 -0.00033 0.00456
O24 -0.00016 0.00104 -0.00186
Na1 -0.00145 0.01522 0.00181
Na2 0.00006 -0.00615 -0.00156
Na3 -0.00023 -0.00275 -0.00036
Na4 -0.00013 0.00869 0.00040
Na5 -0.00011 -0.00276 -0.00010
Na6 -0.00002 -0.00069 0.00355
Na7 0.00010 0.00005 -0.00054
Na8 -0.00001 -0.00007 0.00244
Na9 -0.00012 -0.00169 0.00039
Na10 0.00017 0.00013 0.00011
Na11 -0.00012 0.00466 -0.00336
Na12 0.00008 -0.00365 -0.00197
Fe1 -0.00010 -0.00962 -0.00902
Fe2 0.00011 0.01162 0.00805
Fe3 -0.00009 -0.00605 0.00643
Fe4 -0.00030 0.02778 -0.00165
Fe5 0.00008 -0.00392 0.00856
Fe6 -0.00543 0.07169 0.03796
Fe7 0.00001 -0.00344 0.00189
Fe8 0.00007 0.00312 0.00008
Fe9 -0.00001 -0.00088 -0.00688
Fe10 -0.00005 0.00121 0.00486
Fe11 -0.00006 -0.00153 -0.01327
Fe12 0.00010 -0.00199 0.00037
Cu1 0.00014 -0.00411 0.00322
Cu2 0.00009 0.00307 0.00221
Cu3 -0.00039 -0.00914 -0.00677
Cu4 -0.00018 0.00288 -0.00224
Cu5 -0.00015 -0.00117 -0.00032
Cu6 0.00002 -0.00039 -0.00362
Cu7 0.00022 0.00439 0.00157
Cu8 -0.00005 0.00312 -0.00511
Cu9 0.00003 -0.00045 0.00016
Cu10 -0.00007 0.00465 -0.00123
Cu11 -0.00007 -0.00226 0.00220
Cu12 -0.00015 -0.00136 -0.00368

O6 moved by 0.00146 -0.01493 0.00001
O1 0.00012 -0.01590 0.00129
O2 0.00011 0.00218 0.00129
O3 -0.00014 0.00150 -0.00159
O4 0.00010 -0.00659 0.00200
O5 0.00009 -0.00213 0.00243
O6 -0.01188 0.16180 0.03825
O7 0.00192 -0.03672 -0.00104
O8 -0.00014 -0.00683 0.00067
O9 0.00005 -0.00427 -0.00712
O10 0.00061 0.01140 0.01479
O11 0.00066 -0.00694 -0.02585
O12 -0.00011 -0.00302 -0.00193
O13 0.00004 0.00170 -0.00026
O14 0.00179 0.01144 0.00730
O15 0.00087 -0.00433 0.00901
O16 0.00002 0.00689 0.00224
O17 -0.00006 0.00199 0.00067
O18 -0.00002 0.00126 0.00117
O19 -0.00014 -0.00502 0.00262
O20 -0.00001 -0.00216 -0.00074
O21 0.00006 0.00108 0.00227
O22 0.00051 0.00037 0.00343
O23 0.00020 -0.00161 0.00785
O24 -0.00016 -0.00219 0.00141
Na1 0.00130 -0.01475 -0.00243
Na2 0.00005 -0.00099 -0.00053
Na3 -0.00019 0.00305 0.00018
Na4 0.00029 -0.00856 0.00082
Na5 -0.00011 0.00151 -0.00013
Na6 -0.00002 -0.00077 -0.00171
Na7 0.00010 0.00260 -0.00099
Na8 -0.00001 -0.00136 0.00059
Na9 -0.00011 0.00061 -0.00114
Na10 0.00015 -0.00222 -0.00090
Na11 -0.00010 -0.00254 0.00057
Na12 0.00008 0.00009 0.00041
Fe1 -0.00008 0.00962 0.00456
Fe2 0.00005 -0.01111 -0.00074
Fe3 -0.00007 0.00808 -0.00681
Fe4 0.00003 -0.02700 -0.00176
Fe5 0.00009 0.00048 -0.00075
Fe6 0.00595 -0.07230 -0.03811
Fe7 0.00002 -0.00144 -0.00203
Fe8 -0.00147 0.00009 -0.00782
Fe9 -0.00001 -0.00025 -0.00173
Fe10 -0.00005 -0.00140 -0.00091
Fe11 -0.00003 0.00210 0.00572
Fe12 0.00013 -0.00199 -0.00484
Cu1 0.00014 -0.00538 0.00305
Cu2 0.00006 0.00197 0.00186
Cu3 -0.00020 0.00110 0.00441
Cu4 -0.00018 0.00235 -0.00271
Cu5 -0.00011 0.00273 0.00128
Cu6 0.00002 0.00186 -0.00299
Cu7 0.00022 0.00363 0.00175
Cu8 -0.00007 0.00586 -0.00276
Cu9 0.00003 -0.00048 -0.00022
Cu10 -0.00007 0.00347 -0.00150
Cu11 -0.00006 -0.00248 0.00180
Cu12 -0.00014 -0.00026 -0.00383

O6 moved by -0.00005 -0.00380 0.01451
O1 0.00006 -0.00292 -0.00326
O2 0.00008 -0.00032 0.00554
O3 -0.00018 0.00206 0.00443
O4 0.00010 -0.00152 -0.00023
O5 0.00009 -0.00286 -0.00178
O6 0.00067 0.00598 -0.16807
O7 0.00013 -0.01303 -0.02618
O8 -0.00014 -0.00469 -0.00149
O9 0.00005 0.00883 0.00367
O10 -0.00019 -0.00255 0.02764
O11 0.00020 0.02894 0.02186
O12 -0.00011 0.00260 0.00031
O13 0.00004 0.00180 0.00131
O14 0.00113 -0.01425 0.02838
O15 0.00120 -0.01232 0.00836
O16 0.00003 0.00970 0.00441
O17 -0.00005 0.00337 0.00598
O18 -0.00003 -0.00042 0.00457
O19 -0.00015 -0.00652 0.00532
O20 -0.00001 0.00225 0.00551
O21 0.00006 0.00022 0.00157
O22 0.00065 -0.00350 0.00932
O23 0.00024 -0.00501 0.01027
O24 -0.00016 -0.00113 0.00113
Na1 0.00041 0.00132 0.01725
Na2 0.00006 -0.00370 -0.00102
Na3 -0.00019 0.00374 0.00225
Na4 0.00011 -0.00576 0.01306
Na5 -0.00011 -0.00020 0.00007
Na6 -0.00002 0.00216 -0.00114
Na7 0.00010 0.00150 -0.00104
Na8 -0.00001 -0.00024 -0.00001
Na9 -0.00013 0.00254 -0.00159
Na10 0.00014 -0.00182 -0.00268
Na11 -0.00010 -0.00273 -0.00706
Na12 0.00008 -0.00244 -0.00071
Fe1 -0.00009 -0.00175 0.00380
Fe2 0.00010 -0.00504 -0.01374
Fe3 -0.00008 0.00370 0.00143
Fe4 -0.00102 0.01565 0.02083
Fe5 0.00009 0.00005 0.00182
Fe6 -0.00053 -0.00203 0.07087
Fe7 0.00002 -0.00211 -0.00260
Fe8 -0.00198 0.00635 -0.01315
Fe9 -0.00001 -0.00203 -0.00717
Fe10 -0.00005 0.00047 -0.00644
Fe11 -0.00006 -0.00358 -0.00531
Fe12 0.00012 0.00204 -0.01020
Cu1 0.00014 -0.00736 0.00279
Cu2 0.00007 0.00206 0.00181
Cu3 -0.00021 -0.00323 0.00401
Cu4 -0.00018 0.00335 -0.00245
Cu5 -0.00018 -0.00560 -0.00197
Cu6 0.00002 0.00032 -0.00324
Cu7 0.00023 0.00400 0.00134
Cu8 -0.00005 0.00401 -0.00435
Cu9 0.00003 -0.00027 0.00008
Cu10 -0.00007 0.00367 -0.00171
Cu11 -0.00006 -0.00252 0.00210
Cu12 -0.00014 0.00062 -0.00469

O6 moved by 0.00005 0.00380 -0.01451
O1 0.00008 0.00267 0.00644
O2 0.00010 0.00183 -0.00923
O3 -0.00016 -0.00710 -0.01112
O4 0.00010 -0.00009 0.00278
O5 0.00009 0.00494 -0.00231
O6 -0.00050 -0.00410 0.16992
O7 0.00081 0.01655 0.02869
O8 -0.00014 -0.00273 -0.00220
O9 0.00005 -0.00615 0.00227
O10 0.00005 0.00224 -0.03206
O11 0.00016 -0.03080 -0.02630
O12 -0.00011 -0.00002 0.00397
O13 0.00004 0.00100 -0.00259
O14 0.00024 0.01272 -0.02700
O15 -0.00119 0.01398 -0.00254
O16 0.00003 0.00812 0.00147
O17 -0.00006 -0.00250 0.00091
O18 -0.00001 0.00163 -0.00575
O19 -0.00014 -0.00543 -0.00312
O20 -0.00001 -0.00157 0.00276
O21 0.00006 0.00261 -0.00159
O22 0.00018 0.00216 -0.00778
O23 -0.00004 0.00305 0.00215
O24 -0.00016 -0.00002 -0.00157
Na1 -0.00037 -0.00096 -0.01835
Na2 0.00005 -0.00342 -0.00107
Na3 -0.00023 -0.00346 -0.00242
Na4 0.00002 0.00562 -0.01157
Na5 -0.00011 -0.00102 -0.00030
Na6 -0.00002 -0.00367 0.00296
Na7 0.00010 0.00116 -0.00050
Na8 -0.00001 -0.00121 0.00303
Na9 -0.00010 -0.00362 0.00084
Na10 0.00018 -0.00029 0.00187
Na11 -0.00012 0.00479 0.00423
Na12 0.00008 -0.00110 -0.00084
Fe1 -0.00009 0.00187 -0.00817
Fe2 0.00006 0.00568 0.02119
Fe3 -0.00008 -0.00160 -0.00191
Fe4 0.00077 -0.01522 -0.02388
Fe5 0.00009 -0.00348 0.00594
Fe6 0.00035 -0.00039 -0.07058
Fe7 0.00001 -0.00278 0.00244
Fe8 0.00057 -0.00307 0.00536
Fe9 0.00000 0.00090 -0.00143
Fe10 -0.00005 -0.00065 0.01043
Fe11 -0.00004 0.00415 -0.00215
Fe12 0.00011 -0.00599 0.00572
Cu1 0.00015 -0.00212 0.00349
Cu2 0.00008 0.00297 0.00228
Cu3 -0.00038 -0.00483 -0.00646
Cu4 -0.00018 0.00187 -0.00251
Cu5 -0.00009 0.00721 0.00295
Cu6 0.00002 0.00115 -0.00337
Cu7 0.00022 0.00402 0.00198
Cu8 -0.00006 0.00499 -0.00352
Cu9 0.00003 -0.00067 -0.00014
Cu10 -0.00007 0.00447 -0.00102
Cu11 -0.00006 -0.00223 0.00190
Cu12 -0.00015 -0.00222 -0.00282

O7 moved by 0.01500 0.00000 0.00000
O1 0.00012 -0.00006 0.00156
O2 0.00021 0.00075 -0.00179
O3 -0.00002 -0.00251 -0.00331
O4 0.00011 -0.00078 0.00127
O5 0.00009 0.00102 -0.00207
O6 0.01763 0.00014 0.00085
O7 -0.08460 -0.00181 -0.00272
O8 -0.00014 -0.00372 -0.00186
O9 0.00005 0.00139 0.00301
O10 0.00112 -0.00031 -0.00190
O11 0.00785 -0.00066 -0.00227
O12 -0.00011 0.00131 0.00215
O13 0.00004 0.00141 -0.00062
O14 0.00551 -0.00073 0.00085
O15 0.00720 0.00055 0.00229
O16 0.00003 0.00893 0.00296
O17 -0.00006 0.00046 0.00348
O18 -0.00001 0.00060 -0.00055
O19 -0.00012 -0.00598 0.00113
O20 -0.00001 0.00036 0.00417
O21 0.00006 0.00141 -0.00002
O22 0.00045 -0.00081 0.00087
O23 0.00014 -0.00104 0.00626
O24 -0.00016 -0.00056 -0.00022
Na1 0.00017 -0.00006 -0.00063
Na2 0.00006 -0.00357 -0.00105
Na3 0.00081 -0.00006 0.00024
Na4 0.00015 -0.00054 0.00107
Na5 -0.00015 -0.00062 -0.00012
Na6 -0.00001 -0.00073 0.00091
Na7 0.00012 0.00133 -0.00075
Na8 -0.00001 -0.00072 0.00150
Na9 -0.00011 -0.00047 -0.00043
Na10 0.00016 -0.00106 -0.00042
Na11 -0.00013 0.00099 -0.00146
Na12 0.00008 -0.00179 -0.00078
Fe1 -0.00009 0.00001 -0.00219
Fe2 0.00029 0.00026 0.00362
Fe3 -0.00008 0.00104 -0.00020
Fe4 0.03332 0.00345 0.00060
Fe5 0.00009 -0.00171 0.00390
Fe6 0.00397 -0.00075 0.00109
Fe7 0.00001 -0.00245 -0.00009
Fe8 -0.00098 0.00215 -0.00462
Fe9 -0.00001 -0.00059 -0.00434
Fe10 -0.00007 -0.00008 0.00194
Fe11 -0.00005 0.00025 -0.00377
Fe12 0.00012 -0.00195 -0.00229
Cu1 0.00009 -0.00476 0.00315
Cu2 0.00085 0.00260 0.00205
Cu3 0.00612 -0.00271 0.00014
Cu4 -0.00078 0.00255 -0.00251
Cu5 0.00099 0.00076 0.00052
Cu6 0.00001 0.00072 -0.00331
Cu7 0.00015 0.00405 0.00165
Cu8 -0.00006 0.00450 -0.00395
Cu9 -0.00003 -0.00046 -0.00003
Cu10 -0.00002 0.00407 -0.00137
Cu11 -0.00005 -0.00238 0.00199
Cu12 -0.00013 -0.00078 -0.00375

O7 moved by -0.01500 0.00000 0.00000
O1 0.00002 -0.00008 0.00159
O2 -0.00003 0.00076 -0.00185
O3 -0.00031 -0.00251 -0.00335
O4 0.00010 -0.00080 0.00127
O5 0.00008 0.00104 -0.00205
O6 -0.01746 -0.00048 0.00129
O7 0.08550 0.00212 0.00067
O8 -0.00014 -0.00370 -0.00185
O9 0.00005 0.00132 0.00300
O10 -0.00126 -0.00017 -0.00202
O11 -0.00750 -0.00071 -0.00216
O12 -0.00011 0.00129 0.00215
O13 0.00004 0.00140 -0.00065
O14 -0.00412 -0.00066 -0.00014
O15 -0.00715 0.00099 0.00385
O16 0.00003 0.00890 0.00294
O17 -0.00005 0.00041 0.00343
O18 -0.00003 0.00060 -0.00060
O19 -0.00017 -0.00597 0.00109
O20 -0.00001 0.00033 0.00414
O21 0.00006 0.00141 -0.00001
O22 0.00038 -0.00052 0.00072
O23 0.00006 -0.00096 0.00620
O24 -0.00016 -0.00058 -0.00022
Na1 -0.00013 0.00001 -0.00068
Na2 0.00005 -0.00356 -0.00104
Na3 -0.00123 0.00050 -0.00045
Na4 -0.00001 -0.00055 0.00103
Na5 -0.00006 -0.00062 -0.00011
Na6 -0.00003 -0.00075 0.00091
Na7 0.00008 0.00133 -0.00078
Na8 -0.00001 -0.00072 0.00151
Na9 -0.00012 -0.00058 -0.00033
Na10 0.00016 -0.00105 -0.00039
Na11 -0.00009 0.00106 -0.00138
Na12 0.00008 -0.00177 -0.00078
Fe1 -0.00009 0.00004 -0.00221
Fe2 -0.00014 0.00027 0.00375
Fe3 -0.00008 0.00103 -0.00022
Fe4 -0.03354 0.00145 -0.00155
Fe5 0.00009 -0.00172 0.00388
Fe6 -0.00418 -0.00034 0.00031
Fe7 0.00002 -0.00244 -0.00007
Fe8 -0.00045 0.00107 -0.00323
Fe9 -0.00001 -0.00056 -0.00428
Fe10 -0.00003 -0.00010 0.00201
Fe11 -0.00005 0.00030 -0.00374
Fe12 0.00011 -0.00198 -0.00225
Cu1 0.00020 -0.00474 0.00312
Cu2 -0.00071 0.00246 0.00203
Cu3 -0.00669 -0.00481 -0.00201
Cu4 0.00042 0.00265 -0.00246
Cu5 -0.00125 0.00082 0.00047
Cu6 0.00003 0.00074 -0.00330
Cu7 0.00030 0.00399 0.00167
Cu8 -0.00005 0.00450 -0.00393
Cu9 0.00009 -0.00047 -0.00002
Cu10 -0.00012 0.00407 -0.00136
Cu11 -0.00007 -0.00237 0.00200
Cu12 -0.00016 -0.00081 -0.00376

O7 moved by -0.00146 0.01493 -0.00001
O1 0.00007 0.00559 0.00196
O2 0.00008 0.00052 -0.00661
O3 -0.00018 -0.00761 -0.00916
O4 0.00010 0.00255 0.00139
O5 0.00009 0.00403 -0.00319
O6 -0.00145 0.03794 -0.00401
O7 0.00714 -0.19924 -0.03257
O8 -0.00014 -0.00193 -0.00267
O9 0.00005 0.00583 0.00627
O10 -0.00021 0.00437 -0.01712
O11 -0.00050 -0.01681 -0.01955
O12 -0.00011 0.00381 0.00359
O13 0.00004 0.00233 -0.00018
O14 0.00042 0.00553 0.02592
O15 -0.00016 -0.01031 -0.00729
O16 0.00004 0.01160 0.00390
O17 -0.00005 0.00257 0.00626
O18 -0.00003 -0.00015 -0.00109
O19 -0.00014 -0.00908 -0.00039
O20 -0.00001 0.00244 0.00686
O21 0.00006 0.00273 -0.00106
O22 0.00057 -0.00388 0.00394
O23 0.00012 -0.00481 0.00644
O24 -0.00016 0.00139 -0.00088
Na1 0.00002 -0.00589 -0.00428
Na2 0.00006 -0.00522 -0.00114
Na3 -0.00081 0.01276 -0.00688
Na4 0.00006 -0.00567 0.00286
Na5 -0.00010 -0.00210 -0.00053
Na6 -0.00002 -0.00248 0.00242
Na7 0.00010 0.00052 -0.00043
Na8 -0.00001 -0.00117 0.00189
Na9 -0.00011 0.00042 -0.00033
Na10 0.00016 -0.00131 -0.00149
Na11 -0.00010 -0.00082 -0.00514
Na12 0.00008 -0.00299 -0.00137
Fe1 -0.00010 -0.00429 -0.00385
Fe2 0.00005 0.00411 0.01673
Fe3 -0.00008 -0.00269 0.00105
Fe4 -0.00280 0.05383 0.01254
Fe5 0.00008 -0.00381 0.00606
Fe6 -0.00067 0.05425 -0.00495
Fe7 0.00001 -0.00413 0.00060
Fe8 -0.00084 0.00895 -0.00652
Fe9 -0.00002 -0.00253 -0.00705
Fe10 -0.00005 0.00192 0.00602
Fe11 -0.00006 -0.00257 -0.00785
Fe12 0.00010 0.00150 -0.00302
Cu1 0.00016 -0.00242 0.00374
Cu2 0.00001 0.00697 0.00495
Cu3 -0.00020 0.04501 0.04235
Cu4 -0.00011 0.00100 -0.00193
Cu5 -0.00023 0.00737 0.00432
Cu6 0.00002 -0.00066 -0.00383
Cu7 0.00022 0.00519 0.00170
Cu8 -0.00005 0.00372 -0.00524
Cu9 0.00003 -0.00049 0.00028
Cu10 -0.00008 0.00597 -0.00113
Cu11 -0.00007 -0.00245 0.00193
Cu12 -0.00015 0.00061 -0.00345

O7 moved by 0.00146 -0.01493 0.00001
O1 0.00007 -0.00572 0.00120
O2 0.00010 0.00099 0.00291
O3 -0.00016 0.00257 0.00245
O4 0.00010 -0.00414 0.00115
O5 0.00009 -0.00195 -0.00094
O6 0.00152 -0.03801 0.00647
O7 -0.00558 0.20188 0.04066
O8 -0.00014 -0.00548 -0.00105
O9 0.00005 -0.00316 -0.00025
O10 0.00006 -0.00470 0.01300
O11 0.00084 0.01519 0.01524
O12 -0.00011 -0.00122 0.00073
O13 0.00004 0.00046 -0.00112
O14 0.00097 -0.00697 -0.02488
O15 0.00019 0.01226 0.01294
O16 0.00002 0.00621 0.00198
O17 -0.00006 -0.00175 0.00062
O18 -0.00001 0.00136 -0.00012
O19 -0.00014 -0.00284 0.00257
O20 -0.00001 -0.00176 0.00144
O21 0.00006 0.00009 0.00102
O22 0.00026 0.00256 -0.00248
O23 0.00008 0.00289 0.00592
O24 -0.00016 -0.00253 0.00044
Na1 0.00002 0.00586 0.00291
Na2 0.00005 -0.00192 -0.00096
Na3 0.00042 -0.01388 0.00758
Na4 0.00008 0.00454 -0.00077
Na5 -0.00011 0.00085 0.00030
Na6 -0.00002 0.00098 -0.00059
Na7 0.00010 0.00213 -0.00110
Na8 -0.00001 -0.00026 0.00114
Na9 -0.00012 -0.00154 -0.00040
Na10 0.00016 -0.00078 0.00070
Na11 -0.00012 0.00295 0.00235
Na12 0.00008 -0.00056 -0.00019
Fe1 -0.00008 0.00435 -0.00059
Fe2 0.00010 -0.00352 -0.00926
Fe3 -0.00008 0.00476 -0.00147
Fe4 0.00210 -0.05116 -0.01688
Fe5 0.00009 0.00037 0.00175
Fe6 0.00053 -0.05165 0.00279
Fe7 0.00002 -0.00075 -0.00073
Fe8 -0.00057 -0.00568 -0.00115
Fe9 0.00000 0.00142 -0.00154
Fe10 -0.00005 -0.00212 -0.00200
Fe11 -0.00004 0.00316 0.00033
Fe12 0.00013 -0.00549 -0.00138
Cu1 0.00013 -0.00705 0.00254
Cu2 0.00014 -0.00195 -0.00088
Cu3 -0.00054 -0.05530 -0.04844
Cu4 -0.00026 0.00420 -0.00310
Cu5 -0.00003 -0.00578 -0.00334
Cu6 0.00001 0.00214 -0.00277
Cu7 0.00022 0.00285 0.00159
Cu8 -0.00006 0.00527 -0.00262
Cu9 0.00003 -0.00046 -0.00033
Cu10 -0.00007 0.00216 -0.00160
Cu11 -0.00006 -0.00229 0.00206
Cu12 -0.00014 -0.00223 -0.00405

O7 moved by -0.00005 -0.00380 0.01451
O1 0.00007 -0.00093 -0.00001
O2 0.00009 -0.00081 0.00364
O3 -0.00018 -0.00132 0.00234
O4 0.00010 -0.00101 0.00060
O5 0.00009 -0.00064 -0.00223
O6 0.00006 -0.00787 -0.02408
O7 -0.00033 0.01559 -0.20614
O8 -0.00014 -0.00412 -0.00183
O9 0.00006 0.00474 0.00195
O10 -0.00006 -0.00694 0.00471
O11 0.00002 -0.00487 0.02474
O12 -0.00011 0.00217 0.00148
O13 0.00004 0.00250 0.00107
O14 0.00056 0.02431 0.02180
O15 -0.00076 -0.01326 0.03462
O16 0.00003 0.01034 0.00406
O17 -0.00005 0.00430 0.00554
O18 -0.00003 -0.00057 0.00477
O19 -0.00015 -0.00806 0.00505
O20 -0.00002 0.00217 0.00504
O21 0.00006 0.00096 0.00091
O22 0.00073 -0.00192 0.01134
O23 0.00020 -0.00749 0.01236
O24 -0.00016 -0.00015 0.00063
Na1 0.00001 -0.00313 0.00392
Na2 0.00005 -0.00416 -0.00137
Na3 0.00022 -0.00253 0.01190
Na4 0.00007 0.00154 0.00233
Na5 -0.00011 -0.00079 -0.00001
Na6 -0.00002 0.00085 0.00008
Na7 0.00010 0.00124 -0.00080
Na8 -0.00001 -0.00062 0.00013
Na9 -0.00015 0.00479 -0.00285
Na10 0.00014 -0.00244 -0.00281
Na11 -0.00008 -0.00378 -0.00453
Na12 0.00008 -0.00255 -0.00082
Fe1 -0.00009 -0.00071 0.00013
Fe2 0.00007 0.00372 -0.00848
Fe3 -0.00008 0.00197 0.00073
Fe4 0.00119 -0.00668 0.05363
Fe5 0.00009 -0.00109 0.00307
Fe6 0.00008 -0.03156 0.04439
Fe7 0.00002 -0.00295 -0.00191
Fe8 -0.00193 -0.00024 -0.01852
Fe9 -0.00002 -0.00277 -0.00657
Fe10 -0.00005 0.00146 -0.00510
Fe11 -0.00005 -0.00273 -0.00385
Fe12 0.00010 0.00313 -0.01173
Cu1 0.00015 -0.00644 0.00281
Cu2 0.00005 0.00234 0.00169
Cu3 0.00058 0.03610 0.04390
Cu4 -0.00016 0.00345 -0.00226
Cu5 -0.00018 -0.00480 0.00106
Cu6 0.00002 0.00004 -0.00356
Cu7 0.00023 0.00453 0.00072
Cu8 -0.00005 0.00414 -0.00430
Cu9 0.00003 -0.00046 0.00039
Cu10 -0.00007 0.00443 -0.00161
Cu11 -0.00007 -0.00257 0.00217
Cu12 -0.00015 0.00199 -0.00452

O7 moved by 0.00005 0.00380 -0.01451
O1 0.00007 0.00076 0.00318
O2 0.00010 0.00234 -0.00735
O3 -0.00016 -0.00373 -0.00909
O4 0.00010 -0.00057 0.00195
O5 0.00009 0.00272 -0.00187
O6 0.00011 0.00675 0.02687
O7 0.00133 -0.01487 0.21124
O8 -0.00014 -0.00329 -0.00188
O9 0.00005 -0.00205 0.00404
O10 -0.00009 0.00663 -0.00876
O11 0.00035 0.00363 -0.02969
O12 -0.00011 0.00043 0.00281
O13 0.00004 0.00030 -0.00235
O14 0.00083 -0.02529 -0.02070
O15 0.00073 0.01486 -0.02836
O16 0.00003 0.00749 0.00182
O17 -0.00006 -0.00345 0.00135
O18 -0.00001 0.00179 -0.00596
O19 -0.00013 -0.00390 -0.00286
O20 -0.00001 -0.00150 0.00325
O21 0.00006 0.00188 -0.00094
O22 0.00010 0.00062 -0.00982
O23 -0.00001 0.00553 0.00006
O24 -0.00016 -0.00100 -0.00107
Na1 0.00003 0.00311 -0.00522
Na2 0.00006 -0.00297 -0.00073
Na3 -0.00061 0.00190 -0.01165
Na4 0.00007 -0.00265 -0.00028
Na5 -0.00011 -0.00044 -0.00023
Na6 -0.00002 -0.00237 0.00174
Na7 0.00010 0.00142 -0.00073
Na8 -0.00001 -0.00082 0.00290
Na9 -0.00008 -0.00586 0.00210
Na10 0.00018 0.00033 0.00201
Na11 -0.00014 0.00588 0.00173
Na12 0.00008 -0.00101 -0.00073
Fe1 -0.00009 0.00077 -0.00455
Fe2 0.00008 -0.00325 0.01605
Fe3 -0.00008 0.00010 -0.00118
Fe4 -0.00142 0.01070 -0.05738
Fe5 0.00009 -0.00235 0.00470
Fe6 -0.00031 0.03487 -0.04644
Fe7 0.00002 -0.00194 0.00177
Fe8 0.00052 0.00343 0.01072
Fe9 0.00000 0.00164 -0.00203
Fe10 -0.00005 -0.00165 0.00912
Fe11 -0.00004 0.00330 -0.00364
Fe12 0.00013 -0.00709 0.00727
Cu1 0.00014 -0.00302 0.00347
Cu2 0.00010 0.00269 0.00241
Cu3 -0.00121 -0.04644 -0.04773
Cu4 -0.00021 0.00172 -0.00272
Cu5 -0.00009 0.00648 -0.00009
Cu6 0.00002 0.00143 -0.00304
Cu7 0.00022 0.00351 0.00261
Cu8 -0.00006 0.00486 -0.00358
Cu9 0.00003 -0.00048 -0.00044
Cu10 -0.00007 0.00372 -0.00111
Cu11 -0.00006 -0.00218 0.00182
Cu12 -0.00015 -0.00359 -0.00299

O8 moved by 0.01500 0.00000 0.00000
O1 0.00086 -0.00002 0.00150
O2 0.00010 0.00074 -0.00183
O3 -0.00017 -0.00251 -0.00334
O4 0.00662 -0.00085 0.00137
O5 0.01946 0.00063 -0.00182
O6 0.00009 -0.00043 0.00122
O7 0.00046 0.00168 0.00141
O8 -0.11917 -0.00287 -0.00098
O9 0.00014 0.00134 0.00297
O10 0.00000 -0.00020 -0.00199
O11 0.00016 -0.00073 -0.00213
O12 0.00009 0.00129 0.00213
O13 0.00033 0.00140 -0.00068
O14 0.00069 -0.00068 0.00039
O15 0.00001 0.00089 0.00288
O16 0.00022 0.00893 0.00291
O17 -0.00003 0.00043 0.00342
O18 -0.00002 0.00059 -0.00060
O19 -0.00015 -0.00597 0.00110
O20 0.00001 0.00034 0.00413
O21 0.00654 0.00143 0.00003
O22 0.00042 -0.00066 0.00075
O23 0.00010 -0.00097 0.00620
O24 0.00753 -0.00051 -0.00037
Na1 0.00003 -0.00002 -0.00066
Na2 0.00015 -0.00354 -0.00103
Na3 -0.00021 0.00014 -0.00009
Na4 0.00011 -0.00057 0.00103
Na5 0.03048 0.00017 0.00055
Na6 0.00002 -0.00074 0.00090
Na7 0.00197 0.00129 -0.00077
Na8 -0.00003 -0.00070 0.00153
Na9 -0.00011 -0.00054 -0.00037
Na10 0.00016 -0.00105 -0.00039
Na11 -0.00011 0.00105 -0.00139
Na12 0.00008 -0.00177 -0.00077
Fe1 0.00004 0.00005 -0.00214
Fe2 0.00008 0.00028 0.00370
Fe3 0.01198 0.00104 -0.00033
Fe4 -0.00012 0.00129 -0.00254
Fe5 0.03292 -0.00298 0.00220
Fe6 -0.00010 -0.00043 0.00052
Fe7 -0.00044 -0.00244 0.00001
Fe8 -0.00070 0.00162 -0.00387
Fe9 0.00000 -0.00058 -0.00426
Fe10 -0.00004 -0.00008 0.00199
Fe11 -0.00006 0.00028 -0.00371
Fe12 0.00012 -0.00198 -0.00223
Cu1 0.00014 -0.00474 0.00313
Cu2 0.00011 0.00250 0.00204
Cu3 -0.00028 -0.00403 -0.00121
Cu4 -0.00012 0.00261 -0.00247
Cu5 -0.00012 0.00079 0.00049
Cu6 0.00001 0.00072 -0.00331
Cu7 0.00022 0.00401 0.00166
Cu8 -0.00006 0.00450 -0.00393
Cu9 0.00003 -0.00047 -0.00003
Cu10 -0.00008 0.00407 -0.00136
Cu11 -0.00007 -0.00237 0.00200
Cu12 -0.00014 -0.00081 -0.00376

O8 moved by -0.01500 0.00000 0.00000
O1 -0.00072 -0.00003 0.00153
O2 0.00008 0.00073 -0.00183
O3 -0.00017 -0.00252 -0.00334
O4 -0.00641 -0.00080 0.00124
O5 -0.01929 0.00073 -0.00187
O6 0.00008 -0.00043 0.00122
O7 0.00047 0.00167 0.00141
O8 0.11896 -0.00257 -0.00023
O9 -0.00004 0.00135 0.00297
O10 -0.00014 -0.00021 -0.00199
O11 0.00020 -0.00074 -0.00213
O12 -0.00031 0.00129 0.00212
O13 -0.00026 0.00139 -0.00069
O14 0.00069 -0.00068 0.00039
O15 0.00001 0.00089 0.00288
O16 -0.00016 0.00894 0.00291
O17 -0.00008 0.00043 0.00342
O18 -0.00002 0.00059 -0.00060
O19 -0.00014 -0.00598 0.00110
O20 -0.00003 0.00035 0.00413
O21 -0.00642 0.00147 0.00007
O22 0.00042 -0.00066 0.00075
O23 0.00010 -0.00098 0.00620
O24 -0.00785 -0.00048 -0.00050
Na1 0.00001 -0.00002 -0.00066
Na2 -0.00004 -0.00355 -0.00103
Na3 -0.00021 0.00014 -0.00009
Na4 0.00002 -0.00056 0.00103
Na5 -0.03065 0.00022 0.00061
Na6 -0.00006 -0.00073 0.00090
Na7 -0.00177 0.00129 -0.00076
Na8 0.00001 -0.00070 0.00153
Na9 -0.00011 -0.00054 -0.00037
Na10 0.00016 -0.00105 -0.00039
Na11 -0.00011 0.00105 -0.00139
Na12 0.00008 -0.00177 -0.00077
Fe1 -0.00022 0.00003 -0.00215
Fe2 0.00007 0.00028 0.00371
Fe3 -0.01214 0.00097 -0.00028
Fe4 -0.00012 0.00130 -0.00254
Fe5 -0.03276 -0.00352 0.00161
Fe6 -0.00011 -0.00042 0.00053
Fe7 0.00047 -0.00244 0.00000
Fe8 -0.00070 0.00162 -0.00387
Fe9 -0.00002 -0.00058 -0.00426
Fe10 -0.00005 -0.00008 0.00199
Fe11 -0.00004 0.00028 -0.00372
Fe12 0.00012 -0.00198 -0.00223
Cu1 0.00015 -0.00474 0.00314
Cu2 0.00004 0.00250 0.00204
Cu3 -0.00031 -0.00403 -0.00121
Cu4 -0.00025 0.00261 -0.00247
Cu5 -0.00015 0.00079 0.00049
Cu6 0.00003 0.00072 -0.00331
Cu7 0.00022 0.00401 0.00166
Cu8 -0.00005 0.00449 -0.00393
Cu9 0.00003 -0.00047 -0.00003
Cu10 -0.00007 0.00407 -0.00136
Cu11 -0.00006 -0.00237 0.00200
Cu12 -0.00015 -0.00080 -0.00376

O8 moved by -0.00146 0.01493 -0.00001
O1 0.00000 0.00389 -0.01013
O2 0.00009 0.00564 0.00049
O3 -0.00017 0.00149 -0.00205
O4 -0.00055 -0.01381 -0.00662
O5 -0.00178 0.03895 -0.01208
O6 0.00008 0.00269 0.00103
O7 0.00045 0.00344 0.00144
O8 0.01116 -0.18221 -0.01342
O9 0.00004 0.00216 -0.00174
O10 -0.00009 0.00601 -0.00112
O11 0.00018 0.00252 -0.00142
O12 -0.00013 -0.00082 -0.00279
O13 0.00001 -0.00141 0.00160
O14 0.00069 0.00056 0.00018
O15 -0.00001 0.00200 0.00270
O16 0.00000 0.00552 0.00318
O17 -0.00006 0.00026 0.00240
O18 -0.00002 0.00280 0.00115
O19 -0.00014 -0.00310 0.00234
O20 -0.00001 -0.00187 0.00123
O21 -0.00059 0.00711 0.02654
O22 0.00044 0.00031 0.00094
O23 0.00010 0.00117 0.00636
O24 -0.00094 -0.01427 -0.00759
Na1 0.00002 -0.00212 0.00040
Na2 0.00004 -0.00038 -0.00107
Na3 -0.00021 -0.00064 -0.00025
Na4 0.00007 -0.00561 0.00249
Na5 -0.00328 0.02197 0.01135
Na6 -0.00002 -0.00667 -0.00228
Na7 -0.00007 0.00468 0.00101
Na8 -0.00001 -0.00292 -0.00131
Na9 -0.00011 -0.00122 -0.00037
Na10 0.00016 -0.00149 -0.00116
Na11 -0.00011 0.00035 -0.00111
Na12 0.00008 -0.00018 0.00038
Fe1 -0.00009 0.00214 0.00789
Fe2 0.00008 -0.00482 0.00178
Fe3 -0.00123 0.05067 -0.00709
Fe4 -0.00011 -0.00071 -0.00201
Fe5 -0.00260 0.06825 0.01919
Fe6 -0.00010 -0.00444 0.00071
Fe7 0.00008 0.00881 -0.00548
Fe8 -0.00073 0.00088 -0.00374
Fe9 0.00000 0.00152 -0.00404
Fe10 -0.00004 -0.00370 -0.00044
Fe11 -0.00004 0.00054 0.00133
Fe12 0.00013 -0.00413 -0.00341
Cu1 0.00014 -0.00569 0.00298
Cu2 0.00008 0.00624 0.00380
Cu3 -0.00029 -0.00574 -0.00168
Cu4 -0.00019 0.00621 -0.00342
Cu5 -0.00014 -0.00026 -0.00023
Cu6 0.00002 0.00219 -0.00264
Cu7 0.00022 0.00324 0.00251
Cu8 -0.00007 0.00545 -0.00305
Cu9 0.00003 -0.00042 -0.00051
Cu10 -0.00007 0.00264 -0.00152
Cu11 -0.00006 -0.00241 0.00191
Cu12 -0.00014 -0.00144 -0.00377

O8 moved by 0.00146 -0.01493 0.00001
O1 0.00014 -0.00409 0.01336
O2 0.00010 -0.00411 -0.00416
O3 -0.00017 -0.00649 -0.00463
O4 0.00076 0.01233 0.00908
O5 0.00210 -0.03768 0.00815
O6 0.00009 -0.00358 0.00141
O7 0.00048 -0.00011 0.00137
O8 -0.01178 0.17702 0.00790
O9 0.00006 0.00051 0.00774
O10 -0.00006 -0.00643 -0.00288
O11 0.00018 -0.00400 -0.00285
O12 -0.00009 0.00341 0.00709
O13 0.00007 0.00421 -0.00285
O14 0.00070 -0.00192 0.00061
O15 0.00003 -0.00022 0.00307
O16 0.00006 0.01227 0.00273
O17 -0.00005 0.00057 0.00450
O18 -0.00002 -0.00158 -0.00233
O19 -0.00014 -0.00882 -0.00014
O20 -0.00001 0.00254 0.00706
O21 0.00072 -0.00429 -0.02682
O22 0.00039 -0.00162 0.00057
O23 0.00010 -0.00310 0.00604
O24 0.00061 0.01302 0.00730
Na1 0.00002 0.00210 -0.00173
Na2 0.00007 -0.00674 -0.00102
Na3 -0.00021 0.00092 0.00006
Na4 0.00007 0.00453 -0.00042
Na5 0.00276 -0.02253 -0.01063
Na6 -0.00002 0.00518 0.00414
Na7 0.00028 -0.00142 -0.00311
Na8 -0.00001 0.00146 0.00432
Na9 -0.00012 0.00013 -0.00037
Na10 0.00016 -0.00062 0.00036
Na11 -0.00011 0.00175 -0.00169
Na12 0.00008 -0.00337 -0.00193
Fe1 -0.00009 -0.00210 -0.01230
Fe2 0.00007 0.00537 0.00565
Fe3 0.00101 -0.05075 0.00942
Fe4 -0.00014 0.00331 -0.00308
Fe5 0.00337 -0.07207 -0.01277
Fe6 -0.00011 0.00361 0.00035
Fe7 -0.00005 -0.01371 0.00522
Fe8 -0.00068 0.00235 -0.00400
Fe9 -0.00002 -0.00263 -0.00460
Fe10 -0.00005 0.00349 0.00443
Fe11 -0.00005 0.00004 -0.00884
Fe12 0.00010 0.00015 -0.00105
Cu1 0.00015 -0.00379 0.00328
Cu2 0.00007 -0.00123 0.00029
Cu3 -0.00030 -0.00234 -0.00075
Cu4 -0.00018 -0.00096 -0.00156
Cu5 -0.00012 0.00185 0.00122
Cu6 0.00002 -0.00070 -0.00396
Cu7 0.00022 0.00478 0.00081
Cu8 -0.00005 0.00355 -0.00482
Cu9 0.00003 -0.00052 0.00046
Cu10 -0.00007 0.00549 -0.00120
Cu11 -0.00007 -0.00233 0.00208
Cu12 -0.00015 -0.00017 -0.00375

O8 moved by -0.00005 -0.00380 0.01451
O1 0.00005 -0.00945 0.01220
O2 0.00009 0.00339 -0.00417
O3 -0.00017 -0.00212 -0.00445
O4 0.00015 -0.00385 0.03020
O5 0.00007 -0.01756 -0.03037
O6 0.00009 -0.00371 0.00097
O7 0.00046 0.00043 0.00121
O8 -0.00002 0.03389 -0.17362
O9 0.00005 -0.00182 0.01137
O10 -0.00007 -0.00340 -0.00413
O11 0.00018 -0.00246 -0.00291
O12 -0.00011 0.00207 0.01150
O13 0.00003 0.00124 0.00982
O14 0.00071 -0.00193 0.00124
O15 0.00004 0.00056 0.00369
O16 0.00002 0.00266 0.01047
O17 -0.00006 -0.00149 0.00987
O18 -0.00002 0.00384 0.00045
O19 -0.00014 -0.00451 0.00073
O20 -0.00001 -0.00059 0.01001
O21 0.00003 0.02227 0.01650
O22 0.00048 0.00008 0.00224
O23 0.00011 -0.00025 0.00677
O24 -0.00013 -0.00498 0.03213
Na1 0.00002 0.00306 -0.00185
Na2 0.00006 -0.00934 -0.00529
Na3 -0.00021 0.00066 -0.00001
Na4 0.00007 0.00379 0.00226
Na5 -0.00022 0.00462 0.01900
Na6 -0.00002 -0.00173 0.00698
Na7 0.00008 0.00431 0.00553
Na8 -0.00002 -0.00509 -0.00021
Na9 -0.00011 -0.00042 -0.00047
Na10 0.00015 -0.00228 -0.00259
Na11 -0.00011 0.00185 -0.00301
Na12 0.00008 -0.00354 -0.00268
Fe1 -0.00008 0.00583 -0.01983
Fe2 0.00008 0.00101 0.00690
Fe3 -0.00016 -0.01598 0.04120
Fe4 -0.00012 0.00307 -0.00355
Fe5 0.00018 -0.01365 0.06842
Fe6 -0.00011 0.00233 0.00158
Fe7 0.00003 -0.00193 -0.02157
Fe8 -0.00083 0.00157 -0.00521
Fe9 0.00001 0.00364 -0.01488
Fe10 -0.00005 -0.00257 0.00310
Fe11 -0.00005 0.00292 -0.01467
Fe12 0.00012 -0.00367 -0.00334
Cu1 0.00014 -0.00481 0.00313
Cu2 0.00008 0.00411 0.00114
Cu3 -0.00029 -0.00425 -0.00080
Cu4 -0.00019 0.00060 -0.00306
Cu5 -0.00013 0.00193 0.00033
Cu6 0.00001 0.00389 -0.00293
Cu7 0.00022 0.00345 0.00179
Cu8 -0.00005 0.00449 -0.00459
Cu9 0.00003 -0.00078 -0.00029
Cu10 -0.00007 0.00377 -0.00110
Cu11 -0.00006 -0.00220 0.00231
Cu12 -0.00014 -0.00110 -0.00365

O8 moved by 0.00005 0.00380 -0.01451
O1 0.00009 0.00913 -0.00895
O2 0.00009 -0.00188 0.00050
O3 -0.00017 -0.00290 -0.00223
O4 0.00005 0.00220 -0.02708
O5 0.00011 0.01968 0.02568
O6 0.00008 0.00281 0.00145
O7 0.00047 0.00291 0.00160
O8 -0.00024 -0.03665 0.16752
O9 0.00005 0.00445 -0.00530
O10 -0.00008 0.00301 0.00012
O11 0.00018 0.00097 -0.00137
O12 -0.00011 0.00053 -0.00710
O13 0.00004 0.00153 -0.01110
O14 0.00067 0.00056 -0.00045
O15 -0.00003 0.00121 0.00209
O16 0.00004 0.01516 -0.00457
O17 -0.00005 0.00232 -0.00295
O18 -0.00002 -0.00262 -0.00163
O19 -0.00014 -0.00742 0.00147
O20 -0.00001 0.00129 -0.00168
O21 0.00009 -0.01968 -0.01656
O22 0.00035 -0.00141 -0.00073
O23 0.00009 -0.00170 0.00563
O24 -0.00020 0.00387 -0.03300
Na1 0.00002 -0.00305 0.00053
Na2 0.00005 0.00215 0.00315
Na3 -0.00021 -0.00036 -0.00018
Na4 0.00007 -0.00487 -0.00015
Na5 0.00001 -0.00556 -0.01918
Na6 -0.00002 0.00021 -0.00516
Na7 0.00012 -0.00090 -0.00773
Na8 0.00000 0.00364 0.00322
Na9 -0.00012 -0.00066 -0.00026
Na10 0.00017 0.00018 0.00178
Na11 -0.00011 0.00026 0.00020
Na12 0.00008 -0.00004 0.00111
Fe1 -0.00010 -0.00566 0.01526
Fe2 0.00008 -0.00046 0.00052
Fe3 0.00000 0.01412 -0.03752
Fe4 -0.00013 -0.00045 -0.00154
Fe5 0.00000 0.00889 -0.06124
Fe6 -0.00010 -0.00316 -0.00049
Fe7 0.00001 -0.00286 0.02138
Fe8 -0.00058 0.00167 -0.00253
Fe9 -0.00003 -0.00477 0.00625
Fe10 -0.00005 0.00237 0.00088
Fe11 -0.00005 -0.00232 0.00709
Fe12 0.00011 -0.00030 -0.00113
Cu1 0.00014 -0.00468 0.00313
Cu2 0.00007 0.00089 0.00293
Cu3 -0.00029 -0.00382 -0.00162
Cu4 -0.00018 0.00459 -0.00189
Cu5 -0.00013 -0.00033 0.00065
Cu6 0.00002 -0.00243 -0.00368
Cu7 0.00022 0.00459 0.00152
Cu8 -0.00006 0.00449 -0.00329
Cu9 0.00003 -0.00015 0.00024
Cu10 -0.00007 0.00436 -0.00162
Cu11 -0.00006 -0.00255 0.00169
Cu12 -0.00015 -0.00052 -0.00386

O9 moved by 0.01500 0.00000 0.00000
O1 0.00786 -0.00009 0.00165
O2 0.00009 0.00076 -0.00182
O3 -0.00017 -0.00250 -0.00333
O4 0.00079 -0.00087 0.00132
O5 0.00029 0.00103 -0.00202
O6 -0.00003 -0.00041 0.00123
O7 0.00047 0.00169 0.00141
O8 -0.00005 -0.00372 -0.00182
O9 -0.12041 -0.00174 -0.00171
O10 -0.00007 -0.00019 -0.00198
O11 0.00018 -0.00072 -0.00213
O12 0.01550 0.00155 0.00196
O13 0.00020 0.00139 -0.00060
O14 0.00144 -0.00063 0.00038
O15 0.00003 0.00091 0.00288
O16 0.00025 0.00893 0.00298
O17 0.00703 0.00022 0.00383
O18 -0.00002 0.00060 -0.00059
O19 -0.00014 -0.00597 0.00111
O20 0.00543 0.00021 0.00393
O21 0.00008 0.00141 0.00001
O22 0.00042 -0.00067 0.00075
O23 0.00009 -0.00097 0.00621
O24 -0.00014 -0.00058 -0.00019
Na1 0.01543 0.00028 -0.00038
Na2 0.00008 -0.00354 -0.00104
Na3 -0.00021 0.00014 -0.00009
Na4 0.00017 -0.00056 0.00102
Na5 -0.00010 -0.00060 -0.00012
Na6 -0.00002 -0.00075 0.00090
Na7 0.00010 0.00133 -0.00077
Na8 -0.00001 -0.00071 0.00151
Na9 -0.00012 -0.00055 -0.00037
Na10 0.00018 -0.00103 -0.00040
Na11 0.00171 0.00105 -0.00136
Na12 0.00018 -0.00178 -0.00077
Fe1 0.01217 0.00022 -0.00225
Fe2 0.00008 0.00026 0.00370
Fe3 0.00013 0.00106 -0.00029
Fe4 -0.00012 0.00128 -0.00255
Fe5 0.00008 -0.00170 0.00384
Fe6 -0.00010 -0.00045 0.00051
Fe7 0.00002 -0.00244 -0.00012
Fe8 -0.00069 0.00159 -0.00384
Fe9 -0.00032 -0.00059 -0.00435
Fe10 -0.00005 -0.00010 0.00198
Fe11 0.05253 0.00304 0.00065
Fe12 0.00012 -0.00198 -0.00223
Cu1 0.00016 -0.00475 0.00314
Cu2 0.00008 0.00251 0.00204
Cu3 -0.00030 -0.00404 -0.00122
Cu4 -0.00019 0.00261 -0.00248
Cu5 -0.00013 0.00079 0.00049
Cu6 0.00007 0.00073 -0.00331
Cu7 0.00022 0.00401 0.00166
Cu8 0.00007 0.00449 -0.00395
Cu9 0.00001 -0.00047 -0.00002
Cu10 -0.00009 0.00406 -0.00137
Cu11 -0.00003 -0.00238 0.00200
Cu12 -0.00013 -0.00081 -0.00376

O9 moved by -0.01500 0.00000 0.00000
O1 -0.00771 -0.00001 0.00140
O2 0.00009 0.00076 -0.00183
O3 -0.00016 -0.00250 -0.00333
O4 -0.00059 -0.00088 0.00135
O5 -0.00011 0.00103 -0.00203
O6 0.00020 -0.00039 0.00124
O7 0.00047 0.00168 0.00140
O8 -0.00023 -0.00372 -0.00183
O9 0.12047 0.00176 0.00317
O10 -0.00007 -0.00019 -0.00199
O11 0.00018 -0.00072 -0.00213
O12 -0.01573 0.00161 0.00198
O13 -0.00013 0.00139 -0.00062
O14 -0.00005 -0.00072 0.00039
O15 -0.00001 0.00088 0.00288
O16 -0.00019 0.00893 0.00297
O17 -0.00715 0.00042 0.00345
O18 -0.00002 0.00060 -0.00059
O19 -0.00015 -0.00597 0.00110
O20 -0.00545 0.00040 0.00418
O21 0.00004 0.00141 0.00000
O22 0.00041 -0.00067 0.00075
O23 0.00011 -0.00097 0.00620
O24 -0.00018 -0.00058 -0.00020
Na1 -0.01541 -0.00128 -0.00174
Na2 0.00003 -0.00354 -0.00103
Na3 -0.00021 0.00014 -0.00009
Na4 -0.00003 -0.00057 0.00101
Na5 -0.00012 -0.00060 -0.00012
Na6 -0.00002 -0.00075 0.00090
Na7 0.00010 0.00133 -0.00077
Na8 -0.00001 -0.00072 0.00151
Na9 -0.00011 -0.00054 -0.00037
Na10 0.00014 -0.00104 -0.00040
Na11 -0.00193 0.00106 -0.00138
Na12 -0.00002 -0.00177 -0.00077
Fe1 -0.01235 -0.00007 -0.00200
Fe2 0.00008 0.00026 0.00370
Fe3 -0.00029 0.00102 -0.00029
Fe4 -0.00012 0.00128 -0.00252
Fe5 0.00009 -0.00171 0.00385
Fe6 -0.00011 -0.00044 0.00052
Fe7 0.00001 -0.00244 -0.00011
Fe8 -0.00072 0.00164 -0.00388
Fe9 0.00029 -0.00058 -0.00438
Fe10 -0.00005 -0.00010 0.00198
Fe11 -0.05258 0.00085 -0.00272
Fe12 0.00012 -0.00198 -0.00224
Cu1 0.00013 -0.00475 0.00313
Cu2 0.00007 0.00251 0.00204
Cu3 -0.00029 -0.00404 -0.00122
Cu4 -0.00018 0.00261 -0.00247
Cu5 -0.00013 0.00079 0.00049
Cu6 -0.00004 0.00073 -0.00331
Cu7 0.00023 0.00401 0.00166
Cu8 -0.00018 0.00448 -0.00395
Cu9 0.00005 -0.00047 -0.00003
Cu10 -0.00005 0.00406 -0.00136
Cu11 -0.00010 -0.00237 0.00200
Cu12 -0.00017 -0.00081 -0.00376

O9 moved by -0.00146 0.01493 -0.00001
O1 -0.00074 -0.01149 -0.00616
O2 0.00009 0.00031 -0.00184
O3 -0.00017 -0.00157 -0.00253
O4 0.00003 0.00395 -0.00689
O5 0.00007 0.00007 -0.00543
O6 0.00009 0.00516 0.01037
O7 0.00050 0.00616 0.00606
O8 -0.00015 -0.00288 -0.00487
O9 0.01030 -0.17329 -0.00884
O10 -0.00007 -0.00196 0.00038
O11 0.00018 0.00168 0.00163
O12 -0.00172 0.03706 -0.00032
O13 0.00002 0.00082 -0.00347
O14 0.00061 0.01382 0.00278
O15 0.00001 0.00576 0.00211
O16 0.00001 0.00586 0.00091
O17 -0.00082 -0.00918 -0.01325
O18 -0.00002 0.00118 -0.00215
O19 -0.00014 -0.00446 0.00036
O20 -0.00065 0.00504 0.02730
O21 0.00006 0.00113 -0.00217
O22 0.00033 0.00253 -0.00310
O23 0.00011 0.00172 0.00504
O24 -0.00016 -0.00037 -0.00224
Na1 -0.00062 0.01281 -0.00104
Na2 0.00005 -0.00754 -0.00026
Na3 -0.00022 -0.00140 -0.00090
Na4 0.00006 0.00318 -0.00110
Na5 -0.00011 -0.00214 0.00051
Na6 -0.00002 0.00043 0.00152
Na7 0.00010 0.00105 -0.00042
Na8 -0.00001 -0.00037 0.00232
Na9 -0.00011 -0.00174 0.00008
Na10 0.00017 -0.00151 0.00170
Na11 -0.00032 -0.00490 0.00681
Na12 0.00007 -0.00556 -0.00395
Fe1 -0.00110 0.05897 -0.02195
Fe2 0.00008 0.00044 0.00154
Fe3 -0.00010 0.00232 0.00656
Fe4 -0.00013 -0.00836 -0.00870
Fe5 0.00009 -0.00204 0.00782
Fe6 -0.00010 -0.00299 -0.00756
Fe7 0.00001 -0.00203 0.00302
Fe8 -0.00067 -0.00178 -0.00049
Fe9 0.00006 0.00897 0.00063
Fe10 -0.00005 -0.00088 0.00271
Fe11 -0.00445 0.07214 0.02607
Fe12 0.00014 -0.00488 0.00087
Cu1 0.00014 -0.00542 0.00283
Cu2 0.00008 0.00288 0.00211
Cu3 -0.00031 -0.00599 -0.00265
Cu4 -0.00018 0.00273 -0.00235
Cu5 -0.00014 -0.00032 -0.00001
Cu6 0.00001 0.00138 -0.00311
Cu7 0.00022 0.00420 0.00149
Cu8 -0.00005 0.00238 -0.00538
Cu9 0.00003 -0.00054 -0.00003
Cu10 -0.00007 0.00357 -0.00119
Cu11 -0.00007 -0.00211 0.00240
Cu12 -0.00015 -0.00216 -0.00371

O9 moved by 0.00146 -0.01493 0.00001
O1 0.00087 0.01118 0.00936
O2 0.00009 0.00120 -0.00183
O3 -0.00017 -0.00345 -0.00416
O4 0.00016 -0.00548 0.00934
O5 0.00011 0.00200 0.00130
O6 0.00008 -0.00606 -0.00797
O7 0.00043 -0.00284 -0.00328
O8 -0.00013 -0.00453 0.00115
O9 -0.00970 0.17361 0.01755
O10 -0.00007 0.00156 -0.00439
O11 0.00018 -0.00317 -0.00592
O12 0.00138 -0.03368 0.00457
O13 0.00006 0.00198 0.00215
O14 0.00077 -0.01529 -0.00200
O15 0.00001 -0.00401 0.00367
O16 0.00005 0.01195 0.00495
O17 0.00072 0.01012 0.02007
O18 -0.00002 0.00003 0.00097
O19 -0.00015 -0.00748 0.00185
O20 0.00063 -0.00445 -0.01886
O21 0.00006 0.00169 0.00212
O22 0.00050 -0.00385 0.00463
O23 0.00008 -0.00367 0.00737
O24 -0.00016 -0.00078 0.00178
Na1 0.00080 -0.01342 -0.00094
Na2 0.00006 0.00039 -0.00183
Na3 -0.00021 0.00170 0.00071
Na4 0.00008 -0.00428 0.00318
Na5 -0.00011 0.00090 -0.00074
Na6 -0.00002 -0.00192 0.00031
Na7 0.00010 0.00161 -0.00111
Na8 -0.00001 -0.00107 0.00071
Na9 -0.00012 0.00067 -0.00082
Na10 0.00015 -0.00061 -0.00250
Na11 0.00010 0.00660 -0.00941
Na12 0.00009 0.00199 0.00237
Fe1 0.00100 -0.05597 0.01434
Fe2 0.00008 0.00011 0.00589
Fe3 -0.00006 -0.00023 -0.00696
Fe4 -0.00012 0.01102 0.00365
Fe5 0.00009 -0.00140 -0.00001
Fe6 -0.00011 0.00216 0.00865
Fe7 0.00002 -0.00285 -0.00314
Fe8 -0.00074 0.00504 -0.00728
Fe9 -0.00008 -0.01008 -0.00914
Fe10 -0.00005 0.00069 0.00128
Fe11 0.00371 -0.07174 -0.03253
Fe12 0.00009 0.00092 -0.00535
Cu1 0.00014 -0.00406 0.00344
Cu2 0.00007 0.00215 0.00197
Cu3 -0.00028 -0.00207 0.00023
Cu4 -0.00018 0.00249 -0.00261
Cu5 -0.00013 0.00192 0.00099
Cu6 0.00002 0.00011 -0.00350
Cu7 0.00022 0.00382 0.00184
Cu8 -0.00006 0.00663 -0.00247
Cu9 0.00003 -0.00039 -0.00002
Cu10 -0.00007 0.00456 -0.00153
Cu11 -0.00006 -0.00265 0.00160
Cu12 -0.00015 0.00055 -0.00381

O9 moved by -0.00005 -0.00380 0.01451
O1 0.00017 -0.01090 0.03262
O2 0.00009 0.00180 0.00014
O3 -0.00017 -0.00107 -0.00177
O4 0.00008 -0.01426 0.01007
O5 0.00009 -0.00013 0.00799
O6 0.00007 0.00798 0.00219
O7 0.00046 0.00370 0.00002
O8 -0.00014 -0.00849 0.00601
O9 -0.00145 0.02948 -0.17512
O10 -0.00008 0.00381 0.00067
O11 0.00018 0.00235 -0.00092
O12 -0.00013 -0.01511 -0.02347
O13 0.00004 -0.00043 0.00730
O14 0.00065 -0.00322 -0.00422
O15 -0.00005 0.00068 0.00188
O16 0.00004 0.01264 0.01160
O17 0.00012 -0.00423 0.03339
O18 -0.00002 -0.00037 0.00103
O19 -0.00014 -0.00658 0.00212
O20 -0.00013 0.02765 0.02922
O21 0.00006 0.00047 0.00639
O22 0.00037 -0.00414 0.00137
O23 0.00007 -0.00196 0.00670
O24 -0.00016 -0.00199 0.00609
Na1 0.00043 -0.00183 0.01416
Na2 0.00005 0.00206 0.00030
Na3 -0.00021 -0.00030 0.00006
Na4 0.00008 -0.00581 -0.00427
Na5 -0.00011 0.00317 -0.00098
Na6 -0.00002 -0.00230 -0.00165
Na7 0.00010 0.00258 -0.00180
Na8 -0.00001 -0.00036 -0.00020
Na9 -0.00012 -0.00067 -0.00054
Na10 0.00017 0.00197 -0.00224
Na11 -0.00011 0.00697 0.00246
Na12 0.00008 -0.00119 0.00330
Fe1 -0.00021 -0.01455 0.03795
Fe2 0.00008 -0.00223 0.00097
Fe3 -0.00006 0.00970 -0.01872
Fe4 -0.00010 -0.00063 0.00263
Fe5 0.00010 0.00123 -0.00754
Fe6 -0.00009 -0.00573 -0.00129
Fe7 0.00003 -0.00098 -0.01029
Fe8 -0.00053 0.00301 -0.00306
Fe9 -0.00004 -0.00409 -0.02309
Fe10 -0.00005 -0.00027 -0.00023
Fe11 0.00102 -0.00409 0.06889
Fe12 0.00009 -0.00016 -0.00422
Cu1 0.00014 -0.00537 0.00279
Cu2 0.00007 0.00137 0.00200
Cu3 -0.00029 -0.00421 -0.00155
Cu4 -0.00018 0.00240 -0.00203
Cu5 -0.00014 -0.00041 0.00044
Cu6 0.00002 -0.00159 -0.00397
Cu7 0.00022 0.00423 0.00123
Cu8 -0.00002 -0.00053 -0.00791
Cu9 0.00003 -0.00033 0.00039
Cu10 -0.00007 0.00412 -0.00132
Cu11 -0.00007 -0.00215 0.00206
Cu12 -0.00015 -0.00088 -0.00420

O9 moved by 0.00005 0.00380 -0.01451
O1 -0.00003 0.01086 -0.03008
O2 0.00009 -0.00031 -0.00382
O3 -0.00017 -0.00395 -0.00490
O4 0.00012 0.01286 -0.00759
O5 0.00009 0.00219 -0.01219
O6 0.00011 -0.00889 0.00029
O7 0.00047 -0.00035 0.00282
O8 -0.00014 0.00114 -0.00978
O9 0.00152 -0.03260 0.18330
O10 -0.00007 -0.00426 -0.00467
O11 0.00018 -0.00385 -0.00334
O12 -0.00009 0.01763 0.02818
O13 0.00004 0.00322 -0.00858
O14 0.00073 0.00193 0.00502
O15 0.00007 0.00109 0.00388
O16 0.00002 0.00522 -0.00571
O17 -0.00022 0.00494 -0.02608
O18 -0.00002 0.00156 -0.00223
O19 -0.00014 -0.00535 0.00007
O20 0.00011 -0.02657 -0.02070
O21 0.00006 0.00235 -0.00645
O22 0.00046 0.00281 0.00011
O23 0.00013 0.00002 0.00569
O24 -0.00016 0.00086 -0.00656
Na1 -0.00040 0.00159 -0.01563
Na2 0.00006 -0.00923 -0.00243
Na3 -0.00021 0.00059 -0.00025
Na4 0.00006 0.00478 0.00639
Na5 -0.00011 -0.00445 0.00075
Na6 -0.00002 0.00084 0.00350
Na7 0.00010 0.00005 0.00026
Na8 -0.00001 -0.00106 0.00323
Na9 -0.00011 -0.00041 -0.00018
Na10 0.00015 -0.00405 0.00145
Na11 -0.00011 -0.00514 -0.00502
Na12 0.00008 -0.00237 -0.00484
Fe1 0.00004 0.01890 -0.04603
Fe2 0.00007 0.00281 0.00644
Fe3 -0.00010 -0.00775 0.01844
Fe4 -0.00014 0.00320 -0.00776
Fe5 0.00008 -0.00469 0.01539
Fe6 -0.00012 0.00492 0.00232
Fe7 0.00000 -0.00393 0.01016
Fe8 -0.00088 0.00022 -0.00464
Fe9 0.00002 0.00288 0.01446
Fe10 -0.00005 0.00009 0.00423
Fe11 -0.00110 0.00634 -0.07537
Fe12 0.00015 -0.00381 -0.00022
Cu1 0.00014 -0.00411 0.00348
Cu2 0.00008 0.00367 0.00207
Cu3 -0.00030 -0.00387 -0.00088
Cu4 -0.00018 0.00282 -0.00293
Cu5 -0.00012 0.00202 0.00054
Cu6 0.00002 0.00305 -0.00265
Cu7 0.00022 0.00380 0.00209
Cu8 -0.00009 0.00950 0.00002
Cu9 0.00003 -0.00059 -0.00044
Cu10 -0.00007 0.00400 -0.00141
Cu11 -0.00006 -0.00261 0.00194
Cu12 -0.00014 -0.00073 -0.00331

O10 moved by 0.01500 0.00000 0.00000
O1 -0.00004 -0.00012 0.00155
O2 0.00700 0.00085 -0.00208
O3 0.00584 -0.00243 -0.00321
O4 0.00011 -0.00081 0.00127
O5 0.00141 0.00103 -0.00204
O6 0.00771 -0.00040 0.00118
O7 0.00165 0.00175 0.00138
O8 -0.00007 -0.00372 -0.00184
O9 0.00005 0.00133 0.00298
O10 -0.11317 0.00124 -0.00011
O11 0.01863 -0.00097 -0.00196
O12 -0.00011 0.00128 0.00213
O13 0.00004 0.00140 -0.00064
O14 0.00075 -0.00067 0.00038
O15 0.00000 0.00091 0.00287
O16 0.00004 0.00890 0.00294
O17 -0.00006 0.00042 0.00344
O18 0.00018 0.00061 -0.00062
O19 0.00016 -0.00598 0.00108
O20 -0.00001 0.00033 0.00413
O21 0.00007 0.00141 0.00000
O22 0.00042 -0.00065 0.00073
O23 0.00012 -0.00097 0.00619
O24 -0.00016 -0.00058 -0.00022
Na1 0.00012 0.00000 -0.00064
Na2 0.00006 -0.00355 -0.00104
Na3 -0.00021 0.00013 -0.00009
Na4 0.02100 0.00021 0.00183
Na5 -0.00011 -0.00061 -0.00012
Na6 0.00073 -0.00088 0.00098
Na7 0.00009 0.00133 -0.00077
Na8 0.00001 -0.00073 0.00151
Na9 -0.00012 -0.00055 -0.00037
Na10 0.00016 -0.00106 -0.00039
Na11 -0.00011 0.00105 -0.00139
Na12 0.00008 -0.00177 -0.00077
Fe1 -0.00008 0.00005 -0.00218
Fe2 0.03804 -0.00170 0.00101
Fe3 -0.00007 0.00108 -0.00022
Fe4 0.00032 0.00127 -0.00250
Fe5 0.00012 -0.00170 0.00387
Fe6 0.01056 -0.00056 0.00053
Fe7 0.00001 -0.00244 -0.00008
Fe8 -0.00069 0.00161 -0.00386
Fe9 -0.00001 -0.00056 -0.00429
Fe10 -0.00043 -0.00008 0.00203
Fe11 -0.00005 0.00029 -0.00373
Fe12 0.00011 -0.00199 -0.00220
Cu1 0.00027 -0.00473 0.00314
Cu2 0.00005 0.00252 0.00204
Cu3 -0.00065 -0.00402 -0.00124
Cu4 -0.00019 0.00261 -0.00248
Cu5 0.00058 0.00080 0.00049
Cu6 0.00001 0.00074 -0.00331
Cu7 0.00025 0.00401 0.00166
Cu8 -0.00006 0.00450 -0.00393
Cu9 0.00001 -0.00047 -0.00003
Cu10 -0.00003 0.00407 -0.00136
Cu11 -0.00007 -0.00237 0.00200
Cu12 -0.00014 -0.00081 -0.00375

O10 moved by -0.01500 0.00000 0.00000
O1 0.00018 -0.00011 0.00157
O2 -0.00683 0.00079 -0.00196
O3 -0.00618 -0.00252 -0.00328
O4 0.00009 -0.00080 0.00127
O5 -0.00123 0.00104 -0.00204
O6 -0.00754 -0.00050 0.00134
O7 -0.00072 0.00180 0.00135
O8 -0.00021 -0.00371 -0.00185
O9 0.00005 0.00133 0.00299
O10 0.11302 0.00102 -0.00076
O11 -0.01826 -0.00119 -0.00200
O12 -0.00011 0.00129 0.00214
O13 0.00003 0.00140 -0.00065
O14 0.00063 -0.00068 0.00037
O15 0.00001 0.00090 0.00286
O16 0.00002 0.00891 0.00294
O17 -0.00005 0.00042 0.00344
O18 -0.00022 0.00061 -0.00062
O19 -0.00045 -0.00599 0.00108
O20 -0.00001 0.00033 0.00414
O21 0.00006 0.00142 -0.00001
O22 0.00041 -0.00065 0.00074
O23 0.00008 -0.00097 0.00619
O24 -0.00017 -0.00057 -0.00022
Na1 -0.00008 0.00000 -0.00064
Na2 0.00006 -0.00356 -0.00104
Na3 -0.00022 0.00013 -0.00009
Na4 -0.02087 -0.00015 0.00140
Na5 -0.00011 -0.00061 -0.00012
Na6 -0.00077 -0.00080 0.00092
Na7 0.00011 0.00133 -0.00077
Na8 -0.00003 -0.00073 0.00152
Na9 -0.00011 -0.00055 -0.00037
Na10 0.00016 -0.00105 -0.00039
Na11 -0.00011 0.00105 -0.00139
Na12 0.00008 -0.00177 -0.00078
Fe1 -0.00010 0.00005 -0.00220
Fe2 -0.03786 -0.00087 0.00197
Fe3 -0.00009 0.00105 -0.00024
Fe4 -0.00056 0.00129 -0.00248
Fe5 0.00006 -0.00172 0.00388
Fe6 -0.01077 -0.00043 0.00041
Fe7 0.00002 -0.00245 -0.00007
Fe8 -0.00071 0.00161 -0.00384
Fe9 -0.00001 -0.00056 -0.00429
Fe10 0.00033 -0.00007 0.00205
Fe11 -0.00005 0.00030 -0.00374
Fe12 0.00012 -0.00199 -0.00220
Cu1 0.00002 -0.00473 0.00314
Cu2 0.00009 0.00252 0.00204
Cu3 0.00007 -0.00407 -0.00124
Cu4 -0.00018 0.00260 -0.00248
Cu5 -0.00084 0.00080 0.00051
Cu6 0.00002 0.00074 -0.00330
Cu7 0.00020 0.00401 0.00167
Cu8 -0.00006 0.00450 -0.00393
Cu9 0.00005 -0.00047 -0.00003
Cu10 -0.00011 0.00407 -0.00136
Cu11 -0.00006 -0.00237 0.00200
Cu12 -0.00015 -0.00080 -0.00375

O10 moved by -0.00146 0.01493 -0.00001
O1 0.00007 0.00520 0.01118
O2 -0.00056 -0.01114 -0.01563
O3 -0.00073 0.00519 0.01780
O4 0.00010 0.00413 0.00544
O5 -0.00002 0.01898 -0.00232
O6 -0.00060 -0.01203 -0.00433
O7 0.00029 0.00619 -0.00437
O8 -0.00014 0.00253 -0.00353
O9 0.00005 -0.00043 0.00669
O10 0.01085 -0.19894 -0.00329
O11 -0.00145 0.04339 -0.00446
O12 -0.00011 0.00343 0.00673
O13 0.00004 0.00210 -0.00306
O14 0.00067 -0.00210 -0.00152
O15 -0.00002 0.00136 0.00106
O16 0.00004 0.01193 0.00191
O17 -0.00006 0.00012 0.00381
O18 -0.00004 -0.00091 -0.00318
O19 -0.00017 -0.01031 -0.00020
O20 -0.00001 0.00193 0.00618
O21 0.00007 0.00467 -0.00537
O22 0.00036 -0.00126 -0.00076
O23 0.00008 -0.00177 0.00532
O24 -0.00016 0.00287 -0.00361
Na1 0.00001 0.00352 -0.00308
Na2 0.00006 -0.00605 -0.00219
Na3 -0.00020 -0.00059 0.00025
Na4 -0.00189 0.01488 0.00424
Na5 -0.00011 -0.00372 -0.00055
Na6 -0.00012 0.01578 -0.00551
Na7 0.00010 -0.00100 -0.00051
Na8 -0.00001 -0.00046 0.00411
Na9 -0.00011 -0.00048 -0.00007
Na10 0.00017 -0.00049 0.00042
Na11 -0.00011 0.00223 -0.00093
Na12 0.00008 -0.00313 -0.00174
Fe1 -0.00009 -0.00175 -0.01140
Fe2 -0.00366 0.07115 0.03092
Fe3 -0.00009 -0.00994 -0.00707
Fe4 -0.00019 0.00304 0.00139
Fe5 0.00008 -0.00929 0.01231
Fe6 -0.00126 0.05011 -0.01811
Fe7 0.00001 -0.00541 0.00558
Fe8 -0.00053 0.00204 -0.00225
Fe9 -0.00002 -0.00204 -0.00369
Fe10 -0.00003 0.01010 0.00585
Fe11 -0.00005 0.00059 -0.00767
Fe12 0.00011 -0.00056 -0.00017
Cu1 0.00013 -0.00725 0.00291
Cu2 0.00008 0.00307 0.00198
Cu3 -0.00023 -0.00726 -0.00073
Cu4 -0.00018 0.00348 -0.00219
Cu5 -0.00023 -0.00487 -0.00286
Cu6 0.00002 -0.00071 -0.00357
Cu7 0.00022 0.00441 0.00145
Cu8 -0.00005 0.00355 -0.00457
Cu9 0.00003 -0.00031 0.00027
Cu10 -0.00007 0.00490 -0.00182
Cu11 -0.00006 -0.00238 0.00213
Cu12 -0.00015 -0.00043 -0.00380

O10 moved by 0.00146 -0.01493 0.00001
O1 0.00007 -0.00535 -0.00798
O2 0.00073 0.01257 0.01213
O3 0.00039 -0.01016 -0.02468
O4 0.00010 -0.00570 -0.00288
O5 0.00019 -0.01679 -0.00181
O6 0.00078 0.01128 0.00670
O7 0.00065 -0.00289 0.00722
O8 -0.00014 -0.00991 -0.00019
O9 0.00005 0.00309 -0.00068
O10 -0.01149 0.20018 -0.00193
O11 0.00194 -0.04579 0.00026
O12 -0.00011 -0.00083 -0.00241
O13 0.00004 0.00069 0.00177
O14 0.00072 0.00074 0.00231
O15 0.00004 0.00042 0.00471
O16 0.00002 0.00589 0.00397
O17 -0.00006 0.00072 0.00308
O18 0.00000 0.00211 0.00204
O19 -0.00012 -0.00159 0.00244
O20 -0.00001 -0.00125 0.00212
O21 0.00005 -0.00185 0.00531
O22 0.00047 -0.00006 0.00228
O23 0.00011 -0.00016 0.00710
O24 -0.00016 -0.00401 0.00315
Na1 0.00003 -0.00352 0.00176
Na2 0.00005 -0.00108 0.00010
Na3 -0.00022 0.00088 -0.00044
Na4 0.00181 -0.01547 -0.00142
Na5 -0.00011 0.00247 0.00032
Na6 0.00011 -0.01585 0.00613
Na7 0.00010 0.00364 -0.00103
Na8 -0.00001 -0.00095 -0.00108
Na9 -0.00012 -0.00061 -0.00068
Na10 0.00015 -0.00160 -0.00122
Na11 -0.00011 -0.00012 -0.00187
Na12 0.00008 -0.00042 0.00018
Fe1 -0.00009 0.00181 0.00695
Fe2 0.00445 -0.07077 -0.02483
Fe3 -0.00007 0.01195 0.00660
Fe4 -0.00006 -0.00047 -0.00649
Fe5 0.00010 0.00583 -0.00448
Fe6 0.00100 -0.05354 0.02223
Fe7 0.00002 0.00053 -0.00570
Fe8 -0.00088 0.00120 -0.00550
Fe9 0.00000 0.00091 -0.00491
Fe10 -0.00007 -0.01033 -0.00198
Fe11 -0.00004 -0.00001 0.00015
Fe12 0.00013 -0.00342 -0.00432
Cu1 0.00016 -0.00227 0.00336
Cu2 0.00007 0.00197 0.00210
Cu3 -0.00036 -0.00076 -0.00171
Cu4 -0.00019 0.00174 -0.00276
Cu5 -0.00003 0.00651 0.00388
Cu6 0.00001 0.00218 -0.00304
Cu7 0.00022 0.00361 0.00187
Cu8 -0.00006 0.00544 -0.00330
Cu9 0.00003 -0.00062 -0.00033
Cu10 -0.00007 0.00321 -0.00091
Cu11 -0.00006 -0.00236 0.00187
Cu12 -0.00014 -0.00119 -0.00372

O10 moved by -0.00005 -0.00380 0.01451
O1 0.00007 0.00725 0.00157
O2 -0.00001 0.00001 0.02890
O3 -0.00016 0.02712 0.01760
O4 0.00010 0.00043 -0.00121
O5 0.00008 -0.00305 -0.00767
O6 -0.00005 -0.01380 0.02852
O7 0.00054 -0.01422 0.00580
O8 -0.00014 -0.00444 -0.00332
O9 0.00005 0.00413 0.00534
O10 0.00059 0.05182 -0.18250
O11 0.00008 -0.02172 -0.02964
O12 -0.00011 0.00300 0.00301
O13 0.00003 -0.00003 0.00120
O14 0.00081 -0.00266 0.00744
O15 0.00028 -0.00367 0.00794
O16 0.00003 0.00774 0.00402
O17 -0.00006 0.00078 0.00546
O18 -0.00002 -0.00028 0.00700
O19 -0.00016 -0.00035 0.00912
O20 -0.00001 0.00123 0.00569
O21 0.00006 -0.00319 0.00084
O22 0.00058 -0.00223 0.00632
O23 0.00014 -0.00079 0.00972
O24 -0.00016 -0.00206 0.00048
Na1 0.00003 -0.00411 -0.00558
Na2 0.00006 -0.00425 -0.00101
Na3 -0.00022 0.00296 0.00007
Na4 0.00014 0.00097 0.01961
Na5 -0.00011 -0.00043 0.00018
Na6 0.00001 -0.01237 0.01810
Na7 0.00010 0.00171 -0.00084
Na8 -0.00001 0.00228 -0.00085
Na9 -0.00012 0.00046 -0.00125
Na10 0.00015 -0.00034 -0.00194
Na11 -0.00010 0.00034 -0.00402
Na12 0.00008 -0.00249 -0.00107
Fe1 -0.00010 -0.00378 -0.00294
Fe2 -0.00038 -0.01141 0.06309
Fe3 -0.00008 -0.00038 0.00690
Fe4 -0.00018 0.01205 -0.01440
Fe5 0.00009 0.00166 0.00503
Fe6 -0.00013 -0.01067 0.04530
Fe7 0.00002 -0.00019 -0.00277
Fe8 -0.00127 0.00259 -0.00940
Fe9 -0.00001 -0.00010 -0.00677
Fe10 -0.00003 -0.00627 -0.01626
Fe11 -0.00005 -0.00103 -0.00669
Fe12 0.00011 -0.00136 -0.01045
Cu1 0.00012 -0.01130 0.00231
Cu2 0.00007 0.00248 0.00208
Cu3 -0.00027 0.00037 0.00167
Cu4 -0.00018 0.00239 -0.00282
Cu5 -0.00010 0.00377 0.00311
Cu6 0.00002 0.00091 -0.00305
Cu7 0.00022 0.00399 0.00189
Cu8 -0.00005 0.00382 -0.00385
Cu9 0.00003 -0.00008 -0.00026
Cu10 -0.00007 0.00043 -0.00217
Cu11 -0.00006 -0.00232 0.00198
Cu12 -0.00014 -0.00155 -0.00472

O10 moved by 0.00005 0.00380 -0.01451
O1 0.00007 -0.00739 0.00154
O2 0.00020 0.00155 -0.03297
O3 -0.00017 -0.03245 -0.02435
O4 0.00010 -0.00203 0.00373
O5 0.00009 0.00500 0.00357
O6 0.00022 0.01276 -0.02550
O7 0.00039 0.01735 -0.00297
O8 -0.00014 -0.00299 -0.00037
O9 0.00005 -0.00141 0.00066
O10 -0.00076 -0.04828 0.17660
O11 0.00028 0.02037 0.02495
O12 -0.00011 -0.00040 0.00128
O13 0.00004 0.00283 -0.00247
O14 0.00057 0.00128 -0.00658
O15 -0.00026 0.00539 -0.00213
O16 0.00003 0.01007 0.00188
O17 -0.00005 0.00007 0.00144
O18 -0.00002 0.00150 -0.00819
O19 -0.00013 -0.01161 -0.00693
O20 -0.00001 -0.00055 0.00260
O21 0.00007 0.00603 -0.00085
O22 0.00025 0.00091 -0.00479
O23 0.00006 -0.00117 0.00270
O24 -0.00016 0.00089 -0.00091
Na1 0.00001 0.00403 0.00422
Na2 0.00006 -0.00287 -0.00109
Na3 -0.00021 -0.00265 -0.00024
Na4 0.00000 -0.00173 -0.01729
Na5 -0.00011 -0.00080 -0.00041
Na6 -0.00005 0.01232 -0.01721
Na7 0.00010 0.00095 -0.00070
Na8 -0.00001 -0.00373 0.00387
Na9 -0.00011 -0.00154 0.00050
Na10 0.00017 -0.00177 0.00114
Na11 -0.00012 0.00175 0.00120
Na12 0.00008 -0.00106 -0.00048
Fe1 -0.00009 0.00382 -0.00144
Fe2 0.00056 0.01059 -0.05643
Fe3 -0.00008 0.00250 -0.00727
Fe4 -0.00007 -0.00930 0.00921
Fe5 0.00009 -0.00507 0.00269
Fe6 -0.00006 0.00581 -0.04057
Fe7 0.00001 -0.00469 0.00261
Fe8 -0.00014 0.00065 0.00163
Fe9 -0.00001 -0.00103 -0.00184
Fe10 -0.00007 0.00618 0.02024
Fe11 -0.00004 0.00159 -0.00081
Fe12 0.00012 -0.00259 0.00598
Cu1 0.00017 0.00182 0.00395
Cu2 0.00008 0.00255 0.00201
Cu3 -0.00032 -0.00838 -0.00403
Cu4 -0.00018 0.00283 -0.00213
Cu5 -0.00016 -0.00217 -0.00215
Cu6 0.00002 0.00057 -0.00356
Cu7 0.00022 0.00402 0.00143
Cu8 -0.00006 0.00517 -0.00401
Cu9 0.00003 -0.00085 0.00020
Cu10 -0.00007 0.00770 -0.00055
Cu11 -0.00006 -0.00243 0.00202
Cu12 -0.00015 -0.00005 -0.00279

O11 moved by 0.01500 0.00000 0.00000
O1 0.00007 -0.00007 0.00158
O2 0.00102 0.00068 -0.00172
O3 0.00694 -0.00239 -0.00351
O4 0.00010 -0.00079 0.00126
O5 0.00016 0.00104 -0.00207
O6 0.00581 -0.00040 0.00123
O7 0.00815 0.00162 0.00149
O8 -0.00016 -0.00370 -0.00186
O9 0.00005 0.00135 0.00301
O10 0.01837 0.00027 -0.00220
O11 -0.10799 -0.00362 -0.00470
O12 -0.00011 0.00129 0.00215
O13 0.00004 0.00139 -0.00064
O14 0.00054 -0.00069 0.00041
O15 0.00007 0.00088 0.00290
O16 0.00001 0.00889 0.00294
O17 -0.00006 0.00042 0.00345
O18 0.00009 0.00061 -0.00057
O19 0.00001 -0.00593 0.00112
O20 -0.00003 0.00035 0.00415
O21 0.00007 0.00140 -0.00002
O22 0.00043 -0.00066 0.00077
O23 0.00012 -0.00098 0.00622
O24 -0.00015 -0.00058 -0.00022
Na1 0.00000 -0.00002 -0.00068
Na2 0.00005 -0.00356 -0.00104
Na3 -0.00012 0.00015 -0.00010
Na4 0.00014 -0.00056 0.00105
Na5 -0.00007 -0.00062 -0.00012
Na6 -0.00001 -0.00073 0.00093
Na7 0.00002 0.00133 -0.00077
Na8 0.00000 -0.00071 0.00151
Na9 -0.00011 -0.00054 -0.00038
Na10 0.00016 -0.00105 -0.00040
Na11 -0.00011 0.00105 -0.00141
Na12 0.00008 -0.00177 -0.00078
Fe1 -0.00009 0.00003 -0.00221
Fe2 0.00770 -0.00001 0.00404
Fe3 -0.00007 0.00103 -0.00021
Fe4 0.00000 0.00132 -0.00258
Fe5 0.00009 -0.00171 0.00390
Fe6 0.05631 0.00096 0.00254
Fe7 0.00002 -0.00243 -0.00008
Fe8 -0.00071 0.00162 -0.00389
Fe9 -0.00001 -0.00056 -0.00430
Fe10 0.00009 -0.00014 0.00192
Fe11 -0.00005 0.00029 -0.00376
Fe12 0.00010 -0.00199 -0.00225
Cu1 0.00100 -0.00477 0.00316
Cu2 -0.00048 0.00253 0.00206
Cu3 -0.00114 -0.00388 -0.00131
Cu4 0.00157 0.00268 -0.00244
Cu5 0.00297 0.00188 0.00103
Cu6 0.00019 0.00073 -0.00331
Cu7 -0.00041 0.00400 0.00161
Cu8 -0.00006 0.00449 -0.00392
Cu9 -0.00010 -0.00046 -0.00004
Cu10 -0.00013 0.00406 -0.00136
Cu11 -0.00005 -0.00237 0.00199
Cu12 -0.00017 -0.00081 -0.00376

O11 moved by -0.01500 0.00000 0.00000
O1 0.00007 -0.00006 0.00158
O2 -0.00084 0.00072 -0.00181
O3 -0.00728 -0.00249 -0.00335
O4 0.00010 -0.00079 0.00127
O5 0.00002 0.00104 -0.00206
O6 -0.00563 -0.00056 0.00108
O7 -0.00720 0.00148 0.00173
O8 -0.00012 -0.00370 -0.00186
O9 0.00005 0.00135 0.00301
O10 -0.01852 0.00005 -0.00216
O11 0.10840 -0.00243 -0.00543
O12 -0.00011 0.00130 0.00215
O13 0.00004 0.00140 -0.00064
O14 0.00084 -0.00066 0.00044
O15 -0.00006 0.00086 0.00293
O16 0.00005 0.00892 0.00295
O17 -0.00005 0.00043 0.00346
O18 -0.00013 0.00060 -0.00058
O19 -0.00030 -0.00598 0.00111
O20 0.00000 0.00034 0.00415
O21 0.00005 0.00141 -0.00002
O22 0.00041 -0.00067 0.00079
O23 0.00008 -0.00098 0.00622
O24 -0.00017 -0.00057 -0.00023
Na1 0.00004 -0.00004 -0.00068
Na2 0.00006 -0.00357 -0.00105
Na3 -0.00030 0.00017 -0.00008
Na4 -0.00001 -0.00057 0.00104
Na5 -0.00015 -0.00062 -0.00012
Na6 -0.00004 -0.00075 0.00092
Na7 0.00018 0.00132 -0.00077
Na8 -0.00002 -0.00072 0.00151
Na9 -0.00012 -0.00053 -0.00038
Na10 0.00016 -0.00105 -0.00041
Na11 -0.00011 0.00104 -0.00141
Na12 0.00008 -0.00178 -0.00078
Fe1 -0.00009 0.00002 -0.00221
Fe2 -0.00754 0.00031 0.00379
Fe3 -0.00009 0.00102 -0.00021
Fe4 -0.00025 0.00129 -0.00263
Fe5 0.00008 -0.00172 0.00390
Fe6 -0.05655 0.00178 0.00378
Fe7 0.00002 -0.00244 -0.00007
Fe8 -0.00070 0.00162 -0.00391
Fe9 -0.00001 -0.00057 -0.00431
Fe10 -0.00019 -0.00009 0.00197
Fe11 -0.00005 0.00028 -0.00376
Fe12 0.00013 -0.00197 -0.00226
Cu1 -0.00071 -0.00474 0.00312
Cu2 0.00063 0.00251 0.00203
Cu3 0.00055 -0.00409 -0.00113
Cu4 -0.00194 0.00260 -0.00249
Cu5 -0.00321 0.00044 0.00035
Cu6 -0.00016 0.00074 -0.00331
Cu7 0.00085 0.00401 0.00168
Cu8 -0.00005 0.00449 -0.00394
Cu9 0.00016 -0.00047 -0.00002
Cu10 -0.00001 0.00406 -0.00137
Cu11 -0.00008 -0.00237 0.00200
Cu12 -0.00012 -0.00080 -0.00376

O11 moved by -0.00146 0.01493 -0.00001
O1 0.00007 0.00476 0.00456
O2 0.00000 0.00483 -0.01750
O3 -0.00081 -0.01956 -0.02090
O4 0.00010 0.00198 0.00279
O5 0.00009 0.00746 -0.00220
O6 -0.00046 0.00578 0.03372
O7 -0.00024 -0.01424 -0.00714
O8 -0.00014 -0.00044 -0.00276
O9 0.00005 0.00376 0.00681
O10 -0.00183 0.04484 -0.01202
O11 0.01065 -0.25202 -0.04444
O12 -0.00011 0.00348 0.00472
O13 0.00004 0.00322 -0.00159
O14 0.00077 -0.00433 0.00418
O15 0.00015 -0.00293 0.00401
O16 0.00004 0.01218 0.00327
O17 -0.00005 0.00174 0.00487
O18 -0.00004 0.00006 -0.00477
O19 -0.00015 -0.01236 -0.00453
O20 -0.00002 0.00280 0.00681
O21 0.00006 0.00491 -0.00191
O22 0.00042 -0.00142 0.00125
O23 0.00012 -0.00482 0.00579
O24 -0.00016 0.00224 -0.00177
Na1 0.00003 -0.00291 -0.00454
Na2 0.00006 -0.00498 -0.00211
Na3 -0.00021 0.00173 0.00142
Na4 0.00007 -0.00718 -0.00237
Na5 -0.00011 -0.00245 0.00017
Na6 -0.00002 -0.00603 0.00330
Na7 0.00011 -0.00029 -0.00063
Na8 -0.00001 -0.00256 0.00312
Na9 -0.00012 0.00102 -0.00046
Na10 0.00016 -0.00182 -0.00034
Na11 -0.00011 0.00035 -0.00306
Na12 0.00008 -0.00296 -0.00148
Fe1 -0.00009 -0.00297 -0.00655
Fe2 -0.00082 0.05903 -0.00840
Fe3 -0.00009 -0.00385 -0.00133
Fe4 -0.00025 0.01550 -0.00878
Fe5 0.00008 -0.00601 0.00675
Fe6 -0.00641 0.05414 0.01284
Fe7 0.00001 -0.00549 0.00276
Fe8 -0.00082 0.00319 -0.00523
Fe9 -0.00002 -0.00284 -0.00509
Fe10 -0.00007 0.00455 0.01527
Fe11 -0.00005 -0.00142 -0.00788
Fe12 0.00011 0.00104 0.00039
Cu1 0.00007 0.00242 0.00711
Cu2 0.00014 0.00309 0.00093
Cu3 -0.00002 0.00160 0.00103
Cu4 -0.00037 0.00868 0.00029
Cu5 0.00022 0.09223 0.05184
Cu6 0.00000 -0.00058 -0.00423
Cu7 0.00031 0.00372 -0.00031
Cu8 -0.00005 0.00371 -0.00473
Cu9 0.00005 -0.00041 0.00083
Cu10 -0.00007 0.00794 -0.00061
Cu11 -0.00007 -0.00240 0.00220
Cu12 -0.00014 0.00114 -0.00352

O11 moved by 0.00146 -0.01493 0.00001
O1 0.00007 -0.00492 -0.00139
O2 0.00018 -0.00326 0.01373
O3 0.00046 0.01441 0.01425
O4 0.00010 -0.00353 -0.00024
O5 0.00009 -0.00536 -0.00190
O6 0.00064 -0.00672 -0.03098
O7 0.00120 0.01775 0.00997
O8 -0.00014 -0.00696 -0.00093
O9 0.00005 -0.00109 -0.00083
O10 0.00156 -0.04433 0.00793
O11 -0.00933 0.25387 0.04778
O12 -0.00011 -0.00088 -0.00043
O13 0.00003 -0.00043 0.00030
O14 0.00061 0.00296 -0.00341
O15 -0.00014 0.00472 0.00173
O16 0.00002 0.00564 0.00261
O17 -0.00006 -0.00091 0.00201
O18 0.00000 0.00115 0.00357
O19 -0.00013 0.00043 0.00671
O20 -0.00001 -0.00214 0.00147
O21 0.00006 -0.00208 0.00188
O22 0.00041 0.00011 0.00024
O23 0.00007 0.00289 0.00660
O24 -0.00016 -0.00340 0.00132
Na1 0.00001 0.00291 0.00323
Na2 0.00005 -0.00216 0.00003
Na3 -0.00021 -0.00146 -0.00161
Na4 0.00007 0.00606 0.00440
Na5 -0.00010 0.00123 -0.00042
Na6 -0.00002 0.00451 -0.00146
Na7 0.00009 0.00296 -0.00091
Na8 -0.00001 0.00112 -0.00009
Na9 -0.00011 -0.00211 -0.00027
Na10 0.00016 -0.00028 -0.00045
Na11 -0.00011 0.00175 0.00027
Na12 0.00008 -0.00060 -0.00006
Fe1 -0.00009 0.00303 0.00215
Fe2 0.00105 -0.05537 0.01210
Fe3 -0.00008 0.00590 0.00087
Fe4 0.00001 -0.01286 0.00378
Fe5 0.00009 0.00256 0.00102
Fe6 0.00551 -0.05483 -0.01065
Fe7 0.00002 0.00061 -0.00290
Fe8 -0.00059 0.00004 -0.00248
Fe9 0.00000 0.00172 -0.00351
Fe10 -0.00003 -0.00470 -0.01126
Fe11 -0.00004 0.00201 0.00040
Fe12 0.00012 -0.00501 -0.00482
Cu1 0.00022 -0.01189 -0.00082
Cu2 0.00001 0.00188 0.00321
Cu3 -0.00058 -0.00971 -0.00356
Cu4 0.00001 -0.00362 -0.00530
Cu5 -0.00071 -0.09797 -0.05598
Cu6 0.00004 0.00205 -0.00237
Cu7 0.00013 0.00427 0.00359
Cu8 -0.00007 0.00529 -0.00314
Cu9 0.00001 -0.00052 -0.00090
Cu10 -0.00007 0.00020 -0.00210
Cu11 -0.00006 -0.00235 0.00179
Cu12 -0.00015 -0.00276 -0.00398

O11 moved by -0.00005 -0.00380 0.01451
O1 0.00007 0.00225 -0.00032
O2 0.00010 -0.00658 0.00862
O3 -0.00030 0.00021 0.02578
O4 0.00010 0.00002 -0.00001
O5 0.00009 -0.00067 -0.00362
O6 0.00003 0.02112 0.02317
O7 0.00037 -0.01121 0.02670
O8 -0.00014 -0.00384 -0.00220
O9 0.00005 0.00439 0.00420
O10 -0.00013 -0.01391 -0.02714
O11 0.00110 0.01518 -0.18685
O12 -0.00011 0.00234 0.00199
O13 0.00004 0.00055 0.00055
O14 0.00078 -0.00052 0.00682
O15 0.00021 -0.00382 0.00895
O16 0.00003 0.00851 0.00356
O17 -0.00006 0.00118 0.00491
O18 -0.00001 -0.00058 0.00549
O19 -0.00015 -0.00307 0.00751
O20 -0.00001 0.00117 0.00496
O21 0.00006 -0.00092 0.00033
O22 0.00057 -0.00200 0.00597
O23 0.00014 -0.00151 0.00941
O24 -0.00016 -0.00164 0.00040
Na1 0.00003 -0.00409 -0.00220
Na2 0.00005 -0.00423 -0.00077
Na3 -0.00021 0.00398 -0.00020
Na4 0.00006 -0.00227 0.00563
Na5 -0.00011 -0.00042 -0.00029
Na6 -0.00002 0.00225 0.00184
Na7 0.00010 0.00158 -0.00095
Na8 -0.00001 0.00120 0.00031
Na9 -0.00012 0.00079 -0.00123
Na10 0.00015 -0.00064 -0.00170
Na11 -0.00010 -0.00004 -0.00377
Na12 0.00008 -0.00231 -0.00089
Fe1 -0.00009 -0.00222 -0.00097
Fe2 0.00022 -0.04159 0.05564
Fe3 -0.00008 0.00088 0.00255
Fe4 -0.00012 0.00391 -0.01688
Fe5 0.00009 -0.00017 0.00402
Fe6 -0.00077 0.00894 0.06637
Fe7 0.00002 -0.00111 -0.00164
Fe8 -0.00124 0.00229 -0.00948
Fe9 -0.00001 -0.00053 -0.00598
Fe10 -0.00005 0.00166 -0.01275
Fe11 -0.00005 -0.00123 -0.00530
Fe12 0.00011 -0.00087 -0.00920
Cu1 0.00013 -0.01130 0.00502
Cu2 0.00004 0.00309 0.00263
Cu3 -0.00045 0.00123 0.00185
Cu4 -0.00020 0.00285 -0.00354
Cu5 0.00008 0.02465 0.01212
Cu6 0.00001 0.00089 -0.00256
Cu7 0.00023 0.00472 0.00202
Cu8 -0.00005 0.00400 -0.00385
Cu9 0.00003 -0.00027 -0.00070
Cu10 -0.00006 0.00117 -0.00230
Cu11 -0.00007 -0.00249 0.00244
Cu12 -0.00014 -0.00107 -0.00463

O11 moved by 0.00005 0.00380 -0.01451
O1 0.00007 -0.00241 0.00347
O2 0.00008 0.00819 -0.01237
O3 -0.00003 -0.00513 -0.03316
O4 0.00010 -0.00161 0.00255
O5 0.00009 0.00272 -0.00048
O6 0.00015 -0.02166 -0.02055
O7 0.00055 0.01447 -0.02324
O8 -0.00014 -0.00357 -0.00150
O9 0.00005 -0.00172 0.00179
O10 -0.00001 0.01337 0.02357
O11 -0.00069 -0.02396 0.18549
O12 -0.00011 0.00025 0.00230
O13 0.00004 0.00226 -0.00183
O14 0.00060 -0.00080 -0.00602
O15 -0.00020 0.00558 -0.00316
O16 0.00003 0.00931 0.00232
O17 -0.00006 -0.00033 0.00198
O18 -0.00003 0.00182 -0.00672
O19 -0.00013 -0.00889 -0.00538
O20 -0.00001 -0.00050 0.00333
O21 0.00006 0.00376 -0.00035
O22 0.00026 0.00069 -0.00447
O23 0.00006 -0.00045 0.00299
O24 -0.00016 0.00050 -0.00084
Na1 0.00001 0.00408 0.00090
Na2 0.00006 -0.00289 -0.00132
Na3 -0.00021 -0.00367 0.00003
Na4 0.00007 0.00119 -0.00354
Na5 -0.00011 -0.00081 0.00006
Na6 -0.00002 -0.00376 -0.00005
Na7 0.00010 0.00108 -0.00058
Na8 -0.00001 -0.00266 0.00272
Na9 -0.00011 -0.00187 0.00049
Na10 0.00017 -0.00147 0.00091
Na11 -0.00012 0.00213 0.00097
Na12 0.00008 -0.00124 -0.00066
Fe1 -0.00009 0.00229 -0.00344
Fe2 -0.00009 0.04745 -0.05291
Fe3 -0.00008 0.00120 -0.00298
Fe4 -0.00013 -0.00142 0.01177
Fe5 0.00009 -0.00327 0.00374
Fe6 0.00052 -0.00828 -0.06457
Fe7 0.00001 -0.00378 0.00149
Fe8 -0.00017 0.00094 0.00173
Fe9 -0.00001 -0.00060 -0.00262
Fe10 -0.00005 -0.00192 0.01688
Fe11 -0.00004 0.00180 -0.00219
Fe12 0.00013 -0.00310 0.00478
Cu1 0.00016 0.00190 0.00128
Cu2 0.00011 0.00195 0.00145
Cu3 -0.00014 -0.00914 -0.00428
Cu4 -0.00016 0.00237 -0.00139
Cu5 -0.00034 -0.02301 -0.01071
Cu6 0.00002 0.00058 -0.00406
Cu7 0.00022 0.00329 0.00127
Cu8 -0.00006 0.00500 -0.00402
Cu9 0.00003 -0.00066 0.00065
Cu10 -0.00008 0.00700 -0.00040
Cu11 -0.00006 -0.00226 0.00155
Cu12 -0.00015 -0.00053 -0.00287

O12 moved by 0.01500 0.00000 0.00000
O1 0.00605 -0.00009 0.00161
O2 0.00009 0.00075 -0.00184
O3 -0.00017 -0.00251 -0.00334
O4 0.00656 -0.00075 0.00118
O5 0.00040 0.00103 -0.00209
O6 0.00009 -0.00045 0.00122
O7 0.00047 0.00167 0.00141
O8 0.00006 -0.00369 -0.00188
O9 0.01567 0.00101 0.00318
O10 -0.00007 -0.00021 -0.00200
O11 0.00018 -0.00074 -0.00214
O12 -0.10042 0.00212 0.00267
O13 0.00012 0.00140 -0.00067
O14 0.00073 -0.00068 0.00040
O15 0.00001 0.00089 0.00289
O16 0.00017 0.00890 0.00293
O17 0.00055 0.00048 0.00337
O18 -0.00002 0.00061 -0.00060
O19 -0.00014 -0.00596 0.00110
O20 0.00629 0.00023 0.00432
O21 0.00009 0.00141 -0.00004
O22 0.00042 -0.00065 0.00076
O23 0.00010 -0.00097 0.00620
O24 -0.00014 -0.00057 -0.00024
Na1 0.00009 0.00000 -0.00067
Na2 0.00174 -0.00360 -0.00105
Na3 -0.00021 0.00015 -0.00009
Na4 0.00004 -0.00053 0.00105
Na5 -0.00008 -0.00063 -0.00011
Na6 -0.00002 -0.00074 0.00092
Na7 0.00010 0.00132 -0.00076
Na8 -0.00001 -0.00072 0.00152
Na9 -0.00011 -0.00054 -0.00037
Na10 0.00017 -0.00106 -0.00039
Na11 -0.00005 0.00104 -0.00141
Na12 0.01966 -0.00133 -0.00032
Fe1 0.03108 -0.00077 -0.00349
Fe2 0.00008 0.00028 0.00372
Fe3 -0.00048 0.00105 -0.00015
Fe4 -0.00012 0.00131 -0.00255
Fe5 0.00009 -0.00172 0.00393
Fe6 -0.00010 -0.00041 0.00053
Fe7 0.00001 -0.00244 -0.00004
Fe8 -0.00070 0.00161 -0.00387
Fe9 0.00016 -0.00053 -0.00425
Fe10 -0.00005 -0.00010 0.00200
Fe11 0.01214 0.00015 -0.00373
Fe12 0.00012 -0.00199 -0.00223
Cu1 0.00014 -0.00474 0.00314
Cu2 0.00007 0.00252 0.00204
Cu3 -0.00029 -0.00403 -0.00121
Cu4 -0.00018 0.00261 -0.00248
Cu5 -0.00013 0.00080 0.00049
Cu6 0.00001 0.00074 -0.00331
Cu7 0.00022 0.00401 0.00166
Cu8 -0.00003 0.00451 -0.00393
Cu9 0.00003 -0.00047 -0.00003
Cu10 -0.00006 0.00406 -0.00137
Cu11 -0.00006 -0.00238 0.00200
Cu12 -0.00015 -0.00081 -0.00375

O12 moved by -0.01500 0.00000 0.00000
O1 -0.00591 0.00002 0.00170
O2 0.00009 0.00075 -0.00184
O3 -0.00017 -0.00252 -0.00334
O4 -0.00635 -0.00066 0.00100
O5 -0.00022 0.00102 -0.00210
O6 0.00008 -0.00046 0.00121
O7 0.00046 0.00166 0.00140
O8 -0.00034 -0.00369 -0.00189
O9 -0.01556 0.00106 0.00315
O10 -0.00007 -0.00022 -0.00201
O11 0.00018 -0.00075 -0.00214
O12 0.10027 0.00293 0.00435
O13 -0.00004 0.00140 -0.00066
O14 0.00065 -0.00069 0.00040
O15 0.00001 0.00088 0.00289
O16 -0.00011 0.00891 0.00292
O17 -0.00066 0.00046 0.00343
O18 -0.00002 0.00060 -0.00060
O19 -0.00014 -0.00597 0.00110
O20 -0.00632 0.00038 0.00404
O21 0.00004 0.00141 -0.00004
O22 0.00041 -0.00066 0.00076
O23 0.00010 -0.00097 0.00620
O24 -0.00018 -0.00057 -0.00025
Na1 -0.00005 0.00001 -0.00067
Na2 -0.00163 -0.00363 -0.00102
Na3 -0.00021 0.00014 -0.00009
Na4 0.00010 -0.00052 0.00106
Na5 -0.00014 -0.00064 -0.00011
Na6 -0.00002 -0.00074 0.00092
Na7 0.00010 0.00132 -0.00076
Na8 -0.00001 -0.00072 0.00152
Na9 -0.00012 -0.00054 -0.00037
Na10 0.00015 -0.00105 -0.00040
Na11 -0.00017 0.00105 -0.00141
Na12 -0.01950 -0.00118 -0.00013
Fe1 -0.03129 -0.00207 -0.00496
Fe2 0.00008 0.00028 0.00372
Fe3 0.00032 0.00104 -0.00016
Fe4 -0.00012 0.00131 -0.00254
Fe5 0.00009 -0.00173 0.00394
Fe6 -0.00011 -0.00040 0.00054
Fe7 0.00002 -0.00245 -0.00004
Fe8 -0.00071 0.00162 -0.00388
Fe9 -0.00018 -0.00058 -0.00426
Fe10 -0.00005 -0.00009 0.00200
Fe11 -0.01223 0.00016 -0.00377
Fe12 0.00012 -0.00198 -0.00223
Cu1 0.00015 -0.00474 0.00314
Cu2 0.00008 0.00252 0.00204
Cu3 -0.00029 -0.00403 -0.00121
Cu4 -0.00019 0.00261 -0.00248
Cu5 -0.00013 0.00080 0.00049
Cu6 0.00002 0.00074 -0.00330
Cu7 0.00022 0.00401 0.00166
Cu8 -0.00008 0.00451 -0.00392
Cu9 0.00002 -0.00047 -0.00003
Cu10 -0.00008 0.00407 -0.00136
Cu11 -0.00006 -0.00238 0.00199
Cu12 -0.00015 -0.00080 -0.00375

O12 moved by -0.00146 0.01493 -0.00001
O1 -0.00055 0.00474 0.02798
O2 0.00009 0.00189 -0.00091
O3 -0.00017 -0.00084 -0.00234
O4 -0.00057 -0.01232 -0.00816
O5 0.00006 -0.00134 0.00050
O6 0.00009 0.00388 0.00370
O7 0.00048 0.00419 0.00297
O8 -0.00016 -0.00583 -0.00159
O9 -0.00145 0.03633 -0.00459
O10 -0.00008 0.00194 0.00033
O11 0.00017 0.00143 -0.00048
O12 0.00906 -0.14681 -0.02443
O13 0.00003 0.00162 -0.00359
O14 0.00068 0.00405 0.00133
O15 -0.00001 0.00307 0.00286
O16 0.00000 0.00456 -0.00114
O17 -0.00009 0.00454 -0.00790
O18 -0.00002 0.00216 -0.00103
O19 -0.00014 -0.00351 0.00107
O20 -0.00070 -0.00994 -0.00932
O21 0.00006 0.00149 0.00008
O22 0.00042 0.00217 -0.00052
O23 0.00011 0.00131 0.00565
O24 -0.00017 -0.00194 -0.00068
Na1 0.00003 -0.00516 -0.00343
Na2 -0.00007 0.00129 -0.00165
Na3 -0.00021 0.00004 -0.00091
Na4 0.00008 -0.00291 -0.00184
Na5 -0.00011 0.00037 0.00053
Na6 -0.00002 -0.00145 -0.00006
Na7 0.00010 0.00265 -0.00066
Na8 -0.00001 -0.00157 0.00157
Na9 -0.00011 0.00000 0.00065
Na10 0.00015 -0.00293 0.00058
Na11 -0.00011 -0.00333 -0.00006
Na12 -0.00202 0.01110 0.00488
Fe1 -0.00232 0.06866 0.01560
Fe2 0.00008 -0.00154 0.00144
Fe3 -0.00002 0.01275 -0.00457
Fe4 -0.00011 -0.00275 -0.00402
Fe5 0.00009 -0.00044 0.00288
Fe6 -0.00010 -0.00378 -0.00258
Fe7 0.00002 -0.00135 0.00151
Fe8 -0.00074 -0.00006 -0.00306
Fe9 -0.00001 0.00239 0.00589
Fe10 -0.00005 -0.00186 0.00136
Fe11 -0.00118 0.03010 0.01089
Fe12 0.00014 -0.00471 -0.00079
Cu1 0.00014 -0.00571 0.00288
Cu2 0.00008 0.00193 0.00287
Cu3 -0.00030 -0.00516 -0.00195
Cu4 -0.00018 0.00273 -0.00286
Cu5 -0.00013 -0.00009 -0.00008
Cu6 0.00002 0.00306 -0.00290
Cu7 0.00022 0.00424 0.00151
Cu8 -0.00007 0.00788 -0.00115
Cu9 0.00003 -0.00052 -0.00027
Cu10 -0.00007 0.00332 -0.00116
Cu11 -0.00007 -0.00222 0.00293
Cu12 -0.00014 -0.00203 -0.00390

O12 moved by 0.00146 -0.01493 0.00001
O1 0.00070 -0.00486 -0.02505
O2 0.00009 -0.00037 -0.00274
O3 -0.00017 -0.00415 -0.00430
O4 0.00076 0.01067 0.01080
O5 0.00012 0.00340 -0.00456
O6 0.00009 -0.00476 -0.00126
O7 0.00046 -0.00085 -0.00014
O8 -0.00012 -0.00160 -0.00206
O9 0.00166 -0.03441 0.01058
O10 -0.00007 -0.00232 -0.00429
O11 0.00019 -0.00292 -0.00377
O12 -0.00973 0.15135 0.02825
O13 0.00005 0.00115 0.00233
O14 0.00071 -0.00547 -0.00055
O15 0.00003 -0.00142 0.00291
O16 0.00005 0.01323 0.00705
O17 -0.00002 -0.00378 0.01487
O18 -0.00002 -0.00095 -0.00018
O19 -0.00014 -0.00837 0.00112
O20 0.00069 0.01078 0.01758
O21 0.00007 0.00132 -0.00007
O22 0.00041 -0.00351 0.00199
O23 0.00009 -0.00326 0.00668
O24 -0.00016 0.00078 0.00028
Na1 0.00001 0.00516 0.00215
Na2 0.00020 -0.00763 -0.00115
Na3 -0.00021 0.00035 0.00065
Na4 0.00006 0.00179 0.00391
Na5 -0.00011 -0.00158 -0.00079
Na6 -0.00002 -0.00005 0.00187
Na7 0.00010 0.00002 -0.00089
Na8 -0.00001 0.00014 0.00145
Na9 -0.00012 -0.00102 -0.00128
Na10 0.00017 0.00085 -0.00137
Na11 -0.00011 0.00547 -0.00273
Na12 0.00197 -0.01431 -0.00573
Fe1 0.00270 -0.06893 -0.02119
Fe2 0.00007 0.00208 0.00593
Fe3 -0.00014 -0.01071 0.00402
Fe4 -0.00014 0.00542 -0.00110
Fe5 0.00009 -0.00297 0.00482
Fe6 -0.00011 0.00293 0.00362
Fe7 0.00002 -0.00351 -0.00173
Fe8 -0.00067 0.00333 -0.00463
Fe9 -0.00001 -0.00353 -0.01451
Fe10 -0.00005 0.00164 0.00261
Fe11 0.00106 -0.03165 -0.01655
Fe12 0.00009 0.00073 -0.00361
Cu1 0.00014 -0.00381 0.00335
Cu2 0.00007 0.00307 0.00122
Cu3 -0.00029 -0.00293 -0.00046
Cu4 -0.00018 0.00248 -0.00212
Cu5 -0.00013 0.00171 0.00103
Cu6 0.00002 -0.00158 -0.00372
Cu7 0.00022 0.00382 0.00181
Cu8 -0.00004 0.00110 -0.00671
Cu9 0.00003 -0.00039 0.00024
Cu10 -0.00007 0.00478 -0.00154
Cu11 -0.00006 -0.00255 0.00112
Cu12 -0.00015 0.00040 -0.00360

O12 moved by -0.00005 -0.00380 0.01451
O1 0.00000 0.02071 0.01972
O2 0.00009 0.00209 -0.00042
O3 -0.00017 -0.00119 -0.00235
O4 0.00017 -0.00766 0.02826
O5 0.00009 0.00177 0.00726
O6 0.00008 0.00243 -0.00020
O7 0.00046 0.00242 0.00071
O8 -0.00014 -0.00796 0.00612
O9 0.00000 -0.00997 -0.02171
O10 -0.00008 0.00369 -0.00055
O11 0.00018 0.00120 -0.00205
O12 -0.00045 0.01485 -0.14514
O13 0.00003 -0.00043 0.00571
O14 0.00068 -0.00198 -0.00118
O15 -0.00001 0.00076 0.00246
O16 0.00004 0.00991 0.00989
O17 -0.00010 -0.00734 0.01135
O18 -0.00002 0.00014 0.00063
O19 -0.00014 -0.00638 0.00166
O20 0.00011 -0.00521 0.03319
O21 0.00006 0.00075 0.00591
O22 0.00040 -0.00251 0.00112
O23 0.00008 -0.00130 0.00665
O24 -0.00016 -0.00221 0.00545
Na1 0.00001 -0.00175 0.00378
Na2 0.00002 -0.00220 0.00832
Na3 -0.00021 -0.00047 -0.00001
Na4 0.00007 -0.00535 -0.00052
Na5 -0.00011 0.00398 -0.00149
Na6 -0.00002 -0.00261 -0.00132
Na7 0.00010 0.00286 -0.00175
Na8 -0.00001 -0.00069 0.00004
Na9 -0.00012 -0.00063 -0.00061
Na10 0.00017 0.00079 -0.00144
Na11 -0.00012 0.00338 -0.00024
Na12 -0.00005 0.00116 0.01490
Fe1 0.00035 -0.00940 0.06248
Fe2 0.00008 -0.00218 0.00219
Fe3 -0.00008 0.00058 -0.01866
Fe4 -0.00011 0.00091 -0.00033
Fe5 0.00009 0.00084 -0.00705
Fe6 -0.00010 -0.00343 0.00102
Fe7 0.00003 -0.00081 -0.00884
Fe8 -0.00063 0.00228 -0.00356
Fe9 0.00000 0.00375 -0.01840
Fe10 -0.00005 -0.00060 0.00047
Fe11 -0.00007 0.00645 0.01336
Fe12 0.00010 -0.00102 -0.00367
Cu1 0.00014 -0.00533 0.00281
Cu2 0.00007 0.00126 0.00200
Cu3 -0.00029 -0.00381 -0.00146
Cu4 -0.00018 0.00241 -0.00203
Cu5 -0.00013 -0.00002 0.00052
Cu6 0.00001 -0.00070 -0.00391
Cu7 0.00022 0.00420 0.00130
Cu8 -0.00002 -0.00113 -0.00857
Cu9 0.00003 -0.00050 0.00015
Cu10 -0.00007 0.00418 -0.00101
Cu11 -0.00007 -0.00193 0.00332
Cu12 -0.00015 -0.00119 -0.00441

O12 moved by 0.00005 0.00380 -0.01451
O1 0.00014 -0.02116 -0.01664
O2 0.00009 -0.00059 -0.00324
O3 -0.00017 -0.00383 -0.00431
O4 0.00004 0.00613 -0.02612
O5 0.00009 0.00026 -0.01139
O6 0.00009 -0.00331 0.00265
O7 0.00047 0.00092 0.00211
O8 -0.00014 0.00056 -0.00985
O9 0.00010 0.01278 0.02731
O10 -0.00007 -0.00410 -0.00343
O11 0.00018 -0.00269 -0.00222
O12 0.00026 -0.00954 0.14885
O13 0.00004 0.00320 -0.00696
O14 0.00070 0.00062 0.00196
O15 0.00003 0.00100 0.00331
O16 0.00002 0.00793 -0.00395
O17 -0.00001 0.00807 -0.00440
O18 -0.00002 0.00106 -0.00182
O19 -0.00014 -0.00555 0.00054
O20 -0.00013 0.00579 -0.02436
O21 0.00006 0.00207 -0.00594
O22 0.00043 0.00118 0.00037
O23 0.00011 -0.00064 0.00574
O24 -0.00016 0.00107 -0.00588
Na1 0.00003 0.00171 -0.00512
Na2 0.00009 -0.00412 -0.01102
Na3 -0.00021 0.00077 -0.00018
Na4 0.00006 0.00425 0.00259
Na5 -0.00011 -0.00524 0.00126
Na6 -0.00002 0.00113 0.00314
Na7 0.00010 -0.00021 0.00021
Na8 -0.00001 -0.00073 0.00298
Na9 -0.00011 -0.00045 -0.00011
Na10 0.00015 -0.00287 0.00064
Na11 -0.00010 -0.00128 -0.00252
Na12 0.00020 -0.00433 -0.01620
Fe1 -0.00053 0.00816 -0.06762
Fe2 0.00007 0.00274 0.00521
Fe3 -0.00008 0.00159 0.01823
Fe4 -0.00013 0.00170 -0.00477
Fe5 0.00008 -0.00427 0.01483
Fe6 -0.00011 0.00259 0.00004
Fe7 0.00001 -0.00407 0.00867
Fe8 -0.00078 0.00096 -0.00416
Fe9 -0.00002 -0.00482 0.00970
Fe10 -0.00005 0.00041 0.00351
Fe11 -0.00004 -0.00818 -0.01875
Fe12 0.00013 -0.00294 -0.00079
Cu1 0.00014 -0.00416 0.00345
Cu2 0.00008 0.00378 0.00207
Cu3 -0.00030 -0.00427 -0.00096
Cu4 -0.00018 0.00281 -0.00292
Cu5 -0.00013 0.00163 0.00046
Cu6 0.00002 0.00216 -0.00271
Cu7 0.00022 0.00383 0.00203
Cu8 -0.00010 0.01005 0.00065
Cu9 0.00003 -0.00043 -0.00020
Cu10 -0.00007 0.00394 -0.00172
Cu11 -0.00006 -0.00282 0.00068
Cu12 -0.00014 -0.00042 -0.00310

O13 moved by 0.01500 0.00000 0.00000
O1 0.00009 -0.00009 0.00160
O2 0.00010 0.00076 -0.00185
O3 -0.00015 -0.00250 -0.00334
O4 0.00012 -0.00080 0.00129
O5 0.00026 0.00102 -0.00203
O6 0.00009 -0.00044 0.00123
O7 0.00047 0.00168 0.00142
O8 0.00015 -0.00370 -0.00182
O9 0.00022 0.00133 0.00302
O10 -0.00007 -0.00020 -0.00200
O11 0.00018 -0.00073 -0.00213
O12 -0.00003 0.00128 0.00217
O13 -0.10336 0.00126 -0.00164
O14 0.00069 -0.00068 0.00041
O15 0.00001 0.00090 0.00290
O16 0.01757 0.00901 0.00286
O17 0.00662 0.00032 0.00361
O18 0.00097 0.00061 -0.00060
O19 -0.00013 -0.00595 0.00109
O20 0.00074 0.00029 0.00415
O21 0.00602 0.00131 0.00020
O22 0.00030 -0.00059 0.00080
O23 0.00010 -0.00094 0.00620
O24 0.00577 -0.00066 -0.00033
Na1 0.00002 -0.00001 -0.00067
Na2 0.00006 -0.00356 -0.00105
Na3 -0.00021 0.00014 -0.00010
Na4 0.00007 -0.00054 0.00104
Na5 -0.00011 -0.00062 -0.00012
Na6 -0.00001 -0.00073 0.00092
Na7 0.00011 0.00131 -0.00078
Na8 0.00120 -0.00059 0.00145
Na9 -0.00011 -0.00055 -0.00037
Na10 0.01481 -0.00268 -0.00194
Na11 0.00001 0.00105 -0.00140
Na12 0.00009 -0.00177 -0.00078
Fe1 -0.00010 0.00004 -0.00223
Fe2 0.00007 0.00027 0.00372
Fe3 -0.00007 0.00104 -0.00025
Fe4 -0.00012 0.00130 -0.00256
Fe5 -0.00017 -0.00172 0.00386
Fe6 -0.00010 -0.00042 0.00053
Fe7 0.03595 -0.00073 0.00230
Fe8 -0.00071 0.00161 -0.00389
Fe9 0.01254 -0.00045 -0.00430
Fe10 -0.00003 -0.00012 0.00201
Fe11 0.00012 0.00033 -0.00379
Fe12 0.00012 -0.00204 -0.00222
Cu1 0.00012 -0.00475 0.00314
Cu2 0.00007 0.00252 0.00204
Cu3 -0.00030 -0.00404 -0.00122
Cu4 -0.00020 0.00261 -0.00248
Cu5 -0.00012 0.00079 0.00049
Cu6 0.00077 0.00073 -0.00331
Cu7 0.00020 0.00401 0.00166
Cu8 -0.00030 0.00450 -0.00393
Cu9 0.00004 -0.00046 -0.00003
Cu10 -0.00005 0.00406 -0.00137
Cu11 -0.00008 -0.00237 0.00200
Cu12 -0.00014 -0.00082 -0.00376

O13 moved by -0.01500 0.00000 0.00000
O1 0.00005 -0.00009 0.00160
O2 0.00008 0.00073 -0.00183
O3 -0.00019 -0.00252 -0.00334
O4 0.00008 -0.00080 0.00129
O5 -0.00008 0.00102 -0.00202
O6 0.00009 -0.00044 0.00122
O7 0.00047 0.00167 0.00141
O8 -0.00044 -0.00369 -0.00182
O9 -0.00012 0.00133 0.00302
O10 -0.00008 -0.00021 -0.00199
O11 0.00018 -0.00074 -0.00213
O12 -0.00019 0.00129 0.00217
O13 0.10343 -0.00103 -0.00318
O14 0.00069 -0.00067 0.00040
O15 0.00001 0.00089 0.00288
O16 -0.01751 0.00955 0.00271
O17 -0.00673 0.00056 0.00320
O18 -0.00101 0.00059 -0.00061
O19 -0.00016 -0.00598 0.00110
O20 -0.00076 0.00022 0.00424
O21 -0.00590 0.00136 0.00012
O22 0.00054 -0.00065 0.00073
O23 0.00010 -0.00098 0.00620
O24 -0.00609 -0.00057 -0.00032
Na1 0.00002 -0.00001 -0.00067
Na2 0.00005 -0.00356 -0.00105
Na3 -0.00021 0.00014 -0.00009
Na4 0.00007 -0.00054 0.00103
Na5 -0.00011 -0.00063 -0.00012
Na6 -0.00003 -0.00073 0.00090
Na7 0.00009 0.00130 -0.00078
Na8 -0.00122 -0.00071 0.00154
Na9 -0.00011 -0.00054 -0.00037
Na10 -0.01447 -0.00036 0.00033
Na11 -0.00023 0.00103 -0.00144
Na12 0.00007 -0.00176 -0.00078
Fe1 -0.00008 0.00004 -0.00224
Fe2 0.00008 0.00029 0.00370
Fe3 -0.00009 0.00104 -0.00026
Fe4 -0.00012 0.00129 -0.00255
Fe5 0.00034 -0.00174 0.00381
Fe6 -0.00010 -0.00042 0.00052
Fe7 -0.03592 -0.00121 0.00202
Fe8 -0.00071 0.00161 -0.00387
Fe9 -0.01256 -0.00063 -0.00413
Fe10 -0.00007 -0.00007 0.00200
Fe11 -0.00021 0.00027 -0.00382
Fe12 0.00011 -0.00197 -0.00221
Cu1 0.00016 -0.00474 0.00314
Cu2 0.00008 0.00252 0.00204
Cu3 -0.00029 -0.00403 -0.00121
Cu4 -0.00017 0.00261 -0.00248
Cu5 -0.00014 0.00080 0.00049
Cu6 -0.00074 0.00074 -0.00332
Cu7 0.00025 0.00401 0.00166
Cu8 0.00018 0.00451 -0.00391
Cu9 0.00002 -0.00046 -0.00003
Cu10 -0.00009 0.00407 -0.00137
Cu11 -0.00005 -0.00238 0.00200
Cu12 -0.00015 -0.00080 -0.00375

O13 moved by -0.00146 0.01493 -0.00001
O1 0.00007 -0.00034 0.00006
O2 0.00009 0.00456 -0.00595
O3 -0.00017 0.00109 -0.00502
O4 0.00010 -0.00106 -0.00006
O5 0.00007 0.00023 -0.00431
O6 0.00008 -0.00074 0.00154
O7 0.00047 0.00261 0.00278
O8 -0.00017 -0.00653 -0.00277
O9 0.00003 0.00075 0.00096
O10 -0.00007 0.00051 -0.00328
O11 0.00017 0.00109 -0.00254
O12 -0.00012 0.00153 0.00033
O13 0.01151 -0.19395 -0.00035
O14 0.00076 -0.00187 0.00247
O15 0.00007 0.00236 0.00589
O16 -0.00199 0.05385 0.00089
O17 -0.00081 -0.00944 -0.00290
O18 -0.00016 0.01806 -0.00137
O19 -0.00015 0.00099 0.00019
O20 -0.00008 0.00486 -0.00185
O21 -0.00054 -0.00878 -0.01339
O22 0.00082 0.00714 0.00872
O23 0.00015 0.00588 0.00819
O24 -0.00077 0.00267 0.02153
Na1 0.00002 0.00090 -0.00028
Na2 0.00005 -0.00341 -0.00072
Na3 -0.00022 -0.00077 -0.00075
Na4 0.00007 -0.00027 0.00167
Na5 -0.00011 -0.00017 -0.00014
Na6 -0.00002 -0.00108 0.00308
Na7 0.00010 0.00085 -0.00179
Na8 -0.00006 0.00789 0.00085
Na9 -0.00010 -0.00232 -0.00102
Na10 -0.00239 0.01032 -0.00116
Na11 -0.00014 0.00424 -0.00418
Na12 0.00008 -0.00242 -0.00041
Fe1 -0.00009 0.00001 0.00019
Fe2 0.00008 -0.00260 0.00679
Fe3 -0.00008 0.00167 0.00212
Fe4 -0.00006 0.00168 -0.00523
Fe5 0.00012 0.00845 0.00634
Fe6 -0.00010 -0.00133 0.00060
Fe7 -0.00371 0.06713 0.02775
Fe8 -0.00132 -0.00058 -0.00923
Fe9 -0.00094 0.05724 -0.02697
Fe10 -0.00004 -0.00849 0.00879
Fe11 -0.00006 0.00159 0.00047
Fe12 0.00019 -0.01444 -0.00621
Cu1 0.00014 -0.00607 0.00291
Cu2 0.00008 0.00239 0.00216
Cu3 -0.00029 -0.00485 -0.00162
Cu4 -0.00018 0.00286 -0.00238
Cu5 -0.00013 -0.00005 0.00035
Cu6 -0.00006 -0.00580 -0.00622
Cu7 0.00023 0.00443 0.00166
Cu8 -0.00002 0.00198 -0.00409
Cu9 0.00003 0.00013 0.00037
Cu10 -0.00007 0.00151 -0.00169
Cu11 -0.00007 -0.00235 0.00195
Cu12 -0.00014 -0.00387 -0.00391

O13 moved by 0.00146 -0.01493 0.00001
O1 0.00007 0.00019 0.00307
O2 0.00009 -0.00304 0.00231
O3 -0.00016 -0.00611 -0.00165
O4 0.00010 -0.00054 0.00257
O5 0.00011 0.00185 0.00015
O6 0.00009 -0.00013 0.00089
O7 0.00046 0.00073 0.00002
O8 -0.00011 -0.00090 -0.00099
O9 0.00007 0.00192 0.00503
O10 -0.00007 -0.00090 -0.00071
O11 0.00019 -0.00256 -0.00173
O12 -0.00010 0.00106 0.00394
O13 -0.01097 0.19462 0.00091
O14 0.00062 0.00052 -0.00169
O15 -0.00006 -0.00058 -0.00013
O16 0.00191 -0.03511 0.00499
O17 0.00069 0.01015 0.00983
O18 0.00013 -0.01694 0.00020
O19 -0.00014 -0.01295 0.00201
O20 0.00005 -0.00413 0.01008
O21 0.00067 0.01169 0.01322
O22 0.00001 -0.00848 -0.00725
O23 0.00005 -0.00784 0.00421
O24 0.00045 -0.00390 -0.02184
Na1 0.00002 -0.00093 -0.00104
Na2 0.00006 -0.00371 -0.00137
Na3 -0.00021 0.00106 0.00056
Na4 0.00007 -0.00084 0.00042
Na5 -0.00011 -0.00104 -0.00008
Na6 -0.00002 -0.00044 -0.00126
Na7 0.00010 0.00184 0.00027
Na8 0.00002 -0.01052 0.00309
Na9 -0.00013 0.00124 0.00028
Na10 0.00294 -0.01299 -0.00031
Na11 -0.00008 -0.00215 0.00138
Na12 0.00008 -0.00113 -0.00114
Fe1 -0.00009 0.00005 -0.00458
Fe2 0.00007 0.00314 0.00062
Fe3 -0.00008 0.00040 -0.00250
Fe4 -0.00019 0.00092 0.00015
Fe5 0.00005 -0.01187 0.00157
Fe6 -0.00010 0.00048 0.00047
Fe7 0.00315 -0.07191 -0.02672
Fe8 -0.00009 0.00381 0.00150
Fe9 0.00101 -0.05537 0.01501
Fe10 -0.00006 0.00832 -0.00485
Fe11 -0.00004 -0.00099 -0.00794
Fe12 0.00004 0.01052 0.00178
Cu1 0.00014 -0.00342 0.00335
Cu2 0.00007 0.00264 0.00192
Cu3 -0.00029 -0.00322 -0.00080
Cu4 -0.00018 0.00236 -0.00257
Cu5 -0.00013 0.00164 0.00063
Cu6 0.00009 0.00723 -0.00042
Cu7 0.00022 0.00359 0.00167
Cu8 -0.00009 0.00698 -0.00377
Cu9 0.00003 -0.00106 -0.00042
Cu10 -0.00007 0.00662 -0.00104
Cu11 -0.00006 -0.00239 0.00204
Cu12 -0.00015 0.00226 -0.00361

O13 moved by -0.00005 -0.00380 0.01451
O1 0.00007 -0.00189 0.00844
O2 0.00010 -0.00548 -0.00124
O3 -0.00016 -0.00501 -0.00313
O4 0.00010 -0.00076 0.00824
O5 0.00009 -0.00185 0.00749
O6 0.00009 -0.00074 0.00299
O7 0.00048 0.00188 0.00288
O8 -0.00014 -0.00081 0.00940
O9 0.00006 -0.00123 0.01070
O10 -0.00007 -0.00273 -0.00045
O11 0.00018 -0.00213 -0.00109
O12 -0.00011 -0.00161 0.00817
O13 0.00085 0.04772 -0.17444
O14 0.00068 0.00157 0.00253
O15 0.00000 0.00165 0.00326
O16 0.00008 -0.00775 -0.02573
O17 0.00014 -0.01227 0.02941
O18 -0.00002 -0.00521 -0.00620
O19 -0.00014 -0.00754 -0.00037
O20 -0.00005 -0.01164 0.00951
O21 0.00010 -0.00237 0.02839
O22 0.00051 0.00639 -0.00045
O23 0.00015 -0.00085 0.00417
O24 -0.00023 0.02387 0.02255
Na1 0.00002 -0.00036 -0.00291
Na2 0.00006 -0.00388 -0.00232
Na3 -0.00021 0.00004 -0.00025
Na4 0.00007 0.00088 -0.00066
Na5 -0.00011 -0.00335 -0.00251
Na6 -0.00002 0.00373 -0.00137
Na7 0.00010 -0.00468 -0.00183
Na8 -0.00009 -0.00584 0.01491
Na9 -0.00011 -0.00074 -0.00016
Na10 -0.00064 -0.00110 0.01529
Na11 -0.00009 -0.00259 -0.00587
Na12 0.00008 0.00001 -0.00114
Fe1 -0.00009 0.00280 -0.01233
Fe2 0.00007 0.00382 0.00162
Fe3 -0.00008 0.00312 -0.01313
Fe4 -0.00012 0.00042 -0.00488
Fe5 0.00009 -0.00299 -0.01752
Fe6 -0.00011 0.00088 -0.00175
Fe7 0.00002 -0.01315 0.06637
Fe8 -0.00085 -0.00006 -0.00430
Fe9 -0.00021 -0.01532 0.04028
Fe10 -0.00006 0.00471 0.00317
Fe11 -0.00002 0.00914 -0.01679
Fe12 0.00017 -0.00269 0.00501
Cu1 0.00014 -0.00386 0.00328
Cu2 0.00008 0.00327 0.00216
Cu3 -0.00030 -0.00411 -0.00132
Cu4 -0.00018 0.00344 -0.00230
Cu5 -0.00013 0.00115 0.00053
Cu6 0.00002 0.00285 -0.00171
Cu7 0.00022 0.00421 0.00184
Cu8 -0.00007 0.00744 -0.00150
Cu9 0.00003 -0.00061 -0.00037
Cu10 -0.00007 0.00477 -0.00133
Cu11 -0.00006 -0.00251 0.00169
Cu12 -0.00014 -0.00025 -0.00309

O13 moved by 0.00005 0.00380 -0.01451
O1 0.00007 0.00172 -0.00532
O2 0.00008 0.00697 -0.00244
O3 -0.00017 0.00000 -0.00355
O4 0.00010 -0.00080 -0.00572
O5 0.00009 0.00390 -0.01161
O6 0.00009 -0.00016 -0.00056
O7 0.00046 0.00144 -0.00008
O8 -0.00014 -0.00657 -0.01310
O9 0.00004 0.00393 -0.00479
O10 -0.00008 0.00232 -0.00356
O11 0.00018 0.00064 -0.00319
O12 -0.00011 0.00426 -0.00391
O13 -0.00078 -0.04980 0.17498
O14 0.00070 -0.00298 -0.00176
O15 0.00002 0.00012 0.00252
O16 -0.00002 0.02545 0.03210
O17 -0.00025 0.01327 -0.02309
O18 -0.00002 0.00651 0.00500
O19 -0.00015 -0.00435 0.00256
O20 0.00003 0.01255 -0.00125
O21 0.00002 0.00512 -0.02805
O22 0.00032 -0.00773 0.00201
O23 0.00005 -0.00108 0.00825
O24 -0.00010 -0.02469 -0.02286
Na1 0.00002 0.00036 0.00162
Na2 0.00005 -0.00327 0.00022
Na3 -0.00021 0.00025 0.00007
Na4 0.00007 -0.00196 0.00275
Na5 -0.00011 0.00210 0.00228
Na6 -0.00002 -0.00520 0.00320
Na7 0.00010 0.00733 0.00030
Na8 0.00007 0.00334 -0.01120
Na9 -0.00012 -0.00034 -0.00059
Na10 0.00098 -0.00125 -0.01628
Na11 -0.00013 0.00476 0.00312
Na12 0.00008 -0.00360 -0.00042
Fe1 -0.00009 -0.00276 0.00798
Fe2 0.00008 -0.00326 0.00582
Fe3 -0.00008 -0.00106 0.01271
Fe4 -0.00013 0.00221 -0.00020
Fe5 0.00008 -0.00052 0.02530
Fe6 -0.00010 -0.00170 0.00283
Fe7 0.00000 0.00974 -0.06564
Fe8 -0.00056 0.00330 -0.00347
Fe9 0.00022 0.01851 -0.05261
Fe10 -0.00004 -0.00492 0.00085
Fe11 -0.00008 -0.00871 0.00943
Fe12 0.00007 -0.00132 -0.00951
Cu1 0.00014 -0.00562 0.00298
Cu2 0.00007 0.00177 0.00192
Cu3 -0.00028 -0.00395 -0.00110
Cu4 -0.00018 0.00178 -0.00265
Cu5 -0.00013 0.00045 0.00046
Cu6 0.00001 -0.00140 -0.00489
Cu7 0.00022 0.00381 0.00149
Cu8 -0.00004 0.00148 -0.00641
Cu9 0.00003 -0.00032 0.00031
Cu10 -0.00007 0.00335 -0.00139
Cu11 -0.00007 -0.00224 0.00232
Cu12 -0.00015 -0.00137 -0.00442

O14 moved by 0.01500 0.00000 0.00000
O1 0.00007 -0.00013 0.00160
O2 0.00009 0.00074 -0.00173
O3 -0.00016 -0.00255 -0.00326
O4 0.00010 -0.00081 0.00128
O5 0.00009 0.00102 -0.00203
O6 0.00928 -0.00053 0.00148
O7 0.00528 0.00192 0.00143
O8 -0.00014 -0.00371 -0.00183
O9 0.00080 0.00131 0.00296
O10 -0.00001 -0.00021 -0.00190
O11 0.00003 -0.00068 -0.00205
O12 -0.00007 0.00127 0.00214
O13 0.00004 0.00146 -0.00064
O14 -0.11941 -0.00067 0.00071
O15 0.01003 0.00308 0.00362
O16 0.00003 0.00892 0.00292
O17 -0.00021 0.00042 0.00337
O18 0.00009 0.00063 -0.00038
O19 -0.00019 -0.00612 0.00128
O20 -0.00001 0.00033 0.00412
O21 0.00006 0.00144 0.00001
O22 0.00417 -0.00131 0.00188
O23 -0.00108 -0.00081 0.00716
O24 -0.00016 -0.00056 -0.00022
Na1 0.00130 0.00001 -0.00059
Na2 0.00006 -0.00355 -0.00104
Na3 -0.00003 0.00010 -0.00017
Na4 0.00008 -0.00052 0.00101
Na5 -0.00011 -0.00061 -0.00012
Na6 -0.00002 -0.00075 0.00088
Na7 0.00010 0.00133 -0.00077
Na8 -0.00001 -0.00076 0.00147
Na9 -0.00030 -0.00032 -0.00026
Na10 0.00028 -0.00114 -0.00037
Na11 0.02174 0.00214 0.00044
Na12 0.00008 -0.00176 -0.00078
Fe1 -0.00006 0.00008 -0.00221
Fe2 0.00005 0.00030 0.00358
Fe3 -0.00008 0.00106 -0.00025
Fe4 0.06303 -0.00055 -0.00650
Fe5 0.00009 -0.00172 0.00386
Fe6 0.00065 -0.00054 0.00029
Fe7 0.00002 -0.00248 -0.00008
Fe8 0.00480 0.00036 -0.00519
Fe9 0.00001 -0.00060 -0.00426
Fe10 -0.00005 -0.00002 0.00179
Fe11 -0.00002 0.00032 -0.00370
Fe12 0.00021 -0.00197 -0.00234
Cu1 0.00015 -0.00473 0.00314
Cu2 0.00011 0.00252 0.00204
Cu3 -0.00023 -0.00406 -0.00125
Cu4 -0.00019 0.00261 -0.00247
Cu5 -0.00012 0.00078 0.00048
Cu6 0.00002 0.00073 -0.00331
Cu7 0.00022 0.00402 0.00166
Cu8 -0.00005 0.00451 -0.00393
Cu9 0.00003 -0.00047 -0.00003
Cu10 -0.00007 0.00413 -0.00137
Cu11 -0.00007 -0.00237 0.00200
Cu12 -0.00020 -0.00063 -0.00377

O14 moved by -0.01500 0.00000 0.00000
O1 0.00007 -0.00003 0.00158
O2 0.00009 0.00078 -0.00197
O3 -0.00017 -0.00246 -0.00344
O4 0.00010 -0.00079 0.00126
O5 0.00009 0.00105 -0.00209
O6 -0.00912 -0.00013 0.00059
O7 -0.00435 0.00152 0.00155
O8 -0.00014 -0.00371 -0.00188
O9 -0.00069 0.00132 0.00304
O10 -0.00014 -0.00017 -0.00215
O11 0.00033 -0.00082 -0.00228
O12 -0.00015 0.00129 0.00216
O13 0.00004 0.00132 -0.00066
O14 0.12060 0.00314 0.00431
O15 -0.00996 -0.00171 0.00252
O16 0.00003 0.00886 0.00294
O17 0.00010 0.00034 0.00346
O18 -0.00013 0.00060 -0.00085
O19 -0.00010 -0.00578 0.00090
O20 -0.00001 0.00031 0.00415
O21 0.00006 0.00139 -0.00005
O22 -0.00335 -0.00001 -0.00048
O23 0.00128 -0.00105 0.00523
O24 -0.00016 -0.00059 -0.00024
Na1 -0.00126 -0.00015 -0.00071
Na2 0.00005 -0.00357 -0.00105
Na3 -0.00039 0.00021 -0.00001
Na4 0.00006 -0.00060 0.00107
Na5 -0.00011 -0.00061 -0.00011
Na6 -0.00002 -0.00075 0.00095
Na7 0.00010 0.00133 -0.00077
Na8 -0.00001 -0.00068 0.00157
Na9 0.00007 -0.00079 -0.00050
Na10 0.00004 -0.00096 -0.00038
Na11 -0.02196 0.00105 -0.00195
Na12 0.00008 -0.00178 -0.00078
Fe1 -0.00012 0.00002 -0.00224
Fe2 0.00011 0.00024 0.00390
Fe3 -0.00008 0.00101 -0.00019
Fe4 -0.06317 -0.00145 -0.00401
Fe5 0.00009 -0.00171 0.00393
Fe6 -0.00086 -0.00030 0.00085
Fe7 0.00002 -0.00240 -0.00005
Fe8 -0.00621 0.00286 -0.00280
Fe9 -0.00003 -0.00049 -0.00430
Fe10 -0.00005 -0.00020 0.00224
Fe11 -0.00008 0.00032 -0.00380
Fe12 0.00002 -0.00208 -0.00201
Cu1 0.00014 -0.00475 0.00313
Cu2 0.00004 0.00251 0.00203
Cu3 -0.00036 -0.00399 -0.00116
Cu4 -0.00017 0.00261 -0.00248
Cu5 -0.00014 0.00083 0.00051
Cu6 0.00002 0.00076 -0.00330
Cu7 0.00022 0.00401 0.00167
Cu8 -0.00006 0.00450 -0.00392
Cu9 0.00003 -0.00046 -0.00003
Cu10 -0.00007 0.00399 -0.00136
Cu11 -0.00006 -0.00237 0.00199
Cu12 -0.00009 -0.00101 -0.00373

O14 moved by -0.00146 0.01493 -0.00001
O1 0.00007 0.00279 -0.00202
O2 0.00009 0.00003 -0.00319
O3 -0.00017 -0.00311 -0.00440
O4 0.00010 0.00211 -0.00041
O5 0.00009 0.00121 -0.00374
O6 -0.00063 -0.01250 -0.01578
O7 -0.00005 0.00791 0.02844
O8 -0.00014 -0.00246 -0.00281
O9 0.00002 0.01595 0.00417
O10 -0.00007 -0.00162 -0.00440
O11 0.00018 -0.00438 -0.00295
O12 -0.00011 0.00608 0.00205
O13 0.00003 0.00019 0.00139
O14 0.01013 -0.17477 -0.02705
O15 0.00272 0.02803 0.00337
O16 0.00003 0.01202 0.00630
O17 -0.00005 0.00685 0.01272
O18 -0.00004 -0.00020 -0.00268
O19 -0.00012 -0.00578 -0.00041
O20 -0.00001 0.00509 0.00855
O21 0.00006 0.00094 -0.00033
O22 -0.00121 -0.00876 -0.00783
O23 0.00059 0.00214 0.00106
O24 -0.00016 0.00028 0.00008
Na1 -0.00019 0.01262 -0.00334
Na2 0.00006 -0.00503 -0.00089
Na3 -0.00020 -0.00344 -0.00305
Na4 0.00007 -0.00055 0.00351
Na5 -0.00011 -0.00177 -0.00012
Na6 -0.00002 -0.00009 0.00165
Na7 0.00010 0.00051 -0.00081
Na8 -0.00001 0.00040 0.00196
Na9 -0.00007 -0.00426 0.00138
Na10 0.00017 0.00213 -0.00264
Na11 -0.00142 0.01644 0.00242
Na12 0.00008 -0.00347 -0.00166
Fe1 -0.00010 -0.00627 0.00279
Fe2 0.00008 0.00151 0.00568
Fe3 -0.00008 -0.00089 0.00316
Fe4 -0.00767 0.08459 0.03296
Fe5 0.00009 -0.00214 0.00504
Fe6 -0.00021 0.01242 0.00369
Fe7 0.00002 -0.00260 -0.00135
Fe8 -0.00125 0.03635 -0.01414
Fe9 -0.00002 -0.00352 -0.01214
Fe10 -0.00005 0.00002 0.00414
Fe11 -0.00007 -0.00909 -0.01068
Fe12 0.00009 -0.00248 0.00211
Cu1 0.00015 -0.00462 0.00310
Cu2 0.00007 0.00296 0.00219
Cu3 -0.00037 -0.00654 -0.00377
Cu4 -0.00018 0.00266 -0.00228
Cu5 -0.00013 0.00127 0.00082
Cu6 0.00002 -0.00086 -0.00381
Cu7 0.00022 0.00433 0.00158
Cu8 -0.00005 0.00246 -0.00534
Cu9 0.00003 -0.00044 0.00010
Cu10 -0.00007 0.00396 -0.00128
Cu11 -0.00006 -0.00214 0.00222
Cu12 -0.00011 -0.00259 -0.00349

O14 moved by 0.00146 -0.01493 0.00001
O1 0.00007 -0.00295 0.00514
O2 0.00009 0.00147 -0.00047
O3 -0.00017 -0.00190 -0.00226
O4 0.00010 -0.00369 0.00294
O5 0.00009 0.00085 -0.00039
O6 0.00077 0.01152 0.01837
O7 0.00098 -0.00455 -0.02585
O8 -0.00014 -0.00495 -0.00090
O9 0.00008 -0.01317 0.00183
O10 -0.00007 0.00122 0.00043
O11 0.00018 0.00293 -0.00130
O12 -0.00011 -0.00345 0.00224
O13 0.00004 0.00259 -0.00266
O14 -0.00950 0.17410 0.02824
O15 -0.00276 -0.02680 0.00243
O16 0.00002 0.00581 -0.00040
O17 -0.00006 -0.00600 -0.00577
O18 0.00000 0.00141 0.00148
O19 -0.00017 -0.00613 0.00260
O20 -0.00001 -0.00439 -0.00023
O21 0.00006 0.00188 0.00030
O22 0.00207 0.00749 0.00931
O23 -0.00039 -0.00406 0.01135
O24 -0.00016 -0.00143 -0.00052
Na1 0.00024 -0.01118 0.00108
Na2 0.00006 -0.00210 -0.00121
Na3 -0.00022 0.00373 0.00288
Na4 0.00007 -0.00052 -0.00142
Na5 -0.00011 0.00053 -0.00011
Na6 -0.00002 -0.00140 0.00017
Na7 0.00010 0.00215 -0.00073
Na8 -0.00001 -0.00183 0.00107
Na9 -0.00016 0.00318 -0.00213
Na10 0.00015 -0.00420 0.00185
Na11 0.00102 -0.01396 -0.00456
Na12 0.00008 -0.00010 0.00010
Fe1 -0.00008 0.00630 -0.00716
Fe2 0.00008 -0.00097 0.00172
Fe3 -0.00008 0.00296 -0.00357
Fe4 0.00841 -0.08229 -0.03979
Fe5 0.00009 -0.00129 0.00274
Fe6 0.00000 -0.01332 -0.00273
Fe7 0.00001 -0.00227 0.00119
Fe8 -0.00020 -0.03472 0.00815
Fe9 0.00000 0.00239 0.00351
Fe10 -0.00005 -0.00022 -0.00016
Fe11 -0.00002 0.00960 0.00312
Fe12 0.00015 -0.00153 -0.00654
Cu1 0.00014 -0.00487 0.00317
Cu2 0.00007 0.00207 0.00189
Cu3 -0.00021 -0.00154 0.00133
Cu4 -0.00019 0.00256 -0.00267
Cu5 -0.00013 0.00031 0.00015
Cu6 0.00002 0.00232 -0.00280
Cu7 0.00022 0.00370 0.00174
Cu8 -0.00007 0.00652 -0.00254
Cu9 0.00003 -0.00049 -0.00015
Cu10 -0.00007 0.00416 -0.00144
Cu11 -0.00006 -0.00261 0.00177
Cu12 -0.00018 0.00097 -0.00402

O14 moved by -0.00005 -0.00380 0.01451
O1 0.00007 -0.00348 0.00142
O2 0.00009 -0.00035 0.00271
O3 -0.00017 -0.00263 0.00060
O4 0.00010 -0.00175 0.00137
O5 0.00009 -0.00025 -0.00083
O6 0.00023 -0.00403 0.03124
O7 0.00094 0.02467 0.02217
O8 -0.00014 -0.00423 -0.00082
O9 0.00003 -0.00008 -0.00131
O10 -0.00007 -0.00170 0.00512
O11 0.00017 0.00387 0.00545
O12 -0.00011 0.00099 0.00084
O13 0.00004 0.00373 0.00151
O14 -0.00017 0.01780 -0.16305
O15 -0.00242 -0.00738 -0.01806
O16 0.00003 0.01123 0.00418
O17 -0.00004 0.00795 0.00506
O18 -0.00001 -0.00156 0.00681
O19 -0.00015 -0.01030 0.00510
O20 -0.00001 0.00190 0.00314
O21 0.00006 0.00154 0.00160
O22 0.00280 -0.01253 0.02422
O23 0.00034 -0.01191 0.00988
O24 -0.00016 -0.00011 0.00109
Na1 0.00012 -0.00817 0.01290
Na2 0.00006 -0.00339 -0.00107
Na3 -0.00025 -0.00055 0.00247
Na4 0.00007 0.00258 -0.00058
Na5 -0.00011 -0.00050 -0.00022
Na6 -0.00002 -0.00001 -0.00035
Na7 0.00010 0.00120 -0.00094
Na8 -0.00001 -0.00127 -0.00041
Na9 -0.00010 0.00301 -0.00028
Na10 0.00015 -0.00412 -0.00520
Na11 0.00051 0.00372 0.01596
Na12 0.00008 -0.00192 -0.00055
Fe1 -0.00009 0.00195 -0.00036
Fe2 0.00008 0.00067 -0.00434
Fe3 -0.00008 0.00269 -0.00163
Fe4 -0.00061 0.00418 0.06599
Fe5 0.00009 -0.00126 0.00173
Fe6 -0.00006 -0.00654 -0.01628
Fe7 0.00002 -0.00362 -0.00235
Fe8 -0.00094 -0.01055 0.02414
Fe9 -0.00002 -0.00438 -0.00650
Fe10 -0.00005 0.00284 -0.00503
Fe11 -0.00005 -0.00223 0.00121
Fe12 0.00021 0.01050 -0.01521
Cu1 0.00015 -0.00538 0.00318
Cu2 0.00008 0.00238 0.00205
Cu3 -0.00033 -0.00821 -0.00479
Cu4 -0.00018 0.00281 -0.00213
Cu5 -0.00014 -0.00147 -0.00043
Cu6 0.00002 -0.00023 -0.00346
Cu7 0.00022 0.00430 0.00130
Cu8 -0.00006 0.00448 -0.00444
Cu9 0.00003 -0.00039 0.00027
Cu10 -0.00007 0.00551 -0.00149
Cu11 -0.00007 -0.00262 0.00200
Cu12 -0.00013 0.00249 -0.00473

O14 moved by 0.00005 0.00380 -0.01451
O1 0.00007 0.00332 0.00175
O2 0.00009 0.00186 -0.00638
O3 -0.00016 -0.00240 -0.00729
O4 0.00010 0.00015 0.00118
O5 0.00009 0.00232 -0.00327
O6 -0.00004 0.00329 -0.02927
O7 0.00002 -0.02163 -0.01948
O8 -0.00014 -0.00319 -0.00289
O9 0.00007 0.00269 0.00731
O10 -0.00007 0.00131 -0.00914
O11 0.00019 -0.00537 -0.00973
O12 -0.00011 0.00159 0.00346
O13 0.00004 -0.00093 -0.00280
O14 0.00148 -0.01683 0.16283
O15 0.00243 0.00933 0.02372
O16 0.00003 0.00658 0.00169
O17 -0.00007 -0.00711 0.00180
O18 -0.00003 0.00277 -0.00798
O19 -0.00014 -0.00164 -0.00291
O20 -0.00001 -0.00124 0.00513
O21 0.00006 0.00128 -0.00164
O22 -0.00193 0.01108 -0.02246
O23 -0.00014 0.00996 0.00248
O24 -0.00016 -0.00105 -0.00153
Na1 -0.00008 0.00915 -0.01471
Na2 0.00005 -0.00372 -0.00102
Na3 -0.00017 0.00081 -0.00269
Na4 0.00007 -0.00369 0.00266
Na5 -0.00011 -0.00073 -0.00001
Na6 -0.00002 -0.00149 0.00217
Na7 0.00010 0.00146 -0.00059
Na8 -0.00001 -0.00017 0.00344
Na9 -0.00013 -0.00412 -0.00044
Na10 0.00017 0.00201 0.00438
Na11 -0.00073 -0.00114 -0.01844
Na12 0.00008 -0.00162 -0.00100
Fe1 -0.00009 -0.00186 -0.00408
Fe2 0.00008 -0.00012 0.01178
Fe3 -0.00008 -0.00062 0.00119
Fe4 0.00036 -0.00282 -0.07131
Fe5 0.00009 -0.00217 0.00604
Fe6 -0.00014 0.00578 0.01738
Fe7 0.00002 -0.00126 0.00221
Fe8 -0.00049 0.01137 -0.02992
Fe9 0.00000 0.00326 -0.00208
Fe10 -0.00005 -0.00302 0.00902
Fe11 -0.00004 0.00284 -0.00867
Fe12 0.00003 -0.01442 0.01075
Cu1 0.00014 -0.00410 0.00309
Cu2 0.00007 0.00266 0.00203
Cu3 -0.00026 0.00014 0.00237
Cu4 -0.00018 0.00241 -0.00282
Cu5 -0.00012 0.00307 0.00142
Cu6 0.00002 0.00171 -0.00315
Cu7 0.00022 0.00372 0.00202
Cu8 -0.00006 0.00452 -0.00342
Cu9 0.00003 -0.00054 -0.00033
Cu10 -0.00007 0.00263 -0.00123
Cu11 -0.00006 -0.00213 0.00200
Cu12 -0.00016 -0.00411 -0.00279

O15 moved by 0.01500 0.00000 0.00000
O1 0.00007 -0.00019 0.00156
O2 0.00008 0.00072 -0.00160
O3 -0.00017 -0.00254 -0.00316
O4 0.00010 -0.00083 0.00127
O5 0.00009 0.00099 -0.00201
O6 0.00089 -0.00127 0.00228
O7 0.00762 0.00224 0.00075
O8 -0.00014 -0.00373 -0.00182
O9 0.00007 0.00134 0.00293
O10 -0.00008 -0.00023 -0.00171
O11 0.00024 -0.00057 -0.00187
O12 -0.00011 0.00127 0.00212
O13 0.00004 0.00147 -0.00064
O14 0.01068 0.00321 -0.00121
O15 -0.09464 -0.00729 -0.00425
O16 0.00003 0.00895 0.00294
O17 -0.00006 0.00048 0.00343
O18 -0.00022 0.00072 -0.00026
O19 -0.00023 -0.00617 0.00144
O20 -0.00001 0.00035 0.00413
O21 0.00006 0.00144 0.00003
O22 -0.00206 -0.00122 -0.00077
O23 0.00102 -0.00200 0.00854
O24 -0.00016 -0.00056 -0.00021
Na1 0.00007 0.00015 -0.00054
Na2 0.00006 -0.00354 -0.00104
Na3 0.02892 -0.00116 -0.00123
Na4 0.00007 -0.00043 0.00099
Na5 -0.00011 -0.00061 -0.00012
Na6 -0.00002 -0.00073 0.00085
Na7 0.00010 0.00133 -0.00077
Na8 -0.00001 -0.00078 0.00146
Na9 0.00052 0.00124 -0.00138
Na10 0.00010 -0.00123 -0.00045
Na11 0.00000 0.00098 -0.00130
Na12 0.00008 -0.00177 -0.00078
Fe1 -0.00009 0.00009 -0.00215
Fe2 0.00008 0.00030 0.00336
Fe3 -0.00008 0.00110 -0.00026
Fe4 0.01075 0.00109 0.00044
Fe5 0.00009 -0.00171 0.00383
Fe6 0.00040 -0.00065 -0.00010
Fe7 0.00002 -0.00248 -0.00010
Fe8 0.03600 0.00761 0.00359
Fe9 -0.00001 -0.00061 -0.00429
Fe10 -0.00005 0.00001 0.00160
Fe11 -0.00005 0.00027 -0.00369
Fe12 0.00056 -0.00234 -0.00296
Cu1 0.00014 -0.00475 0.00314
Cu2 0.00008 0.00252 0.00207
Cu3 -0.00025 -0.00419 -0.00138
Cu4 -0.00018 0.00261 -0.00246
Cu5 -0.00015 0.00072 0.00045
Cu6 0.00001 0.00072 -0.00330
Cu7 0.00022 0.00402 0.00164
Cu8 -0.00006 0.00452 -0.00395
Cu9 0.00003 -0.00047 -0.00001
Cu10 -0.00007 0.00417 -0.00137
Cu11 -0.00006 -0.00239 0.00200
Cu12 -0.00013 -0.00035 -0.00389

O15 moved by -0.01500 0.00000 0.00000
O1 0.00007 0.00002 0.00160
O2 0.00010 0.00079 -0.00204
O3 -0.00016 -0.00248 -0.00350
O4 0.00010 -0.00076 0.00127
O5 0.00009 0.00107 -0.00210
O6 -0.00073 0.00031 0.00022
O7 -0.00673 0.00120 0.00195
O8 -0.00014 -0.00369 -0.00188
O9 0.00003 0.00133 0.00306
O10 -0.00007 -0.00017 -0.00226
O11 0.00012 -0.00088 -0.00238
O12 -0.00011 0.00131 0.00217
O13 0.00004 0.00134 -0.00065
O14 -0.00930 -0.00426 0.00179
O15 0.09407 0.00798 0.00849
O16 0.00003 0.00887 0.00294
O17 -0.00005 0.00036 0.00346
O18 0.00018 0.00049 -0.00090
O19 -0.00006 -0.00578 0.00079
O20 -0.00001 0.00032 0.00415
O21 0.00006 0.00138 -0.00006
O22 0.00300 0.00015 0.00247
O23 -0.00081 -0.00006 0.00399
O24 -0.00016 -0.00059 -0.00024
Na1 -0.00003 -0.00016 -0.00078
Na2 0.00005 -0.00357 -0.00105
Na3 -0.02935 0.00011 -0.00055
Na4 0.00007 -0.00066 0.00109
Na5 -0.00011 -0.00062 -0.00011
Na6 -0.00002 -0.00076 0.00096
Na7 0.00010 0.00133 -0.00077
Na8 -0.00001 -0.00066 0.00156
Na9 -0.00073 -0.00217 0.00058
Na10 0.00022 -0.00087 -0.00031
Na11 -0.00023 0.00111 -0.00151
Na12 0.00008 -0.00178 -0.00078
Fe1 -0.00009 -0.00001 -0.00226
Fe2 0.00008 0.00025 0.00403
Fe3 -0.00008 0.00099 -0.00018
Fe4 -0.01098 0.00140 -0.00511
Fe5 0.00009 -0.00172 0.00394
Fe6 -0.00061 -0.00021 0.00109
Fe7 0.00002 -0.00240 -0.00005
Fe8 -0.03693 -0.00246 -0.00852
Fe9 -0.00001 -0.00051 -0.00431
Fe10 -0.00005 -0.00019 0.00235
Fe11 -0.00005 0.00031 -0.00380
Fe12 -0.00033 -0.00166 -0.00161
Cu1 0.00014 -0.00473 0.00313
Cu2 0.00006 0.00251 0.00201
Cu3 -0.00034 -0.00390 -0.00107
Cu4 -0.00019 0.00261 -0.00249
Cu5 -0.00011 0.00086 0.00052
Cu6 0.00002 0.00076 -0.00331
Cu7 0.00022 0.00401 0.00169
Cu8 -0.00006 0.00448 -0.00392
Cu9 0.00003 -0.00046 -0.00004
Cu10 -0.00007 0.00397 -0.00136
Cu11 -0.00007 -0.00236 0.00200
Cu12 -0.00016 -0.00123 -0.00363

O15 moved by -0.00146 0.01493 -0.00001
O1 0.00007 0.00263 0.00106
O2 0.00009 0.00031 -0.00301
O3 -0.00017 -0.00497 -0.00523
O4 0.00010 0.00135 0.00112
O5 0.00009 0.00213 -0.00244
O6 0.00009 0.00489 -0.01109
O7 -0.00046 -0.00980 -0.01595
O8 -0.00014 -0.00260 -0.00189
O9 0.00006 0.00624 0.00406
O10 -0.00007 0.00028 -0.00656
O11 0.00019 -0.00459 -0.00800
O12 -0.00011 0.00360 0.00261
O13 0.00004 0.00285 0.00053
O14 0.00213 0.02687 -0.00076
O15 0.00161 -0.15975 0.00786
O16 0.00003 0.01140 0.00409
O17 -0.00005 0.00424 0.00609
O18 -0.00006 -0.00178 0.00170
O19 -0.00017 -0.00938 0.00077
O20 -0.00001 0.00287 0.00584
O21 0.00006 0.00198 0.00009
O22 0.00032 -0.00776 0.01755
O23 -0.00083 -0.00688 0.00002
O24 -0.00016 0.00032 -0.00002
Na1 0.00001 -0.00490 0.00043
Na2 0.00005 -0.00323 -0.00020
Na3 -0.00340 0.01797 0.00920
Na4 0.00007 -0.00245 0.00217
Na5 -0.00011 -0.00140 -0.00041
Na6 -0.00002 -0.00123 0.00131
Na7 0.00010 0.00061 -0.00076
Na8 -0.00001 -0.00097 0.00094
Na9 0.00090 0.01077 -0.00493
Na10 0.00014 -0.00275 -0.00331
Na11 -0.00003 -0.00382 -0.00523
Na12 0.00008 -0.00168 -0.00154
Fe1 -0.00010 -0.00299 -0.00167
Fe2 0.00008 0.00143 0.00837
Fe3 -0.00008 -0.00077 0.00054
Fe4 -0.00112 0.06556 -0.01753
Fe5 0.00009 -0.00261 0.00409
Fe6 -0.00015 0.00190 0.01248
Fe7 0.00001 -0.00376 -0.00054
Fe8 0.00153 0.05011 0.01630
Fe9 -0.00002 -0.00331 -0.00693
Fe10 -0.00005 0.00227 0.00225
Fe11 -0.00006 -0.00344 -0.00596
Fe12 0.00000 0.01050 -0.00572
Cu1 0.00014 -0.00334 0.00348
Cu2 0.00007 0.00345 0.00227
Cu3 -0.00029 -0.00019 0.00215
Cu4 -0.00019 0.00232 -0.00236
Cu5 -0.00012 0.00294 0.00143
Cu6 0.00002 -0.00033 -0.00339
Cu7 0.00022 0.00372 0.00173
Cu8 -0.00005 0.00339 -0.00467
Cu9 0.00003 -0.00063 -0.00012
Cu10 -0.00007 0.00531 -0.00115
Cu11 -0.00007 -0.00209 0.00235
Cu12 -0.00016 -0.00100 -0.00369

O15 moved by 0.00146 -0.01493 0.00001
O1 0.00007 -0.00276 0.00210
O2 0.00009 0.00121 -0.00066
O3 -0.00017 -0.00002 -0.00144
O4 0.00010 -0.00289 0.00146
O5 0.00009 -0.00006 -0.00165
O6 0.00007 -0.00570 0.01345
O7 0.00136 0.01292 0.01881
O8 -0.00014 -0.00483 -0.00180
O9 0.00004 -0.00352 0.00191
O10 -0.00008 -0.00067 0.00257
O11 0.00017 0.00310 0.00374
O12 -0.00011 -0.00090 0.00167
O13 0.00004 -0.00008 -0.00182
O14 -0.00069 -0.02769 0.00165
O15 -0.00164 0.15802 0.00062
O16 0.00003 0.00638 0.00179
O17 -0.00006 -0.00342 0.00080
O18 0.00002 0.00302 -0.00294
O19 -0.00012 -0.00249 0.00140
O20 -0.00001 -0.00221 0.00241
O21 0.00006 0.00084 -0.00011
O22 0.00071 0.00627 -0.01619
O23 0.00103 0.00513 0.01235
O24 -0.00016 -0.00148 -0.00041
Na1 0.00003 0.00484 -0.00175
Na2 0.00006 -0.00393 -0.00195
Na3 0.00325 -0.01803 -0.01011
Na4 0.00007 0.00134 -0.00009
Na5 -0.00011 0.00017 0.00015
Na6 -0.00002 -0.00028 0.00051
Na7 0.00010 0.00206 -0.00078
Na8 -0.00001 -0.00047 0.00210
Na9 -0.00124 -0.01291 0.00516
Na10 0.00018 0.00068 0.00251
Na11 -0.00020 0.00594 0.00239
Na12 0.00008 -0.00194 0.00006
Fe1 -0.00008 0.00299 -0.00274
Fe2 0.00008 -0.00089 -0.00096
Fe3 -0.00008 0.00282 -0.00102
Fe4 0.00080 -0.05842 0.00877
Fe5 0.00009 -0.00081 0.00366
Fe6 -0.00006 -0.00270 -0.01141
Fe7 0.00002 -0.00109 0.00037
Fe8 -0.00321 -0.04685 -0.02333
Fe9 0.00000 0.00222 -0.00166
Fe10 -0.00005 -0.00250 0.00176
Fe11 -0.00004 0.00399 -0.00149
Fe12 0.00022 -0.01458 0.00146
Cu1 0.00014 -0.00617 0.00276
Cu2 0.00008 0.00156 0.00180
Cu3 -0.00030 -0.00789 -0.00456
Cu4 -0.00018 0.00289 -0.00261
Cu5 -0.00014 -0.00133 -0.00047
Cu6 0.00002 0.00181 -0.00322
Cu7 0.00022 0.00433 0.00159
Cu8 -0.00006 0.00562 -0.00319
Cu9 0.00003 -0.00029 0.00008
Cu10 -0.00007 0.00279 -0.00157
Cu11 -0.00006 -0.00268 0.00167
Cu12 -0.00013 -0.00066 -0.00379

O15 moved by -0.00005 -0.00380 0.01451
O1 0.00007 -0.00220 0.00173
O2 0.00008 -0.00016 0.00281
O3 -0.00017 -0.00300 0.00046
O4 0.00010 -0.00174 0.00158
O5 0.00009 0.00011 -0.00109
O6 0.00021 -0.00764 0.00820
O7 -0.00024 -0.00528 0.03444
O8 -0.00014 -0.00417 -0.00109
O9 0.00004 -0.00066 0.00153
O10 -0.00007 -0.00208 0.00371
O11 0.00016 0.00134 0.00566
O12 -0.00011 0.00071 0.00160
O13 0.00005 0.00395 0.00019
O14 0.00057 -0.00729 -0.01979
O15 -0.00396 0.04250 -0.15084
O16 0.00003 0.00994 0.00267
O17 -0.00006 0.00172 0.00160
O18 -0.00008 0.00011 0.00647
O19 -0.00015 -0.01031 0.00644
O20 -0.00001 0.00015 0.00330
O21 0.00006 0.00190 0.00112
O22 -0.00069 0.01294 0.01486
O23 0.00087 -0.01195 0.02355
O24 -0.00016 -0.00015 0.00043
Na1 0.00003 0.00320 0.00010
Na2 0.00006 -0.00337 -0.00144
Na3 -0.00084 0.00533 0.02163
Na4 0.00007 0.00147 0.00012
Na5 -0.00011 -0.00042 -0.00010
Na6 -0.00002 -0.00032 -0.00023
Na7 0.00010 0.00136 -0.00081
Na8 -0.00001 -0.00173 -0.00023
Na9 -0.00155 -0.00846 0.01324
Na10 0.00009 -0.00459 -0.00135
Na11 -0.00002 -0.00034 0.00331
Na12 0.00008 -0.00204 -0.00042
Fe1 -0.00009 0.00157 -0.00191
Fe2 0.00008 0.00139 -0.00388
Fe3 -0.00008 0.00228 -0.00140
Fe4 0.00008 -0.01991 0.03761
Fe5 0.00009 -0.00153 0.00240
Fe6 -0.00015 0.00454 -0.01304
Fe7 0.00001 -0.00365 -0.00107
Fe8 0.00634 -0.00264 0.03976
Fe9 -0.00001 -0.00213 -0.00326
Fe10 -0.00005 0.00247 -0.00559
Fe11 -0.00004 0.00073 -0.00122
Fe12 0.00013 0.00145 -0.01726
Cu1 0.00015 -0.00525 0.00324
Cu2 0.00009 0.00223 0.00291
Cu3 -0.00036 -0.01044 -0.00707
Cu4 -0.00019 0.00279 -0.00218
Cu5 -0.00013 -0.00113 -0.00057
Cu6 0.00002 0.00026 -0.00323
Cu7 0.00022 0.00432 0.00122
Cu8 -0.00006 0.00524 -0.00432
Cu9 0.00003 -0.00028 0.00029
Cu10 -0.00007 0.00596 -0.00155
Cu11 -0.00006 -0.00295 0.00210
Cu12 -0.00013 0.00568 -0.00551

O15 moved by 0.00005 0.00380 -0.01451
O1 0.00007 0.00205 0.00143
O2 0.00010 0.00168 -0.00650
O3 -0.00016 -0.00202 -0.00716
O4 0.00010 0.00016 0.00097
O5 0.00009 0.00196 -0.00302
O6 -0.00003 0.00685 -0.00579
O7 0.00122 0.00876 -0.03223
O8 -0.00014 -0.00325 -0.00262
O9 0.00006 0.00334 0.00447
O10 -0.00008 0.00170 -0.00774
O11 0.00020 -0.00282 -0.01000
O12 -0.00011 0.00190 0.00270
O13 0.00003 -0.00116 -0.00148
O14 0.00077 0.00578 0.02103
O15 0.00383 -0.04440 0.15783
O16 0.00003 0.00787 0.00321
O17 -0.00006 -0.00089 0.00529
O18 0.00004 0.00113 -0.00769
O19 -0.00013 -0.00160 -0.00426
O20 -0.00001 0.00052 0.00498
O21 0.00006 0.00093 -0.00116
O22 0.00154 -0.01416 -0.01341
O23 -0.00063 0.01007 -0.01105
O24 -0.00016 -0.00100 -0.00088
Na1 0.00001 -0.00324 -0.00145
Na2 0.00005 -0.00375 -0.00065
Na3 0.00043 -0.00555 -0.02211
Na4 0.00007 -0.00258 0.00196
Na5 -0.00011 -0.00081 -0.00014
Na6 -0.00002 -0.00119 0.00206
Na7 0.00010 0.00130 -0.00073
Na8 -0.00001 0.00030 0.00326
Na9 0.00122 0.00603 -0.01302
Na10 0.00023 0.00251 0.00056
Na11 -0.00020 0.00248 -0.00610
Na12 0.00008 -0.00151 -0.00112
Fe1 -0.00009 -0.00151 -0.00251
Fe2 0.00008 -0.00085 0.01135
Fe3 -0.00008 -0.00021 0.00096
Fe4 -0.00058 0.02659 -0.04538
Fe5 0.00009 -0.00190 0.00538
Fe6 -0.00006 -0.00547 0.01420
Fe7 0.00002 -0.00122 0.00093
Fe8 -0.00733 0.00706 -0.04675
Fe9 -0.00001 0.00102 -0.00533
Fe10 -0.00005 -0.00268 0.00961
Fe11 -0.00005 -0.00015 -0.00627
Fe12 0.00010 -0.00550 0.01290
Cu1 0.00014 -0.00423 0.00303
Cu2 0.00006 0.00281 0.00118
Cu3 -0.00023 0.00245 0.00471
Cu4 -0.00018 0.00242 -0.00278
Cu5 -0.00013 0.00274 0.00156
Cu6 0.00002 0.00122 -0.00337
Cu7 0.00023 0.00370 0.00211
Cu8 -0.00005 0.00376 -0.00354
Cu9 0.00003 -0.00066 -0.00034
Cu10 -0.00008 0.00217 -0.00118
Cu11 -0.00006 -0.00180 0.00191
Cu12 -0.00016 -0.00730 -0.00200

O16 moved by 0.01500 0.00000 0.00000
O1 0.00009 -0.00008 0.00156
O2 0.00011 0.00078 -0.00183
O3 0.00008 -0.00250 -0.00333
O4 0.00012 -0.00080 0.00124
O5 0.00019 0.00104 -0.00209
O6 0.00008 -0.00044 0.00121
O7 0.00047 0.00167 0.00140
O8 0.00005 -0.00372 -0.00189
O9 0.00027 0.00134 0.00298
O10 -0.00006 -0.00019 -0.00200
O11 0.00016 -0.00073 -0.00214
O12 0.00003 0.00130 0.00213
O13 0.01758 0.00080 -0.00042
O14 0.00069 -0.00069 0.00039
O15 0.00001 0.00089 0.00289
O16 -0.11068 0.01084 0.00484
O17 0.00551 0.00041 0.00346
O18 0.00001 0.00061 -0.00058
O19 -0.00060 -0.00595 0.00110
O20 0.00525 0.00034 0.00414
O21 0.00083 0.00150 -0.00014
O22 0.00041 -0.00067 0.00076
O23 0.00021 -0.00097 0.00621
O24 0.00650 -0.00070 -0.00006
Na1 0.00002 -0.00001 -0.00066
Na2 0.00005 -0.00356 -0.00104
Na3 -0.00021 0.00014 -0.00009
Na4 0.00007 -0.00056 0.00105
Na5 -0.00011 -0.00061 -0.00011
Na6 -0.00001 -0.00077 0.00092
Na7 0.00032 0.00136 -0.00073
Na8 0.00002 -0.00074 0.00149
Na9 -0.00011 -0.00054 -0.00037
Na10 0.00021 -0.00105 -0.00042
Na11 -0.00014 0.00106 -0.00139
Na12 0.00015 -0.00178 -0.00077
Fe1 -0.00008 0.00003 -0.00217
Fe2 0.00005 0.00026 0.00371
Fe3 -0.00010 0.00103 -0.00017
Fe4 -0.00012 0.00130 -0.00254
Fe5 0.00021 -0.00169 0.00398
Fe6 -0.00010 -0.00043 0.00054
Fe7 0.00902 -0.00219 -0.00040
Fe8 -0.00070 0.00162 -0.00387
Fe9 0.05912 -0.00169 -0.00612
Fe10 -0.00001 -0.00011 0.00198
Fe11 -0.00015 0.00029 -0.00369
Fe12 0.00011 -0.00199 -0.00224
Cu1 -0.00021 -0.00474 0.00313
Cu2 0.00009 0.00251 0.00204
Cu3 -0.00030 -0.00404 -0.00121
Cu4 -0.00035 0.00260 -0.00248
Cu5 0.00002 0.00080 0.00049
Cu6 0.00456 0.00038 -0.00347
Cu7 -0.00034 0.00400 0.00167
Cu8 0.00052 0.00446 -0.00392
Cu9 0.00168 -0.00048 -0.00003
Cu10 0.00059 0.00406 -0.00136
Cu11 -0.00040 -0.00237 0.00199
Cu12 -0.00055 -0.00081 -0.00376

O16 moved by -0.01500 0.00000 0.00000
O1 0.00005 -0.00008 0.00155
O2 0.00007 0.00075 -0.00183
O3 -0.00041 -0.00251 -0.00332
O4 0.00008 -0.00078 0.00125
O5 -0.00001 0.00104 -0.00207
O6 0.00009 -0.00045 0.00121
O7 0.00047 0.00166 0.00139
O8 -0.00033 -0.00370 -0.00187
O9 -0.00017 0.00134 0.00295
O10 -0.00008 -0.00020 -0.00200
O11 0.00020 -0.00075 -0.00214
O12 -0.00025 0.00133 0.00211
O13 -0.01751 0.00127 -0.00049
O14 0.00069 -0.00070 0.00038
O15 0.00001 0.00088 0.00288
O16 0.11075 0.01162 0.00686
O17 -0.00562 0.00052 0.00354
O18 -0.00005 0.00059 -0.00059
O19 0.00031 -0.00596 0.00110
O20 -0.00526 0.00056 0.00381
O21 -0.00071 0.00145 -0.00003
O22 0.00042 -0.00068 0.00075
O23 -0.00001 -0.00099 0.00620
O24 -0.00683 -0.00053 -0.00026
Na1 0.00002 0.00000 -0.00065
Na2 0.00006 -0.00357 -0.00104
Na3 -0.00021 0.00015 -0.00009
Na4 0.00007 -0.00055 0.00105
Na5 -0.00011 -0.00062 -0.00011
Na6 -0.00003 -0.00075 0.00091
Na7 -0.00012 0.00132 -0.00076
Na8 -0.00004 -0.00072 0.00150
Na9 -0.00012 -0.00054 -0.00037
Na10 0.00011 -0.00102 -0.00039
Na11 -0.00008 0.00108 -0.00138
Na12 0.00001 -0.00180 -0.00078
Fe1 -0.00010 0.00002 -0.00216
Fe2 0.00010 0.00028 0.00371
Fe3 -0.00006 0.00103 -0.00019
Fe4 -0.00012 0.00131 -0.00253
Fe5 -0.00004 -0.00173 0.00391
Fe6 -0.00010 -0.00041 0.00054
Fe7 -0.00899 -0.00257 -0.00014
Fe8 -0.00071 0.00163 -0.00386
Fe9 -0.05915 -0.00308 -0.00791
Fe10 -0.00009 -0.00009 0.00197
Fe11 0.00005 0.00027 -0.00369
Fe12 0.00012 -0.00197 -0.00223
Cu1 0.00050 -0.00474 0.00312
Cu2 0.00006 0.00251 0.00204
Cu3 -0.00028 -0.00403 -0.00121
Cu4 -0.00002 0.00261 -0.00247
Cu5 -0.00028 0.00080 0.00050
Cu6 -0.00452 0.00048 -0.00342
Cu7 0.00079 0.00401 0.00168
Cu8 -0.00064 0.00445 -0.00395
Cu9 -0.00163 -0.00051 -0.00005
Cu10 -0.00073 0.00406 -0.00136
Cu11 0.00027 -0.00237 0.00200
Cu12 0.00026 -0.00080 -0.00375

O16 moved by -0.00146 0.01493 -0.00001
O1 0.00007 0.00034 0.00042
O2 0.00009 0.00594 -0.00285
O3 -0.00020 0.00101 -0.00469
O4 0.00010 -0.00387 -0.00144
O5 0.00008 0.00266 -0.00752
O6 0.00008 0.00157 0.00255
O7 0.00048 0.00435 0.00357
O8 -0.00016 -0.00706 -0.00912
O9 0.00003 -0.00170 0.00598
O10 -0.00008 0.00280 -0.00239
O11 0.00017 0.00249 -0.00168
O12 -0.00013 -0.00299 0.00202
O13 -0.00187 0.04537 -0.00603
O14 0.00072 0.00241 0.00358
O15 0.00005 0.00337 0.00459
O16 0.01007 -0.23950 -0.02775
O17 -0.00073 0.00451 0.03477
O18 -0.00003 0.00801 -0.00017
O19 -0.00010 -0.00308 0.00194
O20 -0.00061 -0.01372 -0.00006
O21 0.00000 0.00767 -0.01329
O22 0.00060 0.00544 0.00316
O23 0.00013 0.00399 0.00751
O24 -0.00083 -0.01095 -0.01604
Na1 0.00002 -0.00125 -0.00216
Na2 0.00005 -0.00077 -0.00008
Na3 -0.00022 -0.00132 -0.00093
Na4 0.00007 -0.00230 0.00119
Na5 -0.00011 0.00296 0.00165
Na6 -0.00002 -0.00411 0.00223
Na7 0.00008 0.00747 0.00014
Na8 -0.00001 -0.00739 0.00309
Na9 -0.00010 -0.00234 -0.00091
Na10 0.00011 -0.00797 -0.00432
Na11 -0.00008 -0.00218 -0.00509
Na12 0.00007 0.00084 0.00070
Fe1 -0.00009 0.00229 -0.00210
Fe2 0.00008 -0.00433 0.00521
Fe3 -0.00008 0.00134 0.00578
Fe4 -0.00008 -0.00137 -0.00584
Fe5 0.00007 -0.00129 0.01832
Fe6 -0.00010 -0.00366 -0.00051
Fe7 -0.00068 0.04774 -0.00937
Fe8 -0.00109 -0.00113 -0.00648
Fe9 -0.00476 0.05546 0.00458
Fe10 -0.00005 -0.00605 0.00391
Fe11 0.00001 0.01352 -0.00963
Fe12 0.00017 -0.00891 -0.00379
Cu1 0.00018 -0.00639 0.00436
Cu2 0.00007 0.00164 0.00216
Cu3 -0.00029 -0.00572 -0.00201
Cu4 -0.00017 0.00225 -0.00300
Cu5 -0.00014 -0.00038 -0.00019
Cu6 -0.00040 0.09733 0.03246
Cu7 0.00028 0.00479 0.00139
Cu8 -0.00015 0.01108 -0.00542
Cu9 -0.00014 0.00515 0.00323
Cu10 -0.00013 0.00188 -0.00279
Cu11 -0.00004 -0.00306 0.00141
Cu12 -0.00010 -0.00307 -0.00440

O16 moved by 0.00146 -0.01493 0.00001
O1 0.00007 -0.00050 0.00275
O2 0.00010 -0.00448 -0.00078
O3 -0.00014 -0.00608 -0.00187
O4 0.00010 0.00233 0.00402
O5 0.00010 -0.00061 0.00348
O6 0.00009 -0.00248 -0.00012
O7 0.00046 -0.00104 -0.00078
O8 -0.00012 -0.00031 0.00551
O9 0.00007 0.00439 -0.00004
O10 -0.00007 -0.00323 -0.00157
O11 0.00019 -0.00403 -0.00257
O12 -0.00009 0.00567 0.00226
O13 0.00209 -0.04357 0.00487
O14 0.00066 -0.00380 -0.00283
O15 -0.00003 -0.00165 0.00114
O16 -0.01081 0.25282 0.02758
O17 0.00062 -0.00361 -0.02828
O18 -0.00001 -0.00685 -0.00105
O19 -0.00018 -0.00872 0.00024
O20 0.00057 0.01438 0.00820
O21 0.00013 -0.00497 0.01348
O22 0.00023 -0.00680 -0.00173
O23 0.00007 -0.00603 0.00481
O24 0.00052 0.00999 0.01569
Na1 0.00002 0.00125 0.00085
Na2 0.00006 -0.00640 -0.00204
Na3 -0.00021 0.00164 0.00076
Na4 0.00007 0.00122 0.00089
Na5 -0.00011 -0.00426 -0.00191
Na6 -0.00002 0.00264 -0.00043
Na7 0.00012 -0.00490 -0.00172
Na8 -0.00001 0.00603 -0.00009
Na9 -0.00013 0.00132 0.00020
Na10 0.00021 0.00594 0.00358
Na11 -0.00014 0.00430 0.00233
Na12 0.00009 -0.00446 -0.00225
Fe1 -0.00009 -0.00226 -0.00231
Fe2 0.00007 0.00498 0.00215
Fe3 -0.00008 0.00072 -0.00630
Fe4 -0.00017 0.00401 0.00079
Fe5 0.00011 -0.00215 -0.01071
Fe6 -0.00011 0.00288 0.00157
Fe7 0.00062 -0.05568 0.01247
Fe8 -0.00032 0.00440 -0.00120
Fe9 0.00543 -0.05677 -0.01413
Fe10 -0.00005 0.00592 -0.00002
Fe11 -0.00010 -0.01304 0.00221
Fe12 0.00007 0.00500 -0.00052
Cu1 0.00011 -0.00302 0.00175
Cu2 0.00008 0.00339 0.00194
Cu3 -0.00030 -0.00230 -0.00040
Cu4 -0.00020 0.00292 -0.00190
Cu5 -0.00013 0.00202 0.00117
Cu6 0.00056 -0.08749 -0.03538
Cu7 0.00017 0.00325 0.00199
Cu8 0.00004 -0.00223 -0.00225
Cu9 0.00019 -0.00584 -0.00328
Cu10 -0.00002 0.00618 0.00011
Cu11 -0.00009 -0.00167 0.00249
Cu12 -0.00019 0.00153 -0.00298

O16 moved by -0.00005 -0.00380 0.01451
O1 0.00007 -0.00159 0.00773
O2 0.00009 -0.00312 -0.00175
O3 -0.00017 -0.00493 -0.00337
O4 0.00010 -0.00123 0.00726
O5 0.00009 -0.00178 0.00592
O6 0.00009 -0.00028 0.00253
O7 0.00047 0.00191 0.00222
O8 -0.00014 -0.00262 0.00763
O9 0.00006 0.00014 0.01036
O10 -0.00007 -0.00198 -0.00109
O11 0.00018 -0.00126 -0.00154
O12 -0.00011 -0.00156 0.00805
O13 0.00013 -0.01183 -0.02890
O14 0.00068 0.00178 0.00168
O15 0.00000 0.00136 0.00246
O16 -0.00042 0.04827 -0.16314
O17 -0.00019 0.01995 0.02439
O18 -0.00002 -0.00228 -0.00219
O19 -0.00014 -0.00750 0.00077
O20 0.00014 -0.01014 0.02405
O21 0.00004 -0.00814 0.00969
O22 0.00036 0.00066 -0.00153
O23 0.00010 -0.00072 0.00526
O24 -0.00004 -0.00568 0.02833
Na1 0.00002 -0.00071 -0.00266
Na2 0.00006 -0.00343 -0.00218
Na3 -0.00021 0.00008 -0.00019
Na4 0.00007 0.00048 -0.00038
Na5 -0.00011 -0.00260 -0.00208
Na6 -0.00002 0.00246 -0.00025
Na7 0.00010 -0.00491 -0.00447
Na8 -0.00001 0.00351 0.00303
Na9 -0.00012 -0.00068 0.00000
Na10 0.00018 -0.00167 0.00430
Na11 -0.00008 -0.00252 -0.00243
Na12 0.00008 0.00088 -0.00136
Fe1 -0.00009 0.00262 -0.01161
Fe2 0.00007 0.00255 0.00278
Fe3 -0.00008 0.00303 -0.01103
Fe4 -0.00014 0.00013 -0.00378
Fe5 0.00010 0.00346 -0.01368
Fe6 -0.00011 0.00018 -0.00110
Fe7 -0.00028 -0.03851 0.05305
Fe8 -0.00065 0.00080 -0.00278
Fe9 0.00051 0.00509 0.06654
Fe10 -0.00005 0.00277 0.00232
Fe11 -0.00006 0.00279 -0.01838
Fe12 0.00012 -0.00127 -0.00004
Cu1 0.00015 -0.00436 0.00313
Cu2 0.00008 0.00293 0.00228
Cu3 -0.00030 -0.00423 -0.00140
Cu4 -0.00018 0.00343 -0.00267
Cu5 -0.00013 0.00097 0.00099
Cu6 0.00000 0.00344 0.00032
Cu7 0.00022 0.00671 0.00323
Cu8 -0.00006 0.00767 0.00017
Cu9 0.00002 -0.00023 -0.00166
Cu10 -0.00008 0.00435 -0.00165
Cu11 -0.00006 -0.00251 0.00246
Cu12 -0.00014 -0.00030 -0.00382

O16 moved by 0.00005 0.00380 -0.01451
O1 0.00007 0.00142 -0.00456
O2 0.00009 0.00459 -0.00193
O3 -0.00016 -0.00010 -0.00330
O4 0.00010 -0.00033 -0.00469
O5 0.00009 0.00380 -0.00998
O6 0.00008 -0.00062 -0.00009
O7 0.00046 0.00141 0.00059
O8 -0.00014 -0.00478 -0.01125
O9 0.00005 0.00250 -0.00439
O10 -0.00007 0.00156 -0.00291
O11 0.00018 -0.00024 -0.00273
O12 -0.00011 0.00419 -0.00377
O13 -0.00006 0.01477 0.02720
O14 0.00071 -0.00316 -0.00089
O15 0.00002 0.00041 0.00330
O16 0.00053 -0.02294 0.16647
O17 0.00009 -0.01944 -0.01768
O18 -0.00002 0.00349 0.00099
O19 -0.00015 -0.00443 0.00142
O20 -0.00017 0.01094 -0.01630
O21 0.00008 0.01083 -0.00967
O22 0.00047 -0.00199 0.00303
O23 0.00010 -0.00123 0.00714
O24 -0.00027 0.00435 -0.02816
Na1 0.00001 0.00071 0.00134
Na2 0.00005 -0.00372 0.00008
Na3 -0.00021 0.00021 0.00001
Na4 0.00007 -0.00156 0.00246
Na5 -0.00011 0.00133 0.00182
Na6 -0.00002 -0.00392 0.00207
Na7 0.00010 0.00749 0.00287
Na8 -0.00001 -0.00492 0.00003
Na9 -0.00011 -0.00039 -0.00074
Na10 0.00014 -0.00044 -0.00511
Na11 -0.00014 0.00463 -0.00038
Na12 0.00008 -0.00446 -0.00020
Fe1 -0.00009 -0.00256 0.00720
Fe2 0.00008 -0.00197 0.00464
Fe3 -0.00008 -0.00095 0.01053
Fe4 -0.00011 0.00249 -0.00130
Fe5 0.00007 -0.00679 0.02130
Fe6 -0.00010 -0.00100 0.00217
Fe7 0.00028 0.02883 -0.04901
Fe8 -0.00076 0.00244 -0.00496
Fe9 -0.00052 -0.00774 -0.07587
Fe10 -0.00004 -0.00294 0.00168
Fe11 -0.00004 -0.00212 0.01092
Fe12 0.00011 -0.00270 -0.00442
Cu1 0.00014 -0.00512 0.00312
Cu2 0.00007 0.00211 0.00180
Cu3 -0.00029 -0.00383 -0.00102
Cu4 -0.00018 0.00179 -0.00228
Cu5 -0.00013 0.00062 0.00000
Cu6 0.00004 -0.00268 -0.00722
Cu7 0.00022 0.00131 0.00011
Cu8 -0.00005 0.00116 -0.00801
Cu9 0.00004 -0.00071 0.00158
Cu10 -0.00007 0.00378 -0.00106
Cu11 -0.00007 -0.00225 0.00154
Cu12 -0.00015 -0.00131 -0.00369

O17 moved by 0.01500 0.00000 0.00000
O1 0.00026 -0.00009 0.00161
O2 0.00010 0.00075 -0.00183
O3 -0.00015 -0.00251 -0.00334
O4 0.00018 -0.00081 0.00129
O5 0.00011 0.00103 -0.00204
O6 0.00009 -0.00043 0.00123
O7 0.00046 0.00169 0.00142
O8 -0.00012 -0.00371 -0.00183
O9 0.00714 0.00128 0.00313
O10 -0.00007 -0.00020 -0.00199
O11 0.00018 -0.00073 -0.00213
O12 0.00049 0.00124 0.00217
O13 0.00671 0.00121 -0.00026
O14 0.00054 -0.00065 0.00043
O15 0.00000 0.00091 0.00288
O16 0.00559 0.00876 0.00269
O17 -0.10791 -0.00323 -0.00182
O18 -0.00002 0.00062 -0.00061
O19 -0.00017 -0.00597 0.00110
O20 0.01573 0.00055 0.00399
O21 0.00023 0.00141 0.00001
O22 0.00096 -0.00071 0.00078
O23 0.00012 -0.00096 0.00620
O24 0.00013 -0.00056 -0.00020
Na1 0.00016 -0.00002 -0.00067
Na2 0.00006 -0.00355 -0.00105
Na3 -0.00021 0.00014 -0.00010
Na4 0.00007 -0.00055 0.00103
Na5 -0.00011 -0.00061 -0.00012
Na6 -0.00002 -0.00074 0.00091
Na7 0.00010 0.00132 -0.00077
Na8 0.00001 -0.00071 0.00152
Na9 -0.00011 -0.00055 -0.00037
Na10 0.00196 -0.00104 -0.00043
Na11 0.01324 0.00177 -0.00077
Na12 0.00011 -0.00176 -0.00077
Fe1 0.00011 0.00007 -0.00226
Fe2 0.00008 0.00027 0.00371
Fe3 -0.00009 0.00105 -0.00025
Fe4 -0.00011 0.00127 -0.00257
Fe5 0.00010 -0.00171 0.00385
Fe6 -0.00010 -0.00043 0.00051
Fe7 -0.00030 -0.00247 -0.00008
Fe8 -0.00066 0.00158 -0.00388
Fe9 0.04249 0.00240 0.00023
Fe10 -0.00006 -0.00010 0.00200
Fe11 0.01271 0.00053 -0.00383
Fe12 0.00013 -0.00200 -0.00223
Cu1 0.00015 -0.00475 0.00314
Cu2 0.00008 0.00251 0.00204
Cu3 -0.00029 -0.00404 -0.00122
Cu4 -0.00020 0.00261 -0.00248
Cu5 -0.00012 0.00079 0.00049
Cu6 0.00009 0.00074 -0.00331
Cu7 0.00022 0.00401 0.00166
Cu8 0.00039 0.00449 -0.00393
Cu9 0.00002 -0.00047 -0.00002
Cu10 -0.00008 0.00406 -0.00137
Cu11 -0.00010 -0.00237 0.00200
Cu12 -0.00014 -0.00081 -0.00376

O17 moved by -0.01500 0.00000 0.00000
O1 -0.00012 -0.00008 0.00160
O2 0.00008 0.00075 -0.00183
O3 -0.00018 -0.00251 -0.00333
O4 0.00002 -0.00080 0.00129
O5 0.00007 0.00103 -0.00203
O6 0.00009 -0.00043 0.00123
O7 0.00047 0.00168 0.00141
O8 -0.00016 -0.00371 -0.00183
O9 -0.00704 0.00145 0.00276
O10 -0.00007 -0.00020 -0.00199
O11 0.00018 -0.00073 -0.00213
O12 -0.00071 0.00120 0.00224
O13 -0.00664 0.00142 -0.00067
O14 0.00085 -0.00064 0.00040
O15 0.00001 0.00089 0.00288
O16 -0.00554 0.00901 0.00299
O17 0.10778 0.00160 0.00458
O18 -0.00002 0.00057 -0.00059
O19 -0.00012 -0.00597 0.00110
O20 -0.01575 0.00073 0.00401
O21 -0.00010 0.00140 0.00001
O22 -0.00014 -0.00060 0.00070
O23 0.00007 -0.00097 0.00620
O24 -0.00045 -0.00057 -0.00019
Na1 -0.00012 -0.00003 -0.00070
Na2 0.00005 -0.00354 -0.00105
Na3 -0.00021 0.00014 -0.00009
Na4 0.00007 -0.00055 0.00103
Na5 -0.00011 -0.00061 -0.00012
Na6 -0.00002 -0.00074 0.00091
Na7 0.00010 0.00132 -0.00077
Na8 -0.00002 -0.00070 0.00150
Na9 -0.00012 -0.00055 -0.00037
Na10 -0.00165 -0.00102 -0.00034
Na11 -0.01345 -0.00058 -0.00274
Na12 0.00004 -0.00175 -0.00076
Fe1 -0.00029 0.00001 -0.00228
Fe2 0.00008 0.00027 0.00370
Fe3 -0.00007 0.00105 -0.00025
Fe4 -0.00013 0.00129 -0.00254
Fe5 0.00008 -0.00171 0.00385
Fe6 -0.00010 -0.00043 0.00052
Fe7 0.00033 -0.00246 -0.00016
Fe8 -0.00075 0.00163 -0.00384
Fe9 -0.04245 -0.00057 -0.00397
Fe10 -0.00004 -0.00009 0.00198
Fe11 -0.01281 0.00012 -0.00353
Fe12 0.00010 -0.00197 -0.00221
Cu1 0.00014 -0.00474 0.00313
Cu2 0.00007 0.00252 0.00204
Cu3 -0.00029 -0.00404 -0.00122
Cu4 -0.00017 0.00261 -0.00248
Cu5 -0.00014 0.00079 0.00049
Cu6 -0.00005 0.00071 -0.00332
Cu7 0.00022 0.00401 0.00166
Cu8 -0.00051 0.00450 -0.00394
Cu9 0.00003 -0.00046 -0.00003
Cu10 -0.00006 0.00406 -0.00137
Cu11 -0.00003 -0.00237 0.00200
Cu12 -0.00015 -0.00081 -0.00376

O17 moved by -0.00146 0.01493 -0.00001
O1 0.00005 -0.00086 -0.00140
O2 0.00009 0.00159 -0.00339
O3 -0.00017 -0.00066 -0.00374
O4 0.00009 -0.00021 -0.00126
O5 0.00009 0.00082 -0.00413
O6 0.00009 -0.00202 0.00382
O7 0.00049 0.00383 0.00595
O8 -0.00014 -0.00386 -0.00387
O9 -0.00074 -0.00838 -0.00427
O10 -0.00007 -0.00050 -0.00171
O11 0.00018 0.00058 -0.00102
O12 -0.00016 0.00549 -0.00472
O13 -0.00072 -0.00836 -0.01643
O14 0.00074 0.00574 0.00980
O15 0.00007 0.00472 0.00523
O16 -0.00058 0.01291 0.02433
O17 0.00835 -0.17613 -0.00445
O18 -0.00003 0.00419 -0.00478
O19 -0.00014 -0.00219 -0.00078
O20 -0.00169 0.03976 0.00531
O21 0.00004 0.00084 -0.00289
O22 0.00047 0.01548 -0.00164
O23 0.00019 0.00568 0.00543
O24 -0.00019 -0.00336 -0.00217
Na1 0.00000 0.00361 -0.00323
Na2 0.00005 -0.00457 -0.00042
Na3 -0.00022 -0.00139 -0.00099
Na4 0.00007 0.00051 0.00155
Na5 -0.00011 -0.00067 0.00028
Na6 -0.00002 -0.00053 0.00167
Na7 0.00010 0.00193 -0.00081
Na8 -0.00001 -0.00127 0.00384
Na9 -0.00010 -0.00266 -0.00061
Na10 0.00003 -0.00280 0.00555
Na11 -0.00009 0.01154 -0.00335
Na12 0.00008 -0.00462 -0.00075
Fe1 -0.00011 0.00127 0.00342
Fe2 0.00008 -0.00075 0.00414
Fe3 -0.00008 0.00081 0.00326
Fe4 -0.00008 -0.00174 -0.01045
Fe5 0.00009 -0.00135 0.00726
Fe6 -0.00011 -0.00038 -0.00224
Fe7 0.00007 0.00741 0.00411
Fe8 -0.00130 -0.00468 -0.00747
Fe9 -0.00319 0.06879 0.02329
Fe10 -0.00005 -0.00311 0.00543
Fe11 -0.00102 0.05695 -0.02276
Fe12 0.00023 -0.01134 0.00464
Cu1 0.00014 -0.00557 0.00270
Cu2 0.00008 0.00252 0.00205
Cu3 -0.00030 -0.00529 -0.00228
Cu4 -0.00018 0.00255 -0.00230
Cu5 -0.00013 0.00007 0.00035
Cu6 0.00001 -0.00108 -0.00387
Cu7 0.00022 0.00429 0.00159
Cu8 -0.00007 -0.00045 -0.00876
Cu9 0.00003 -0.00043 0.00012
Cu10 -0.00007 0.00274 -0.00122
Cu11 -0.00006 -0.00197 0.00245
Cu12 -0.00014 -0.00359 -0.00367

O17 moved by 0.00146 -0.01493 0.00001
O1 0.00009 0.00070 0.00454
O2 0.00009 -0.00008 -0.00027
O3 -0.00016 -0.00436 -0.00293
O4 0.00011 -0.00137 0.00377
O5 0.00009 0.00125 0.00000
O6 0.00008 0.00114 -0.00140
O7 0.00044 -0.00050 -0.00316
O8 -0.00014 -0.00355 0.00014
O9 0.00083 0.01092 0.01028
O10 -0.00007 0.00010 -0.00229
O11 0.00019 -0.00206 -0.00326
O12 -0.00006 -0.00283 0.00895
O13 0.00081 0.01125 0.01504
O14 0.00064 -0.00712 -0.00905
O15 -0.00005 -0.00295 0.00053
O16 0.00064 0.00479 -0.01832
O17 -0.00789 0.17464 0.01363
O18 -0.00001 -0.00298 0.00363
O19 -0.00015 -0.00975 0.00299
O20 0.00156 -0.03822 0.00301
O21 0.00008 0.00200 0.00282
O22 0.00036 -0.01691 0.00316
O23 0.00001 -0.00765 0.00698
O24 -0.00014 0.00220 0.00169
Na1 0.00004 -0.00363 0.00191
Na2 0.00006 -0.00256 -0.00167
Na3 -0.00020 0.00168 0.00080
Na4 0.00007 -0.00161 0.00054
Na5 -0.00011 -0.00057 -0.00051
Na6 -0.00002 -0.00097 0.00015
Na7 0.00010 0.00073 -0.00072
Na8 -0.00001 -0.00019 -0.00082
Na9 -0.00013 0.00159 -0.00013
Na10 0.00027 0.00001 -0.00594
Na11 0.00000 -0.01005 -0.00008
Na12 0.00008 0.00104 -0.00081
Fe1 -0.00007 -0.00118 -0.00780
Fe2 0.00008 0.00129 0.00328
Fe3 -0.00008 0.00126 -0.00366
Fe4 -0.00016 0.00436 0.00539
Fe5 0.00009 -0.00209 0.00056
Fe6 -0.00010 -0.00046 0.00332
Fe7 -0.00004 -0.01228 -0.00416
Fe8 -0.00011 0.00796 -0.00025
Fe9 0.00260 -0.06997 -0.03085
Fe10 -0.00005 0.00292 -0.00146
Fe11 0.00101 -0.05328 0.01208
Fe12 0.00000 0.00741 -0.00914
Cu1 0.00014 -0.00391 0.00357
Cu2 0.00007 0.00251 0.00202
Cu3 -0.00028 -0.00277 -0.00014
Cu4 -0.00018 0.00267 -0.00265
Cu5 -0.00013 0.00153 0.00063
Cu6 0.00002 0.00260 -0.00273
Cu7 0.00022 0.00373 0.00173
Cu8 -0.00004 0.00939 0.00083
Cu9 0.00003 -0.00051 -0.00017
Cu10 -0.00007 0.00539 -0.00151
Cu11 -0.00006 -0.00278 0.00155
Cu12 -0.00015 0.00198 -0.00384

O17 moved by -0.00005 -0.00380 0.01451
O1 0.00007 -0.00194 0.01081
O2 0.00009 -0.00095 -0.00020
O3 -0.00017 -0.00339 -0.00264
O4 0.00010 -0.00501 0.00818
O5 0.00009 -0.00038 0.00462
O6 0.00009 0.00265 0.00380
O7 0.00048 0.00386 0.00306
O8 -0.00014 -0.00467 0.00478
O9 0.00023 -0.01229 0.03005
O10 -0.00007 0.00022 0.00003
O11 0.00018 0.00031 -0.00060
O12 -0.00014 -0.01073 0.00884
O13 0.00024 -0.00232 0.02819
O14 0.00064 0.00665 0.00199
O15 -0.00002 0.00248 0.00112
O16 -0.00003 0.03874 0.02667
O17 -0.00216 0.03336 -0.16447
O18 -0.00001 -0.00378 -0.00007
O19 -0.00014 -0.00810 0.00189
O20 -0.00002 -0.01570 -0.02283
O21 0.00006 -0.00078 0.00786
O22 0.00023 -0.00485 -0.00337
O23 0.00006 -0.00227 0.00541
O24 -0.00016 0.00136 0.00889
Na1 0.00004 -0.00421 -0.00599
Na2 0.00006 -0.00035 -0.00167
Na3 -0.00021 -0.00057 -0.00026
Na4 0.00007 -0.00153 -0.00144
Na5 -0.00011 0.00002 -0.00123
Na6 -0.00002 0.00010 -0.00079
Na7 0.00010 -0.00041 -0.00229
Na8 -0.00001 0.00290 -0.00048
Na9 -0.00012 -0.00077 -0.00007
Na10 0.00008 0.00184 0.00617
Na11 0.00051 -0.00055 0.01260
Na12 0.00008 0.00226 0.00110
Fe1 -0.00007 0.00881 -0.01784
Fe2 0.00008 0.00062 0.00135
Fe3 -0.00008 0.00413 -0.01119
Fe4 -0.00015 -0.00314 -0.00404
Fe5 0.00009 0.00032 -0.00750
Fe6 -0.00010 -0.00232 -0.00250
Fe7 0.00001 -0.00597 -0.01705
Fe8 -0.00038 0.00113 0.00037
Fe9 0.00139 -0.00918 0.06184
Fe10 -0.00005 0.00229 0.00005
Fe11 -0.00019 -0.01110 0.03602
Fe12 0.00008 0.00153 -0.00189
Cu1 0.00014 -0.00474 0.00364
Cu2 0.00008 0.00235 0.00222
Cu3 -0.00030 -0.00487 -0.00172
Cu4 -0.00018 0.00304 -0.00244
Cu5 -0.00013 0.00031 0.00033
Cu6 0.00002 -0.00700 -0.00516
Cu7 0.00022 0.00448 0.00183
Cu8 -0.00008 0.00634 0.00002
Cu9 0.00003 0.00046 0.00026
Cu10 -0.00007 0.00437 -0.00204
Cu11 -0.00006 -0.00302 0.00138
Cu12 -0.00015 -0.00014 -0.00378

O17 moved by 0.00005 0.00380 -0.01451
O1 0.00007 0.00179 -0.00775
O2 0.00009 0.00244 -0.00347
O3 -0.00017 -0.00163 -0.00404
O4 0.00010 0.00350 -0.00570
O5 0.00009 0.00244 -0.00878
O6 0.00008 -0.00358 -0.00137
O7 0.00045 -0.00053 -0.00024
O8 -0.00014 -0.00271 -0.00851
O9 -0.00013 0.01513 -0.02464
O10 -0.00007 -0.00064 -0.00404
O11 0.00018 -0.00180 -0.00368
O12 -0.00008 0.01352 -0.00460
O13 -0.00016 0.00501 -0.02907
O14 0.00075 -0.00804 -0.00116
O15 0.00004 -0.00071 0.00466
O16 0.00008 -0.02051 -0.02060
O17 0.00203 -0.03771 0.17291
O18 -0.00003 0.00498 -0.00114
O19 -0.00014 -0.00383 0.00030
O20 0.00000 0.01629 0.03158
O21 0.00006 0.00359 -0.00789
O22 0.00060 0.00361 0.00485
O23 0.00013 0.00034 0.00699
O24 -0.00017 -0.00248 -0.00933
Na1 0.00000 0.00427 0.00472
Na2 0.00006 -0.00682 -0.00043
Na3 -0.00021 0.00086 0.00007
Na4 0.00007 0.00046 0.00355
Na5 -0.00011 -0.00128 0.00099
Na6 -0.00002 -0.00158 0.00262
Na7 0.00010 0.00305 0.00075
Na8 -0.00001 -0.00431 0.00351
Na9 -0.00011 -0.00031 -0.00066
Na10 0.00023 -0.00444 -0.00661
Na11 -0.00073 0.00245 -0.01554
Na12 0.00008 -0.00586 -0.00268
Fe1 -0.00011 -0.00887 0.01360
Fe2 0.00008 -0.00005 0.00608
Fe3 -0.00009 -0.00209 0.01084
Fe4 -0.00009 0.00577 -0.00108
Fe5 0.00008 -0.00376 0.01530
Fe6 -0.00011 0.00151 0.00358
Fe7 0.00002 0.00100 0.01690
Fe8 -0.00103 0.00209 -0.00813
Fe9 -0.00138 0.00962 -0.06939
Fe10 -0.00005 -0.00247 0.00395
Fe11 0.00011 0.01570 -0.04684
Fe12 0.00015 -0.00552 -0.00252
Cu1 0.00014 -0.00474 0.00262
Cu2 0.00007 0.00269 0.00186
Cu3 -0.00029 -0.00320 -0.00071
Cu4 -0.00018 0.00218 -0.00252
Cu5 -0.00013 0.00129 0.00065
Cu6 0.00001 0.00844 -0.00146
Cu7 0.00022 0.00355 0.00150
Cu8 -0.00003 0.00261 -0.00789
Cu9 0.00003 -0.00138 -0.00031
Cu10 -0.00007 0.00375 -0.00068
Cu11 -0.00007 -0.00173 0.00262
Cu12 -0.00014 -0.00148 -0.00372

O18 moved by 0.01500 0.00000 0.00000
O1 0.00007 -0.00008 0.00158
O2 0.00681 0.00076 -0.00186
O3 0.00067 -0.00249 -0.00334
O4 0.00010 -0.00080 0.00126
O5 0.00009 0.00103 -0.00206
O6 0.00010 -0.00043 0.00120
O7 0.00047 0.00167 0.00137
O8 -0.00014 -0.00371 -0.00186
O9 0.00005 0.00135 0.00300
O10 0.00013 -0.00019 -0.00201
O11 0.00029 -0.00074 -0.00215
O12 -0.00011 0.00130 0.00215
O13 0.00103 0.00135 -0.00064
O14 0.00080 -0.00068 0.00037
O15 -0.00019 0.00082 0.00278
O16 0.00006 0.00890 0.00295
O17 -0.00006 0.00042 0.00346
O18 -0.10718 0.00135 0.00106
O19 0.01817 -0.00620 0.00119
O20 0.00000 0.00034 0.00415
O21 -0.00004 0.00140 -0.00003
O22 0.00936 -0.00050 0.00004
O23 0.00506 -0.00072 0.00633
O24 -0.00016 -0.00058 -0.00023
Na1 0.00002 -0.00002 -0.00066
Na2 0.00006 -0.00356 -0.00105
Na3 -0.00022 0.00016 -0.00008
Na4 0.00007 -0.00055 0.00104
Na5 -0.00011 -0.00061 -0.00011
Na6 0.00006 -0.00075 0.00092
Na7 0.00010 0.00133 -0.00077
Na8 0.01877 -0.00052 0.00173
Na9 -0.00010 -0.00053 -0.00039
Na10 0.00147 -0.00113 -0.00036
Na11 -0.00010 0.00103 -0.00141
Na12 0.00008 -0.00177 -0.00078
Fe1 -0.00009 0.00003 -0.00220
Fe2 0.00015 0.00026 0.00374
Fe3 -0.00008 0.00104 -0.00021
Fe4 -0.00013 0.00127 -0.00248
Fe5 0.00009 -0.00171 0.00390
Fe6 -0.00011 -0.00043 0.00056
Fe7 0.00003 -0.00243 -0.00006
Fe8 -0.00063 0.00168 -0.00397
Fe9 0.00003 -0.00055 -0.00432
Fe10 0.01075 -0.00008 0.00204
Fe11 -0.00005 0.00029 -0.00376
Fe12 0.03402 -0.00296 -0.00350
Cu1 0.00021 -0.00474 0.00313
Cu2 0.00008 0.00252 0.00204
Cu3 -0.00030 -0.00403 -0.00121
Cu4 -0.00018 0.00261 -0.00248
Cu5 -0.00016 0.00080 0.00049
Cu6 0.00002 0.00074 -0.00331
Cu7 0.00020 0.00401 0.00166
Cu8 -0.00006 0.00450 -0.00393
Cu9 0.00012 -0.00047 -0.00003
Cu10 0.00069 0.00407 -0.00136
Cu11 -0.00004 -0.00237 0.00200
Cu12 0.00010 -0.00083 -0.00374

O18 moved by -0.01500 0.00000 0.00000
O1 0.00007 -0.00008 0.00157
O2 -0.00662 0.00073 -0.00174
O3 -0.00101 -0.00235 -0.00347
O4 0.00010 -0.00080 0.00126
O5 0.00009 0.00102 -0.00207
O6 0.00007 -0.00044 0.00121
O7 0.00046 0.00168 0.00140
O8 -0.00014 -0.00372 -0.00186
O9 0.00005 0.00134 0.00299
O10 -0.00027 -0.00019 -0.00203
O11 0.00007 -0.00071 -0.00216
O12 -0.00011 0.00129 0.00214
O13 -0.00095 0.00145 -0.00062
O14 0.00058 -0.00066 0.00036
O15 0.00021 0.00094 0.00293
O16 0.00000 0.00892 0.00295
O17 -0.00006 0.00044 0.00344
O18 0.10714 0.00217 0.00096
O19 -0.01846 -0.00642 0.00137
O20 -0.00002 0.00034 0.00414
O21 0.00017 0.00136 -0.00003
O22 -0.00855 -0.00063 0.00104
O23 -0.00486 -0.00122 0.00623
O24 -0.00017 -0.00059 -0.00021
Na1 0.00002 -0.00001 -0.00066
Na2 0.00006 -0.00356 -0.00104
Na3 -0.00021 0.00014 -0.00009
Na4 0.00007 -0.00055 0.00105
Na5 -0.00011 -0.00061 -0.00011
Na6 -0.00010 -0.00073 0.00095
Na7 0.00010 0.00133 -0.00077
Na8 -0.01880 0.00021 0.00230
Na9 -0.00013 -0.00052 -0.00034
Na10 -0.00115 -0.00111 -0.00040
Na11 -0.00012 0.00103 -0.00138
Na12 0.00008 -0.00177 -0.00078
Fe1 -0.00009 0.00004 -0.00219
Fe2 0.00000 0.00026 0.00380
Fe3 -0.00008 0.00104 -0.00020
Fe4 -0.00012 0.00131 -0.00253
Fe5 0.00008 -0.00169 0.00390
Fe6 -0.00009 -0.00044 0.00056
Fe7 0.00000 -0.00241 -0.00011
Fe8 -0.00076 0.00158 -0.00369
Fe9 -0.00005 -0.00057 -0.00431
Fe10 -0.01084 -0.00007 0.00171
Fe11 -0.00005 0.00029 -0.00374
Fe12 -0.03381 -0.00398 -0.00506
Cu1 0.00008 -0.00478 0.00313
Cu2 0.00007 0.00251 0.00204
Cu3 -0.00029 -0.00404 -0.00121
Cu4 -0.00019 0.00261 -0.00248
Cu5 -0.00010 0.00078 0.00049
Cu6 0.00001 0.00074 -0.00330
Cu7 0.00025 0.00401 0.00166
Cu8 -0.00005 0.00450 -0.00394
Cu9 -0.00007 -0.00047 -0.00003
Cu10 -0.00083 0.00406 -0.00137
Cu11 -0.00009 -0.00238 0.00200
Cu12 -0.00039 -0.00074 -0.00379

O18 moved by -0.00146 0.01493 -0.00001
O1 0.00007 -0.00053 0.00225
O2 -0.00055 -0.01150 -0.00435
O3 -0.00025 0.00080 -0.00936
O4 0.00010 0.00042 0.00272
O5 0.00009 -0.00028 0.00078
O6 0.00009 -0.00110 0.00000
O7 0.00046 0.00092 0.00000
O8 -0.00014 -0.00151 0.00205
O9 0.00005 0.00191 0.00215
O10 -0.00009 -0.00171 -0.00331
O11 0.00017 -0.00127 -0.00351
O12 -0.00011 0.00285 0.00208
O13 -0.00006 0.01896 -0.00210
O14 0.00070 -0.00149 -0.00203
O15 0.00014 -0.00148 0.00176
O16 0.00003 0.01637 0.00192
O17 -0.00003 0.00401 -0.00014
O18 0.00984 -0.19448 0.01557
O19 -0.00177 0.03829 -0.00796
O20 -0.00001 0.00391 0.00328
O21 0.00007 0.00720 0.00848
O22 -0.00057 -0.01449 -0.01289
O23 -0.00049 0.00800 0.02362
O24 -0.00016 0.00361 0.00238
Na1 0.00002 0.00044 -0.00007
Na2 0.00006 -0.00471 -0.00147
Na3 -0.00021 0.00074 0.00013
Na4 0.00007 0.00052 0.00119
Na5 -0.00011 -0.00216 -0.00092
Na6 -0.00003 0.00201 -0.00147
Na7 0.00010 -0.00106 -0.00135
Na8 -0.00232 0.01365 0.00420
Na9 -0.00014 -0.00022 -0.00140
Na10 0.00004 0.00898 -0.00242
Na11 -0.00010 0.00080 0.00104
Na12 0.00008 -0.00289 -0.00096
Fe1 -0.00009 -0.00056 -0.00250
Fe2 0.00006 0.00335 0.00654
Fe3 -0.00008 0.00125 -0.00341
Fe4 -0.00018 0.00235 -0.00020
Fe5 0.00009 -0.00411 -0.00355
Fe6 -0.00010 0.00032 0.00230
Fe7 0.00000 -0.01378 -0.00417
Fe8 -0.00036 0.00745 -0.00072
Fe9 -0.00004 -0.00933 0.00189
Fe10 -0.00121 0.06093 -0.02720
Fe11 -0.00005 -0.00225 -0.00153
Fe12 -0.00240 0.06842 0.02150
Cu1 0.00014 -0.00598 0.00273
Cu2 0.00007 0.00287 0.00203
Cu3 -0.00029 -0.00374 -0.00075
Cu4 -0.00018 0.00302 -0.00246
Cu5 -0.00013 0.00073 0.00069
Cu6 0.00002 -0.00208 -0.00406
Cu7 0.00023 0.00427 0.00173
Cu8 -0.00005 0.00270 -0.00433
Cu9 0.00002 0.00003 -0.00006
Cu10 -0.00014 -0.00302 -0.00149
Cu11 -0.00007 -0.00235 0.00219
Cu12 -0.00018 -0.00412 -0.00514

O18 moved by 0.00146 -0.01493 0.00001
O1 0.00007 0.00036 0.00092
O2 0.00074 0.01309 0.00059
O3 -0.00008 -0.00584 0.00270
O4 0.00010 -0.00201 -0.00017
O5 0.00009 0.00234 -0.00488
O6 0.00008 0.00021 0.00245
O7 0.00047 0.00243 0.00283
O8 -0.00014 -0.00590 -0.00574
O9 0.00005 0.00076 0.00384
O10 -0.00005 0.00131 -0.00069
O11 0.00019 -0.00019 -0.00075
O12 -0.00011 -0.00026 0.00221
O13 0.00013 -0.01605 0.00079
O14 0.00068 0.00012 0.00286
O15 -0.00013 0.00329 0.00405
O16 0.00002 0.00150 0.00397
O17 -0.00008 -0.00317 0.00700
O18 -0.01024 0.19747 -0.01866
O19 0.00161 -0.05109 0.01036
O20 -0.00001 -0.00322 0.00500
O21 0.00005 -0.00436 -0.00846
O22 0.00139 0.01306 0.01458
O23 0.00068 -0.00995 -0.01145
O24 -0.00016 -0.00474 -0.00281
Na1 0.00002 -0.00045 -0.00126
Na2 0.00005 -0.00241 -0.00063
Na3 -0.00022 -0.00047 -0.00032
Na4 0.00007 -0.00161 0.00090
Na5 -0.00011 0.00092 0.00068
Na6 -0.00001 -0.00349 0.00329
Na7 0.00010 0.00370 -0.00019
Na8 0.00206 -0.01446 -0.00042
Na9 -0.00009 -0.00089 0.00064
Na10 0.00030 -0.00992 0.00070
Na11 -0.00012 0.00134 -0.00383
Na12 0.00008 -0.00066 -0.00059
Fe1 -0.00009 0.00063 -0.00191
Fe2 0.00009 -0.00283 0.00089
Fe3 -0.00008 0.00083 0.00297
Fe4 -0.00006 0.00026 -0.00494
Fe5 0.00009 0.00068 0.01129
Fe6 -0.00011 -0.00117 -0.00125
Fe7 0.00003 0.00882 0.00399
Fe8 -0.00107 -0.00427 -0.00710
Fe9 0.00002 0.00817 -0.01044
Fe10 0.00104 -0.06342 0.03467
Fe11 -0.00004 0.00283 -0.00595
Fe12 0.00321 -0.07270 -0.02733
Cu1 0.00015 -0.00350 0.00354
Cu2 0.00007 0.00217 0.00205
Cu3 -0.00030 -0.00434 -0.00168
Cu4 -0.00018 0.00220 -0.00250
Cu5 -0.00014 0.00086 0.00029
Cu6 0.00001 0.00354 -0.00256
Cu7 0.00022 0.00375 0.00160
Cu8 -0.00006 0.00628 -0.00353
Cu9 0.00004 -0.00096 0.00001
Cu10 0.00001 0.01120 -0.00124
Cu11 -0.00006 -0.00240 0.00180
Cu12 -0.00011 0.00249 -0.00235

O18 moved by -0.00005 -0.00380 0.01451
O1 0.00007 -0.00015 0.00338
O2 -0.00003 -0.00812 0.02659
O3 -0.00015 -0.01677 0.00450
O4 0.00010 -0.00058 0.00261
O5 0.00009 0.00311 -0.00027
O6 0.00007 -0.00198 0.00626
O7 0.00049 0.00139 0.00702
O8 -0.00014 -0.00258 -0.00137
O9 0.00005 -0.00033 0.00445
O10 -0.00008 -0.00236 0.00531
O11 0.00018 -0.00468 0.00329
O12 -0.00011 0.00049 0.00328
O13 0.00004 -0.00388 -0.00607
O14 0.00091 -0.00248 0.00790
O15 0.00029 0.00378 0.01088
O16 0.00003 0.00743 0.00172
O17 -0.00007 -0.00459 0.00383
O18 0.00052 0.06971 -0.19401
O19 -0.00018 -0.03158 -0.02199
O20 -0.00001 -0.00132 0.00419
O21 0.00007 0.00774 -0.00036
O22 0.00069 -0.00370 0.03643
O23 0.00013 0.03006 0.01744
O24 -0.00016 0.00027 -0.00299
Na1 0.00002 0.00098 -0.00213
Na2 0.00005 -0.00331 -0.00105
Na3 -0.00022 -0.00152 -0.00177
Na4 0.00007 -0.00098 -0.00085
Na5 -0.00011 -0.00088 -0.00022
Na6 -0.00002 -0.00422 -0.00296
Na7 0.00010 0.00117 -0.00045
Na8 -0.00030 0.00055 0.01903
Na9 -0.00009 -0.00504 -0.00215
Na10 0.00017 -0.00555 0.01346
Na11 -0.00011 0.00540 -0.00415
Na12 0.00008 -0.00102 -0.00087
Fe1 -0.00009 0.00085 -0.00461
Fe2 0.00006 0.00948 -0.01039
Fe3 -0.00008 0.00024 -0.00255
Fe4 0.00001 0.00310 -0.01265
Fe5 0.00008 -0.00508 0.00374
Fe6 -0.00012 0.00252 -0.00728
Fe7 0.00001 -0.00293 0.00699
Fe8 -0.00228 -0.00403 -0.01732
Fe9 0.00000 0.00350 -0.00304
Fe10 0.00006 -0.02852 0.06102
Fe11 -0.00004 0.00282 -0.00569
Fe12 0.00052 -0.01909 0.05479
Cu1 0.00016 -0.00055 0.00414
Cu2 0.00008 0.00279 0.00218
Cu3 -0.00031 -0.00449 -0.00231
Cu4 -0.00018 0.00237 -0.00264
Cu5 -0.00013 0.00243 0.00075
Cu6 0.00002 0.00161 -0.00358
Cu7 0.00022 0.00419 0.00197
Cu8 -0.00006 0.00479 -0.00353
Cu9 0.00002 -0.00113 0.00023
Cu10 -0.00007 0.00923 -0.00119
Cu11 -0.00006 -0.00189 0.00157
Cu12 -0.00014 -0.00681 0.00134

O18 moved by 0.00005 0.00380 -0.01451
O1 0.00007 0.00000 -0.00021
O2 0.00020 0.00955 -0.02964
O3 -0.00019 0.01148 -0.01108
O4 0.00010 -0.00100 -0.00006
O5 0.00009 -0.00101 -0.00384
O6 0.00010 0.00110 -0.00379
O7 0.00044 0.00194 -0.00418
O8 -0.00014 -0.00484 -0.00235
O9 0.00005 0.00300 0.00156
O10 -0.00007 0.00194 -0.00922
O11 0.00018 0.00315 -0.00750
O12 -0.00011 0.00211 0.00102
O13 0.00003 0.00655 0.00479
O14 0.00047 0.00111 -0.00708
O15 -0.00027 -0.00201 -0.00506
O16 0.00003 0.01035 0.00416
O17 -0.00004 0.00541 0.00308
O18 -0.00056 -0.06320 0.18945
O19 -0.00010 0.01964 0.02366
O20 -0.00001 0.00197 0.00410
O21 0.00005 -0.00490 0.00027
O22 0.00017 0.00246 -0.03542
O23 0.00007 -0.03207 -0.00500
O24 -0.00016 -0.00143 0.00252
Na1 0.00002 -0.00101 0.00080
Na2 0.00006 -0.00382 -0.00104
Na3 -0.00020 0.00180 0.00157
Na4 0.00007 -0.00014 0.00292
Na5 -0.00011 -0.00035 -0.00001
Na6 -0.00002 0.00266 0.00475
Na7 0.00010 0.00150 -0.00109
Na8 0.00027 -0.00173 -0.01579
Na9 -0.00014 0.00392 0.00138
Na10 0.00014 0.00461 -0.01502
Na11 -0.00011 -0.00329 0.00134
Na12 0.00008 -0.00253 -0.00068
Fe1 -0.00009 -0.00079 0.00018
Fe2 0.00009 -0.00878 0.01764
Fe3 -0.00008 0.00182 0.00211
Fe4 -0.00026 -0.00047 0.00751
Fe5 0.00009 0.00163 0.00408
Fe6 -0.00009 -0.00333 0.00827
Fe7 0.00002 -0.00189 -0.00707
Fe8 0.00086 0.00731 0.00954
Fe9 -0.00002 -0.00457 -0.00559
Fe10 -0.00014 0.02333 -0.05191
Fe11 -0.00005 -0.00223 -0.00182
Fe12 -0.00028 0.01369 -0.06001
Cu1 0.00013 -0.00886 0.00214
Cu2 0.00007 0.00224 0.00190
Cu3 -0.00028 -0.00356 -0.00012
Cu4 -0.00018 0.00284 -0.00231
Cu5 -0.00013 -0.00081 0.00023
Cu6 0.00002 -0.00012 -0.00302
Cu7 0.00022 0.00383 0.00136
Cu8 -0.00006 0.00420 -0.00433
Cu9 0.00003 0.00019 -0.00028
Cu10 -0.00007 -0.00110 -0.00153
Cu11 -0.00006 -0.00285 0.00242
Cu12 -0.00015 0.00517 -0.00884

O19 moved by 0.01500 0.00000 0.00000
O1 0.00007 -0.00008 0.00158
O2 0.00613 0.00071 -0.00189
O3 0.00657 -0.00259 -0.00324
O4 0.00010 -0.00079 0.00127
O5 0.00009 0.00104 -0.00205
O6 0.00011 -0.00044 0.00123
O7 0.00049 0.00167 0.00141
O8 -0.00014 -0.00370 -0.00185
O9 0.00005 0.00134 0.00300
O10 0.00023 -0.00020 -0.00198
O11 0.00033 -0.00075 -0.00212
O12 -0.00011 0.00130 0.00215
O13 0.00005 0.00140 -0.00065
O14 0.00065 -0.00066 0.00041
O15 -0.00008 0.00086 0.00287
O16 -0.00042 0.00890 0.00294
O17 -0.00008 0.00042 0.00344
O18 0.01829 0.00104 -0.00075
O19 -0.11681 -0.00894 -0.00101
O20 0.00010 0.00034 0.00414
O21 0.00006 0.00142 -0.00002
O22 0.00138 -0.00061 0.00083
O23 0.00875 -0.00087 0.00600
O24 -0.00015 -0.00057 -0.00022
Na1 0.00002 -0.00001 -0.00066
Na2 0.00006 -0.00356 -0.00104
Na3 -0.00021 0.00014 -0.00009
Na4 0.00007 -0.00055 0.00104
Na5 -0.00011 -0.00062 -0.00012
Na6 -0.00002 -0.00076 0.00090
Na7 0.00010 0.00132 -0.00077
Na8 0.00006 -0.00072 0.00152
Na9 -0.00017 -0.00056 -0.00038
Na10 0.00020 -0.00104 -0.00040
Na11 -0.00011 0.00105 -0.00140
Na12 0.00008 -0.00177 -0.00078
Fe1 -0.00009 0.00003 -0.00221
Fe2 -0.00019 0.00028 0.00367
Fe3 -0.00008 0.00103 -0.00022
Fe4 -0.00011 0.00130 -0.00254
Fe5 0.00009 -0.00172 0.00389
Fe6 -0.00010 -0.00041 0.00052
Fe7 0.00001 -0.00244 -0.00007
Fe8 -0.00042 0.00157 -0.00394
Fe9 0.00003 -0.00056 -0.00429
Fe10 0.06899 0.00190 0.00439
Fe11 -0.00005 0.00029 -0.00375
Fe12 0.00690 -0.00193 -0.00228
Cu1 0.00118 -0.00473 0.00314
Cu2 0.00005 0.00252 0.00204
Cu3 -0.00031 -0.00403 -0.00121
Cu4 -0.00028 0.00261 -0.00248
Cu5 -0.00018 0.00081 0.00049
Cu6 0.00069 0.00075 -0.00331
Cu7 -0.00023 0.00399 0.00167
Cu8 -0.00025 0.00448 -0.00392
Cu9 0.00164 -0.00044 -0.00004
Cu10 0.00066 0.00454 -0.00134
Cu11 -0.00045 -0.00236 0.00200
Cu12 -0.00300 -0.00077 -0.00367

O19 moved by -0.01500 0.00000 0.00000
O1 0.00007 -0.00008 0.00158
O2 -0.00594 0.00066 -0.00191
O3 -0.00690 -0.00265 -0.00308
O4 0.00010 -0.00079 0.00127
O5 0.00009 0.00104 -0.00205
O6 0.00007 -0.00044 0.00123
O7 0.00044 0.00167 0.00142
O8 -0.00014 -0.00370 -0.00185
O9 0.00005 0.00133 0.00300
O10 -0.00038 -0.00020 -0.00197
O11 0.00003 -0.00076 -0.00211
O12 -0.00011 0.00130 0.00215
O13 0.00003 0.00140 -0.00065
O14 0.00074 -0.00070 0.00041
O15 0.00009 0.00093 0.00291
O16 0.00048 0.00890 0.00293
O17 -0.00003 0.00041 0.00344
O18 -0.01834 0.00085 -0.00082
O19 0.11655 -0.00892 -0.00225
O20 -0.00012 0.00034 0.00414
O21 0.00006 0.00143 -0.00001
O22 -0.00054 -0.00082 0.00076
O23 -0.00855 -0.00092 0.00614
O24 -0.00017 -0.00057 -0.00022
Na1 0.00002 -0.00001 -0.00067
Na2 0.00006 -0.00356 -0.00105
Na3 -0.00021 0.00014 -0.00009
Na4 0.00007 -0.00055 0.00103
Na5 -0.00011 -0.00062 -0.00012
Na6 -0.00002 -0.00076 0.00090
Na7 0.00010 0.00132 -0.00077
Na8 -0.00008 -0.00074 0.00152
Na9 -0.00005 -0.00054 -0.00037
Na10 0.00012 -0.00104 -0.00037
Na11 -0.00011 0.00107 -0.00140
Na12 0.00007 -0.00178 -0.00078
Fe1 -0.00009 0.00004 -0.00221
Fe2 0.00034 0.00029 0.00366
Fe3 -0.00008 0.00103 -0.00023
Fe4 -0.00013 0.00130 -0.00258
Fe5 0.00009 -0.00173 0.00388
Fe6 -0.00011 -0.00041 0.00050
Fe7 0.00003 -0.00245 -0.00007
Fe8 -0.00099 0.00163 -0.00384
Fe9 -0.00005 -0.00056 -0.00428
Fe10 -0.06910 0.00254 0.00512
Fe11 -0.00004 0.00029 -0.00375
Fe12 -0.00668 -0.00193 -0.00208
Cu1 -0.00089 -0.00471 0.00313
Cu2 0.00010 0.00252 0.00204
Cu3 -0.00028 -0.00403 -0.00122
Cu4 -0.00009 0.00261 -0.00247
Cu5 -0.00009 0.00081 0.00049
Cu6 -0.00066 0.00075 -0.00330
Cu7 0.00068 0.00399 0.00167
Cu8 0.00014 0.00448 -0.00392
Cu9 -0.00159 -0.00045 -0.00004
Cu10 -0.00080 0.00432 -0.00134
Cu11 0.00032 -0.00236 0.00199
Cu12 0.00271 -0.00074 -0.00367

O19 moved by -0.00146 0.01493 -0.00001
O1 0.00007 0.00075 0.00273
O2 -0.00046 0.00947 0.03425
O3 -0.00076 -0.01975 -0.00191
O4 0.00010 0.00169 0.00295
O5 0.00009 0.00337 0.00104
O6 0.00009 -0.00139 0.00041
O7 0.00046 -0.00146 -0.00155
O8 -0.00014 -0.00084 0.00041
O9 0.00005 0.00285 0.00275
O10 -0.00010 -0.00456 0.00267
O11 0.00019 -0.00714 -0.00081
O12 -0.00011 0.00376 0.00235
O13 0.00005 0.00837 -0.00045
O14 0.00053 -0.00054 -0.00403
O15 -0.00017 -0.00260 -0.00251
O16 0.00007 0.01168 0.00208
O17 -0.00005 0.00420 0.00222
O18 -0.00176 0.04574 -0.01542
O19 0.01182 -0.25107 -0.00624
O20 -0.00002 0.00345 0.00362
O21 0.00006 0.00706 0.00270
O22 -0.00031 0.00498 -0.01332
O23 -0.00072 -0.02186 -0.00364
O24 -0.00016 0.00320 0.00102
Na1 0.00002 -0.00055 -0.00040
Na2 0.00006 -0.00558 -0.00176
Na3 -0.00020 0.00255 0.00143
Na4 0.00007 -0.00081 -0.00028
Na5 -0.00011 -0.00277 -0.00086
Na6 -0.00002 -0.00349 -0.00295
Na7 0.00010 -0.00130 -0.00128
Na8 -0.00002 -0.00795 -0.00166
Na9 -0.00013 0.00426 0.00098
Na10 0.00016 -0.00701 0.00150
Na11 -0.00012 -0.00145 0.00051
Na12 0.00008 -0.00386 -0.00097
Fe1 -0.00009 -0.00167 -0.00297
Fe2 0.00008 0.01627 -0.00780
Fe3 -0.00008 -0.00094 -0.00340
Fe4 -0.00024 0.00243 0.00292
Fe5 0.00009 -0.00579 0.00014
Fe6 -0.00011 0.00403 0.00011
Fe7 0.00001 -0.00842 -0.00137
Fe8 0.00032 0.00504 0.00490
Fe9 -0.00002 -0.00616 -0.00250
Fe10 -0.00760 0.06195 0.01451
Fe11 -0.00005 -0.00272 -0.00282
Fe12 -0.00041 0.03209 0.00746
Cu1 0.00006 0.00261 -0.00015
Cu2 0.00008 0.00273 0.00194
Cu3 -0.00031 -0.00134 0.00025
Cu4 -0.00017 0.00255 -0.00182
Cu5 -0.00014 0.00330 0.00146
Cu6 -0.00005 -0.00136 -0.00349
Cu7 0.00027 0.00224 0.00264
Cu8 -0.00004 0.00192 -0.00352
Cu9 -0.00013 0.00536 -0.00155
Cu10 -0.00014 0.10611 -0.01222
Cu11 -0.00002 -0.00125 0.00358
Cu12 0.00011 0.00951 -0.00204

O19 moved by 0.00146 -0.01493 0.00001
O1 0.00007 -0.00090 0.00044
O2 0.00065 -0.00794 -0.03748
O3 0.00044 0.01491 -0.00476
O4 0.00010 -0.00325 -0.00039
O5 0.00009 -0.00131 -0.00512
O6 0.00008 0.00049 0.00203
O7 0.00047 0.00478 0.00437
O8 -0.00014 -0.00656 -0.00408
O9 0.00005 -0.00017 0.00322
O10 -0.00005 0.00416 -0.00662
O11 0.00017 0.00563 -0.00346
O12 -0.00011 -0.00110 0.00193
O13 0.00003 -0.00558 -0.00082
O14 0.00085 -0.00085 0.00480
O15 0.00019 0.00433 0.00827
O16 -0.00002 0.00603 0.00377
O17 -0.00006 -0.00336 0.00463
O18 0.00159 -0.04364 0.01388
O19 -0.01095 0.24724 0.00768
O20 -0.00001 -0.00273 0.00461
O21 0.00006 -0.00425 -0.00269
O22 0.00113 -0.00626 0.01469
O23 0.00092 0.01981 0.01612
O24 -0.00016 -0.00434 -0.00142
Na1 0.00002 0.00054 -0.00092
Na2 0.00005 -0.00157 -0.00037
Na3 -0.00022 -0.00224 -0.00162
Na4 0.00007 -0.00029 0.00235
Na5 -0.00011 0.00151 0.00061
Na6 -0.00002 0.00200 0.00477
Na7 0.00010 0.00392 -0.00028
Na8 0.00000 0.00648 0.00466
Na9 -0.00010 -0.00532 -0.00170
Na10 0.00016 0.00490 -0.00228
Na11 -0.00010 0.00357 -0.00329
Na12 0.00008 0.00026 -0.00055
Fe1 -0.00009 0.00171 -0.00144
Fe2 0.00007 -0.01562 0.01522
Fe3 -0.00008 0.00300 0.00293
Fe4 -0.00001 0.00020 -0.00801
Fe5 0.00009 0.00236 0.00758
Fe6 -0.00009 -0.00483 0.00094
Fe7 0.00002 0.00356 0.00113
Fe8 -0.00173 -0.00176 -0.01259
Fe9 0.00000 0.00502 -0.00603
Fe10 0.00661 -0.06171 -0.00898
Fe11 -0.00004 0.00327 -0.00462
Fe12 0.00067 -0.03441 -0.01386
Cu1 0.00023 -0.01211 0.00633
Cu2 0.00007 0.00229 0.00216
Cu3 -0.00027 -0.00670 -0.00267
Cu4 -0.00019 0.00264 -0.00311
Cu5 -0.00013 -0.00168 -0.00048
Cu6 0.00008 0.00287 -0.00311
Cu7 0.00018 0.00571 0.00068
Cu8 -0.00008 0.00703 -0.00430
Cu9 0.00018 -0.00644 0.00147
Cu10 -0.00017 -0.10869 0.01063
Cu11 -0.00011 -0.00358 0.00034
Cu12 -0.00041 -0.01117 -0.00536

O19 moved by -0.00005 -0.00380 0.01451
O1 0.00007 0.00022 0.00257
O2 0.00010 0.01979 0.01391
O3 -0.00029 -0.01214 0.02070
O4 0.00010 -0.00055 0.00186
O5 0.00009 0.00316 -0.00148
O6 0.00008 -0.00167 0.00525
O7 0.00048 0.00103 0.00573
O8 -0.00014 -0.00323 -0.00248
O9 0.00005 0.00024 0.00389
O10 -0.00008 -0.00036 0.00452
O11 0.00017 -0.00459 0.00255
O12 -0.00011 0.00066 0.00265
O13 0.00003 -0.00126 -0.00238
O14 0.00091 -0.00216 0.00513
O15 0.00037 0.00150 0.00951
O16 0.00003 0.00901 0.00305
O17 -0.00005 -0.00236 0.00407
O18 -0.00018 -0.01965 -0.02180
O19 0.00088 0.04839 -0.14359
O20 -0.00001 -0.00166 0.00419
O21 0.00006 0.00310 -0.00232
O22 0.00094 -0.00965 0.00933
O23 -0.00005 0.00509 0.03294
O24 -0.00016 -0.00043 -0.00180
Na1 0.00002 0.00056 -0.00177
Na2 0.00005 -0.00332 -0.00092
Na3 -0.00022 -0.00102 -0.00160
Na4 0.00007 -0.00130 -0.00044
Na5 -0.00011 -0.00052 -0.00002
Na6 -0.00002 -0.00373 -0.00004
Na7 0.00010 0.00148 -0.00038
Na8 0.00000 -0.00105 0.00636
Na9 -0.00011 -0.00461 -0.00301
Na10 0.00017 0.00260 0.00061
Na11 -0.00010 0.00369 -0.00290
Na12 0.00008 -0.00119 -0.00079
Fe1 -0.00009 0.00040 -0.00351
Fe2 0.00009 0.00144 -0.01039
Fe3 -0.00008 0.00008 -0.00099
Fe4 -0.00005 0.00347 -0.01013
Fe5 0.00009 -0.00332 0.00555
Fe6 -0.00011 0.00219 -0.00623
Fe7 0.00001 -0.00187 0.00323
Fe8 -0.00166 0.00257 -0.01213
Fe9 -0.00001 0.00181 -0.00469
Fe10 -0.00055 0.00937 0.06853
Fe11 -0.00004 0.00208 -0.00505
Fe12 -0.00021 -0.01563 0.02569
Cu1 0.00015 -0.00049 0.00762
Cu2 0.00007 0.00261 0.00241
Cu3 -0.00030 -0.00426 -0.00209
Cu4 -0.00018 0.00262 -0.00313
Cu5 -0.00013 0.00280 0.00055
Cu6 0.00002 0.00141 -0.00377
Cu7 0.00022 0.00377 0.00205
Cu8 -0.00007 0.00459 -0.00451
Cu9 0.00003 -0.00157 -0.00062
Cu10 -0.00009 -0.02684 0.00221
Cu11 -0.00007 -0.00270 0.00313
Cu12 -0.00014 -0.00870 -0.00500

O19 moved by 0.00005 0.00380 -0.01451
O1 0.00007 -0.00037 0.00058
O2 0.00008 -0.01806 -0.01763
O3 -0.00005 0.00716 -0.02679
O4 0.00010 -0.00103 0.00067
O5 0.00009 -0.00109 -0.00263
O6 0.00010 0.00080 -0.00282
O7 0.00045 0.00230 -0.00294
O8 -0.00014 -0.00419 -0.00123
O9 0.00005 0.00245 0.00210
O10 -0.00007 -0.00001 -0.00850
O11 0.00019 0.00309 -0.00681
O12 -0.00011 0.00194 0.00165
O13 0.00004 0.00406 0.00111
O14 0.00047 0.00081 -0.00437
O15 -0.00036 0.00027 -0.00380
O16 0.00003 0.00879 0.00283
O17 -0.00006 0.00322 0.00282
O18 0.00015 0.02092 0.02107
O19 -0.00114 -0.06476 0.14965
O20 -0.00002 0.00233 0.00409
O21 0.00006 -0.00028 0.00229
O22 -0.00012 0.00849 -0.00795
O23 0.00025 -0.00706 -0.02125
O24 -0.00016 -0.00072 0.00136
Na1 0.00002 -0.00059 0.00045
Na2 0.00006 -0.00381 -0.00118
Na3 -0.00021 0.00133 0.00143
Na4 0.00007 0.00019 0.00252
Na5 -0.00011 -0.00072 -0.00022
Na6 -0.00002 0.00224 0.00188
Na7 0.00010 0.00117 -0.00116
Na8 -0.00001 -0.00037 -0.00333
Na9 -0.00012 0.00358 0.00230
Na10 0.00015 -0.00471 -0.00144
Na11 -0.00012 -0.00161 0.00011
Na12 0.00008 -0.00237 -0.00076
Fe1 -0.00009 -0.00035 -0.00090
Fe2 0.00007 -0.00101 0.01779
Fe3 -0.00008 0.00199 0.00056
Fe4 -0.00020 -0.00088 0.00509
Fe5 0.00009 -0.00011 0.00222
Fe6 -0.00009 -0.00303 0.00730
Fe7 0.00002 -0.00300 -0.00339
Fe8 0.00025 0.00063 0.00447
Fe9 -0.00001 -0.00293 -0.00391
Fe10 0.00042 -0.00838 -0.06452
Fe11 -0.00005 -0.00151 -0.00243
Fe12 0.00045 0.01496 -0.03384
Cu1 0.00014 -0.00895 -0.00139
Cu2 0.00007 0.00242 0.00167
Cu3 -0.00028 -0.00379 -0.00032
Cu4 -0.00018 0.00260 -0.00182
Cu5 -0.00014 -0.00118 0.00043
Cu6 0.00002 0.00008 -0.00282
Cu7 0.00023 0.00421 0.00128
Cu8 -0.00005 0.00440 -0.00335
Cu9 0.00003 0.00064 0.00053
Cu10 -0.00005 0.03439 -0.00540
Cu11 -0.00006 -0.00203 0.00087
Cu12 -0.00016 0.00730 -0.00240

O20 moved by 0.01500 0.00000 0.00000
O1 0.00037 -0.00008 0.00154
O2 0.00009 0.00075 -0.00183
O3 -0.00025 -0.00252 -0.00335
O4 0.00030 -0.00077 0.00124
O5 0.00011 0.00103 -0.00208
O6 0.00008 -0.00046 0.00120
O7 0.00047 0.00166 0.00139
O8 -0.00012 -0.00369 -0.00187
O9 0.00549 0.00127 0.00293
O10 -0.00007 -0.00021 -0.00201
O11 0.00017 -0.00075 -0.00215
O12 0.00619 0.00132 0.00210
O13 0.00079 0.00145 -0.00072
O14 0.00069 -0.00070 0.00039
O15 0.00001 0.00088 0.00289
O16 0.00528 0.00878 0.00317
O17 0.01569 0.00000 0.00361
O18 -0.00001 0.00061 -0.00059
O19 -0.00003 -0.00596 0.00112
O20 -0.10657 0.00201 0.00580
O21 0.00014 0.00141 -0.00003
O22 0.00044 -0.00067 0.00077
O23 0.00012 -0.00097 0.00620
O24 -0.00003 -0.00058 -0.00023
Na1 -0.00001 0.00001 -0.00064
Na2 0.00008 -0.00358 -0.00104
Na3 -0.00021 0.00015 -0.00009
Na4 0.00007 -0.00054 0.00105
Na5 -0.00011 -0.00062 -0.00011
Na6 -0.00002 -0.00074 0.00092
Na7 0.00012 0.00132 -0.00077
Na8 0.00000 -0.00073 0.00152
Na9 -0.00011 -0.00054 -0.00037
Na10 0.00020 -0.00105 -0.00042
Na11 -0.00005 0.00108 -0.00140
Na12 0.00142 -0.00181 -0.00081
Fe1 -0.00045 0.00002 -0.00211
Fe2 0.00009 0.00028 0.00372
Fe3 -0.00008 0.00102 -0.00017
Fe4 -0.00012 0.00132 -0.00253
Fe5 0.00007 -0.00172 0.00391
Fe6 -0.00010 -0.00041 0.00055
Fe7 0.00017 -0.00239 -0.00004
Fe8 -0.00070 0.00161 -0.00387
Fe9 0.01010 -0.00043 -0.00448
Fe10 -0.00005 -0.00009 0.00199
Fe11 0.05220 -0.00030 -0.00485
Fe12 0.00012 -0.00198 -0.00224
Cu1 0.00043 -0.00474 0.00315
Cu2 0.00009 0.00252 0.00205
Cu3 -0.00030 -0.00404 -0.00121
Cu4 -0.00024 0.00261 -0.00248
Cu5 -0.00009 0.00081 0.00049
Cu6 0.00132 0.00073 -0.00332
Cu7 0.00009 0.00400 0.00168
Cu8 0.00765 0.00382 -0.00457
Cu9 -0.00095 -0.00043 0.00000
Cu10 -0.00048 0.00407 -0.00138
Cu11 0.00089 -0.00240 0.00198
Cu12 -0.00023 -0.00081 -0.00376

O20 moved by -0.01500 0.00000 0.00000
O1 -0.00023 -0.00009 0.00153
O2 0.00009 0.00075 -0.00184
O3 -0.00008 -0.00252 -0.00334
O4 -0.00009 -0.00077 0.00123
O5 0.00007 0.00103 -0.00208
O6 0.00009 -0.00045 0.00121
O7 0.00047 0.00166 0.00140
O8 -0.00016 -0.00370 -0.00187
O9 -0.00539 0.00147 0.00317
O10 -0.00007 -0.00021 -0.00201
O11 0.00019 -0.00074 -0.00214
O12 -0.00641 0.00149 0.00184
O13 -0.00071 0.00144 -0.00065
O14 0.00069 -0.00070 0.00039
O15 0.00001 0.00088 0.00289
O16 -0.00523 0.00894 0.00284
O17 -0.01580 0.00017 0.00360
O18 -0.00003 0.00060 -0.00059
O19 -0.00025 -0.00597 0.00110
O20 0.10660 0.00309 0.00800
O21 -0.00002 0.00142 -0.00003
O22 0.00039 -0.00067 0.00076
O23 0.00008 -0.00098 0.00621
O24 -0.00029 -0.00057 -0.00024
Na1 0.00005 0.00001 -0.00064
Na2 0.00003 -0.00358 -0.00105
Na3 -0.00021 0.00015 -0.00009
Na4 0.00007 -0.00054 0.00105
Na5 -0.00011 -0.00063 -0.00011
Na6 -0.00002 -0.00075 0.00092
Na7 0.00008 0.00133 -0.00076
Na8 -0.00002 -0.00072 0.00151
Na9 -0.00012 -0.00054 -0.00037
Na10 0.00012 -0.00105 -0.00041
Na11 -0.00017 0.00106 -0.00141
Na12 -0.00127 -0.00185 -0.00074
Fe1 0.00027 0.00003 -0.00216
Fe2 0.00007 0.00028 0.00372
Fe3 -0.00008 0.00103 -0.00017
Fe4 -0.00012 0.00132 -0.00254
Fe5 0.00010 -0.00172 0.00392
Fe6 -0.00011 -0.00041 0.00054
Fe7 -0.00014 -0.00246 -0.00004
Fe8 -0.00071 0.00163 -0.00387
Fe9 -0.01013 -0.00075 -0.00428
Fe10 -0.00005 -0.00009 0.00199
Fe11 -0.05233 -0.00256 -0.00772
Fe12 0.00012 -0.00198 -0.00224
Cu1 -0.00015 -0.00474 0.00313
Cu2 0.00006 0.00252 0.00204
Cu3 -0.00029 -0.00403 -0.00121
Cu4 -0.00012 0.00261 -0.00248
Cu5 -0.00017 0.00080 0.00049
Cu6 -0.00129 0.00075 -0.00330
Cu7 0.00035 0.00401 0.00166
Cu8 -0.00776 0.00468 -0.00376
Cu9 0.00101 -0.00047 -0.00004
Cu10 0.00034 0.00406 -0.00136
Cu11 -0.00102 -0.00237 0.00200
Cu12 -0.00006 -0.00080 -0.00375

O20 moved by -0.00146 0.01493 -0.00001
O1 0.00004 -0.00260 0.00444
O2 0.00009 0.00293 -0.00219
O3 -0.00016 0.00016 -0.00176
O4 0.00008 -0.00367 0.00142
O5 0.00009 0.00136 -0.00243
O6 0.00008 0.00205 0.00383
O7 0.00048 0.00376 0.00383
O8 -0.00014 -0.00589 -0.00339
O9 -0.00058 0.00611 0.03194
O10 -0.00007 0.00138 -0.00067
O11 0.00018 0.00172 -0.00064
O12 -0.00081 -0.00907 -0.00623
O13 0.00000 0.00584 -0.01182
O14 0.00070 0.00404 0.00323
O15 0.00002 0.00342 0.00335
O16 -0.00058 -0.00506 -0.01155
O17 -0.00162 0.03896 -0.00276
O18 -0.00002 0.00415 -0.00134
O19 -0.00015 -0.00289 -0.00013
O20 0.00947 -0.19546 -0.05896
O21 0.00005 0.00237 -0.00335
O22 0.00049 0.00535 0.00015
O23 0.00013 0.00266 0.00638
O24 -0.00018 -0.00264 -0.00456
Na1 0.00003 -0.00273 -0.00380
Na2 0.00005 -0.00194 -0.00025
Na3 -0.00021 -0.00094 -0.00028
Na4 0.00007 -0.00156 -0.00020
Na5 -0.00011 0.00089 0.00024
Na6 -0.00002 -0.00203 0.00095
Na7 0.00010 0.00360 0.00004
Na8 -0.00001 -0.00318 0.00249
Na9 -0.00011 -0.00186 -0.00056
Na10 0.00014 -0.00618 0.00095
Na11 -0.00009 -0.00463 -0.00442
Na12 0.00002 0.00715 -0.00536
Fe1 -0.00003 0.01213 -0.00676
Fe2 0.00008 -0.00189 0.00279
Fe3 -0.00008 0.00266 -0.00088
Fe4 -0.00010 -0.00213 -0.00545
Fe5 0.00009 -0.00147 0.00745
Fe6 -0.00010 -0.00246 -0.00236
Fe7 -0.00001 -0.00009 0.00858
Fe8 -0.00093 -0.00111 -0.00457
Fe9 -0.00087 0.03364 0.00528
Fe10 -0.00004 -0.00334 0.00306
Fe11 -0.00384 0.06104 0.01458
Fe12 0.00016 -0.00696 -0.00064
Cu1 0.00012 -0.00565 0.00117
Cu2 0.00007 0.00202 0.00134
Cu3 -0.00030 -0.00438 -0.00222
Cu4 -0.00018 0.00180 -0.00153
Cu5 -0.00015 -0.00021 0.00070
Cu6 -0.00010 0.00730 -0.00050
Cu7 0.00024 0.00432 0.00081
Cu8 -0.00115 0.05764 0.04060
Cu9 0.00011 -0.00193 0.00060
Cu10 -0.00003 0.00365 0.00023
Cu11 -0.00016 0.00318 0.00564
Cu12 -0.00014 -0.00353 -0.00470

O20 moved by 0.00146 -0.01493 0.00001
O1 0.00010 0.00244 -0.00131
O2 0.00009 -0.00144 -0.00147
O3 -0.00017 -0.00516 -0.00490
O4 0.00012 0.00212 0.00111
O5 0.00009 0.00070 -0.00167
O6 0.00009 -0.00295 -0.00141
O7 0.00045 -0.00045 -0.00105
O8 -0.00014 -0.00149 -0.00030
O9 0.00068 -0.00339 -0.02631
O10 -0.00007 -0.00180 -0.00332
O11 0.00018 -0.00323 -0.00365
O12 0.00057 0.01165 0.01055
O13 0.00007 -0.00315 0.01071
O14 0.00068 -0.00544 -0.00248
O15 0.00000 -0.00166 0.00240
O16 0.00065 0.02306 0.01755
O17 0.00163 -0.03901 0.00974
O18 -0.00002 -0.00298 0.00017
O19 -0.00013 -0.00907 0.00235
O20 -0.01031 0.19546 0.06301
O21 0.00007 0.00044 0.00336
O22 0.00034 -0.00673 0.00135
O23 0.00006 -0.00462 0.00602
O24 -0.00015 0.00153 0.00417
Na1 0.00000 0.00273 0.00250
Na2 0.00006 -0.00521 -0.00185
Na3 -0.00021 0.00124 0.00010
Na4 0.00007 0.00048 0.00229
Na5 -0.00011 -0.00214 -0.00048
Na6 -0.00002 0.00055 0.00087
Na7 0.00010 -0.00098 -0.00159
Na8 -0.00001 0.00177 0.00052
Na9 -0.00012 0.00079 -0.00018
Na10 0.00018 0.00414 -0.00176
Na11 -0.00013 0.00679 0.00167
Na12 0.00015 -0.00975 0.00312
Fe1 -0.00015 -0.01213 0.00236
Fe2 0.00007 0.00247 0.00461
Fe3 -0.00008 -0.00060 0.00046
Fe4 -0.00015 0.00476 0.00040
Fe5 0.00009 -0.00196 0.00028
Fe6 -0.00011 0.00165 0.00344
Fe7 0.00004 -0.00484 -0.00884
Fe8 -0.00048 0.00437 -0.00314
Fe9 0.00080 -0.03721 -0.01176
Fe10 -0.00005 0.00317 0.00091
Fe11 0.00440 -0.06067 -0.02311
Fe12 0.00007 0.00304 -0.00385
Cu1 0.00017 -0.00381 0.00511
Cu2 0.00007 0.00302 0.00275
Cu3 -0.00029 -0.00368 -0.00019
Cu4 -0.00019 0.00343 -0.00342
Cu5 -0.00011 0.00181 0.00028
Cu6 0.00014 -0.00587 -0.00614
Cu7 0.00021 0.00370 0.00251
Cu8 0.00108 -0.04561 -0.04475
Cu9 -0.00005 0.00108 -0.00049
Cu10 -0.00011 0.00444 -0.00299
Cu11 0.00003 -0.00792 -0.00164
Cu12 -0.00015 0.00193 -0.00281

O20 moved by -0.00005 -0.00380 0.01451
O1 0.00007 -0.00018 0.01177
O2 0.00009 0.00041 -0.00099
O3 -0.00017 -0.00197 -0.00288
O4 0.00010 -0.00596 0.00913
O5 0.00009 0.00009 0.00422
O6 0.00008 0.00367 0.00317
O7 0.00048 0.00376 0.00237
O8 -0.00014 -0.00596 0.00365
O9 -0.00007 0.02236 0.02626
O10 -0.00007 0.00135 -0.00027
O11 0.00018 0.00121 -0.00103
O12 0.00002 -0.00902 0.02941
O13 -0.00002 -0.00561 0.00612
O14 0.00068 0.00236 -0.00021
O15 -0.00001 0.00189 0.00236
O16 0.00019 0.00842 0.02607
O17 -0.00009 -0.00830 -0.02204
O18 -0.00002 -0.00115 -0.00058
O19 -0.00014 -0.00722 0.00135
O20 -0.00053 -0.00808 -0.17230
O21 0.00006 -0.00025 0.00558
O22 0.00036 -0.00167 -0.00038
O23 0.00009 -0.00149 0.00621
O24 -0.00016 -0.00093 0.00585
Na1 0.00003 -0.00510 -0.00258
Na2 0.00005 0.00166 -0.00208
Na3 -0.00021 -0.00058 -0.00030
Na4 0.00007 -0.00251 -0.00152
Na5 -0.00011 0.00109 -0.00104
Na6 -0.00002 -0.00078 -0.00057
Na7 0.00010 0.00110 -0.00187
Na8 -0.00001 0.00100 0.00064
Na9 -0.00011 -0.00124 -0.00063
Na10 0.00017 0.00084 0.00095
Na11 -0.00013 -0.00122 0.00234
Na12 0.00003 0.00067 0.00712
Fe1 -0.00010 0.00150 -0.02164
Fe2 0.00008 -0.00070 0.00212
Fe3 -0.00008 0.00439 -0.01155
Fe4 -0.00012 -0.00173 -0.00267
Fe5 0.00009 0.00031 -0.00476
Fe6 -0.00010 -0.00326 -0.00172
Fe7 0.00004 0.00083 -0.01115
Fe8 -0.00062 0.00137 -0.00265
Fe9 -0.00011 -0.01648 0.02528
Fe10 -0.00005 0.00053 0.00150
Fe11 0.00086 -0.00351 0.05921
Fe12 0.00011 -0.00088 -0.00196
Cu1 0.00014 -0.00507 0.00350
Cu2 0.00008 0.00204 0.00193
Cu3 -0.00030 -0.00469 -0.00165
Cu4 -0.00018 0.00260 -0.00203
Cu5 -0.00013 -0.00003 0.00050
Cu6 0.00002 -0.00452 -0.00161
Cu7 0.00022 0.00412 0.00087
Cu8 -0.00042 0.03877 0.02831
Cu9 0.00002 0.00079 0.00074
Cu10 -0.00007 0.00439 -0.00147
Cu11 -0.00006 -0.00282 0.00152
Cu12 -0.00015 -0.00083 -0.00406

O20 moved by 0.00005 0.00380 -0.01451
O1 0.00007 0.00000 -0.00866
O2 0.00009 0.00107 -0.00267
O3 -0.00017 -0.00307 -0.00379
O4 0.00010 0.00443 -0.00663
O5 0.00009 0.00197 -0.00833
O6 0.00009 -0.00458 -0.00074
O7 0.00046 -0.00044 0.00044
O8 -0.00014 -0.00142 -0.00734
O9 0.00018 -0.02009 -0.02058
O10 -0.00007 -0.00178 -0.00373
O11 0.00018 -0.00272 -0.00325
O12 -0.00025 0.01181 -0.02557
O13 0.00009 0.00828 -0.00733
O14 0.00071 -0.00376 0.00100
O15 0.00002 -0.00015 0.00341
O16 -0.00013 0.00925 -0.01958
O17 -0.00003 0.00931 0.02860
O18 -0.00002 0.00233 -0.00062
O19 -0.00015 -0.00470 0.00086
O20 0.00054 0.01135 0.17900
O21 0.00006 0.00304 -0.00556
O22 0.00047 0.00034 0.00187
O23 0.00010 -0.00047 0.00617
O24 -0.00016 -0.00020 -0.00622
Na1 0.00000 0.00510 0.00127
Na2 0.00006 -0.00885 -0.00003
Na3 -0.00021 0.00090 0.00010
Na4 0.00007 0.00143 0.00362
Na5 -0.00011 -0.00236 0.00080
Na6 -0.00002 -0.00069 0.00240
Na7 0.00010 0.00151 0.00031
Na8 -0.00001 -0.00240 0.00239
Na9 -0.00012 0.00018 -0.00009
Na10 0.00016 -0.00291 -0.00171
Na11 -0.00009 0.00333 -0.00515
Na12 0.00013 -0.00357 -0.00907
Fe1 -0.00008 -0.00139 0.01733
Fe2 0.00007 0.00129 0.00529
Fe3 -0.00009 -0.00233 0.01114
Fe4 -0.00012 0.00437 -0.00241
Fe5 0.00008 -0.00374 0.01249
Fe6 -0.00011 0.00245 0.00280
Fe7 -0.00001 -0.00565 0.01085
Fe8 -0.00079 0.00188 -0.00507
Fe9 0.00007 0.01229 -0.03122
Fe10 -0.00005 -0.00070 0.00248
Fe11 -0.00096 0.00266 -0.06751
Fe12 0.00013 -0.00307 -0.00247
Cu1 0.00014 -0.00440 0.00277
Cu2 0.00007 0.00300 0.00216
Cu3 -0.00029 -0.00338 -0.00077
Cu4 -0.00018 0.00262 -0.00293
Cu5 -0.00013 0.00164 0.00048
Cu6 0.00001 0.00590 -0.00502
Cu7 0.00022 0.00390 0.00245
Cu8 0.00029 -0.02835 -0.03562
Cu9 0.00003 -0.00166 -0.00076
Cu10 -0.00007 0.00372 -0.00127
Cu11 -0.00007 -0.00195 0.00247
Cu12 -0.00014 -0.00077 -0.00344

O21 moved by 0.01500 0.00000 0.00000
O1 0.00025 -0.00009 0.00162
O2 0.00162 0.00074 -0.00184
O3 -0.00009 -0.00250 -0.00334
O4 0.00039 -0.00078 0.00131
O5 0.00655 0.00095 -0.00183
O6 0.00009 -0.00045 0.00122
O7 0.00047 0.00167 0.00141
O8 0.00634 -0.00375 -0.00193
O9 0.00007 0.00133 0.00302
O10 -0.00007 -0.00021 -0.00201
O11 0.00019 -0.00074 -0.00214
O12 -0.00009 0.00130 0.00217
O13 0.00600 0.00137 -0.00061
O14 0.00069 -0.00068 0.00040
O15 0.00001 0.00089 0.00289
O16 0.00080 0.00884 0.00299
O17 0.00011 0.00041 0.00347
O18 -0.00013 0.00064 -0.00057
O19 -0.00014 -0.00595 0.00110
O20 0.00007 0.00033 0.00416
O21 -0.11592 -0.00006 -0.00176
O22 0.00041 -0.00065 0.00076
O23 0.00010 -0.00096 0.00621
O24 0.02096 -0.00028 -0.00040
Na1 0.00002 0.00000 -0.00067
Na2 0.00006 -0.00357 -0.00105
Na3 -0.00021 0.00014 -0.00009
Na4 0.00008 -0.00053 0.00104
Na5 -0.00008 -0.00064 -0.00013
Na6 0.00069 -0.00062 0.00085
Na7 0.00035 0.00131 -0.00076
Na8 0.01554 -0.00147 0.00075
Na9 -0.00011 -0.00055 -0.00037
Na10 0.00023 -0.00106 -0.00042
Na11 -0.00011 0.00105 -0.00141
Na12 0.00008 -0.00178 -0.00078
Fe1 -0.00009 0.00004 -0.00225
Fe2 0.00012 0.00027 0.00372
Fe3 -0.00039 0.00103 -0.00027
Fe4 -0.00012 0.00130 -0.00255
Fe5 0.04457 0.00019 0.00641
Fe6 -0.00011 -0.00042 0.00053
Fe7 0.01202 -0.00234 -0.00003
Fe8 -0.00071 0.00161 -0.00388
Fe9 0.00011 -0.00054 -0.00435
Fe10 -0.00006 -0.00013 0.00200
Fe11 -0.00005 0.00030 -0.00378
Fe12 0.00013 -0.00200 -0.00224
Cu1 0.00015 -0.00474 0.00313
Cu2 0.00008 0.00252 0.00204
Cu3 -0.00029 -0.00404 -0.00121
Cu4 -0.00018 0.00261 -0.00248
Cu5 -0.00013 0.00080 0.00049
Cu6 -0.00001 0.00075 -0.00330
Cu7 0.00022 0.00401 0.00166
Cu8 -0.00007 0.00450 -0.00393
Cu9 0.00001 -0.00047 -0.00003
Cu10 -0.00007 0.00406 -0.00136
Cu11 -0.00006 -0.00237 0.00200
Cu12 -0.00014 -0.00081 -0.00376

O21 moved by -0.01500 0.00000 0.00000
O1 -0.00011 -0.00009 0.00162
O2 -0.00144 0.00073 -0.00185
O3 -0.00025 -0.00251 -0.00334
O4 -0.00019 -0.00078 0.00130
O5 -0.00637 0.00097 -0.00190
O6 0.00009 -0.00045 0.00122
O7 0.00047 0.00167 0.00141
O8 -0.00662 -0.00372 -0.00193
O9 0.00003 0.00133 0.00302
O10 -0.00008 -0.00022 -0.00200
O11 0.00017 -0.00074 -0.00214
O12 -0.00014 0.00130 0.00217
O13 -0.00592 0.00144 -0.00073
O14 0.00069 -0.00068 0.00040
O15 0.00001 0.00089 0.00289
O16 -0.00074 0.00882 0.00302
O17 -0.00022 0.00042 0.00346
O18 0.00009 0.00063 -0.00059
O19 -0.00014 -0.00596 0.00109
O20 -0.00009 0.00033 0.00416
O21 0.11599 -0.00044 -0.00189
O22 0.00042 -0.00065 0.00076
O23 0.00010 -0.00096 0.00621
O24 -0.02128 -0.00008 -0.00047
Na1 0.00002 0.00000 -0.00067
Na2 0.00005 -0.00357 -0.00105
Na3 -0.00021 0.00014 -0.00009
Na4 0.00006 -0.00053 0.00103
Na5 -0.00013 -0.00064 -0.00013
Na6 -0.00073 -0.00068 0.00090
Na7 -0.00015 0.00132 -0.00076
Na8 -0.01556 -0.00090 0.00137
Na9 -0.00011 -0.00054 -0.00037
Na10 0.00009 -0.00106 -0.00041
Na11 -0.00011 0.00105 -0.00141
Na12 0.00008 -0.00178 -0.00078
Fe1 -0.00009 0.00004 -0.00225
Fe2 0.00003 0.00028 0.00372
Fe3 0.00023 0.00102 -0.00029
Fe4 -0.00012 0.00130 -0.00255
Fe5 -0.04439 -0.00012 0.00613
Fe6 -0.00010 -0.00041 0.00053
Fe7 -0.01199 -0.00240 0.00000
Fe8 -0.00071 0.00161 -0.00388
Fe9 -0.00013 -0.00057 -0.00435
Fe10 -0.00004 -0.00011 0.00201
Fe11 -0.00004 0.00030 -0.00378
Fe12 0.00011 -0.00200 -0.00223
Cu1 0.00014 -0.00474 0.00313
Cu2 0.00007 0.00252 0.00204
Cu3 -0.00029 -0.00403 -0.00121
Cu4 -0.00019 0.00261 -0.00248
Cu5 -0.00013 0.00080 0.00049
Cu6 0.00004 0.00075 -0.00329
Cu7 0.00023 0.00401 0.00166
Cu8 -0.00004 0.00450 -0.00393
Cu9 0.00004 -0.00047 -0.00003
Cu10 -0.00007 0.00406 -0.00136
Cu11 -0.00007 -0.00237 0.00200
Cu12 -0.00015 -0.00081 -0.00376

O21 moved by -0.00146 0.01493 -0.00001
O1 0.00005 -0.00119 0.00040
O2 -0.00008 0.01993 -0.00216
O3 -0.00018 0.00415 -0.00389
O4 0.00007 -0.00311 0.00174
O5 -0.00055 -0.01063 -0.01167
O6 0.00009 -0.00010 0.00007
O7 0.00047 0.00299 0.00127
O8 -0.00080 0.00198 0.02132
O9 0.00005 0.00106 0.00195
O10 -0.00008 0.00306 -0.00588
O11 0.00017 0.00275 -0.00363
O12 -0.00011 0.00138 0.00148
O13 -0.00057 -0.00889 -0.00717
O14 0.00072 -0.00115 0.00041
O15 0.00004 0.00147 0.00353
O16 -0.00002 0.01527 -0.00519
O17 -0.00007 -0.00016 0.00104
O18 0.00001 0.00638 0.00740
O19 -0.00015 -0.00032 0.00432
O20 -0.00002 0.00130 0.00270
O21 0.01187 -0.20061 -0.00039
O22 0.00047 -0.00226 0.00289
O23 0.00008 0.00188 0.00837
O24 -0.00240 0.03978 -0.00878
Na1 0.00002 0.00052 -0.00007
Na2 0.00006 -0.00359 -0.00132
Na3 -0.00021 -0.00032 -0.00033
Na4 0.00007 -0.00027 0.00303
Na5 -0.00011 -0.00194 -0.00185
Na6 -0.00007 0.01467 -0.00471
Na7 0.00007 -0.00316 -0.00240
Na8 -0.00174 0.01142 0.00151
Na9 -0.00011 -0.00124 -0.00073
Na10 0.00017 0.00199 -0.00212
Na11 -0.00011 0.00214 -0.00100
Na12 0.00008 -0.00197 -0.00066
Fe1 -0.00009 0.00072 -0.00118
Fe2 0.00008 -0.00803 0.01023
Fe3 -0.00004 0.01103 -0.00080
Fe4 -0.00010 0.00095 -0.00241
Fe5 -0.00450 0.07375 0.03169
Fe6 -0.00010 -0.00286 0.00303
Fe7 -0.00106 0.04961 -0.01337
Fe8 -0.00082 0.00151 -0.00505
Fe9 -0.00002 0.00001 0.00101
Fe10 -0.00003 -0.01161 -0.00446
Fe11 -0.00005 -0.00005 -0.00177
Fe12 0.00011 -0.00482 -0.00835
Cu1 0.00014 -0.00688 0.00271
Cu2 0.00008 0.00288 0.00220
Cu3 -0.00029 -0.00490 -0.00133
Cu4 -0.00018 0.00345 -0.00228
Cu5 -0.00013 -0.00055 0.00017
Cu6 0.00003 -0.00235 -0.00368
Cu7 0.00022 0.00456 0.00169
Cu8 -0.00005 0.00350 -0.00377
Cu9 0.00003 0.00001 0.00006
Cu10 -0.00007 0.00163 -0.00173
Cu11 -0.00007 -0.00243 0.00197
Cu12 -0.00015 -0.00253 -0.00425

O21 moved by 0.00146 -0.01493 0.00001
O1 0.00009 0.00104 0.00272
O2 0.00027 -0.01854 -0.00149
O3 -0.00016 -0.00920 -0.00279
O4 0.00013 0.00150 0.00076
O5 0.00073 0.01275 0.00743
O6 0.00009 -0.00077 0.00237
O7 0.00047 0.00035 0.00154
O8 0.00052 -0.00941 -0.02480
O9 0.00005 0.00162 0.00403
O10 -0.00007 -0.00346 0.00190
O11 0.00019 -0.00423 -0.00064
O12 -0.00011 0.00121 0.00280
O13 0.00064 0.01158 0.00593
O14 0.00067 -0.00021 0.00038
O15 -0.00002 0.00031 0.00223
O16 0.00008 0.00262 0.01102
O17 -0.00004 0.00100 0.00585
O18 -0.00005 -0.00518 -0.00862
O19 -0.00014 -0.01163 -0.00213
O20 0.00000 -0.00063 0.00558
O21 -0.01122 0.20198 0.00128
O22 0.00036 0.00094 -0.00139
O23 0.00011 -0.00383 0.00403
O24 0.00193 -0.04007 0.00818
Na1 0.00002 -0.00055 -0.00125
Na2 0.00006 -0.00352 -0.00076
Na3 -0.00021 0.00060 0.00014
Na4 0.00007 -0.00085 -0.00095
Na5 -0.00011 0.00073 0.00163
Na6 0.00000 -0.01755 0.00774
Na7 0.00012 0.00581 0.00084
Na8 0.00191 -0.01332 0.00086
Na9 -0.00012 0.00016 -0.00002
Na10 0.00015 -0.00410 0.00132
Na11 -0.00011 -0.00005 -0.00180
Na12 0.00008 -0.00158 -0.00089
Fe1 -0.00009 -0.00065 -0.00320
Fe2 0.00007 0.00860 -0.00284
Fe3 -0.00012 -0.00892 0.00046
Fe4 -0.00014 0.00164 -0.00267
Fe5 0.00398 -0.07697 -0.02252
Fe6 -0.00011 0.00202 -0.00197
Fe7 0.00116 -0.05219 0.01039
Fe8 -0.00059 0.00172 -0.00269
Fe9 0.00000 -0.00113 -0.00960
Fe10 -0.00007 0.01148 0.00847
Fe11 -0.00005 0.00063 -0.00571
Fe12 0.00012 0.00086 0.00391
Cu1 0.00015 -0.00260 0.00356
Cu2 0.00007 0.00215 0.00188
Cu3 -0.00029 -0.00317 -0.00110
Cu4 -0.00018 0.00177 -0.00267
Cu5 -0.00013 0.00215 0.00081
Cu6 0.00001 0.00379 -0.00294
Cu7 0.00022 0.00346 0.00163
Cu8 -0.00006 0.00549 -0.00409
Cu9 0.00003 -0.00094 -0.00011
Cu10 -0.00007 0.00651 -0.00099
Cu11 -0.00006 -0.00232 0.00203
Cu12 -0.00015 0.00092 -0.00326

O21 moved by -0.00005 -0.00380 0.01451
O1 0.00007 -0.00281 0.01069
O2 0.00009 -0.00505 -0.00766
O3 -0.00017 -0.00435 -0.00462
O4 0.00010 0.00281 0.01129
O5 0.00011 -0.00071 0.02703
O6 0.00009 -0.00276 0.00250
O7 0.00047 0.00032 0.00209
O8 -0.00018 0.02092 0.01560
O9 0.00005 -0.00068 0.00913
O10 -0.00006 -0.00622 -0.00153
O11 0.00018 -0.00347 -0.00191
O12 -0.00011 0.00136 0.00826
O13 0.00006 -0.00886 0.02560
O14 0.00071 -0.00087 0.00193
O15 0.00004 0.00084 0.00389
O16 -0.00003 -0.00559 0.01126
O17 -0.00006 -0.00219 0.01118
O18 -0.00002 0.00736 -0.00077
O19 -0.00014 -0.00477 -0.00133
O20 -0.00001 -0.00314 0.00921
O21 0.00048 0.04977 -0.17386
O22 0.00051 0.00186 0.00232
O23 0.00012 0.00080 0.00633
O24 -0.00016 -0.01852 -0.02939
Na1 0.00002 0.00136 -0.00224
Na2 0.00006 -0.00620 -0.00305
Na3 -0.00021 0.00041 -0.00013
Na4 0.00007 0.00368 -0.00114
Na5 -0.00011 -0.00591 -0.00160
Na6 -0.00006 -0.01256 0.01913
Na7 0.00010 -0.00013 0.00311
Na8 -0.00027 -0.00087 0.01786
Na9 -0.00011 -0.00069 -0.00041
Na10 0.00014 -0.00449 -0.00449
Na11 -0.00010 0.00073 -0.00355
Na12 0.00008 -0.00214 -0.00183
Fe1 -0.00009 0.00186 -0.01375
Fe2 0.00007 0.00518 0.00481
Fe3 -0.00008 -0.00202 -0.02014
Fe4 -0.00012 0.00249 -0.00455
Fe5 0.00003 -0.01056 0.07397
Fe6 -0.00011 0.00310 -0.00114
Fe7 -0.00003 -0.01156 0.03607
Fe8 -0.00089 0.00094 -0.00541
Fe9 0.00003 0.00898 -0.01812
Fe10 -0.00005 -0.00066 0.00889
Fe11 -0.00004 0.00342 -0.01287
Fe12 0.00014 -0.00563 -0.00239
Cu1 0.00015 -0.00389 0.00312
Cu2 0.00008 0.00393 0.00212
Cu3 -0.00029 -0.00394 -0.00110
Cu4 -0.00018 0.00287 -0.00295
Cu5 -0.00013 0.00187 0.00059
Cu6 0.00001 0.00509 -0.00189
Cu7 0.00022 0.00354 0.00206
Cu8 -0.00006 0.00573 -0.00366
Cu9 0.00003 -0.00091 -0.00054
Cu10 -0.00007 0.00402 -0.00105
Cu11 -0.00006 -0.00222 0.00213
Cu12 -0.00014 -0.00106 -0.00330

O21 moved by 0.00005 0.00380 -0.01451
O1 0.00007 0.00264 -0.00753
O2 0.00009 0.00669 0.00398
O3 -0.00017 -0.00064 -0.00206
O4 0.00010 -0.00437 -0.00875
O5 0.00007 0.00273 -0.03076
O6 0.00009 0.00187 -0.00007
O7 0.00047 0.00302 0.00071
O8 -0.00010 -0.02807 -0.01929
O9 0.00005 0.00335 -0.00315
O10 -0.00008 0.00582 -0.00249
O11 0.00018 0.00200 -0.00238
O12 -0.00011 0.00125 -0.00397
O13 0.00002 0.01178 -0.02741
O14 0.00067 -0.00050 -0.00115
O15 -0.00003 0.00093 0.00188
O16 0.00009 0.02366 -0.00541
O17 -0.00005 0.00306 -0.00435
O18 -0.00002 -0.00616 -0.00037
O19 -0.00014 -0.00714 0.00355
O20 -0.00001 0.00387 -0.00095
O21 -0.00039 -0.05088 0.17591
O22 0.00032 -0.00322 -0.00081
O23 0.00008 -0.00274 0.00608
O24 -0.00016 0.01727 0.02947
Na1 0.00002 -0.00137 0.00093
Na2 0.00005 -0.00094 0.00095
Na3 -0.00021 -0.00012 -0.00006
Na4 0.00007 -0.00477 0.00322
Na5 -0.00011 0.00469 0.00139
Na6 0.00002 0.00963 -0.01638
Na7 0.00010 0.00281 -0.00464
Na8 0.00026 -0.00086 -0.01509
Na9 -0.00012 -0.00039 -0.00033
Na10 0.00018 0.00244 0.00373
Na11 -0.00012 0.00139 0.00077
Na12 0.00008 -0.00142 0.00027
Fe1 -0.00009 -0.00180 0.00934
Fe2 0.00008 -0.00467 0.00266
Fe3 -0.00008 0.00400 0.01972
Fe4 -0.00013 0.00012 -0.00053
Fe5 0.00013 0.00853 -0.06557
Fe6 -0.00010 -0.00394 0.00222
Fe7 0.00007 0.01057 -0.04007
Fe8 -0.00052 0.00230 -0.00232
Fe9 -0.00005 -0.01025 0.00963
Fe10 -0.00005 0.00041 -0.00497
Fe11 -0.00005 -0.00287 0.00542
Fe12 0.00009 0.00168 -0.00210
Cu1 0.00014 -0.00561 0.00314
Cu2 0.00007 0.00109 0.00196
Cu3 -0.00029 -0.00413 -0.00132
Cu4 -0.00018 0.00235 -0.00201
Cu5 -0.00013 -0.00028 0.00039
Cu6 0.00002 -0.00367 -0.00475
Cu7 0.00022 0.00448 0.00127
Cu8 -0.00005 0.00322 -0.00420
Cu9 0.00003 -0.00001 0.00049
Cu10 -0.00007 0.00410 -0.00168
Cu11 -0.00007 -0.00254 0.00187
Cu12 -0.00015 -0.00055 -0.00421

O22 moved by 0.01500 0.00000 0.00000
O1 0.00007 -0.00013 0.00161
O2 0.00032 0.00067 -0.00164
O3 -0.00006 -0.00263 -0.00320
O4 0.00010 -0.00079 0.00130
O5 0.00009 0.00102 -0.00199
O6 0.00023 -0.00051 0.00142
O7 0.00050 0.00183 0.00176
O8 -0.00014 -0.00369 -0.00178
O9 0.00005 0.00125 0.00293
O10 -0.00006 -0.00025 -0.00185
O11 0.00019 -0.00074 -0.00198
O12 -0.00011 0.00130 0.00213
O13 -0.00008 0.00178 -0.00045
O14 0.00445 -0.00195 0.00241
O15 -0.00257 0.00030 0.00153
O16 0.00003 0.00909 0.00293
O17 0.00050 0.00053 0.00328
O18 0.00895 0.00046 -0.00022
O19 0.00082 -0.00654 0.00144
O20 0.00002 0.00042 0.00411
O21 0.00006 0.00146 0.00009
O22 -0.10588 -0.00515 -0.00839
O23 0.00921 0.00075 0.00474
O24 -0.00016 -0.00049 -0.00014
Na1 0.00003 0.00011 -0.00068
Na2 0.00006 -0.00356 -0.00104
Na3 -0.00032 -0.00008 -0.00034
Na4 0.00007 -0.00051 0.00100
Na5 -0.00011 -0.00063 -0.00013
Na6 -0.00002 -0.00074 0.00086
Na7 0.00010 0.00129 -0.00078
Na8 0.00010 -0.00079 0.00129
Na9 0.00011 -0.00074 -0.00024
Na10 0.02277 -0.00237 -0.00121
Na11 0.00147 0.00168 -0.00135
Na12 0.00008 -0.00177 -0.00078
Fe1 -0.00009 0.00007 -0.00222
Fe2 0.00007 0.00035 0.00348
Fe3 -0.00008 0.00106 -0.00030
Fe4 -0.00026 0.00131 -0.00284
Fe5 0.00009 -0.00174 0.00376
Fe6 -0.00010 -0.00037 0.00023
Fe7 0.00003 -0.00262 -0.00020
Fe8 0.05111 0.00729 0.00473
Fe9 0.00002 -0.00087 -0.00422
Fe10 0.00013 0.00015 0.00155
Fe11 -0.00002 0.00026 -0.00362
Fe12 0.00817 -0.00170 -0.00050
Cu1 0.00014 -0.00471 0.00315
Cu2 0.00008 0.00253 0.00205
Cu3 -0.00030 -0.00412 -0.00129
Cu4 -0.00018 0.00262 -0.00248
Cu5 -0.00013 0.00079 0.00048
Cu6 0.00001 0.00068 -0.00334
Cu7 0.00022 0.00403 0.00167
Cu8 -0.00006 0.00447 -0.00395
Cu9 0.00002 -0.00047 -0.00003
Cu10 -0.00001 0.00423 -0.00136
Cu11 -0.00004 -0.00236 0.00200
Cu12 0.00043 -0.00086 -0.00362

O22 moved by -0.01500 0.00000 0.00000
O1 0.00007 -0.00002 0.00155
O2 -0.00014 0.00084 -0.00205
O3 -0.00028 -0.00237 -0.00350
O4 0.00010 -0.00080 0.00123
O5 0.00009 0.00105 -0.00213
O6 -0.00005 -0.00036 0.00097
O7 0.00043 0.00151 0.00102
O8 -0.00014 -0.00373 -0.00193
O9 0.00005 0.00143 0.00307
O10 -0.00008 -0.00014 -0.00217
O11 0.00017 -0.00074 -0.00231
O12 -0.00011 0.00129 0.00216
O13 0.00015 0.00098 -0.00085
O14 -0.00306 0.00061 -0.00183
O15 0.00249 0.00122 0.00409
O16 0.00003 0.00871 0.00295
O17 -0.00060 0.00031 0.00361
O18 -0.00896 0.00069 -0.00078
O19 -0.00110 -0.00528 0.00066
O20 -0.00004 0.00026 0.00418
O21 0.00006 0.00136 -0.00013
O22 0.10741 0.00492 0.01352
O23 -0.00899 -0.00300 0.00784
O24 -0.00016 -0.00067 -0.00032
Na1 0.00001 -0.00015 -0.00064
Na2 0.00006 -0.00356 -0.00105
Na3 -0.00010 0.00035 0.00011
Na4 0.00007 -0.00060 0.00108
Na5 -0.00011 -0.00060 -0.00010
Na6 -0.00002 -0.00076 0.00098
Na7 0.00010 0.00137 -0.00076
Na8 -0.00012 -0.00064 0.00177
Na9 -0.00032 -0.00033 -0.00047
Na10 -0.02253 0.00165 0.00160
Na11 -0.00170 0.00036 -0.00146
Na12 0.00008 -0.00178 -0.00077
Fe1 -0.00009 -0.00001 -0.00220
Fe2 0.00009 0.00018 0.00397
Fe3 -0.00008 0.00102 -0.00013
Fe4 0.00006 0.00141 -0.00199
Fe5 0.00009 -0.00169 0.00403
Fe6 -0.00011 -0.00047 0.00087
Fe7 0.00001 -0.00225 0.00006
Fe8 -0.05328 -0.00643 -0.01672
Fe9 -0.00004 -0.00023 -0.00439
Fe10 -0.00022 -0.00034 0.00250
Fe11 -0.00007 0.00033 -0.00389
Fe12 -0.00795 -0.00177 -0.00458
Cu1 0.00015 -0.00478 0.00312
Cu2 0.00007 0.00251 0.00203
Cu3 -0.00029 -0.00394 -0.00113
Cu4 -0.00018 0.00260 -0.00247
Cu5 -0.00013 0.00081 0.00050
Cu6 0.00002 0.00080 -0.00327
Cu7 0.00022 0.00399 0.00166
Cu8 -0.00005 0.00453 -0.00392
Cu9 0.00004 -0.00046 -0.00003
Cu10 -0.00013 0.00387 -0.00137
Cu11 -0.00009 -0.00239 0.00199
Cu12 -0.00072 -0.00076 -0.00391

O22 moved by -0.00146 0.01493 -0.00001
O1 0.00007 0.00032 0.00032
O2 0.00008 -0.00043 -0.00439
O3 -0.00017 -0.00223 -0.00530
O4 0.00010 0.00071 0.00087
O5 0.00009 0.00049 -0.00184
O6 -0.00003 -0.00148 -0.00196
O7 0.00032 -0.00157 -0.00075
O8 -0.00014 -0.00274 -0.00084
O9 0.00005 0.00453 0.00024
O10 -0.00007 -0.00080 -0.00378
O11 0.00018 -0.00150 -0.00372
O12 -0.00011 0.00415 0.00099
O13 0.00007 0.00918 0.00867
O14 -0.00030 -0.00883 -0.01406
O15 -0.00051 -0.00604 0.01513
O16 0.00004 0.01503 0.00592
O17 -0.00017 0.01666 0.00334
O18 -0.00082 -0.01305 -0.00748
O19 -0.00013 -0.00030 -0.00677
O20 -0.00002 0.00639 0.00470
O21 0.00006 -0.00020 0.00218
O22 0.00586 -0.16893 0.02305
O23 0.00095 0.03120 0.00081
O24 -0.00016 0.00132 0.00326
Na1 0.00001 -0.00052 0.00166
Na2 0.00006 -0.00466 -0.00110
Na3 -0.00020 -0.00007 -0.00130
Na4 0.00007 -0.00006 0.00178
Na5 -0.00011 -0.00158 -0.00040
Na6 -0.00002 0.00046 0.00135
Na7 0.00010 -0.00007 -0.00127
Na8 -0.00002 0.00286 -0.00129
Na9 0.00002 -0.00395 -0.00248
Na10 -0.00426 0.01738 0.00433
Na11 -0.00020 0.00254 0.00357
Na12 0.00008 -0.00317 -0.00108
Fe1 -0.00009 -0.00205 0.00032
Fe2 0.00008 0.00052 0.00644
Fe3 -0.00008 0.00054 0.00011
Fe4 0.00053 0.01368 0.00373
Fe5 0.00009 -0.00126 0.00145
Fe6 -0.00012 0.00086 0.00352
Fe7 0.00001 -0.00570 -0.00682
Fe8 0.00132 0.04926 0.02452
Fe9 -0.00004 -0.01223 -0.00983
Fe10 -0.00008 0.00124 0.00747
Fe11 -0.00008 -0.00693 0.00077
Fe12 -0.00180 0.07635 -0.04826
Cu1 0.00014 -0.00491 0.00289
Cu2 0.00007 0.00280 0.00213
Cu3 -0.00029 -0.00355 -0.00068
Cu4 -0.00018 0.00284 -0.00260
Cu5 -0.00013 0.00114 0.00071
Cu6 0.00002 -0.00171 -0.00430
Cu7 0.00022 0.00435 0.00189
Cu8 -0.00005 0.00193 -0.00487
Cu9 0.00002 -0.00035 0.00010
Cu10 -0.00007 0.00173 -0.00149
Cu11 -0.00007 -0.00190 0.00199
Cu12 -0.00009 -0.00785 -0.00164

O22 moved by 0.00146 -0.01493 0.00001
O1 0.00007 -0.00050 0.00283
O2 0.00011 0.00194 0.00071
O3 -0.00016 -0.00277 -0.00137
O4 0.00010 -0.00230 0.00166
O5 0.00009 0.00156 -0.00227
O6 0.00020 0.00058 0.00445
O7 0.00061 0.00493 0.00364
O8 -0.00014 -0.00467 -0.00286
O9 0.00005 -0.00186 0.00572
O10 -0.00007 0.00039 -0.00020
O11 0.00018 0.00004 -0.00052
O12 -0.00012 -0.00154 0.00329
O13 0.00000 -0.00637 -0.00990
O14 0.00172 0.00729 0.01494
O15 0.00034 0.00803 -0.00928
O16 0.00002 0.00283 -0.00001
O17 0.00005 -0.01570 0.00354
O18 0.00080 0.01446 0.00614
O19 -0.00016 -0.01168 0.00903
O20 0.00000 -0.00567 0.00360
O21 0.00006 0.00301 -0.00219
O22 -0.00491 0.16993 -0.02627
O23 -0.00070 -0.03375 0.01165
O24 -0.00016 -0.00247 -0.00368
Na1 0.00003 0.00054 -0.00298
Na2 0.00005 -0.00246 -0.00099
Na3 -0.00023 0.00033 0.00109
Na4 0.00007 -0.00103 0.00030
Na5 -0.00011 0.00034 0.00017
Na6 -0.00002 -0.00195 0.00048
Na7 0.00010 0.00272 -0.00027
Na8 0.00000 -0.00427 0.00431
Na9 -0.00024 0.00284 0.00178
Na10 0.00417 -0.01866 -0.00425
Na11 0.00001 0.00034 -0.00685
Na12 0.00008 -0.00038 -0.00047
Fe1 -0.00009 0.00212 -0.00471
Fe2 0.00008 0.00003 0.00096
Fe3 -0.00008 0.00154 -0.00054
Fe4 -0.00073 -0.01108 -0.00906
Fe5 0.00009 -0.00217 0.00631
Fe6 -0.00009 -0.00170 -0.00251
Fe7 0.00002 0.00081 0.00664
Fe8 -0.00252 -0.04559 -0.03270
Fe9 0.00002 0.01102 0.00118
Fe10 -0.00002 -0.00148 -0.00348
Fe11 -0.00001 0.00747 -0.00822
Fe12 0.00201 -0.08425 0.04869
Cu1 0.00015 -0.00458 0.00338
Cu2 0.00008 0.00224 0.00195
Cu3 -0.00030 -0.00454 -0.00177
Cu4 -0.00018 0.00238 -0.00235
Cu5 -0.00013 0.00044 0.00027
Cu6 0.00002 0.00317 -0.00231
Cu7 0.00022 0.00367 0.00143
Cu8 -0.00007 0.00705 -0.00301
Cu9 0.00003 -0.00059 -0.00015
Cu10 -0.00008 0.00641 -0.00124
Cu11 -0.00006 -0.00285 0.00201
Cu12 -0.00020 0.00628 -0.00591

O22 moved by -0.00005 -0.00380 0.01451
O1 0.00007 -0.00179 0.00321
O2 0.00008 -0.00129 0.00625
O3 -0.00017 -0.00659 0.00187
O4 0.00010 -0.00177 0.00248
O5 0.00009 0.00096 -0.00024
O6 0.00007 -0.00278 0.00992
O7 0.00057 0.00563 0.01339
O8 -0.00014 -0.00377 -0.00058
O9 0.00005 -0.00324 0.00335
O10 -0.00008 -0.00152 0.00364
O11 0.00017 -0.00005 0.00363
O12 -0.00011 -0.00065 0.00250
O13 0.00006 0.00715 -0.00225
O14 0.00194 -0.00680 0.02518
O15 -0.00143 0.01892 0.01822
O16 0.00003 0.00970 0.00052
O17 0.00000 -0.00609 -0.00124
O18 -0.00057 -0.00930 0.03389
O19 -0.00014 -0.02111 0.00821
O20 -0.00001 -0.00181 0.00272
O21 0.00006 0.00392 0.00153
O22 -0.00830 0.06921 -0.20163
O23 0.00077 -0.01752 -0.01272
O24 -0.00016 0.00038 -0.00019
Na1 0.00002 0.00381 -0.00278
Na2 0.00005 -0.00266 -0.00087
Na3 -0.00028 -0.00456 -0.00338
Na4 0.00007 0.00045 -0.00051
Na5 -0.00011 -0.00050 -0.00030
Na6 -0.00002 -0.00133 -0.00109
Na7 0.00010 0.00122 -0.00070
Na8 -0.00002 -0.00502 -0.00276
Na9 0.00016 -0.00435 0.00423
Na10 -0.00111 0.00208 0.01962
Na11 -0.00028 0.00455 0.00479
Na12 0.00008 -0.00076 -0.00067
Fe1 -0.00009 0.00255 -0.00425
Fe2 0.00008 0.00286 -0.00485
Fe3 -0.00008 0.00195 -0.00281
Fe4 0.00048 0.00007 -0.02417
Fe5 0.00009 -0.00265 0.00185
Fe6 -0.00011 0.00037 -0.01027
Fe7 0.00001 -0.00545 0.00065
Fe8 0.00711 0.00460 0.04863
Fe9 -0.00001 -0.00001 0.00271
Fe10 -0.00009 0.01027 -0.01352
Fe11 -0.00003 0.00444 -0.00298
Fe12 0.00166 -0.05623 0.08039
Cu1 0.00015 -0.00379 0.00374
Cu2 0.00008 0.00262 0.00226
Cu3 -0.00033 -0.00690 -0.00402
Cu4 -0.00018 0.00261 -0.00219
Cu5 -0.00013 0.00011 0.00003
Cu6 0.00002 0.00075 -0.00321
Cu7 0.00022 0.00410 0.00143
Cu8 -0.00006 0.00566 -0.00381
Cu9 0.00003 -0.00064 0.00017
Cu10 -0.00007 0.00895 -0.00125
Cu11 -0.00006 -0.00256 0.00199
Cu12 -0.00016 0.00344 -0.00393

O22 moved by 0.00005 0.00380 -0.01451
O1 0.00007 0.00163 -0.00004
O2 0.00010 0.00278 -0.00983
O3 -0.00016 0.00153 -0.00849
O4 0.00010 0.00018 0.00007
O5 0.00009 0.00111 -0.00387
O6 0.00009 0.00190 -0.00744
O7 0.00036 -0.00228 -0.01051
O8 -0.00014 -0.00365 -0.00313
O9 0.00005 0.00590 0.00266
O10 -0.00007 0.00112 -0.00760
O11 0.00019 -0.00143 -0.00787
O12 -0.00011 0.00324 0.00180
O13 0.00001 -0.00440 0.00088
O14 -0.00063 0.00544 -0.02447
O15 0.00133 -0.01720 -0.01241
O16 0.00002 0.00807 0.00534
O17 -0.00011 0.00681 0.00814
O18 0.00050 0.01047 -0.03440
O19 -0.00015 0.00897 -0.00594
O20 -0.00002 0.00244 0.00556
O21 0.00006 -0.00106 -0.00157
O22 0.00958 -0.06300 0.19857
O23 -0.00055 0.01562 0.02473
O24 -0.00016 -0.00154 -0.00028
Na1 0.00002 -0.00382 0.00145
Na2 0.00006 -0.00446 -0.00123
Na3 -0.00014 0.00482 0.00319
Na4 0.00007 -0.00155 0.00257
Na5 -0.00011 -0.00073 0.00006
Na6 -0.00002 -0.00019 0.00290
Na7 0.00010 0.00144 -0.00083
Na8 0.00000 0.00352 0.00577
Na9 -0.00038 0.00321 -0.00497
Na10 0.00140 -0.00390 -0.02030
Na11 0.00008 -0.00172 -0.00808
Na12 0.00008 -0.00279 -0.00087
Fe1 -0.00010 -0.00247 -0.00018
Fe2 0.00008 -0.00229 0.01220
Fe3 -0.00008 0.00013 0.00236
Fe4 -0.00068 0.00256 0.01890
Fe5 0.00009 -0.00080 0.00593
Fe6 -0.00010 -0.00120 0.01127
Fe7 0.00002 0.00058 -0.00074
Fe8 -0.00899 -0.00274 -0.05730
Fe9 -0.00001 -0.00102 -0.01126
Fe10 0.00000 -0.01033 0.01735
Fe11 -0.00006 -0.00382 -0.00455
Fe12 -0.00126 0.04538 -0.07906
Cu1 0.00014 -0.00568 0.00252
Cu2 0.00007 0.00241 0.00182
Cu3 -0.00026 -0.00117 0.00158
Cu4 -0.00018 0.00261 -0.00276
Cu5 -0.00013 0.00149 0.00094
Cu6 0.00002 0.00075 -0.00340
Cu7 0.00022 0.00393 0.00190
Cu8 -0.00005 0.00335 -0.00404
Cu9 0.00003 -0.00029 -0.00022
Cu10 -0.00007 -0.00076 -0.00147
Cu11 -0.00007 -0.00219 0.00201
Cu12 -0.00014 -0.00505 -0.00357

O23 moved by 0.01500 0.00000 0.00000
O1 0.00007 -0.00010 0.00157
O2 0.00043 0.00073 -0.00181
O3 0.00000 -0.00251 -0.00331
O4 0.00010 -0.00079 0.00127
O5 0.00009 0.00102 -0.00205
O6 0.00004 -0.00055 0.00134
O7 0.00051 0.00169 0.00152
O8 -0.00014 -0.00370 -0.00184
O9 0.00004 0.00136 0.00297
O10 -0.00005 -0.00022 -0.00195
O11 0.00020 -0.00072 -0.00209
O12 -0.00011 0.00131 0.00213
O13 0.00004 0.00147 -0.00057
O14 -0.00049 -0.00032 0.00073
O15 0.00093 0.00005 0.00345
O16 0.00014 0.00897 0.00296
O17 -0.00003 0.00053 0.00343
O18 0.00494 0.00044 -0.00058
O19 0.00851 -0.00607 0.00115
O20 0.00001 0.00038 0.00415
O21 0.00006 0.00141 0.00001
O22 0.00950 0.00126 0.00175
O23 -0.09240 -0.00296 0.00611
O24 -0.00017 -0.00056 -0.00019
Na1 0.00001 0.00003 -0.00063
Na2 0.00006 -0.00356 -0.00104
Na3 -0.00017 0.00006 -0.00016
Na4 0.00007 -0.00053 0.00104
Na5 -0.00011 -0.00062 -0.00012
Na6 -0.00002 -0.00074 0.00090
Na7 0.00009 0.00132 -0.00077
Na8 -0.00002 -0.00071 0.00147
Na9 0.02385 -0.00099 -0.00054
Na10 0.00029 -0.00113 -0.00053
Na11 -0.00010 0.00097 -0.00129
Na12 0.00007 -0.00178 -0.00078
Fe1 -0.00009 0.00003 -0.00218
Fe2 0.00007 0.00028 0.00366
Fe3 -0.00008 0.00104 -0.00022
Fe4 0.00021 0.00164 -0.00255
Fe5 0.00009 -0.00171 0.00386
Fe6 -0.00011 -0.00041 0.00042
Fe7 0.00002 -0.00248 -0.00013
Fe8 0.00315 0.00149 -0.00590
Fe9 0.00000 -0.00066 -0.00433
Fe10 -0.00056 -0.00005 0.00195
Fe11 -0.00004 0.00024 -0.00371
Fe12 0.03495 -0.00086 -0.00192
Cu1 -0.00003 -0.00474 0.00313
Cu2 0.00008 0.00252 0.00204
Cu3 -0.00028 -0.00407 -0.00125
Cu4 -0.00027 0.00261 -0.00247
Cu5 -0.00006 0.00078 0.00049
Cu6 -0.00037 0.00072 -0.00331
Cu7 0.00021 0.00402 0.00166
Cu8 -0.00018 0.00448 -0.00395
Cu9 -0.00038 -0.00048 -0.00001
Cu10 0.00136 0.00409 -0.00137
Cu11 0.00074 -0.00235 0.00199
Cu12 0.00544 -0.00075 -0.00376

O23 moved by -0.01500 0.00000 0.00000
O1 0.00007 -0.00006 0.00159
O2 -0.00025 0.00077 -0.00181
O3 -0.00033 -0.00254 -0.00334
O4 0.00010 -0.00080 0.00127
O5 0.00009 0.00105 -0.00206
O6 0.00014 -0.00033 0.00110
O7 0.00043 0.00164 0.00129
O8 -0.00014 -0.00370 -0.00186
O9 0.00006 0.00132 0.00302
O10 -0.00009 -0.00019 -0.00203
O11 0.00016 -0.00077 -0.00218
O12 -0.00011 0.00129 0.00216
O13 0.00004 0.00137 -0.00070
O14 0.00187 -0.00107 0.00005
O15 -0.00090 0.00175 0.00233
O16 -0.00008 0.00888 0.00294
O17 -0.00008 0.00034 0.00346
O18 -0.00498 0.00063 -0.00064
O19 -0.00879 -0.00610 0.00138
O20 -0.00003 0.00030 0.00414
O21 0.00006 0.00143 -0.00003
O22 -0.00870 -0.00218 -0.00056
O23 0.09268 -0.00235 0.00473
O24 -0.00015 -0.00058 -0.00024
Na1 0.00003 -0.00005 -0.00069
Na2 0.00006 -0.00356 -0.00105
Na3 -0.00026 0.00022 -0.00003
Na4 0.00007 -0.00057 0.00104
Na5 -0.00011 -0.00061 -0.00011
Na6 -0.00002 -0.00076 0.00091
Na7 0.00011 0.00133 -0.00077
Na8 0.00000 -0.00076 0.00152
Na9 -0.02408 -0.00106 -0.00167
Na10 0.00003 -0.00101 -0.00027
Na11 -0.00012 0.00112 -0.00148
Na12 0.00009 -0.00177 -0.00077
Fe1 -0.00009 0.00003 -0.00223
Fe2 0.00008 0.00029 0.00372
Fe3 -0.00008 0.00103 -0.00022
Fe4 -0.00045 0.00098 -0.00255
Fe5 0.00009 -0.00173 0.00390
Fe6 -0.00010 -0.00042 0.00063
Fe7 0.00001 -0.00243 -0.00003
Fe8 -0.00459 0.00183 -0.00169
Fe9 -0.00002 -0.00050 -0.00427
Fe10 0.00046 -0.00009 0.00195
Fe11 -0.00005 0.00033 -0.00378
Fe12 -0.03477 0.00043 0.00062
Cu1 0.00032 -0.00473 0.00314
Cu2 0.00007 0.00252 0.00204
Cu3 -0.00030 -0.00400 -0.00118
Cu4 -0.00010 0.00261 -0.00249
Cu5 -0.00021 0.00082 0.00050
Cu6 0.00040 0.00076 -0.00332
Cu7 0.00024 0.00402 0.00168
Cu8 0.00006 0.00451 -0.00393
Cu9 0.00044 -0.00049 -0.00002
Cu10 -0.00150 0.00411 -0.00136
Cu11 -0.00086 -0.00234 0.00199
Cu12 -0.00574 -0.00028 -0.00393

O23 moved by -0.00146 0.01493 -0.00001
O1 0.00007 0.00107 0.00171
O2 0.00005 -0.00325 0.00340
O3 -0.00018 -0.00832 -0.00145
O4 0.00010 0.00077 0.00177
O5 0.00009 0.00190 -0.00097
O6 0.00015 0.00021 -0.00276
O7 0.00042 -0.00219 -0.00630
O8 -0.00014 -0.00157 -0.00055
O9 0.00005 0.00403 0.00268
O10 -0.00007 -0.00101 -0.00202
O11 0.00018 -0.00460 -0.00369
O12 -0.00011 0.00358 0.00240
O13 0.00005 0.00825 0.00126
O14 0.00093 0.00236 -0.01006
O15 -0.00104 -0.00516 -0.01005
O16 0.00003 0.01393 0.00451
O17 -0.00005 0.00708 0.00385
O18 -0.00027 0.00970 0.03391
O19 -0.00095 -0.02672 0.00183
O20 -0.00001 0.00396 0.00457
O21 0.00006 0.00427 0.00255
O22 0.00137 0.03213 -0.00799
O23 0.00916 -0.18442 -0.00408
O24 -0.00016 0.00182 0.00105
Na1 0.00003 -0.00183 0.00022
Na2 0.00006 -0.00471 -0.00150
Na3 -0.00022 0.00341 0.00230
Na4 0.00007 -0.00112 0.00107
Na5 -0.00011 -0.00165 -0.00026
Na6 -0.00002 -0.00126 -0.00052
Na7 0.00010 -0.00017 -0.00105
Na8 -0.00001 -0.00427 -0.00267
Na9 -0.00220 0.01572 0.01124
Na10 0.00012 -0.00871 -0.00315
Na11 -0.00009 -0.00491 0.00118
Na12 0.00008 -0.00238 -0.00084
Fe1 -0.00009 -0.00188 -0.00209
Fe2 0.00007 0.00405 0.00154
Fe3 -0.00008 -0.00024 -0.00107
Fe4 -0.00062 0.00029 0.01049
Fe5 0.00009 -0.00373 0.00132
Fe6 -0.00010 0.00133 0.00447
Fe7 0.00001 -0.00727 -0.00186
Fe8 -0.00055 0.00878 0.01132
Fe9 -0.00003 -0.00679 -0.00525
Fe10 -0.00002 0.01600 -0.01104
Fe11 -0.00006 -0.00358 -0.00322
Fe12 -0.00483 0.05709 0.00540
Cu1 0.00017 -0.00277 0.00347
Cu2 0.00007 0.00286 0.00235
Cu3 -0.00025 -0.00195 0.00051
Cu4 -0.00018 0.00297 -0.00356
Cu5 -0.00013 0.00285 0.00101
Cu6 0.00006 0.00006 -0.00540
Cu7 0.00023 0.00524 0.00272
Cu8 -0.00005 0.00170 -0.00392
Cu9 0.00006 -0.00244 0.00112
Cu10 -0.00021 0.00970 -0.00220
Cu11 -0.00014 0.00296 0.00006
Cu12 -0.00083 0.06867 -0.02797

O23 moved by 0.00146 -0.01493 0.00001
O1 0.00007 -0.00124 0.00145
O2 0.00013 0.00475 -0.00705
O3 -0.00015 0.00331 -0.00524
O4 0.00010 -0.00236 0.00077
O5 0.00009 0.00016 -0.00314
O6 0.00002 -0.00110 0.00522
O7 0.00051 0.00553 0.00915
O8 -0.00014 -0.00584 -0.00315
O9 0.00005 -0.00136 0.00330
O10 -0.00007 0.00060 -0.00197
O11 0.00018 0.00312 -0.00057
O12 -0.00011 -0.00099 0.00189
O13 0.00002 -0.00546 -0.00254
O14 0.00046 -0.00379 0.01088
O15 0.00106 0.00688 0.01594
O16 0.00003 0.00391 0.00137
O17 -0.00006 -0.00623 0.00304
O18 0.00023 -0.00834 -0.03471
O19 0.00068 0.01495 0.00023
O20 -0.00001 -0.00331 0.00371
O21 0.00006 -0.00144 -0.00258
O22 -0.00058 -0.03284 0.00922
O23 -0.00833 0.18651 0.01199
O24 -0.00016 -0.00298 -0.00149
Na1 0.00001 0.00182 -0.00155
Na2 0.00005 -0.00242 -0.00060
Na3 -0.00020 -0.00315 -0.00251
Na4 0.00007 0.00003 0.00101
Na5 -0.00011 0.00041 0.00002
Na6 -0.00002 -0.00024 0.00234
Na7 0.00010 0.00283 -0.00050
Na8 -0.00001 0.00283 0.00570
Na9 0.00215 -0.01697 -0.01251
Na10 0.00020 0.00660 0.00235
Na11 -0.00013 0.00701 -0.00396
Na12 0.00008 -0.00119 -0.00072
Fe1 -0.00009 0.00195 -0.00232
Fe2 0.00008 -0.00349 0.00587
Fe3 -0.00008 0.00232 0.00064
Fe4 0.00036 0.00238 -0.01565
Fe5 0.00009 0.00030 0.00645
Fe6 -0.00011 -0.00216 -0.00343
Fe7 0.00002 0.00239 0.00172
Fe8 -0.00085 -0.00483 -0.01952
Fe9 0.00001 0.00566 -0.00336
Fe10 -0.00008 -0.01608 0.01507
Fe11 -0.00003 0.00416 -0.00426
Fe12 0.00433 -0.05973 -0.00790
Cu1 0.00012 -0.00671 0.00279
Cu2 0.00008 0.00217 0.00173
Cu3 -0.00033 -0.00612 -0.00294
Cu4 -0.00019 0.00224 -0.00139
Cu5 -0.00013 -0.00126 -0.00004
Cu6 -0.00002 0.00140 -0.00118
Cu7 0.00022 0.00277 0.00058
Cu8 -0.00007 0.00733 -0.00397
Cu9 -0.00001 0.00146 -0.00111
Cu10 0.00007 -0.00166 -0.00049
Cu11 0.00002 -0.00775 0.00392
Cu12 0.00045 -0.07692 0.02384

O23 moved by -0.00005 -0.00380 0.01451
O1 0.00007 -0.00087 0.00236
O2 0.00009 0.00160 0.00300
O3 -0.00017 -0.00497 -0.00001
O4 0.00010 -0.00122 0.00192
O5 0.00009 0.00118 -0.00127
O6 0.00011 -0.00219 0.00587
O7 0.00051 0.00291 0.00957
O8 -0.00014 -0.00410 -0.00157
O9 0.00005 -0.00048 0.00329
O10 -0.00007 -0.00086 0.00129
O11 0.00018 -0.00015 0.00137
O12 -0.00011 0.00023 0.00241
O13 0.00004 0.00158 -0.00267
O14 0.00160 -0.00638 0.00549
O15 0.00242 -0.00327 0.02185
O16 0.00003 0.00894 0.00195
O17 -0.00006 -0.00204 0.00235
O18 -0.00005 0.01545 0.00630
O19 -0.00026 -0.01019 0.02576
O20 -0.00001 -0.00042 0.00409
O21 0.00006 0.00280 0.00001
O22 -0.00156 -0.01440 -0.01713
O23 0.00117 0.03952 -0.12526
O24 -0.00016 -0.00053 -0.00100
Na1 0.00002 0.00164 -0.00142
Na2 0.00005 -0.00271 -0.00061
Na3 -0.00020 -0.00342 -0.00418
Na4 0.00007 -0.00013 0.00019
Na5 -0.00011 -0.00036 -0.00030
Na6 -0.00002 -0.00137 -0.00007
Na7 0.00010 0.00161 -0.00054
Na8 -0.00001 -0.00262 0.00162
Na9 0.00017 0.00031 0.01662
Na10 0.00018 -0.00034 0.00326
Na11 -0.00013 0.00434 -0.00122
Na12 0.00008 -0.00063 -0.00087
Fe1 -0.00009 0.00121 -0.00317
Fe2 0.00008 0.00159 -0.00160
Fe3 -0.00008 0.00147 -0.00145
Fe4 -0.00011 0.00833 -0.01604
Fe5 0.00009 -0.00218 0.00370
Fe6 -0.00011 0.00038 -0.00568
Fe7 0.00001 -0.00301 0.00171
Fe8 -0.00231 0.01283 -0.00137
Fe9 -0.00001 0.00058 -0.00234
Fe10 -0.00004 -0.00270 -0.00730
Fe11 -0.00004 0.00199 -0.00377
Fe12 -0.00090 0.00191 0.05530
Cu1 0.00015 -0.00392 0.00358
Cu2 0.00008 0.00263 0.00194
Cu3 -0.00032 -0.00595 -0.00300
Cu4 -0.00018 0.00237 -0.00204
Cu5 -0.00014 0.00044 0.00033
Cu6 0.00002 0.00049 -0.00272
Cu7 0.00022 0.00395 0.00107
Cu8 -0.00005 0.00540 -0.00421
Cu9 0.00003 -0.00055 -0.00035
Cu10 -0.00009 0.00856 0.00100
Cu11 -0.00006 -0.00336 0.00200
Cu12 -0.00014 -0.05113 0.02177

O23 moved by 0.00005 0.00380 -0.01451
O1 0.00007 0.00072 0.00081
O2 0.00009 -0.00005 -0.00665
O3 -0.00017 -0.00006 -0.00664
O4 0.00010 -0.00036 0.00064
O5 0.00009 0.00090 -0.00284
O6 0.00007 0.00133 -0.00344
O7 0.00043 0.00043 -0.00679
O8 -0.00014 -0.00332 -0.00213
O9 0.00005 0.00316 0.00271
O10 -0.00007 0.00046 -0.00528
O11 0.00018 -0.00133 -0.00564
O12 -0.00011 0.00240 0.00189
O13 0.00004 0.00120 0.00137
O14 -0.00022 0.00502 -0.00465
O15 -0.00245 0.00517 -0.01632
O16 0.00003 0.00886 0.00393
O17 -0.00006 0.00286 0.00453
O18 0.00001 -0.01408 -0.00761
O19 -0.00004 -0.00158 -0.02299
O20 -0.00001 0.00108 0.00418
O21 0.00006 0.00003 -0.00004
O22 0.00243 0.01306 0.01885
O23 -0.00099 -0.03917 0.13793
O24 -0.00016 -0.00063 0.00055
Na1 0.00002 -0.00167 0.00009
Na2 0.00006 -0.00443 -0.00151
Na3 -0.00022 0.00373 0.00402
Na4 0.00007 -0.00098 0.00188
Na5 -0.00011 -0.00086 0.00006
Na6 -0.00002 -0.00014 0.00189
Na7 0.00010 0.00105 -0.00100
Na8 -0.00001 0.00118 0.00143
Na9 -0.00040 -0.00195 -0.01790
Na10 0.00014 -0.00173 -0.00404
Na11 -0.00009 -0.00223 -0.00160
Na12 0.00008 -0.00294 -0.00066
Fe1 -0.00009 -0.00116 -0.00125
Fe2 0.00008 -0.00104 0.00899
Fe3 -0.00008 0.00060 0.00101
Fe4 -0.00014 -0.00579 0.01098
Fe5 0.00009 -0.00125 0.00408
Fe6 -0.00010 -0.00123 0.00675
Fe7 0.00002 -0.00186 -0.00186
Fe8 0.00095 -0.00889 -0.00725
Fe9 -0.00001 -0.00169 -0.00625
Fe10 -0.00006 0.00237 0.01127
Fe11 -0.00005 -0.00141 -0.00371
Fe12 0.00111 -0.00535 -0.05984
Cu1 0.00014 -0.00556 0.00268
Cu2 0.00007 0.00239 0.00214
Cu3 -0.00027 -0.00211 0.00059
Cu4 -0.00019 0.00285 -0.00292
Cu5 -0.00013 0.00117 0.00064
Cu6 0.00001 0.00099 -0.00389
Cu7 0.00022 0.00408 0.00225
Cu8 -0.00006 0.00361 -0.00365
Cu9 0.00002 -0.00042 0.00032
Cu10 -0.00005 -0.00044 -0.00369
Cu11 -0.00007 -0.00140 0.00198
Cu12 -0.00014 0.04628 -0.02857

O24 moved by 0.01500 0.00000 0.00000
O1 0.00019 -0.00008 0.00154
O2 0.00017 0.00076 -0.00182
O3 -0.00019 -0.00250 -0.00333
O4 0.00031 -0.00081 0.00124
O5 0.00100 0.00111 -0.00216
O6 0.00009 -0.00043 0.00121
O7 0.00047 0.00168 0.00140
O8 0.00754 -0.00377 -0.00175
O9 0.00007 0.00134 0.00297
O10 -0.00007 -0.00018 -0.00200
O11 0.00019 -0.00073 -0.00214
O12 -0.00009 0.00129 0.00213
O13 0.00597 0.00141 -0.00061
O14 0.00069 -0.00068 0.00039
O15 0.00001 0.00089 0.00288
O16 0.00670 0.00900 0.00289
O17 0.00023 0.00042 0.00342
O18 -0.00002 0.00059 -0.00059
O19 -0.00014 -0.00597 0.00111
O20 0.00012 0.00035 0.00412
O21 0.02118 0.00093 0.00024
O22 0.00041 -0.00067 0.00075
O23 0.00009 -0.00097 0.00621
O24 -0.14448 -0.00003 0.00101
Na1 0.00002 -0.00002 -0.00066
Na2 0.00006 -0.00355 -0.00104
Na3 -0.00021 0.00014 -0.00009
Na4 0.00008 -0.00057 0.00105
Na5 0.00005 -0.00059 -0.00008
Na6 0.00001 -0.00077 0.00090
Na7 0.03616 0.00246 0.00001
Na8 0.00004 -0.00072 0.00149
Na9 -0.00012 -0.00054 -0.00037
Na10 0.00014 -0.00104 -0.00039
Na11 -0.00011 0.00105 -0.00139
Na12 0.00008 -0.00177 -0.00077
Fe1 -0.00010 0.00003 -0.00216
Fe2 0.00009 0.00026 0.00370
Fe3 0.00008 0.00106 -0.00013
Fe4 -0.00012 0.00130 -0.00254
Fe5 0.01181 -0.00158 0.00364
Fe6 -0.00010 -0.00043 0.00054
Fe7 0.05363 -0.00385 -0.00217
Fe8 -0.00070 0.00162 -0.00387
Fe9 -0.00022 -0.00058 -0.00423
Fe10 -0.00004 -0.00009 0.00198
Fe11 -0.00003 0.00028 -0.00371
Fe12 0.00012 -0.00198 -0.00223
Cu1 0.00017 -0.00475 0.00314
Cu2 0.00008 0.00251 0.00204
Cu3 -0.00029 -0.00404 -0.00121
Cu4 -0.00018 0.00260 -0.00248
Cu5 -0.00015 0.00079 0.00049
Cu6 -0.00032 0.00071 -0.00332
Cu7 0.00024 0.00401 0.00166
Cu8 -0.00014 0.00449 -0.00393
Cu9 -0.00003 -0.00046 -0.00003
Cu10 -0.00011 0.00406 -0.00137
Cu11 -0.00005 -0.00237 0.00200
Cu12 -0.00012 -0.00081 -0.00376

O24 moved by -0.01500 0.00000 0.00000
O1 -0.00005 -0.00007 0.00155
O2 0.00001 0.00075 -0.00183
O3 -0.00014 -0.00251 -0.00334
O4 -0.00011 -0.00080 0.00123
O5 -0.00083 0.00110 -0.00213
O6 0.00009 -0.00043 0.00121
O7 0.00047 0.00167 0.00140
O8 -0.00783 -0.00372 -0.00187
O9 0.00003 0.00135 0.00297
O10 -0.00008 -0.00019 -0.00200
O11 0.00017 -0.00073 -0.00214
O12 -0.00013 0.00130 0.00212
O13 -0.00589 0.00147 -0.00052
O14 0.00069 -0.00068 0.00039
O15 0.00001 0.00089 0.00288
O16 -0.00663 0.00907 0.00261
O17 -0.00034 0.00042 0.00340
O18 -0.00003 0.00059 -0.00059
O19 -0.00015 -0.00597 0.00110
O20 -0.00014 0.00036 0.00412
O21 -0.02106 0.00113 0.00018
O22 0.00042 -0.00067 0.00075
O23 0.00011 -0.00098 0.00620
O24 0.14422 0.00077 0.00245
Na1 0.00002 -0.00001 -0.00066
Na2 0.00005 -0.00355 -0.00104
Na3 -0.00021 0.00014 -0.00009
Na4 0.00006 -0.00056 0.00105
Na5 -0.00026 -0.00060 -0.00009
Na6 -0.00005 -0.00076 0.00090
Na7 -0.03596 0.00225 -0.00013
Na8 -0.00006 -0.00071 0.00150
Na9 -0.00011 -0.00054 -0.00037
Na10 0.00018 -0.00103 -0.00038
Na11 -0.00011 0.00105 -0.00139
Na12 0.00008 -0.00178 -0.00077
Fe1 -0.00008 0.00003 -0.00217
Fe2 0.00007 0.00027 0.00370
Fe3 -0.00024 0.00103 -0.00014
Fe4 -0.00012 0.00130 -0.00254
Fe5 -0.01164 -0.00176 0.00381
Fe6 -0.00010 -0.00043 0.00054
Fe7 -0.05361 -0.00464 -0.00323
Fe8 -0.00070 0.00162 -0.00387
Fe9 0.00020 -0.00056 -0.00426
Fe10 -0.00006 -0.00009 0.00198
Fe11 -0.00007 0.00028 -0.00371
Fe12 0.00011 -0.00197 -0.00223
Cu1 0.00012 -0.00474 0.00314
Cu2 0.00007 0.00251 0.00204
Cu3 -0.00030 -0.00403 -0.00121
Cu4 -0.00019 0.00260 -0.00248
Cu5 -0.00012 0.00080 0.00049
Cu6 0.00036 0.00071 -0.00331
Cu7 0.00021 0.00400 0.00166
Cu8 0.00002 0.00448 -0.00393
Cu9 0.00009 -0.00046 -0.00003
Cu10 -0.00003 0.00407 -0.00136
Cu11 -0.00008 -0.00237 0.00200
Cu12 -0.00017 -0.00081 -0.00376

O24 moved by -0.00146 0.01493 -0.00001
O1 0.00006 0.00073 -0.00230
O2 0.00008 0.00694 -0.00130
O3 -0.00017 0.00018 -0.00312
O4 0.00008 -0.00331 -0.00315
O5 0.00001 0.00469 -0.01330
O6 0.00009 0.00118 0.00107
O7 0.00048 0.00364 0.00236
O8 -0.00090 -0.01729 -0.01003
O9 0.00005 0.00154 0.00159
O10 -0.00008 0.00324 -0.00261
O11 0.00018 0.00208 -0.00250
O12 -0.00011 -0.00007 0.00011
O13 -0.00059 0.00471 0.02511
O14 0.00071 0.00018 0.00111
O15 0.00002 0.00179 0.00356
O16 -0.00071 -0.00165 -0.00496
O17 -0.00008 -0.00237 0.00470
O18 -0.00002 0.00479 0.00137
O19 -0.00015 -0.00219 0.00223
O20 -0.00003 -0.00175 0.00323
O21 -0.00202 0.04092 -0.00790
O22 0.00050 0.00125 0.00225
O23 0.00011 0.00143 0.00689
O24 0.01337 -0.19529 -0.01193
Na1 0.00002 -0.00089 -0.00042
Na2 0.00005 -0.00164 -0.00018
Na3 -0.00021 -0.00042 -0.00047
Na4 0.00007 -0.00273 0.00205
Na5 -0.00012 0.00267 -0.00112
Na6 -0.00002 -0.00570 0.00248
Na7 -0.00352 0.02918 0.01604
Na8 -0.00002 -0.00612 -0.00195
Na9 -0.00011 -0.00130 -0.00054
Na10 0.00014 -0.00283 -0.00281
Na11 -0.00011 0.00067 -0.00222
Na12 0.00008 -0.00068 -0.00016
Fe1 -0.00009 0.00012 0.00202
Fe2 0.00008 -0.00386 0.00491
Fe3 -0.00009 0.00341 0.00899
Fe4 -0.00010 0.00002 -0.00325
Fe5 -0.00100 0.06356 -0.01916
Fe6 -0.00010 -0.00314 0.00114
Fe7 -0.00451 0.06755 0.02422
Fe8 -0.00086 0.00072 -0.00497
Fe9 0.00005 0.01044 -0.00688
Fe10 -0.00004 -0.00496 0.00024
Fe11 -0.00004 0.00151 -0.00261
Fe12 0.00013 -0.00543 -0.00393
Cu1 0.00014 -0.00588 0.00264
Cu2 0.00008 0.00167 0.00202
Cu3 -0.00031 -0.00432 -0.00142
Cu4 -0.00018 0.00442 -0.00103
Cu5 -0.00013 -0.00077 0.00061
Cu6 0.00007 -0.00083 -0.00219
Cu7 0.00022 0.00683 0.00167
Cu8 -0.00005 0.00522 -0.00244
Cu9 0.00004 -0.00018 -0.00016
Cu10 -0.00007 0.00264 -0.00173
Cu11 -0.00007 -0.00248 0.00171
Cu12 -0.00015 -0.00202 -0.00374

O24 moved by 0.00146 -0.01493 0.00001
O1 0.00008 -0.00089 0.00546
O2 0.00011 -0.00545 -0.00237
O3 -0.00017 -0.00520 -0.00355
O4 0.00012 0.00172 0.00569
O5 0.00017 -0.00267 0.00926
O6 0.00009 -0.00206 0.00137
O7 0.00045 -0.00029 0.00046
O8 0.00062 0.01000 0.00624
O9 0.00005 0.00113 0.00442
O10 -0.00007 -0.00364 -0.00138
O11 0.00018 -0.00356 -0.00177
O12 -0.00011 0.00266 0.00420
O13 0.00066 -0.00186 -0.02655
O14 0.00068 -0.00153 -0.00031
O15 0.00000 -0.00001 0.00221
O16 0.00075 0.01930 0.01088
O17 -0.00003 0.00320 0.00221
O18 -0.00002 -0.00357 -0.00257
O19 -0.00014 -0.00973 -0.00004
O20 0.00001 0.00242 0.00507
O21 0.00230 -0.03894 0.00802
O22 0.00033 -0.00255 -0.00074
O23 0.00009 -0.00337 0.00552
O24 -0.01402 0.19684 0.00776
Na1 0.00002 0.00087 -0.00091
Na2 0.00006 -0.00548 -0.00192
Na3 -0.00021 0.00071 0.00028
Na4 0.00007 0.00163 0.00003
Na5 -0.00010 -0.00390 0.00089
Na6 -0.00002 0.00422 -0.00067
Na7 0.00333 -0.02555 -0.01643
Na8 0.00000 0.00469 0.00501
Na9 -0.00012 0.00021 -0.00020
Na10 0.00018 0.00071 0.00200
Na11 -0.00011 0.00143 -0.00058
Na12 0.00008 -0.00287 -0.00139
Fe1 -0.00009 -0.00005 -0.00644
Fe2 0.00007 0.00442 0.00250
Fe3 -0.00007 -0.00137 -0.00943
Fe4 -0.00014 0.00258 -0.00184
Fe5 0.00108 -0.06980 0.03071
Fe6 -0.00011 0.00230 -0.00008
Fe7 0.00524 -0.07240 -0.02568
Fe8 -0.00056 0.00250 -0.00278
Fe9 -0.00007 -0.01155 -0.00181
Fe10 -0.00006 0.00477 0.00376
Fe11 -0.00005 -0.00092 -0.00491
Fe12 0.00010 0.00145 -0.00052
Cu1 0.00015 -0.00361 0.00362
Cu2 0.00007 0.00336 0.00206
Cu3 -0.00028 -0.00374 -0.00101
Cu4 -0.00019 0.00080 -0.00391
Cu5 -0.00013 0.00236 0.00037
Cu6 -0.00003 0.00224 -0.00429
Cu7 0.00023 0.00121 0.00166
Cu8 -0.00006 0.00377 -0.00542
Cu9 0.00002 -0.00073 0.00009
Cu10 -0.00008 0.00549 -0.00100
Cu11 -0.00006 -0.00227 0.00229
Cu12 -0.00014 0.00041 -0.00377

O24 moved by -0.00005 -0.00380 0.01451
O1 0.00007 -0.00327 0.01032
O2 0.00009 -0.00311 -0.00381
O3 -0.00016 -0.00392 -0.00399
O4 0.00010 0.00093 0.01163
O5 0.00007 -0.00894 0.00962
O6 0.00009 -0.00245 0.00219
O7 0.00046 0.00052 0.00184
O8 -0.00011 -0.00748 0.03120
O9 0.00005 -0.00067 0.00919
O10 -0.00007 -0.00437 -0.00201
O11 0.00018 -0.00297 -0.00182
O12 -0.00011 0.00119 0.00823
O13 0.00001 0.02150 0.02095
O14 0.00070 -0.00061 0.00160
O15 0.00002 0.00085 0.00342
O16 0.00012 -0.00379 0.02895
O17 -0.00006 -0.00076 0.01175
O18 -0.00003 0.00207 -0.00318
O19 -0.00014 -0.00573 -0.00046
O20 -0.00001 -0.00337 0.00930
O21 0.00007 -0.01693 -0.02987
O22 0.00048 0.00224 0.00130
O23 0.00012 -0.00034 0.00558
O24 -0.00023 0.04326 -0.19104
Na1 0.00002 0.00124 -0.00214
Na2 0.00006 -0.00611 -0.00319
Na3 -0.00021 0.00045 -0.00002
Na4 0.00007 0.00303 -0.00021
Na5 -0.00011 -0.00712 -0.00520
Na6 -0.00002 0.00434 0.00211
Na7 0.00003 0.00705 0.01420
Na8 0.00000 -0.00122 0.00745
Na9 -0.00011 -0.00048 -0.00028
Na10 0.00013 -0.00469 -0.00170
Na11 -0.00010 0.00036 -0.00342
Na12 0.00008 -0.00204 -0.00184
Fe1 -0.00009 0.00215 -0.01350
Fe2 0.00007 0.00368 0.00414
Fe3 -0.00007 0.00686 -0.01989
Fe4 -0.00012 0.00218 -0.00401
Fe5 -0.00006 -0.03881 0.06423
Fe6 -0.00011 0.00238 -0.00064
Fe7 0.00022 -0.00252 0.07073
Fe8 -0.00082 0.00100 -0.00470
Fe9 0.00000 0.00314 -0.02070
Fe10 -0.00005 0.00130 0.00530
Fe11 -0.00004 0.00353 -0.01320
Fe12 0.00014 -0.00379 -0.00032
Cu1 0.00014 -0.00396 0.00316
Cu2 0.00008 0.00422 0.00239
Cu3 -0.00029 -0.00398 -0.00107
Cu4 -0.00018 0.00420 -0.00280
Cu5 -0.00013 0.00155 0.00038
Cu6 0.00000 0.00821 -0.00148
Cu7 0.00022 0.00303 0.00189
Cu8 -0.00006 0.00634 -0.00402
Cu9 0.00003 -0.00111 -0.00057
Cu10 -0.00007 0.00432 -0.00098
Cu11 -0.00006 -0.00214 0.00217
Cu12 -0.00014 -0.00054 -0.00330

O24 moved by 0.00005 0.00380 -0.01451
O1 0.00007 0.00307 -0.00710
O2 0.00009 0.00462 0.00014
O3 -0.00017 -0.00110 -0.00268
O4 0.00010 -0.00250 -0.00899
O5 0.00011 0.01085 -0.01364
O6 0.00009 0.00155 0.00025
O7 0.00047 0.00280 0.00096
O8 -0.00018 0.00001 -0.03428
O9 0.00005 0.00333 -0.00317
O10 -0.00008 0.00395 -0.00200
O11 0.00018 0.00147 -0.00245
O12 -0.00011 0.00142 -0.00389
O13 0.00006 -0.01900 -0.02235
O14 0.00068 -0.00076 -0.00081
O15 0.00000 0.00093 0.00235
O16 -0.00007 0.02168 -0.02351
O17 -0.00005 0.00157 -0.00486
O18 -0.00001 -0.00085 0.00200
O19 -0.00014 -0.00619 0.00266
O20 -0.00002 0.00406 -0.00102
O21 0.00005 0.01986 0.02925
O22 0.00035 -0.00356 0.00021
O23 0.00008 -0.00160 0.00683
O24 -0.00008 -0.03718 0.18690
Na1 0.00002 -0.00124 0.00082
Na2 0.00005 -0.00104 0.00107
Na3 -0.00021 -0.00016 -0.00016
Na4 0.00007 -0.00409 0.00229
Na5 -0.00011 0.00582 0.00493
Na6 -0.00002 -0.00581 -0.00025
Na7 0.00017 -0.00423 -0.01583
Na8 -0.00002 -0.00024 -0.00444
Na9 -0.00012 -0.00060 -0.00046
Na10 0.00019 0.00258 0.00089
Na11 -0.00012 0.00175 0.00062
Na12 0.00008 -0.00153 0.00028
Fe1 -0.00009 -0.00206 0.00901
Fe2 0.00008 -0.00312 0.00329
Fe3 -0.00009 -0.00469 0.01931
Fe4 -0.00012 0.00044 -0.00108
Fe5 0.00023 0.02999 -0.05128
Fe6 -0.00010 -0.00320 0.00171
Fe7 -0.00018 -0.00402 -0.07172
Fe8 -0.00059 0.00223 -0.00305
Fe9 -0.00002 -0.00419 0.01208
Fe10 -0.00005 -0.00151 -0.00131
Fe11 -0.00005 -0.00295 0.00568
Fe12 0.00009 -0.00018 -0.00414
Cu1 0.00014 -0.00552 0.00311
Cu2 0.00007 0.00082 0.00170
Cu3 -0.00029 -0.00409 -0.00135
Cu4 -0.00018 0.00101 -0.00217
Cu5 -0.00013 0.00005 0.00060
Cu6 0.00003 -0.00679 -0.00511
Cu7 0.00022 0.00498 0.00144
Cu8 -0.00005 0.00262 -0.00385
Cu9 0.00003 0.00019 0.00051
Cu10 -0.00007 0.00380 -0.00174
Cu11 -0.00007 -0.00261 0.00183
Cu12 -0.00015 -0.00107 -0.00421

Na1 moved by 0.01500 0.00000 0.00000
O1 0.00183 -0.00015 0.00162
O2 0.00009 0.00075 -0.00183
O3 -0.00017 -0.00251 -0.00334
O4 0.00016 -0.00080 0.00127
O5 0.00010 0.00103 -0.00206
O6 0.02075 -0.00034 0.00130
O7 0.00062 0.00168 0.00141
O8 -0.00013 -0.00371 -0.00185
O9 0.01547 0.00262 0.00409
O10 0.00003 -0.00020 -0.00200
O11 0.00016 -0.00073 -0.00213
O12 -0.00004 0.00131 0.00214
O13 0.00004 0.00139 -0.00064
O14 0.00197 -0.00067 0.00043
O15 0.00006 0.00090 0.00289
O16 0.00003 0.00891 0.00295
O17 0.00009 0.00042 0.00346
O18 -0.00002 0.00061 -0.00059
O19 -0.00014 -0.00596 0.00110
O20 -0.00004 0.00035 0.00417
O21 0.00006 0.00141 -0.00002
O22 0.00043 -0.00067 0.00074
O23 0.00009 -0.00096 0.00620
O24 -0.00016 -0.00058 -0.00022
Na1 -0.04699 -0.00135 -0.00183
Na2 0.00006 -0.00356 -0.00104
Na3 -0.00021 0.00014 -0.00009
Na4 0.00274 -0.00054 0.00099
Na5 -0.00011 -0.00062 -0.00012
Na6 -0.00002 -0.00075 0.00091
Na7 0.00010 0.00133 -0.00077
Na8 -0.00001 -0.00072 0.00151
Na9 -0.00012 -0.00055 -0.00037
Na10 0.00016 -0.00105 -0.00040
Na11 0.00253 0.00104 -0.00133
Na12 0.00008 -0.00178 -0.00078
Fe1 0.00233 0.00014 -0.00216
Fe2 0.00008 0.00027 0.00371
Fe3 0.00003 0.00104 -0.00022
Fe4 0.00229 0.00132 -0.00254
Fe5 0.00009 -0.00171 0.00389
Fe6 -0.00177 -0.00042 0.00052
Fe7 0.00002 -0.00244 -0.00008
Fe8 -0.00065 0.00162 -0.00390
Fe9 -0.00002 -0.00056 -0.00431
Fe10 -0.00005 -0.00010 0.00199
Fe11 -0.00140 0.00021 -0.00386
Fe12 0.00012 -0.00199 -0.00222
Cu1 0.00014 -0.00474 0.00313
Cu2 0.00007 0.00252 0.00204
Cu3 -0.00029 -0.00404 -0.00122
Cu4 -0.00018 0.00261 -0.00248
Cu5 -0.00013 0.00079 0.00049
Cu6 0.00002 0.00074 -0.00331
Cu7 0.00022 0.00401 0.00166
Cu8 -0.00006 0.00449 -0.00394
Cu9 0.00003 -0.00047 -0.00003
Cu10 -0.00007 0.00406 -0.00136
Cu11 -0.00006 -0.00237 0.00200
Cu12 -0.00015 -0.00081 -0.00376

Na1 moved by -0.01500 0.00000 0.00000
O1 -0.00168 -0.00011 0.00159
O2 0.00009 0.00076 -0.00184
O3 -0.00017 -0.00251 -0.00334
O4 0.00005 -0.00080 0.00127
O5 0.00007 0.00103 -0.00205
O6 -0.02058 -0.00164 0.00001
O7 0.00032 0.00166 0.00142
O8 -0.00015 -0.00371 -0.00185
O9 -0.01538 0.00102 0.00271
O10 -0.00017 -0.00019 -0.00201
O11 0.00020 -0.00075 -0.00216
O12 -0.00018 0.00129 0.00215
O13 0.00004 0.00140 -0.00064
O14 -0.00059 -0.00049 0.00026
O15 -0.00004 0.00090 0.00288
O16 0.00003 0.00890 0.00294
O17 -0.00020 0.00042 0.00343
O18 -0.00002 0.00061 -0.00059
O19 -0.00014 -0.00597 0.00110
O20 0.00002 0.00033 0.00413
O21 0.00006 0.00141 -0.00002
O22 0.00040 -0.00064 0.00076
O23 0.00010 -0.00098 0.00620
O24 -0.00016 -0.00058 -0.00022
Na1 0.04699 0.00142 0.00090
Na2 0.00005 -0.00356 -0.00105
Na3 -0.00021 0.00014 -0.00009
Na4 -0.00260 -0.00055 0.00098
Na5 -0.00011 -0.00061 -0.00012
Na6 -0.00002 -0.00075 0.00091
Na7 0.00010 0.00133 -0.00077
Na8 -0.00001 -0.00072 0.00151
Na9 -0.00011 -0.00054 -0.00037
Na10 0.00016 -0.00105 -0.00040
Na11 -0.00275 0.00104 -0.00137
Na12 0.00008 -0.00177 -0.00078
Fe1 -0.00251 0.00006 -0.00221
Fe2 0.00008 0.00027 0.00372
Fe3 -0.00019 0.00104 -0.00023
Fe4 -0.00253 0.00114 -0.00259
Fe5 0.00009 -0.00171 0.00389
Fe6 0.00156 -0.00036 0.00063
Fe7 0.00002 -0.00244 -0.00007
Fe8 -0.00077 0.00160 -0.00384
Fe9 0.00000 -0.00056 -0.00429
Fe10 -0.00005 -0.00010 0.00199
Fe11 0.00131 0.00032 -0.00371
Fe12 0.00012 -0.00198 -0.00224
Cu1 0.00014 -0.00474 0.00314
Cu2 0.00007 0.00252 0.00204
Cu3 -0.00030 -0.00403 -0.00121
Cu4 -0.00018 0.00261 -0.00248
Cu5 -0.00013 0.00080 0.00049
Cu6 0.00002 0.00074 -0.00331
Cu7 0.00022 0.00401 0.00166
Cu8 -0.00006 0.00450 -0.00393
Cu9 0.00003 -0.00047 -0.00003
Cu10 -0.00007 0.00406 -0.00136
Cu11 -0.00006 -0.00237 0.00200
Cu12 -0.00015 -0.00081 -0.00376

Na1 moved by -0.00146 0.01493 -0.00001
O1 -0.00011 0.00122 0.00391
O2 0.00009 0.00192 -0.00215
O3 -0.00016 -0.00302 -0.00443
O4 0.00009 -0.00580 0.00339
O5 0.00009 0.00131 0.00212
O6 -0.00128 0.01429 0.00597
O7 0.00042 -0.00421 -0.00333
O8 -0.00014 -0.00582 0.00074
O9 -0.00076 0.01476 0.00490
O10 -0.00009 0.00332 -0.00527
O11 0.00019 -0.00366 -0.00711
O12 -0.00012 -0.00387 -0.00100
O13 0.00004 0.00231 -0.00077
O14 0.00064 0.01052 -0.00500
O15 0.00016 -0.00397 0.00492
O16 0.00002 0.00766 0.00189
O17 -0.00006 0.00404 0.00004
O18 -0.00003 0.00105 0.00055
O19 -0.00015 -0.00651 0.00155
O20 -0.00001 -0.00238 -0.00181
O21 0.00006 0.00195 0.00153
O22 0.00055 -0.00118 0.00455
O23 0.00014 -0.00280 0.00743
O24 -0.00016 -0.00145 0.00082
Na1 0.00321 -0.08935 -0.01272
Na2 0.00005 -0.00110 -0.00081
Na3 -0.00021 0.00196 0.00059
Na4 -0.00019 -0.00685 -0.00508
Na5 -0.00011 0.00106 -0.00029
Na6 -0.00002 -0.00254 0.00005
Na7 0.00010 0.00223 -0.00091
Na8 -0.00001 -0.00176 0.00097
Na9 -0.00012 0.00068 -0.00086
Na10 0.00015 -0.00260 -0.00133
Na11 -0.00036 -0.00428 -0.00847
Na12 0.00008 0.00031 0.00049
Fe1 -0.00028 0.02296 -0.00203
Fe2 0.00008 -0.00065 0.00675
Fe3 -0.00008 0.00573 -0.00811
Fe4 -0.00028 0.02587 -0.00109
Fe5 0.00009 -0.00098 0.00045
Fe6 0.00002 0.00820 0.01949
Fe7 0.00002 -0.00226 -0.00097
Fe8 -0.00107 0.00400 -0.00802
Fe9 -0.00001 -0.00119 -0.00103
Fe10 -0.00005 -0.00017 0.00178
Fe11 0.00005 0.00762 0.01534
Fe12 0.00012 -0.00061 -0.00462
Cu1 0.00014 -0.00411 0.00330
Cu2 0.00007 0.00210 0.00198
Cu3 -0.00028 -0.00162 0.00058
Cu4 -0.00018 0.00235 -0.00263
Cu5 -0.00013 0.00218 0.00109
Cu6 0.00002 0.00161 -0.00308
Cu7 0.00022 0.00373 0.00178
Cu8 -0.00007 0.00607 -0.00275
Cu9 0.00003 -0.00051 -0.00015
Cu10 -0.00007 0.00434 -0.00137
Cu11 -0.00006 -0.00253 0.00176
Cu12 -0.00014 0.00023 -0.00373

Na1 moved by 0.00146 -0.01493 0.00001
O1 0.00026 -0.00067 -0.00116
O2 0.00009 -0.00042 -0.00152
O3 -0.00017 -0.00200 -0.00226
O4 0.00011 0.00420 -0.00084
O5 0.00009 0.00076 -0.00623
O6 0.00164 -0.01566 -0.00410
O7 0.00051 0.00755 0.00617
O8 -0.00014 -0.00159 -0.00444
O9 0.00070 -0.01147 0.00164
O10 -0.00006 -0.00372 0.00126
O11 0.00017 0.00217 0.00282
O12 -0.00010 0.00646 0.00526
O13 0.00004 0.00049 -0.00051
O14 0.00073 -0.01331 0.00663
O15 -0.00014 0.00574 0.00083
O16 0.00003 0.01017 0.00400
O17 -0.00005 -0.00319 0.00687
O18 -0.00001 0.00016 -0.00173
O19 -0.00014 -0.00542 0.00065
O20 -0.00002 0.00308 0.01012
O21 0.00006 0.00088 -0.00156
O22 0.00029 -0.00015 -0.00304
O23 0.00006 0.00085 0.00498
O24 -0.00016 0.00030 -0.00127
Na1 -0.00322 0.08993 0.01098
Na2 0.00006 -0.00602 -0.00128
Na3 -0.00022 -0.00168 -0.00077
Na4 0.00032 0.00568 0.00724
Na5 -0.00011 -0.00230 0.00006
Na6 -0.00002 0.00104 0.00177
Na7 0.00010 0.00042 -0.00062
Na8 -0.00001 0.00033 0.00206
Na9 -0.00011 -0.00176 0.00012
Na10 0.00017 0.00050 0.00054
Na11 0.00014 0.00646 0.00562
Na12 0.00008 -0.00386 -0.00204
Fe1 0.00008 -0.02250 -0.00240
Fe2 0.00008 0.00121 0.00068
Fe3 -0.00008 -0.00365 0.00767
Fe4 0.00005 -0.02367 -0.00394
Fe5 0.00008 -0.00246 0.00733
Fe6 -0.00023 -0.00904 -0.01860
Fe7 0.00002 -0.00262 0.00082
Fe8 -0.00034 -0.00076 0.00026
Fe9 -0.00001 0.00006 -0.00758
Fe10 -0.00005 -0.00002 0.00221
Fe11 -0.00013 -0.00702 -0.02268
Fe12 0.00011 -0.00335 0.00016
Cu1 0.00014 -0.00537 0.00297
Cu2 0.00008 0.00293 0.00210
Cu3 -0.00031 -0.00645 -0.00302
Cu4 -0.00018 0.00287 -0.00232
Cu5 -0.00014 -0.00058 -0.00011
Cu6 0.00002 -0.00014 -0.00354
Cu7 0.00022 0.00429 0.00154
Cu8 -0.00005 0.00291 -0.00512
Cu9 0.00003 -0.00042 0.00009
Cu10 -0.00007 0.00379 -0.00135
Cu11 -0.00007 -0.00221 0.00223
Cu12 -0.00015 -0.00184 -0.00378

Na1 moved by -0.00005 -0.00380 0.01451
O1 0.00008 0.00442 0.00918
O2 0.00009 0.00065 -0.00376
O3 -0.00017 -0.00378 -0.00514
O4 0.00010 0.00186 0.00230
O5 0.00009 0.00291 -0.00468
O6 0.00054 -0.00231 0.01819
O7 0.00050 -0.00033 0.00626
O8 -0.00014 -0.00214 -0.00344
O9 0.00046 -0.00189 0.01752
O10 -0.00007 -0.00341 -0.00666
O11 0.00018 -0.00377 -0.00343
O12 -0.00011 -0.00010 0.00668
O13 0.00004 0.00153 -0.00279
O14 0.00073 -0.00636 0.01538
O15 0.00008 0.00318 0.00342
O16 0.00003 0.00775 0.00082
O17 -0.00004 -0.00304 -0.00173
O18 -0.00002 0.00107 -0.00219
O19 -0.00014 -0.00557 -0.00005
O20 -0.00001 -0.00203 0.00295
O21 0.00006 0.00185 -0.00184
O22 0.00036 0.00174 -0.00173
O23 0.00012 0.00036 0.00537
O24 -0.00016 -0.00012 -0.00191
Na1 -0.00079 0.01148 -0.07324
Na2 0.00006 -0.00424 -0.00152
Na3 -0.00021 -0.00032 -0.00059
Na4 0.00006 -0.00461 0.01597
Na5 -0.00011 -0.00142 -0.00008
Na6 -0.00002 -0.00091 0.00228
Na7 0.00010 0.00100 -0.00051
Na8 -0.00001 -0.00081 0.00228
Na9 -0.00011 -0.00119 -0.00021
Na10 0.00017 -0.00149 0.00103
Na11 -0.00011 -0.00440 0.01340
Na12 0.00008 -0.00147 -0.00106
Fe1 -0.00011 -0.00598 -0.01750
Fe2 0.00007 0.00238 0.00736
Fe3 -0.00009 -0.00374 0.00356
Fe4 -0.00020 -0.00491 -0.01707
Fe5 0.00008 -0.00301 0.00701
Fe6 -0.00014 0.01463 0.00850
Fe7 0.00001 -0.00277 0.00270
Fe8 -0.00074 -0.00105 -0.00209
Fe9 0.00000 0.00134 -0.00008
Fe10 -0.00005 -0.00023 0.00426
Fe11 -0.00007 0.01328 0.00205
Fe12 0.00014 -0.00370 0.00019
Cu1 0.00015 -0.00414 0.00323
Cu2 0.00008 0.00280 0.00204
Cu3 -0.00030 -0.00390 -0.00142
Cu4 -0.00018 0.00258 -0.00255
Cu5 -0.00013 0.00176 0.00086
Cu6 0.00002 0.00128 -0.00318
Cu7 0.00022 0.00396 0.00177
Cu8 -0.00006 0.00514 -0.00338
Cu9 0.00003 -0.00054 -0.00013
Cu10 -0.00007 0.00407 -0.00129
Cu11 -0.00006 -0.00236 0.00196
Cu12 -0.00014 -0.00117 -0.00348

Na1 moved by 0.00005 0.00380 -0.01451
O1 0.00006 -0.00404 -0.00644
O2 0.00009 0.00086 0.00010
O3 -0.00017 -0.00122 -0.00152
O4 0.00010 -0.00344 0.00023
O5 0.00009 -0.00088 0.00057
O6 -0.00038 0.00109 -0.01594
O7 0.00044 0.00366 -0.00346
O8 -0.00014 -0.00528 -0.00028
O9 -0.00036 0.00479 -0.01142
O10 -0.00007 0.00309 0.00272
O11 0.00018 0.00230 -0.00088
O12 -0.00011 0.00270 -0.00239
O13 0.00004 0.00126 0.00149
O14 0.00066 0.00396 -0.01406
O15 -0.00007 -0.00143 0.00235
O16 0.00003 0.01004 0.00505
O17 -0.00007 0.00380 0.00855
O18 -0.00002 0.00015 0.00101
O19 -0.00015 -0.00636 0.00226
O20 -0.00001 0.00270 0.00537
O21 0.00006 0.00097 0.00181
O22 0.00047 -0.00303 0.00325
O23 0.00008 -0.00230 0.00705
O24 -0.00016 -0.00104 0.00146
Na1 0.00081 -0.01082 0.07190
Na2 0.00005 -0.00288 -0.00058
Na3 -0.00021 0.00061 0.00041
Na4 0.00008 0.00360 -0.01413
Na5 -0.00011 0.00018 -0.00015
Na6 -0.00002 -0.00057 -0.00047
Na7 0.00010 0.00166 -0.00103
Na8 -0.00001 -0.00063 0.00075
Na9 -0.00012 0.00010 -0.00054
Na10 0.00015 -0.00062 -0.00182
Na11 -0.00011 0.00638 -0.01597
Na12 0.00008 -0.00208 -0.00049
Fe1 -0.00007 0.00598 0.01319
Fe2 0.00008 -0.00188 0.00004
Fe3 -0.00007 0.00584 -0.00396
Fe4 -0.00004 0.00760 0.01193
Fe5 0.00009 -0.00041 0.00078
Fe6 -0.00006 -0.01565 -0.00738
Fe7 0.00002 -0.00211 -0.00284
Fe8 -0.00067 0.00427 -0.00569
Fe9 -0.00002 -0.00242 -0.00849
Fe10 -0.00005 0.00003 -0.00029
Fe11 -0.00002 -0.01255 -0.00962
Fe12 0.00010 -0.00028 -0.00465
Cu1 0.00014 -0.00535 0.00303
Cu2 0.00007 0.00223 0.00203
Cu3 -0.00028 -0.00417 -0.00100
Cu4 -0.00018 0.00264 -0.00240
Cu5 -0.00014 -0.00017 0.00012
Cu6 0.00002 0.00020 -0.00343
Cu7 0.00022 0.00406 0.00156
Cu8 -0.00005 0.00385 -0.00449
Cu9 0.00003 -0.00040 0.00007
Cu10 -0.00007 0.00406 -0.00144
Cu11 -0.00006 -0.00239 0.00203
Cu12 -0.00015 -0.00044 -0.00404

Na2 moved by 0.01500 0.00000 0.00000
O1 0.00022 -0.00009 0.00159
O2 0.00009 0.00075 -0.00183
O3 -0.00017 -0.00251 -0.00334
O4 0.02339 -0.00140 0.00073
O5 0.00009 0.00102 -0.00207
O6 0.00009 -0.00044 0.00122
O7 0.00047 0.00167 0.00141
O8 -0.00004 -0.00370 -0.00186
O9 0.00008 0.00134 0.00300
O10 -0.00007 -0.00020 -0.00200
O11 0.00018 -0.00074 -0.00214
O12 0.00157 0.00138 0.00210
O13 0.00004 0.00140 -0.00065
O14 0.00069 -0.00068 0.00040
O15 0.00001 0.00089 0.00289
O16 0.00003 0.00891 0.00294
O17 -0.00005 0.00042 0.00345
O18 -0.00002 0.00060 -0.00059
O19 -0.00014 -0.00597 0.00110
O20 0.00002 0.00034 0.00414
O21 0.00006 0.00141 -0.00002
O22 0.00042 -0.00066 0.00075
O23 0.00010 -0.00097 0.00620
O24 -0.00016 -0.00057 -0.00023
Na1 0.00002 -0.00001 -0.00066
Na2 -0.03113 -0.00284 -0.00045
Na3 -0.00008 0.00011 -0.00010
Na4 0.00007 -0.00055 0.00104
Na5 0.00208 -0.00062 -0.00012
Na6 -0.00002 -0.00074 0.00091
Na7 0.00010 0.00132 -0.00077
Na8 -0.00001 -0.00072 0.00151
Na9 -0.00015 -0.00054 -0.00037
Na10 0.00016 -0.00105 -0.00040
Na11 -0.00011 0.00105 -0.00140
Na12 0.00194 -0.00179 -0.00072
Fe1 0.00320 -0.00007 -0.00224
Fe2 0.00008 0.00028 0.00371
Fe3 -0.00168 0.00107 -0.00018
Fe4 -0.00012 0.00130 -0.00254
Fe5 0.00008 -0.00172 0.00390
Fe6 -0.00010 -0.00042 0.00053
Fe7 0.00002 -0.00244 -0.00007
Fe8 -0.00070 0.00162 -0.00387
Fe9 -0.00001 -0.00056 -0.00430
Fe10 -0.00005 -0.00009 0.00199
Fe11 0.00005 0.00029 -0.00375
Fe12 0.00012 -0.00198 -0.00223
Cu1 0.00015 -0.00474 0.00314
Cu2 0.00003 0.00252 0.00204
Cu3 -0.00033 -0.00403 -0.00121
Cu4 -0.00021 0.00261 -0.00248
Cu5 -0.00013 0.00080 0.00049
Cu6 0.00002 0.00074 -0.00331
Cu7 0.00022 0.00401 0.00166
Cu8 -0.00006 0.00450 -0.00393
Cu9 0.00003 -0.00047 -0.00003
Cu10 -0.00007 0.00406 -0.00136
Cu11 -0.00006 -0.00237 0.00200
Cu12 -0.00015 -0.00081 -0.00376

Na2 moved by -0.01500 0.00000 0.00000
O1 -0.00008 -0.00009 0.00159
O2 0.00009 0.00075 -0.00183
O3 -0.00017 -0.00251 -0.00334
O4 -0.02321 -0.00146 0.00065
O5 0.00009 0.00102 -0.00207
O6 0.00009 -0.00044 0.00122
O7 0.00046 0.00167 0.00141
O8 -0.00024 -0.00370 -0.00186
O9 0.00002 0.00134 0.00300
O10 -0.00007 -0.00020 -0.00200
O11 0.00018 -0.00074 -0.00214
O12 -0.00180 0.00132 0.00213
O13 0.00004 0.00140 -0.00065
O14 0.00069 -0.00068 0.00040
O15 0.00000 0.00089 0.00288
O16 0.00003 0.00891 0.00294
O17 -0.00006 0.00042 0.00345
O18 -0.00002 0.00060 -0.00059
O19 -0.00014 -0.00597 0.00110
O20 -0.00004 0.00034 0.00414
O21 0.00006 0.00141 -0.00002
O22 0.00042 -0.00066 0.00075
O23 0.00010 -0.00097 0.00620
O24 -0.00016 -0.00057 -0.00023
Na1 0.00002 -0.00001 -0.00066
Na2 0.03120 -0.00294 -0.00040
Na3 -0.00034 0.00018 -0.00009
Na4 0.00007 -0.00055 0.00104
Na5 -0.00230 -0.00062 -0.00018
Na6 -0.00002 -0.00074 0.00091
Na7 0.00010 0.00132 -0.00077
Na8 -0.00001 -0.00072 0.00151
Na9 -0.00008 -0.00054 -0.00037
Na10 0.00016 -0.00105 -0.00040
Na11 -0.00011 0.00105 -0.00140
Na12 -0.00178 -0.00178 -0.00076
Fe1 -0.00338 0.00000 -0.00224
Fe2 0.00008 0.00028 0.00371
Fe3 0.00152 0.00107 -0.00017
Fe4 -0.00012 0.00130 -0.00254
Fe5 0.00010 -0.00172 0.00390
Fe6 -0.00010 -0.00042 0.00053
Fe7 0.00002 -0.00244 -0.00007
Fe8 -0.00071 0.00162 -0.00387
Fe9 -0.00001 -0.00056 -0.00430
Fe10 -0.00005 -0.00009 0.00199
Fe11 -0.00014 0.00029 -0.00375
Fe12 0.00012 -0.00198 -0.00223
Cu1 0.00014 -0.00474 0.00314
Cu2 0.00012 0.00251 0.00205
Cu3 -0.00026 -0.00403 -0.00121
Cu4 -0.00015 0.00261 -0.00248
Cu5 -0.00013 0.00080 0.00049
Cu6 0.00002 0.00074 -0.00331
Cu7 0.00023 0.00401 0.00166
Cu8 -0.00006 0.00450 -0.00393
Cu9 0.00003 -0.00047 -0.00003
Cu10 -0.00007 0.00407 -0.00136
Cu11 -0.00007 -0.00237 0.00200
Cu12 -0.00014 -0.00081 -0.00376

Na2 moved by -0.00146 0.01493 -0.00001
O1 0.00006 -0.00469 -0.00037
O2 0.00009 -0.00093 -0.00292
O3 -0.00017 -0.00421 -0.00420
O4 -0.00202 0.01606 0.00835
O5 0.00009 -0.00043 -0.00754
O6 0.00009 -0.00301 0.00040
O7 0.00046 0.00002 0.00036
O8 -0.00015 -0.00053 -0.00694
O9 0.00005 -0.00262 0.00775
O10 -0.00007 -0.00268 -0.00335
O11 0.00018 -0.00215 -0.00319
O12 -0.00027 0.00535 0.00459
O13 0.00004 0.00155 -0.00092
O14 0.00070 -0.00215 0.00018
O15 0.00002 0.00123 0.00317
O16 0.00004 0.01173 0.00383
O17 -0.00006 -0.00059 0.00651
O18 -0.00002 -0.00054 -0.00063
O19 -0.00014 -0.00796 0.00083
O20 -0.00002 0.00198 0.00998
O21 0.00006 0.00137 -0.00273
O22 0.00042 -0.00176 0.00139
O23 0.00010 -0.00212 0.00679
O24 -0.00016 0.00134 -0.00233
Na1 0.00002 0.00245 -0.00071
Na2 0.00301 -0.04967 -0.00911
Na3 -0.00026 0.00173 0.00088
Na4 0.00007 0.00218 0.00222
Na5 -0.00033 -0.00614 -0.00314
Na6 -0.00002 0.00094 0.00223
Na7 0.00010 -0.00058 -0.00035
Na8 -0.00001 0.00014 0.00211
Na9 -0.00011 -0.00014 -0.00124
Na10 0.00016 -0.00035 -0.00047
Na11 -0.00011 0.00236 -0.00186
Na12 -0.00011 -0.00578 -0.00671
Fe1 -0.00042 0.02615 -0.00629
Fe2 0.00007 0.00234 0.00542
Fe3 0.00006 0.00917 0.01706
Fe4 -0.00011 0.00268 -0.00180
Fe5 0.00008 -0.00319 0.00984
Fe6 -0.00011 0.00195 0.00177
Fe7 0.00001 -0.00390 0.00230
Fe8 -0.00073 0.00204 -0.00461
Fe9 -0.00002 -0.00144 -0.00740
Fe10 -0.00005 0.00167 0.00290
Fe11 -0.00005 0.00464 -0.01384
Fe12 0.00011 -0.00040 -0.00294
Cu1 0.00014 -0.00388 0.00316
Cu2 0.00008 0.00149 0.00388
Cu3 -0.00028 -0.00298 -0.00092
Cu4 -0.00018 0.00315 -0.00256
Cu5 -0.00013 0.00113 0.00123
Cu6 0.00002 -0.00078 -0.00360
Cu7 0.00022 0.00388 0.00165
Cu8 -0.00005 0.00261 -0.00555
Cu9 0.00003 -0.00032 0.00010
Cu10 -0.00007 0.00489 -0.00127
Cu11 -0.00007 -0.00224 0.00249
Cu12 -0.00015 -0.00022 -0.00407

Na2 moved by 0.00146 -0.01493 0.00001
O1 0.00009 0.00454 0.00357
O2 0.00009 0.00244 -0.00074
O3 -0.00017 -0.00081 -0.00246
O4 0.00245 -0.01822 -0.00646
O5 0.00009 0.00247 0.00343
O6 0.00008 0.00214 0.00204
O7 0.00048 0.00333 0.00245
O8 -0.00013 -0.00689 0.00322
O9 0.00006 0.00530 -0.00179
O10 -0.00008 0.00228 -0.00063
O11 0.00018 0.00067 -0.00108
O12 0.00004 -0.00356 0.00029
O13 0.00004 0.00125 -0.00037
O14 0.00068 0.00079 0.00061
O15 -0.00001 0.00053 0.00260
O16 0.00002 0.00609 0.00205
O17 -0.00005 0.00142 0.00038
O18 -0.00002 0.00176 -0.00055
O19 -0.00014 -0.00396 0.00137
O20 -0.00001 -0.00130 -0.00169
O21 0.00006 0.00145 0.00270
O22 0.00041 0.00044 0.00011
O23 0.00010 0.00018 0.00561
O24 -0.00016 -0.00249 0.00188
Na1 0.00002 -0.00247 -0.00061
Na2 -0.00318 0.04438 0.00719
Na3 -0.00017 -0.00137 -0.00107
Na4 0.00007 -0.00328 -0.00015
Na5 0.00011 0.00486 0.00297
Na6 -0.00002 -0.00243 -0.00041
Na7 0.00010 0.00323 -0.00118
Na8 -0.00001 -0.00157 0.00092
Na9 -0.00012 -0.00093 0.00053
Na10 0.00016 -0.00175 -0.00032
Na11 -0.00011 -0.00026 -0.00093
Na12 0.00026 0.00226 0.00511
Fe1 0.00027 -0.02655 0.00195
Fe2 0.00008 -0.00179 0.00199
Fe3 -0.00023 -0.00711 -0.01767
Fe4 -0.00013 -0.00008 -0.00329
Fe5 0.00009 -0.00024 -0.00205
Fe6 -0.00010 -0.00279 -0.00071
Fe7 0.00002 -0.00098 -0.00245
Fe8 -0.00068 0.00120 -0.00312
Fe9 0.00000 0.00032 -0.00119
Fe10 -0.00005 -0.00186 0.00108
Fe11 -0.00004 -0.00405 0.00635
Fe12 0.00013 -0.00357 -0.00152
Cu1 0.00014 -0.00561 0.00310
Cu2 0.00007 0.00356 0.00019
Cu3 -0.00030 -0.00511 -0.00150
Cu4 -0.00019 0.00206 -0.00240
Cu5 -0.00013 0.00048 -0.00025
Cu6 0.00002 0.00226 -0.00302
Cu7 0.00022 0.00415 0.00168
Cu8 -0.00007 0.00639 -0.00232
Cu9 0.00003 -0.00061 -0.00015
Cu10 -0.00007 0.00324 -0.00146
Cu11 -0.00006 -0.00252 0.00151
Cu12 -0.00014 -0.00140 -0.00344

Na2 moved by -0.00005 -0.00380 0.01451
O1 0.00007 -0.00154 0.00604
O2 0.00009 0.00030 -0.00193
O3 -0.00017 -0.00263 -0.00329
O4 0.00004 0.00114 0.01801
O5 0.00009 -0.00030 -0.00281
O6 0.00009 -0.00029 0.00132
O7 0.00046 0.00200 0.00133
O8 -0.00014 -0.00452 -0.00477
O9 0.00005 0.00310 0.00335
O10 -0.00007 -0.00068 -0.00190
O11 0.00018 -0.00143 -0.00186
O12 -0.00014 -0.00048 0.01152
O13 0.00004 0.00167 -0.00176
O14 0.00069 -0.00016 0.00046
O15 0.00001 0.00164 0.00264
O16 0.00003 0.00914 0.00184
O17 -0.00005 0.00128 0.00221
O18 -0.00002 0.00049 -0.00070
O19 -0.00014 -0.00612 0.00112
O20 -0.00001 0.00070 0.00184
O21 0.00006 0.00115 -0.00139
O22 0.00042 -0.00043 0.00075
O23 0.00010 -0.00112 0.00638
O24 -0.00016 -0.00022 -0.00159
Na1 0.00002 -0.00040 -0.00106
Na2 0.00012 0.00109 -0.04753
Na3 -0.00021 -0.00037 0.00061
Na4 0.00007 -0.00018 0.00064
Na5 -0.00009 -0.00349 0.01373
Na6 -0.00002 -0.00016 0.00111
Na7 0.00010 0.00063 -0.00046
Na8 -0.00001 -0.00052 0.00180
Na9 -0.00011 -0.00143 -0.00117
Na10 0.00016 -0.00122 -0.00020
Na11 -0.00011 0.00057 -0.00133
Na12 0.00009 -0.00413 0.01231
Fe1 -0.00009 -0.00788 -0.01586
Fe2 0.00008 0.00069 0.00347
Fe3 -0.00008 0.01172 0.00479
Fe4 -0.00011 0.00083 -0.00234
Fe5 0.00009 -0.00113 0.00642
Fe6 -0.00010 -0.00019 0.00061
Fe7 0.00001 -0.00284 0.00184
Fe8 -0.00073 0.00131 -0.00400
Fe9 -0.00001 -0.00120 -0.00238
Fe10 -0.00005 0.00016 0.00210
Fe11 -0.00005 -0.00331 -0.00001
Fe12 0.00012 -0.00203 -0.00223
Cu1 0.00015 -0.00470 0.00341
Cu2 0.00008 0.00629 -0.00032
Cu3 -0.00030 -0.00472 -0.00083
Cu4 -0.00018 0.00211 -0.00223
Cu5 -0.00013 0.00154 0.00004
Cu6 0.00002 0.00077 -0.00312
Cu7 0.00022 0.00385 0.00201
Cu8 -0.00006 0.00475 -0.00327
Cu9 0.00003 -0.00068 -0.00034
Cu10 -0.00007 0.00399 -0.00155
Cu11 -0.00006 -0.00237 0.00167
Cu12 -0.00015 -0.00024 -0.00334

Na2 moved by 0.00005 0.00380 -0.01451
O1 0.00007 0.00136 -0.00288
O2 0.00009 0.00120 -0.00174
O3 -0.00017 -0.00239 -0.00338
O4 0.00016 -0.00302 -0.01556
O5 0.00009 0.00237 -0.00133
O6 0.00009 -0.00060 0.00112
O7 0.00047 0.00134 0.00149
O8 -0.00014 -0.00285 0.00110
O9 0.00005 -0.00044 0.00265
O10 -0.00007 0.00028 -0.00209
O11 0.00018 -0.00006 -0.00240
O12 -0.00009 0.00227 -0.00660
O13 0.00004 0.00112 0.00048
O14 0.00069 -0.00121 0.00033
O15 0.00001 0.00011 0.00313
O16 0.00003 0.00867 0.00405
O17 -0.00006 -0.00045 0.00470
O18 -0.00002 0.00072 -0.00049
O19 -0.00014 -0.00579 0.00108
O20 -0.00002 -0.00001 0.00645
O21 0.00006 0.00168 0.00137
O22 0.00041 -0.00089 0.00074
O23 0.00009 -0.00082 0.00601
O24 -0.00016 -0.00094 0.00116
Na1 0.00002 0.00039 -0.00027
Na2 -0.00003 -0.00694 0.04501
Na3 -0.00021 0.00068 -0.00081
Na4 0.00007 -0.00091 0.00144
Na5 -0.00013 0.00228 -0.01423
Na6 -0.00002 -0.00133 0.00072
Na7 0.00010 0.00203 -0.00108
Na8 -0.00001 -0.00092 0.00123
Na9 -0.00012 0.00035 0.00046
Na10 0.00016 -0.00088 -0.00060
Na11 -0.00011 0.00154 -0.00147
Na12 0.00007 0.00046 -0.01361
Fe1 -0.00009 0.00801 0.01132
Fe2 0.00008 -0.00014 0.00394
Fe3 -0.00008 -0.00975 -0.00515
Fe4 -0.00013 0.00179 -0.00276
Fe5 0.00009 -0.00233 0.00135
Fe6 -0.00010 -0.00065 0.00045
Fe7 0.00002 -0.00204 -0.00200
Fe8 -0.00068 0.00193 -0.00372
Fe9 -0.00001 0.00008 -0.00622
Fe10 -0.00005 -0.00037 0.00188
Fe11 -0.00004 0.00389 -0.00752
Fe12 0.00011 -0.00195 -0.00222
Cu1 0.00014 -0.00480 0.00284
Cu2 0.00007 -0.00127 0.00438
Cu3 -0.00029 -0.00336 -0.00159
Cu4 -0.00018 0.00310 -0.00273
Cu5 -0.00013 0.00007 0.00094
Cu6 0.00002 0.00070 -0.00350
Cu7 0.00022 0.00419 0.00131
Cu8 -0.00005 0.00425 -0.00459
Cu9 0.00003 -0.00025 0.00029
Cu10 -0.00007 0.00413 -0.00117
Cu11 -0.00007 -0.00238 0.00233
Cu12 -0.00015 -0.00137 -0.00416

Na3 moved by 0.01500 0.00000 0.00000
O1 0.00007 -0.00008 0.00158
O2 0.00009 0.00075 -0.00183
O3 -0.00017 -0.00251 -0.00334
O4 0.00010 -0.00080 0.00127
O5 0.00009 0.00103 -0.00206
O6 0.00015 -0.00045 0.00123
O7 0.00149 0.00107 0.00174
O8 -0.00014 -0.00371 -0.00185
O9 0.00005 0.00133 0.00300
O10 -0.00007 -0.00019 -0.00200
O11 0.00027 -0.00072 -0.00213
O12 -0.00011 0.00129 0.00215
O13 0.00004 0.00139 -0.00064
O14 0.00088 -0.00064 0.00036
O15 0.02914 0.00109 0.00298
O16 0.00003 0.00891 0.00294
O17 -0.00006 0.00042 0.00344
O18 -0.00003 0.00061 -0.00060
O19 -0.00015 -0.00596 0.00110
O20 -0.00001 0.00034 0.00414
O21 0.00006 0.00141 -0.00002
O22 0.00031 -0.00065 0.00070
O23 0.00014 -0.00098 0.00622
O24 -0.00016 -0.00058 -0.00022
Na1 0.00002 -0.00001 -0.00066
Na2 0.00019 -0.00359 -0.00105
Na3 -0.03239 0.00031 -0.00175
Na4 0.00007 -0.00055 0.00104
Na5 -0.00012 -0.00061 -0.00011
Na6 -0.00002 -0.00075 0.00091
Na7 0.00010 0.00133 -0.00077
Na8 -0.00001 -0.00072 0.00151
Na9 0.00153 -0.00067 0.00014
Na10 0.00016 -0.00105 -0.00040
Na11 -0.00011 0.00106 -0.00140
Na12 0.00007 -0.00177 -0.00078
Fe1 -0.00009 0.00004 -0.00221
Fe2 0.00008 0.00027 0.00371
Fe3 -0.00008 0.00104 -0.00022
Fe4 0.00372 0.00231 -0.00245
Fe5 0.00009 -0.00171 0.00389
Fe6 -0.00001 -0.00042 0.00049
Fe7 0.00002 -0.00244 -0.00007
Fe8 -0.00186 0.00137 -0.00398
Fe9 -0.00001 -0.00056 -0.00430
Fe10 -0.00005 -0.00010 0.00199
Fe11 -0.00005 0.00029 -0.00375
Fe12 0.00013 -0.00200 -0.00222
Cu1 0.00013 -0.00474 0.00313
Cu2 0.00056 0.00244 0.00180
Cu3 -0.00356 -0.00440 -0.00016
Cu4 -0.00010 0.00262 -0.00247
Cu5 -0.00026 0.00080 0.00050
Cu6 0.00001 0.00074 -0.00331
Cu7 0.00024 0.00401 0.00167
Cu8 -0.00006 0.00450 -0.00393
Cu9 0.00003 -0.00047 -0.00003
Cu10 -0.00007 0.00406 -0.00136
Cu11 -0.00007 -0.00237 0.00200
Cu12 -0.00015 -0.00081 -0.00375

Na3 moved by -0.01500 0.00000 0.00000
O1 0.00007 -0.00008 0.00158
O2 0.00009 0.00075 -0.00183
O3 -0.00017 -0.00251 -0.00334
O4 0.00010 -0.00079 0.00127
O5 0.00009 0.00103 -0.00206
O6 0.00002 -0.00043 0.00120
O7 -0.00055 0.00211 0.00114
O8 -0.00014 -0.00371 -0.00185
O9 0.00005 0.00135 0.00300
O10 -0.00008 -0.00021 -0.00200
O11 0.00009 -0.00075 -0.00214
O12 -0.00011 0.00130 0.00215
O13 0.00004 0.00141 -0.00064
O14 0.00051 -0.00070 0.00042
O15 -0.02913 0.00206 0.00433
O16 0.00003 0.00892 0.00294
O17 -0.00006 0.00043 0.00345
O18 -0.00002 0.00060 -0.00057
O19 -0.00014 -0.00598 0.00111
O20 -0.00001 0.00034 0.00415
O21 0.00006 0.00141 -0.00001
O22 0.00052 -0.00066 0.00085
O23 0.00005 -0.00098 0.00620
O24 -0.00016 -0.00057 -0.00022
Na1 0.00002 -0.00002 -0.00066
Na2 -0.00008 -0.00353 -0.00104
Na3 0.03196 -0.00130 -0.00026
Na4 0.00007 -0.00055 0.00104
Na5 -0.00010 -0.00062 -0.00012
Na6 -0.00002 -0.00075 0.00091
Na7 0.00010 0.00133 -0.00077
Na8 -0.00001 -0.00072 0.00151
Na9 -0.00178 -0.00041 -0.00083
Na10 0.00016 -0.00106 -0.00040
Na11 -0.00011 0.00103 -0.00140
Na12 0.00009 -0.00178 -0.00078
Fe1 -0.00009 0.00003 -0.00221
Fe2 0.00007 0.00028 0.00371
Fe3 -0.00008 0.00104 -0.00022
Fe4 -0.00398 0.00043 -0.00252
Fe5 0.00009 -0.00172 0.00389
Fe6 -0.00020 -0.00041 0.00057
Fe7 0.00002 -0.00245 -0.00008
Fe8 0.00045 0.00181 -0.00384
Fe9 -0.00001 -0.00057 -0.00430
Fe10 -0.00005 -0.00009 0.00198
Fe11 -0.00005 0.00028 -0.00375
Fe12 0.00011 -0.00196 -0.00227
Cu1 0.00016 -0.00474 0.00314
Cu2 -0.00041 0.00258 0.00224
Cu3 0.00299 -0.00373 -0.00212
Cu4 -0.00027 0.00260 -0.00248
Cu5 0.00000 0.00079 0.00048
Cu6 0.00002 0.00074 -0.00330
Cu7 0.00021 0.00401 0.00166
Cu8 -0.00006 0.00450 -0.00394
Cu9 0.00003 -0.00047 -0.00003
Cu10 -0.00007 0.00407 -0.00136
Cu11 -0.00006 -0.00238 0.00200
Cu12 -0.00014 -0.00080 -0.00376

Na3 moved by -0.00146 0.01493 -0.00001
O1 0.00007 -0.00108 0.00164
O2 0.00009 0.00100 -0.00115
O3 -0.00017 -0.00097 -0.00208
O4 0.00010 -0.00078 0.00179
O5 0.00009 0.00048 -0.00158
O6 0.00008 -0.00334 0.00417
O7 0.00007 0.01569 0.00217
O8 -0.00014 -0.00449 -0.00153
O9 0.00005 -0.00021 0.00213
O10 -0.00007 -0.00093 0.00070
O11 0.00016 0.00085 0.00222
O12 -0.00011 0.00115 0.00147
O13 0.00004 0.00048 -0.00099
O14 0.00062 -0.00428 -0.00125
O15 -0.00360 0.01907 0.01354
O16 0.00003 0.00742 0.00248
O17 -0.00006 -0.00111 0.00230
O18 -0.00001 0.00121 -0.00214
O19 -0.00014 -0.00356 0.00052
O20 -0.00001 -0.00076 0.00309
O21 0.00006 0.00095 0.00014
O22 0.00022 -0.00088 -0.00413
O23 0.00002 0.00230 0.00338
O24 -0.00016 -0.00114 -0.00005
Na1 0.00002 0.00181 -0.00066
Na2 0.00001 -0.00205 -0.00120
Na3 0.00387 -0.05729 -0.00120
Na4 0.00007 0.00033 0.00063
Na5 -0.00011 -0.00019 -0.00059
Na6 -0.00002 -0.00046 0.00067
Na7 0.00010 0.00190 -0.00082
Na8 -0.00001 -0.00044 0.00177
Na9 -0.00038 -0.00409 -0.00315
Na10 0.00017 -0.00028 0.00043
Na11 -0.00011 0.00284 -0.00007
Na12 0.00008 -0.00207 0.00031
Fe1 -0.00009 0.00064 -0.00194
Fe2 0.00008 -0.00025 0.00065
Fe3 -0.00008 0.00165 -0.00110
Fe4 0.00021 0.02868 -0.00258
Fe5 0.00009 -0.00108 0.00338
Fe6 -0.00013 0.00308 -0.00717
Fe7 0.00002 -0.00153 -0.00029
Fe8 -0.00035 0.00647 0.00753
Fe9 -0.00001 0.00083 -0.00312
Fe10 -0.00005 -0.00157 0.00209
Fe11 -0.00004 0.00147 -0.00216
Fe12 0.00013 -0.00463 0.00171
Cu1 0.00015 -0.00587 0.00284
Cu2 -0.00003 0.00282 0.00196
Cu3 -0.00028 -0.00846 -0.01406
Cu4 -0.00020 0.00249 -0.00219
Cu5 -0.00012 -0.00044 -0.00048
Cu6 0.00002 0.00138 -0.00334
Cu7 0.00022 0.00446 0.00151
Cu8 -0.00006 0.00505 -0.00333
Cu9 0.00003 -0.00053 0.00009
Cu10 -0.00007 0.00305 -0.00146
Cu11 -0.00006 -0.00235 0.00164
Cu12 -0.00014 -0.00259 -0.00330

Na3 moved by 0.00146 -0.01493 0.00001
O1 0.00007 0.00092 0.00152
O2 0.00009 0.00051 -0.00251
O3 -0.00016 -0.00404 -0.00459
O4 0.00010 -0.00080 0.00076
O5 0.00009 0.00159 -0.00253
O6 0.00009 0.00246 -0.00171
O7 0.00083 -0.01100 -0.00014
O8 -0.00014 -0.00293 -0.00217
O9 0.00005 0.00289 0.00385
O10 -0.00007 0.00054 -0.00469
O11 0.00020 -0.00233 -0.00648
O12 -0.00011 0.00146 0.00282
O13 0.00004 0.00231 -0.00029
O14 0.00076 0.00291 0.00202
O15 0.00335 -0.01691 -0.00715
O16 0.00003 0.01038 0.00340
O17 -0.00006 0.00195 0.00458
O18 -0.00003 0.00000 0.00095
O19 -0.00014 -0.00835 0.00168
O20 -0.00001 0.00142 0.00518
O21 0.00006 0.00187 -0.00017
O22 0.00061 -0.00043 0.00562
O23 0.00018 -0.00424 0.00902
O24 -0.00016 -0.00001 -0.00039
Na1 0.00002 -0.00183 -0.00066
Na2 0.00010 -0.00515 -0.00092
Na3 -0.00403 0.05551 0.00109
Na4 0.00007 -0.00143 0.00145
Na5 -0.00011 -0.00104 0.00035
Na6 -0.00002 -0.00104 0.00116
Na7 0.00010 0.00076 -0.00072
Na8 -0.00001 -0.00100 0.00126
Na9 0.00015 0.00307 0.00238
Na10 0.00015 -0.00182 -0.00122
Na11 -0.00011 -0.00073 -0.00272
Na12 0.00007 -0.00150 -0.00184
Fe1 -0.00009 -0.00058 -0.00247
Fe2 0.00008 0.00080 0.00676
Fe3 -0.00008 0.00043 0.00065
Fe4 -0.00046 -0.02559 -0.00248
Fe5 0.00009 -0.00235 0.00439
Fe6 -0.00008 -0.00393 0.00823
Fe7 0.00001 -0.00335 0.00013
Fe8 -0.00106 -0.00325 -0.01518
Fe9 -0.00001 -0.00195 -0.00547
Fe10 -0.00005 0.00137 0.00188
Fe11 -0.00005 -0.00089 -0.00532
Fe12 0.00010 0.00065 -0.00616
Cu1 0.00014 -0.00362 0.00341
Cu2 0.00018 0.00220 0.00210
Cu3 -0.00030 0.00030 0.01169
Cu4 -0.00017 0.00272 -0.00277
Cu5 -0.00014 0.00204 0.00146
Cu6 0.00002 0.00010 -0.00327
Cu7 0.00023 0.00358 0.00181
Cu8 -0.00006 0.00395 -0.00453
Cu9 0.00003 -0.00040 -0.00014
Cu10 -0.00007 0.00507 -0.00126
Cu11 -0.00006 -0.00240 0.00237
Cu12 -0.00015 0.00098 -0.00421

Na3 moved by -0.00005 -0.00380 0.01451
O1 0.00007 -0.00004 0.00157
O2 0.00009 0.00098 -0.00256
O3 -0.00017 -0.00219 -0.00383
O4 0.00010 -0.00070 0.00106
O5 0.00009 0.00112 -0.00211
O6 0.00008 0.00005 0.00273
O7 0.00085 -0.00823 0.01083
O8 -0.00014 -0.00366 -0.00188
O9 0.00005 0.00096 0.00317
O10 -0.00007 0.00033 -0.00245
O11 0.00017 0.00032 -0.00298
O12 -0.00011 0.00060 0.00220
O13 0.00004 0.00099 -0.00088
O14 0.00062 -0.00264 0.00264
O15 -0.00027 0.00594 0.02473
O16 0.00003 0.00846 0.00274
O17 -0.00006 -0.00006 0.00334
O18 -0.00002 0.00067 -0.00181
O19 -0.00014 -0.00509 0.00011
O20 -0.00001 0.00043 0.00415
O21 0.00006 0.00130 -0.00014
O22 0.00026 -0.00180 -0.00159
O23 0.00006 0.00051 0.00341
O24 -0.00016 -0.00080 -0.00029
Na1 0.00002 0.00018 -0.00099
Na2 0.00006 -0.00301 -0.00006
Na3 -0.00097 0.01241 -0.06561
Na4 0.00007 -0.00068 0.00100
Na5 -0.00011 -0.00067 -0.00025
Na6 -0.00002 -0.00081 0.00104
Na7 0.00010 0.00136 -0.00076
Na8 -0.00001 -0.00056 0.00179
Na9 0.00044 -0.00474 0.01236
Na10 0.00016 -0.00059 -0.00017
Na11 -0.00011 0.00177 -0.00132
Na12 0.00008 -0.00063 -0.00139
Fe1 -0.00009 0.00035 -0.00211
Fe2 0.00008 -0.00032 0.00485
Fe3 -0.00008 0.00097 -0.00013
Fe4 -0.00049 -0.00073 -0.01644
Fe5 0.00009 -0.00169 0.00397
Fe6 -0.00009 -0.00321 0.00130
Fe7 0.00002 -0.00216 0.00012
Fe8 -0.00085 0.00845 0.00348
Fe9 -0.00001 -0.00021 -0.00401
Fe10 -0.00005 -0.00062 0.00321
Fe11 -0.00005 0.00071 -0.00409
Fe12 0.00014 -0.00233 0.00038
Cu1 0.00014 -0.00451 0.00317
Cu2 -0.00007 0.00302 0.00220
Cu3 0.00069 -0.01001 0.02447
Cu4 -0.00019 0.00255 -0.00197
Cu5 -0.00012 0.00048 0.00139
Cu6 0.00002 0.00099 -0.00315
Cu7 0.00023 0.00361 0.00159
Cu8 -0.00005 0.00414 -0.00351
Cu9 0.00004 -0.00072 -0.00036
Cu10 -0.00008 0.00350 -0.00133
Cu11 -0.00006 -0.00205 0.00238
Cu12 -0.00014 -0.00189 -0.00340

Na3 moved by 0.00005 0.00380 -0.01451
O1 0.00007 -0.00011 0.00159
O2 0.00009 0.00053 -0.00111
O3 -0.00017 -0.00283 -0.00284
O4 0.00010 -0.00086 0.00149
O5 0.00009 0.00095 -0.00199
O6 0.00009 -0.00090 -0.00031
O7 0.00005 0.01250 -0.00845
O8 -0.00014 -0.00376 -0.00181
O9 0.00005 0.00173 0.00282
O10 -0.00007 -0.00072 -0.00156
O11 0.00019 -0.00181 -0.00131
O12 -0.00011 0.00204 0.00209
O13 0.00004 0.00180 -0.00040
O14 0.00076 0.00130 -0.00184
O15 0.00027 -0.00364 -0.01868
O16 0.00003 0.00935 0.00314
O17 -0.00006 0.00090 0.00355
O18 -0.00002 0.00054 0.00062
O19 -0.00014 -0.00683 0.00208
O20 -0.00001 0.00024 0.00412
O21 0.00006 0.00152 0.00012
O22 0.00058 0.00046 0.00312
O23 0.00014 -0.00248 0.00896
O24 -0.00016 -0.00035 -0.00015
Na1 0.00002 -0.00022 -0.00033
Na2 0.00005 -0.00412 -0.00205
Na3 0.00063 -0.01380 0.06649
Na4 0.00007 -0.00043 0.00108
Na5 -0.00011 -0.00057 0.00000
Na6 -0.00002 -0.00069 0.00078
Na7 0.00010 0.00130 -0.00078
Na8 -0.00001 -0.00088 0.00124
Na9 -0.00065 0.00364 -0.01285
Na10 0.00016 -0.00151 -0.00064
Na11 -0.00011 0.00032 -0.00148
Na12 0.00008 -0.00294 -0.00013
Fe1 -0.00009 -0.00031 -0.00230
Fe2 0.00008 0.00087 0.00258
Fe3 -0.00008 0.00110 -0.00032
Fe4 0.00025 0.00317 0.01140
Fe5 0.00009 -0.00174 0.00380
Fe6 -0.00012 0.00235 -0.00018
Fe7 0.00002 -0.00271 -0.00028
Fe8 -0.00057 -0.00512 -0.01124
Fe9 -0.00001 -0.00091 -0.00458
Fe10 -0.00005 0.00042 0.00077
Fe11 -0.00005 -0.00014 -0.00339
Fe12 0.00009 -0.00162 -0.00483
Cu1 0.00014 -0.00498 0.00308
Cu2 0.00022 0.00197 0.00178
Cu3 -0.00133 0.00230 -0.02799
Cu4 -0.00018 0.00266 -0.00300
Cu5 -0.00014 0.00113 -0.00043
Cu6 0.00002 0.00049 -0.00347
Cu7 0.00022 0.00442 0.00173
Cu8 -0.00006 0.00486 -0.00434
Cu9 0.00002 -0.00021 0.00031
Cu10 -0.00007 0.00461 -0.00140
Cu11 -0.00007 -0.00270 0.00163
Cu12 -0.00015 0.00026 -0.00410

Na4 moved by 0.01500 0.00000 0.00000
O1 0.01534 0.00074 0.00231
O2 0.00017 0.00076 -0.00183
O3 -0.00017 -0.00251 -0.00334
O4 0.00016 -0.00079 0.00126
O5 0.00131 0.00093 -0.00199
O6 0.00157 -0.00042 0.00121
O7 0.00055 0.00168 0.00141
O8 -0.00010 -0.00371 -0.00185
O9 0.00015 0.00133 0.00301
O10 0.02086 -0.00057 -0.00236
O11 0.00026 -0.00073 -0.00213
O12 -0.00014 0.00130 0.00216
O13 0.00004 0.00140 -0.00064
O14 0.00070 -0.00068 0.00039
O15 0.00001 0.00089 0.00288
O16 0.00003 0.00891 0.00294
O17 -0.00005 0.00042 0.00345
O18 -0.00002 0.00061 -0.00059
O19 -0.00014 -0.00596 0.00110
O20 -0.00001 0.00034 0.00415
O21 0.00007 0.00141 -0.00001
O22 0.00042 -0.00066 0.00075
O23 0.00010 -0.00097 0.00620
O24 -0.00015 -0.00058 -0.00022
Na1 0.00269 -0.00001 -0.00060
Na2 0.00006 -0.00356 -0.00105
Na3 -0.00021 0.00014 -0.00009
Na4 -0.04925 -0.00097 0.00065
Na5 -0.00011 -0.00062 -0.00011
Na6 0.00243 -0.00074 0.00086
Na7 0.00010 0.00133 -0.00077
Na8 -0.00001 -0.00072 0.00151
Na9 -0.00011 -0.00054 -0.00037
Na10 0.00016 -0.00105 -0.00040
Na11 -0.00011 0.00105 -0.00140
Na12 0.00008 -0.00178 -0.00078
Fe1 -0.00136 -0.00001 -0.00227
Fe2 -0.00141 0.00029 0.00373
Fe3 0.00340 0.00115 -0.00018
Fe4 -0.00005 0.00129 -0.00254
Fe5 0.00018 -0.00171 0.00388
Fe6 0.00380 -0.00043 0.00052
Fe7 0.00001 -0.00244 -0.00008
Fe8 -0.00070 0.00162 -0.00387
Fe9 -0.00001 -0.00056 -0.00430
Fe10 -0.00005 -0.00010 0.00199
Fe11 -0.00005 0.00029 -0.00376
Fe12 0.00012 -0.00199 -0.00223
Cu1 0.00015 -0.00474 0.00313
Cu2 0.00007 0.00252 0.00204
Cu3 -0.00029 -0.00404 -0.00121
Cu4 -0.00018 0.00261 -0.00248
Cu5 -0.00013 0.00080 0.00049
Cu6 0.00002 0.00074 -0.00331
Cu7 0.00022 0.00401 0.00166
Cu8 -0.00006 0.00450 -0.00393
Cu9 0.00003 -0.00047 -0.00003
Cu10 -0.00007 0.00406 -0.00136
Cu11 -0.00006 -0.00237 0.00200
Cu12 -0.00015 -0.00081 -0.00376

Na4 moved by -0.01500 0.00000 0.00000
O1 -0.01522 0.00005 0.00168
O2 0.00001 0.00076 -0.00184
O3 -0.00016 -0.00252 -0.00336
O4 0.00004 -0.00080 0.00126
O5 -0.00113 0.00096 -0.00201
O6 -0.00140 -0.00029 0.00113
O7 0.00039 0.00168 0.00141
O8 -0.00019 -0.00371 -0.00185
O9 -0.00005 0.00133 0.00299
O10 -0.02101 -0.00095 -0.00276
O11 0.00011 -0.00075 -0.00212
O12 -0.00008 0.00129 0.00215
O13 0.00004 0.00140 -0.00064
O14 0.00068 -0.00068 0.00039
O15 0.00001 0.00089 0.00288
O16 0.00003 0.00891 0.00294
O17 -0.00006 0.00042 0.00345
O18 -0.00002 0.00061 -0.00059
O19 -0.00014 -0.00597 0.00110
O20 -0.00001 0.00034 0.00414
O21 0.00005 0.00141 -0.00001
O22 0.00042 -0.00066 0.00075
O23 0.00010 -0.00097 0.00620
O24 -0.00017 -0.00058 -0.00022
Na1 -0.00265 -0.00002 -0.00061
Na2 0.00005 -0.00356 -0.00104
Na3 -0.00021 0.00014 -0.00009
Na4 0.04935 0.00014 0.00174
Na5 -0.00011 -0.00061 -0.00011
Na6 -0.00247 -0.00075 0.00087
Na7 0.00010 0.00133 -0.00077
Na8 -0.00001 -0.00072 0.00151
Na9 -0.00011 -0.00054 -0.00037
Na10 0.00016 -0.00105 -0.00040
Na11 -0.00011 0.00105 -0.00140
Na12 0.00008 -0.00177 -0.00078
Fe1 0.00118 0.00004 -0.00221
Fe2 0.00156 0.00031 0.00376
Fe3 -0.00357 0.00111 -0.00020
Fe4 -0.00020 0.00129 -0.00254
Fe5 -0.00001 -0.00171 0.00388
Fe6 -0.00401 -0.00062 0.00049
Fe7 0.00002 -0.00244 -0.00008
Fe8 -0.00071 0.00161 -0.00387
Fe9 -0.00001 -0.00056 -0.00430
Fe10 -0.00005 -0.00010 0.00200
Fe11 -0.00004 0.00029 -0.00375
Fe12 0.00012 -0.00199 -0.00223
Cu1 0.00014 -0.00474 0.00314
Cu2 0.00007 0.00252 0.00204
Cu3 -0.00029 -0.00403 -0.00122
Cu4 -0.00018 0.00261 -0.00248
Cu5 -0.00014 0.00080 0.00049
Cu6 0.00002 0.00074 -0.00331
Cu7 0.00022 0.00401 0.00166
Cu8 -0.00006 0.00450 -0.00393
Cu9 0.00003 -0.00047 -0.00003
Cu10 -0.00007 0.00407 -0.00136
Cu11 -0.00006 -0.00237 0.00200
Cu12 -0.00015 -0.00081 -0.00376

Na4 moved by -0.00146 0.01493 -0.00001
O1 -0.00117 0.01306 0.00377
O2 0.00008 0.00387 -0.00476
O3 -0.00016 -0.00513 -0.00737
O4 0.00009 -0.00671 -0.00156
O5 -0.00003 0.01263 -0.00593
O6 -0.00012 0.00759 -0.00201
O7 0.00046 -0.00343 0.00221
O8 -0.00015 -0.00877 0.00129
O9 0.00004 0.00507 -0.00147
O10 -0.00184 0.01473 0.00305
O11 0.00018 -0.00735 -0.00563
O12 -0.00011 -0.00105 -0.00340
O13 0.00004 0.00168 0.00089
O14 0.00073 -0.00069 0.00362
O15 0.00012 -0.00100 0.00448
O16 0.00002 0.00716 0.00353
O17 -0.00006 0.00148 0.00271
O18 -0.00002 0.00167 -0.00075
O19 -0.00014 -0.00623 0.00026
O20 -0.00001 -0.00068 0.00185
O21 0.00006 0.00170 0.00440
O22 0.00046 -0.00017 0.00191
O23 0.00012 -0.00155 0.00649
O24 -0.00016 -0.00275 0.00287
Na1 -0.00023 -0.00624 -0.00657
Na2 0.00005 -0.00083 0.00005
Na3 -0.00021 0.00102 0.00001
Na4 0.00429 -0.10450 -0.00349
Na5 -0.00011 0.00221 0.00000
Na6 -0.00026 -0.00717 -0.00411
Na7 0.00010 0.00312 -0.00111
Na8 -0.00001 -0.00243 0.00064
Na9 -0.00012 -0.00012 -0.00060
Na10 0.00015 -0.00208 -0.00094
Na11 -0.00011 -0.00065 -0.00232
Na12 0.00008 -0.00035 0.00032
Fe1 0.00002 0.00743 0.01584
Fe2 0.00020 0.00823 0.02010
Fe3 -0.00041 0.02820 -0.00251
Fe4 -0.00016 0.00648 -0.00779
Fe5 0.00009 0.00283 -0.00490
Fe6 -0.00040 0.02908 0.00131
Fe7 0.00002 -0.00124 -0.00397
Fe8 -0.00089 0.00181 -0.00544
Fe9 -0.00001 -0.00013 -0.00414
Fe10 -0.00005 -0.00091 0.00440
Fe11 -0.00004 -0.00096 0.00095
Fe12 0.00012 -0.00202 -0.00251
Cu1 0.00015 -0.00325 0.00338
Cu2 0.00007 0.00189 0.00201
Cu3 -0.00030 -0.00193 -0.00047
Cu4 -0.00018 0.00206 -0.00259
Cu5 -0.00012 0.00310 0.00161
Cu6 0.00002 0.00172 -0.00315
Cu7 0.00022 0.00375 0.00175
Cu8 -0.00006 0.00540 -0.00340
Cu9 0.00003 -0.00060 -0.00012
Cu10 -0.00007 0.00452 -0.00118
Cu11 -0.00006 -0.00243 0.00186
Cu12 -0.00014 -0.00029 -0.00356

Na4 moved by 0.00146 -0.01493 0.00001
O1 0.00113 -0.01265 -0.00009
O2 0.00010 -0.00237 0.00108
O3 -0.00017 0.00009 0.00068
O4 0.00011 0.00511 0.00407
O5 0.00023 -0.00940 0.00096
O6 0.00028 -0.00966 0.00522
O7 0.00047 0.00677 0.00058
O8 -0.00013 0.00136 -0.00497
O9 0.00006 -0.00239 0.00748
O10 0.00190 -0.01562 -0.00763
O11 0.00018 0.00590 0.00139
O12 -0.00011 0.00366 0.00771
O13 0.00004 0.00112 -0.00218
O14 0.00065 -0.00067 -0.00283
O15 -0.00010 0.00277 0.00130
O16 0.00003 0.01067 0.00236
O17 -0.00006 -0.00064 0.00419
O18 -0.00002 -0.00046 -0.00044
O19 -0.00014 -0.00571 0.00193
O20 -0.00001 0.00136 0.00644
O21 0.00006 0.00112 -0.00444
O22 0.00037 -0.00115 -0.00040
O23 0.00007 -0.00040 0.00592
O24 -0.00016 0.00161 -0.00332
Na1 0.00027 0.00629 0.00517
Na2 0.00006 -0.00629 -0.00214
Na3 -0.00021 -0.00074 -0.00020
Na4 -0.00424 0.10338 0.00576
Na5 -0.00011 -0.00344 -0.00024
Na6 0.00021 0.00562 0.00601
Na7 0.00010 -0.00047 -0.00042
Na8 -0.00001 0.00100 0.00239
Na9 -0.00011 -0.00096 -0.00015
Na10 0.00017 -0.00002 0.00015
Na11 -0.00011 0.00275 -0.00048
Na12 0.00008 -0.00320 -0.00188
Fe1 -0.00019 -0.00734 -0.02009
Fe2 -0.00006 -0.00768 -0.01283
Fe3 0.00022 -0.02564 0.00200
Fe4 -0.00008 -0.00385 0.00269
Fe5 0.00009 -0.00627 0.01268
Fe6 0.00022 -0.03046 -0.00018
Fe7 0.00001 -0.00365 0.00383
Fe8 -0.00052 0.00143 -0.00230
Fe9 -0.00001 -0.00100 -0.00446
Fe10 -0.00005 0.00072 -0.00041
Fe11 -0.00005 0.00154 -0.00846
Fe12 0.00011 -0.00195 -0.00195
Cu1 0.00014 -0.00622 0.00289
Cu2 0.00008 0.00314 0.00207
Cu3 -0.00029 -0.00613 -0.00195
Cu4 -0.00018 0.00316 -0.00236
Cu5 -0.00014 -0.00151 -0.00064
Cu6 0.00002 -0.00025 -0.00347
Cu7 0.00022 0.00428 0.00158
Cu8 -0.00005 0.00359 -0.00447
Cu9 0.00003 -0.00033 0.00007
Cu10 -0.00007 0.00362 -0.00155
Cu11 -0.00007 -0.00232 0.00214
Cu12 -0.00015 -0.00132 -0.00395

Na4 moved by -0.00005 -0.00380 0.01451
O1 0.00023 -0.00311 0.01714
O2 0.00009 -0.00226 -0.00591
O3 -0.00017 -0.00529 -0.00459
O4 0.00010 -0.00220 0.00658
O5 0.00010 -0.00337 0.01176
O6 0.00014 -0.00332 0.01471
O7 0.00049 0.00473 0.00297
O8 -0.00014 -0.00100 -0.00108
O9 0.00006 -0.00173 -0.00177
O10 0.00002 -0.00145 0.01572
O11 0.00018 -0.00235 0.00249
O12 -0.00011 -0.00091 0.00129
O13 0.00004 0.00193 -0.00259
O14 0.00065 0.00173 -0.00141
O15 -0.00007 0.00246 0.00185
O16 0.00003 0.00950 0.00141
O17 -0.00006 0.00064 0.00126
O18 -0.00002 0.00048 -0.00240
O19 -0.00014 -0.00717 -0.00050
O20 -0.00001 -0.00062 0.00183
O21 0.00007 0.00326 -0.00282
O22 0.00037 -0.00006 -0.00089
O23 0.00009 -0.00080 0.00529
O24 -0.00016 0.00096 -0.00201
Na1 0.00001 -0.00445 0.01444
Na2 0.00006 -0.00311 -0.00143
Na3 -0.00021 -0.00048 -0.00027
Na4 -0.00015 0.02132 -0.07486
Na5 -0.00011 -0.00136 -0.00065
Na6 -0.00004 -0.00359 0.01552
Na7 0.00010 0.00055 -0.00061
Na8 -0.00001 -0.00080 0.00283
Na9 -0.00011 -0.00090 -0.00016
Na10 0.00016 -0.00118 0.00035
Na11 -0.00011 0.00063 0.00007
Na12 0.00008 -0.00104 -0.00043
Fe1 -0.00010 0.01241 0.00266
Fe2 0.00006 0.01325 0.01044
Fe3 -0.00009 -0.00759 -0.01687
Fe4 -0.00010 -0.00413 -0.00009
Fe5 0.00008 -0.00663 0.00817
Fe6 -0.00014 -0.00887 -0.01608
Fe7 0.00001 -0.00386 0.00324
Fe8 -0.00057 0.00100 -0.00231
Fe9 -0.00001 -0.00100 -0.00151
Fe10 -0.00005 0.00179 0.00534
Fe11 -0.00004 0.00174 0.00053
Fe12 0.00012 -0.00225 -0.00014
Cu1 0.00015 -0.00385 0.00336
Cu2 0.00008 0.00269 0.00210
Cu3 -0.00030 -0.00472 -0.00206
Cu4 -0.00018 0.00272 -0.00246
Cu5 -0.00013 0.00087 0.00048
Cu6 0.00002 0.00059 -0.00333
Cu7 0.00022 0.00405 0.00170
Cu8 -0.00006 0.00497 -0.00356
Cu9 0.00003 -0.00049 -0.00002
Cu10 -0.00007 0.00466 -0.00131
Cu11 -0.00006 -0.00242 0.00191
Cu12 -0.00015 -0.00069 -0.00350

Na4 moved by 0.00005 0.00380 -0.01451
O1 -0.00010 0.00319 -0.01385
O2 0.00009 0.00384 0.00230
O3 -0.00017 0.00028 -0.00211
O4 0.00010 0.00062 -0.00405
O5 0.00008 0.00654 -0.01662
O6 0.00004 0.00144 -0.01165
O7 0.00045 -0.00140 -0.00015
O8 -0.00014 -0.00640 -0.00264
O9 0.00004 0.00433 0.00771
O10 -0.00016 0.00073 -0.01990
O11 0.00018 0.00086 -0.00675
O12 -0.00011 0.00349 0.00304
O13 0.00004 0.00086 0.00130
O14 0.00073 -0.00305 0.00221
O15 0.00009 -0.00068 0.00393
O16 0.00003 0.00832 0.00447
O17 -0.00006 0.00020 0.00562
O18 -0.00002 0.00074 0.00122
O19 -0.00015 -0.00474 0.00271
O20 -0.00001 0.00128 0.00644
O21 0.00006 -0.00047 0.00278
O22 0.00046 -0.00125 0.00240
O23 0.00011 -0.00114 0.00712
O24 -0.00016 -0.00211 0.00155
Na1 0.00003 0.00433 -0.01551
Na2 0.00006 -0.00402 -0.00067
Na3 -0.00021 0.00077 0.00008
Na4 0.00027 -0.02242 0.07717
Na5 -0.00011 0.00012 0.00042
Na6 0.00000 0.00217 -0.01396
Na7 0.00010 0.00210 -0.00092
Na8 -0.00001 -0.00063 0.00019
Na9 -0.00012 -0.00019 -0.00058
Na10 0.00016 -0.00092 -0.00115
Na11 -0.00011 0.00146 -0.00285
Na12 0.00008 -0.00250 -0.00113
Fe1 -0.00008 -0.01220 -0.00714
Fe2 0.00009 -0.01285 -0.00297
Fe3 -0.00007 0.00959 0.01655
Fe4 -0.00014 0.00672 -0.00504
Fe5 0.00009 0.00322 -0.00035
Fe6 -0.00007 0.00813 0.01704
Fe7 0.00002 -0.00101 -0.00338
Fe8 -0.00084 0.00223 -0.00544
Fe9 -0.00001 -0.00012 -0.00707
Fe10 -0.00005 -0.00202 -0.00138
Fe11 -0.00005 -0.00112 -0.00800
Fe12 0.00011 -0.00173 -0.00433
Cu1 0.00014 -0.00563 0.00291
Cu2 0.00007 0.00235 0.00198
Cu3 -0.00028 -0.00334 -0.00036
Cu4 -0.00018 0.00250 -0.00249
Cu5 -0.00013 0.00073 0.00051
Cu6 0.00002 0.00088 -0.00328
Cu7 0.00022 0.00397 0.00162
Cu8 -0.00005 0.00403 -0.00430
Cu9 0.00003 -0.00044 -0.00004
Cu10 -0.00007 0.00346 -0.00142
Cu11 -0.00006 -0.00233 0.00209
Cu12 -0.00015 -0.00093 -0.00402

Na5 moved by 0.01500 0.00000 0.00000
O1 0.00008 -0.00008 0.00158
O2 0.00009 0.00075 -0.00183
O3 -0.00017 -0.00251 -0.00334
O4 0.00152 -0.00068 0.00118
O5 0.00026 0.00102 -0.00204
O6 0.00009 -0.00044 0.00122
O7 0.00042 0.00167 0.00141
O8 0.03046 -0.00459 -0.00260
O9 0.00006 0.00134 0.00300
O10 -0.00007 -0.00020 -0.00200
O11 0.00022 -0.00074 -0.00214
O12 -0.00008 0.00130 0.00215
O13 0.00004 0.00140 -0.00065
O14 0.00069 -0.00068 0.00040
O15 0.00001 0.00089 0.00288
O16 0.00003 0.00892 0.00294
O17 -0.00005 0.00042 0.00344
O18 -0.00002 0.00060 -0.00059
O19 -0.00014 -0.00597 0.00110
O20 -0.00001 0.00034 0.00414
O21 0.00009 0.00140 -0.00004
O22 0.00042 -0.00066 0.00075
O23 0.00010 -0.00097 0.00620
O24 -0.00001 -0.00057 -0.00024
Na1 0.00002 -0.00001 -0.00066
Na2 0.00224 -0.00357 -0.00097
Na3 -0.00022 0.00014 -0.00009
Na4 0.00007 -0.00055 0.00104
Na5 -0.04566 0.00025 0.00063
Na6 -0.00002 -0.00074 0.00091
Na7 0.00232 0.00132 -0.00079
Na8 -0.00001 -0.00071 0.00152
Na9 -0.00012 -0.00054 -0.00037
Na10 0.00016 -0.00105 -0.00040
Na11 -0.00011 0.00105 -0.00140
Na12 0.00008 -0.00177 -0.00078
Fe1 0.00000 0.00003 -0.00220
Fe2 0.00008 0.00028 0.00371
Fe3 0.00416 0.00090 -0.00025
Fe4 -0.00012 0.00130 -0.00254
Fe5 -0.00186 -0.00168 0.00394
Fe6 -0.00010 -0.00042 0.00053
Fe7 0.00001 -0.00245 -0.00005
Fe8 -0.00071 0.00162 -0.00387
Fe9 -0.00001 -0.00057 -0.00429
Fe10 -0.00005 -0.00009 0.00199
Fe11 -0.00005 0.00029 -0.00375
Fe12 0.00012 -0.00198 -0.00223
Cu1 0.00014 -0.00474 0.00313
Cu2 0.00656 0.00253 0.00204
Cu3 0.00000 -0.00403 -0.00122
Cu4 -0.00044 0.00261 -0.00247
Cu5 -0.00025 0.00080 0.00049
Cu6 0.00003 0.00074 -0.00331
Cu7 0.00017 0.00401 0.00166
Cu8 -0.00006 0.00450 -0.00393
Cu9 0.00001 -0.00047 -0.00003
Cu10 -0.00006 0.00406 -0.00136
Cu11 -0.00006 -0.00237 0.00200
Cu12 -0.00014 -0.00081 -0.00376

Na5 moved by -0.01500 0.00000 0.00000
O1 0.00006 -0.00008 0.00158
O2 0.00009 0.00075 -0.00183
O3 -0.00016 -0.00251 -0.00334
O4 -0.00132 -0.00075 0.00124
O5 -0.00008 0.00103 -0.00204
O6 0.00009 -0.00044 0.00122
O7 0.00051 0.00167 0.00140
O8 -0.03069 -0.00452 -0.00254
O9 0.00004 0.00134 0.00300
O10 -0.00008 -0.00020 -0.00200
O11 0.00014 -0.00074 -0.00214
O12 -0.00014 0.00130 0.00215
O13 0.00004 0.00140 -0.00065
O14 0.00069 -0.00068 0.00040
O15 0.00001 0.00089 0.00288
O16 0.00003 0.00891 0.00294
O17 -0.00006 0.00042 0.00344
O18 -0.00002 0.00060 -0.00059
O19 -0.00014 -0.00597 0.00110
O20 -0.00001 0.00034 0.00414
O21 0.00004 0.00140 -0.00003
O22 0.00042 -0.00066 0.00075
O23 0.00010 -0.00097 0.00620
O24 -0.00032 -0.00057 -0.00023
Na1 0.00002 -0.00001 -0.00066
Na2 -0.00214 -0.00356 -0.00103
Na3 -0.00020 0.00014 -0.00009
Na4 0.00007 -0.00055 0.00104
Na5 0.04550 -0.00013 0.00053
Na6 -0.00002 -0.00074 0.00091
Na7 -0.00212 0.00133 -0.00082
Na8 -0.00001 -0.00072 0.00152
Na9 -0.00011 -0.00054 -0.00037
Na10 0.00016 -0.00105 -0.00040
Na11 -0.00011 0.00105 -0.00140
Na12 0.00008 -0.00177 -0.00078
Fe1 -0.00018 0.00003 -0.00220
Fe2 0.00008 0.00027 0.00371
Fe3 -0.00432 0.00098 -0.00025
Fe4 -0.00013 0.00130 -0.00254
Fe5 0.00203 -0.00168 0.00393
Fe6 -0.00011 -0.00042 0.00053
Fe7 0.00002 -0.00245 -0.00006
Fe8 -0.00071 0.00162 -0.00387
Fe9 -0.00001 -0.00056 -0.00430
Fe10 -0.00005 -0.00009 0.00199
Fe11 -0.00005 0.00029 -0.00375
Fe12 0.00012 -0.00198 -0.00223
Cu1 0.00014 -0.00474 0.00314
Cu2 -0.00641 0.00278 0.00207
Cu3 -0.00059 -0.00404 -0.00121
Cu4 0.00008 0.00258 -0.00247
Cu5 -0.00001 0.00080 0.00049
Cu6 0.00001 0.00073 -0.00331
Cu7 0.00027 0.00401 0.00166
Cu8 -0.00006 0.00450 -0.00393
Cu9 0.00005 -0.00047 -0.00003
Cu10 -0.00008 0.00407 -0.00136
Cu11 -0.00007 -0.00237 0.00200
Cu12 -0.00015 -0.00081 -0.00376

Na5 moved by -0.00146 0.01493 -0.00001
O1 0.00007 -0.00410 0.00566
O2 0.00009 -0.00188 -0.00293
O3 -0.00017 -0.00451 -0.00410
O4 -0.00002 0.00822 0.00029
O5 0.00007 -0.00381 -0.00429
O6 0.00009 -0.00257 0.00108
O7 0.00047 0.00020 0.00084
O8 -0.00297 0.01818 0.00879
O9 0.00005 -0.00019 0.00652
O10 -0.00007 -0.00329 -0.00261
O11 0.00018 -0.00258 -0.00241
O12 -0.00011 0.00228 0.00715
O13 0.00004 0.00183 -0.00333
O14 0.00069 -0.00183 0.00021
O15 0.00001 0.00010 0.00288
O16 0.00004 0.01252 0.00187
O17 -0.00005 0.00037 0.00411
O18 -0.00002 -0.00094 -0.00127
O19 -0.00014 -0.00810 0.00064
O20 -0.00001 0.00185 0.00632
O21 0.00006 0.00006 -0.00582
O22 0.00040 -0.00162 0.00062
O23 0.00009 -0.00200 0.00619
O24 -0.00017 0.00270 -0.00602
Na1 0.00002 0.00167 -0.00104
Na2 -0.00016 -0.00905 -0.00550
Na3 -0.00021 0.00057 -0.00003
Na4 0.00007 0.00228 0.00102
Na5 0.00444 -0.08260 -0.00840
Na6 -0.00002 0.00212 0.00216
Na7 -0.00012 -0.00367 -0.00363
Na8 -0.00001 0.00086 0.00280
Na9 -0.00012 0.00002 -0.00016
Na10 0.00016 -0.00032 0.00012
Na11 -0.00011 0.00187 -0.00145
Na12 0.00008 -0.00345 -0.00186
Fe1 -0.00009 0.00426 -0.01143
Fe2 0.00007 0.00295 0.00456
Fe3 -0.00051 0.02898 -0.00587
Fe4 -0.00013 0.00277 -0.00243
Fe5 0.00026 0.00741 0.02349
Fe6 -0.00011 0.00202 0.00075
Fe7 0.00001 -0.00468 0.00669
Fe8 -0.00067 0.00220 -0.00378
Fe9 -0.00002 -0.00224 -0.00393
Fe10 -0.00005 0.00209 0.00323
Fe11 -0.00005 0.00056 -0.00779
Fe12 0.00011 -0.00045 -0.00199
Cu1 0.00014 -0.00436 0.00335
Cu2 -0.00073 0.02442 0.00422
Cu3 -0.00031 -0.00311 -0.00052
Cu4 -0.00015 0.00438 -0.00372
Cu5 -0.00011 0.00266 0.00046
Cu6 0.00002 -0.00101 -0.00365
Cu7 0.00023 0.00435 0.00191
Cu8 -0.00005 0.00357 -0.00497
Cu9 0.00003 -0.00031 0.00034
Cu10 -0.00007 0.00511 -0.00135
Cu11 -0.00007 -0.00241 0.00195
Cu12 -0.00015 -0.00058 -0.00415

Na5 moved by 0.00146 -0.01493 0.00001
O1 0.00007 0.00393 -0.00254
O2 0.00009 0.00339 -0.00073
O3 -0.00017 -0.00050 -0.00257
O4 0.00021 -0.01068 0.00300
O5 0.00011 0.00589 0.00022
O6 0.00008 0.00170 0.00135
O7 0.00046 0.00315 0.00197
O8 0.00306 -0.02633 -0.01333
O9 0.00005 0.00286 -0.00052
O10 -0.00008 0.00290 -0.00138
O11 0.00018 0.00110 -0.00186
O12 -0.00011 0.00032 -0.00285
O13 0.00004 0.00096 0.00204
O14 0.00069 0.00047 0.00058
O15 0.00000 0.00167 0.00289
O16 0.00002 0.00530 0.00401
O17 -0.00006 0.00047 0.00278
O18 -0.00002 0.00215 0.00009
O19 -0.00014 -0.00382 0.00156
O20 -0.00001 -0.00118 0.00197
O21 0.00006 0.00274 0.00578
O22 0.00043 0.00030 0.00089
O23 0.00010 0.00006 0.00621
O24 -0.00015 -0.00387 0.00556
Na1 0.00002 -0.00169 -0.00028
Na2 0.00027 0.00196 0.00333
Na3 -0.00021 -0.00028 -0.00015
Na4 0.00007 -0.00338 0.00106
Na5 -0.00486 0.08250 0.00827
Na6 -0.00002 -0.00362 -0.00034
Na7 0.00032 0.00626 0.00215
Na8 -0.00001 -0.00229 0.00023
Na9 -0.00011 -0.00110 -0.00058
Na10 0.00016 -0.00177 -0.00091
Na11 -0.00011 0.00024 -0.00135
Na12 0.00008 -0.00010 0.00030
Fe1 -0.00009 -0.00417 0.00703
Fe2 0.00008 -0.00241 0.00285
Fe3 0.00039 -0.02742 0.00557
Fe4 -0.00011 -0.00017 -0.00266
Fe5 -0.00010 -0.01087 -0.01593
Fe6 -0.00010 -0.00286 0.00032
Fe7 0.00002 -0.00020 -0.00682
Fe8 -0.00074 0.00103 -0.00396
Fe9 0.00000 0.00111 -0.00466
Fe10 -0.00005 -0.00228 0.00075
Fe11 -0.00004 0.00002 0.00029
Fe12 0.00013 -0.00352 -0.00247
Cu1 0.00014 -0.00512 0.00292
Cu2 0.00082 -0.01860 -0.00003
Cu3 -0.00028 -0.00497 -0.00190
Cu4 -0.00022 0.00100 -0.00136
Cu5 -0.00015 -0.00106 0.00051
Cu6 0.00002 0.00249 -0.00296
Cu7 0.00022 0.00366 0.00143
Cu8 -0.00006 0.00542 -0.00290
Cu9 0.00003 -0.00062 -0.00040
Cu10 -0.00007 0.00301 -0.00138
Cu11 -0.00006 -0.00234 0.00205
Cu12 -0.00014 -0.00103 -0.00336

Na5 moved by -0.00005 -0.00380 0.01451
O1 0.00007 0.00202 0.00206
O2 0.00009 0.00042 -0.00168
O3 -0.00017 -0.00245 -0.00327
O4 0.00006 -0.00676 0.01483
O5 0.00009 -0.00011 0.00273
O6 0.00009 0.00012 0.00145
O7 0.00046 0.00164 0.00155
O8 -0.00025 0.00116 0.01722
O9 0.00005 0.00233 0.00140
O10 -0.00007 0.00016 -0.00165
O11 0.00018 0.00002 -0.00216
O12 -0.00011 0.00170 -0.00032
O13 0.00004 0.00126 -0.00236
O14 0.00069 -0.00040 0.00034
O15 0.00001 0.00081 0.00284
O16 0.00003 0.00972 0.00172
O17 -0.00006 0.00082 0.00227
O18 -0.00002 0.00022 -0.00073
O19 -0.00014 -0.00613 0.00113
O20 -0.00001 0.00030 0.00276
O21 0.00006 0.00006 -0.00050
O22 0.00041 -0.00070 0.00053
O23 0.00010 -0.00084 0.00599
O24 -0.00016 -0.00235 -0.00404
Na1 0.00002 -0.00060 -0.00057
Na2 0.00007 -0.00516 0.01340
Na3 -0.00021 -0.00042 -0.00035
Na4 0.00007 -0.00115 0.00055
Na5 0.00007 0.01305 -0.05447
Na6 -0.00002 -0.00048 0.00040
Na7 0.00011 -0.00206 0.01300
Na8 -0.00001 -0.00019 0.00171
Na9 -0.00012 -0.00053 -0.00035
Na10 0.00016 -0.00092 -0.00009
Na11 -0.00011 0.00082 -0.00115
Na12 0.00008 -0.00129 -0.00027
Fe1 -0.00010 -0.00392 0.00214
Fe2 0.00008 0.00018 0.00359
Fe3 -0.00007 -0.00972 -0.01464
Fe4 -0.00012 0.00102 -0.00256
Fe5 0.00009 0.01045 0.00844
Fe6 -0.00010 -0.00091 0.00000
Fe7 0.00001 -0.00187 0.00316
Fe8 -0.00069 0.00161 -0.00364
Fe9 -0.00001 -0.00122 -0.00248
Fe10 -0.00005 0.00027 0.00198
Fe11 -0.00005 -0.00052 -0.00140
Fe12 0.00012 -0.00178 -0.00211
Cu1 0.00014 -0.00437 0.00304
Cu2 0.00007 -0.00173 0.00183
Cu3 -0.00029 -0.00397 -0.00168
Cu4 -0.00019 0.00343 -0.00179
Cu5 -0.00014 -0.00047 0.00094
Cu6 0.00002 0.00031 -0.00328
Cu7 0.00022 0.00382 0.00162
Cu8 -0.00006 0.00452 -0.00384
Cu9 0.00003 -0.00023 -0.00005
Cu10 -0.00007 0.00399 -0.00141
Cu11 -0.00006 -0.00244 0.00184
Cu12 -0.00015 -0.00074 -0.00383

Na5 moved by 0.00005 0.00380 -0.01451
O1 0.00007 -0.00220 0.00110
O2 0.00009 0.00108 -0.00199
O3 -0.00017 -0.00256 -0.00340
O4 0.00014 0.00401 -0.01135
O5 0.00009 0.00215 -0.00683
O6 0.00009 -0.00100 0.00099
O7 0.00047 0.00170 0.00126
O8 0.00000 -0.00888 -0.02092
O9 0.00005 0.00034 0.00461
O10 -0.00007 -0.00057 -0.00234
O11 0.00018 -0.00150 -0.00211
O12 -0.00011 0.00091 0.00463
O13 0.00004 0.00154 0.00108
O14 0.00070 -0.00097 0.00045
O15 0.00001 0.00096 0.00293
O16 0.00003 0.00809 0.00417
O17 -0.00006 0.00002 0.00463
O18 -0.00002 0.00099 -0.00046
O19 -0.00014 -0.00580 0.00107
O20 -0.00001 0.00037 0.00553
O21 0.00006 0.00276 0.00043
O22 0.00042 -0.00062 0.00097
O23 0.00010 -0.00110 0.00641
O24 -0.00017 0.00127 0.00365
Na1 0.00002 0.00059 -0.00075
Na2 0.00004 -0.00204 -0.01525
Na3 -0.00022 0.00071 0.00016
Na4 0.00007 0.00006 0.00154
Na5 -0.00027 -0.01271 0.05331
Na6 -0.00002 -0.00101 0.00143
Na7 0.00010 0.00475 -0.01480
Na8 -0.00001 -0.00125 0.00132
Na9 -0.00011 -0.00055 -0.00038
Na10 0.00016 -0.00119 -0.00071
Na11 -0.00011 0.00128 -0.00165
Na12 0.00008 -0.00227 -0.00128
Fe1 -0.00008 0.00399 -0.00660
Fe2 0.00008 0.00037 0.00383
Fe3 -0.00009 0.01184 0.01406
Fe4 -0.00012 0.00159 -0.00253
Fe5 0.00008 -0.01402 -0.00056
Fe6 -0.00011 0.00007 0.00106
Fe7 0.00002 -0.00304 -0.00332
Fe8 -0.00072 0.00163 -0.00409
Fe9 -0.00001 0.00010 -0.00613
Fe10 -0.00005 -0.00047 0.00201
Fe11 -0.00005 0.00109 -0.00612
Fe12 0.00011 -0.00219 -0.00235
Cu1 0.00015 -0.00511 0.00322
Cu2 0.00008 0.00666 0.00229
Cu3 -0.00030 -0.00411 -0.00075
Cu4 -0.00018 0.00187 -0.00322
Cu5 -0.00013 0.00207 0.00004
Cu6 0.00002 0.00117 -0.00333
Cu7 0.00022 0.00419 0.00171
Cu8 -0.00005 0.00448 -0.00402
Cu9 0.00003 -0.00070 0.00000
Cu10 -0.00007 0.00413 -0.00131
Cu11 -0.00006 -0.00232 0.00217
Cu12 -0.00015 -0.00088 -0.00368

Na6 moved by 0.01500 0.00000 0.00000
O1 0.00014 -0.00008 0.00158
O2 0.02111 0.00009 -0.00246
O3 -0.00011 -0.00251 -0.00333
O4 0.00007 -0.00079 0.00127
O5 0.01456 0.00149 -0.00162
O6 0.00011 -0.00044 0.00121
O7 0.00047 0.00167 0.00140
O8 -0.00010 -0.00371 -0.00186
O9 0.00005 0.00134 0.00300
O10 0.00068 -0.00012 -0.00205
O11 0.00020 -0.00073 -0.00214
O12 -0.00011 0.00129 0.00215
O13 0.00005 0.00140 -0.00064
O14 0.00069 -0.00068 0.00039
O15 0.00001 0.00089 0.00288
O16 0.00004 0.00891 0.00294
O17 -0.00006 0.00042 0.00345
O18 0.00006 0.00061 -0.00060
O19 -0.00014 -0.00597 0.00109
O20 -0.00001 0.00034 0.00415
O21 0.00077 0.00133 0.00004
O22 0.00042 -0.00066 0.00075
O23 0.00010 -0.00097 0.00620
O24 -0.00013 -0.00058 -0.00022
Na1 0.00002 -0.00001 -0.00066
Na2 0.00005 -0.00356 -0.00105
Na3 -0.00021 0.00014 -0.00009
Na4 0.00252 -0.00055 0.00108
Na5 -0.00011 -0.00062 -0.00011
Na6 -0.04853 -0.00054 0.00111
Na7 0.00010 0.00133 -0.00077
Na8 0.00229 -0.00072 0.00145
Na9 -0.00011 -0.00054 -0.00037
Na10 0.00016 -0.00105 -0.00040
Na11 -0.00011 0.00105 -0.00140
Na12 0.00008 -0.00177 -0.00078
Fe1 -0.00009 0.00004 -0.00221
Fe2 0.00472 0.00019 0.00369
Fe3 -0.00128 0.00101 -0.00025
Fe4 -0.00012 0.00130 -0.00254
Fe5 0.00446 -0.00164 0.00391
Fe6 -0.00003 -0.00043 0.00054
Fe7 0.00010 -0.00243 -0.00008
Fe8 -0.00071 0.00161 -0.00387
Fe9 -0.00001 -0.00056 -0.00430
Fe10 -0.00151 -0.00006 0.00203
Fe11 -0.00005 0.00029 -0.00375
Fe12 0.00011 -0.00199 -0.00223
Cu1 0.00015 -0.00474 0.00314
Cu2 0.00007 0.00252 0.00204
Cu3 -0.00029 -0.00404 -0.00121
Cu4 -0.00018 0.00261 -0.00248
Cu5 -0.00013 0.00079 0.00049
Cu6 0.00002 0.00074 -0.00331
Cu7 0.00022 0.00401 0.00166
Cu8 -0.00006 0.00450 -0.00393
Cu9 0.00003 -0.00047 -0.00003
Cu10 -0.00007 0.00407 -0.00136
Cu11 -0.00006 -0.00237 0.00200
Cu12 -0.00014 -0.00081 -0.00376

Na6 moved by -0.01500 0.00000 0.00000
O1 0.00001 -0.00009 0.00158
O2 -0.02091 0.00024 -0.00232
O3 -0.00022 -0.00251 -0.00333
O4 0.00013 -0.00079 0.00128
O5 -0.01438 0.00145 -0.00167
O6 0.00007 -0.00044 0.00121
O7 0.00046 0.00167 0.00140
O8 -0.00018 -0.00370 -0.00186
O9 0.00005 0.00134 0.00300
O10 -0.00082 -0.00004 -0.00211
O11 0.00017 -0.00073 -0.00213
O12 -0.00011 0.00129 0.00215
O13 0.00003 0.00140 -0.00064
O14 0.00069 -0.00068 0.00039
O15 0.00001 0.00089 0.00288
O16 0.00002 0.00891 0.00294
O17 -0.00006 0.00042 0.00345
O18 -0.00010 0.00061 -0.00059
O19 -0.00015 -0.00598 0.00109
O20 -0.00001 0.00034 0.00415
O21 -0.00065 0.00126 0.00009
O22 0.00041 -0.00066 0.00075
O23 0.00010 -0.00097 0.00620
O24 -0.00019 -0.00058 -0.00022
Na1 0.00002 -0.00001 -0.00066
Na2 0.00006 -0.00356 -0.00105
Na3 -0.00021 0.00014 -0.00009
Na4 -0.00238 -0.00055 0.00110
Na5 -0.00011 -0.00062 -0.00011
Na6 0.04851 -0.00068 0.00099
Na7 0.00010 0.00133 -0.00077
Na8 -0.00231 -0.00072 0.00148
Na9 -0.00011 -0.00054 -0.00037
Na10 0.00016 -0.00105 -0.00040
Na11 -0.00011 0.00105 -0.00140
Na12 0.00008 -0.00177 -0.00078
Fe1 -0.00009 0.00004 -0.00221
Fe2 -0.00456 0.00013 0.00368
Fe3 0.00112 0.00102 -0.00024
Fe4 -0.00012 0.00130 -0.00254
Fe5 -0.00428 -0.00157 0.00391
Fe6 -0.00018 -0.00043 0.00054
Fe7 -0.00007 -0.00243 -0.00008
Fe8 -0.00070 0.00161 -0.00387
Fe9 -0.00001 -0.00056 -0.00430
Fe10 0.00141 -0.00008 0.00202
Fe11 -0.00005 0.00029 -0.00375
Fe12 0.00012 -0.00199 -0.00223
Cu1 0.00014 -0.00474 0.00314
Cu2 0.00007 0.00252 0.00204
Cu3 -0.00029 -0.00404 -0.00121
Cu4 -0.00018 0.00261 -0.00248
Cu5 -0.00013 0.00079 0.00049
Cu6 0.00002 0.00074 -0.00331
Cu7 0.00022 0.00401 0.00166
Cu8 -0.00006 0.00450 -0.00393
Cu9 0.00003 -0.00047 -0.00003
Cu10 -0.00007 0.00407 -0.00136
Cu11 -0.00006 -0.00237 0.00200
Cu12 -0.00015 -0.00081 -0.00376

Na6 moved by -0.00146 0.01493 -0.00001
O1 0.00007 0.00326 -0.00268
O2 -0.00192 0.01591 0.00344
O3 -0.00017 -0.00917 -0.00616
O4 0.00010 -0.00334 -0.00413
O5 -0.00138 0.01337 -0.00011
O6 0.00008 -0.00040 0.00423
O7 0.00048 -0.00007 0.00261
O8 -0.00015 -0.00964 -0.00443
O9 0.00005 0.00251 0.00169
O10 -0.00019 0.01492 -0.01002
O11 0.00019 -0.00601 -0.00044
O12 -0.00011 0.00060 0.00004
O13 0.00003 0.00108 0.00387
O14 0.00069 -0.00003 0.00133
O15 0.00002 0.00042 0.00321
O16 0.00002 0.00554 0.00534
O17 -0.00006 0.00064 0.00437
O18 -0.00004 0.00335 -0.00342
O19 -0.00014 -0.00872 -0.00270
O20 -0.00001 -0.00095 0.00376
O21 0.00004 0.01820 -0.00778
O22 0.00043 0.00055 0.00048
O23 0.00011 -0.00148 0.00544
O24 -0.00017 -0.00553 0.00372
Na1 0.00002 -0.00180 -0.00131
Na2 0.00005 -0.00188 0.00000
Na3 -0.00021 0.00044 -0.00007
Na4 -0.00016 -0.00692 -0.00364
Na5 -0.00011 0.00226 0.00091
Na6 0.00477 -0.12031 0.00732
Na7 0.00010 0.00419 -0.00091
Na8 -0.00024 -0.00696 -0.00305
Na9 -0.00012 -0.00033 -0.00032
Na10 0.00015 -0.00269 -0.00129
Na11 -0.00011 0.00000 -0.00187
Na12 0.00008 -0.00094 -0.00029
Fe1 -0.00009 -0.00116 0.00244
Fe2 -0.00034 0.03107 0.00221
Fe3 0.00003 0.00857 0.01713
Fe4 -0.00013 0.00186 -0.00420
Fe5 -0.00039 0.02821 0.00011
Fe6 -0.00012 0.00470 -0.00513
Fe7 0.00002 0.00288 -0.00955
Fe8 -0.00074 0.00144 -0.00403
Fe9 0.00000 0.00116 -0.00685
Fe10 0.00009 0.00820 0.01767
Fe11 -0.00004 0.00026 -0.00267
Fe12 0.00013 -0.00260 0.00003
Cu1 0.00015 -0.00221 0.00363
Cu2 0.00007 0.00189 0.00194
Cu3 -0.00030 -0.00288 -0.00119
Cu4 -0.00018 0.00190 -0.00252
Cu5 -0.00013 0.00247 0.00113
Cu6 0.00001 0.00233 -0.00310
Cu7 0.00022 0.00372 0.00165
Cu8 -0.00006 0.00542 -0.00370
Cu9 0.00003 -0.00076 -0.00006
Cu10 -0.00007 0.00568 -0.00102
Cu11 -0.00006 -0.00238 0.00193
Cu12 -0.00015 -0.00005 -0.00322

Na6 moved by 0.00146 -0.01493 0.00001
O1 0.00008 -0.00342 0.00584
O2 0.00234 -0.01494 -0.00771
O3 -0.00016 0.00418 -0.00048
O4 0.00010 0.00177 0.00667
O5 0.00139 -0.01081 -0.00353
O6 0.00009 -0.00048 -0.00179
O7 0.00046 0.00339 0.00020
O8 -0.00014 0.00221 0.00068
O9 0.00005 0.00016 0.00431
O10 0.00003 -0.01671 0.00713
O11 0.00017 0.00453 -0.00386
O12 -0.00011 0.00200 0.00426
O13 0.00004 0.00172 -0.00516
O14 0.00069 -0.00133 -0.00054
O15 -0.00001 0.00136 0.00256
O16 0.00004 0.01229 0.00054
O17 -0.00006 0.00020 0.00253
O18 0.00000 -0.00215 0.00222
O19 -0.00015 -0.00324 0.00489
O20 -0.00001 0.00163 0.00453
O21 0.00012 -0.01402 0.00664
O22 0.00041 -0.00187 0.00102
O23 0.00008 -0.00047 0.00697
O24 -0.00015 0.00439 -0.00413
Na1 0.00002 0.00178 -0.00002
Na2 0.00006 -0.00525 -0.00209
Na3 -0.00021 -0.00015 -0.00011
Na4 0.00030 0.00587 0.00564
Na5 -0.00011 -0.00349 -0.00113
Na6 -0.00486 0.11886 -0.00539
Na7 0.00010 -0.00153 -0.00063
Na8 0.00021 0.00547 0.00616
Na9 -0.00011 -0.00076 -0.00042
Na10 0.00017 0.00059 0.00049
Na11 -0.00011 0.00210 -0.00093
Na12 0.00008 -0.00261 -0.00127
Fe1 -0.00009 0.00122 -0.00686
Fe2 0.00053 -0.03109 0.00530
Fe3 -0.00019 -0.00649 -0.01739
Fe4 -0.00011 0.00075 -0.00089
Fe5 0.00052 -0.03109 0.00756
Fe6 -0.00008 -0.00552 0.00619
Fe7 0.00001 -0.00779 0.00940
Fe8 -0.00067 0.00180 -0.00371
Fe9 -0.00002 -0.00229 -0.00174
Fe10 -0.00020 -0.00840 -0.01384
Fe11 -0.00005 0.00032 -0.00484
Fe12 0.00010 -0.00136 -0.00449
Cu1 0.00014 -0.00729 0.00264
Cu2 0.00008 0.00314 0.00214
Cu3 -0.00029 -0.00519 -0.00123
Cu4 -0.00018 0.00332 -0.00243
Cu5 -0.00014 -0.00087 -0.00015
Cu6 0.00002 -0.00086 -0.00351
Cu7 0.00022 0.00430 0.00167
Cu8 -0.00005 0.00357 -0.00417
Cu9 0.00003 -0.00017 0.00000
Cu10 -0.00007 0.00245 -0.00171
Cu11 -0.00007 -0.00237 0.00207
Cu12 -0.00015 -0.00156 -0.00429

Na6 moved by -0.00005 -0.00380 0.01451
O1 0.00007 -0.00263 -0.00228
O2 -0.00002 -0.00035 0.01605
O3 -0.00017 -0.00384 0.00106
O4 0.00010 -0.00313 0.00039
O5 0.00005 -0.00229 0.01358
O6 0.00009 0.00212 -0.00093
O7 0.00046 0.00357 0.00066
O8 -0.00014 -0.00532 0.00404
O9 0.00005 0.00163 0.00090
O10 -0.00004 -0.01059 0.01684
O11 0.00018 0.00291 -0.00102
O12 -0.00011 0.00053 0.00020
O13 0.00005 0.00357 -0.00353
O14 0.00066 -0.00013 -0.00091
O15 -0.00005 0.00140 0.00176
O16 0.00004 0.01106 0.00150
O17 -0.00005 0.00110 0.00170
O18 -0.00003 -0.00237 -0.00431
O19 -0.00014 -0.00902 0.00011
O20 -0.00001 0.00071 0.00276
O21 0.00003 -0.00801 0.01751
O22 0.00036 -0.00055 -0.00106
O23 0.00009 -0.00222 0.00506
O24 -0.00016 0.00222 0.00036
Na1 0.00002 -0.00040 0.00066
Na2 0.00005 -0.00271 -0.00078
Na3 -0.00021 -0.00017 -0.00003
Na4 0.00005 -0.00388 0.01580
Na5 -0.00011 -0.00013 -0.00057
Na6 0.00020 0.03585 -0.08383
Na7 0.00010 0.00065 -0.00118
Na8 -0.00003 -0.00319 0.01573
Na9 -0.00012 -0.00045 -0.00014
Na10 0.00016 -0.00130 0.00090
Na11 -0.00011 0.00082 -0.00059
Na12 0.00008 -0.00141 -0.00042
Fe1 -0.00009 0.00130 0.00141
Fe2 0.00006 -0.00956 -0.01327
Fe3 -0.00008 0.01342 0.00461
Fe4 -0.00012 -0.00043 -0.00043
Fe5 0.00009 -0.01191 -0.01357
Fe6 -0.00009 -0.00664 0.00375
Fe7 0.00001 -0.00790 0.00469
Fe8 -0.00055 0.00165 -0.00237
Fe9 -0.00002 -0.00229 -0.00156
Fe10 -0.00005 0.01242 0.00819
Fe11 -0.00005 -0.00023 -0.00102
Fe12 0.00011 -0.00018 0.00067
Cu1 0.00014 -0.00488 0.00326
Cu2 0.00008 0.00238 0.00208
Cu3 -0.00029 -0.00470 -0.00142
Cu4 -0.00018 0.00276 -0.00236
Cu5 -0.00014 -0.00015 0.00001
Cu6 0.00002 0.00001 -0.00346
Cu7 0.00022 0.00414 0.00158
Cu8 -0.00006 0.00452 -0.00388
Cu9 0.00003 -0.00042 0.00011
Cu10 -0.00007 0.00502 -0.00149
Cu11 -0.00006 -0.00243 0.00193
Cu12 -0.00015 -0.00015 -0.00364

Na6 moved by 0.00005 0.00380 -0.01451
O1 0.00007 0.00241 0.00539
O2 0.00021 0.00155 -0.01988
O3 -0.00017 -0.00119 -0.00774
O4 0.00010 0.00154 0.00218
O5 0.00013 0.00458 -0.01752
O6 0.00009 -0.00297 0.00337
O7 0.00047 -0.00023 0.00217
O8 -0.00014 -0.00209 -0.00776
O9 0.00005 0.00105 0.00508
O10 -0.00010 0.00874 -0.01987
O11 0.00018 -0.00440 -0.00325
O12 -0.00011 0.00205 0.00408
O13 0.00003 -0.00081 0.00224
O14 0.00072 -0.00123 0.00171
O15 0.00006 0.00039 0.00401
O16 0.00002 0.00676 0.00437
O17 -0.00006 -0.00026 0.00519
O18 -0.00001 0.00365 0.00318
O19 -0.00015 -0.00291 0.00207
O20 -0.00001 -0.00004 0.00552
O21 0.00010 0.01227 -0.01850
O22 0.00048 -0.00077 0.00258
O23 0.00010 0.00030 0.00736
O24 -0.00016 -0.00336 -0.00081
Na1 0.00002 0.00037 -0.00197
Na2 0.00006 -0.00441 -0.00131
Na3 -0.00021 0.00045 -0.00016
Na4 0.00009 0.00270 -0.01346
Na5 -0.00011 -0.00110 0.00034
Na6 -0.00024 -0.03727 0.08563
Na7 0.00010 0.00200 -0.00036
Na8 0.00001 0.00181 -0.01296
Na9 -0.00011 -0.00064 -0.00061
Na10 0.00016 -0.00079 -0.00170
Na11 -0.00011 0.00128 -0.00221
Na12 0.00008 -0.00214 -0.00113
Fe1 -0.00009 -0.00120 -0.00580
Fe2 0.00009 0.01019 0.02057
Fe3 -0.00009 -0.01121 -0.00509
Fe4 -0.00012 0.00303 -0.00466
Fe5 0.00008 0.00841 0.02147
Fe6 -0.00012 0.00577 -0.00272
Fe7 0.00003 0.00304 -0.00480
Fe8 -0.00086 0.00157 -0.00538
Fe9 0.00000 0.00117 -0.00703
Fe10 -0.00005 -0.01276 -0.00415
Fe11 -0.00005 0.00081 -0.00647
Fe12 0.00012 -0.00382 -0.00515
Cu1 0.00014 -0.00460 0.00301
Cu2 0.00007 0.00265 0.00199
Cu3 -0.00030 -0.00337 -0.00101
Cu4 -0.00018 0.00246 -0.00260
Cu5 -0.00013 0.00175 0.00098
Cu6 0.00002 0.00147 -0.00315
Cu7 0.00022 0.00388 0.00175
Cu8 -0.00006 0.00447 -0.00398
Cu9 0.00003 -0.00051 -0.00016
Cu10 -0.00007 0.00310 -0.00124
Cu11 -0.00006 -0.00231 0.00207
Cu12 -0.00014 -0.00147 -0.00387

Na7 moved by 0.01500 0.00000 0.00000
O1 0.00008 -0.00008 0.00158
O2 0.00009 0.00075 -0.00183
O3 -0.00011 -0.00251 -0.00334
O4 0.00013 -0.00079 0.00127
O5 0.00012 0.00103 -0.00205
O6 0.00009 -0.00044 0.00122
O7 0.00048 0.00167 0.00140
O8 0.00173 -0.00365 -0.00189
O9 0.00005 0.00134 0.00300
O10 -0.00008 -0.00020 -0.00200
O11 0.00010 -0.00074 -0.00213
O12 -0.00011 0.00130 0.00215
O13 0.00005 0.00139 -0.00066
O14 0.00069 -0.00068 0.00039
O15 0.00001 0.00089 0.00288
O16 0.00025 0.00892 0.00294
O17 -0.00005 0.00042 0.00344
O18 -0.00002 0.00060 -0.00059
O19 -0.00015 -0.00597 0.00110
O20 0.00001 0.00034 0.00414
O21 0.00031 0.00140 0.00000
O22 0.00042 -0.00066 0.00075
O23 0.00009 -0.00097 0.00620
O24 0.03590 -0.00150 -0.00086
Na1 0.00002 -0.00001 -0.00066
Na2 0.00006 -0.00356 -0.00105
Na3 -0.00021 0.00014 -0.00009
Na4 0.00007 -0.00055 0.00104
Na5 0.00211 -0.00063 -0.00005
Na6 -0.00002 -0.00075 0.00091
Na7 -0.04312 0.00225 -0.00020
Na8 -0.00001 -0.00071 0.00151
Na9 -0.00012 -0.00054 -0.00037
Na10 0.00016 -0.00105 -0.00040
Na11 -0.00011 0.00105 -0.00140
Na12 0.00008 -0.00177 -0.00078
Fe1 -0.00009 0.00003 -0.00221
Fe2 0.00007 0.00027 0.00371
Fe3 0.00005 0.00103 -0.00022
Fe4 -0.00012 0.00130 -0.00254
Fe5 0.00362 -0.00182 0.00386
Fe6 -0.00010 -0.00042 0.00053
Fe7 -0.00246 -0.00241 -0.00002
Fe8 -0.00071 0.00162 -0.00387
Fe9 -0.00003 -0.00057 -0.00429
Fe10 -0.00004 -0.00009 0.00199
Fe11 -0.00005 0.00029 -0.00375
Fe12 0.00012 -0.00198 -0.00223
Cu1 -0.00009 -0.00474 0.00314
Cu2 0.00008 0.00252 0.00204
Cu3 -0.00039 -0.00403 -0.00121
Cu4 0.00447 0.00264 -0.00246
Cu5 0.00019 0.00080 0.00049
Cu6 -0.00113 0.00074 -0.00331
Cu7 -0.00172 0.00401 0.00166
Cu8 -0.00019 0.00450 -0.00393
Cu9 -0.00007 -0.00047 -0.00003
Cu10 -0.00009 0.00406 -0.00136
Cu11 -0.00006 -0.00237 0.00200
Cu12 -0.00012 -0.00081 -0.00376

Na7 moved by -0.01500 0.00000 0.00000
O1 0.00006 -0.00008 0.00158
O2 0.00009 0.00075 -0.00183
O3 -0.00023 -0.00251 -0.00334
O4 0.00007 -0.00079 0.00127
O5 0.00005 0.00104 -0.00206
O6 0.00009 -0.00044 0.00122
O7 0.00045 0.00167 0.00140
O8 -0.00201 -0.00367 -0.00188
O9 0.00005 0.00134 0.00300
O10 -0.00007 -0.00020 -0.00200
O11 0.00026 -0.00074 -0.00214
O12 -0.00011 0.00130 0.00215
O13 0.00003 0.00139 -0.00066
O14 0.00069 -0.00068 0.00039
O15 0.00001 0.00089 0.00288
O16 -0.00019 0.00891 0.00293
O17 -0.00006 0.00042 0.00344
O18 -0.00002 0.00060 -0.00059
O19 -0.00014 -0.00597 0.00110
O20 -0.00003 0.00034 0.00414
O21 -0.00019 0.00140 0.00000
O22 0.00042 -0.00066 0.00075
O23 0.00011 -0.00097 0.00620
O24 -0.03622 -0.00170 -0.00101
Na1 0.00002 -0.00001 -0.00066
Na2 0.00006 -0.00356 -0.00105
Na3 -0.00021 0.00014 -0.00009
Na4 0.00007 -0.00055 0.00104
Na5 -0.00233 -0.00062 -0.00009
Na6 -0.00002 -0.00075 0.00091
Na7 0.04332 0.00241 -0.00017
Na8 -0.00001 -0.00071 0.00151
Na9 -0.00011 -0.00054 -0.00037
Na10 0.00016 -0.00105 -0.00040
Na11 -0.00011 0.00105 -0.00140
Na12 0.00008 -0.00177 -0.00078
Fe1 -0.00009 0.00003 -0.00220
Fe2 0.00008 0.00027 0.00371
Fe3 -0.00021 0.00103 -0.00021
Fe4 -0.00012 0.00130 -0.00254
Fe5 -0.00345 -0.00177 0.00386
Fe6 -0.00011 -0.00042 0.00053
Fe7 0.00249 -0.00239 -0.00001
Fe8 -0.00070 0.00162 -0.00387
Fe9 0.00001 -0.00057 -0.00429
Fe10 -0.00005 -0.00009 0.00199
Fe11 -0.00005 0.00029 -0.00375
Fe12 0.00011 -0.00198 -0.00223
Cu1 0.00037 -0.00474 0.00313
Cu2 0.00007 0.00251 0.00204
Cu3 -0.00020 -0.00404 -0.00121
Cu4 -0.00483 0.00278 -0.00240
Cu5 -0.00045 0.00080 0.00049
Cu6 0.00116 0.00071 -0.00325
Cu7 0.00216 0.00391 0.00170
Cu8 0.00007 0.00450 -0.00393
Cu9 0.00013 -0.00047 -0.00003
Cu10 -0.00005 0.00407 -0.00136
Cu11 -0.00007 -0.00237 0.00200
Cu12 -0.00017 -0.00081 -0.00376

Na7 moved by -0.00146 0.01493 -0.00001
O1 0.00007 -0.00170 0.00489
O2 0.00009 -0.00234 -0.00245
O3 -0.00018 -0.00454 -0.00383
O4 0.00010 0.00044 0.00618
O5 0.00008 -0.00297 0.00153
O6 0.00009 -0.00171 0.00106
O7 0.00047 0.00087 0.00111
O8 -0.00033 -0.00095 0.00185
O9 0.00005 0.00106 0.00423
O10 -0.00007 -0.00252 -0.00221
O11 0.00019 -0.00236 -0.00230
O12 -0.00011 0.00262 0.00407
O13 0.00004 0.00089 -0.00695
O14 0.00069 -0.00150 0.00005
O15 0.00001 0.00016 0.00273
O16 0.00002 0.01510 -0.00182
O17 -0.00005 0.00102 0.00182
O18 -0.00002 -0.00177 -0.00138
O19 -0.00014 -0.00857 0.00058
O20 -0.00002 0.00264 0.00453
O21 0.00004 -0.00307 -0.00268
O22 0.00038 -0.00206 0.00027
O23 0.00009 -0.00247 0.00610
O24 -0.00339 0.02632 0.01225
Na1 0.00002 0.00089 -0.00077
Na2 0.00006 -0.00547 -0.00227
Na3 -0.00021 0.00072 0.00009
Na4 0.00007 0.00124 0.00071
Na5 -0.00033 -0.00556 -0.00497
Na6 -0.00002 0.00211 0.00097
Na7 0.00406 -0.09051 -0.02032
Na8 -0.00001 0.00196 0.00281
Na9 -0.00012 0.00002 -0.00027
Na10 0.00017 0.00027 0.00075
Na11 -0.00011 0.00169 -0.00095
Na12 0.00008 -0.00295 -0.00124
Fe1 -0.00009 0.00041 -0.00621
Fe2 0.00007 0.00264 0.00390
Fe3 -0.00009 0.00511 -0.00933
Fe4 -0.00013 0.00231 -0.00228
Fe5 -0.00026 0.02333 -0.00093
Fe6 -0.00011 0.00127 0.00075
Fe7 0.00022 0.00826 0.02433
Fe8 -0.00064 0.00229 -0.00352
Fe9 -0.00002 -0.00368 0.00013
Fe10 -0.00005 0.00253 0.00288
Fe11 -0.00005 -0.00067 -0.00437
Fe12 0.00010 0.00017 -0.00177
Cu1 0.00017 -0.00378 0.00348
Cu2 0.00008 0.00354 0.00155
Cu3 -0.00028 -0.00361 -0.00057
Cu4 -0.00074 0.01654 0.00447
Cu5 -0.00016 0.00247 0.00064
Cu6 0.00015 -0.00185 -0.00662
Cu7 0.00047 0.02048 -0.00353
Cu8 -0.00004 0.00349 -0.00491
Cu9 0.00004 -0.00085 0.00060
Cu10 -0.00007 0.00518 -0.00142
Cu11 -0.00007 -0.00244 0.00244
Cu12 -0.00015 -0.00028 -0.00403

Na7 moved by 0.00146 -0.01493 0.00001
O1 0.00007 0.00154 -0.00173
O2 0.00009 0.00385 -0.00122
O3 -0.00016 -0.00048 -0.00285
O4 0.00010 -0.00202 -0.00365
O5 0.00010 0.00504 -0.00566
O6 0.00009 0.00084 0.00138
O7 0.00047 0.00248 0.00171
O8 0.00004 -0.00705 -0.00511
O9 0.00005 0.00162 0.00177
O10 -0.00008 0.00212 -0.00179
O11 0.00017 0.00089 -0.00197
O12 -0.00011 -0.00002 0.00022
O13 0.00004 0.00189 0.00566
O14 0.00069 0.00014 0.00074
O15 0.00000 0.00161 0.00305
O16 0.00003 0.00273 0.00770
O17 -0.00006 -0.00018 0.00506
O18 -0.00002 0.00298 0.00020
O19 -0.00015 -0.00335 0.00162
O20 -0.00001 -0.00195 0.00375
O21 0.00009 0.00590 0.00269
O22 0.00045 0.00074 0.00123
O23 0.00010 0.00053 0.00631
O24 0.00345 -0.02841 -0.01366
Na1 0.00002 -0.00091 -0.00056
Na2 0.00005 -0.00166 0.00017
Na3 -0.00021 -0.00043 -0.00028
Na4 0.00007 -0.00234 0.00137
Na5 0.00011 0.00437 0.00465
Na6 -0.00002 -0.00361 0.00086
Na7 -0.00424 0.09403 0.01953
Na8 -0.00001 -0.00340 0.00021
Na9 -0.00011 -0.00110 -0.00047
Na10 0.00015 -0.00237 -0.00155
Na11 -0.00011 0.00041 -0.00185
Na12 0.00008 -0.00060 -0.00031
Fe1 -0.00009 -0.00034 0.00180
Fe2 0.00008 -0.00209 0.00352
Fe3 -0.00007 -0.00304 0.00891
Fe4 -0.00011 0.00029 -0.00281
Fe5 0.00047 -0.02720 0.00882
Fe6 -0.00010 -0.00212 0.00033
Fe7 -0.00021 -0.01323 -0.02477
Fe8 -0.00077 0.00094 -0.00422
Fe9 0.00000 0.00255 -0.00872
Fe10 -0.00004 -0.00273 0.00109
Fe11 -0.00004 0.00124 -0.00313
Fe12 0.00013 -0.00414 -0.00269
Cu1 0.00011 -0.00571 0.00279
Cu2 0.00007 0.00151 0.00254
Cu3 -0.00030 -0.00445 -0.00184
Cu4 0.00033 -0.01087 -0.00912
Cu5 -0.00011 -0.00089 0.00034
Cu6 -0.00011 0.00328 -0.00003
Cu7 0.00000 -0.01172 0.00659
Cu8 -0.00008 0.00550 -0.00295
Cu9 0.00002 -0.00008 -0.00065
Cu10 -0.00007 0.00296 -0.00132
Cu11 -0.00006 -0.00231 0.00156
Cu12 -0.00014 -0.00133 -0.00348

Na7 moved by -0.00005 -0.00380 0.01451
O1 0.00007 0.00102 -0.00032
O2 0.00009 0.00131 -0.00143
O3 -0.00017 -0.00258 -0.00319
O4 0.00010 -0.00082 -0.00175
O5 0.00009 0.00339 -0.00192
O6 0.00009 0.00010 0.00105
O7 0.00048 0.00221 0.00153
O8 -0.00015 -0.00284 0.00476
O9 0.00005 0.00174 0.00175
O10 -0.00007 0.00064 -0.00195
O11 0.00018 -0.00019 -0.00224
O12 -0.00011 0.00107 0.00071
O13 0.00004 0.00052 -0.00039
O14 0.00069 -0.00051 0.00030
O15 0.00001 0.00108 0.00288
O16 0.00004 0.00826 0.00074
O17 -0.00005 0.00023 0.00233
O18 -0.00002 0.00064 -0.00022
O19 -0.00014 -0.00579 0.00150
O20 -0.00001 0.00055 0.00317
O21 0.00006 0.00096 0.00413
O22 0.00042 -0.00079 0.00081
O23 0.00010 -0.00086 0.00638
O24 -0.00024 0.00818 0.01572
Na1 0.00002 -0.00038 -0.00041
Na2 0.00006 -0.00268 -0.00032
Na3 -0.00021 -0.00005 -0.00014
Na4 0.00007 -0.00134 0.00119
Na5 -0.00010 -0.00219 0.01440
Na6 -0.00002 -0.00161 0.00045
Na7 0.00025 0.00580 -0.04555
Na8 -0.00001 -0.00080 0.00095
Na9 -0.00011 -0.00069 -0.00042
Na10 0.00016 -0.00082 -0.00041
Na11 -0.00011 0.00105 -0.00120
Na12 0.00008 -0.00148 -0.00046
Fe1 -0.00009 -0.00059 0.00049
Fe2 0.00008 -0.00035 0.00361
Fe3 -0.00009 -0.00289 0.00513
Fe4 -0.00012 0.00092 -0.00236
Fe5 0.00009 -0.01269 -0.00821
Fe6 -0.00010 -0.00110 0.00076
Fe7 0.00002 0.01097 0.00424
Fe8 -0.00071 0.00157 -0.00386
Fe9 -0.00001 0.00031 -0.00256
Fe10 -0.00005 -0.00042 0.00141
Fe11 -0.00005 0.00001 -0.00203
Fe12 0.00011 -0.00205 -0.00258
Cu1 0.00014 -0.00543 0.00288
Cu2 0.00007 0.00072 0.00140
Cu3 -0.00030 -0.00349 -0.00109
Cu4 -0.00021 0.00438 -0.00139
Cu5 -0.00013 0.00091 0.00055
Cu6 -0.00001 -0.00479 0.00461
Cu7 0.00020 -0.00342 0.00316
Cu8 -0.00006 0.00435 -0.00299
Cu9 0.00003 0.00031 -0.00004
Cu10 -0.00007 0.00392 -0.00153
Cu11 -0.00006 -0.00254 0.00167
Cu12 -0.00015 -0.00113 -0.00389

Na7 moved by 0.00005 0.00380 -0.01451
O1 0.00007 -0.00119 0.00349
O2 0.00009 0.00019 -0.00224
O3 -0.00017 -0.00244 -0.00348
O4 0.00010 -0.00075 0.00429
O5 0.00009 -0.00133 -0.00218
O6 0.00009 -0.00098 0.00139
O7 0.00046 0.00113 0.00128
O8 -0.00013 -0.00530 -0.00778
O9 0.00005 0.00093 0.00426
O10 -0.00007 -0.00105 -0.00205
O11 0.00018 -0.00129 -0.00203
O12 -0.00011 0.00152 0.00359
O13 0.00004 0.00227 -0.00094
O14 0.00069 -0.00085 0.00049
O15 0.00001 0.00070 0.00288
O16 0.00002 0.00960 0.00518
O17 -0.00006 0.00062 0.00457
O18 -0.00002 0.00056 -0.00097
O19 -0.00014 -0.00615 0.00070
O20 -0.00001 0.00013 0.00513
O21 0.00006 0.00183 -0.00415
O22 0.00041 -0.00053 0.00069
O23 0.00010 -0.00108 0.00602
O24 -0.00008 -0.00947 -0.01598
Na1 0.00002 0.00036 -0.00091
Na2 0.00006 -0.00445 -0.00177
Na3 -0.00021 0.00034 -0.00004
Na4 0.00007 0.00024 0.00089
Na5 -0.00011 0.00088 -0.01437
Na6 -0.00002 0.00012 0.00137
Na7 -0.00006 -0.00238 0.04330
Na8 -0.00001 -0.00063 0.00208
Na9 -0.00011 -0.00039 -0.00032
Na10 0.00016 -0.00128 -0.00038
Na11 -0.00011 0.00105 -0.00160
Na12 0.00008 -0.00207 -0.00109
Fe1 -0.00009 0.00066 -0.00492
Fe2 0.00008 0.00090 0.00381
Fe3 -0.00008 0.00496 -0.00559
Fe4 -0.00012 0.00168 -0.00273
Fe5 0.00008 0.00929 0.01583
Fe6 -0.00011 0.00026 0.00030
Fe7 0.00001 -0.01600 -0.00426
Fe8 -0.00070 0.00166 -0.00388
Fe9 -0.00001 -0.00146 -0.00605
Fe10 -0.00005 0.00024 0.00257
Fe11 -0.00005 0.00057 -0.00548
Fe12 0.00012 -0.00192 -0.00188
Cu1 0.00014 -0.00406 0.00339
Cu2 0.00008 0.00431 0.00271
Cu3 -0.00029 -0.00457 -0.00133
Cu4 -0.00015 0.00079 -0.00361
Cu5 -0.00013 0.00067 0.00043
Cu6 0.00004 0.00644 -0.01160
Cu7 0.00024 0.01162 0.00019
Cu8 -0.00005 0.00464 -0.00489
Cu9 0.00003 -0.00125 -0.00001
Cu10 -0.00007 0.00421 -0.00120
Cu11 -0.00006 -0.00220 0.00233
Cu12 -0.00015 -0.00048 -0.00363

Na8 moved by 0.01500 0.00000 0.00000
O1 0.00007 -0.00008 0.00158
O2 0.00098 0.00085 -0.00191
O3 -0.00015 -0.00250 -0.00334
O4 0.00010 -0.00080 0.00127
O5 0.00014 0.00103 -0.00206
O6 0.00009 -0.00044 0.00122
O7 0.00047 0.00167 0.00140
O8 -0.00016 -0.00371 -0.00186
O9 0.00005 0.00134 0.00300
O10 -0.00006 -0.00020 -0.00200
O11 0.00019 -0.00073 -0.00214
O12 -0.00011 0.00129 0.00215
O13 0.00125 0.00139 -0.00064
O14 0.00069 -0.00068 0.00039
O15 0.00001 0.00089 0.00288
O16 0.00006 0.00890 0.00294
O17 -0.00004 0.00042 0.00345
O18 0.01876 -0.00029 -0.00138
O19 -0.00007 -0.00598 0.00111
O20 0.00000 0.00034 0.00415
O21 0.01561 0.00156 0.00013
O22 0.00053 -0.00065 0.00074
O23 0.00009 -0.00098 0.00619
O24 -0.00011 -0.00058 -0.00022
Na1 0.00002 -0.00001 -0.00066
Na2 0.00006 -0.00356 -0.00105
Na3 -0.00021 0.00014 -0.00009
Na4 0.00007 -0.00055 0.00104
Na5 -0.00011 -0.00061 -0.00011
Na6 0.00228 -0.00075 0.00095
Na7 0.00010 0.00133 -0.00077
Na8 -0.04775 0.00002 0.00232
Na9 -0.00012 -0.00054 -0.00037
Na10 0.00290 -0.00104 -0.00052
Na11 -0.00011 0.00105 -0.00140
Na12 0.00008 -0.00177 -0.00078
Fe1 -0.00009 0.00004 -0.00221
Fe2 0.00017 0.00026 0.00372
Fe3 -0.00008 0.00104 -0.00021
Fe4 -0.00012 0.00130 -0.00254
Fe5 -0.00115 -0.00172 0.00388
Fe6 -0.00010 -0.00043 0.00054
Fe7 0.00388 -0.00245 -0.00007
Fe8 -0.00071 0.00161 -0.00386
Fe9 0.00009 -0.00055 -0.00431
Fe10 0.00443 -0.00021 0.00196
Fe11 -0.00005 0.00029 -0.00375
Fe12 -0.00125 -0.00195 -0.00218
Cu1 0.00014 -0.00474 0.00313
Cu2 0.00007 0.00252 0.00204
Cu3 -0.00029 -0.00403 -0.00121
Cu4 -0.00018 0.00261 -0.00248
Cu5 -0.00013 0.00080 0.00049
Cu6 0.00002 0.00074 -0.00331
Cu7 0.00022 0.00401 0.00166
Cu8 -0.00006 0.00450 -0.00393
Cu9 0.00003 -0.00047 -0.00003
Cu10 -0.00006 0.00407 -0.00136
Cu11 -0.00006 -0.00237 0.00200
Cu12 -0.00014 -0.00080 -0.00376

Na8 moved by -0.01500 0.00000 0.00000
O1 0.00007 -0.00008 0.00158
O2 -0.00080 0.00087 -0.00191
O3 -0.00019 -0.00250 -0.00334
O4 0.00010 -0.00080 0.00127
O5 0.00003 0.00103 -0.00205
O6 0.00009 -0.00044 0.00122
O7 0.00047 0.00167 0.00141
O8 -0.00012 -0.00370 -0.00184
O9 0.00005 0.00134 0.00300
O10 -0.00009 -0.00020 -0.00200
O11 0.00017 -0.00073 -0.00214
O12 -0.00011 0.00129 0.00215
O13 -0.00117 0.00123 -0.00054
O14 0.00069 -0.00068 0.00040
O15 0.00001 0.00089 0.00289
O16 0.00000 0.00890 0.00294
O17 -0.00007 0.00042 0.00345
O18 -0.01881 0.00043 -0.00075
O19 -0.00021 -0.00596 0.00110
O20 -0.00002 0.00034 0.00414
O21 -0.01549 0.00217 0.00072
O22 0.00030 -0.00065 0.00076
O23 0.00011 -0.00097 0.00620
O24 -0.00021 -0.00057 -0.00024
Na1 0.00002 -0.00001 -0.00066
Na2 0.00006 -0.00356 -0.00105
Na3 -0.00021 0.00014 -0.00009
Na4 0.00007 -0.00055 0.00104
Na5 -0.00011 -0.00062 -0.00012
Na6 -0.00232 -0.00074 0.00097
Na7 0.00010 0.00132 -0.00077
Na8 0.04770 -0.00127 0.00088
Na9 -0.00011 -0.00054 -0.00037
Na10 -0.00258 -0.00106 -0.00039
Na11 -0.00011 0.00105 -0.00140
Na12 0.00008 -0.00177 -0.00078
Fe1 -0.00009 0.00004 -0.00221
Fe2 -0.00001 0.00027 0.00372
Fe3 -0.00008 0.00104 -0.00023
Fe4 -0.00012 0.00130 -0.00254
Fe5 0.00132 -0.00176 0.00384
Fe6 -0.00010 -0.00042 0.00053
Fe7 -0.00385 -0.00224 -0.00003
Fe8 -0.00070 0.00161 -0.00387
Fe9 -0.00011 -0.00056 -0.00430
Fe10 -0.00453 -0.00020 0.00198
Fe11 -0.00005 0.00029 -0.00375
Fe12 0.00149 -0.00197 -0.00221
Cu1 0.00014 -0.00474 0.00313
Cu2 0.00007 0.00252 0.00204
Cu3 -0.00029 -0.00403 -0.00121
Cu4 -0.00018 0.00261 -0.00248
Cu5 -0.00013 0.00080 0.00049
Cu6 0.00002 0.00074 -0.00331
Cu7 0.00022 0.00401 0.00166
Cu8 -0.00006 0.00450 -0.00393
Cu9 0.00003 -0.00047 -0.00003
Cu10 -0.00008 0.00406 -0.00136
Cu11 -0.00006 -0.00237 0.00200
Cu12 -0.00015 -0.00081 -0.00376

Na8 moved by -0.00146 0.01493 -0.00001
O1 0.00007 0.00107 0.00052
O2 -0.00001 0.01403 -0.00842
O3 -0.00017 -0.00765 -0.00142
O4 0.00010 -0.00150 -0.00064
O5 0.00009 0.00407 -0.00578
O6 0.00009 0.00021 0.00189
O7 0.00047 0.00121 0.00139
O8 -0.00014 -0.00588 -0.00691
O9 0.00005 0.00168 0.00345
O10 -0.00008 0.00004 0.00116
O11 0.00018 -0.00259 -0.00063
O12 -0.00011 0.00044 0.00195
O13 -0.00001 0.01117 -0.00337
O14 0.00065 0.00043 0.00012
O15 -0.00005 0.00063 0.00177
O16 0.00001 0.00220 0.00554
O17 -0.00006 -0.00012 0.00701
O18 -0.00211 0.01436 0.00398
O19 -0.00014 -0.01317 -0.00112
O20 -0.00002 -0.00213 0.00524
O21 -0.00184 0.01403 0.00348
O22 0.00033 0.00290 -0.00271
O23 0.00012 -0.00453 0.00332
O24 -0.00017 -0.00599 -0.00217
Na1 0.00002 -0.00105 -0.00103
Na2 0.00005 -0.00271 -0.00062
Na3 -0.00021 0.00042 0.00014
Na4 0.00007 -0.00226 0.00050
Na5 -0.00011 0.00096 0.00084
Na6 -0.00024 -0.00694 -0.00333
Na7 0.00010 0.00401 -0.00015
Na8 0.00527 -0.10897 0.00278
Na9 -0.00012 0.00018 0.00013
Na10 -0.00012 -0.00763 -0.00560
Na11 -0.00011 -0.00067 -0.00214
Na12 0.00008 -0.00105 -0.00061
Fe1 -0.00009 -0.00016 -0.00126
Fe2 0.00006 0.00521 -0.00281
Fe3 -0.00008 -0.00013 0.00401
Fe4 -0.00014 0.00077 -0.00210
Fe5 0.00022 0.00547 0.02020
Fe6 -0.00011 0.00017 -0.00107
Fe7 -0.00047 0.02673 -0.00358
Fe8 -0.00054 0.00146 -0.00207
Fe9 0.00000 0.00583 -0.01138
Fe10 -0.00049 0.03018 -0.00117
Fe11 -0.00004 0.00138 -0.00533
Fe12 0.00026 0.00677 0.01276
Cu1 0.00015 -0.00312 0.00353
Cu2 0.00007 0.00216 0.00194
Cu3 -0.00029 -0.00348 -0.00119
Cu4 -0.00018 0.00206 -0.00254
Cu5 -0.00013 0.00159 0.00064
Cu6 0.00001 0.00329 -0.00269
Cu7 0.00022 0.00369 0.00161
Cu8 -0.00006 0.00589 -0.00368
Cu9 0.00003 -0.00087 -0.00007
Cu10 -0.00007 0.00691 -0.00117
Cu11 -0.00006 -0.00241 0.00194
Cu12 -0.00015 0.00130 -0.00321

Na8 moved by 0.00146 -0.01493 0.00001
O1 0.00007 -0.00123 0.00265
O2 0.00017 -0.01375 0.00579
O3 -0.00017 0.00262 -0.00528
O4 0.00010 -0.00009 0.00318
O5 0.00009 -0.00199 0.00168
O6 0.00009 -0.00109 0.00055
O7 0.00047 0.00212 0.00142
O8 -0.00014 -0.00151 0.00321
O9 0.00005 0.00099 0.00254
O10 -0.00007 -0.00044 -0.00515
O11 0.00018 0.00110 -0.00364
O12 -0.00011 0.00215 0.00235
O13 0.00011 -0.00723 0.00126
O14 0.00073 -0.00179 0.00067
O15 0.00007 0.00115 0.00399
O16 0.00005 0.01562 0.00038
O17 -0.00005 0.00096 -0.00012
O18 0.00228 -0.01374 -0.00575
O19 -0.00014 0.00127 0.00336
O20 -0.00001 0.00283 0.00304
O21 0.00178 -0.01072 -0.00301
O22 0.00050 -0.00423 0.00420
O23 0.00007 0.00256 0.00908
O24 -0.00015 0.00482 0.00168
Na1 0.00002 0.00103 -0.00030
Na2 0.00006 -0.00442 -0.00148
Na3 -0.00021 -0.00013 -0.00033
Na4 0.00007 0.00117 0.00158
Na5 -0.00011 -0.00219 -0.00107
Na6 0.00020 0.00549 0.00507
Na7 0.00010 -0.00136 -0.00138
Na8 -0.00535 0.10781 0.00010
Na9 -0.00011 -0.00126 -0.00087
Na10 0.00043 0.00547 0.00489
Na11 -0.00011 0.00276 -0.00065
Na12 0.00008 -0.00250 -0.00094
Fe1 -0.00009 0.00023 -0.00316
Fe2 0.00009 -0.00464 0.01022
Fe3 -0.00008 0.00220 -0.00445
Fe4 -0.00010 0.00183 -0.00298
Fe5 -0.00004 -0.00890 -0.01227
Fe6 -0.00010 -0.00101 0.00213
Fe7 0.00047 -0.03109 0.00337
Fe8 -0.00087 0.00178 -0.00566
Fe9 -0.00002 -0.00697 0.00277
Fe10 0.00043 -0.03091 0.00525
Fe11 -0.00005 -0.00081 -0.00217
Fe12 -0.00003 -0.01075 -0.01738
Cu1 0.00014 -0.00636 0.00274
Cu2 0.00008 0.00288 0.00214
Cu3 -0.00029 -0.00458 -0.00124
Cu4 -0.00018 0.00316 -0.00241
Cu5 -0.00013 0.00000 0.00035
Cu6 0.00002 -0.00182 -0.00392
Cu7 0.00022 0.00433 0.00172
Cu8 -0.00005 0.00310 -0.00419
Cu9 0.00003 -0.00006 0.00001
Cu10 -0.00007 0.00121 -0.00156
Cu11 -0.00007 -0.00234 0.00206
Cu12 -0.00015 -0.00291 -0.00431

Na8 moved by -0.00005 -0.00380 0.01451
O1 0.00007 0.00020 -0.00044
O2 0.00009 -0.00794 0.01619
O3 -0.00017 0.00110 -0.00242
O4 0.00010 -0.00154 -0.00069
O5 0.00009 -0.00112 -0.00574
O6 0.00009 0.00030 -0.00024
O7 0.00046 0.00215 0.00012
O8 -0.00014 -0.00589 -0.00299
O9 0.00005 0.00203 0.00137
O10 -0.00008 0.00228 -0.00450
O11 0.00018 0.00129 -0.00331
O12 -0.00011 0.00157 0.00074
O13 -0.00002 -0.00150 0.01236
O14 0.00066 -0.00053 -0.00134
O15 -0.00003 0.00040 0.00128
O16 0.00003 0.01216 0.00419
O17 -0.00004 0.00281 0.00113
O18 -0.00026 -0.00086 0.01611
O19 -0.00015 -0.00721 0.00572
O20 -0.00001 0.00193 0.00323
O21 -0.00023 -0.00130 0.01582
O22 0.00020 -0.00426 -0.00332
O23 0.00007 -0.00413 0.00595
O24 -0.00016 -0.00258 0.00532
Na1 0.00002 -0.00027 0.00006
Na2 0.00006 -0.00320 -0.00072
Na3 -0.00021 0.00032 0.00018
Na4 0.00007 -0.00096 0.00228
Na5 -0.00011 0.00023 0.00017
Na6 -0.00004 -0.00367 0.01529
Na7 0.00010 0.00191 -0.00116
Na8 0.00068 0.02834 -0.07758
Na9 -0.00012 0.00014 -0.00017
Na10 0.00009 -0.00431 0.01486
Na11 -0.00011 0.00055 0.00010
Na12 0.00008 -0.00191 -0.00060
Fe1 -0.00009 -0.00042 0.00043
Fe2 0.00008 -0.00595 0.00783
Fe3 -0.00008 0.00218 0.00337
Fe4 -0.00015 0.00074 -0.00020
Fe5 0.00010 0.01047 0.00953
Fe6 -0.00010 -0.00221 0.00283
Fe7 0.00004 -0.01067 -0.01728
Fe8 -0.00039 0.00291 -0.00127
Fe9 -0.00003 -0.00639 -0.00089
Fe10 -0.00006 -0.01071 -0.01453
Fe11 -0.00005 -0.00125 -0.00128
Fe12 0.00007 0.01044 0.00216
Cu1 0.00014 -0.00580 0.00295
Cu2 0.00007 0.00226 0.00203
Cu3 -0.00029 -0.00414 -0.00107
Cu4 -0.00018 0.00261 -0.00242
Cu5 -0.00013 0.00014 0.00033
Cu6 0.00002 -0.00016 -0.00360
Cu7 0.00022 0.00405 0.00156
Cu8 -0.00005 0.00409 -0.00420
Cu9 0.00003 -0.00033 0.00008
Cu10 -0.00007 0.00393 -0.00150
Cu11 -0.00006 -0.00244 0.00203
Cu12 -0.00015 0.00002 -0.00431

Na8 moved by 0.00005 0.00380 -0.01451
O1 0.00007 -0.00036 0.00359
O2 0.00010 0.00804 -0.01884
O3 -0.00017 -0.00613 -0.00425
O4 0.00010 -0.00006 0.00322
O5 0.00009 0.00313 0.00159
O6 0.00008 -0.00117 0.00268
O7 0.00047 0.00120 0.00270
O8 -0.00014 -0.00153 -0.00069
O9 0.00005 0.00064 0.00462
O10 -0.00007 -0.00264 0.00051
O11 0.00018 -0.00276 -0.00095
O12 -0.00011 0.00101 0.00355
O13 0.00011 0.00536 -0.01436
O14 0.00073 -0.00083 0.00214
O15 0.00004 0.00140 0.00450
O16 0.00003 0.00567 0.00170
O17 -0.00007 -0.00200 0.00576
O18 0.00023 0.00182 -0.01741
O19 -0.00014 -0.00474 -0.00351
O20 -0.00001 -0.00125 0.00504
O21 0.00034 0.00439 -0.01565
O22 0.00063 0.00304 0.00488
O23 0.00013 0.00220 0.00643
O24 -0.00016 0.00144 -0.00577
Na1 0.00002 0.00025 -0.00138
Na2 0.00006 -0.00392 -0.00137
Na3 -0.00021 -0.00004 -0.00037
Na4 0.00007 -0.00014 -0.00019
Na5 -0.00011 -0.00146 -0.00040
Na6 0.00000 0.00211 -0.01320
Na7 0.00010 0.00075 -0.00038
Na8 -0.00072 -0.02945 0.08021
Na9 -0.00011 -0.00123 -0.00058
Na10 0.00023 0.00227 -0.01592
Na11 -0.00011 0.00155 -0.00291
Na12 0.00008 -0.00163 -0.00095
Fe1 -0.00009 0.00049 -0.00484
Fe2 0.00007 0.00647 -0.00044
Fe3 -0.00008 -0.00007 -0.00379
Fe4 -0.00010 0.00186 -0.00490
Fe5 0.00007 -0.01377 -0.00179
Fe6 -0.00011 0.00136 -0.00177
Fe7 -0.00001 0.00570 0.01724
Fe8 -0.00102 0.00030 -0.00649
Fe9 0.00001 0.00529 -0.00768
Fe10 -0.00004 0.01059 0.01838
Fe11 -0.00004 0.00184 -0.00622
Fe12 0.00016 -0.01455 -0.00654
Cu1 0.00015 -0.00368 0.00332
Cu2 0.00008 0.00277 0.00205
Cu3 -0.00030 -0.00393 -0.00136
Cu4 -0.00018 0.00261 -0.00253
Cu5 -0.00013 0.00146 0.00065
Cu6 0.00002 0.00163 -0.00301
Cu7 0.00022 0.00397 0.00177
Cu8 -0.00006 0.00491 -0.00366
Cu9 0.00003 -0.00060 -0.00013
Cu10 -0.00007 0.00420 -0.00123
Cu11 -0.00006 -0.00231 0.00197
Cu12 -0.00014 -0.00164 -0.00320

Na9 moved by 0.01500 0.00000 0.00000
O1 0.00007 -0.00008 0.00158
O2 0.00009 0.00075 -0.00183
O3 -0.00016 -0.00252 -0.00334
O4 0.00010 -0.00079 0.00127
O5 0.00009 0.00103 -0.00205
O6 0.00008 -0.00044 0.00121
O7 0.00047 0.00167 0.00138
O8 -0.00014 -0.00371 -0.00185
O9 0.00005 0.00135 0.00300
O10 -0.00007 -0.00020 -0.00200
O11 0.00018 -0.00074 -0.00214
O12 -0.00011 0.00130 0.00215
O13 0.00004 0.00141 -0.00063
O14 0.00051 -0.00066 0.00042
O15 0.00063 0.00195 0.00182
O16 0.00003 0.00892 0.00294
O17 -0.00006 0.00044 0.00345
O18 0.00000 0.00059 -0.00055
O19 -0.00020 -0.00600 0.00111
O20 -0.00001 0.00035 0.00415
O21 0.00006 0.00141 -0.00001
O22 0.00063 -0.00051 0.00105
O23 0.02407 -0.00032 0.00736
O24 -0.00016 -0.00057 -0.00022
Na1 0.00002 -0.00002 -0.00066
Na2 0.00002 -0.00356 -0.00104
Na3 0.00145 0.00004 0.00042
Na4 0.00007 -0.00055 0.00104
Na5 -0.00011 -0.00062 -0.00012
Na6 -0.00002 -0.00075 0.00091
Na7 0.00010 0.00132 -0.00077
Na8 -0.00001 -0.00072 0.00150
Na9 -0.03581 -0.00242 -0.00107
Na10 0.00016 -0.00106 -0.00040
Na11 -0.00012 0.00102 -0.00140
Na12 0.00019 -0.00176 -0.00078
Fe1 -0.00009 0.00003 -0.00220
Fe2 0.00008 0.00028 0.00371
Fe3 -0.00008 0.00103 -0.00022
Fe4 -0.00004 0.00131 -0.00238
Fe5 0.00009 -0.00172 0.00388
Fe6 -0.00010 -0.00042 0.00054
Fe7 0.00002 -0.00245 -0.00008
Fe8 0.00342 0.00171 -0.00431
Fe9 -0.00001 -0.00058 -0.00430
Fe10 -0.00004 -0.00008 0.00197
Fe11 -0.00005 0.00028 -0.00375
Fe12 -0.00163 -0.00195 -0.00234
Cu1 0.00016 -0.00474 0.00314
Cu2 0.00008 0.00252 0.00203
Cu3 -0.00029 -0.00403 -0.00121
Cu4 -0.00019 0.00261 -0.00247
Cu5 -0.00012 0.00080 0.00050
Cu6 0.00000 0.00073 -0.00330
Cu7 0.00021 0.00401 0.00166
Cu8 -0.00009 0.00450 -0.00394
Cu9 -0.00002 -0.00047 -0.00003
Cu10 0.00015 0.00407 -0.00136
Cu11 -0.00016 -0.00237 0.00200
Cu12 0.00671 -0.00084 -0.00361

Na9 moved by -0.01500 0.00000 0.00000
O1 0.00007 -0.00009 0.00158
O2 0.00009 0.00076 -0.00183
O3 -0.00017 -0.00250 -0.00333
O4 0.00010 -0.00080 0.00127
O5 0.00009 0.00103 -0.00206
O6 0.00009 -0.00043 0.00123
O7 0.00046 0.00167 0.00144
O8 -0.00014 -0.00371 -0.00185
O9 0.00005 0.00133 0.00300
O10 -0.00007 -0.00020 -0.00199
O11 0.00018 -0.00073 -0.00212
O12 -0.00011 0.00129 0.00215
O13 0.00004 0.00139 -0.00065
O14 0.00088 -0.00071 0.00037
O15 -0.00062 -0.00032 0.00408
O16 0.00002 0.00890 0.00294
O17 -0.00006 0.00041 0.00344
O18 -0.00004 0.00064 -0.00060
O19 -0.00008 -0.00596 0.00111
O20 -0.00002 0.00033 0.00414
O21 0.00006 0.00141 -0.00002
O22 0.00020 -0.00081 0.00042
O23 -0.02387 -0.00065 0.00651
O24 -0.00016 -0.00058 -0.00023
Na1 0.00002 0.00000 -0.00067
Na2 0.00009 -0.00356 -0.00105
Na3 -0.00186 0.00026 -0.00067
Na4 0.00007 -0.00055 0.00104
Na5 -0.00011 -0.00061 -0.00011
Na6 -0.00002 -0.00075 0.00091
Na7 0.00010 0.00133 -0.00077
Na8 -0.00001 -0.00072 0.00152
Na9 0.03558 0.00042 -0.00144
Na10 0.00016 -0.00105 -0.00040
Na11 -0.00010 0.00108 -0.00139
Na12 -0.00004 -0.00179 -0.00078
Fe1 -0.00009 0.00004 -0.00221
Fe2 0.00008 0.00027 0.00370
Fe3 -0.00008 0.00104 -0.00022
Fe4 -0.00020 0.00130 -0.00273
Fe5 0.00009 -0.00171 0.00389
Fe6 -0.00010 -0.00042 0.00051
Fe7 0.00002 -0.00244 -0.00007
Fe8 -0.00483 0.00173 -0.00338
Fe9 -0.00001 -0.00055 -0.00429
Fe10 -0.00006 -0.00010 0.00199
Fe11 -0.00005 0.00030 -0.00375
Fe12 0.00186 -0.00211 -0.00219
Cu1 0.00013 -0.00475 0.00313
Cu2 0.00007 0.00251 0.00205
Cu3 -0.00029 -0.00404 -0.00122
Cu4 -0.00018 0.00261 -0.00248
Cu5 -0.00014 0.00079 0.00049
Cu6 0.00003 0.00074 -0.00331
Cu7 0.00023 0.00401 0.00166
Cu8 -0.00002 0.00450 -0.00393
Cu9 0.00008 -0.00047 -0.00003
Cu10 -0.00029 0.00406 -0.00136
Cu11 0.00003 -0.00237 0.00199
Cu12 -0.00700 -0.00083 -0.00362

Na9 moved by -0.00146 0.01493 -0.00001
O1 0.00007 -0.00071 0.00190
O2 0.00009 0.00139 -0.00283
O3 -0.00017 -0.00045 -0.00345
O4 0.00010 -0.00156 0.00157
O5 0.00009 0.00061 -0.00200
O6 0.00008 -0.00158 0.00409
O7 0.00052 0.00266 0.00715
O8 -0.00014 -0.00439 -0.00191
O9 0.00005 0.00013 0.00255
O10 -0.00007 -0.00014 -0.00095
O11 0.00017 0.00082 -0.00036
O12 -0.00011 0.00181 0.00219
O13 0.00003 -0.00039 -0.00132
O14 0.00094 -0.00439 0.00311
O15 0.00170 0.01332 -0.00176
O16 0.00003 0.00707 0.00231
O17 -0.00006 -0.00171 0.00265
O18 -0.00002 0.00095 -0.00512
O19 -0.00015 -0.00117 -0.00186
O20 -0.00001 -0.00100 0.00306
O21 0.00006 0.00071 -0.00035
O22 0.00019 -0.00411 -0.00410
O23 -0.00230 0.01544 0.01180
O24 -0.00016 -0.00133 -0.00036
Na1 0.00002 0.00121 -0.00101
Na2 0.00006 -0.00318 -0.00186
Na3 -0.00050 -0.00345 -0.00538
Na4 0.00007 -0.00013 0.00078
Na5 -0.00011 -0.00006 0.00003
Na6 -0.00002 -0.00053 0.00106
Na7 0.00010 0.00189 -0.00077
Na8 -0.00001 0.00000 0.00241
Na9 0.00200 -0.05075 0.00215
Na10 0.00018 0.00089 0.00081
Na11 -0.00013 0.00343 -0.00119
Na12 0.00007 -0.00051 0.00024
Fe1 -0.00009 0.00050 -0.00276
Fe2 0.00008 -0.00090 0.00313
Fe3 -0.00008 0.00167 -0.00055
Fe4 -0.00007 0.00709 -0.01177
Fe5 0.00009 -0.00106 0.00404
Fe6 -0.00011 -0.00056 -0.00318
Fe7 0.00002 -0.00107 0.00017
Fe8 -0.00142 0.02391 -0.00393
Fe9 0.00000 0.00138 -0.00326
Fe10 -0.00005 -0.00272 0.00504
Fe11 -0.00004 0.00137 -0.00267
Fe12 0.00028 0.00188 0.01529
Cu1 0.00014 -0.00574 0.00281
Cu2 0.00008 0.00218 0.00264
Cu3 -0.00031 -0.00568 -0.00268
Cu4 -0.00018 0.00278 -0.00250
Cu5 -0.00013 -0.00022 -0.00002
Cu6 0.00002 0.00136 -0.00294
Cu7 0.00022 0.00408 0.00158
Cu8 -0.00005 0.00530 -0.00347
Cu9 0.00003 -0.00013 -0.00050
Cu10 -0.00009 0.00225 -0.00205
Cu11 -0.00005 -0.00205 0.00251
Cu12 -0.00082 -0.00660 -0.00844

Na9 moved by 0.00146 -0.01493 0.00001
O1 0.00007 0.00055 0.00125
O2 0.00009 0.00012 -0.00084
O3 -0.00016 -0.00456 -0.00322
O4 0.00010 -0.00003 0.00097
O5 0.00009 0.00145 -0.00211
O6 0.00009 0.00071 -0.00165
O7 0.00042 0.00068 -0.00434
O8 -0.00014 -0.00303 -0.00180
O9 0.00005 0.00254 0.00345
O10 -0.00007 -0.00026 -0.00304
O11 0.00019 -0.00230 -0.00391
O12 -0.00011 0.00079 0.00211
O13 0.00004 0.00317 0.00003
O14 0.00044 0.00301 -0.00228
O15 -0.00157 -0.01047 0.00664
O16 0.00003 0.01073 0.00357
O17 -0.00005 0.00254 0.00424
O18 -0.00002 0.00028 0.00393
O19 -0.00014 -0.01074 0.00407
O20 -0.00001 0.00166 0.00522
O21 0.00006 0.00211 0.00032
O22 0.00063 0.00275 0.00553
O23 0.00231 -0.01722 0.00102
O24 -0.00016 0.00018 -0.00009
Na1 0.00002 -0.00123 -0.00032
Na2 0.00005 -0.00396 -0.00024
Na3 0.00008 0.00371 0.00524
Na4 0.00007 -0.00097 0.00130
Na5 -0.00011 -0.00118 -0.00027
Na6 -0.00002 -0.00096 0.00076
Na7 0.00010 0.00076 -0.00076
Na8 -0.00001 -0.00144 0.00062
Na9 -0.00214 0.04808 -0.00252
Na10 0.00014 -0.00298 -0.00159
Na11 -0.00009 -0.00131 -0.00162
Na12 0.00008 -0.00311 -0.00179
Fe1 -0.00009 -0.00043 -0.00165
Fe2 0.00008 0.00145 0.00428
Fe3 -0.00008 0.00040 0.00012
Fe4 -0.00016 -0.00450 0.00665
Fe5 0.00009 -0.00237 0.00373
Fe6 -0.00010 -0.00028 0.00425
Fe7 0.00001 -0.00380 -0.00032
Fe8 -0.00005 -0.02017 -0.00391
Fe9 -0.00002 -0.00249 -0.00533
Fe10 -0.00005 0.00251 -0.00106
Fe11 -0.00005 -0.00078 -0.00482
Fe12 -0.00004 -0.00593 -0.01955
Cu1 0.00015 -0.00374 0.00345
Cu2 0.00007 0.00285 0.00144
Cu3 -0.00028 -0.00239 0.00026
Cu4 -0.00018 0.00244 -0.00246
Cu5 -0.00013 0.00181 0.00099
Cu6 0.00002 0.00012 -0.00367
Cu7 0.00022 0.00394 0.00174
Cu8 -0.00006 0.00371 -0.00439
Cu9 0.00002 -0.00080 0.00045
Cu10 -0.00005 0.00587 -0.00067
Cu11 -0.00007 -0.00277 0.00154
Cu12 0.00055 0.00511 0.00090

Na9 moved by -0.00005 -0.00380 0.01451
O1 0.00007 0.00036 0.00150
O2 0.00009 0.00072 -0.00282
O3 -0.00017 -0.00238 -0.00415
O4 0.00010 -0.00055 0.00139
O5 0.00009 0.00117 -0.00220
O6 0.00009 0.00060 -0.00054
O7 0.00040 0.00144 -0.00253
O8 -0.00014 -0.00354 -0.00194
O9 0.00005 0.00209 0.00304
O10 -0.00007 0.00008 -0.00306
O11 0.00018 -0.00124 -0.00347
O12 -0.00011 0.00213 0.00213
O13 0.00004 0.00122 -0.00042
O14 0.00075 0.00199 0.00024
O15 -0.00133 -0.00653 0.01532
O16 0.00003 0.00883 0.00333
O17 -0.00006 0.00074 0.00388
O18 -0.00004 -0.00047 -0.00145
O19 -0.00014 -0.00588 -0.00045
O20 -0.00001 0.00049 0.00408
O21 0.00006 0.00125 -0.00006
O22 0.00058 -0.00184 0.00602
O23 0.00055 0.00675 0.02538
O24 -0.00016 -0.00055 -0.00014
Na1 0.00002 -0.00080 -0.00053
Na2 0.00005 -0.00453 -0.00190
Na3 0.00027 -0.00152 0.01304
Na4 0.00007 -0.00088 0.00126
Na5 -0.00011 -0.00056 -0.00009
Na6 -0.00002 -0.00076 0.00112
Na7 0.00010 0.00128 -0.00080
Na8 -0.00001 -0.00042 0.00162
Na9 0.00051 0.01349 -0.06718
Na10 0.00016 -0.00084 -0.00073
Na11 -0.00010 0.00034 -0.00221
Na12 0.00008 -0.00283 -0.00030
Fe1 -0.00009 -0.00066 -0.00221
Fe2 0.00008 0.00009 0.00510
Fe3 -0.00008 0.00077 -0.00005
Fe4 0.00004 -0.00415 0.00355
Fe5 0.00009 -0.00173 0.00397
Fe6 -0.00010 -0.00091 0.00303
Fe7 0.00002 -0.00234 -0.00031
Fe8 -0.00121 -0.00642 -0.01415
Fe9 -0.00001 -0.00059 -0.00471
Fe10 -0.00005 0.00002 0.00371
Fe11 -0.00005 -0.00024 -0.00384
Fe12 0.00009 0.00970 0.00365
Cu1 0.00014 -0.00487 0.00311
Cu2 0.00007 0.00217 0.00226
Cu3 -0.00028 -0.00331 -0.00025
Cu4 -0.00018 0.00274 -0.00303
Cu5 -0.00013 0.00130 0.00062
Cu6 0.00002 0.00097 -0.00385
Cu7 0.00022 0.00444 0.00186
Cu8 -0.00006 0.00401 -0.00370
Cu9 0.00003 -0.00072 0.00031
Cu10 -0.00007 0.00351 -0.00027
Cu11 -0.00007 -0.00291 0.00200
Cu12 -0.00015 -0.00986 0.01664

Na9 moved by 0.00005 0.00380 -0.01451
O1 0.00007 -0.00051 0.00167
O2 0.00009 0.00078 -0.00083
O3 -0.00017 -0.00264 -0.00251
O4 0.00010 -0.00101 0.00117
O5 0.00009 0.00090 -0.00189
O6 0.00009 -0.00147 0.00296
O7 0.00053 0.00188 0.00533
O8 -0.00014 -0.00388 -0.00175
O9 0.00005 0.00061 0.00294
O10 -0.00007 -0.00048 -0.00093
O11 0.00018 -0.00025 -0.00080
O12 -0.00011 0.00052 0.00216
O13 0.00004 0.00158 -0.00086
O14 0.00063 -0.00334 0.00055
O15 0.00144 0.00957 -0.01053
O16 0.00003 0.00898 0.00255
O17 -0.00006 0.00011 0.00300
O18 0.00000 0.00169 0.00030
O19 -0.00014 -0.00605 0.00267
O20 -0.00001 0.00018 0.00418
O21 0.00006 0.00158 0.00004
O22 0.00026 0.00054 -0.00453
O23 -0.00035 -0.00814 -0.01245
O24 -0.00016 -0.00060 -0.00030
Na1 0.00002 0.00077 -0.00079
Na2 0.00006 -0.00261 -0.00023
Na3 -0.00071 0.00193 -0.01347
Na4 0.00007 -0.00023 0.00082
Na5 -0.00011 -0.00067 -0.00015
Na6 -0.00002 -0.00074 0.00070
Na7 0.00010 0.00138 -0.00075
Na8 -0.00001 -0.00102 0.00140
Na9 -0.00084 -0.01626 0.06632
Na10 0.00016 -0.00127 -0.00007
Na11 -0.00012 0.00175 -0.00059
Na12 0.00008 -0.00075 -0.00122
Fe1 -0.00009 0.00070 -0.00221
Fe2 0.00008 0.00046 0.00230
Fe3 -0.00008 0.00130 -0.00041
Fe4 -0.00028 0.00676 -0.00861
Fe5 0.00009 -0.00170 0.00378
Fe6 -0.00010 0.00007 -0.00196
Fe7 0.00002 -0.00254 0.00015
Fe8 -0.00019 0.00959 0.00651
Fe9 -0.00001 -0.00053 -0.00388
Fe10 -0.00005 -0.00020 0.00024
Fe11 -0.00005 0.00080 -0.00362
Fe12 0.00014 -0.01357 -0.00812
Cu1 0.00014 -0.00462 0.00314
Cu2 0.00008 0.00285 0.00182
Cu3 -0.00031 -0.00476 -0.00216
Cu4 -0.00018 0.00247 -0.00194
Cu5 -0.00013 0.00031 0.00035
Cu6 0.00001 0.00051 -0.00276
Cu7 0.00022 0.00360 0.00145
Cu8 -0.00005 0.00500 -0.00416
Cu9 0.00003 -0.00021 -0.00035
Cu10 -0.00007 0.00461 -0.00244
Cu11 -0.00006 -0.00191 0.00207
Cu12 -0.00014 0.00802 -0.02350

Na10 moved by 0.01500 0.00000 0.00000
O1 0.00007 -0.00008 0.00158
O2 0.00010 0.00076 -0.00184
O3 -0.00016 -0.00250 -0.00334
O4 0.00010 -0.00080 0.00126
O5 0.00009 0.00104 -0.00207
O6 0.00009 -0.00043 0.00120
O7 0.00047 0.00167 0.00138
O8 -0.00014 -0.00371 -0.00187
O9 0.00007 0.00135 0.00301
O10 -0.00007 -0.00019 -0.00201
O11 0.00018 -0.00074 -0.00215
O12 -0.00011 0.00129 0.00215
O13 0.01468 0.00059 -0.00137
O14 0.00081 -0.00065 0.00039
O15 -0.00005 0.00086 0.00280
O16 0.00008 0.00887 0.00295
O17 0.00175 0.00044 0.00341
O18 0.00129 0.00069 -0.00063
O19 -0.00011 -0.00596 0.00111
O20 0.00003 0.00032 0.00415
O21 0.00013 0.00142 -0.00003
O22 0.02302 -0.00328 -0.00147
O23 0.00023 -0.00101 0.00623
O24 -0.00018 -0.00060 -0.00026
Na1 0.00002 -0.00002 -0.00066
Na2 0.00006 -0.00356 -0.00105
Na3 -0.00021 0.00015 -0.00009
Na4 0.00007 -0.00056 0.00104
Na5 -0.00011 -0.00061 -0.00011
Na6 -0.00002 -0.00075 0.00091
Na7 0.00010 0.00134 -0.00076
Na8 0.00273 -0.00073 0.00150
Na9 -0.00011 -0.00052 -0.00037
Na10 -0.05080 0.00273 0.00266
Na11 0.00292 0.00094 -0.00111
Na12 0.00008 -0.00177 -0.00078
Fe1 -0.00009 0.00003 -0.00221
Fe2 0.00007 0.00027 0.00372
Fe3 -0.00008 0.00103 -0.00021
Fe4 -0.00013 0.00128 -0.00247
Fe5 0.00008 -0.00172 0.00391
Fe6 -0.00010 -0.00043 0.00055
Fe7 -0.00117 -0.00239 0.00000
Fe8 -0.00187 0.00140 -0.00392
Fe9 0.00267 -0.00071 -0.00433
Fe10 0.00007 -0.00011 0.00199
Fe11 0.00007 0.00030 -0.00378
Fe12 0.00383 -0.00188 -0.00242
Cu1 0.00014 -0.00474 0.00313
Cu2 0.00007 0.00251 0.00204
Cu3 -0.00029 -0.00403 -0.00121
Cu4 -0.00018 0.00261 -0.00248
Cu5 -0.00013 0.00080 0.00049
Cu6 0.00002 0.00075 -0.00330
Cu7 0.00022 0.00401 0.00166
Cu8 -0.00006 0.00451 -0.00393
Cu9 0.00003 -0.00047 -0.00003
Cu10 -0.00007 0.00406 -0.00136
Cu11 -0.00006 -0.00237 0.00200
Cu12 -0.00014 -0.00079 -0.00376

Na10 moved by -0.01500 0.00000 0.00000
O1 0.00007 -0.00009 0.00158
O2 0.00008 0.00075 -0.00184
O3 -0.00017 -0.00251 -0.00334
O4 0.00010 -0.00079 0.00127
O5 0.00009 0.00102 -0.00205
O6 0.00008 -0.00045 0.00123
O7 0.00047 0.00167 0.00143
O8 -0.00014 -0.00371 -0.00184
O9 0.00003 0.00132 0.00299
O10 -0.00007 -0.00020 -0.00199
O11 0.00018 -0.00073 -0.00213
O12 -0.00012 0.00130 0.00214
O13 -0.01460 0.00308 0.00086
O14 0.00057 -0.00070 0.00040
O15 0.00007 0.00091 0.00295
O16 -0.00002 0.00896 0.00293
O17 -0.00186 0.00032 0.00351
O18 -0.00133 0.00069 -0.00067
O19 -0.00018 -0.00596 0.00109
O20 -0.00005 0.00035 0.00414
O21 -0.00001 0.00140 0.00001
O22 -0.02228 0.00076 0.00202
O23 -0.00004 -0.00094 0.00619
O24 -0.00014 -0.00055 -0.00018
Na1 0.00002 0.00000 -0.00067
Na2 0.00006 -0.00356 -0.00105
Na3 -0.00021 0.00013 -0.00010
Na4 0.00007 -0.00054 0.00104
Na5 -0.00011 -0.00062 -0.00012
Na6 -0.00002 -0.00074 0.00091
Na7 0.00010 0.00132 -0.00077
Na8 -0.00275 -0.00071 0.00163
Na9 -0.00012 -0.00056 -0.00037
Na10 0.05095 -0.00435 -0.00298
Na11 -0.00313 0.00117 -0.00181
Na12 0.00008 -0.00178 -0.00078
Fe1 -0.00009 0.00004 -0.00221
Fe2 0.00008 0.00027 0.00371
Fe3 -0.00008 0.00104 -0.00023
Fe4 -0.00012 0.00132 -0.00260
Fe5 0.00009 -0.00170 0.00386
Fe6 -0.00010 -0.00042 0.00052
Fe7 0.00120 -0.00254 -0.00020
Fe8 0.00046 0.00186 -0.00377
Fe9 -0.00269 -0.00028 -0.00423
Fe10 -0.00017 -0.00010 0.00200
Fe11 -0.00017 0.00029 -0.00373
Fe12 -0.00360 -0.00226 -0.00211
Cu1 0.00014 -0.00474 0.00313
Cu2 0.00007 0.00252 0.00204
Cu3 -0.00029 -0.00404 -0.00122
Cu4 -0.00018 0.00261 -0.00248
Cu5 -0.00013 0.00079 0.00049
Cu6 0.00001 0.00072 -0.00331
Cu7 0.00022 0.00401 0.00166
Cu8 -0.00006 0.00449 -0.00394
Cu9 0.00003 -0.00047 -0.00003
Cu10 -0.00007 0.00406 -0.00136
Cu11 -0.00006 -0.00237 0.00200
Cu12 -0.00016 -0.00082 -0.00375

Na10 moved by -0.00146 0.01493 -0.00001
O1 0.00007 0.00039 0.00241
O2 0.00009 0.00080 0.00192
O3 -0.00017 -0.00470 -0.00148
O4 0.00010 -0.00160 0.00142
O5 0.00009 0.00212 -0.00261
O6 0.00009 0.00073 0.00074
O7 0.00046 0.00140 -0.00009
O8 -0.00014 -0.00414 -0.00322
O9 0.00005 0.00089 0.00598
O10 -0.00007 0.00035 -0.00112
O11 0.00018 -0.00150 -0.00191
O12 -0.00012 -0.00059 0.00353
O13 -0.00265 0.01334 0.00282
O14 0.00059 0.00247 -0.00194
O15 -0.00016 -0.00084 -0.00121
O16 0.00001 0.00196 0.00047
O17 -0.00024 -0.00067 0.00613
O18 -0.00016 0.00950 -0.00294
O19 -0.00015 -0.01192 0.00329
O20 -0.00002 -0.00482 0.00473
O21 0.00006 0.00445 -0.00277
O22 -0.00368 0.01702 0.00834
O23 0.00003 -0.00863 0.00492
O24 -0.00016 -0.00234 -0.00441
Na1 0.00002 -0.00156 -0.00152
Na2 0.00006 -0.00286 -0.00104
Na3 -0.00021 0.00091 0.00058
Na4 0.00007 -0.00158 0.00063
Na5 -0.00011 0.00011 0.00021
Na6 -0.00002 -0.00238 0.00022
Na7 0.00010 0.00264 -0.00019
Na8 -0.00026 -0.00724 -0.00363
Na9 -0.00012 0.00139 0.00035
Na10 0.00855 -0.09078 -0.01064
Na11 -0.00048 -0.00551 -0.00729
Na12 0.00008 -0.00072 -0.00064
Fe1 -0.00009 0.00081 -0.00414
Fe2 0.00008 0.00116 0.00144
Fe3 -0.00008 0.00082 0.00009
Fe4 -0.00017 -0.00019 0.00096
Fe5 0.00009 -0.00297 0.00703
Fe6 -0.00010 -0.00064 0.00081
Fe7 0.00018 0.00535 0.01424
Fe8 -0.00042 0.00825 0.00812
Fe9 -0.00051 0.02488 -0.00384
Fe10 -0.00007 0.00556 -0.00568
Fe11 -0.00004 0.00562 -0.00931
Fe12 -0.00017 0.02765 -0.00507
Cu1 0.00015 -0.00391 0.00337
Cu2 0.00007 0.00233 0.00195
Cu3 -0.00029 -0.00342 -0.00087
Cu4 -0.00018 0.00233 -0.00253
Cu5 -0.00013 0.00124 0.00054
Cu6 0.00001 0.00354 -0.00237
Cu7 0.00022 0.00368 0.00162
Cu8 -0.00007 0.00654 -0.00310
Cu9 0.00003 -0.00076 -0.00016
Cu10 -0.00007 0.00614 -0.00123
Cu11 -0.00006 -0.00254 0.00191
Cu12 -0.00015 0.00236 -0.00394

Na10 moved by 0.00146 -0.01493 0.00001
O1 0.00007 -0.00055 0.00075
O2 0.00009 0.00070 -0.00559
O3 -0.00017 -0.00033 -0.00519
O4 0.00010 0.00001 0.00112
O5 0.00009 -0.00006 -0.00149
O6 0.00008 -0.00161 0.00169
O7 0.00047 0.00193 0.00289
O8 -0.00014 -0.00327 -0.00047
O9 0.00005 0.00179 0.00002
O10 -0.00007 -0.00076 -0.00288
O11 0.00018 0.00003 -0.00236
O12 -0.00011 0.00318 0.00076
O13 0.00252 -0.00999 -0.00358
O14 0.00079 -0.00384 0.00271
O15 0.00018 0.00262 0.00699
O16 0.00005 0.01586 0.00538
O17 0.00014 0.00215 0.00041
O18 0.00011 -0.00940 0.00258
O19 -0.00014 -0.00002 -0.00111
O20 -0.00001 0.00550 0.00357
O21 0.00007 -0.00163 0.00276
O22 0.00474 -0.01902 -0.00745
O23 0.00017 0.00669 0.00750
O24 -0.00016 0.00120 0.00398
Na1 0.00001 0.00154 0.00019
Na2 0.00006 -0.00426 -0.00106
Na3 -0.00022 -0.00063 -0.00076
Na4 0.00007 0.00048 0.00145
Na5 -0.00011 -0.00134 -0.00044
Na6 -0.00002 0.00089 0.00160
Na7 0.00010 0.00001 -0.00135
Na8 0.00025 0.00586 0.00656
Na9 -0.00011 -0.00248 -0.00110
Na10 -0.00848 0.08956 0.00957
Na11 0.00025 0.00754 0.00458
Na12 0.00008 -0.00283 -0.00092
Fe1 -0.00009 -0.00074 -0.00027
Fe2 0.00008 -0.00061 0.00597
Fe3 -0.00008 0.00126 -0.00053
Fe4 -0.00008 0.00280 -0.00604
Fe5 0.00009 -0.00046 0.00073
Fe6 -0.00011 -0.00020 0.00026
Fe7 -0.00014 -0.01022 -0.01426
Fe8 -0.00099 -0.00504 -0.01597
Fe9 0.00046 -0.02559 -0.00476
Fe10 -0.00003 -0.00575 0.00966
Fe11 -0.00005 -0.00504 0.00181
Fe12 0.00043 -0.03210 0.00065
Cu1 0.00014 -0.00557 0.00290
Cu2 0.00008 0.00271 0.00213
Cu3 -0.00030 -0.00465 -0.00155
Cu4 -0.00018 0.00289 -0.00242
Cu5 -0.00013 0.00035 0.00045
Cu6 0.00002 -0.00207 -0.00424
Cu7 0.00022 0.00434 0.00170
Cu8 -0.00005 0.00245 -0.00477
Cu9 0.00003 -0.00017 0.00010
Cu10 -0.00007 0.00199 -0.00150
Cu11 -0.00007 -0.00221 0.00209
Cu12 -0.00014 -0.00398 -0.00356

Na10 moved by -0.00005 -0.00380 0.01451
O1 0.00007 0.00054 -0.00017
O2 0.00009 0.00317 -0.00429
O3 -0.00017 -0.00071 -0.00437
O4 0.00010 -0.00043 -0.00025
O5 0.00009 0.00132 -0.00409
O6 0.00008 -0.00025 -0.00079
O7 0.00046 0.00068 -0.00089
O8 -0.00014 -0.00434 -0.00389
O9 0.00005 0.00348 0.00093
O10 -0.00007 0.00046 -0.00355
O11 0.00018 -0.00048 -0.00348
O12 -0.00011 0.00272 0.00100
O13 -0.00083 -0.00194 0.01429
O14 0.00072 -0.00363 -0.00434
O15 -0.00002 -0.00149 0.00222
O16 0.00002 0.00685 0.00726
O17 -0.00010 0.00660 0.01038
O18 0.00000 -0.00387 0.01435
O19 -0.00016 -0.00263 0.00205
O20 -0.00002 0.00297 0.00567
O21 0.00006 -0.00107 -0.00389
O22 -0.00052 -0.00127 0.01980
O23 -0.00001 -0.00172 0.00948
O24 -0.00016 -0.00247 -0.00104
Na1 0.00002 -0.00052 0.00074
Na2 0.00006 -0.00381 -0.00087
Na3 -0.00021 0.00075 0.00018
Na4 0.00007 -0.00082 0.00176
Na5 -0.00011 -0.00030 0.00025
Na6 -0.00002 -0.00120 0.00217
Na7 0.00010 0.00211 -0.00064
Na8 -0.00009 -0.00418 0.01700
Na9 -0.00011 0.00013 -0.00058
Na10 0.00215 0.01255 -0.07132
Na11 0.00025 -0.00311 0.01436
Na12 0.00008 -0.00237 -0.00085
Fe1 -0.00009 -0.00135 0.00042
Fe2 0.00008 -0.00128 0.00614
Fe3 -0.00008 0.00054 0.00259
Fe4 -0.00009 0.00347 0.00160
Fe5 0.00009 -0.00044 0.00744
Fe6 -0.00010 -0.00070 0.00301
Fe7 0.00007 0.00899 0.00472
Fe8 -0.00102 0.00995 0.00004
Fe9 0.00005 -0.00623 -0.01999
Fe10 -0.00004 -0.00583 0.00575
Fe11 -0.00006 -0.00473 -0.00080
Fe12 -0.00005 -0.00927 -0.01834
Cu1 0.00014 -0.00521 0.00295
Cu2 0.00007 0.00240 0.00198
Cu3 -0.00029 -0.00355 -0.00073
Cu4 -0.00018 0.00250 -0.00250
Cu5 -0.00013 0.00079 0.00056
Cu6 0.00002 0.00096 -0.00321
Cu7 0.00022 0.00395 0.00164
Cu8 -0.00005 0.00388 -0.00456
Cu9 0.00003 -0.00045 -0.00007
Cu10 -0.00007 0.00311 -0.00132
Cu11 -0.00006 -0.00233 0.00211
Cu12 -0.00015 -0.00102 -0.00416

Na10 moved by 0.00005 0.00380 -0.01451
O1 0.00007 -0.00071 0.00333
O2 0.00009 -0.00163 0.00063
O3 -0.00017 -0.00430 -0.00230
O4 0.00010 -0.00117 0.00278
O5 0.00009 0.00074 -0.00004
O6 0.00009 -0.00063 0.00325
O7 0.00048 0.00268 0.00373
O8 -0.00014 -0.00309 0.00017
O9 0.00005 -0.00083 0.00506
O10 -0.00007 -0.00086 -0.00044
O11 0.00018 -0.00098 -0.00078
O12 -0.00011 -0.00013 0.00329
O13 0.00089 0.00496 -0.01543
O14 0.00066 0.00234 0.00520
O15 0.00003 0.00330 0.00353
O16 0.00004 0.01099 -0.00138
O17 0.00000 -0.00528 -0.00387
O18 -0.00003 0.00395 -0.01473
O19 -0.00013 -0.00933 0.00016
O20 0.00000 -0.00229 0.00262
O21 0.00006 0.00383 0.00381
O22 0.00133 -0.00030 -0.01831
O23 0.00021 -0.00024 0.00293
O24 -0.00016 0.00131 0.00063
Na1 0.00002 0.00051 -0.00207
Na2 0.00006 -0.00331 -0.00122
Na3 -0.00021 -0.00047 -0.00037
Na4 0.00007 -0.00028 0.00032
Na5 -0.00011 -0.00093 -0.00047
Na6 -0.00002 -0.00030 -0.00033
Na7 0.00010 0.00055 -0.00090
Na8 0.00007 0.00268 -0.01371
Na9 -0.00012 -0.00121 -0.00016
Na10 -0.00188 -0.01397 0.07002
Na11 -0.00049 0.00529 -0.01740
Na12 0.00008 -0.00117 -0.00070
Fe1 -0.00009 0.00143 -0.00482
Fe2 0.00007 0.00181 0.00127
Fe3 -0.00008 0.00154 -0.00301
Fe4 -0.00016 -0.00092 -0.00673
Fe5 0.00009 -0.00295 0.00035
Fe6 -0.00011 -0.00015 -0.00197
Fe7 -0.00004 -0.01375 -0.00492
Fe8 -0.00038 -0.00682 -0.00772
Fe9 -0.00007 0.00502 0.01150
Fe10 -0.00006 0.00561 -0.00182
Fe11 -0.00003 0.00533 -0.00667
Fe12 0.00028 0.00540 0.01375
Cu1 0.00015 -0.00428 0.00332
Cu2 0.00008 0.00263 0.00210
Cu3 -0.00030 -0.00453 -0.00170
Cu4 -0.00018 0.00272 -0.00246
Cu5 -0.00013 0.00080 0.00042
Cu6 0.00002 0.00052 -0.00341
Cu7 0.00022 0.00407 0.00168
Cu8 -0.00006 0.00511 -0.00331
Cu9 0.00003 -0.00048 0.00002
Cu10 -0.00007 0.00502 -0.00140
Cu11 -0.00006 -0.00242 0.00189
Cu12 -0.00014 -0.00059 -0.00335

Na11 moved by 0.01500 0.00000 0.00000
O1 0.00009 -0.00009 0.00158
O2 0.00009 0.00075 -0.00183
O3 -0.00017 -0.00251 -0.00334
O4 0.00011 -0.00080 0.00127
O5 0.00009 0.00103 -0.00205
O6 0.00020 -0.00043 0.00123
O7 0.00045 0.00167 0.00142
O8 -0.00014 -0.00371 -0.00185
O9 0.00187 0.00129 0.00301
O10 -0.00007 -0.00020 -0.00199
O11 0.00018 -0.00073 -0.00213
O12 -0.00005 0.00129 0.00214
O13 0.00015 0.00138 -0.00062
O14 0.02254 -0.00029 0.00075
O15 0.00012 0.00099 0.00302
O16 0.00000 0.00893 0.00298
O17 0.01331 0.00209 0.00480
O18 -0.00001 0.00062 -0.00060
O19 -0.00014 -0.00597 0.00111
O20 0.00005 0.00037 0.00413
O21 0.00006 0.00141 -0.00001
O22 0.00200 -0.00057 0.00055
O23 0.00011 -0.00095 0.00619
O24 -0.00016 -0.00058 -0.00021
Na1 0.00266 0.00000 -0.00070
Na2 0.00005 -0.00356 -0.00104
Na3 -0.00021 0.00014 -0.00009
Na4 0.00007 -0.00055 0.00104
Na5 -0.00011 -0.00062 -0.00012
Na6 -0.00002 -0.00075 0.00091
Na7 0.00010 0.00133 -0.00077
Na8 -0.00001 -0.00072 0.00152
Na9 -0.00012 -0.00057 -0.00037
Na10 0.00318 -0.00113 0.00004
Na11 -0.04650 -0.00185 -0.00334
Na12 0.00008 -0.00178 -0.00078
Fe1 0.00002 0.00004 -0.00221
Fe2 0.00008 0.00027 0.00371
Fe3 -0.00008 0.00104 -0.00022
Fe4 -0.00185 0.00127 -0.00262
Fe5 0.00009 -0.00171 0.00388
Fe6 -0.00009 -0.00042 0.00052
Fe7 0.00001 -0.00243 -0.00008
Fe8 0.00183 0.00238 -0.00395
Fe9 -0.00121 -0.00067 -0.00446
Fe10 -0.00005 -0.00010 0.00199
Fe11 0.00185 0.00038 -0.00367
Fe12 0.00020 -0.00200 -0.00218
Cu1 0.00014 -0.00474 0.00313
Cu2 0.00008 0.00252 0.00204
Cu3 -0.00029 -0.00404 -0.00122
Cu4 -0.00018 0.00261 -0.00248
Cu5 -0.00013 0.00079 0.00049
Cu6 0.00002 0.00073 -0.00331
Cu7 0.00022 0.00401 0.00166
Cu8 -0.00005 0.00449 -0.00394
Cu9 0.00003 -0.00047 -0.00003
Cu10 -0.00007 0.00406 -0.00136
Cu11 -0.00006 -0.00237 0.00200
Cu12 -0.00015 -0.00081 -0.00376

Na11 moved by -0.01500 0.00000 0.00000
O1 0.00006 -0.00008 0.00158
O2 0.00009 0.00076 -0.00184
O3 -0.00017 -0.00251 -0.00334
O4 0.00010 -0.00080 0.00127
O5 0.00009 0.00103 -0.00206
O6 -0.00003 -0.00043 0.00120
O7 0.00048 0.00166 0.00137
O8 -0.00014 -0.00371 -0.00186
O9 -0.00177 0.00135 0.00300
O10 -0.00007 -0.00019 -0.00200
O11 0.00018 -0.00074 -0.00215
O12 -0.00017 0.00129 0.00215
O13 -0.00008 0.00141 -0.00066
O14 -0.02116 -0.00212 -0.00116
O15 -0.00010 0.00081 0.00278
O16 0.00006 0.00889 0.00291
O17 -0.01338 -0.00043 0.00276
O18 -0.00003 0.00060 -0.00059
O19 -0.00015 -0.00595 0.00109
O20 -0.00007 0.00031 0.00415
O21 0.00006 0.00141 -0.00002
O22 -0.00117 -0.00067 0.00088
O23 0.00009 -0.00098 0.00622
O24 -0.00016 -0.00058 -0.00023
Na1 -0.00262 -0.00001 -0.00073
Na2 0.00006 -0.00356 -0.00105
Na3 -0.00021 0.00015 -0.00009
Na4 0.00007 -0.00055 0.00104
Na5 -0.00011 -0.00061 -0.00011
Na6 -0.00002 -0.00075 0.00091
Na7 0.00010 0.00133 -0.00077
Na8 -0.00001 -0.00072 0.00151
Na9 -0.00011 -0.00052 -0.00037
Na10 -0.00287 -0.00099 -0.00072
Na11 0.04631 0.00409 0.00105
Na12 0.00008 -0.00177 -0.00078
Fe1 -0.00020 0.00004 -0.00221
Fe2 0.00008 0.00027 0.00372
Fe3 -0.00008 0.00104 -0.00022
Fe4 0.00161 0.00139 -0.00241
Fe5 0.00009 -0.00172 0.00390
Fe6 -0.00011 -0.00043 0.00055
Fe7 0.00002 -0.00244 -0.00006
Fe8 -0.00322 0.00072 -0.00382
Fe9 0.00119 -0.00050 -0.00420
Fe10 -0.00005 -0.00010 0.00200
Fe11 -0.00195 0.00029 -0.00380
Fe12 0.00003 -0.00199 -0.00227
Cu1 0.00014 -0.00474 0.00313
Cu2 0.00007 0.00252 0.00204
Cu3 -0.00029 -0.00403 -0.00121
Cu4 -0.00018 0.00261 -0.00248
Cu5 -0.00013 0.00080 0.00049
Cu6 0.00002 0.00075 -0.00330
Cu7 0.00022 0.00401 0.00166
Cu8 -0.00006 0.00450 -0.00393
Cu9 0.00003 -0.00047 -0.00003
Cu10 -0.00007 0.00406 -0.00136
Cu11 -0.00006 -0.00237 0.00200
Cu12 -0.00015 -0.00080 -0.00376

Na11 moved by -0.00146 0.01493 -0.00001
O1 0.00007 -0.00007 0.00522
O2 0.00009 0.00121 -0.00058
O3 -0.00017 -0.00339 -0.00291
O4 0.00010 -0.00286 0.00322
O5 0.00009 0.00159 -0.00082
O6 0.00005 0.00316 -0.00172
O7 0.00043 -0.00024 -0.00407
O8 -0.00014 -0.00441 -0.00122
O9 -0.00014 -0.00424 0.00765
O10 -0.00007 0.00098 -0.00242
O11 0.00019 -0.00144 -0.00344
O12 -0.00012 -0.00311 0.00340
O13 0.00004 0.00460 -0.00358
O14 -0.00081 0.01427 0.00651
O15 -0.00007 -0.00401 0.00017
O16 0.00003 0.00568 -0.00158
O17 -0.00023 0.01150 0.00491
O18 -0.00002 0.00034 0.00381
O19 -0.00015 -0.00848 0.00317
O20 -0.00001 -0.00537 0.00030
O21 0.00006 0.00251 -0.00007
O22 0.00090 0.00013 0.00452
O23 0.00002 -0.00694 0.00801
O24 -0.00016 -0.00096 -0.00103
Na1 -0.00024 -0.00543 -0.00759
Na2 0.00006 -0.00225 -0.00120
Na3 -0.00020 0.00193 0.00112
Na4 0.00007 -0.00226 0.00016
Na5 -0.00011 0.00020 -0.00014
Na6 -0.00002 -0.00180 0.00040
Na7 0.00010 0.00197 -0.00061
Na8 -0.00001 -0.00243 0.00055
Na9 -0.00014 0.00182 -0.00047
Na10 -0.00024 -0.00754 -0.00652
Na11 0.00148 -0.06548 -0.02202
Na12 0.00008 0.00000 -0.00017
Fe1 -0.00009 0.00469 -0.00868
Fe2 0.00008 0.00027 0.00364
Fe3 -0.00008 0.00177 -0.00294
Fe4 -0.00001 0.00931 0.01615
Fe5 0.00009 -0.00195 0.00346
Fe6 -0.00010 -0.00157 0.00374
Fe7 0.00001 -0.00319 0.00218
Fe8 0.00005 0.01977 -0.00391
Fe9 0.00004 0.00771 0.01260
Fe10 -0.00005 0.00122 -0.00096
Fe11 -0.00015 0.02145 -0.00213
Fe12 0.00003 0.00549 -0.01041
Cu1 0.00014 -0.00422 0.00334
Cu2 0.00007 0.00229 0.00195
Cu3 -0.00028 -0.00263 -0.00004
Cu4 -0.00018 0.00247 -0.00259
Cu5 -0.00013 0.00134 0.00063
Cu6 0.00002 0.00245 -0.00275
Cu7 0.00022 0.00371 0.00171
Cu8 -0.00007 0.00681 -0.00241
Cu9 0.00003 -0.00058 -0.00016
Cu10 -0.00007 0.00503 -0.00136
Cu11 -0.00006 -0.00261 0.00179
Cu12 -0.00015 0.00162 -0.00401

Na11 moved by 0.00146 -0.01493 0.00001
O1 0.00007 -0.00010 -0.00206
O2 0.00009 0.00030 -0.00308
O3 -0.00017 -0.00163 -0.00377
O4 0.00010 0.00127 -0.00068
O5 0.00009 0.00048 -0.00329
O6 0.00012 -0.00404 0.00413
O7 0.00050 0.00355 0.00686
O8 -0.00014 -0.00300 -0.00248
O9 0.00024 0.00726 -0.00180
O10 -0.00007 -0.00137 -0.00158
O11 0.00017 -0.00004 -0.00084
O12 -0.00010 0.00569 0.00090
O13 0.00004 -0.00179 0.00231
O14 0.00237 -0.01605 -0.00627
O15 0.00008 0.00579 0.00565
O16 0.00003 0.01216 0.00748
O17 0.00003 -0.01007 0.00248
O18 -0.00002 0.00088 -0.00499
O19 -0.00014 -0.00346 -0.00097
O20 -0.00001 0.00605 0.00797
O21 0.00006 0.00031 0.00004
O22 -0.00011 -0.00220 -0.00257
O23 0.00018 0.00500 0.00437
O24 -0.00016 -0.00019 0.00059
Na1 0.00027 0.00531 0.00633
Na2 0.00006 -0.00487 -0.00089
Na3 -0.00022 -0.00164 -0.00131
Na4 0.00007 0.00115 0.00192
Na5 -0.00011 -0.00143 -0.00009
Na6 -0.00002 0.00031 0.00142
Na7 0.00010 0.00069 -0.00093
Na8 -0.00001 0.00100 0.00248
Na9 -0.00009 -0.00292 -0.00027
Na10 0.00057 0.00552 0.00563
Na11 -0.00168 0.06776 0.01896
Na12 0.00008 -0.00355 -0.00138
Fe1 -0.00009 -0.00460 0.00426
Fe2 0.00008 0.00028 0.00379
Fe3 -0.00008 0.00031 0.00250
Fe4 -0.00024 -0.00667 -0.02141
Fe5 0.00009 -0.00148 0.00431
Fe6 -0.00011 0.00073 -0.00266
Fe7 0.00002 -0.00170 -0.00234
Fe8 -0.00146 -0.01690 -0.00381
Fe9 -0.00006 -0.00881 -0.02107
Fe10 -0.00005 -0.00141 0.00495
Fe11 0.00004 -0.02054 -0.00535
Fe12 0.00019 -0.00948 0.00597
Cu1 0.00014 -0.00526 0.00293
Cu2 0.00008 0.00275 0.00213
Cu3 -0.00030 -0.00543 -0.00239
Cu4 -0.00018 0.00275 -0.00236
Cu5 -0.00013 0.00025 0.00036
Cu6 0.00002 -0.00098 -0.00386
Cu7 0.00022 0.00431 0.00162
Cu8 -0.00004 0.00218 -0.00546
Cu9 0.00003 -0.00035 0.00010
Cu10 -0.00007 0.00310 -0.00137
Cu11 -0.00007 -0.00214 0.00220
Cu12 -0.00014 -0.00324 -0.00351

Na11 moved by -0.00005 -0.00380 0.01451
O1 0.00007 0.00195 -0.00080
O2 0.00009 0.00140 -0.00377
O3 -0.00017 -0.00209 -0.00478
O4 0.00010 0.00077 -0.00013
O5 0.00009 0.00161 -0.00395
O6 0.00007 -0.00323 -0.00415
O7 0.00044 -0.00149 -0.00132
O8 -0.00014 -0.00325 -0.00355
O9 0.00006 0.01080 0.00748
O10 -0.00007 -0.00004 -0.00438
O11 0.00018 -0.00217 -0.00459
O12 -0.00011 0.00372 0.00331
O13 0.00006 -0.00216 -0.00513
O14 0.00163 -0.00127 0.01672
O15 0.00012 -0.00156 0.00732
O16 0.00003 0.00612 0.00214
O17 0.00056 -0.00376 0.01684
O18 -0.00004 0.00305 -0.00384
O19 -0.00014 -0.00348 -0.00044
O20 -0.00001 -0.00116 0.00809
O21 0.00006 0.00152 -0.00206
O22 0.00028 0.00380 0.00786
O23 0.00021 0.00305 0.00659
O24 -0.00016 -0.00129 -0.00225
Na1 0.00003 -0.00544 0.01389
Na2 0.00006 -0.00435 -0.00106
Na3 -0.00021 0.00098 0.00002
Na4 0.00007 -0.00101 0.00248
Na5 -0.00011 -0.00087 0.00013
Na6 -0.00002 -0.00094 0.00173
Na7 0.00010 0.00160 -0.00049
Na8 -0.00001 -0.00101 0.00308
Na9 -0.00011 -0.00094 -0.00110
Na10 0.00052 -0.00516 0.01564
Na11 -0.00129 -0.00173 -0.06646
Na12 0.00008 -0.00238 -0.00128
Fe1 -0.00010 -0.00458 0.00102
Fe2 0.00008 0.00001 0.00659
Fe3 -0.00008 -0.00037 0.00280
Fe4 -0.00013 0.01675 0.00569
Fe5 0.00009 -0.00216 0.00682
Fe6 -0.00011 0.00162 0.00544
Fe7 0.00001 -0.00050 0.00333
Fe8 -0.00154 -0.00397 -0.01492
Fe9 -0.00005 0.01149 0.00075
Fe10 -0.00005 -0.00195 0.00510
Fe11 -0.00007 -0.00442 -0.01827
Fe12 0.00023 -0.00922 0.00293
Cu1 0.00014 -0.00468 0.00304
Cu2 0.00007 0.00260 0.00200
Cu3 -0.00028 -0.00299 -0.00036
Cu4 -0.00018 0.00252 -0.00260
Cu5 -0.00013 0.00146 0.00076
Cu6 0.00002 0.00175 -0.00304
Cu7 0.00022 0.00391 0.00175
Cu8 -0.00006 0.00443 -0.00392
Cu9 0.00003 -0.00055 -0.00016
Cu10 -0.00007 0.00332 -0.00127
Cu11 -0.00006 -0.00227 0.00205
Cu12 -0.00014 -0.00199 -0.00348

Na11 moved by 0.00005 0.00380 -0.01451
O1 0.00007 -0.00213 0.00396
O2 0.00009 0.00011 0.00010
O3 -0.00017 -0.00292 -0.00189
O4 0.00010 -0.00236 0.00266
O5 0.00009 0.00045 -0.00017
O6 0.00010 0.00243 0.00665
O7 0.00050 0.00484 0.00408
O8 -0.00014 -0.00417 -0.00016
O9 0.00004 -0.00790 -0.00173
O10 -0.00007 -0.00035 0.00039
O11 0.00018 0.00072 0.00033
O12 -0.00011 -0.00112 0.00098
O13 0.00002 0.00487 0.00378
O14 -0.00026 -0.00052 -0.01622
O15 -0.00011 0.00333 -0.00154
O16 0.00003 0.01169 0.00378
O17 -0.00066 0.00479 -0.00984
O18 0.00000 -0.00181 0.00265
O19 -0.00015 -0.00845 0.00265
O20 -0.00002 0.00185 0.00019
O21 0.00006 0.00130 0.00202
O22 0.00052 -0.00575 -0.00586
O23 -0.00001 -0.00500 0.00582
O24 -0.00016 0.00012 0.00180
Na1 0.00001 0.00552 -0.01544
Na2 0.00005 -0.00277 -0.00103
Na3 -0.00021 -0.00069 -0.00020
Na4 0.00007 -0.00008 -0.00041
Na5 -0.00011 -0.00036 -0.00036
Na6 -0.00002 -0.00056 0.00009
Na7 0.00010 0.00106 -0.00104
Na8 -0.00001 -0.00043 -0.00004
Na9 -0.00011 -0.00015 0.00036
Na10 -0.00019 0.00297 -0.01619
Na11 0.00111 0.00451 0.06359
Na12 0.00008 -0.00117 -0.00027
Fe1 -0.00008 0.00468 -0.00541
Fe2 0.00008 0.00053 0.00082
Fe3 -0.00008 0.00245 -0.00322
Fe4 -0.00012 -0.01432 -0.01071
Fe5 0.00009 -0.00127 0.00097
Fe6 -0.00010 -0.00251 -0.00440
Fe7 0.00002 -0.00435 -0.00345
Fe8 0.00014 0.00727 0.00710
Fe9 0.00003 -0.01249 -0.00943
Fe10 -0.00005 0.00174 -0.00111
Fe11 -0.00002 0.00492 0.01087
Fe12 0.00000 0.00522 -0.00742
Cu1 0.00014 -0.00481 0.00323
Cu2 0.00008 0.00243 0.00208
Cu3 -0.00030 -0.00508 -0.00206
Cu4 -0.00018 0.00270 -0.00235
Cu5 -0.00013 0.00013 0.00022
Cu6 0.00002 -0.00027 -0.00357
Cu7 0.00022 0.00412 0.00157
Cu8 -0.00006 0.00456 -0.00395
Cu9 0.00003 -0.00039 0.00011
Cu10 -0.00007 0.00481 -0.00146
Cu11 -0.00006 -0.00248 0.00195
Cu12 -0.00015 0.00038 -0.00404

Na12 moved by 0.01500 0.00000 0.00000
O1 0.00005 -0.00009 0.00156
O2 0.00009 0.00075 -0.00183
O3 -0.00016 -0.00251 -0.00334
O4 0.00018 -0.00079 0.00126
O5 0.00009 0.00103 -0.00206
O6 0.00009 -0.00044 0.00122
O7 0.00047 0.00167 0.00140
O8 -0.00014 -0.00370 -0.00186
O9 0.00015 0.00133 0.00301
O10 -0.00007 -0.00020 -0.00200
O11 0.00018 -0.00074 -0.00214
O12 0.01947 0.00069 0.00153
O13 0.00005 0.00140 -0.00064
O14 0.00069 -0.00068 0.00040
O15 0.00001 0.00089 0.00288
O16 0.00010 0.00891 0.00294
O17 -0.00002 0.00042 0.00345
O18 -0.00002 0.00060 -0.00059
O19 -0.00014 -0.00597 0.00110
O20 0.00133 0.00046 0.00409
O21 0.00006 0.00141 -0.00002
O22 0.00042 -0.00066 0.00075
O23 0.00009 -0.00097 0.00620
O24 -0.00016 -0.00057 -0.00023
Na1 0.00002 -0.00001 -0.00066
Na2 0.00192 -0.00357 -0.00106
Na3 -0.00022 0.00014 -0.00009
Na4 0.00007 -0.00055 0.00104
Na5 -0.00011 -0.00062 -0.00011
Na6 -0.00002 -0.00075 0.00091
Na7 0.00010 0.00133 -0.00077
Na8 -0.00001 -0.00072 0.00151
Na9 0.00000 -0.00054 -0.00037
Na10 0.00016 -0.00105 -0.00040
Na11 -0.00011 0.00105 -0.00140
Na12 -0.02204 -0.00134 0.00019
Fe1 -0.00153 0.00007 -0.00216
Fe2 0.00008 0.00027 0.00371
Fe3 -0.00008 0.00103 -0.00020
Fe4 -0.00012 0.00130 -0.00254
Fe5 0.00009 -0.00172 0.00390
Fe6 -0.00010 -0.00042 0.00053
Fe7 0.00002 -0.00244 -0.00007
Fe8 -0.00071 0.00162 -0.00387
Fe9 0.00009 -0.00056 -0.00429
Fe10 -0.00005 -0.00010 0.00199
Fe11 0.00284 0.00014 -0.00380
Fe12 0.00011 -0.00198 -0.00223
Cu1 0.00014 -0.00474 0.00313
Cu2 0.00007 0.00252 0.00204
Cu3 -0.00030 -0.00403 -0.00121
Cu4 -0.00020 0.00261 -0.00248
Cu5 -0.00013 0.00080 0.00049
Cu6 -0.00013 0.00073 -0.00331
Cu7 0.00023 0.00401 0.00166
Cu8 -0.00401 0.00462 -0.00434
Cu9 0.00012 -0.00047 -0.00003
Cu10 -0.00009 0.00407 -0.00136
Cu11 0.00127 -0.00231 0.00215
Cu12 -0.00006 -0.00081 -0.00376

Na12 moved by -0.01500 0.00000 0.00000
O1 0.00009 -0.00009 0.00157
O2 0.00009 0.00075 -0.00183
O3 -0.00017 -0.00251 -0.00334
O4 0.00002 -0.00079 0.00126
O5 0.00009 0.00103 -0.00206
O6 0.00009 -0.00044 0.00122
O7 0.00047 0.00167 0.00141
O8 -0.00014 -0.00371 -0.00186
O9 -0.00005 0.00133 0.00300
O10 -0.00007 -0.00020 -0.00200
O11 0.00018 -0.00074 -0.00214
O12 -0.01969 0.00086 0.00169
O13 0.00003 0.00140 -0.00064
O14 0.00069 -0.00068 0.00040
O15 0.00001 0.00089 0.00288
O16 -0.00004 0.00891 0.00294
O17 -0.00009 0.00042 0.00345
O18 -0.00002 0.00061 -0.00059
O19 -0.00015 -0.00597 0.00110
O20 -0.00136 0.00033 0.00415
O21 0.00006 0.00141 -0.00002
O22 0.00042 -0.00066 0.00075
O23 0.00011 -0.00097 0.00620
O24 -0.00016 -0.00058 -0.00022
Na1 0.00002 -0.00001 -0.00066
Na2 -0.00181 -0.00355 -0.00109
Na3 -0.00020 0.00014 -0.00009
Na4 0.00007 -0.00055 0.00104
Na5 -0.00011 -0.00062 -0.00012
Na6 -0.00002 -0.00075 0.00091
Na7 0.00010 0.00133 -0.00077
Na8 -0.00001 -0.00072 0.00151
Na9 -0.00023 -0.00055 -0.00037
Na10 0.00016 -0.00105 -0.00040
Na11 -0.00011 0.00105 -0.00140
Na12 0.02219 -0.00127 -0.00043
Fe1 0.00135 0.00006 -0.00217
Fe2 0.00008 0.00027 0.00371
Fe3 -0.00008 0.00103 -0.00021
Fe4 -0.00012 0.00130 -0.00254
Fe5 0.00009 -0.00172 0.00389
Fe6 -0.00010 -0.00042 0.00053
Fe7 0.00001 -0.00244 -0.00007
Fe8 -0.00071 0.00162 -0.00387
Fe9 -0.00011 -0.00057 -0.00430
Fe10 -0.00005 -0.00010 0.00199
Fe11 -0.00293 0.00031 -0.00376
Fe12 0.00012 -0.00198 -0.00223
Cu1 0.00015 -0.00474 0.00313
Cu2 0.00008 0.00252 0.00204
Cu3 -0.00029 -0.00403 -0.00121
Cu4 -0.00017 0.00261 -0.00248
Cu5 -0.00014 0.00080 0.00049
Cu6 0.00016 0.00074 -0.00330
Cu7 0.00021 0.00401 0.00166
Cu8 0.00390 0.00443 -0.00372
Cu9 -0.00006 -0.00046 -0.00003
Cu10 -0.00005 0.00406 -0.00137
Cu11 -0.00140 -0.00241 0.00192
Cu12 -0.00023 -0.00081 -0.00376

Na12 moved by -0.00146 0.01493 -0.00001
O1 0.00007 -0.00129 -0.00307
O2 0.00009 -0.00032 -0.00238
O3 -0.00017 -0.00372 -0.00386
O4 0.00010 0.00218 -0.00270
O5 0.00009 0.00095 -0.00421
O6 0.00009 -0.00231 0.00004
O7 0.00046 0.00045 0.00030
O8 -0.00014 -0.00211 -0.00323
O9 0.00004 -0.00243 0.00262
O10 -0.00007 -0.00155 -0.00308
O11 0.00018 -0.00192 -0.00299
O12 -0.00200 0.01381 0.00803
O13 0.00003 0.00074 0.00105
O14 0.00070 -0.00236 -0.00020
O15 0.00001 0.00101 0.00265
O16 0.00003 0.01156 0.00639
O17 -0.00006 -0.00241 0.00687
O18 -0.00002 -0.00051 -0.00011
O19 -0.00014 -0.00801 0.00117
O20 -0.00013 0.00832 0.00882
O21 0.00006 0.00121 -0.00043
O22 0.00042 -0.00205 0.00143
O23 0.00009 -0.00156 0.00723
O24 -0.00016 0.00052 -0.00019
Na1 0.00002 0.00207 0.00020
Na2 -0.00013 -0.00762 -0.00445
Na3 -0.00021 -0.00013 0.00101
Na4 0.00007 0.00088 0.00216
Na5 -0.00011 -0.00229 -0.00005
Na6 -0.00002 0.00009 0.00150
Na7 0.00010 0.00015 -0.00078
Na8 -0.00001 0.00001 0.00156
Na9 -0.00011 0.00080 -0.00108
Na10 0.00016 0.00001 -0.00074
Na11 -0.00011 0.00282 -0.00155
Na12 0.00211 -0.04494 -0.00202
Fe1 0.00004 0.00743 0.01277
Fe2 0.00008 0.00155 0.00488
Fe3 -0.00008 -0.00033 0.00441
Fe4 -0.00011 0.00260 -0.00127
Fe5 0.00009 -0.00241 0.00546
Fe6 -0.00011 0.00125 0.00207
Fe7 0.00002 -0.00303 -0.00087
Fe8 -0.00071 0.00210 -0.00437
Fe9 -0.00001 0.00190 -0.01182
Fe10 -0.00005 0.00137 0.00228
Fe11 -0.00038 0.02415 -0.00757
Fe12 0.00010 -0.00043 -0.00354
Cu1 0.00014 -0.00417 0.00323
Cu2 0.00007 0.00322 0.00133
Cu3 -0.00029 -0.00346 -0.00073
Cu4 -0.00018 0.00251 -0.00224
Cu5 -0.00013 0.00140 0.00086
Cu6 0.00003 -0.00098 -0.00404
Cu7 0.00022 0.00402 0.00168
Cu8 0.00042 -0.00108 -0.01664
Cu9 0.00002 -0.00070 0.00068
Cu10 -0.00007 0.00493 -0.00115
Cu11 -0.00015 -0.00105 0.00363
Cu12 -0.00016 -0.00097 -0.00512

Na12 moved by 0.00146 -0.01493 0.00001
O1 0.00007 0.00111 0.00621
O2 0.00009 0.00182 -0.00128
O3 -0.00017 -0.00129 -0.00281
O4 0.00011 -0.00374 0.00525
O5 0.00009 0.00112 0.00011
O6 0.00008 0.00143 0.00240
O7 0.00048 0.00289 0.00252
O8 -0.00014 -0.00530 -0.00047
O9 0.00006 0.00512 0.00339
O10 -0.00007 0.00115 -0.00091
O11 0.00018 0.00044 -0.00127
O12 0.00197 -0.01160 -0.00428
O13 0.00004 0.00204 -0.00232
O14 0.00068 0.00100 0.00099
O15 0.00000 0.00075 0.00312
O16 0.00003 0.00625 -0.00050
O17 -0.00005 0.00325 -0.00001
O18 -0.00002 0.00172 -0.00108
O19 -0.00014 -0.00390 0.00102
O20 0.00009 -0.00858 0.00003
O21 0.00006 0.00161 0.00041
O22 0.00041 0.00073 0.00007
O23 0.00010 -0.00037 0.00516
O24 -0.00016 -0.00167 -0.00024
Na1 0.00002 -0.00210 -0.00153
Na2 0.00024 0.00042 0.00238
Na3 -0.00021 0.00044 -0.00121
Na4 0.00007 -0.00197 -0.00009
Na5 -0.00011 0.00106 -0.00019
Na6 -0.00002 -0.00158 0.00032
Na7 0.00010 0.00250 -0.00077
Na8 -0.00001 -0.00144 0.00147
Na9 -0.00012 -0.00180 0.00038
Na10 0.00016 -0.00211 -0.00005
Na11 -0.00011 -0.00072 -0.00124
Na12 -0.00215 0.04307 0.00060
Fe1 -0.00023 -0.00738 -0.01731
Fe2 0.00008 -0.00100 0.00252
Fe3 -0.00008 0.00240 -0.00485
Fe4 -0.00013 0.00001 -0.00382
Fe5 0.00009 -0.00102 0.00231
Fe6 -0.00010 -0.00209 -0.00102
Fe7 0.00001 -0.00184 0.00070
Fe8 -0.00070 0.00114 -0.00335
Fe9 -0.00001 -0.00302 0.00323
Fe10 -0.00005 -0.00157 0.00170
Fe11 0.00032 -0.02402 0.00012
Fe12 0.00013 -0.00355 -0.00090
Cu1 0.00014 -0.00533 0.00302
Cu2 0.00007 0.00180 0.00275
Cu3 -0.00030 -0.00461 -0.00169
Cu4 -0.00018 0.00271 -0.00273
Cu5 -0.00013 0.00021 0.00011
Cu6 0.00000 0.00246 -0.00259
Cu7 0.00022 0.00402 0.00164
Cu8 -0.00055 0.01018 0.00868
Cu9 0.00003 -0.00023 -0.00073
Cu10 -0.00007 0.00319 -0.00156
Cu11 0.00001 -0.00371 0.00042
Cu12 -0.00014 -0.00065 -0.00241

Na12 moved by -0.00005 -0.00380 0.01451
O1 0.00007 -0.00131 -0.00002
O2 0.00009 0.00055 -0.00197
O3 -0.00017 -0.00285 -0.00371
O4 0.00010 -0.00054 -0.00172
O5 0.00009 0.00089 -0.00353
O6 0.00009 -0.00113 0.00128
O7 0.00047 0.00141 0.00150
O8 -0.00014 -0.00300 -0.00309
O9 0.00005 -0.00078 0.00635
O10 -0.00007 -0.00078 -0.00225
O11 0.00018 -0.00114 -0.00220
O12 -0.00025 0.00308 0.01737
O13 0.00004 0.00191 -0.00133
O14 0.00069 -0.00112 0.00055
O15 0.00001 0.00005 0.00309
O16 0.00003 0.00965 0.00187
O17 -0.00006 0.00116 0.00446
O18 -0.00002 0.00071 -0.00086
O19 -0.00014 -0.00563 0.00101
O20 -0.00005 -0.00629 0.01022
O21 0.00006 0.00157 -0.00092
O22 0.00041 -0.00060 0.00059
O23 0.00010 -0.00088 0.00580
O24 -0.00016 -0.00026 -0.00112
Na1 0.00002 0.00069 -0.00084
Na2 0.00007 -0.00827 0.01113
Na3 -0.00021 0.00128 -0.00075
Na4 0.00007 0.00015 0.00139
Na5 -0.00011 -0.00123 0.00008
Na6 -0.00002 -0.00048 0.00124
Na7 0.00010 0.00118 -0.00058
Na8 -0.00001 -0.00074 0.00172
Na9 -0.00012 0.00013 0.00056
Na10 0.00016 -0.00118 -0.00035
Na11 -0.00011 0.00120 -0.00171
Na12 0.00048 0.00878 -0.06775
Fe1 -0.00008 0.01007 0.00518
Fe2 0.00008 0.00066 0.00393
Fe3 -0.00008 0.00114 0.00262
Fe4 -0.00013 0.00197 -0.00308
Fe5 0.00009 -0.00215 0.00558
Fe6 -0.00011 0.00009 0.00054
Fe7 0.00001 -0.00299 0.00132
Fe8 -0.00068 0.00186 -0.00369
Fe9 -0.00002 -0.00306 -0.00284
Fe10 -0.00005 -0.00005 0.00211
Fe11 -0.00003 -0.00435 -0.01560
Fe12 0.00012 -0.00205 -0.00178
Cu1 0.00014 -0.00481 0.00336
Cu2 0.00008 0.00238 0.00279
Cu3 -0.00030 -0.00428 -0.00113
Cu4 -0.00018 0.00284 -0.00304
Cu5 -0.00012 0.00100 0.00036
Cu6 0.00002 0.00075 -0.00248
Cu7 0.00022 0.00416 0.00161
Cu8 -0.00038 -0.00087 0.02814
Cu9 0.00003 -0.00028 0.00033
Cu10 -0.00007 0.00412 -0.00123
Cu11 0.00002 -0.00160 0.00517
Cu12 -0.00014 -0.00093 -0.00383

Na12 moved by 0.00005 0.00380 -0.01451
O1 0.00007 0.00116 0.00315
O2 0.00009 0.00096 -0.00168
O3 -0.00017 -0.00215 -0.00294
O4 0.00010 -0.00097 0.00432
O5 0.00009 0.00118 -0.00056
O6 0.00009 0.00024 0.00116
O7 0.00046 0.00193 0.00132
O8 -0.00014 -0.00443 -0.00059
O9 0.00005 0.00345 -0.00037
O10 -0.00007 0.00039 -0.00173
O11 0.00018 -0.00036 -0.00205
O12 0.00003 -0.00077 -0.01331
O13 0.00003 0.00087 0.00006
O14 0.00069 -0.00026 0.00024
O15 0.00001 0.00167 0.00268
O16 0.00003 0.00814 0.00403
O17 -0.00005 -0.00034 0.00242
O18 -0.00002 0.00050 -0.00034
O19 -0.00014 -0.00627 0.00118
O20 0.00003 0.00624 -0.00159
O21 0.00006 0.00125 0.00091
O22 0.00042 -0.00072 0.00089
O23 0.00010 -0.00106 0.00656
O24 -0.00016 -0.00090 0.00070
Na1 0.00002 -0.00071 -0.00048
Na2 0.00004 0.00116 -0.01352
Na3 -0.00021 -0.00095 0.00053
Na4 0.00007 -0.00126 0.00070
Na5 -0.00011 0.00001 -0.00034
Na6 -0.00002 -0.00102 0.00058
Na7 0.00010 0.00148 -0.00097
Na8 -0.00001 -0.00070 0.00131
Na9 -0.00011 -0.00118 -0.00124
Na10 0.00016 -0.00092 -0.00044
Na11 -0.00011 0.00092 -0.00108
Na12 -0.00032 -0.01107 0.06490
Fe1 -0.00010 -0.01016 -0.00953
Fe2 0.00008 -0.00012 0.00346
Fe3 -0.00008 0.00090 -0.00309
Fe4 -0.00011 0.00066 -0.00203
Fe5 0.00009 -0.00128 0.00216
Fe6 -0.00010 -0.00093 0.00051
Fe7 0.00002 -0.00188 -0.00150
Fe8 -0.00073 0.00140 -0.00402
Fe9 0.00000 0.00195 -0.00578
Fe10 -0.00005 -0.00017 0.00187
Fe11 -0.00006 0.00501 0.00808
Fe12 0.00012 -0.00193 -0.00265
Cu1 0.00014 -0.00470 0.00288
Cu2 0.00007 0.00262 0.00130
Cu3 -0.00029 -0.00379 -0.00129
Cu4 -0.00018 0.00237 -0.00194
Cu5 -0.00014 0.00061 0.00060
Cu6 0.00002 0.00074 -0.00413
Cu7 0.00022 0.00389 0.00171
Cu8 0.00025 0.00954 -0.03468
Cu9 0.00003 -0.00064 -0.00037
Cu10 -0.00007 0.00399 -0.00147
Cu11 -0.00014 -0.00308 -0.00100
Cu12 -0.00015 -0.00070 -0.00367

Fe1 moved by 0.01500 0.00000 0.00000
O1 0.04820 -0.00118 0.00018
O2 0.00009 0.00075 -0.00183
O3 -0.00017 -0.00251 -0.00334
O4 0.01232 -0.00089 0.00133
O5 -0.00034 0.00102 -0.00206
O6 0.00011 -0.00045 0.00120
O7 0.00046 0.00167 0.00140
O8 -0.00002 -0.00372 -0.00184
O9 0.01231 0.00168 0.00287
O10 -0.00007 -0.00019 -0.00200
O11 0.00018 -0.00074 -0.00214
O12 0.03110 0.00323 0.00456
O13 0.00003 0.00140 -0.00064
O14 0.00072 -0.00070 0.00039
O15 0.00001 0.00088 0.00288
O16 0.00004 0.00892 0.00295
O17 0.00014 0.00044 0.00348
O18 -0.00002 0.00060 -0.00059
O19 -0.00014 -0.00597 0.00110
O20 -0.00037 0.00040 0.00414
O21 0.00006 0.00141 -0.00001
O22 0.00042 -0.00067 0.00076
O23 0.00010 -0.00098 0.00621
O24 -0.00017 -0.00058 -0.00022
Na1 0.00244 0.00001 -0.00063
Na2 0.00335 -0.00353 -0.00106
Na3 -0.00021 0.00015 -0.00009
Na4 -0.00120 -0.00054 0.00106
Na5 -0.00002 -0.00062 -0.00011
Na6 -0.00002 -0.00075 0.00091
Na7 0.00010 0.00133 -0.00077
Na8 -0.00001 -0.00072 0.00151
Na9 -0.00011 -0.00054 -0.00037
Na10 0.00016 -0.00105 -0.00040
Na11 0.00000 0.00108 -0.00142
Na12 -0.00136 -0.00180 -0.00080
Fe1 -0.11936 -0.00082 -0.00352
Fe2 0.00008 0.00027 0.00371
Fe3 0.00622 0.00115 -0.00029
Fe4 -0.00012 0.00132 -0.00253
Fe5 -0.00004 -0.00172 0.00388
Fe6 -0.00011 -0.00042 0.00055
Fe7 0.00002 -0.00244 -0.00008
Fe8 -0.00070 0.00162 -0.00387
Fe9 -0.00016 -0.00057 -0.00432
Fe10 -0.00005 -0.00010 0.00199
Fe11 0.00659 -0.00014 -0.00331
Fe12 0.00012 -0.00198 -0.00224
Cu1 0.00014 -0.00474 0.00314
Cu2 0.00007 0.00252 0.00204
Cu3 -0.00029 -0.00403 -0.00121
Cu4 -0.00018 0.00261 -0.00248
Cu5 -0.00013 0.00080 0.00049
Cu6 0.00002 0.00074 -0.00331
Cu7 0.00022 0.00401 0.00166
Cu8 -0.00006 0.00449 -0.00394
Cu9 0.00003 -0.00047 -0.00003
Cu10 -0.00007 0.00406 -0.00136
Cu11 -0.00006 -0.00237 0.00200
Cu12 -0.00015 -0.00080 -0.00376

Fe1 moved by -0.01500 0.00000 0.00000
O1 -0.04808 -0.00234 -0.00133
O2 0.00009 0.00076 -0.00183
O3 -0.00017 -0.00250 -0.00333
O4 -0.01212 -0.00100 0.00129
O5 0.00052 0.00099 -0.00203
O6 0.00007 -0.00042 0.00121
O7 0.00047 0.00168 0.00140
O8 -0.00027 -0.00375 -0.00185
O9 -0.01221 0.00139 0.00295
O10 -0.00008 -0.00018 -0.00198
O11 0.00018 -0.00073 -0.00213
O12 -0.03130 0.00213 0.00312
O13 0.00004 0.00140 -0.00064
O14 0.00066 -0.00069 0.00039
O15 0.00001 0.00089 0.00288
O16 0.00002 0.00891 0.00295
O17 -0.00025 0.00043 0.00345
O18 -0.00002 0.00061 -0.00059
O19 -0.00014 -0.00596 0.00110
O20 0.00035 0.00035 0.00416
O21 0.00006 0.00141 -0.00001
O22 0.00042 -0.00066 0.00075
O23 0.00010 -0.00097 0.00620
O24 -0.00015 -0.00058 -0.00021
Na1 -0.00240 -0.00011 -0.00063
Na2 -0.00324 -0.00349 -0.00106
Na3 -0.00021 0.00014 -0.00009
Na4 0.00134 -0.00051 0.00109
Na5 -0.00020 -0.00062 -0.00010
Na6 -0.00002 -0.00075 0.00090
Na7 0.00010 0.00133 -0.00077
Na8 -0.00001 -0.00072 0.00151
Na9 -0.00011 -0.00054 -0.00037
Na10 0.00016 -0.00105 -0.00040
Na11 -0.00022 0.00106 -0.00140
Na12 0.00152 -0.00180 -0.00081
Fe1 0.11917 0.00136 0.00019
Fe2 0.00008 0.00026 0.00370
Fe3 -0.00638 0.00139 -0.00064
Fe4 -0.00012 0.00129 -0.00253
Fe5 0.00021 -0.00171 0.00387
Fe6 -0.00010 -0.00044 0.00053
Fe7 0.00001 -0.00244 -0.00008
Fe8 -0.00071 0.00162 -0.00387
Fe9 0.00014 -0.00056 -0.00431
Fe10 -0.00005 -0.00010 0.00199
Fe11 -0.00669 0.00022 -0.00381
Fe12 0.00012 -0.00199 -0.00223
Cu1 0.00014 -0.00475 0.00313
Cu2 0.00008 0.00252 0.00204
Cu3 -0.00029 -0.00404 -0.00121
Cu4 -0.00018 0.00261 -0.00248
Cu5 -0.00013 0.00079 0.00049
Cu6 0.00001 0.00074 -0.00331
Cu7 0.00022 0.00401 0.00166
Cu8 -0.00005 0.00450 -0.00393
Cu9 0.00003 -0.00047 -0.00003
Cu10 -0.00007 0.00406 -0.00136
Cu11 -0.00006 -0.00237 0.00200
Cu12 -0.00014 -0.00081 -0.00376

Fe1 moved by -0.00146 0.01493 -0.00001
O1 -0.00371 0.07463 0.01427
O2 0.00009 0.00106 -0.00292
O3 -0.00017 -0.00402 -0.00496
O4 -0.00107 0.03981 0.00893
O5 0.00013 0.01089 -0.00257
O6 0.00010 -0.01000 -0.00313
O7 0.00045 -0.00264 -0.00048
O8 -0.00014 -0.00155 0.00457
O9 -0.00103 0.05730 0.00224
O10 -0.00007 -0.00199 -0.00635
O11 0.00019 -0.00374 -0.00522
O12 -0.00279 0.07022 0.01164
O13 0.00004 0.00137 0.00222
O14 0.00072 -0.00695 0.00070
O15 0.00006 -0.00210 0.00368
O16 0.00003 0.01120 0.00622
O17 -0.00005 0.00161 0.01290
O18 -0.00002 0.00000 0.00009
O19 -0.00014 -0.00766 0.00104
O20 0.00002 0.01248 0.00884
O21 0.00006 0.00209 0.00203
O22 0.00045 -0.00275 0.00278
O23 0.00010 -0.00289 0.00692
O24 -0.00016 -0.00048 0.00195
Na1 -0.00017 0.02251 -0.00083
Na2 -0.00032 0.02302 -0.00238
Na3 -0.00021 0.00076 0.00040
Na4 0.00016 0.00684 0.01552
Na5 -0.00012 0.00360 -0.00311
Na6 -0.00002 -0.00192 0.00189
Na7 0.00010 0.00169 -0.00131
Na8 -0.00001 -0.00091 0.00100
Na9 -0.00012 -0.00007 -0.00094
Na10 0.00016 -0.00027 -0.00162
Na11 -0.00012 0.00570 -0.00492
Na12 0.00022 0.00562 0.01165
Fe1 0.01043 -0.22401 -0.02114
Fe2 0.00007 0.00155 0.00764
Fe3 -0.00080 -0.04867 -0.01241
Fe4 -0.00014 0.00784 -0.00230
Fe5 0.00010 -0.00390 -0.00005
Fe6 -0.00011 0.00513 0.00654
Fe7 0.00002 -0.00254 -0.00348
Fe8 -0.00076 0.00340 -0.00569
Fe9 -0.00001 -0.00329 -0.01185
Fe10 -0.00005 0.00071 0.00266
Fe11 -0.00092 -0.04715 -0.03054
Fe12 0.00010 0.00012 -0.00394
Cu1 0.00014 -0.00382 0.00328
Cu2 0.00007 0.00134 0.00210
Cu3 -0.00029 -0.00197 -0.00033
Cu4 -0.00018 0.00244 -0.00227
Cu5 -0.00013 0.00178 0.00129
Cu6 0.00002 -0.00043 -0.00354
Cu7 0.00022 0.00389 0.00154
Cu8 -0.00005 0.00294 -0.00516
Cu9 0.00003 -0.00045 0.00013
Cu10 -0.00007 0.00476 -0.00126
Cu11 -0.00006 -0.00242 0.00176
Cu12 -0.00015 0.00006 -0.00390

Fe1 moved by 0.00146 -0.01493 0.00001
O1 0.00454 -0.07494 -0.01229
O2 0.00009 0.00042 -0.00074
O3 -0.00017 -0.00100 -0.00170
O4 0.00127 -0.03923 -0.00829
O5 0.00005 -0.00884 -0.00160
O6 0.00007 0.00923 0.00563
O7 0.00048 0.00601 0.00331
O8 -0.00014 -0.00578 -0.00837
O9 0.00109 -0.05766 0.00656
O10 -0.00007 0.00156 0.00239
O11 0.00018 0.00227 0.00099
O12 0.00201 -0.06737 -0.00614
O13 0.00004 0.00141 -0.00350
O14 0.00066 0.00561 0.00006
O15 -0.00004 0.00387 0.00207
O16 0.00003 0.00665 -0.00031
O17 -0.00006 -0.00085 -0.00594
O18 -0.00002 0.00119 -0.00128
O19 -0.00014 -0.00428 0.00115
O20 -0.00004 -0.01178 -0.00050
O21 0.00006 0.00072 -0.00210
O22 0.00038 0.00141 -0.00130
O23 0.00010 0.00095 0.00547
O24 -0.00016 -0.00064 -0.00243
Na1 0.00023 -0.02294 -0.00042
Na2 0.00040 -0.02968 0.00018
Na3 -0.00021 -0.00047 -0.00060
Na4 -0.00003 -0.00793 -0.01366
Na5 -0.00010 -0.00484 0.00283
Na6 -0.00002 0.00046 -0.00005
Na7 0.00010 0.00094 -0.00022
Na8 -0.00001 -0.00051 0.00204
Na9 -0.00011 -0.00101 0.00022
Na10 0.00016 -0.00181 0.00083
Na11 -0.00010 -0.00359 0.00218
Na12 -0.00006 -0.00918 -0.01303
Fe1 -0.01071 0.22464 0.01575
Fe2 0.00008 -0.00099 -0.00025
Fe3 0.00062 0.05038 0.01224
Fe4 -0.00010 -0.00528 -0.00277
Fe5 0.00008 0.00046 0.00791
Fe6 -0.00009 -0.00600 -0.00556
Fe7 0.00001 -0.00236 0.00336
Fe8 -0.00064 -0.00016 -0.00202
Fe9 -0.00001 0.00215 0.00319
Fe10 -0.00005 -0.00089 0.00132
Fe11 0.00084 0.04818 0.02288
Fe12 0.00013 -0.00408 -0.00050
Cu1 0.00014 -0.00567 0.00298
Cu2 0.00008 0.00369 0.00198
Cu3 -0.00030 -0.00611 -0.00210
Cu4 -0.00018 0.00278 -0.00269
Cu5 -0.00013 -0.00019 -0.00033
Cu6 0.00002 0.00188 -0.00308
Cu7 0.00022 0.00414 0.00178
Cu8 -0.00006 0.00602 -0.00273
Cu9 0.00003 -0.00047 -0.00018
Cu10 -0.00007 0.00336 -0.00146
Cu11 -0.00007 -0.00234 0.00225
Cu12 -0.00014 -0.00168 -0.00361

Fe1 moved by -0.00005 -0.00380 0.01451
O1 0.00052 0.00801 0.07582
O2 0.00009 -0.00291 -0.00476
O3 -0.00017 -0.00531 -0.00496
O4 0.00004 -0.00559 0.02545
O5 0.00010 -0.00134 -0.02184
O6 0.00009 -0.00463 0.00658
O7 0.00048 0.00118 0.00381
O8 -0.00013 0.00556 -0.01848
O9 -0.00016 -0.03318 0.04278
O10 -0.00006 -0.00866 -0.00398
O11 0.00018 -0.00422 -0.00122
O12 0.00031 0.00235 0.06999
O13 0.00005 0.00371 -0.01091
O14 0.00069 0.00574 0.00344
O15 0.00005 0.00216 0.00312
O16 0.00002 0.00842 -0.00726
O17 -0.00005 0.00555 -0.01321
O18 -0.00002 0.00047 -0.00324
O19 -0.00014 -0.00627 -0.00039
O20 0.00002 -0.00715 -0.01770
O21 0.00007 0.00221 -0.01182
O22 0.00040 0.00231 -0.00116
O23 0.00013 -0.00037 0.00508
O24 -0.00016 0.00351 -0.01095
Na1 0.00003 -0.00554 -0.01595
Na2 0.00006 -0.01434 -0.01530
Na3 -0.00021 0.00025 -0.00006
Na4 0.00005 0.01500 0.00684
Na5 -0.00011 -0.01064 0.00265
Na6 -0.00002 0.00407 0.00545
Na7 0.00010 -0.00266 0.00106
Na8 -0.00001 0.00025 0.00452
Na9 -0.00011 -0.00119 -0.00036
Na10 0.00016 -0.00313 0.00204
Na11 -0.00011 -0.00641 0.00107
Na12 0.00008 0.01100 0.00724
Fe1 -0.00115 0.03966 -0.30651
Fe2 0.00007 0.00568 0.00602
Fe3 0.00005 -0.00357 0.07410
Fe4 -0.00014 -0.00041 -0.00799
Fe5 0.00007 -0.00712 0.02605
Fe6 -0.00011 0.00505 -0.00259
Fe7 0.00000 -0.00599 0.01583
Fe8 -0.00078 -0.00012 -0.00308
Fe9 -0.00001 -0.00289 0.01562
Fe10 -0.00005 0.00171 0.00530
Fe11 0.00028 -0.00567 0.07501
Fe12 0.00014 -0.00326 0.00094
Cu1 0.00015 -0.00364 0.00363
Cu2 0.00008 0.00571 0.00128
Cu3 -0.00031 -0.00480 -0.00103
Cu4 -0.00018 0.00303 -0.00287
Cu5 -0.00013 0.00232 0.00035
Cu6 0.00002 0.00186 -0.00276
Cu7 0.00022 0.00375 0.00237
Cu8 -0.00009 0.00963 0.00068
Cu9 0.00003 -0.00050 -0.00042
Cu10 -0.00007 0.00420 -0.00168
Cu11 -0.00006 -0.00281 0.00101
Cu12 -0.00014 -0.00019 -0.00285

Fe1 moved by 0.00005 0.00380 -0.01451
O1 -0.00037 -0.00943 -0.07343
O2 0.00009 0.00443 0.00109
O3 -0.00017 0.00029 -0.00172
O4 0.00017 0.00731 -0.02599
O5 0.00007 0.00341 0.01779
O6 0.00008 0.00367 -0.00417
O7 0.00045 0.00214 -0.00101
O8 -0.00015 -0.01298 0.01477
O9 0.00025 0.03136 -0.03307
O10 -0.00008 0.00826 -0.00005
O11 0.00018 0.00271 -0.00307
O12 -0.00054 0.00142 -0.06494
O13 0.00003 -0.00093 0.00964
O14 0.00069 -0.00713 -0.00265
O15 -0.00003 -0.00041 0.00265
O16 0.00003 0.00940 0.01316
O17 -0.00006 -0.00472 0.02017
O18 -0.00002 0.00074 0.00206
O19 -0.00015 -0.00565 0.00259
O20 -0.00004 0.00791 0.02597
O21 0.00006 0.00060 0.01180
O22 0.00043 -0.00363 0.00267
O23 0.00007 -0.00158 0.00732
O24 -0.00016 -0.00466 0.01052
Na1 0.00001 0.00566 0.01454
Na2 0.00005 0.00707 0.01332
Na3 -0.00021 0.00005 -0.00013
Na4 0.00009 -0.01617 -0.00468
Na5 -0.00011 0.00944 -0.00290
Na6 -0.00002 -0.00558 -0.00363
Na7 0.00010 0.00532 -0.00260
Na8 -0.00001 -0.00169 -0.00150
Na9 -0.00012 0.00012 -0.00037
Na10 0.00016 0.00103 -0.00284
Na11 -0.00011 0.00852 -0.00387
Na12 0.00007 -0.01449 -0.00884
Fe1 0.00096 -0.03812 0.30144
Fe2 0.00008 -0.00513 0.00142
Fe3 -0.00021 0.00576 -0.07558
Fe4 -0.00010 0.00306 0.00289
Fe5 0.00010 0.00371 -0.01832
Fe6 -0.00009 -0.00584 0.00370
Fe7 0.00003 0.00111 -0.01601
Fe8 -0.00063 0.00336 -0.00466
Fe9 -0.00001 0.00172 -0.02423
Fe10 -0.00005 -0.00191 -0.00132
Fe11 -0.00037 0.00593 -0.08149
Fe12 0.00009 -0.00071 -0.00540
Cu1 0.00014 -0.00584 0.00264
Cu2 0.00007 -0.00068 0.00279
Cu3 -0.00028 -0.00327 -0.00138
Cu4 -0.00018 0.00219 -0.00209
Cu5 -0.00014 -0.00072 0.00062
Cu6 0.00001 -0.00038 -0.00385
Cu7 0.00022 0.00427 0.00095
Cu8 -0.00002 -0.00066 -0.00857
Cu9 0.00003 -0.00042 0.00037
Cu10 -0.00007 0.00392 -0.00105
Cu11 -0.00007 -0.00194 0.00299
Cu12 -0.00015 -0.00142 -0.00466

Fe2 moved by 0.01500 0.00000 0.00000
O1 0.00008 -0.00009 0.00158
O2 0.01105 0.00043 -0.00166
O3 0.06677 -0.00487 -0.00615
O4 0.00010 -0.00079 0.00127
O5 0.00009 0.00104 -0.00204
O6 -0.00044 -0.00043 0.00122
O7 0.00068 0.00170 0.00140
O8 -0.00013 -0.00370 -0.00184
O9 0.00005 0.00134 0.00300
O10 0.03788 0.00095 -0.00054
O11 0.00780 -0.00065 -0.00221
O12 -0.00011 0.00129 0.00215
O13 0.00003 0.00141 -0.00065
O14 0.00066 -0.00068 0.00039
O15 0.00001 0.00089 0.00288
O16 0.00000 0.00892 0.00294
O17 -0.00005 0.00042 0.00344
O18 0.00006 0.00058 -0.00061
O19 -0.00041 -0.00602 0.00109
O20 0.00000 0.00034 0.00414
O21 0.00011 0.00144 -0.00001
O22 0.00040 -0.00066 0.00075
O23 0.00010 -0.00098 0.00620
O24 -0.00015 -0.00057 -0.00022
Na1 0.00002 -0.00001 -0.00066
Na2 0.00005 -0.00356 -0.00104
Na3 -0.00021 0.00014 -0.00009
Na4 -0.00141 -0.00058 0.00099
Na5 -0.00011 -0.00062 -0.00012
Na6 0.00462 -0.00066 0.00088
Na7 0.00010 0.00132 -0.00077
Na8 0.00008 -0.00074 0.00153
Na9 -0.00011 -0.00054 -0.00037
Na10 0.00016 -0.00105 -0.00039
Na11 -0.00011 0.00105 -0.00140
Na12 0.00008 -0.00177 -0.00078
Fe1 -0.00009 0.00004 -0.00221
Fe2 -0.13871 0.00142 0.00544
Fe3 -0.00009 0.00104 -0.00023
Fe4 -0.00014 0.00130 -0.00253
Fe5 0.00008 -0.00173 0.00387
Fe6 0.00676 -0.00052 0.00057
Fe7 0.00002 -0.00245 -0.00006
Fe8 -0.00071 0.00161 -0.00387
Fe9 -0.00001 -0.00057 -0.00429
Fe10 0.00694 0.00023 0.00162
Fe11 -0.00005 0.00029 -0.00375
Fe12 0.00002 -0.00198 -0.00221
Cu1 0.00037 -0.00481 0.00309
Cu2 0.00005 0.00252 0.00204
Cu3 -0.00052 -0.00402 -0.00123
Cu4 -0.00016 0.00261 -0.00248
Cu5 -0.00130 0.00087 0.00048
Cu6 0.00006 0.00073 -0.00330
Cu7 0.00008 0.00402 0.00166
Cu8 -0.00007 0.00450 -0.00394
Cu9 0.00001 -0.00047 -0.00003
Cu10 0.00008 0.00407 -0.00137
Cu11 -0.00007 -0.00238 0.00200
Cu12 -0.00015 -0.00080 -0.00375

Fe2 moved by -0.01500 0.00000 0.00000
O1 0.00006 -0.00010 0.00156
O2 -0.01087 0.00059 -0.00171
O3 -0.06708 -0.00413 -0.00531
O4 0.00010 -0.00080 0.00126
O5 0.00009 0.00101 -0.00205
O6 0.00062 -0.00039 0.00121
O7 0.00025 0.00170 0.00142
O8 -0.00015 -0.00371 -0.00185
O9 0.00005 0.00134 0.00299
O10 -0.03805 0.00164 0.00032
O11 -0.00744 -0.00027 -0.00250
O12 -0.00011 0.00129 0.00214
O13 0.00004 0.00140 -0.00064
O14 0.00072 -0.00068 0.00039
O15 0.00001 0.00089 0.00288
O16 0.00005 0.00890 0.00294
O17 -0.00006 0.00042 0.00344
O18 -0.00010 0.00059 -0.00057
O19 0.00012 -0.00598 0.00110
O20 -0.00002 0.00034 0.00414
O21 0.00002 0.00142 -0.00001
O22 0.00043 -0.00066 0.00076
O23 0.00010 -0.00097 0.00620
O24 -0.00017 -0.00058 -0.00022
Na1 0.00002 -0.00001 -0.00065
Na2 0.00006 -0.00356 -0.00104
Na3 -0.00021 0.00014 -0.00009
Na4 0.00155 -0.00057 0.00102
Na5 -0.00011 -0.00061 -0.00012
Na6 -0.00466 -0.00070 0.00089
Na7 0.00010 0.00133 -0.00077
Na8 -0.00010 -0.00072 0.00152
Na9 -0.00012 -0.00054 -0.00037
Na10 0.00016 -0.00105 -0.00040
Na11 -0.00011 0.00105 -0.00140
Na12 0.00008 -0.00177 -0.00078
Fe1 -0.00009 0.00004 -0.00219
Fe2 0.13886 -0.00012 0.00321
Fe3 -0.00007 0.00105 -0.00021
Fe4 -0.00010 0.00129 -0.00255
Fe5 0.00010 -0.00171 0.00387
Fe6 -0.00696 -0.00078 0.00101
Fe7 0.00001 -0.00244 -0.00007
Fe8 -0.00070 0.00161 -0.00387
Fe9 -0.00001 -0.00056 -0.00430
Fe10 -0.00704 0.00003 0.00191
Fe11 -0.00005 0.00029 -0.00374
Fe12 0.00021 -0.00199 -0.00224
Cu1 -0.00008 -0.00474 0.00314
Cu2 0.00009 0.00252 0.00204
Cu3 -0.00007 -0.00403 -0.00123
Cu4 -0.00020 0.00260 -0.00248
Cu5 0.00104 0.00084 0.00053
Cu6 -0.00003 0.00074 -0.00330
Cu7 0.00036 0.00402 0.00167
Cu8 -0.00004 0.00450 -0.00393
Cu9 0.00005 -0.00046 -0.00003
Cu10 -0.00022 0.00406 -0.00137
Cu11 -0.00006 -0.00237 0.00200
Cu12 -0.00014 -0.00081 -0.00376

Fe2 moved by -0.00146 0.01493 -0.00001
O1 0.00007 -0.00247 -0.00386
O2 -0.00104 0.06014 -0.00642
O3 -0.00664 0.05740 0.02155
O4 0.00010 -0.00440 -0.00242
O5 0.00009 -0.00987 -0.00611
O6 0.00012 0.01092 -0.00128
O7 0.00044 0.00542 0.00603
O8 -0.00014 -0.00881 -0.00243
O9 0.00005 0.00151 0.00045
O10 -0.00451 0.07085 0.00588
O11 -0.00074 0.05493 -0.03112
O12 -0.00011 -0.00051 -0.00086
O13 0.00003 -0.00146 0.00226
O14 0.00072 0.00056 0.00114
O15 0.00003 0.00203 0.00435
O16 0.00002 0.00425 0.00406
O17 -0.00006 -0.00059 0.00353
O18 -0.00003 0.00373 0.00957
O19 -0.00012 0.00995 0.00650
O20 -0.00001 -0.00184 0.00255
O21 0.00005 -0.00692 0.00290
O22 0.00050 -0.00040 0.00347
O23 0.00010 0.00278 0.00854
O24 -0.00016 -0.00472 0.00221
Na1 0.00002 -0.00096 0.00127
Na2 0.00005 -0.00150 -0.00008
Na3 -0.00021 -0.00037 -0.00084
Na4 0.00020 0.00739 0.01664
Na5 -0.00011 0.00206 0.00049
Na6 -0.00046 0.03060 -0.00116
Na7 0.00010 0.00369 -0.00079
Na8 -0.00002 0.00420 -0.00362
Na9 -0.00011 -0.00171 -0.00087
Na10 0.00016 -0.00018 -0.00176
Na11 -0.00011 0.00103 -0.00167
Na12 0.00008 -0.00050 -0.00004
Fe1 -0.00009 0.00129 0.00369
Fe2 0.01431 -0.24228 0.01394
Fe3 -0.00008 0.00713 0.00616
Fe4 -0.00007 -0.00234 -0.00452
Fe5 0.00009 0.00647 0.00194
Fe6 -0.00059 -0.04898 -0.01035
Fe7 0.00003 0.00284 -0.00611
Fe8 -0.00091 0.00070 -0.00577
Fe9 0.00000 0.00241 -0.00560
Fe10 -0.00061 -0.05016 -0.02239
Fe11 -0.00004 0.00113 -0.00125
Fe12 0.00014 -0.00665 -0.00886
Cu1 0.00011 0.01014 0.00865
Cu2 0.00008 0.00220 0.00229
Cu3 -0.00033 -0.00052 -0.00382
Cu4 -0.00019 0.00176 -0.00255
Cu5 0.00003 0.02125 0.00203
Cu6 0.00001 0.00256 -0.00297
Cu7 0.00023 0.00361 0.00218
Cu8 -0.00006 0.00526 -0.00311
Cu9 0.00003 -0.00035 -0.00047
Cu10 -0.00010 0.00140 0.00086
Cu11 -0.00006 -0.00220 0.00174
Cu12 -0.00014 -0.00310 -0.00394

Fe2 moved by 0.00146 -0.01493 0.00001
O1 0.00007 0.00235 0.00700
O2 0.00125 -0.05599 -0.00014
O3 0.00715 -0.06232 -0.02981
O4 0.00010 0.00280 0.00492
O5 0.00009 0.01184 0.00194
O6 0.00005 -0.01182 0.00379
O7 0.00049 -0.00221 -0.00314
O8 -0.00014 0.00137 -0.00127
O9 0.00005 0.00119 0.00555
O10 0.00373 -0.07104 -0.00862
O11 0.00105 -0.05947 0.03059
O12 -0.00011 0.00311 0.00515
O13 0.00005 0.00428 -0.00353
O14 0.00066 -0.00192 -0.00032
O15 -0.00002 -0.00029 0.00143
O16 0.00004 0.01357 0.00184
O17 -0.00005 0.00145 0.00337
O18 -0.00001 -0.00246 -0.01085
O19 -0.00016 -0.02197 -0.00439
O20 -0.00001 0.00252 0.00574
O21 0.00007 0.00971 -0.00289
O22 0.00033 -0.00091 -0.00197
O23 0.00010 -0.00477 0.00385
O24 -0.00016 0.00356 -0.00263
Na1 0.00002 0.00090 -0.00262
Na2 0.00006 -0.00563 -0.00201
Na3 -0.00021 0.00068 0.00066
Na4 -0.00006 -0.00852 -0.01437
Na5 -0.00011 -0.00329 -0.00072
Na6 0.00038 -0.03155 0.00289
Na7 0.00010 -0.00104 -0.00075
Na8 0.00000 -0.00565 0.00658
Na9 -0.00012 0.00065 0.00013
Na10 0.00016 -0.00195 0.00096
Na11 -0.00011 0.00105 -0.00113
Na12 0.00008 -0.00305 -0.00151
Fe1 -0.00009 -0.00125 -0.00809
Fe2 -0.01432 0.24247 -0.00717
Fe3 -0.00008 -0.00504 -0.00652
Fe4 -0.00017 0.00498 -0.00064
Fe5 0.00008 -0.00985 0.00580
Fe6 0.00041 0.04862 0.01107
Fe7 0.00000 -0.00772 0.00592
Fe8 -0.00050 0.00254 -0.00198
Fe9 -0.00002 -0.00355 -0.00301
Fe10 0.00050 0.04960 0.02679
Fe11 -0.00005 -0.00057 -0.00625
Fe12 0.00009 0.00272 0.00446
Cu1 0.00019 -0.01954 -0.00238
Cu2 0.00007 0.00283 0.00179
Cu3 -0.00026 -0.00749 0.00142
Cu4 -0.00018 0.00345 -0.00240
Cu5 -0.00030 -0.01982 -0.00100
Cu6 0.00002 -0.00109 -0.00364
Cu7 0.00022 0.00440 0.00114
Cu8 -0.00005 0.00373 -0.00476
Cu9 0.00002 -0.00058 0.00041
Cu10 -0.00005 0.00681 -0.00356
Cu11 -0.00007 -0.00255 0.00225
Cu12 -0.00015 0.00153 -0.00355

Fe2 moved by -0.00005 -0.00380 0.01451
O1 0.00007 -0.00633 0.00028
O2 0.00013 -0.03697 0.03767
O3 -0.00072 -0.00469 0.05784
O4 0.00010 -0.00298 0.00254
O5 0.00008 -0.00287 0.00398
O6 0.00011 0.00091 -0.01455
O7 0.00041 0.01337 -0.00870
O8 -0.00014 -0.00429 0.00099
O9 0.00005 -0.00083 0.00035
O10 -0.00059 0.00935 0.06341
O11 0.00032 -0.02803 0.05971
O12 -0.00011 -0.00042 0.00083
O13 0.00005 0.00512 -0.00269
O14 0.00053 0.00092 -0.00737
O15 -0.00032 0.00510 -0.00393
O16 0.00004 0.01156 0.00211
O17 -0.00005 0.00108 0.00116
O18 -0.00004 0.00256 -0.01647
O19 -0.00013 -0.02117 -0.01724
O20 -0.00001 0.00000 0.00271
O21 0.00006 0.00986 0.00198
O22 0.00016 0.00191 -0.00778
O23 0.00007 -0.00402 -0.00025
O24 -0.00016 0.00165 -0.00011
Na1 0.00001 0.00320 0.00328
Na2 0.00006 -0.00242 -0.00109
Na3 -0.00021 -0.00269 0.00045
Na4 0.00006 0.01349 0.00797
Na5 -0.00011 -0.00047 -0.00018
Na6 -0.00004 -0.01023 -0.01581
Na7 0.00010 0.00091 -0.00081
Na8 -0.00001 -0.00827 0.00527
Na9 -0.00011 -0.00080 0.00102
Na10 0.00017 -0.00347 0.00181
Na11 -0.00012 0.00099 0.00154
Na12 0.00008 -0.00096 -0.00042
Fe1 -0.00009 0.00355 -0.00040
Fe2 0.00148 0.07257 -0.32546
Fe3 -0.00008 0.00543 -0.00412
Fe4 -0.00010 -0.00668 0.01182
Fe5 0.00009 -0.00467 -0.00261
Fe6 -0.00035 -0.01740 0.07202
Fe7 0.00001 -0.00676 0.00251
Fe8 0.00007 0.00101 0.00376
Fe9 -0.00002 -0.00238 -0.00144
Fe10 -0.00029 0.00824 0.08093
Fe11 -0.00004 0.00100 -0.00036
Fe12 0.00013 -0.00138 0.01342
Cu1 0.00018 0.01168 0.00640
Cu2 0.00008 0.00187 0.00178
Cu3 -0.00020 -0.01382 -0.00059
Cu4 -0.00018 0.00353 -0.00133
Cu5 -0.00027 -0.01852 -0.01025
Cu6 0.00002 0.00012 -0.00395
Cu7 0.00022 0.00395 0.00066
Cu8 -0.00006 0.00545 -0.00440
Cu9 0.00003 -0.00102 0.00084
Cu10 -0.00007 0.01416 0.00087
Cu11 -0.00006 -0.00248 0.00194
Cu12 -0.00015 0.00230 -0.00172

Fe2 moved by 0.00005 0.00380 -0.01451
O1 0.00007 0.00616 0.00290
O2 0.00004 0.04327 -0.04583
O3 0.00041 -0.00166 -0.06498
O4 0.00010 0.00141 0.00002
O5 0.00010 0.00498 -0.00809
O6 0.00006 -0.00183 0.01685
O7 0.00053 -0.00992 0.01156
O8 -0.00014 -0.00312 -0.00469
O9 0.00005 0.00348 0.00563
O10 0.00041 -0.00873 -0.06660
O11 0.00007 0.02097 -0.05932
O12 -0.00011 0.00302 0.00346
O13 0.00003 -0.00235 0.00141
O14 0.00085 -0.00227 0.00813
O15 0.00033 -0.00331 0.00969
O16 0.00002 0.00621 0.00376
O17 -0.00006 -0.00027 0.00572
O18 0.00000 -0.00135 0.01531
O19 -0.00015 0.00933 0.01957
O20 -0.00001 0.00065 0.00554
O21 0.00006 -0.00707 -0.00202
O22 0.00067 -0.00323 0.00927
O23 0.00013 0.00213 0.01265
O24 -0.00016 -0.00281 -0.00034
Na1 0.00003 -0.00318 -0.00459
Na2 0.00006 -0.00471 -0.00101
Na3 -0.00022 0.00297 -0.00065
Na4 0.00008 -0.01447 -0.00593
Na5 -0.00011 -0.00076 -0.00006
Na6 -0.00001 0.00858 0.01778
Na7 0.00010 0.00175 -0.00073
Na8 -0.00001 0.00690 -0.00228
Na9 -0.00012 -0.00029 -0.00175
Na10 0.00015 0.00139 -0.00260
Na11 -0.00010 0.00113 -0.00433
Na12 0.00008 -0.00260 -0.00111
Fe1 -0.00009 -0.00348 -0.00401
Fe2 -0.00134 -0.07125 0.33233
Fe3 -0.00009 -0.00338 0.00365
Fe4 -0.00014 0.00921 -0.01685
Fe5 0.00009 0.00124 0.01040
Fe6 0.00012 0.01638 -0.06972
Fe7 0.00002 0.00190 -0.00266
Fe8 -0.00148 0.00222 -0.01149
Fe9 0.00000 0.00128 -0.00714
Fe10 0.00021 -0.00833 -0.07823
Fe11 -0.00005 -0.00040 -0.00711
Fe12 0.00010 -0.00260 -0.01793
Cu1 0.00011 -0.02097 -0.00006
Cu2 0.00007 0.00318 0.00232
Cu3 -0.00039 0.00579 -0.00191
Cu4 -0.00019 0.00166 -0.00362
Cu5 0.00001 0.02020 0.01117
Cu6 0.00002 0.00138 -0.00265
Cu7 0.00022 0.00406 0.00265
Cu8 -0.00006 0.00354 -0.00345
Cu9 0.00003 0.00009 -0.00091
Cu10 -0.00007 -0.00608 -0.00356
Cu11 -0.00006 -0.00228 0.00207
Cu12 -0.00014 -0.00394 -0.00577

Fe3 moved by 0.01500 0.00000 0.00000
O1 0.01167 0.00022 0.00142
O2 0.00010 0.00076 -0.00183
O3 -0.00017 -0.00251 -0.00334
O4 0.02567 0.00091 0.00323
O5 0.04958 -0.00050 -0.00386
O6 0.00011 -0.00046 0.00121
O7 0.00047 0.00166 0.00140
O8 0.01192 -0.00386 -0.00177
O9 0.00026 0.00135 0.00303
O10 -0.00006 -0.00020 -0.00201
O11 0.00019 -0.00074 -0.00214
O12 -0.00051 0.00135 0.00215
O13 0.00004 0.00140 -0.00064
O14 0.00069 -0.00069 0.00040
O15 0.00001 0.00089 0.00289
O16 0.00001 0.00891 0.00295
O17 -0.00006 0.00042 0.00345
O18 -0.00002 0.00061 -0.00059
O19 -0.00014 -0.00596 0.00110
O20 -0.00001 0.00034 0.00415
O21 -0.00025 0.00139 -0.00001
O22 0.00042 -0.00066 0.00076
O23 0.00010 -0.00097 0.00621
O24 0.00000 -0.00060 -0.00021
Na1 0.00013 0.00001 -0.00068
Na2 -0.00155 -0.00360 -0.00108
Na3 -0.00021 0.00014 -0.00009
Na4 0.00355 -0.00057 0.00107
Na5 0.00413 -0.00059 -0.00013
Na6 -0.00122 -0.00073 0.00094
Na7 0.00023 0.00132 -0.00076
Na8 -0.00001 -0.00072 0.00151
Na9 -0.00011 -0.00054 -0.00037
Na10 0.00016 -0.00105 -0.00040
Na11 -0.00011 0.00105 -0.00140
Na12 0.00008 -0.00178 -0.00078
Fe1 0.00621 -0.00029 -0.00186
Fe2 0.00007 0.00027 0.00372
Fe3 -0.11580 0.00085 -0.00054
Fe4 -0.00012 0.00131 -0.00255
Fe5 0.00623 -0.00155 0.00374
Fe6 -0.00012 -0.00041 0.00055
Fe7 -0.00011 -0.00244 -0.00008
Fe8 -0.00071 0.00162 -0.00387
Fe9 -0.00001 -0.00056 -0.00431
Fe10 -0.00005 -0.00010 0.00199
Fe11 -0.00018 0.00028 -0.00378
Fe12 0.00012 -0.00198 -0.00224
Cu1 0.00014 -0.00474 0.00313
Cu2 0.00008 0.00251 0.00204
Cu3 -0.00029 -0.00403 -0.00121
Cu4 -0.00018 0.00261 -0.00248
Cu5 -0.00013 0.00080 0.00049
Cu6 0.00002 0.00074 -0.00331
Cu7 0.00022 0.00401 0.00166
Cu8 -0.00005 0.00449 -0.00393
Cu9 0.00003 -0.00047 -0.00003
Cu10 -0.00007 0.00406 -0.00136
Cu11 -0.00006 -0.00237 0.00200
Cu12 -0.00015 -0.00081 -0.00376

Fe3 moved by -0.01500 0.00000 0.00000
O1 -0.01152 0.00004 0.00148
O2 0.00009 0.00077 -0.00182
O3 -0.00017 -0.00250 -0.00334
O4 -0.02545 0.00010 0.00225
O5 -0.04940 -0.00102 -0.00449
O6 0.00006 -0.00045 0.00121
O7 0.00046 0.00167 0.00140
O8 -0.01220 -0.00398 -0.00174
O9 -0.00016 0.00135 0.00300
O10 -0.00008 -0.00018 -0.00201
O11 0.00017 -0.00073 -0.00214
O12 0.00029 0.00131 0.00216
O13 0.00003 0.00139 -0.00064
O14 0.00069 -0.00068 0.00040
O15 0.00001 0.00089 0.00289
O16 0.00005 0.00890 0.00295
O17 -0.00005 0.00042 0.00345
O18 -0.00002 0.00061 -0.00059
O19 -0.00014 -0.00596 0.00111
O20 -0.00001 0.00034 0.00415
O21 0.00038 0.00137 0.00000
O22 0.00042 -0.00066 0.00076
O23 0.00010 -0.00097 0.00621
O24 -0.00032 -0.00061 -0.00022
Na1 -0.00009 0.00000 -0.00067
Na2 0.00166 -0.00359 -0.00107
Na3 -0.00021 0.00014 -0.00009
Na4 -0.00342 -0.00063 0.00107
Na5 -0.00435 -0.00051 -0.00014
Na6 0.00118 -0.00073 0.00093
Na7 -0.00003 0.00132 -0.00075
Na8 -0.00001 -0.00072 0.00151
Na9 -0.00011 -0.00054 -0.00037
Na10 0.00016 -0.00105 -0.00040
Na11 -0.00011 0.00105 -0.00140
Na12 0.00008 -0.00177 -0.00078
Fe1 -0.00639 -0.00008 -0.00216
Fe2 0.00008 0.00025 0.00371
Fe3 0.11562 0.00217 0.00153
Fe4 -0.00012 0.00130 -0.00254
Fe5 -0.00605 -0.00141 0.00351
Fe6 -0.00009 -0.00043 0.00054
Fe7 0.00015 -0.00243 -0.00008
Fe8 -0.00071 0.00162 -0.00387
Fe9 -0.00001 -0.00056 -0.00431
Fe10 -0.00005 -0.00010 0.00198
Fe11 0.00009 0.00029 -0.00376
Fe12 0.00012 -0.00199 -0.00224
Cu1 0.00014 -0.00475 0.00313
Cu2 0.00007 0.00252 0.00204
Cu3 -0.00030 -0.00404 -0.00121
Cu4 -0.00018 0.00261 -0.00248
Cu5 -0.00013 0.00079 0.00049
Cu6 0.00002 0.00074 -0.00330
Cu7 0.00022 0.00401 0.00166
Cu8 -0.00006 0.00450 -0.00393
Cu9 0.00003 -0.00047 -0.00003
Cu10 -0.00007 0.00406 -0.00136
Cu11 -0.00006 -0.00237 0.00200
Cu12 -0.00014 -0.00081 -0.00376

Fe3 moved by -0.00146 0.01493 -0.00001
O1 -0.00101 0.05452 -0.00120
O2 0.00009 -0.00138 -0.00625
O3 -0.00017 -0.00623 -0.00624
O4 -0.00220 0.06779 0.00567
O5 -0.00411 0.07786 0.00983
O6 0.00009 -0.00749 0.00208
O7 0.00047 -0.00205 0.00139
O8 -0.00128 0.04810 -0.00525
O9 0.00005 0.00257 0.01236
O10 -0.00006 -0.01107 -0.00631
O11 0.00018 -0.00559 -0.00358
O12 -0.00007 0.01303 0.00474
O13 0.00004 0.00203 0.00166
O14 0.00071 -0.00261 0.00159
O15 0.00006 -0.00090 0.00369
O16 0.00003 0.00924 0.00507
O17 -0.00005 0.00019 0.00660
O18 -0.00002 0.00080 -0.00135
O19 -0.00014 -0.00794 -0.00039
O20 -0.00002 0.00199 0.00806
O21 0.00010 0.01138 -0.00052
O22 0.00044 -0.00117 0.00156
O23 0.00011 -0.00225 0.00632
O24 -0.00017 0.00185 0.00630
Na1 0.00001 0.00469 -0.00434
Na2 0.00021 0.00459 0.01222
Na3 -0.00021 0.00075 0.00000
Na4 -0.00024 0.02612 -0.00070
Na5 -0.00058 0.02784 -0.00389
Na6 0.00009 0.00678 0.01544
Na7 0.00009 0.00539 -0.00376
Na8 -0.00001 -0.00187 0.00237
Na9 -0.00012 0.00009 -0.00048
Na10 0.00016 -0.00126 -0.00097
Na11 -0.00011 0.00179 -0.00266
Na12 0.00008 -0.00316 -0.00103
Fe1 -0.00080 -0.04929 -0.02014
Fe2 0.00007 0.00634 0.00980
Fe3 0.01048 -0.23732 -0.00822
Fe4 -0.00015 0.00517 -0.00457
Fe5 -0.00058 -0.05185 -0.00460
Fe6 -0.00012 0.00733 0.00050
Fe7 0.00003 -0.00453 -0.00425
Fe8 -0.00077 0.00234 -0.00487
Fe9 -0.00001 -0.00049 -0.00828
Fe10 -0.00005 0.00152 0.00561
Fe11 -0.00005 -0.00179 -0.01155
Fe12 0.00011 -0.00099 -0.00210
Cu1 0.00015 -0.00325 0.00331
Cu2 0.00007 -0.00023 0.00223
Cu3 -0.00029 -0.00182 -0.00078
Cu4 -0.00018 0.00164 -0.00222
Cu5 -0.00012 0.00213 0.00151
Cu6 0.00002 0.00062 -0.00355
Cu7 0.00022 0.00403 0.00135
Cu8 -0.00005 0.00375 -0.00487
Cu9 0.00003 -0.00055 0.00017
Cu10 -0.00007 0.00517 -0.00107
Cu11 -0.00006 -0.00231 0.00215
Cu12 -0.00015 -0.00025 -0.00378

Fe3 moved by 0.00146 -0.01493 0.00001
O1 0.00112 -0.05710 0.00695
O2 0.00009 0.00286 0.00262
O3 -0.00017 0.00123 -0.00041
O4 0.00187 -0.06894 -0.00185
O5 0.00503 -0.07607 -0.01534
O6 0.00008 0.00664 0.00032
O7 0.00046 0.00541 0.00141
O8 0.00102 -0.05331 -0.00084
O9 0.00006 0.00002 -0.00627
O10 -0.00009 0.01081 0.00238
O11 0.00018 0.00415 -0.00069
O12 -0.00015 -0.01043 -0.00038
O13 0.00004 0.00076 -0.00298
O14 0.00067 0.00123 -0.00082
O15 -0.00005 0.00268 0.00207
O16 0.00003 0.00863 0.00080
O17 -0.00006 0.00064 0.00031
O18 -0.00002 0.00039 0.00017
O19 -0.00014 -0.00400 0.00260
O20 -0.00001 -0.00128 0.00028
O21 0.00003 -0.00857 0.00043
O22 0.00040 -0.00017 -0.00005
O23 0.00009 0.00030 0.00609
O24 -0.00016 -0.00292 -0.00685
Na1 0.00003 -0.00470 0.00307
Na2 -0.00009 -0.01169 -0.01412
Na3 -0.00021 -0.00047 -0.00019
Na4 0.00041 -0.02771 0.00289
Na5 0.00033 -0.02856 0.00352
Na6 -0.00013 -0.00827 -0.01383
Na7 0.00011 -0.00276 0.00219
Na8 -0.00001 0.00046 0.00067
Na9 -0.00011 -0.00118 -0.00026
Na10 0.00016 -0.00082 0.00018
Na11 -0.00011 0.00033 -0.00014
Na12 0.00008 -0.00042 -0.00055
Fe1 0.00064 0.04977 0.01547
Fe2 0.00009 -0.00583 -0.00245
Fe3 -0.01082 0.23929 0.00763
Fe4 -0.00010 -0.00258 -0.00048
Fe5 0.00074 0.04807 0.01269
Fe6 -0.00009 -0.00824 0.00061
Fe7 0.00001 -0.00037 0.00420
Fe8 -0.00064 0.00090 -0.00287
Fe9 -0.00001 -0.00065 -0.00033
Fe10 -0.00005 -0.00170 -0.00165
Fe11 -0.00005 0.00237 0.00395
Fe12 0.00012 -0.00297 -0.00237
Cu1 0.00014 -0.00625 0.00296
Cu2 0.00008 0.00522 0.00185
Cu3 -0.00029 -0.00624 -0.00165
Cu4 -0.00018 0.00358 -0.00273
Cu5 -0.00014 -0.00056 -0.00052
Cu6 0.00002 0.00083 -0.00306
Cu7 0.00022 0.00400 0.00197
Cu8 -0.00006 0.00523 -0.00301
Cu9 0.00003 -0.00038 -0.00022
Cu10 -0.00007 0.00296 -0.00166
Cu11 -0.00006 -0.00244 0.00185
Cu12 -0.00014 -0.00137 -0.00373

Fe3 moved by -0.00005 -0.00380 0.01451
O1 -0.00007 -0.03518 0.04675
O2 0.00010 -0.00702 -0.00323
O3 -0.00017 -0.00471 -0.00260
O4 0.00038 -0.00426 0.06670
O5 0.00016 0.00876 0.07337
O6 0.00008 0.00779 0.00436
O7 0.00048 0.00384 0.00269
O8 -0.00022 -0.02252 0.03387
O9 0.00005 0.00758 -0.01624
O10 -0.00007 -0.00410 0.00445
O11 0.00018 -0.00058 0.00072
O12 -0.00010 -0.00586 -0.01808
O13 0.00005 0.00346 -0.01355
O14 0.00065 0.00307 -0.00046
O15 -0.00005 0.00208 0.00170
O16 0.00004 0.01468 -0.00684
O17 -0.00005 0.00383 -0.00749
O18 -0.00002 -0.00254 -0.00354
O19 -0.00014 -0.00854 -0.00011
O20 -0.00001 -0.00073 -0.00837
O21 0.00008 -0.00174 -0.01993
O22 0.00033 -0.00022 -0.00196
O23 0.00009 -0.00147 0.00472
O24 -0.00015 0.00775 -0.01914
Na1 0.00002 -0.00888 0.00204
Na2 0.00005 0.01127 0.00495
Na3 -0.00021 -0.00085 -0.00025
Na4 0.00007 -0.00952 -0.01585
Na5 -0.00011 -0.01341 -0.01491
Na6 -0.00002 0.01408 0.00647
Na7 0.00010 -0.00855 0.00302
Na8 0.00000 0.00368 0.00595
Na9 -0.00012 -0.00102 -0.00023
Na10 0.00017 -0.00069 0.00262
Na11 -0.00011 -0.00178 0.00124
Na12 0.00008 0.00307 0.00333
Fe1 0.00007 0.00062 0.07457
Fe2 0.00007 0.00491 -0.00011
Fe3 -0.00046 0.05410 -0.31642
Fe4 -0.00012 -0.00292 -0.00183
Fe5 0.00016 -0.00140 0.07937
Fe6 -0.00010 -0.00334 -0.00646
Fe7 -0.00001 -0.00896 0.02433
Fe8 -0.00054 0.00099 -0.00163
Fe9 -0.00003 -0.00534 0.01147
Fe10 -0.00006 0.00463 0.00434
Fe11 -0.00004 -0.00371 0.01948
Fe12 0.00012 -0.00074 0.00092
Cu1 0.00014 -0.00387 0.00356
Cu2 0.00008 0.00321 0.00328
Cu3 -0.00030 -0.00470 -0.00193
Cu4 -0.00018 0.00500 -0.00266
Cu5 -0.00013 0.00024 0.00044
Cu6 0.00002 -0.00155 -0.00342
Cu7 0.00022 0.00407 0.00206
Cu8 -0.00007 0.00607 -0.00200
Cu9 0.00003 -0.00018 -0.00007
Cu10 -0.00007 0.00474 -0.00167
Cu11 -0.00006 -0.00271 0.00144
Cu12 -0.00015 -0.00007 -0.00343

Fe3 moved by 0.00005 0.00380 -0.01451
O1 0.00020 0.03042 -0.03917
O2 0.00008 0.00854 -0.00046
O3 -0.00017 -0.00030 -0.00408
O4 -0.00019 0.00368 -0.06346
O5 0.00004 -0.00783 -0.07807
O6 0.00009 -0.00867 -0.00190
O7 0.00046 -0.00051 0.00013
O8 -0.00006 0.01936 -0.04177
O9 0.00005 -0.00490 0.02222
O10 -0.00008 0.00362 -0.00845
O11 0.00018 -0.00093 -0.00499
O12 -0.00012 0.00847 0.02230
O13 0.00003 -0.00069 0.01229
O14 0.00073 -0.00444 0.00126
O15 0.00006 -0.00033 0.00407
O16 0.00002 0.00310 0.01274
O17 -0.00006 -0.00300 0.01438
O18 -0.00002 0.00377 0.00235
O19 -0.00015 -0.00338 0.00230
O20 -0.00002 0.00141 0.01664
O21 0.00005 0.00458 0.02000
O22 0.00050 -0.00109 0.00346
O23 0.00010 -0.00046 0.00767
O24 -0.00017 -0.00893 0.01873
Na1 0.00001 0.00884 -0.00336
Na2 0.00006 -0.01834 -0.00712
Na3 -0.00021 0.00116 0.00005
Na4 0.00007 0.00856 0.01781
Na5 -0.00011 0.01206 0.01482
Na6 -0.00002 -0.01566 -0.00457
Na7 0.00010 0.01125 -0.00458
Na8 -0.00001 -0.00514 -0.00294
Na9 -0.00011 -0.00005 -0.00048
Na10 0.00015 -0.00142 -0.00343
Na11 -0.00011 0.00387 -0.00404
Na12 0.00008 -0.00662 -0.00486
Fe1 -0.00025 -0.00071 -0.07790
Fe2 0.00008 -0.00433 0.00755
Fe3 0.00029 -0.05142 0.31563
Fe4 -0.00012 0.00554 -0.00328
Fe5 0.00001 -0.00197 -0.07271
Fe6 -0.00011 0.00253 0.00750
Fe7 0.00004 0.00413 -0.02458
Fe8 -0.00087 0.00225 -0.00610
Fe9 0.00001 0.00423 -0.02008
Fe10 -0.00004 -0.00484 -0.00034
Fe11 -0.00005 0.00427 -0.02694
Fe12 0.00011 -0.00324 -0.00537
Cu1 0.00014 -0.00562 0.00270
Cu2 0.00007 0.00183 0.00078
Cu3 -0.00029 -0.00338 -0.00048
Cu4 -0.00018 0.00021 -0.00230
Cu5 -0.00013 0.00137 0.00053
Cu6 0.00001 0.00303 -0.00318
Cu7 0.00022 0.00396 0.00126
Cu8 -0.00004 0.00293 -0.00586
Cu9 0.00003 -0.00075 0.00002
Cu10 -0.00007 0.00338 -0.00105
Cu11 -0.00007 -0.00204 0.00257
Cu12 -0.00015 -0.00155 -0.00408

Fe4 moved by 0.01500 0.00000 0.00000
O1 0.00009 -0.00003 0.00160
O2 0.00011 0.00074 -0.00182
O3 -0.00016 -0.00257 -0.00335
O4 0.00010 -0.00077 0.00128
O5 0.00009 0.00106 -0.00205
O6 0.00700 0.00004 0.00050
O7 0.03390 0.00143 0.00129
O8 -0.00014 -0.00369 -0.00185
O9 0.00005 0.00131 0.00302
O10 0.00037 -0.00023 -0.00208
O11 0.00030 -0.00087 -0.00217
O12 -0.00011 0.00130 0.00216
O13 0.00004 0.00146 -0.00063
O14 0.06376 -0.00034 0.00209
O15 0.01090 0.00118 0.00332
O16 0.00003 0.00895 0.00293
O17 -0.00004 0.00044 0.00341
O18 -0.00003 0.00055 -0.00047
O19 -0.00013 -0.00608 0.00115
O20 -0.00001 0.00035 0.00415
O21 0.00006 0.00143 -0.00001
O22 0.00024 -0.00002 0.00145
O23 0.00042 -0.00142 0.00613
O24 -0.00016 -0.00056 -0.00022
Na1 0.00243 0.00011 -0.00075
Na2 0.00005 -0.00355 -0.00104
Na3 0.00365 0.00082 -0.00025
Na4 0.00014 -0.00060 0.00105
Na5 -0.00011 -0.00063 -0.00012
Na6 -0.00002 -0.00076 0.00091
Na7 0.00010 0.00132 -0.00077
Na8 -0.00001 -0.00074 0.00148
Na9 -0.00004 -0.00047 -0.00021
Na10 0.00016 -0.00110 -0.00037
Na11 -0.00184 0.00098 -0.00144
Na12 0.00008 -0.00176 -0.00078
Fe1 -0.00009 0.00002 -0.00225
Fe2 0.00005 0.00033 0.00376
Fe3 -0.00008 0.00101 -0.00022
Fe4 -0.13381 0.00159 -0.01027
Fe5 0.00009 -0.00174 0.00388
Fe6 0.00727 0.00007 0.00036
Fe7 0.00002 -0.00248 -0.00007
Fe8 0.00662 -0.00108 0.00270
Fe9 -0.00001 -0.00061 -0.00428
Fe10 -0.00005 -0.00003 0.00193
Fe11 -0.00005 0.00030 -0.00374
Fe12 0.00015 -0.00170 -0.00270
Cu1 0.00015 -0.00472 0.00314
Cu2 0.00002 0.00252 0.00204
Cu3 -0.00105 -0.00411 -0.00131
Cu4 -0.00014 0.00261 -0.00247
Cu5 -0.00016 0.00083 0.00050
Cu6 0.00002 0.00072 -0.00330
Cu7 0.00023 0.00401 0.00166
Cu8 -0.00006 0.00449 -0.00394
Cu9 0.00003 -0.00047 -0.00002
Cu10 -0.00007 0.00411 -0.00136
Cu11 -0.00007 -0.00237 0.00200
Cu12 -0.00014 -0.00074 -0.00378

Fe4 moved by -0.01500 0.00000 0.00000
O1 0.00005 -0.00011 0.00157
O2 0.00008 0.00077 -0.00186
O3 -0.00017 -0.00246 -0.00334
O4 0.00010 -0.00082 0.00126
O5 0.00009 0.00102 -0.00206
O6 -0.00687 -0.00099 0.00202
O7 -0.03299 -0.00022 -0.00209
O8 -0.00014 -0.00373 -0.00186
O9 0.00005 0.00133 0.00299
O10 -0.00052 -0.00019 -0.00196
O11 0.00006 -0.00064 -0.00211
O12 -0.00011 0.00128 0.00214
O13 0.00004 0.00133 -0.00067
O14 -0.06247 0.00342 0.00362
O15 -0.01083 0.00097 0.00251
O16 0.00003 0.00886 0.00294
O17 -0.00007 0.00037 0.00346
O18 -0.00001 0.00067 -0.00071
O19 -0.00016 -0.00586 0.00105
O20 -0.00001 0.00031 0.00413
O21 0.00006 0.00140 -0.00003
O22 0.00057 -0.00126 -0.00005
O23 -0.00023 -0.00051 0.00634
O24 -0.00016 -0.00059 -0.00023
Na1 -0.00239 -0.00004 -0.00063
Na2 0.00006 -0.00357 -0.00106
Na3 -0.00405 -0.00062 0.00012
Na4 -0.00001 -0.00053 0.00104
Na5 -0.00011 -0.00060 -0.00011
Na6 -0.00002 -0.00074 0.00091
Na7 0.00010 0.00134 -0.00076
Na8 -0.00001 -0.00070 0.00154
Na9 -0.00019 -0.00057 -0.00057
Na10 0.00016 -0.00101 -0.00042
Na11 0.00162 0.00107 -0.00140
Na12 0.00008 -0.00178 -0.00077
Fe1 -0.00009 0.00006 -0.00219
Fe2 0.00010 0.00023 0.00369
Fe3 -0.00008 0.00106 -0.00021
Fe4 0.13376 -0.00121 0.00372
Fe5 0.00009 -0.00170 0.00390
Fe6 -0.00748 -0.00075 0.00061
Fe7 0.00002 -0.00240 -0.00006
Fe8 -0.00805 0.00383 -0.01015
Fe9 -0.00001 -0.00050 -0.00430
Fe10 -0.00005 -0.00017 0.00206
Fe11 -0.00005 0.00031 -0.00375
Fe12 0.00008 -0.00230 -0.00176
Cu1 0.00014 -0.00477 0.00313
Cu2 0.00013 0.00252 0.00203
Cu3 0.00045 -0.00397 -0.00115
Cu4 -0.00023 0.00261 -0.00248
Cu5 -0.00010 0.00077 0.00048
Cu6 0.00002 0.00076 -0.00331
Cu7 0.00022 0.00402 0.00167
Cu8 -0.00006 0.00451 -0.00392
Cu9 0.00003 -0.00046 -0.00003
Cu10 -0.00007 0.00402 -0.00137
Cu11 -0.00006 -0.00238 0.00199
Cu12 -0.00016 -0.00086 -0.00374

Fe4 moved by -0.00146 0.01493 -0.00001
O1 0.00006 -0.00703 0.00292
O2 0.00009 0.00128 0.00197
O3 -0.00017 0.00058 0.00073
O4 0.00010 -0.00460 0.00211
O5 0.00009 -0.00105 0.00009
O6 -0.00058 0.02793 0.02367
O7 -0.00159 0.05418 0.00563
O8 -0.00014 -0.00572 -0.00056
O9 0.00005 -0.00841 -0.00154
O10 -0.00013 0.00159 0.00944
O11 0.00018 0.01347 0.00430
O12 -0.00011 -0.00280 0.00066
O13 0.00004 0.00177 -0.00146
O14 -0.00547 0.08314 0.02671
O15 -0.00112 0.06060 -0.00318
O16 0.00002 0.00621 0.00102
O17 -0.00007 -0.00263 -0.00195
O18 -0.00004 0.00166 0.00151
O19 -0.00014 -0.00484 0.00363
O20 -0.00001 -0.00311 0.00009
O21 0.00006 0.00107 0.00111
O22 0.00039 0.01161 0.00263
O23 0.00039 -0.00194 0.01322
O24 -0.00016 -0.00186 0.00034
Na1 -0.00013 0.02499 -0.00063
Na2 0.00005 -0.00218 -0.00118
Na3 0.00034 0.02705 0.00504
Na4 0.00006 0.00463 -0.00322
Na5 -0.00011 0.00085 -0.00003
Na6 -0.00002 -0.00020 -0.00072
Na7 0.00010 0.00234 -0.00089
Na8 -0.00001 -0.00125 0.00080
Na9 -0.00012 0.00523 -0.00446
Na10 0.00014 -0.00255 0.00145
Na11 -0.00001 0.00904 0.01679
Na12 0.00008 -0.00048 0.00024
Fe1 -0.00008 0.00662 -0.00229
Fe2 0.00009 -0.00340 -0.00541
Fe3 -0.00008 0.00492 -0.00358
Fe4 0.01450 -0.22780 -0.03146
Fe5 0.00009 -0.00022 0.00151
Fe6 -0.00072 -0.04508 -0.03268
Fe7 0.00002 -0.00159 -0.00044
Fe8 -0.00550 -0.03486 -0.02750
Fe9 0.00000 0.00143 0.00065
Fe10 -0.00005 -0.00101 -0.00238
Fe11 -0.00003 0.00562 0.00316
Fe12 0.00013 -0.00526 -0.00651
Cu1 0.00014 -0.00616 0.00295
Cu2 0.00007 0.00194 0.00141
Cu3 -0.00015 0.00251 0.00743
Cu4 -0.00018 0.00283 -0.00265
Cu5 -0.00016 -0.00247 -0.00062
Cu6 0.00002 0.00209 -0.00288
Cu7 0.00023 0.00380 0.00157
Cu8 -0.00007 0.00612 -0.00266
Cu9 0.00003 -0.00040 -0.00015
Cu10 -0.00007 0.00340 -0.00158
Cu11 -0.00006 -0.00263 0.00184
Cu12 -0.00014 0.00087 -0.00416

Fe4 moved by 0.00146 -0.01493 0.00001
O1 0.00008 0.00683 0.00027
O2 0.00010 0.00023 -0.00565
O3 -0.00016 -0.00560 -0.00742
O4 0.00010 0.00300 0.00045
O5 0.00009 0.00312 -0.00419
O6 0.00074 -0.02678 -0.02258
O7 0.00295 -0.05083 -0.00362
O8 -0.00014 -0.00170 -0.00313
O9 0.00005 0.01097 0.00748
O10 -0.00002 -0.00193 -0.01347
O11 0.00018 -0.01493 -0.00862
O12 -0.00011 0.00538 0.00363
O13 0.00003 0.00103 0.00017
O14 0.00598 -0.08419 -0.02427
O15 0.00132 -0.06334 0.01236
O16 0.00003 0.01160 0.00485
O17 -0.00004 0.00348 0.00881
O18 0.00000 -0.00044 -0.00269
O19 -0.00014 -0.00709 -0.00143
O20 -0.00001 0.00377 0.00816
O21 0.00006 0.00176 -0.00114
O22 0.00046 -0.01301 -0.00116
O23 -0.00020 0.00000 -0.00081
O24 -0.00016 0.00071 -0.00078
Na1 0.00015 -0.02456 -0.00075
Na2 0.00006 -0.00493 -0.00092
Na3 -0.00077 -0.02727 -0.00525
Na4 0.00008 -0.00571 0.00524
Na5 -0.00011 -0.00208 -0.00021
Na6 -0.00002 -0.00131 0.00255
Na7 0.00010 0.00032 -0.00064
Na8 -0.00001 -0.00020 0.00222
Na9 -0.00012 -0.00636 0.00377
Na10 0.00018 0.00044 -0.00226
Na11 -0.00021 -0.00693 -0.01934
Na12 0.00008 -0.00307 -0.00178
Fe1 -0.00010 -0.00650 -0.00215
Fe2 0.00007 0.00394 0.01288
Fe3 -0.00009 -0.00283 0.00310
Fe4 -0.01445 0.23267 0.02316
Fe5 0.00009 -0.00321 0.00626
Fe6 0.00049 0.04373 0.03394
Fe7 0.00002 -0.00329 0.00029
Fe8 0.00409 0.03852 0.01974
Fe9 -0.00002 -0.00255 -0.00922
Fe10 -0.00005 0.00082 0.00638
Fe11 -0.00006 -0.00501 -0.01058
Fe12 0.00010 0.00129 0.00207
Cu1 0.00015 -0.00331 0.00332
Cu2 0.00008 0.00309 0.00268
Cu3 -0.00043 -0.01047 -0.00978
Cu4 -0.00018 0.00238 -0.00231
Cu5 -0.00010 0.00410 0.00161
Cu6 0.00002 -0.00061 -0.00373
Cu7 0.00022 0.00422 0.00175
Cu8 -0.00005 0.00288 -0.00520
Cu9 0.00002 -0.00053 0.00010
Cu10 -0.00007 0.00473 -0.00114
Cu11 -0.00007 -0.00212 0.00216
Cu12 -0.00015 -0.00248 -0.00335

Fe4 moved by -0.00005 -0.00380 0.01451
O1 0.00008 0.00577 0.00378
O2 0.00010 0.00250 -0.00983
O3 -0.00016 -0.00369 -0.01106
O4 0.00010 0.00070 0.00182
O5 0.00009 0.00385 -0.00347
O6 -0.00018 -0.00619 0.01669
O7 0.00112 0.00197 0.05875
O8 -0.00014 -0.00268 -0.00305
O9 0.00004 -0.00217 0.00776
O10 -0.00008 0.00317 -0.01571
O11 0.00020 -0.01042 -0.01965
O12 -0.00011 0.00094 0.00437
O13 0.00003 -0.00133 -0.00346
O14 -0.00086 0.01387 0.07192
O15 0.00278 -0.02965 0.04455
O16 0.00003 0.00635 0.00134
O17 -0.00006 -0.00652 0.00133
O18 0.00001 0.00266 -0.01064
O19 -0.00012 -0.00090 -0.00577
O20 -0.00001 -0.00163 0.00429
O21 0.00006 0.00162 -0.00228
O22 0.00004 0.00238 -0.01974
O23 0.00002 0.01206 -0.00582
O24 -0.00016 -0.00095 -0.00201
Na1 0.00002 -0.00497 -0.01476
Na2 0.00005 -0.00319 -0.00062
Na3 -0.00042 -0.00676 -0.01537
Na4 0.00007 -0.00694 0.00324
Na5 -0.00011 -0.00087 -0.00013
Na6 -0.00002 -0.00250 0.00302
Na7 0.00010 0.00133 -0.00048
Na8 -0.00001 -0.00015 0.00416
Na9 0.00005 -0.01100 0.00443
Na10 0.00023 0.00277 0.00421
Na11 -0.00020 0.01734 0.00694
Na12 0.00008 -0.00087 -0.00123
Fe1 -0.00009 -0.00142 -0.00756
Fe2 0.00008 -0.00067 0.01984
Fe3 -0.00008 -0.00193 0.00084
Fe4 -0.00693 0.03366 -0.27447
Fe5 0.00009 -0.00283 0.00685
Fe6 -0.00022 -0.00745 0.06751
Fe7 0.00002 -0.00127 0.00312
Fe8 0.00506 -0.00615 0.05369
Fe9 0.00000 0.00345 -0.00148
Fe10 -0.00005 -0.00344 0.01347
Fe11 -0.00004 0.00454 -0.00675
Fe12 0.00010 -0.01292 0.01621
Cu1 0.00014 -0.00285 0.00330
Cu2 0.00006 0.00325 0.00211
Cu3 -0.00031 0.00849 0.01105
Cu4 -0.00018 0.00212 -0.00301
Cu5 -0.00012 0.00620 0.00313
Cu6 0.00002 0.00190 -0.00312
Cu7 0.00022 0.00342 0.00221
Cu8 -0.00006 0.00441 -0.00310
Cu9 0.00003 -0.00073 -0.00058
Cu10 -0.00008 0.00239 -0.00104
Cu11 -0.00006 -0.00184 0.00205
Cu12 -0.00015 -0.00638 -0.00199

Fe4 moved by 0.00005 0.00380 -0.01451
O1 0.00007 -0.00595 -0.00063
O2 0.00009 -0.00098 0.00617
O3 -0.00018 -0.00129 0.00440
O4 0.00010 -0.00228 0.00072
O5 0.00009 -0.00179 -0.00064
O6 0.00034 0.00769 -0.01632
O7 -0.00021 -0.00014 -0.05736
O8 -0.00014 -0.00474 -0.00066
O9 0.00007 0.00490 -0.00178
O10 -0.00007 -0.00358 0.01172
O11 0.00016 0.00900 0.01547
O12 -0.00011 0.00170 -0.00008
O13 0.00004 0.00409 0.00217
O14 0.00223 -0.01422 -0.07088
O15 -0.00260 0.02687 -0.03583
O16 0.00003 0.01144 0.00454
O17 -0.00005 0.00733 0.00558
O18 -0.00005 -0.00141 0.00939
O19 -0.00016 -0.01096 0.00794
O20 -0.00001 0.00230 0.00399
O21 0.00006 0.00119 0.00225
O22 0.00084 -0.00366 0.02110
O23 0.00019 -0.01386 0.01811
O24 -0.00016 -0.00022 0.00157
Na1 0.00002 0.00485 0.01354
Na2 0.00006 -0.00394 -0.00149
Na3 0.00000 0.00719 0.01510
Na4 0.00007 0.00587 -0.00119
Na5 -0.00011 -0.00035 -0.00011
Na6 -0.00002 0.00101 -0.00120
Na7 0.00010 0.00133 -0.00106
Na8 -0.00001 -0.00128 -0.00112
Na9 -0.00028 0.00981 -0.00513
Na10 0.00010 -0.00481 -0.00496
Na11 -0.00003 -0.01509 -0.00981
Na12 0.00008 -0.00269 -0.00030
Fe1 -0.00009 0.00147 0.00317
Fe2 0.00007 0.00123 -0.01248
Fe3 -0.00008 0.00401 -0.00128
Fe4 0.00633 -0.02872 0.26981
Fe5 0.00009 -0.00059 0.00092
Fe6 0.00001 0.00684 -0.06719
Fe7 0.00002 -0.00359 -0.00327
Fe8 -0.00631 0.00922 -0.06080
Fe9 -0.00002 -0.00455 -0.00712
Fe10 -0.00005 0.00321 -0.00945
Fe11 -0.00006 -0.00398 -0.00076
Fe12 0.00013 0.00881 -0.02050
Cu1 0.00015 -0.00665 0.00297
Cu2 0.00009 0.00177 0.00197
Cu3 -0.00028 -0.01654 -0.01339
Cu4 -0.00018 0.00309 -0.00196
Cu5 -0.00015 -0.00463 -0.00218
Cu6 0.00002 -0.00042 -0.00349
Cu7 0.00022 0.00460 0.00111
Cu8 -0.00006 0.00459 -0.00476
Cu9 0.00002 -0.00020 0.00054
Cu10 -0.00007 0.00571 -0.00168
Cu11 -0.00007 -0.00290 0.00195
Cu12 -0.00015 0.00472 -0.00551

Fe5 moved by 0.01500 0.00000 0.00000
O1 0.00023 -0.00006 0.00159
O2 0.00010 0.00076 -0.00185
O3 -0.00016 -0.00251 -0.00334
O4 -0.00032 -0.00075 0.00127
O5 0.01105 0.00131 -0.00221
O6 0.00009 -0.00044 0.00122
O7 0.00047 0.00167 0.00141
O8 0.03272 -0.00204 0.00007
O9 0.00004 0.00134 0.00300
O10 -0.00004 -0.00022 -0.00200
O11 0.00019 -0.00074 -0.00214
O12 -0.00011 0.00130 0.00216
O13 -0.00022 0.00137 -0.00064
O14 0.00069 -0.00068 0.00040
O15 0.00001 0.00089 0.00289
O16 0.00015 0.00889 0.00296
O17 -0.00004 0.00042 0.00345
O18 -0.00001 0.00062 -0.00059
O19 -0.00014 -0.00596 0.00110
O20 -0.00003 0.00034 0.00415
O21 0.04455 -0.00015 -0.00189
O22 0.00042 -0.00066 0.00076
O23 0.00010 -0.00097 0.00621
O24 0.01157 -0.00077 -0.00011
Na1 0.00002 -0.00001 -0.00067
Na2 0.00005 -0.00356 -0.00104
Na3 -0.00021 0.00014 -0.00009
Na4 0.00016 -0.00053 0.00103
Na5 -0.00205 -0.00066 -0.00016
Na6 0.00435 -0.00084 0.00094
Na7 0.00363 0.00136 -0.00078
Na8 -0.00124 -0.00068 0.00156
Na9 -0.00011 -0.00054 -0.00037
Na10 0.00016 -0.00105 -0.00040
Na11 -0.00011 0.00105 -0.00140
Na12 0.00008 -0.00177 -0.00078
Fe1 -0.00022 0.00003 -0.00222
Fe2 0.00007 0.00028 0.00372
Fe3 0.00606 0.00076 0.00011
Fe4 -0.00012 0.00130 -0.00255
Fe5 -0.11698 -0.00177 0.00366
Fe6 -0.00010 -0.00041 0.00053
Fe7 0.00677 -0.00227 -0.00020
Fe8 -0.00071 0.00161 -0.00387
Fe9 -0.00015 -0.00056 -0.00431
Fe10 -0.00006 -0.00010 0.00200
Fe11 -0.00004 0.00029 -0.00376
Fe12 0.00012 -0.00199 -0.00223
Cu1 0.00014 -0.00474 0.00313
Cu2 0.00006 0.00251 0.00204
Cu3 -0.00030 -0.00403 -0.00121
Cu4 -0.00019 0.00261 -0.00247
Cu5 -0.00013 0.00080 0.00049
Cu6 -0.00001 0.00074 -0.00330
Cu7 0.00022 0.00401 0.00166
Cu8 -0.00006 0.00450 -0.00393
Cu9 0.00003 -0.00047 -0.00003
Cu10 -0.00007 0.00406 -0.00136
Cu11 -0.00006 -0.00237 0.00200
Cu12 -0.00015 -0.00081 -0.00376

Fe5 moved by -0.01500 0.00000 0.00000
O1 -0.00009 -0.00007 0.00157
O2 0.00008 0.00077 -0.00184
O3 -0.00018 -0.00250 -0.00334
O4 0.00053 -0.00078 0.00127
O5 -0.01087 0.00119 -0.00218
O6 0.00009 -0.00044 0.00122
O7 0.00047 0.00167 0.00141
O8 -0.03299 -0.00250 -0.00049
O9 0.00006 0.00134 0.00299
O10 -0.00010 -0.00020 -0.00200
O11 0.00018 -0.00074 -0.00214
O12 -0.00011 0.00129 0.00215
O13 0.00029 0.00135 -0.00064
O14 0.00069 -0.00068 0.00040
O15 0.00001 0.00089 0.00289
O16 -0.00009 0.00889 0.00293
O17 -0.00007 0.00042 0.00344
O18 -0.00003 0.00062 -0.00058
O19 -0.00015 -0.00596 0.00110
O20 0.00000 0.00034 0.00414
O21 -0.04443 -0.00038 -0.00218
O22 0.00041 -0.00066 0.00076
O23 0.00010 -0.00097 0.00621
O24 -0.01189 -0.00098 0.00003
Na1 0.00002 -0.00001 -0.00066
Na2 0.00006 -0.00356 -0.00104
Na3 -0.00021 0.00014 -0.00009
Na4 -0.00002 -0.00054 0.00103
Na5 0.00183 -0.00065 -0.00016
Na6 -0.00439 -0.00079 0.00093
Na7 -0.00343 0.00140 -0.00079
Na8 0.00123 -0.00071 0.00152
Na9 -0.00011 -0.00054 -0.00037
Na10 0.00016 -0.00105 -0.00040
Na11 -0.00011 0.00105 -0.00140
Na12 0.00008 -0.00177 -0.00078
Fe1 0.00004 0.00004 -0.00220
Fe2 0.00009 0.00027 0.00372
Fe3 -0.00622 0.00090 -0.00009
Fe4 -0.00012 0.00130 -0.00254
Fe5 0.11714 -0.00106 0.00489
Fe6 -0.00010 -0.00042 0.00053
Fe7 -0.00673 -0.00212 -0.00048
Fe8 -0.00071 0.00161 -0.00387
Fe9 0.00013 -0.00056 -0.00429
Fe10 -0.00004 -0.00011 0.00199
Fe11 -0.00005 0.00029 -0.00375
Fe12 0.00012 -0.00199 -0.00224
Cu1 0.00015 -0.00474 0.00313
Cu2 0.00009 0.00251 0.00204
Cu3 -0.00029 -0.00403 -0.00121
Cu4 -0.00018 0.00261 -0.00247
Cu5 -0.00013 0.00079 0.00049
Cu6 0.00004 0.00073 -0.00330
Cu7 0.00022 0.00402 0.00166
Cu8 -0.00006 0.00450 -0.00393
Cu9 0.00003 -0.00047 -0.00003
Cu10 -0.00007 0.00406 -0.00136
Cu11 -0.00006 -0.00237 0.00200
Cu12 -0.00014 -0.00081 -0.00376

Fe5 moved by -0.00146 0.01493 -0.00001
O1 0.00006 0.00182 0.00940
O2 0.00010 -0.01072 -0.00574
O3 -0.00017 -0.00782 -0.00431
O4 0.00014 0.01034 0.00265
O5 -0.00096 0.05210 -0.00266
O6 0.00009 -0.00265 0.00245
O7 0.00047 -0.00042 0.00151
O8 -0.00339 0.06666 0.00551
O9 0.00005 0.00101 0.00598
O10 -0.00006 -0.00774 -0.00054
O11 0.00019 -0.00501 -0.00167
O12 -0.00011 0.00257 0.00514
O13 0.00008 0.01156 0.00073
O14 0.00069 -0.00112 0.00075
O15 0.00001 -0.00001 0.00284
O16 0.00004 0.00939 0.00829
O17 -0.00006 0.00079 0.00564
O18 -0.00003 -0.00180 -0.00465
O19 -0.00014 -0.01003 -0.00160
O20 -0.00001 0.00060 0.00630
O21 -0.00379 0.07666 0.00915
O22 0.00039 -0.00022 -0.00008
O23 0.00011 -0.00299 0.00520
O24 -0.00119 0.06752 -0.01979
Na1 0.00002 0.00074 -0.00181
Na2 0.00006 -0.00506 -0.00083
Na3 -0.00021 0.00078 0.00010
Na4 0.00006 0.00401 -0.00281
Na5 0.00008 0.00854 0.01499
Na6 -0.00046 0.02863 -0.00172
Na7 -0.00029 0.02683 -0.00553
Na8 0.00012 0.00647 0.01576
Na9 -0.00012 0.00011 -0.00021
Na10 0.00015 -0.00229 0.00057
Na11 -0.00011 0.00082 -0.00192
Na12 0.00008 -0.00248 -0.00141
Fe1 -0.00008 -0.00214 -0.00841
Fe2 0.00007 0.00840 0.00283
Fe3 -0.00073 -0.04875 -0.01319
Fe4 -0.00014 0.00280 -0.00330
Fe5 0.01111 -0.25053 0.01033
Fe6 -0.00011 0.00403 -0.00164
Fe7 -0.00076 -0.05129 -0.01454
Fe8 -0.00067 0.00197 -0.00361
Fe9 0.00000 -0.00179 -0.00839
Fe10 -0.00006 0.00632 0.00759
Fe11 -0.00005 0.00063 -0.00758
Fe12 0.00012 -0.00017 0.00097
Cu1 0.00015 -0.00299 0.00353
Cu2 0.00007 0.00165 0.00144
Cu3 -0.00029 -0.00295 -0.00091
Cu4 -0.00019 0.00043 -0.00273
Cu5 -0.00013 0.00252 0.00094
Cu6 0.00001 0.00297 -0.00379
Cu7 0.00022 0.00337 0.00151
Cu8 -0.00005 0.00464 -0.00461
Cu9 0.00003 -0.00077 0.00009
Cu10 -0.00007 0.00592 -0.00103
Cu11 -0.00006 -0.00231 0.00211
Cu12 -0.00015 0.00031 -0.00346

Fe5 moved by 0.00146 -0.01493 0.00001
O1 0.00008 -0.00206 -0.00614
O2 0.00008 0.01238 0.00213
O3 -0.00017 0.00285 -0.00237
O4 0.00006 -0.01189 -0.00005
O5 0.00111 -0.05206 0.00083
O6 0.00009 0.00175 -0.00003
O7 0.00046 0.00376 0.00129
O8 0.00251 -0.07367 -0.00793
O9 0.00005 0.00165 0.00006
O10 -0.00008 0.00738 -0.00351
O11 0.00018 0.00356 -0.00262
O12 -0.00011 0.00004 -0.00079
O13 0.00000 -0.00876 -0.00206
O14 0.00070 -0.00026 0.00003
O15 0.00000 0.00179 0.00293
O16 0.00002 0.00854 -0.00249
O17 -0.00005 0.00005 0.00124
O18 -0.00001 0.00299 0.00350
O19 -0.00015 -0.00188 0.00384
O20 -0.00001 0.00011 0.00200
O21 0.00460 -0.07406 -0.01056
O22 0.00044 -0.00112 0.00159
O23 0.00009 0.00105 0.00722
O24 0.00092 -0.06585 0.01605
Na1 0.00002 -0.00074 0.00048
Na2 0.00005 -0.00210 -0.00129
Na3 -0.00021 -0.00049 -0.00028
Na4 0.00008 -0.00509 0.00495
Na5 -0.00029 -0.00974 -0.01496
Na6 0.00046 -0.03067 0.00367
Na7 0.00046 -0.02371 0.00385
Na8 -0.00014 -0.00790 -0.01294
Na9 -0.00011 -0.00119 -0.00053
Na10 0.00017 0.00022 -0.00135
Na11 -0.00011 0.00129 -0.00088
Na12 0.00008 -0.00109 -0.00015
Fe1 -0.00010 0.00222 0.00389
Fe2 0.00009 -0.00792 0.00464
Fe3 0.00058 0.05118 0.01246
Fe4 -0.00010 -0.00019 -0.00178
Fe5 -0.01107 0.24617 -0.00153
Fe6 -0.00009 -0.00488 0.00274
Fe7 0.00077 0.04597 0.01464
Fe8 -0.00074 0.00127 -0.00413
Fe9 -0.00002 0.00064 -0.00016
Fe10 -0.00004 -0.00656 -0.00369
Fe11 -0.00005 -0.00006 0.00005
Fe12 0.00011 -0.00378 -0.00546
Cu1 0.00014 -0.00651 0.00274
Cu2 0.00008 0.00338 0.00263
Cu3 -0.00029 -0.00512 -0.00151
Cu4 -0.00018 0.00476 -0.00222
Cu5 -0.00014 -0.00092 0.00004
Cu6 0.00002 -0.00153 -0.00282
Cu7 0.00022 0.00465 0.00181
Cu8 -0.00006 0.00433 -0.00327
Cu9 0.00003 -0.00016 -0.00014
Cu10 -0.00007 0.00220 -0.00170
Cu11 -0.00006 -0.00244 0.00189
Cu12 -0.00014 -0.00193 -0.00406

Fe5 moved by -0.00005 -0.00380 0.01451
O1 0.00007 0.00576 -0.01719
O2 0.00010 -0.00284 0.00476
O3 -0.00017 -0.00254 -0.00083
O4 0.00011 -0.00972 -0.01936
O5 -0.00001 -0.03096 0.04011
O6 0.00008 0.00464 0.00003
O7 0.00048 0.00430 0.00111
O8 -0.00005 -0.00545 0.06566
O9 0.00005 0.00522 -0.00823
O10 -0.00008 0.00988 0.00095
O11 0.00018 0.00312 -0.00138
O12 -0.00011 0.00004 -0.00980
O13 0.00006 0.00113 -0.02176
O14 0.00066 0.00054 -0.00156
O15 -0.00005 0.00131 0.00145
O16 0.00006 0.02290 -0.01222
O17 -0.00005 0.00357 -0.00766
O18 -0.00002 -0.00600 -0.00163
O19 -0.00014 -0.00854 0.00250
O20 -0.00001 0.00375 -0.00413
O21 0.00000 0.00807 0.07380
O22 0.00029 -0.00315 -0.00170
O23 0.00007 -0.00296 0.00561
O24 -0.00031 -0.03895 0.05313
Na1 0.00002 -0.00354 0.00187
Na2 0.00005 0.00260 0.00294
Na3 -0.00021 -0.00050 -0.00019
Na4 0.00007 -0.01027 0.00406
Na5 -0.00010 0.01625 0.00555
Na6 -0.00002 -0.01183 -0.01694
Na7 0.00010 -0.00990 -0.01277
Na8 0.00001 0.01320 0.00769
Na9 -0.00012 -0.00055 -0.00027
Na10 0.00019 0.00232 0.00370
Na11 -0.00012 0.00069 0.00155
Na12 0.00008 -0.00007 0.00150
Fe1 -0.00009 -0.00329 0.02054
Fe2 0.00008 -0.00366 -0.00309
Fe3 0.00001 0.00534 0.07743
Fe4 -0.00013 -0.00138 0.00001
Fe5 0.00004 0.06646 -0.33414
Fe6 -0.00009 -0.00647 0.00142
Fe7 0.00012 -0.00923 0.08197
Fe8 -0.00045 0.00214 -0.00159
Fe9 -0.00005 -0.00954 0.01501
Fe10 -0.00006 0.00399 -0.00181
Fe11 -0.00005 -0.00423 0.01188
Fe12 0.00009 0.00196 -0.00099
Cu1 0.00014 -0.00537 0.00323
Cu2 0.00007 -0.00019 0.00199
Cu3 -0.00030 -0.00402 -0.00155
Cu4 -0.00018 0.00261 -0.00123
Cu5 -0.00014 -0.00092 0.00052
Cu6 0.00003 -0.00687 -0.00411
Cu7 0.00022 0.00570 0.00115
Cu8 -0.00006 0.00349 -0.00342
Cu9 0.00003 0.00024 0.00059
Cu10 -0.00007 0.00462 -0.00190
Cu11 -0.00006 -0.00269 0.00161
Cu12 -0.00015 -0.00039 -0.00408

Fe5 moved by 0.00005 0.00380 -0.01451
O1 0.00007 -0.00593 0.02035
O2 0.00009 0.00426 -0.00843
O3 -0.00017 -0.00249 -0.00583
O4 0.00009 0.00813 0.02185
O5 0.00018 0.02868 -0.03971
O6 0.00009 -0.00552 0.00241
O7 0.00046 -0.00096 0.00170
O8 -0.00024 -0.00092 -0.06871
O9 0.00005 -0.00255 0.01421
O10 -0.00006 -0.01028 -0.00491
O11 0.00018 -0.00462 -0.00288
O12 -0.00011 0.00258 0.01409
O13 0.00001 0.00167 0.02056
O14 0.00073 -0.00191 0.00235
O15 0.00007 0.00045 0.00431
O16 0.00000 -0.00510 0.01812
O17 -0.00006 -0.00275 0.01455
O18 -0.00003 0.00721 0.00041
O19 -0.00015 -0.00338 -0.00032
O20 -0.00001 -0.00309 0.01239
O21 0.00014 -0.00636 -0.07451
O22 0.00054 0.00184 0.00319
O23 0.00012 0.00101 0.00678
O24 0.00000 0.04348 -0.05881
Na1 0.00002 0.00352 -0.00319
Na2 0.00006 -0.00972 -0.00504
Na3 -0.00021 0.00080 -0.00001
Na4 0.00007 0.00913 -0.00196
Na5 -0.00012 -0.01742 -0.00586
Na6 -0.00002 0.01050 0.01862
Na7 0.00010 0.01244 0.01136
Na8 -0.00003 -0.01472 -0.00459
Na9 -0.00011 -0.00052 -0.00046
Na10 0.00013 -0.00445 -0.00450
Na11 -0.00010 0.00141 -0.00434
Na12 0.00008 -0.00349 -0.00304
Fe1 -0.00009 0.00333 -0.02493
Fe2 0.00007 0.00425 0.01046
Fe3 -0.00017 -0.00334 -0.07677
Fe4 -0.00012 0.00399 -0.00510
Fe5 0.00013 -0.07116 0.34273
Fe6 -0.00012 0.00564 -0.00037
Fe7 -0.00009 0.00454 -0.08338
Fe8 -0.00095 0.00109 -0.00613
Fe9 0.00003 0.00845 -0.02365
Fe10 -0.00004 -0.00415 0.00582
Fe11 -0.00004 0.00482 -0.01936
Fe12 0.00014 -0.00593 -0.00344
Cu1 0.00014 -0.00411 0.00303
Cu2 0.00008 0.00521 0.00210
Cu3 -0.00029 -0.00405 -0.00087
Cu4 -0.00019 0.00263 -0.00373
Cu5 -0.00013 0.00251 0.00046
Cu6 0.00000 0.00831 -0.00246
Cu7 0.00022 0.00232 0.00218
Cu8 -0.00006 0.00549 -0.00443
Cu9 0.00003 -0.00116 -0.00065
Cu10 -0.00007 0.00351 -0.00083
Cu11 -0.00006 -0.00207 0.00239
Cu12 -0.00014 -0.00122 -0.00342

Fe6 moved by 0.01500 0.00000 0.00000
O1 0.00008 -0.00009 0.00160
O2 0.00020 0.00073 -0.00187
O3 -0.00050 -0.00257 -0.00335
O4 0.00011 -0.00079 0.00128
O5 0.00013 0.00106 -0.00205
O6 0.05657 0.00116 0.00344
O7 0.00454 0.00167 0.00147
O8 -0.00013 -0.00370 -0.00186
O9 0.00006 0.00132 0.00299
O10 0.01059 -0.00048 -0.00190
O11 0.05664 -0.00284 -0.00497
O12 -0.00011 0.00129 0.00215
O13 0.00004 0.00140 -0.00065
O14 0.00145 -0.00068 0.00042
O15 0.00051 0.00092 0.00286
O16 0.00003 0.00891 0.00294
O17 -0.00006 0.00042 0.00344
O18 -0.00003 0.00061 -0.00060
O19 -0.00014 -0.00597 0.00108
O20 -0.00001 0.00034 0.00414
O21 0.00006 0.00142 -0.00003
O22 0.00042 -0.00067 0.00074
O23 0.00010 -0.00096 0.00620
O24 -0.00016 -0.00057 -0.00023
Na1 -0.00165 -0.00007 -0.00074
Na2 0.00006 -0.00356 -0.00105
Na3 -0.00012 0.00014 -0.00009
Na4 0.00397 -0.00041 0.00099
Na5 -0.00011 -0.00062 -0.00012
Na6 0.00006 -0.00077 0.00093
Na7 0.00011 0.00132 -0.00077
Na8 -0.00001 -0.00072 0.00152
Na9 -0.00012 -0.00055 -0.00037
Na10 0.00016 -0.00105 -0.00039
Na11 -0.00010 0.00105 -0.00139
Na12 0.00008 -0.00177 -0.00078
Fe1 -0.00009 0.00005 -0.00222
Fe2 0.00694 0.00065 0.00334
Fe3 -0.00009 0.00102 -0.00024
Fe4 0.00726 0.00123 -0.00251
Fe5 0.00009 -0.00173 0.00390
Fe6 -0.14247 -0.00013 0.00153
Fe7 0.00001 -0.00245 -0.00006
Fe8 -0.00068 0.00164 -0.00391
Fe9 -0.00001 -0.00056 -0.00429
Fe10 -0.00018 -0.00009 0.00203
Fe11 -0.00005 0.00030 -0.00375
Fe12 0.00012 -0.00199 -0.00221
Cu1 0.00011 -0.00473 0.00313
Cu2 0.00002 0.00252 0.00204
Cu3 -0.00270 -0.00385 -0.00121
Cu4 -0.00025 0.00262 -0.00247
Cu5 -0.00058 0.00074 0.00043
Cu6 0.00000 0.00074 -0.00331
Cu7 0.00026 0.00401 0.00166
Cu8 -0.00006 0.00450 -0.00393
Cu9 0.00003 -0.00047 -0.00003
Cu10 -0.00006 0.00407 -0.00136
Cu11 -0.00007 -0.00237 0.00200
Cu12 -0.00014 -0.00081 -0.00375

Fe6 moved by -0.01500 0.00000 0.00000
O1 0.00006 -0.00012 0.00158
O2 -0.00002 0.00074 -0.00179
O3 0.00017 -0.00251 -0.00332
O4 0.00010 -0.00081 0.00127
O5 0.00005 0.00103 -0.00205
O6 -0.05640 0.00150 0.00402
O7 -0.00361 0.00207 0.00112
O8 -0.00015 -0.00372 -0.00185
O9 0.00004 0.00132 0.00297
O10 -0.01074 -0.00029 -0.00187
O11 -0.05624 -0.00194 -0.00381
O12 -0.00011 0.00128 0.00214
O13 0.00004 0.00140 -0.00064
O14 -0.00006 -0.00061 0.00036
O15 -0.00050 0.00090 0.00295
O16 0.00003 0.00890 0.00294
O17 -0.00006 0.00042 0.00344
O18 -0.00001 0.00061 -0.00058
O19 -0.00015 -0.00596 0.00111
O20 -0.00001 0.00033 0.00413
O21 0.00006 0.00141 -0.00001
O22 0.00041 -0.00064 0.00077
O23 0.00010 -0.00098 0.00621
O24 -0.00016 -0.00058 -0.00022
Na1 0.00169 -0.00001 -0.00064
Na2 0.00005 -0.00355 -0.00105
Na3 -0.00030 0.00017 -0.00011
Na4 -0.00384 -0.00056 0.00102
Na5 -0.00011 -0.00061 -0.00011
Na6 -0.00010 -0.00075 0.00091
Na7 0.00009 0.00133 -0.00077
Na8 -0.00001 -0.00072 0.00151
Na9 -0.00011 -0.00054 -0.00037
Na10 0.00016 -0.00105 -0.00040
Na11 -0.00012 0.00104 -0.00139
Na12 0.00008 -0.00177 -0.00077
Fe1 -0.00009 0.00006 -0.00219
Fe2 -0.00679 0.00034 0.00366
Fe3 -0.00007 0.00105 -0.00023
Fe4 -0.00750 0.00103 -0.00241
Fe5 0.00009 -0.00171 0.00388
Fe6 0.14222 -0.00129 -0.00070
Fe7 0.00002 -0.00244 -0.00008
Fe8 -0.00073 0.00157 -0.00383
Fe9 -0.00001 -0.00056 -0.00429
Fe10 0.00008 -0.00011 0.00196
Fe11 -0.00005 0.00030 -0.00372
Fe12 0.00011 -0.00198 -0.00225
Cu1 0.00018 -0.00475 0.00313
Cu2 0.00013 0.00251 0.00204
Cu3 0.00212 -0.00403 -0.00113
Cu4 -0.00011 0.00262 -0.00248
Cu5 0.00032 0.00080 0.00050
Cu6 0.00003 0.00074 -0.00331
Cu7 0.00019 0.00401 0.00166
Cu8 -0.00006 0.00450 -0.00393
Cu9 0.00002 -0.00047 -0.00003
Cu10 -0.00008 0.00406 -0.00136
Cu11 -0.00006 -0.00237 0.00200
Cu12 -0.00015 -0.00081 -0.00376

Fe6 moved by -0.00146 0.01493 -0.00001
O1 0.00007 -0.01074 -0.00280
O2 0.00007 0.00347 0.00987
O3 -0.00013 0.01206 0.00384
O4 0.00010 -0.00582 0.00001
O5 0.00008 -0.00693 0.00017
O6 -0.00604 0.07147 0.01979
O7 -0.00015 0.05284 -0.01729
O8 -0.00014 -0.00773 -0.00007
O9 0.00005 -0.00122 -0.00316
O10 -0.00118 0.05302 0.00176
O11 -0.00539 0.05386 0.02036
O12 -0.00011 -0.00206 -0.00184
O13 0.00004 0.00050 0.00045
O14 0.00050 0.01217 -0.00253
O15 -0.00026 0.00311 0.00867
O16 0.00002 0.00565 0.00270
O17 -0.00006 0.00047 0.00149
O18 -0.00002 0.00135 0.00261
O19 -0.00015 -0.00156 0.00493
O20 -0.00001 -0.00171 0.00067
O21 0.00006 -0.00101 0.00298
O22 0.00046 0.00062 0.00192
O23 0.00010 0.00075 0.00750
O24 -0.00016 -0.00329 0.00194
Na1 0.00015 0.00858 0.01727
Na2 0.00005 -0.00119 -0.00019
Na3 -0.00022 0.00365 -0.00201
Na4 -0.00024 0.02947 0.00006
Na5 -0.00011 0.00182 0.00002
Na6 -0.00003 0.00436 -0.00417
Na7 0.00010 0.00302 -0.00103
Na8 -0.00001 -0.00014 -0.00017
Na9 -0.00011 -0.00066 -0.00091
Na10 0.00016 -0.00128 -0.00075
Na11 -0.00011 -0.00012 0.00041
Na12 0.00008 -0.00011 0.00018
Fe1 -0.00008 0.00561 0.00488
Fe2 -0.00046 -0.04873 -0.02624
Fe3 -0.00007 0.00884 -0.00121
Fe4 -0.00042 -0.04281 -0.02165
Fe5 0.00009 0.00273 -0.00119
Fe6 0.01442 -0.23665 -0.01270
Fe7 0.00002 0.00004 -0.00346
Fe8 -0.00085 -0.00117 -0.00583
Fe9 0.00000 0.00090 -0.00280
Fe10 -0.00003 -0.00436 -0.00707
Fe11 -0.00004 0.00162 0.00263
Fe12 0.00012 -0.00368 -0.00514
Cu1 0.00013 -0.00784 0.00321
Cu2 0.00007 0.00318 0.00213
Cu3 0.00012 0.02618 0.00639
Cu4 -0.00018 0.00251 -0.00260
Cu5 -0.00011 0.00842 0.00574
Cu6 0.00002 0.00222 -0.00278
Cu7 0.00022 0.00349 0.00172
Cu8 -0.00006 0.00541 -0.00259
Cu9 0.00003 -0.00037 -0.00048
Cu10 -0.00007 0.00153 -0.00176
Cu11 -0.00006 -0.00235 0.00185
Cu12 -0.00014 -0.00156 -0.00387

Fe6 moved by 0.00146 -0.01493 0.00001
O1 0.00007 0.01049 0.00592
O2 0.00012 -0.00190 -0.01365
O3 -0.00020 -0.01717 -0.01061
O4 0.00010 0.00422 0.00253
O5 0.00010 0.00898 -0.00425
O6 0.00549 -0.07250 -0.01617
O7 0.00105 -0.05305 0.02342
O8 -0.00014 0.00031 -0.00362
O9 0.00005 0.00393 0.00914
O10 0.00104 -0.05065 -0.00841
O11 0.00645 -0.05514 -0.02590
O12 -0.00011 0.00465 0.00611
O13 0.00004 0.00231 -0.00173
O14 0.00089 -0.01356 0.00342
O15 0.00028 -0.00144 -0.00284
O16 0.00004 0.01219 0.00320
O17 -0.00005 0.00040 0.00541
O18 -0.00003 -0.00014 -0.00381
O19 -0.00014 -0.01043 -0.00277
O20 -0.00001 0.00240 0.00762
O21 0.00007 0.00386 -0.00300
O22 0.00037 -0.00195 -0.00038
O23 0.00010 -0.00274 0.00492
O24 -0.00016 0.00215 -0.00238
Na1 -0.00010 -0.00866 -0.01839
Na2 0.00006 -0.00593 -0.00191
Na3 -0.00020 -0.00336 0.00188
Na4 0.00034 -0.03007 0.00195
Na5 -0.00011 -0.00306 -0.00025
Na6 -0.00001 -0.00586 0.00593
Na7 0.00010 -0.00037 -0.00051
Na8 -0.00001 -0.00132 0.00320
Na9 -0.00012 -0.00039 0.00017
Na10 0.00016 -0.00084 -0.00006
Na11 -0.00011 0.00218 -0.00324
Na12 0.00008 -0.00345 -0.00173
Fe1 -0.00010 -0.00553 -0.00924
Fe2 0.00059 0.04889 0.03406
Fe3 -0.00009 -0.00673 0.00075
Fe4 0.00018 0.04593 0.01630
Fe5 0.00008 -0.00617 0.00894
Fe6 -0.01454 0.23643 0.01302
Fe7 0.00001 -0.00494 0.00331
Fe8 -0.00057 0.00442 -0.00196
Fe9 -0.00002 -0.00205 -0.00581
Fe10 -0.00007 0.00421 0.01115
Fe11 -0.00006 -0.00107 -0.01012
Fe12 0.00011 -0.00026 0.00067
Cu1 0.00016 -0.00157 0.00308
Cu2 0.00008 0.00182 0.00196
Cu3 -0.00073 -0.03471 -0.00886
Cu4 -0.00018 0.00269 -0.00236
Cu5 -0.00015 -0.00667 -0.00472
Cu6 0.00002 -0.00075 -0.00384
Cu7 0.00022 0.00453 0.00160
Cu8 -0.00005 0.00357 -0.00528
Cu9 0.00002 -0.00056 0.00044
Cu10 -0.00007 0.00663 -0.00096
Cu11 -0.00007 -0.00240 0.00215
Cu12 -0.00015 -0.00002 -0.00364

Fe6 moved by -0.00005 -0.00380 0.01451
O1 0.00006 -0.00409 0.00725
O2 0.00010 0.00322 -0.01703
O3 -0.00017 -0.01405 -0.02105
O4 0.00010 -0.00102 0.00411
O5 0.00009 0.00798 0.00044
O6 -0.00029 0.01895 0.07743
O7 0.00089 -0.01768 0.05252
O8 -0.00014 -0.00251 -0.00123
O9 0.00005 -0.00590 0.00071
O10 -0.00004 -0.03089 0.03265
O11 -0.00049 -0.00394 0.06003
O12 -0.00011 -0.00086 0.00287
O13 0.00004 0.00168 -0.00320
O14 0.00045 -0.00088 -0.01491
O15 -0.00052 0.01191 -0.00918
O16 0.00003 0.00872 0.00110
O17 -0.00006 -0.00231 0.00019
O18 -0.00002 0.00214 -0.00874
O19 -0.00013 -0.00748 -0.00674
O20 -0.00001 -0.00197 0.00203
O21 0.00007 0.00446 -0.00182
O22 0.00010 0.00192 -0.00959
O23 0.00000 0.00244 0.00065
O24 -0.00016 0.00070 -0.00179
Na1 -0.00002 0.01638 0.00756
Na2 0.00005 -0.00296 -0.00087
Na3 -0.00024 -0.00827 -0.00081
Na4 0.00005 -0.00748 -0.01503
Na5 -0.00011 -0.00103 -0.00063
Na6 -0.00002 -0.00752 0.00398
Na7 0.00010 0.00110 -0.00042
Na8 -0.00001 -0.00242 0.00384
Na9 -0.00010 -0.00413 0.00132
Na10 0.00018 -0.00072 0.00226
Na11 -0.00012 0.00448 0.00388
Na12 0.00008 -0.00070 -0.00061
Fe1 -0.00008 0.00449 -0.00562
Fe2 -0.00021 0.00240 0.07890
Fe3 -0.00008 -0.00100 -0.00695
Fe4 -0.00039 -0.01991 0.06148
Fe5 0.00008 -0.00497 0.00552
Fe6 0.00135 0.04713 -0.30589
Fe7 0.00001 -0.00376 0.00334
Fe8 0.00045 -0.00078 0.00777
Fe9 -0.00001 0.00054 -0.00065
Fe10 -0.00005 -0.00021 0.01823
Fe11 -0.00004 0.00426 -0.00058
Fe12 0.00013 -0.00589 0.00905
Cu1 0.00016 0.00196 0.00471
Cu2 0.00010 0.00329 0.00291
Cu3 -0.00059 -0.01539 -0.02339
Cu4 -0.00019 0.00109 -0.00241
Cu5 -0.00008 0.01725 0.00851
Cu6 0.00002 0.00094 -0.00354
Cu7 0.00021 0.00435 0.00220
Cu8 -0.00006 0.00536 -0.00374
Cu9 0.00002 -0.00081 -0.00011
Cu10 -0.00007 0.00630 -0.00052
Cu11 -0.00006 -0.00228 0.00173
Cu12 -0.00015 -0.00177 -0.00233

Fe6 moved by 0.00005 0.00380 -0.01451
O1 0.00008 0.00398 -0.00409
O2 0.00008 -0.00172 0.01340
O3 -0.00017 0.00907 0.01450
O4 0.00010 -0.00055 -0.00157
O5 0.00009 -0.00593 -0.00456
O6 0.00043 -0.01842 -0.07423
O7 0.00008 0.01667 -0.04671
O8 -0.00014 -0.00491 -0.00249
O9 0.00005 0.00855 0.00531
O10 -0.00012 0.03468 -0.04038
O11 0.00089 0.00098 -0.06513
O12 -0.00011 0.00346 0.00144
O13 0.00004 0.00110 0.00190
O14 0.00093 -0.00052 0.01562
O15 0.00053 -0.01003 0.01494
O16 0.00003 0.00908 0.00477
O17 -0.00006 0.00312 0.00669
O18 -0.00002 -0.00092 0.00754
O19 -0.00015 -0.00440 0.00895
O20 -0.00002 0.00263 0.00626
O21 0.00006 -0.00164 0.00178
O22 0.00073 -0.00322 0.01103
O23 0.00020 -0.00433 0.01173
O24 -0.00016 -0.00186 0.00134
Na1 0.00006 -0.01625 -0.00894
Na2 0.00006 -0.00417 -0.00123
Na3 -0.00018 0.00849 0.00064
Na4 0.00009 0.00622 0.01723
Na5 -0.00011 -0.00020 0.00039
Na6 -0.00002 0.00608 -0.00218
Na7 0.00010 0.00156 -0.00111
Na8 -0.00001 0.00100 -0.00081
Na9 -0.00013 0.00302 -0.00205
Na10 0.00014 -0.00136 -0.00304
Na11 -0.00010 -0.00233 -0.00666
Na12 0.00008 -0.00285 -0.00094
Fe1 -0.00010 -0.00444 0.00118
Fe2 0.00037 -0.00161 -0.07272
Fe3 -0.00008 0.00307 0.00654
Fe4 0.00013 0.02226 -0.06592
Fe5 0.00009 0.00155 0.00227
Fe6 -0.00158 -0.04816 0.30816
Fe7 0.00002 -0.00111 -0.00348
Fe8 -0.00184 0.00399 -0.01545
Fe9 -0.00001 -0.00164 -0.00794
Fe10 -0.00005 0.00002 -0.01430
Fe11 -0.00006 -0.00367 -0.00692
Fe12 0.00010 0.00187 -0.01347
Cu1 0.00013 -0.01147 0.00155
Cu2 0.00005 0.00177 0.00120
Cu3 0.00000 0.00761 0.02090
Cu4 -0.00018 0.00410 -0.00257
Cu5 -0.00018 -0.01555 -0.00744
Cu6 0.00002 0.00055 -0.00307
Cu7 0.00023 0.00368 0.00111
Cu8 -0.00005 0.00363 -0.00413
Cu9 0.00003 -0.00012 0.00005
Cu10 -0.00007 0.00180 -0.00221
Cu11 -0.00006 -0.00247 0.00227
Cu12 -0.00014 0.00013 -0.00517

Fe7 moved by 0.01500 0.00000 0.00000
O1 0.00006 -0.00008 0.00158
O2 0.00013 0.00073 -0.00184
O3 -0.00016 -0.00252 -0.00334
O4 0.00010 -0.00080 0.00127
O5 0.00019 0.00106 -0.00205
O6 0.00009 -0.00044 0.00122
O7 0.00047 0.00167 0.00141
O8 -0.00060 -0.00366 -0.00186
O9 0.00006 0.00134 0.00301
O10 -0.00007 -0.00020 -0.00199
O11 0.00018 -0.00074 -0.00213
O12 -0.00012 0.00129 0.00216
O13 0.03599 0.00008 -0.00233
O14 0.00069 -0.00067 0.00040
O15 0.00001 0.00089 0.00289
O16 0.00903 0.00889 0.00293
O17 -0.00037 0.00042 0.00345
O18 -0.00001 0.00060 -0.00061
O19 -0.00015 -0.00598 0.00110
O20 0.00015 0.00030 0.00417
O21 0.01207 0.00170 -0.00009
O22 0.00043 -0.00065 0.00075
O23 0.00010 -0.00097 0.00620
O24 0.05348 0.00151 0.00254
Na1 0.00002 -0.00001 -0.00067
Na2 0.00006 -0.00356 -0.00105
Na3 -0.00021 0.00014 -0.00009
Na4 0.00007 -0.00055 0.00104
Na5 -0.00011 -0.00061 -0.00011
Na6 0.00006 -0.00073 0.00089
Na7 -0.00237 0.00127 -0.00083
Na8 0.00386 -0.00087 0.00154
Na9 -0.00011 -0.00054 -0.00037
Na10 -0.00102 -0.00098 -0.00030
Na11 -0.00012 0.00104 -0.00141
Na12 0.00008 -0.00177 -0.00078
Fe1 -0.00009 0.00004 -0.00222
Fe2 0.00008 0.00028 0.00370
Fe3 -0.00021 0.00103 -0.00023
Fe4 -0.00012 0.00130 -0.00255
Fe5 0.00683 -0.00208 0.00429
Fe6 -0.00010 -0.00042 0.00053
Fe7 -0.12327 -0.00309 -0.00157
Fe8 -0.00071 0.00161 -0.00387
Fe9 0.00698 -0.00049 -0.00423
Fe10 -0.00005 -0.00008 0.00201
Fe11 -0.00020 0.00029 -0.00377
Fe12 0.00011 -0.00199 -0.00222
Cu1 0.00014 -0.00474 0.00314
Cu2 0.00007 0.00252 0.00204
Cu3 -0.00029 -0.00404 -0.00121
Cu4 -0.00019 0.00260 -0.00248
Cu5 -0.00013 0.00080 0.00049
Cu6 -0.00044 0.00075 -0.00331
Cu7 0.00021 0.00401 0.00166
Cu8 -0.00020 0.00450 -0.00393
Cu9 0.00005 -0.00047 -0.00003
Cu10 -0.00005 0.00407 -0.00136
Cu11 -0.00007 -0.00237 0.00200
Cu12 -0.00015 -0.00081 -0.00376

Fe7 moved by -0.01500 0.00000 0.00000
O1 0.00008 -0.00008 0.00156
O2 0.00005 0.00076 -0.00184
O3 -0.00017 -0.00250 -0.00334
O4 0.00010 -0.00080 0.00125
O5 -0.00002 0.00106 -0.00210
O6 0.00009 -0.00043 0.00122
O7 0.00047 0.00168 0.00141
O8 0.00032 -0.00370 -0.00188
O9 0.00004 0.00134 0.00299
O10 -0.00007 -0.00019 -0.00200
O11 0.00018 -0.00073 -0.00214
O12 -0.00010 0.00129 0.00214
O13 -0.03591 -0.00010 -0.00267
O14 0.00069 -0.00068 0.00040
O15 0.00001 0.00090 0.00289
O16 -0.00898 0.00844 0.00331
O17 0.00026 0.00036 0.00346
O18 -0.00003 0.00063 -0.00059
O19 -0.00013 -0.00596 0.00110
O20 -0.00017 0.00032 0.00413
O21 -0.01195 0.00157 -0.00013
O22 0.00041 -0.00064 0.00077
O23 0.00010 -0.00096 0.00621
O24 -0.05379 0.00076 0.00154
Na1 0.00002 -0.00001 -0.00066
Na2 0.00005 -0.00355 -0.00104
Na3 -0.00021 0.00014 -0.00009
Na4 0.00007 -0.00056 0.00104
Na5 -0.00011 -0.00060 -0.00010
Na6 -0.00010 -0.00076 0.00091
Na7 0.00257 0.00130 -0.00081
Na8 -0.00388 -0.00069 0.00152
Na9 -0.00011 -0.00055 -0.00037
Na10 0.00134 -0.00108 -0.00044
Na11 -0.00010 0.00105 -0.00141
Na12 0.00007 -0.00177 -0.00077
Fe1 -0.00009 0.00004 -0.00219
Fe2 0.00007 0.00026 0.00371
Fe3 0.00005 0.00104 -0.00018
Fe4 -0.00012 0.00130 -0.00255
Fe5 -0.00666 -0.00185 0.00405
Fe6 -0.00010 -0.00043 0.00053
Fe7 0.12328 -0.00208 0.00052
Fe8 -0.00071 0.00161 -0.00388
Fe9 -0.00699 -0.00016 -0.00491
Fe10 -0.00004 -0.00011 0.00200
Fe11 0.00011 0.00030 -0.00373
Fe12 0.00012 -0.00201 -0.00224
Cu1 0.00015 -0.00475 0.00314
Cu2 0.00007 0.00251 0.00204
Cu3 -0.00030 -0.00404 -0.00121
Cu4 -0.00017 0.00260 -0.00248
Cu5 -0.00013 0.00079 0.00049
Cu6 0.00048 0.00065 -0.00333
Cu7 0.00024 0.00401 0.00166
Cu8 0.00008 0.00448 -0.00392
Cu9 0.00001 -0.00046 -0.00002
Cu10 -0.00009 0.00406 -0.00137
Cu11 -0.00005 -0.00237 0.00200
Cu12 -0.00014 -0.00081 -0.00376

Fe7 moved by -0.00146 0.01493 -0.00001
O1 0.00007 -0.00049 0.00460
O2 0.00009 -0.00795 -0.00019
O3 -0.00016 -0.00699 -0.00265
O4 0.00010 0.00124 0.00482
O5 0.00008 0.00276 0.00654
O6 0.00009 -0.00145 0.00130
O7 0.00046 -0.00002 0.00044
O8 -0.00010 0.00757 0.00162
O9 0.00005 0.00175 0.00462
O10 -0.00007 -0.00318 -0.00046
O11 0.00019 -0.00380 -0.00157
O12 -0.00011 0.00240 0.00411
O13 -0.00295 0.07086 0.00515
O14 0.00065 -0.00086 -0.00086
O15 -0.00003 -0.00045 0.00129
O16 -0.00062 0.06212 -0.01980
O17 -0.00003 0.01027 0.00242
O18 -0.00003 -0.01063 -0.00406
O19 -0.00014 -0.01194 0.00011
O20 0.00001 0.00277 0.00807
O21 -0.00110 0.05110 0.00312
O22 0.00023 -0.00394 -0.00319
O23 0.00008 -0.00579 0.00436
O24 -0.00537 0.06935 0.01938
Na1 0.00002 0.00018 -0.00095
Na2 0.00006 -0.00504 -0.00185
Na3 -0.00021 0.00106 0.00043
Na4 0.00007 0.00068 -0.00011
Na5 -0.00011 -0.00288 -0.00011
Na6 -0.00003 0.00460 -0.00328
Na7 0.00033 0.01210 0.01607
Na8 -0.00047 0.02793 0.00070
Na9 -0.00012 0.00082 0.00009
Na10 0.00034 0.00674 0.01324
Na11 -0.00010 0.00032 0.00039
Na12 0.00008 -0.00239 -0.00151
Fe1 -0.00009 -0.00006 -0.00590
Fe2 0.00007 0.00556 0.00066
Fe3 -0.00007 -0.00104 -0.00756
Fe4 -0.00016 0.00216 -0.00113
Fe5 -0.00062 -0.05014 -0.01612
Fe6 -0.00011 0.00208 -0.00018
Fe7 0.01157 -0.22808 -0.00431
Fe8 -0.00037 0.00305 -0.00105
Fe9 -0.00093 -0.04757 -0.01775
Fe10 -0.00006 0.00870 0.00116
Fe11 -0.00004 -0.00219 -0.00634
Fe12 0.00008 0.00525 0.00217
Cu1 0.00015 -0.00306 0.00347
Cu2 0.00007 0.00311 0.00189
Cu3 -0.00029 -0.00321 -0.00080
Cu4 -0.00018 0.00227 -0.00294
Cu5 -0.00013 0.00212 0.00060
Cu6 0.00006 0.01776 -0.00192
Cu7 0.00022 0.00284 0.00168
Cu8 -0.00004 0.00677 -0.00586
Cu9 0.00003 -0.00126 -0.00031
Cu10 -0.00008 0.00652 -0.00080
Cu11 -0.00006 -0.00212 0.00236
Cu12 -0.00015 0.00157 -0.00347

Fe7 moved by 0.00146 -0.01493 0.00001
O1 0.00007 0.00031 -0.00141
O2 0.00009 0.00948 -0.00353
O3 -0.00017 0.00199 -0.00405
O4 0.00010 -0.00280 -0.00223
O5 0.00009 -0.00077 -0.01055
O6 0.00008 0.00055 0.00113
O7 0.00047 0.00335 0.00236
O8 -0.00018 -0.01495 -0.00524
O9 0.00005 0.00093 0.00136
O10 -0.00008 0.00276 -0.00355
O11 0.00017 0.00231 -0.00271
O12 -0.00011 0.00023 0.00019
O13 0.00360 -0.06819 -0.00759
O14 0.00073 -0.00052 0.00165
O15 0.00005 0.00222 0.00449
O16 0.00075 -0.04129 0.02237
O17 -0.00008 -0.00941 0.00442
O18 -0.00001 0.01196 0.00293
O19 -0.00015 0.00004 0.00208
O20 -0.00003 -0.00199 0.00015
O21 0.00120 -0.05071 -0.00075
O22 0.00060 0.00260 0.00473
O23 0.00012 0.00387 0.00807
O24 0.00434 -0.07060 -0.01865
Na1 0.00002 -0.00018 -0.00037
Na2 0.00005 -0.00212 -0.00026
Na3 -0.00021 -0.00077 -0.00061
Na4 0.00007 -0.00174 0.00219
Na5 -0.00011 0.00161 -0.00014
Na6 -0.00001 -0.00607 0.00517
Na7 -0.00012 -0.00938 -0.01730
Na8 0.00049 -0.02988 0.00242
Na9 -0.00011 -0.00190 -0.00083
Na10 -0.00003 -0.00883 -0.01422
Na11 -0.00012 0.00181 -0.00317
Na12 0.00008 -0.00119 -0.00005
Fe1 -0.00009 0.00012 0.00146
Fe2 0.00008 -0.00500 0.00680
Fe3 -0.00009 0.00312 0.00702
Fe4 -0.00008 0.00047 -0.00396
Fe5 0.00082 0.04712 0.02359
Fe6 -0.00010 -0.00290 0.00125
Fe7 -0.01151 0.22315 0.00480
Fe8 -0.00104 0.00019 -0.00670
Fe9 0.00089 0.04597 0.00941
Fe10 -0.00004 -0.00895 0.00288
Fe11 -0.00005 0.00274 -0.00111
Fe12 0.00015 -0.00924 -0.00670
Cu1 0.00014 -0.00642 0.00280
Cu2 0.00007 0.00193 0.00219
Cu3 -0.00030 -0.00486 -0.00162
Cu4 -0.00018 0.00296 -0.00201
Cu5 -0.00013 -0.00053 0.00038
Cu6 -0.00002 -0.01619 -0.00470
Cu7 0.00022 0.00517 0.00165
Cu8 -0.00007 0.00218 -0.00204
Cu9 0.00003 0.00033 0.00025
Cu10 -0.00007 0.00160 -0.00192
Cu11 -0.00007 -0.00262 0.00165
Cu12 -0.00014 -0.00319 -0.00404

Fe7 moved by -0.00005 -0.00380 0.01451
O1 0.00007 0.00356 -0.01019
O2 0.00008 0.01254 0.00063
O3 -0.00017 0.00175 -0.00287
O4 0.00010 -0.00311 -0.01206
O5 0.00010 0.00753 -0.02184
O6 0.00009 0.00172 -0.00082
O7 0.00046 0.00275 -0.00001
O8 -0.00012 -0.01178 -0.02561
O9 0.00005 0.00422 -0.00686
O10 -0.00008 0.00604 -0.00364
O11 0.00017 0.00279 -0.00312
O12 -0.00011 0.00260 -0.00670
O13 -0.00001 0.00965 0.07023
O14 0.00069 -0.00187 -0.00189
O15 0.00000 0.00078 0.00217
O16 -0.00017 -0.01232 0.05448
O17 -0.00001 0.00193 -0.01218
O18 0.00000 -0.00051 0.00629
O19 -0.00015 -0.00564 0.00434
O20 -0.00002 0.00818 -0.00567
O21 -0.00001 -0.02516 0.03650
O22 0.00034 -0.00639 0.00072
O23 0.00006 -0.00150 0.00799
O24 0.00005 0.00663 0.07289
Na1 0.00002 -0.00093 0.00195
Na2 0.00005 -0.00088 0.00168
Na3 -0.00021 -0.00029 -0.00008
Na4 0.00007 -0.00466 0.00365
Na5 -0.00011 0.00654 0.00484
Na6 -0.00002 -0.01134 0.00434
Na7 0.00010 0.02250 0.00544
Na8 -0.00001 -0.01137 -0.01648
Na9 -0.00012 -0.00064 -0.00065
Na10 0.00024 0.01079 0.00458
Na11 -0.00012 0.00343 0.00211
Na12 0.00008 -0.00239 0.00062
Fe1 -0.00009 -0.00326 0.01379
Fe2 0.00009 -0.00692 0.00553
Fe3 -0.00009 -0.00255 0.02505
Fe4 -0.00012 0.00073 0.00020
Fe5 0.00020 -0.00358 0.08850
Fe6 -0.00009 -0.00434 0.00326
Fe7 -0.00038 0.04974 -0.33707
Fe8 -0.00055 0.00296 -0.00294
Fe9 0.00030 -0.01480 0.06509
Fe10 -0.00004 -0.00549 -0.00464
Fe11 -0.00006 -0.00582 0.01211
Fe12 0.00007 0.00075 -0.00739
Cu1 0.00014 -0.00640 0.00334
Cu2 0.00007 0.00061 0.00186
Cu3 -0.00028 -0.00444 -0.00138
Cu4 -0.00019 0.00084 -0.00274
Cu5 -0.00013 -0.00025 0.00022
Cu6 0.00001 -0.01553 -0.01066
Cu7 0.00022 0.00346 0.00111
Cu8 -0.00005 -0.00081 -0.00465
Cu9 0.00003 0.00069 0.00129
Cu10 -0.00007 0.00318 -0.00193
Cu11 -0.00007 -0.00263 0.00189
Cu12 -0.00015 -0.00149 -0.00479

Fe7 moved by 0.00005 0.00380 -0.01451
O1 0.00007 -0.00372 0.01333
O2 0.00010 -0.01102 -0.00427
O3 -0.00016 -0.00677 -0.00378
O4 0.00010 0.00153 0.01459
O5 0.00008 -0.00545 0.01771
O6 0.00009 -0.00260 0.00326
O7 0.00047 0.00060 0.00283
O8 -0.00016 0.00436 0.02181
O9 0.00005 -0.00155 0.01285
O10 -0.00006 -0.00643 -0.00034
O11 0.00019 -0.00427 -0.00114
O12 -0.00011 0.00001 0.01098
O13 0.00011 -0.00801 -0.07240
O14 0.00070 0.00052 0.00268
O15 0.00002 0.00098 0.00359
O16 0.00026 0.03524 -0.05276
O17 -0.00010 -0.00110 0.01916
O18 -0.00004 0.00166 -0.00748
O19 -0.00014 -0.00625 -0.00213
O20 0.00000 -0.00753 0.01391
O21 0.00012 0.02385 -0.03261
O22 0.00049 0.00506 0.00075
O23 0.00014 -0.00047 0.00439
O24 -0.00039 -0.00643 -0.07258
Na1 0.00002 0.00090 -0.00328
Na2 0.00006 -0.00625 -0.00378
Na3 -0.00021 0.00059 -0.00011
Na4 0.00007 0.00354 -0.00157
Na5 -0.00011 -0.00775 -0.00507
Na6 -0.00002 0.00979 -0.00249
Na7 0.00010 -0.01976 -0.00707
Na8 -0.00001 0.01010 0.01938
Na9 -0.00011 -0.00042 -0.00008
Na10 0.00008 -0.01297 -0.00532
Na11 -0.00010 -0.00134 -0.00491
Na12 0.00008 -0.00117 -0.00217
Fe1 -0.00009 0.00333 -0.01818
Fe2 0.00007 0.00746 0.00186
Fe3 -0.00007 0.00458 -0.02542
Fe4 -0.00012 0.00187 -0.00529
Fe5 -0.00002 -0.00004 -0.07952
Fe6 -0.00011 0.00350 -0.00220
Fe7 0.00040 -0.05582 0.33737
Fe8 -0.00086 0.00027 -0.00477
Fe9 -0.00033 0.01390 -0.07486
Fe10 -0.00006 0.00530 0.00856
Fe11 -0.00004 0.00644 -0.01961
Fe12 0.00016 -0.00470 0.00297
Cu1 0.00015 -0.00308 0.00290
Cu2 0.00008 0.00440 0.00222
Cu3 -0.00031 -0.00362 -0.00104
Cu4 -0.00018 0.00436 -0.00220
Cu5 -0.00013 0.00184 0.00076
Cu6 0.00002 0.01692 0.00405
Cu7 0.00022 0.00457 0.00221
Cu8 -0.00007 0.00974 -0.00315
Cu9 0.00003 -0.00158 -0.00133
Cu10 -0.00007 0.00492 -0.00079
Cu11 -0.00006 -0.00213 0.00209
Cu12 -0.00014 -0.00011 -0.00270

Fe8 moved by 0.01500 0.00000 0.00000
O1 0.00007 0.00008 0.00158
O2 0.00010 0.00096 -0.00243
O3 -0.00015 -0.00223 -0.00376
O4 0.00010 -0.00080 0.00123
O5 0.00009 0.00110 -0.00220
O6 0.00054 0.00038 0.00010
O7 0.00020 0.00150 0.00010
O8 -0.00014 -0.00374 -0.00200
O9 0.00007 0.00137 0.00319
O10 -0.00006 -0.00002 -0.00254
O11 0.00017 -0.00086 -0.00272
O12 -0.00011 0.00126 0.00222
O13 0.00004 0.00077 -0.00096
O14 0.00620 -0.00084 0.00029
O15 0.03624 0.00563 0.01007
O16 0.00003 0.00851 0.00289
O17 -0.00001 -0.00019 0.00363
O18 0.00005 0.00098 -0.00213
O19 0.00014 -0.00490 0.00040
O20 -0.00001 0.00011 0.00417
O21 0.00006 0.00130 -0.00024
O22 0.05300 0.00774 0.01328
O23 0.00398 -0.00047 0.00468
O24 -0.00016 -0.00073 -0.00038
Na1 0.00008 -0.00038 -0.00079
Na2 0.00006 -0.00358 -0.00108
Na3 -0.00137 0.00039 -0.00018
Na4 0.00007 -0.00074 0.00113
Na5 -0.00011 -0.00058 -0.00009
Na6 -0.00002 -0.00078 0.00106
Na7 0.00010 0.00140 -0.00075
Na8 -0.00001 -0.00056 0.00189
Na9 0.00402 -0.00091 -0.00093
Na10 -0.00100 -0.00088 -0.00067
Na11 0.00240 0.00211 -0.00203
Na12 0.00008 -0.00178 -0.00075
Fe1 -0.00009 -0.00002 -0.00230
Fe2 0.00008 0.00006 0.00446
Fe3 -0.00008 0.00097 -0.00006
Fe4 0.00725 -0.00265 0.00226
Fe5 0.00009 -0.00168 0.00416
Fe6 -0.00008 -0.00056 0.00169
Fe7 0.00002 -0.00210 0.00018
Fe8 -0.11768 -0.00670 -0.02424
Fe9 -0.00001 0.00003 -0.00428
Fe10 -0.00004 -0.00076 0.00309
Fe11 -0.00004 0.00050 -0.00406
Fe12 0.00611 -0.00444 0.00004
Cu1 0.00014 -0.00479 0.00310
Cu2 0.00007 0.00248 0.00201
Cu3 -0.00029 -0.00369 -0.00089
Cu4 -0.00018 0.00261 -0.00251
Cu5 -0.00013 0.00090 0.00054
Cu6 0.00001 0.00089 -0.00327
Cu7 0.00022 0.00399 0.00169
Cu8 -0.00006 0.00455 -0.00387
Cu9 0.00002 -0.00046 -0.00005
Cu10 -0.00006 0.00370 -0.00135
Cu11 -0.00003 -0.00238 0.00198
Cu12 0.00022 -0.00126 -0.00376

Fe8 moved by -0.01500 0.00000 0.00000
O1 0.00007 -0.00024 0.00158
O2 0.00009 0.00056 -0.00124
O3 -0.00018 -0.00278 -0.00292
O4 0.00010 -0.00079 0.00131
O5 0.00009 0.00097 -0.00191
O6 -0.00036 -0.00126 0.00231
O7 0.00073 0.00182 0.00272
O8 -0.00014 -0.00368 -0.00171
O9 0.00004 0.00130 0.00281
O10 -0.00008 -0.00038 -0.00146
O11 0.00019 -0.00062 -0.00155
O12 -0.00011 0.00133 0.00208
O13 0.00004 0.00201 -0.00034
O14 -0.00481 -0.00086 0.00070
O15 -0.03668 -0.00633 -0.00745
O16 0.00003 0.00929 0.00299
O17 -0.00010 0.00100 0.00326
O18 -0.00008 0.00025 0.00093
O19 -0.00043 -0.00702 0.00182
O20 -0.00002 0.00056 0.00412
O21 0.00006 0.00153 0.00020
O22 -0.05140 -0.00638 -0.00742
O23 -0.00376 -0.00154 0.00774
O24 -0.00016 -0.00043 -0.00007
Na1 -0.00004 0.00035 -0.00054
Na2 0.00005 -0.00353 -0.00101
Na3 0.00093 -0.00011 -0.00002
Na4 0.00007 -0.00036 0.00095
Na5 -0.00011 -0.00065 -0.00014
Na6 -0.00002 -0.00072 0.00076
Na7 0.00010 0.00126 -0.00079
Na8 -0.00001 -0.00089 0.00115
Na9 -0.00423 -0.00035 0.00025
Na10 0.00134 -0.00123 -0.00009
Na11 -0.00265 0.00010 -0.00083
Na12 0.00008 -0.00176 -0.00080
Fe1 -0.00009 0.00010 -0.00212
Fe2 0.00008 0.00048 0.00297
Fe3 -0.00008 0.00110 -0.00037
Fe4 -0.00742 0.00558 -0.00742
Fe5 0.00009 -0.00176 0.00362
Fe6 -0.00013 -0.00028 -0.00061
Fe7 0.00002 -0.00277 -0.00032
Fe8 0.11596 0.00999 0.01505
Fe9 -0.00001 -0.00113 -0.00430
Fe10 -0.00006 0.00055 0.00089
Fe11 -0.00005 0.00009 -0.00346
Fe12 -0.00593 0.00038 -0.00437
Cu1 0.00015 -0.00469 0.00317
Cu2 0.00007 0.00255 0.00207
Cu3 -0.00030 -0.00438 -0.00154
Cu4 -0.00018 0.00261 -0.00244
Cu5 -0.00013 0.00070 0.00044
Cu6 0.00003 0.00059 -0.00334
Cu7 0.00022 0.00403 0.00163
Cu8 -0.00005 0.00445 -0.00400
Cu9 0.00003 -0.00048 0.00000
Cu10 -0.00008 0.00443 -0.00137
Cu11 -0.00009 -0.00237 0.00201
Cu12 -0.00051 -0.00034 -0.00375

Fe8 moved by -0.00146 0.01493 -0.00001
O1 0.00007 -0.00096 0.00237
O2 0.00009 0.00170 -0.00186
O3 -0.00017 -0.00127 -0.00299
O4 0.00010 -0.00196 0.00154
O5 0.00009 0.00087 -0.00198
O6 0.00015 0.00103 0.00657
O7 0.00104 0.00905 0.00155
O8 -0.00014 -0.00444 -0.00208
O9 0.00003 -0.00209 0.00353
O10 -0.00007 0.00021 -0.00084
O11 0.00018 0.00084 -0.00098
O12 -0.00012 -0.00040 0.00238
O13 0.00004 -0.00073 -0.00292
O14 -0.00104 0.03554 -0.00248
O15 0.00150 0.04940 0.00944
O16 0.00003 0.00618 0.00137
O17 -0.00009 -0.00587 0.00127
O18 0.00003 0.00642 -0.00472
O19 -0.00020 -0.00270 0.00306
O20 -0.00002 -0.00239 0.00315
O21 0.00006 0.00132 -0.00072
O22 0.00204 0.04648 0.01644
O23 -0.00045 0.00547 0.01954
O24 -0.00016 -0.00145 -0.00107
Na1 0.00003 0.00241 -0.00278
Na2 0.00005 -0.00314 -0.00125
Na3 -0.00032 0.00496 0.00812
Na4 0.00007 -0.00034 0.00045
Na5 -0.00011 -0.00004 0.00002
Na6 -0.00002 -0.00093 0.00089
Na7 0.00010 0.00200 -0.00064
Na8 -0.00001 -0.00090 0.00277
Na9 -0.00051 0.02128 -0.00277
Na10 0.00004 0.00556 0.01004
Na11 0.00047 0.01953 -0.00230
Na12 0.00008 -0.00129 -0.00042
Fe1 -0.00009 0.00182 -0.00353
Fe2 0.00008 -0.00062 0.00277
Fe3 -0.00008 0.00176 -0.00070
Fe4 -0.00327 -0.03539 -0.02067
Fe5 0.00009 -0.00137 0.00449
Fe6 -0.00007 -0.00321 -0.00275
Fe7 0.00002 -0.00105 0.00167
Fe8 0.00239 -0.13481 -0.02554
Fe9 0.00000 0.00327 -0.00118
Fe10 -0.00004 -0.00310 0.00235
Fe11 -0.00003 0.00411 -0.00385
Fe12 -0.00108 -0.03278 -0.00670
Cu1 0.00015 -0.00521 0.00301
Cu2 0.00007 0.00222 0.00193
Cu3 -0.00027 -0.00438 -0.00140
Cu4 -0.00018 0.00259 -0.00243
Cu5 -0.00014 0.00014 0.00023
Cu6 0.00002 0.00180 -0.00286
Cu7 0.00022 0.00390 0.00152
Cu8 -0.00006 0.00570 -0.00333
Cu9 0.00004 -0.00041 -0.00011
Cu10 -0.00009 0.00364 -0.00148
Cu11 -0.00006 -0.00271 0.00205
Cu12 -0.00035 0.00455 -0.00539

Fe8 moved by 0.00146 -0.01493 0.00001
O1 0.00007 0.00081 0.00080
O2 0.00009 -0.00019 -0.00180
O3 -0.00017 -0.00376 -0.00369
O4 0.00010 0.00038 0.00100
O5 0.00009 0.00120 -0.00213
O6 0.00003 -0.00186 -0.00415
O7 -0.00009 -0.00572 0.00120
O8 -0.00014 -0.00298 -0.00162
O9 0.00007 0.00475 0.00248
O10 -0.00007 -0.00060 -0.00317
O11 0.00018 -0.00233 -0.00331
O12 -0.00011 0.00299 0.00192
O13 0.00004 0.00354 0.00163
O14 0.00253 -0.03530 0.00151
O15 -0.00138 -0.04737 -0.00449
O16 0.00003 0.01163 0.00450
O17 -0.00003 0.00666 0.00560
O18 -0.00006 -0.00522 0.00357
O19 -0.00009 -0.00927 -0.00085
O20 0.00000 0.00306 0.00513
O21 0.00006 0.00151 0.00069
O22 -0.00140 -0.04831 -0.01424
O23 0.00064 -0.00800 -0.00666
O24 -0.00016 0.00030 0.00062
Na1 0.00001 -0.00242 0.00143
Na2 0.00006 -0.00398 -0.00084
Na3 -0.00010 -0.00467 -0.00838
Na4 0.00007 -0.00076 0.00163
Na5 -0.00011 -0.00120 -0.00026
Na6 -0.00002 -0.00057 0.00093
Na7 0.00010 0.00066 -0.00089
Na8 -0.00001 -0.00055 0.00025
Na9 0.00032 -0.02285 0.00205
Na10 0.00028 -0.00765 -0.01072
Na11 -0.00068 -0.01710 -0.00051
Na12 0.00008 -0.00225 -0.00113
Fe1 -0.00009 -0.00175 -0.00090
Fe2 0.00008 0.00117 0.00465
Fe3 -0.00008 0.00031 0.00026
Fe4 0.00303 0.03766 0.01547
Fe5 0.00009 -0.00206 0.00329
Fe6 -0.00014 0.00235 0.00386
Fe7 0.00002 -0.00384 -0.00180
Fe8 -0.00385 0.13750 0.01940
Fe9 -0.00002 -0.00438 -0.00739
Fe10 -0.00006 0.00293 0.00161
Fe11 -0.00006 -0.00351 -0.00366
Fe12 0.00129 0.02910 0.00215
Cu1 0.00014 -0.00427 0.00326
Cu2 0.00007 0.00281 0.00215
Cu3 -0.00032 -0.00367 -0.00101
Cu4 -0.00018 0.00263 -0.00252
Cu5 -0.00013 0.00146 0.00075
Cu6 0.00001 -0.00032 -0.00375
Cu7 0.00022 0.00412 0.00180
Cu8 -0.00006 0.00329 -0.00453
Cu9 0.00002 -0.00052 0.00005
Cu10 -0.00006 0.00449 -0.00125
Cu11 -0.00007 -0.00203 0.00194
Cu12 0.00007 -0.00619 -0.00211

Fe8 moved by -0.00005 -0.00380 0.01451
O1 0.00007 0.00204 0.00066
O2 0.00009 0.00211 -0.00750
O3 -0.00017 -0.00060 -0.00733
O4 0.00010 0.00006 0.00049
O5 0.00009 0.00165 -0.00360
O6 -0.00042 0.00297 -0.00841
O7 -0.00032 -0.00290 -0.01394
O8 -0.00014 -0.00339 -0.00310
O9 0.00007 0.00551 0.00451
O10 -0.00008 0.00128 -0.00739
O11 0.00019 -0.00248 -0.00838
O12 -0.00011 0.00251 0.00258
O13 0.00003 -0.00327 -0.00183
O14 -0.00019 -0.01927 0.02409
O15 0.00427 0.00766 0.04901
O16 0.00003 0.00704 0.00376
O17 -0.00007 -0.00148 0.00733
O18 -0.00017 0.00219 -0.01215
O19 -0.00019 0.00169 -0.00547
O20 -0.00001 0.00034 0.00542
O21 0.00006 0.00029 -0.00168
O22 0.00913 0.01657 0.05747
O23 -0.00194 0.01164 0.01016
O24 -0.00016 -0.00142 -0.00110
Na1 -0.00001 -0.00465 0.00062
Na2 0.00006 -0.00440 -0.00133
Na3 -0.00022 0.00991 0.00804
Na4 0.00007 -0.00213 0.00236
Na5 -0.00011 -0.00068 0.00009
Na6 -0.00002 -0.00086 0.00238
Na7 0.00010 0.00150 -0.00071
Na8 -0.00001 0.00107 0.00425
Na9 -0.00056 -0.00619 -0.01013
Na10 0.00015 0.00901 0.00391
Na11 -0.00040 -0.00370 -0.01217
Na12 0.00008 -0.00240 -0.00083
Fe1 -0.00009 -0.00221 -0.00155
Fe2 0.00008 -0.00133 0.01108
Fe3 -0.00008 -0.00012 0.00188
Fe4 0.00648 -0.01147 0.05304
Fe5 0.00009 -0.00155 0.00607
Fe6 -0.00015 -0.00158 0.01248
Fe7 0.00002 -0.00005 0.00111
Fe8 -0.01704 0.01165 -0.20607
Fe9 0.00000 0.00231 -0.00669
Fe10 -0.00003 -0.00522 0.01224
Fe11 -0.00005 -0.00099 -0.00750
Fe12 0.00199 -0.01642 0.04397
Cu1 0.00014 -0.00493 0.00282
Cu2 0.00007 0.00240 0.00177
Cu3 -0.00027 -0.00019 0.00239
Cu4 -0.00018 0.00259 -0.00301
Cu5 -0.00012 0.00215 0.00110
Cu6 0.00001 0.00152 -0.00353
Cu7 0.00022 0.00401 0.00214
Cu8 -0.00006 0.00376 -0.00355
Cu9 0.00002 -0.00054 -0.00023
Cu10 -0.00006 0.00098 -0.00131
Cu11 -0.00008 -0.00189 0.00180
Cu12 -0.00003 -0.01027 -0.00074

Fe8 moved by 0.00005 0.00380 -0.01451
O1 0.00007 -0.00219 0.00249
O2 0.00009 -0.00059 0.00381
O3 -0.00017 -0.00440 0.00065
O4 0.00010 -0.00164 0.00205
O5 0.00009 0.00042 -0.00052
O6 0.00061 -0.00383 0.01078
O7 0.00129 0.00621 0.01672
O8 -0.00014 -0.00402 -0.00061
O9 0.00003 -0.00282 0.00148
O10 -0.00006 -0.00167 0.00337
O11 0.00017 0.00099 0.00409
O12 -0.00011 0.00011 0.00171
O13 0.00005 0.00605 0.00055
O14 0.00153 0.02064 -0.02526
O15 -0.00461 -0.00711 -0.04389
O16 0.00003 0.01076 0.00213
O17 -0.00004 0.00232 -0.00043
O18 0.00012 -0.00099 0.01090
O19 -0.00010 -0.01357 0.00765
O20 -0.00001 0.00033 0.00286
O21 0.00006 0.00253 0.00164
O22 -0.00780 -0.01664 -0.05522
O23 0.00208 -0.01447 0.00312
O24 -0.00016 0.00026 0.00066
Na1 0.00005 0.00461 -0.00195
Na2 0.00005 -0.00273 -0.00077
Na3 -0.00020 -0.00969 -0.00827
Na4 0.00007 0.00102 -0.00027
Na5 -0.00011 -0.00056 -0.00033
Na6 -0.00002 -0.00064 -0.00055
Na7 0.00010 0.00116 -0.00083
Na8 -0.00001 -0.00250 -0.00121
Na9 0.00034 0.00512 0.00930
Na10 0.00017 -0.01103 -0.00471
Na11 0.00016 0.00578 0.00939
Na12 0.00008 -0.00116 -0.00072
Fe1 -0.00009 0.00226 -0.00286
Fe2 0.00008 0.00187 -0.00364
Fe3 -0.00008 0.00219 -0.00231
Fe4 -0.00713 0.01439 -0.05871
Fe5 0.00009 -0.00188 0.00171
Fe6 -0.00005 0.00076 -0.01137
Fe7 0.00001 -0.00482 -0.00126
Fe8 0.01588 -0.01051 0.19952
Fe9 -0.00002 -0.00343 -0.00192
Fe10 -0.00007 0.00498 -0.00820
Fe11 -0.00004 0.00156 0.00000
Fe12 -0.00168 0.01241 -0.04786
Cu1 0.00015 -0.00455 0.00344
Cu2 0.00008 0.00263 0.00231
Cu3 -0.00032 -0.00786 -0.00480
Cu4 -0.00018 0.00262 -0.00195
Cu5 -0.00014 -0.00055 -0.00012
Cu6 0.00002 -0.00004 -0.00308
Cu7 0.00022 0.00401 0.00119
Cu8 -0.00005 0.00523 -0.00431
Cu9 0.00004 -0.00040 0.00018
Cu10 -0.00008 0.00713 -0.00142
Cu11 -0.00005 -0.00285 0.00219
Cu12 -0.00025 0.00860 -0.00675

Fe9 moved by 0.01500 0.00000 0.00000
O1 0.00007 -0.00008 0.00159
O2 0.00007 0.00074 -0.00182
O3 -0.00018 -0.00252 -0.00333
O4 0.00010 -0.00079 0.00128
O5 0.00008 0.00103 -0.00204
O6 0.00009 -0.00044 0.00121
O7 0.00047 0.00167 0.00140
O8 -0.00013 -0.00370 -0.00183
O9 -0.00025 0.00135 0.00298
O10 -0.00007 -0.00021 -0.00199
O11 0.00018 -0.00074 -0.00214
O12 0.00006 0.00129 0.00217
O13 0.01259 0.00185 -0.00083
O14 0.00071 -0.00068 0.00038
O15 0.00001 0.00088 0.00287
O16 0.05919 0.01131 0.00621
O17 0.04239 0.00024 0.00326
O18 0.00002 0.00056 -0.00059
O19 -0.00011 -0.00598 0.00110
O20 0.01010 0.00036 0.00420
O21 0.00019 0.00144 0.00003
O22 0.00044 -0.00069 0.00073
O23 0.00011 -0.00099 0.00620
O24 -0.00037 -0.00050 -0.00020
Na1 0.00001 -0.00001 -0.00066
Na2 0.00006 -0.00356 -0.00105
Na3 -0.00021 0.00015 -0.00009
Na4 0.00007 -0.00055 0.00104
Na5 -0.00011 -0.00062 -0.00012
Na6 -0.00002 -0.00074 0.00090
Na7 0.00008 0.00131 -0.00076
Na8 0.00009 -0.00068 0.00149
Na9 -0.00011 -0.00054 -0.00037
Na10 0.00284 -0.00131 -0.00036
Na11 -0.00131 0.00101 -0.00142
Na12 0.00017 -0.00177 -0.00078
Fe1 -0.00024 0.00002 -0.00222
Fe2 0.00008 0.00029 0.00370
Fe3 -0.00008 0.00104 -0.00024
Fe4 -0.00013 0.00130 -0.00253
Fe5 -0.00005 -0.00172 0.00385
Fe6 -0.00010 -0.00041 0.00053
Fe7 0.00699 -0.00293 0.00045
Fe8 -0.00070 0.00163 -0.00385
Fe9 -0.13734 -0.00244 -0.00802
Fe10 -0.00003 -0.00007 0.00197
Fe11 0.00649 0.00018 -0.00355
Fe12 0.00011 -0.00195 -0.00222
Cu1 0.00015 -0.00474 0.00313
Cu2 0.00008 0.00252 0.00204
Cu3 -0.00029 -0.00403 -0.00121
Cu4 -0.00017 0.00261 -0.00247
Cu5 -0.00014 0.00080 0.00050
Cu6 -0.00001 0.00078 -0.00327
Cu7 0.00022 0.00401 0.00167
Cu8 -0.00152 0.00445 -0.00394
Cu9 -0.00008 -0.00048 -0.00004
Cu10 -0.00006 0.00407 -0.00136
Cu11 -0.00013 -0.00238 0.00200
Cu12 -0.00021 -0.00080 -0.00376

Fe9 moved by -0.01500 0.00000 0.00000
O1 0.00007 -0.00009 0.00158
O2 0.00011 0.00076 -0.00184
O3 -0.00015 -0.00250 -0.00334
O4 0.00010 -0.00081 0.00127
O5 0.00010 0.00103 -0.00207
O6 0.00009 -0.00043 0.00123
O7 0.00047 0.00168 0.00142
O8 -0.00015 -0.00372 -0.00186
O9 0.00036 0.00127 0.00304
O10 -0.00007 -0.00019 -0.00200
O11 0.00018 -0.00072 -0.00213
O12 -0.00029 0.00125 0.00214
O13 -0.01251 0.00135 -0.00062
O14 0.00068 -0.00065 0.00042
O15 0.00001 0.00090 0.00289
O16 -0.05912 0.00995 0.00435
O17 -0.04258 -0.00229 -0.00059
O18 -0.00006 0.00062 -0.00060
O19 -0.00018 -0.00597 0.00110
O20 -0.01012 0.00005 0.00423
O21 -0.00006 0.00143 -0.00005
O22 0.00039 -0.00062 0.00075
O23 0.00008 -0.00095 0.00621
O24 0.00005 -0.00058 -0.00023
Na1 0.00003 -0.00001 -0.00068
Na2 0.00005 -0.00355 -0.00104
Na3 -0.00021 0.00014 -0.00010
Na4 0.00007 -0.00055 0.00104
Na5 -0.00011 -0.00061 -0.00011
Na6 -0.00002 -0.00075 0.00091
Na7 0.00012 0.00134 -0.00076
Na8 -0.00011 -0.00073 0.00151
Na9 -0.00012 -0.00055 -0.00037
Na10 -0.00252 -0.00087 -0.00038
Na11 0.00109 0.00114 -0.00131
Na12 -0.00002 -0.00178 -0.00077
Fe1 0.00006 0.00006 -0.00221
Fe2 0.00008 0.00026 0.00371
Fe3 -0.00008 0.00104 -0.00021
Fe4 -0.00012 0.00128 -0.00256
Fe5 0.00023 -0.00171 0.00391
Fe6 -0.00010 -0.00043 0.00052
Fe7 -0.00697 -0.00246 -0.00016
Fe8 -0.00071 0.00160 -0.00388
Fe9 0.13737 0.00076 -0.00110
Fe10 -0.00007 -0.00011 0.00200
Fe11 -0.00658 0.00086 -0.00444
Fe12 0.00012 -0.00201 -0.00222
Cu1 0.00014 -0.00475 0.00313
Cu2 0.00007 0.00251 0.00204
Cu3 -0.00030 -0.00404 -0.00122
Cu4 -0.00019 0.00261 -0.00248
Cu5 -0.00012 0.00079 0.00049
Cu6 0.00004 0.00077 -0.00330
Cu7 0.00023 0.00401 0.00166
Cu8 0.00141 0.00441 -0.00399
Cu9 0.00013 -0.00047 -0.00002
Cu10 -0.00008 0.00406 -0.00136
Cu11 0.00001 -0.00237 0.00200
Cu12 -0.00008 -0.00082 -0.00376

Fe9 moved by -0.00146 0.01493 -0.00001
O1 0.00007 0.00025 0.00361
O2 0.00009 -0.00294 -0.00006
O3 -0.00017 -0.00605 -0.00308
O4 0.00010 0.00056 0.00386
O5 0.00009 0.00028 0.00176
O6 0.00009 -0.00078 -0.00037
O7 0.00045 -0.00032 -0.00138
O8 -0.00014 -0.00161 0.00304
O9 0.00008 0.01087 0.00187
O10 -0.00007 -0.00169 -0.00191
O11 0.00018 -0.00304 -0.00270
O12 -0.00010 0.00432 0.00729
O13 -0.00112 0.05610 -0.00182
O14 0.00064 -0.00366 -0.00430
O15 -0.00004 -0.00189 0.00055
O16 -0.00541 0.06493 0.02475
O17 -0.00244 0.06982 0.01125
O18 -0.00001 -0.00814 0.00125
O19 -0.00015 -0.01155 0.00207
O20 -0.00083 0.03704 -0.00256
O21 0.00006 0.00193 0.01009
O22 0.00010 -0.01227 -0.00177
O23 0.00002 -0.00720 0.00573
O24 -0.00015 0.01044 0.00648
Na1 0.00002 -0.00061 0.00112
Na2 0.00006 -0.00447 -0.00194
Na3 -0.00020 0.00154 0.00063
Na4 0.00007 -0.00009 0.00071
Na5 -0.00011 -0.00231 -0.00124
Na6 -0.00002 0.00100 -0.00042
Na7 0.00010 -0.00183 -0.00069
Na8 -0.00002 0.00570 -0.00279
Na9 -0.00013 0.00139 0.00011
Na10 -0.00030 0.02399 0.00045
Na11 -0.00008 0.00933 0.01301
Na12 0.00007 0.00066 -0.00273
Fe1 -0.00008 -0.00270 -0.00524
Fe2 0.00007 0.00328 0.00261
Fe3 -0.00008 0.00111 -0.00513
Fe4 -0.00017 0.00331 0.00208
Fe5 0.00010 -0.00293 -0.00575
Fe6 -0.00011 0.00107 0.00205
Fe7 -0.00080 -0.04899 -0.02730
Fe8 -0.00013 0.00550 0.00008
Fe9 0.01186 -0.20627 -0.01240
Fe10 -0.00006 0.00591 -0.00133
Fe11 -0.00097 -0.04599 -0.02023
Fe12 0.00002 0.00793 -0.00404
Cu1 0.00015 -0.00351 0.00383
Cu2 0.00007 0.00302 0.00204
Cu3 -0.00029 -0.00302 -0.00037
Cu4 -0.00018 0.00306 -0.00285
Cu5 -0.00012 0.00185 0.00061
Cu6 0.00003 0.01011 0.00201
Cu7 0.00022 0.00393 0.00177
Cu8 0.00002 0.02741 0.00100
Cu9 0.00004 -0.00044 -0.00031
Cu10 -0.00008 0.00619 -0.00138
Cu11 -0.00005 -0.00179 0.00197
Cu12 -0.00014 0.00207 -0.00376

Fe9 moved by 0.00146 -0.01493 0.00001
O1 0.00007 -0.00042 -0.00049
O2 0.00009 0.00440 -0.00362
O3 -0.00017 0.00101 -0.00360
O4 0.00010 -0.00208 -0.00133
O5 0.00009 0.00176 -0.00584
O6 0.00009 -0.00015 0.00280
O7 0.00048 0.00363 0.00419
O8 -0.00014 -0.00576 -0.00669
O9 0.00003 -0.00817 0.00403
O10 -0.00007 0.00125 -0.00209
O11 0.00018 0.00153 -0.00158
O12 -0.00012 -0.00159 -0.00308
O13 0.00115 -0.05650 0.00350
O14 0.00074 0.00224 0.00510
O15 0.00006 0.00365 0.00524
O16 0.00477 -0.04732 -0.01761
O17 0.00290 -0.06897 -0.00536
O18 -0.00003 0.00935 -0.00248
O19 -0.00014 -0.00037 0.00011
O20 0.00084 -0.03380 0.00850
O21 0.00006 0.00079 -0.01000
O22 0.00073 0.01103 0.00329
O23 0.00018 0.00527 0.00666
O24 -0.00017 -0.01155 -0.00683
Na1 0.00002 0.00064 -0.00241
Na2 0.00005 -0.00271 -0.00016
Na3 -0.00022 -0.00124 -0.00082
Na4 0.00007 -0.00097 0.00139
Na5 -0.00011 0.00103 0.00099
Na6 -0.00002 -0.00245 0.00224
Na7 0.00010 0.00441 -0.00088
Na8 0.00000 -0.00710 0.00588
Na9 -0.00010 -0.00247 -0.00084
Na10 0.00066 -0.02648 -0.00118
Na11 -0.00014 -0.00719 -0.01599
Na12 0.00009 -0.00427 0.00114
Fe1 -0.00010 0.00273 0.00093
Fe2 0.00008 -0.00269 0.00481
Fe3 -0.00008 0.00095 0.00468
Fe4 -0.00007 -0.00066 -0.00718
Fe5 0.00007 -0.00050 0.01341
Fe6 -0.00010 -0.00187 -0.00097
Fe7 0.00086 0.04455 0.02683
Fe8 -0.00128 -0.00227 -0.00785
Fe9 -0.01178 0.20619 0.00308
Fe10 -0.00004 -0.00608 0.00534
Fe11 0.00085 0.04607 0.01301
Fe12 0.00021 -0.01193 -0.00036
Cu1 0.00014 -0.00596 0.00243
Cu2 0.00008 0.00203 0.00204
Cu3 -0.00030 -0.00503 -0.00205
Cu4 -0.00018 0.00216 -0.00210
Cu5 -0.00014 -0.00024 0.00037
Cu6 0.00000 -0.00880 -0.00865
Cu7 0.00022 0.00409 0.00156
Cu8 -0.00013 -0.01820 -0.00887
Cu9 0.00002 -0.00048 0.00026
Cu10 -0.00007 0.00195 -0.00134
Cu11 -0.00008 -0.00294 0.00202
Cu12 -0.00015 -0.00368 -0.00375

Fe9 moved by -0.00005 -0.00380 0.01451
O1 0.00007 0.00209 -0.00980
O2 0.00009 0.00525 -0.00347
O3 -0.00017 -0.00021 -0.00345
O4 0.00010 0.00273 -0.00817
O5 0.00009 0.00396 -0.01259
O6 0.00008 -0.00286 -0.00190
O7 0.00045 -0.00051 -0.00086
O8 -0.00014 -0.00396 -0.01360
O9 0.00007 0.00365 -0.01424
O10 -0.00007 0.00077 -0.00433
O11 0.00018 -0.00093 -0.00387
O12 -0.00011 0.01046 -0.01063
O13 -0.00013 -0.03561 0.04305
O14 0.00072 -0.00754 -0.00262
O15 0.00003 -0.00097 0.00384
O16 0.00051 0.00461 0.07160
O17 0.00143 0.00865 0.07332
O18 -0.00003 0.00883 0.00178
O19 -0.00015 -0.00282 0.00092
O20 -0.00018 0.00127 0.03468
O21 0.00006 0.00643 -0.01510
O22 0.00058 -0.00307 0.00698
O23 0.00009 -0.00032 0.00803
O24 -0.00014 -0.00584 -0.01900
Na1 0.00001 0.00332 0.00392
Na2 0.00006 -0.00635 0.00031
Na3 -0.00021 0.00093 0.00031
Na4 0.00007 -0.00051 0.00395
Na5 -0.00011 0.00017 0.00209
Na6 -0.00002 -0.00367 0.00334
Na7 0.00010 0.00643 0.00207
Na8 -0.00001 -0.00924 0.00422
Na9 -0.00012 -0.00002 -0.00064
Na10 0.00016 -0.00695 -0.01628
Na11 -0.00022 0.01527 0.00432
Na12 0.00008 -0.00970 -0.00073
Fe1 -0.00010 -0.00656 0.01659
Fe2 0.00008 -0.00174 0.00651
Fe3 -0.00009 -0.00284 0.01580
Fe4 -0.00010 0.00560 0.00037
Fe5 0.00007 -0.00542 0.02463
Fe6 -0.00011 0.00067 0.00418
Fe7 0.00035 -0.00383 0.07391
Fe8 -0.00084 0.00366 -0.00646
Fe9 -0.00242 0.04464 -0.31025
Fe10 -0.00004 -0.00479 0.00325
Fe11 0.00035 -0.01707 0.06746
Fe12 0.00010 -0.00478 -0.00756
Cu1 0.00014 -0.00516 0.00185
Cu2 0.00007 0.00223 0.00156
Cu3 -0.00028 -0.00287 -0.00080
Cu4 -0.00018 0.00157 -0.00231
Cu5 -0.00014 0.00097 0.00076
Cu6 0.00001 0.01927 0.00275
Cu7 0.00022 0.00336 0.00124
Cu8 0.00005 -0.00939 -0.02001
Cu9 0.00003 -0.00215 -0.00043
Cu10 -0.00007 0.00368 -0.00006
Cu11 -0.00007 -0.00109 0.00368
Cu12 -0.00015 -0.00185 -0.00425

Fe9 moved by 0.00005 0.00380 -0.01451
O1 0.00007 -0.00226 0.01296
O2 0.00010 -0.00374 -0.00018
O3 -0.00017 -0.00480 -0.00320
O4 0.00010 -0.00432 0.01070
O5 0.00009 -0.00189 0.00846
O6 0.00009 0.00199 0.00434
O7 0.00049 0.00385 0.00366
O8 -0.00014 -0.00344 0.00987
O9 0.00003 -0.00100 0.02028
O10 -0.00007 -0.00116 0.00034
O11 0.00018 -0.00055 -0.00040
O12 -0.00011 -0.00786 0.01491
O13 0.00018 0.03386 -0.04052
O14 0.00066 0.00617 0.00339
O15 -0.00002 0.00274 0.00192
O16 -0.00046 0.01478 -0.06480
O17 -0.00157 -0.00907 -0.06747
O18 -0.00001 -0.00761 -0.00295
O19 -0.00014 -0.00910 0.00129
O20 0.00017 0.00275 -0.02896
O21 0.00006 -0.00359 0.01506
O22 0.00025 0.00169 -0.00547
O23 0.00011 -0.00165 0.00437
O24 -0.00018 0.00469 0.01846
Na1 0.00003 -0.00336 -0.00524
Na2 0.00006 -0.00077 -0.00240
Na3 -0.00021 -0.00064 -0.00049
Na4 0.00007 -0.00060 -0.00187
Na5 -0.00011 -0.00139 -0.00231
Na6 -0.00002 0.00217 -0.00151
Na7 0.00010 -0.00375 -0.00361
Na8 -0.00001 0.00776 -0.00118
Na9 -0.00011 -0.00105 -0.00009
Na10 0.00015 0.00499 0.01539
Na11 0.00000 -0.01324 -0.00705
Na12 0.00007 0.00617 -0.00083
Fe1 -0.00008 0.00666 -0.02101
Fe2 0.00007 0.00229 0.00090
Fe3 -0.00007 0.00491 -0.01622
Fe4 -0.00014 -0.00299 -0.00543
Fe5 0.00010 0.00195 -0.01681
Fe6 -0.00010 -0.00151 -0.00311
Fe7 -0.00030 -0.00134 -0.07289
Fe8 -0.00057 -0.00040 -0.00126
Fe9 0.00244 -0.04444 0.30061
Fe10 -0.00006 0.00460 0.00072
Fe11 -0.00046 0.01791 -0.07605
Fe12 0.00013 0.00084 0.00308
Cu1 0.00014 -0.00432 0.00440
Cu2 0.00008 0.00280 0.00253
Cu3 -0.00030 -0.00519 -0.00162
Cu4 -0.00018 0.00364 -0.00265
Cu5 -0.00013 0.00063 0.00022
Cu6 0.00002 -0.01798 -0.00947
Cu7 0.00022 0.00466 0.00209
Cu8 -0.00016 0.01812 0.01216
Cu9 0.00003 0.00126 0.00042
Cu10 -0.00007 0.00442 -0.00268
Cu11 -0.00006 -0.00370 0.00029
Cu12 -0.00014 0.00026 -0.00324

Fe10 moved by 0.01500 0.00000 0.00000
O1 0.00007 -0.00008 0.00158
O2 0.03366 0.00180 -0.00057
O3 0.00721 -0.00236 -0.00349
O4 0.00010 -0.00079 0.00127
O5 0.00010 0.00102 -0.00206
O6 0.00009 -0.00044 0.00121
O7 0.00045 0.00167 0.00140
O8 -0.00014 -0.00371 -0.00185
O9 0.00005 0.00134 0.00299
O10 -0.00045 -0.00019 -0.00200
O11 0.00032 -0.00072 -0.00215
O12 -0.00011 0.00130 0.00215
O13 0.00006 0.00143 -0.00064
O14 0.00070 -0.00068 0.00038
O15 0.00001 0.00089 0.00287
O16 0.00007 0.00892 0.00294
O17 -0.00007 0.00043 0.00344
O18 0.01077 0.00027 -0.00028
O19 0.06892 -0.00847 -0.00165
O20 -0.00001 0.00035 0.00414
O21 0.00006 0.00142 0.00000
O22 0.00059 -0.00069 0.00068
O23 -0.00041 -0.00104 0.00620
O24 -0.00015 -0.00057 -0.00022
Na1 0.00002 -0.00001 -0.00066
Na2 0.00006 -0.00356 -0.00105
Na3 -0.00021 0.00014 -0.00009
Na4 0.00007 -0.00055 0.00104
Na5 -0.00011 -0.00062 -0.00012
Na6 -0.00149 -0.00077 0.00087
Na7 0.00010 0.00132 -0.00077
Na8 0.00447 -0.00067 0.00149
Na9 -0.00010 -0.00054 -0.00037
Na10 0.00028 -0.00108 -0.00038
Na11 -0.00011 0.00105 -0.00139
Na12 0.00008 -0.00178 -0.00078
Fe1 -0.00009 0.00003 -0.00220
Fe2 0.00707 0.00019 0.00380
Fe3 -0.00008 0.00104 -0.00022
Fe4 -0.00012 0.00130 -0.00253
Fe5 0.00008 -0.00172 0.00387
Fe6 -0.00023 -0.00042 0.00055
Fe7 0.00001 -0.00246 -0.00008
Fe8 -0.00069 0.00163 -0.00383
Fe9 0.00001 -0.00058 -0.00429
Fe10 -0.13769 0.00142 0.00353
Fe11 -0.00005 0.00028 -0.00374
Fe12 0.00610 -0.00170 -0.00241
Cu1 -0.00005 -0.00471 0.00313
Cu2 0.00009 0.00252 0.00204
Cu3 -0.00028 -0.00404 -0.00121
Cu4 -0.00018 0.00261 -0.00247
Cu5 -0.00016 0.00080 0.00049
Cu6 0.00002 0.00074 -0.00330
Cu7 0.00028 0.00401 0.00166
Cu8 -0.00009 0.00449 -0.00393
Cu9 -0.00010 -0.00046 -0.00003
Cu10 0.00124 0.00398 -0.00138
Cu11 -0.00009 -0.00237 0.00200
Cu12 0.00019 -0.00079 -0.00376

Fe10 moved by -0.01500 0.00000 0.00000
O1 0.00007 -0.00008 0.00157
O2 -0.03350 0.00261 0.00039
O3 -0.00755 -0.00219 -0.00363
O4 0.00010 -0.00080 0.00126
O5 0.00008 0.00102 -0.00207
O6 0.00009 -0.00043 0.00121
O7 0.00049 0.00168 0.00140
O8 -0.00015 -0.00372 -0.00186
O9 0.00005 0.00134 0.00300
O10 0.00030 -0.00016 -0.00202
O11 0.00004 -0.00071 -0.00214
O12 -0.00011 0.00129 0.00215
O13 0.00002 0.00141 -0.00064
O14 0.00069 -0.00067 0.00039
O15 0.00000 0.00089 0.00288
O16 -0.00001 0.00891 0.00294
O17 -0.00004 0.00042 0.00345
O18 -0.01082 0.00042 -0.00054
O19 -0.06920 -0.00774 -0.00096
O20 -0.00002 0.00034 0.00414
O21 0.00007 0.00139 -0.00001
O22 0.00024 -0.00066 0.00079
O23 0.00060 -0.00099 0.00620
O24 -0.00017 -0.00058 -0.00022
Na1 0.00002 -0.00001 -0.00066
Na2 0.00006 -0.00356 -0.00104
Na3 -0.00021 0.00014 -0.00009
Na4 0.00007 -0.00055 0.00105
Na5 -0.00011 -0.00061 -0.00011
Na6 0.00144 -0.00078 0.00088
Na7 0.00010 0.00133 -0.00077
Na8 -0.00449 -0.00064 0.00149
Na9 -0.00012 -0.00054 -0.00037
Na10 0.00004 -0.00106 -0.00040
Na11 -0.00011 0.00105 -0.00140
Na12 0.00008 -0.00177 -0.00078
Fe1 -0.00009 0.00004 -0.00220
Fe2 -0.00691 -0.00004 0.00416
Fe3 -0.00008 0.00104 -0.00021
Fe4 -0.00012 0.00129 -0.00254
Fe5 0.00010 -0.00170 0.00389
Fe6 0.00002 -0.00043 0.00054
Fe7 0.00002 -0.00244 -0.00009
Fe8 -0.00071 0.00161 -0.00388
Fe9 -0.00003 -0.00056 -0.00430
Fe10 0.13760 -0.00028 0.00186
Fe11 -0.00005 0.00029 -0.00375
Fe12 -0.00587 -0.00182 -0.00245
Cu1 0.00034 -0.00469 0.00316
Cu2 0.00006 0.00252 0.00203
Cu3 -0.00030 -0.00403 -0.00121
Cu4 -0.00019 0.00260 -0.00247
Cu5 -0.00010 0.00080 0.00049
Cu6 0.00001 0.00074 -0.00331
Cu7 0.00016 0.00400 0.00166
Cu8 -0.00002 0.00450 -0.00393
Cu9 0.00016 -0.00046 -0.00003
Cu10 -0.00139 0.00405 -0.00135
Cu11 -0.00003 -0.00237 0.00200
Cu12 -0.00049 -0.00080 -0.00376

Fe10 moved by -0.00146 0.01493 -0.00001
O1 0.00007 0.00003 -0.00048
O2 -0.00394 0.07147 0.00400
O3 -0.00100 0.04441 -0.02600
O4 0.00010 -0.00300 -0.00139
O5 0.00009 -0.00141 -0.00711
O6 0.00008 0.00086 0.00216
O7 0.00048 0.00367 0.00354
O8 -0.00014 -0.00731 -0.00535
O9 0.00005 0.00056 0.00261
O10 -0.00004 0.01001 -0.00567
O11 0.00014 0.00381 0.00098
O12 -0.00011 -0.00045 0.00117
O13 0.00002 -0.00703 0.00213
O14 0.00078 -0.00055 0.00344
O15 0.00010 0.00327 0.00615
O16 0.00002 0.00291 0.00433
O17 -0.00006 -0.00259 0.00511
O18 -0.00107 0.06403 -0.01248
O19 -0.00675 0.05585 0.02553
O20 -0.00001 -0.00291 0.00392
O21 0.00005 -0.01019 -0.00362
O22 0.00063 0.00077 0.01168
O23 0.00016 0.01504 0.00776
O24 -0.00016 -0.00545 -0.00005
Na1 0.00002 -0.00009 -0.00082
Na2 0.00005 -0.00180 -0.00032
Na3 -0.00022 -0.00131 -0.00101
Na4 0.00007 -0.00138 0.00277
Na5 -0.00011 0.00157 0.00084
Na6 0.00013 0.00754 0.01613
Na7 0.00010 0.00396 -0.00042
Na8 -0.00047 0.03009 -0.00150
Na9 -0.00010 -0.00314 -0.00093
Na10 0.00014 0.00460 -0.00484
Na11 -0.00011 0.00235 -0.00296
Na12 0.00008 -0.00031 -0.00033
Fe1 -0.00009 0.00082 -0.00013
Fe2 -0.00049 -0.04938 -0.00106
Fe3 -0.00008 0.00263 0.00509
Fe4 -0.00005 0.00040 -0.00621
Fe5 0.00009 0.00473 0.00980
Fe6 -0.00008 -0.00467 -0.00076
Fe7 0.00003 0.00641 -0.00334
Fe8 -0.00135 -0.00146 -0.00990
Fe9 0.00001 0.00544 -0.00758
Fe10 0.01412 -0.23808 0.00586
Fe11 -0.00004 0.00254 -0.00406
Fe12 -0.00038 -0.05194 -0.02131
Cu1 0.00018 0.00857 0.00299
Cu2 0.00007 0.00204 0.00224
Cu3 -0.00030 -0.00506 -0.00221
Cu4 -0.00018 0.00221 -0.00246
Cu5 -0.00014 0.00154 -0.00072
Cu6 0.00001 0.00341 -0.00292
Cu7 0.00021 0.00369 0.00167
Cu8 -0.00006 0.00589 -0.00352
Cu9 0.00004 -0.00061 0.00009
Cu10 -0.00021 0.02480 0.00446
Cu11 -0.00006 -0.00174 0.00163
Cu12 -0.00018 -0.00027 0.00320

Fe10 moved by 0.00146 -0.01493 0.00001
O1 0.00007 -0.00016 0.00364
O2 0.00350 -0.06961 -0.00631
O3 0.00062 -0.05169 0.02243
O4 0.00010 0.00143 0.00393
O5 0.00009 0.00351 0.00298
O6 0.00009 -0.00175 0.00032
O7 0.00046 -0.00038 -0.00072
O8 -0.00014 -0.00011 0.00161
O9 0.00005 0.00213 0.00339
O10 -0.00010 -0.01042 0.00178
O11 0.00022 -0.00543 -0.00514
O12 -0.00011 0.00306 0.00313
O13 0.00006 0.00979 -0.00338
O14 0.00061 -0.00081 -0.00266
O15 -0.00009 -0.00153 -0.00041
O16 0.00004 0.01489 0.00158
O17 -0.00005 0.00345 0.00179
O18 0.00105 -0.06035 0.00832
O19 0.00737 -0.06783 -0.02509
O20 -0.00001 0.00360 0.00436
O21 0.00007 0.01290 0.00353
O22 0.00019 -0.00200 -0.01027
O23 0.00004 -0.01706 0.00457
O24 -0.00016 0.00428 -0.00039
Na1 0.00002 0.00005 -0.00051
Na2 0.00006 -0.00533 -0.00178
Na3 -0.00020 0.00163 0.00083
Na4 0.00007 0.00025 -0.00072
Na5 -0.00011 -0.00280 -0.00107
Na6 -0.00016 -0.00906 -0.01411
Na7 0.00010 -0.00130 -0.00112
Na8 0.00042 -0.03100 0.00441
Na9 -0.00013 0.00209 0.00021
Na10 0.00018 -0.00671 0.00398
Na11 -0.00011 -0.00028 0.00016
Na12 0.00008 -0.00325 -0.00122
Fe1 -0.00009 -0.00078 -0.00428
Fe2 0.00066 0.05038 0.00801
Fe3 -0.00008 -0.00059 -0.00551
Fe4 -0.00019 0.00222 0.00113
Fe5 0.00008 -0.00815 -0.00196
Fe6 -0.00013 0.00389 0.00173
Fe7 0.00000 -0.01124 0.00314
Fe8 -0.00005 0.00471 0.00222
Fe9 -0.00003 -0.00656 -0.00105
Fe10 -0.01447 0.23686 -0.00150
Fe11 -0.00005 -0.00198 -0.00345
Fe12 0.00060 0.04762 0.01721
Cu1 0.00011 -0.01808 0.00330
Cu2 0.00008 0.00299 0.00183
Cu3 -0.00029 -0.00297 -0.00020
Cu4 -0.00018 0.00300 -0.00250
Cu5 -0.00012 0.00012 0.00171
Cu6 0.00002 -0.00194 -0.00370
Cu7 0.00023 0.00433 0.00166
Cu8 -0.00005 0.00310 -0.00434
Cu9 0.00002 -0.00033 -0.00015
Cu10 0.00009 -0.01669 -0.00725
Cu11 -0.00007 -0.00302 0.00237
Cu12 -0.00011 -0.00124 -0.01068

Fe10 moved by -0.00005 -0.00380 0.01451
O1 0.00007 -0.00175 -0.00083
O2 -0.00046 0.00911 0.05979
O3 -0.00009 -0.02196 0.05049
O4 0.00010 -0.00232 -0.00014
O5 0.00009 -0.00460 -0.00337
O6 0.00011 0.00204 -0.00672
O7 0.00043 0.00507 -0.00522
O8 -0.00014 -0.00516 -0.00048
O9 0.00005 0.00222 0.00104
O10 -0.00008 0.00098 -0.01837
O11 0.00016 0.01103 -0.01436
O12 -0.00011 0.00113 0.00072
O13 0.00005 0.01015 0.00154
O14 0.00046 0.00135 -0.00685
O15 -0.00037 0.00049 -0.00547
O16 0.00003 0.01233 0.00341
O17 -0.00005 0.00452 0.00195
O18 0.00009 -0.04264 0.04804
O19 -0.00064 -0.01089 0.06403
O20 -0.00002 0.00220 0.00397
O21 0.00006 -0.00192 0.00618
O22 -0.00010 0.00424 -0.01609
O23 0.00010 -0.01768 -0.00677
O24 -0.00016 -0.00105 0.00259
Na1 0.00002 -0.00019 0.00160
Na2 0.00006 -0.00312 -0.00089
Na3 -0.00020 0.00061 0.00138
Na4 0.00006 0.00201 0.00457
Na5 -0.00011 0.00004 -0.00006
Na6 -0.00002 0.01251 0.00722
Na7 0.00010 0.00153 -0.00121
Na8 -0.00003 -0.01168 -0.01493
Na9 -0.00013 0.00307 0.00228
Na10 0.00015 -0.00991 0.00254
Na11 -0.00011 -0.00214 0.00135
Na12 0.00008 -0.00186 -0.00070
Fe1 -0.00009 0.00049 0.00075
Fe2 -0.00013 -0.01095 0.07885
Fe3 -0.00008 0.00417 0.00169
Fe4 -0.00020 -0.00273 0.00872
Fe5 0.00009 0.00212 0.00000
Fe6 -0.00008 -0.00821 0.01483
Fe7 0.00002 -0.00552 -0.00605
Fe8 0.00052 0.00287 0.00799
Fe9 -0.00003 -0.00532 -0.00304
Fe10 0.00108 0.06368 -0.32153
Fe11 -0.00005 -0.00165 -0.00110
Fe12 0.00008 0.01105 0.06896
Cu1 0.00008 -0.02691 -0.00038
Cu2 0.00007 0.00215 0.00207
Cu3 -0.00025 -0.00596 -0.00046
Cu4 -0.00018 0.00359 -0.00234
Cu5 -0.00011 -0.00590 -0.00023
Cu6 0.00002 -0.00041 -0.00268
Cu7 0.00023 0.00496 0.00086
Cu8 -0.00005 0.00494 -0.00468
Cu9 0.00003 -0.00083 0.00060
Cu10 -0.00005 0.01739 -0.00651
Cu11 -0.00006 -0.00271 0.00158
Cu12 -0.00015 0.01176 -0.00031

Fe10 moved by 0.00005 0.00380 -0.01451
O1 0.00007 0.00156 0.00398
O2 0.00062 -0.00669 -0.06277
O3 -0.00023 0.01204 -0.05253
O4 0.00010 0.00072 0.00269
O5 0.00009 0.00665 -0.00072
O6 0.00007 -0.00290 0.00914
O7 0.00050 -0.00169 0.00805
O8 -0.00014 -0.00226 -0.00322
O9 0.00005 0.00044 0.00494
O10 -0.00007 -0.00142 0.01424
O11 0.00020 -0.01239 0.01008
O12 -0.00011 0.00146 0.00358
O13 0.00003 -0.00739 -0.00285
O14 0.00093 -0.00272 0.00767
O15 0.00039 0.00131 0.01129
O16 0.00002 0.00546 0.00246
O17 -0.00007 -0.00371 0.00493
O18 -0.00015 0.04913 -0.05445
O19 0.00038 -0.00226 -0.06213
O20 -0.00001 -0.00154 0.00430
O21 0.00007 0.00478 -0.00621
O22 0.00093 -0.00559 0.01761
O23 0.00009 0.01587 0.01925
O24 -0.00016 -0.00011 -0.00304
Na1 0.00002 0.00019 -0.00292
Na2 0.00006 -0.00399 -0.00121
Na3 -0.00022 -0.00034 -0.00158
Na4 0.00007 -0.00308 -0.00248
Na5 -0.00011 -0.00127 -0.00018
Na6 -0.00002 -0.01390 -0.00544
Na7 0.00010 0.00113 -0.00033
Na8 0.00001 0.01011 0.01811
Na9 -0.00010 -0.00420 -0.00303
Na10 0.00017 0.00788 -0.00337
Na11 -0.00011 0.00427 -0.00415
Na12 0.00008 -0.00168 -0.00085
Fe1 -0.00009 -0.00041 -0.00515
Fe2 0.00028 0.01146 -0.07012
Fe3 -0.00008 -0.00207 -0.00214
Fe4 -0.00004 0.00533 -0.01383
Fe5 0.00008 -0.00556 0.00775
Fe6 -0.00013 0.00730 -0.01370
Fe7 0.00001 0.00064 0.00594
Fe8 -0.00193 0.00037 -0.01578
Fe9 0.00001 0.00421 -0.00554
Fe10 -0.00116 -0.06428 0.32541
Fe11 -0.00004 0.00224 -0.00639
Fe12 0.00016 -0.01500 -0.07457
Cu1 0.00021 0.01739 0.00667
Cu2 0.00008 0.00288 0.00201
Cu3 -0.00033 -0.00211 -0.00199
Cu4 -0.00019 0.00161 -0.00260
Cu5 -0.00015 0.00749 0.00115
Cu6 0.00002 0.00191 -0.00392
Cu7 0.00022 0.00304 0.00247
Cu8 -0.00006 0.00405 -0.00318
Cu9 0.00003 -0.00012 -0.00065
Cu10 -0.00009 -0.00898 0.00383
Cu11 -0.00006 -0.00203 0.00239
Cu12 -0.00014 -0.01339 -0.00710

Fe11 moved by 0.01500 0.00000 0.00000
O1 -0.00039 -0.00008 0.00155
O2 0.00009 0.00075 -0.00183
O3 -0.00016 -0.00252 -0.00334
O4 0.00025 -0.00080 0.00128
O5 0.00009 0.00103 -0.00206
O6 0.00009 -0.00044 0.00121
O7 0.00047 0.00166 0.00139
O8 -0.00015 -0.00370 -0.00185
O9 0.05260 0.00077 0.00218
O10 -0.00007 -0.00020 -0.00200
O11 0.00018 -0.00075 -0.00214
O12 0.01208 0.00127 0.00219
O13 0.00021 0.00142 -0.00059
O14 0.00072 -0.00071 0.00037
O15 0.00001 0.00088 0.00288
O16 -0.00007 0.00900 0.00296
O17 0.01270 0.00082 0.00336
O18 -0.00002 0.00059 -0.00058
O19 -0.00015 -0.00598 0.00111
O20 0.05229 0.00299 0.00773
O21 0.00005 0.00141 -0.00001
O22 0.00044 -0.00071 0.00076
O23 0.00011 -0.00099 0.00621
O24 -0.00014 -0.00057 -0.00021
Na1 -0.00133 -0.00002 -0.00065
Na2 0.00015 -0.00357 -0.00104
Na3 -0.00021 0.00015 -0.00009
Na4 0.00007 -0.00055 0.00104
Na5 -0.00011 -0.00062 -0.00012
Na6 -0.00002 -0.00074 0.00091
Na7 0.00010 0.00132 -0.00077
Na8 -0.00001 -0.00071 0.00151
Na9 -0.00011 -0.00054 -0.00037
Na10 0.00028 -0.00102 -0.00043
Na11 0.00179 0.00112 -0.00137
Na12 0.00296 -0.00180 -0.00078
Fe1 0.00655 0.00003 -0.00212
Fe2 0.00008 0.00028 0.00371
Fe3 -0.00021 0.00103 -0.00021
Fe4 -0.00012 0.00132 -0.00252
Fe5 0.00009 -0.00172 0.00388
Fe6 -0.00010 -0.00042 0.00055
Fe7 -0.00014 -0.00245 -0.00010
Fe8 -0.00070 0.00164 -0.00387
Fe9 0.00652 -0.00111 -0.00374
Fe10 -0.00005 -0.00008 0.00198
Fe11 -0.14545 -0.00173 -0.00717
Fe12 0.00012 -0.00196 -0.00225
Cu1 0.00011 -0.00474 0.00314
Cu2 0.00007 0.00252 0.00204
Cu3 -0.00029 -0.00403 -0.00121
Cu4 -0.00018 0.00261 -0.00248
Cu5 -0.00013 0.00080 0.00049
Cu6 -0.00011 0.00072 -0.00331
Cu7 0.00023 0.00401 0.00166
Cu8 -0.00071 0.00451 -0.00389
Cu9 0.00010 -0.00046 -0.00003
Cu10 -0.00003 0.00407 -0.00137
Cu11 -0.00013 -0.00238 0.00199
Cu12 -0.00016 -0.00080 -0.00376

Fe11 moved by -0.01500 0.00000 0.00000
O1 0.00053 -0.00013 0.00161
O2 0.00009 0.00076 -0.00183
O3 -0.00017 -0.00250 -0.00334
O4 -0.00005 -0.00085 0.00127
O5 0.00009 0.00103 -0.00205
O6 0.00008 -0.00041 0.00124
O7 0.00047 0.00169 0.00141
O8 -0.00013 -0.00372 -0.00184
O9 -0.05254 -0.00135 -0.00096
O10 -0.00007 -0.00019 -0.00199
O11 0.00018 -0.00073 -0.00213
O12 -0.01230 0.00112 0.00209
O13 -0.00013 0.00141 -0.00065
O14 0.00066 -0.00065 0.00039
O15 0.00001 0.00090 0.00288
O16 0.00013 0.00891 0.00296
O17 -0.01282 0.00036 0.00344
O18 -0.00002 0.00061 -0.00059
O19 -0.00014 -0.00597 0.00110
O20 -0.05227 0.00100 0.00494
O21 0.00007 0.00141 -0.00001
O22 0.00039 -0.00065 0.00075
O23 0.00009 -0.00096 0.00621
O24 -0.00018 -0.00058 -0.00022
Na1 0.00137 0.00005 -0.00059
Na2 -0.00004 -0.00357 -0.00103
Na3 -0.00021 0.00014 -0.00010
Na4 0.00007 -0.00055 0.00103
Na5 -0.00011 -0.00061 -0.00011
Na6 -0.00002 -0.00075 0.00091
Na7 0.00010 0.00133 -0.00077
Na8 -0.00001 -0.00072 0.00151
Na9 -0.00012 -0.00054 -0.00037
Na10 0.00004 -0.00104 -0.00040
Na11 -0.00201 0.00093 -0.00137
Na12 -0.00281 -0.00167 -0.00079
Fe1 -0.00672 0.00052 -0.00275
Fe2 0.00008 0.00027 0.00370
Fe3 0.00005 0.00105 -0.00023
Fe4 -0.00012 0.00127 -0.00255
Fe5 0.00008 -0.00171 0.00388
Fe6 -0.00010 -0.00044 0.00052
Fe7 0.00017 -0.00243 -0.00008
Fe8 -0.00071 0.00160 -0.00386
Fe9 -0.00655 -0.00054 -0.00451
Fe10 -0.00005 -0.00010 0.00199
Fe11 0.14536 0.00204 0.00011
Fe12 0.00012 -0.00199 -0.00223
Cu1 0.00017 -0.00475 0.00314
Cu2 0.00008 0.00252 0.00204
Cu3 -0.00029 -0.00404 -0.00122
Cu4 -0.00019 0.00261 -0.00248
Cu5 -0.00013 0.00079 0.00049
Cu6 0.00014 0.00074 -0.00330
Cu7 0.00022 0.00401 0.00166
Cu8 0.00059 0.00449 -0.00395
Cu9 -0.00004 -0.00046 -0.00002
Cu10 -0.00012 0.00406 -0.00137
Cu11 0.00000 -0.00238 0.00200
Cu12 -0.00013 -0.00081 -0.00376

Fe11 moved by -0.00146 0.01493 -0.00001
O1 0.00011 0.00995 0.00199
O2 0.00009 -0.00011 -0.00135
O3 -0.00017 -0.00420 -0.00385
O4 0.00010 0.00099 0.00805
O5 0.00009 0.00150 0.00050
O6 0.00008 -0.00227 -0.00322
O7 0.00044 -0.00119 -0.00242
O8 -0.00014 -0.00344 0.00090
O9 -0.00367 0.07333 0.01585
O10 -0.00007 0.00008 -0.00327
O11 0.00018 -0.00246 -0.00414
O12 -0.00132 0.03327 0.01697
O13 0.00005 0.00266 0.00892
O14 0.00069 -0.00997 -0.00463
O15 -0.00001 -0.00282 0.00236
O16 0.00004 0.02222 0.00898
O17 -0.00112 0.05392 0.00548
O18 -0.00002 -0.00194 0.00133
O19 -0.00014 -0.00896 0.00216
O20 -0.00431 0.06120 0.01734
O21 0.00006 0.00106 0.00313
O22 0.00038 -0.00785 0.00310
O23 0.00006 -0.00484 0.00693
O24 -0.00016 0.00065 0.00344
Na1 0.00009 0.00732 0.01443
Na2 0.00005 0.00078 -0.00363
Na3 -0.00021 0.00132 0.00065
Na4 0.00007 -0.00178 0.00219
Na5 -0.00011 -0.00036 -0.00088
Na6 -0.00002 -0.00077 0.00037
Na7 0.00010 0.00036 -0.00131
Na8 -0.00001 0.00039 0.00021
Na9 -0.00012 0.00053 -0.00062
Na10 0.00016 0.00428 -0.00415
Na11 -0.00025 0.02186 -0.00068
Na12 -0.00030 0.02253 0.00069
Fe1 -0.00091 -0.04785 -0.02061
Fe2 0.00008 0.00114 0.00465
Fe3 -0.00007 -0.00105 -0.00483
Fe4 -0.00013 0.00660 0.00320
Fe5 0.00009 -0.00138 -0.00067
Fe6 -0.00011 0.00093 0.00495
Fe7 0.00003 -0.00492 -0.00705
Fe8 -0.00050 0.00543 -0.00416
Fe9 -0.00096 -0.04639 -0.03450
Fe10 -0.00005 0.00217 0.00059
Fe11 0.01230 -0.20317 -0.02955
Fe12 0.00006 0.00320 -0.00573
Cu1 0.00015 -0.00402 0.00370
Cu2 0.00007 0.00252 0.00194
Cu3 -0.00028 -0.00274 -0.00014
Cu4 -0.00018 0.00270 -0.00270
Cu5 -0.00013 0.00166 0.00081
Cu6 0.00004 -0.00262 -0.00376
Cu7 0.00022 0.00403 0.00189
Cu8 -0.00001 0.01340 0.00470
Cu9 0.00002 -0.00024 -0.00003
Cu10 -0.00008 0.00489 -0.00180
Cu11 -0.00005 -0.00286 0.00084
Cu12 -0.00015 0.00112 -0.00374

Fe11 moved by 0.00146 -0.01493 0.00001
O1 0.00003 -0.01012 0.00110
O2 0.00009 0.00159 -0.00232
O3 -0.00017 -0.00083 -0.00283
O4 0.00010 -0.00248 -0.00559
O5 0.00009 0.00056 -0.00465
O6 0.00009 0.00136 0.00568
O7 0.00049 0.00454 0.00527
O8 -0.00014 -0.00394 -0.00463
O9 0.00442 -0.07055 -0.01076
O10 -0.00007 -0.00051 -0.00073
O11 0.00018 0.00097 -0.00012
O12 0.00109 -0.02847 -0.01422
O13 0.00003 0.00007 -0.01013
O14 0.00069 0.00871 0.00548
O15 0.00003 0.00462 0.00341
O16 0.00001 -0.00435 -0.00304
O17 0.00097 -0.05632 0.00421
O18 -0.00002 0.00313 -0.00254
O19 -0.00014 -0.00297 0.00003
O20 0.00365 -0.06054 -0.00790
O21 0.00006 0.00175 -0.00316
O22 0.00045 0.00656 -0.00163
O23 0.00014 0.00290 0.00546
O24 -0.00016 -0.00178 -0.00387
Na1 -0.00006 -0.00732 -0.01597
Na2 0.00006 -0.00792 0.00150
Na3 -0.00022 -0.00104 -0.00084
Na4 0.00007 0.00072 -0.00009
Na5 -0.00011 -0.00090 0.00064
Na6 -0.00002 -0.00070 0.00146
Na7 0.00010 0.00227 -0.00023
Na8 -0.00001 -0.00180 0.00282
Na9 -0.00010 -0.00162 -0.00011
Na10 0.00016 -0.00637 0.00341
Na11 0.00004 -0.02011 -0.00206
Na12 0.00043 -0.02564 -0.00229
Fe1 0.00071 0.04746 0.01639
Fe2 0.00008 -0.00057 0.00277
Fe3 -0.00009 0.00310 0.00448
Fe4 -0.00011 -0.00402 -0.00835
Fe5 0.00009 -0.00206 0.00847
Fe6 -0.00010 -0.00175 -0.00391
Fe7 0.00000 0.00001 0.00686
Fe8 -0.00091 -0.00222 -0.00355
Fe9 0.00096 0.04569 0.02572
Fe10 -0.00005 -0.00235 0.00341
Fe11 -0.01235 0.20464 0.02077
Fe12 0.00017 -0.00718 0.00130
Cu1 0.00014 -0.00546 0.00257
Cu2 0.00008 0.00252 0.00214
Cu3 -0.00030 -0.00533 -0.00229
Cu4 -0.00018 0.00252 -0.00225
Cu5 -0.00014 -0.00006 0.00017
Cu6 0.00000 0.00404 -0.00287
Cu7 0.00022 0.00399 0.00143
Cu8 -0.00011 -0.00452 -0.01263
Cu9 0.00004 -0.00068 -0.00002
Cu10 -0.00006 0.00323 -0.00093
Cu11 -0.00008 -0.00191 0.00314
Cu12 -0.00015 -0.00273 -0.00377

Fe11 moved by -0.00005 -0.00380 0.01451
O1 0.00009 -0.00030 -0.01968
O2 0.00009 0.00052 -0.00442
O3 -0.00017 -0.00361 -0.00534
O4 0.00010 0.01031 -0.01448
O5 0.00009 0.00235 -0.01442
O6 0.00010 -0.00921 -0.00165
O7 0.00046 -0.00158 0.00124
O8 -0.00014 0.00117 -0.01213
O9 0.00121 0.01099 0.07869
O10 -0.00007 -0.00407 -0.00560
O11 0.00018 -0.00435 -0.00423
O12 -0.00013 0.00810 0.01662
O13 0.00005 0.00514 -0.01508
O14 0.00074 -0.00505 0.00486
O15 0.00007 -0.00038 0.00497
O16 0.00003 -0.00023 -0.01477
O17 -0.00031 -0.03267 0.04195
O18 -0.00003 0.00340 -0.00246
O19 -0.00014 -0.00430 -0.00026
O20 0.00090 0.00404 0.06955
O21 0.00007 0.00341 -0.00945
O22 0.00056 0.00555 0.00208
O23 0.00014 0.00051 0.00610
O24 -0.00016 0.00023 -0.01029
Na1 -0.00004 0.01656 0.00618
Na2 0.00006 -0.01449 0.00077
Na3 -0.00021 0.00141 -0.00025
Na4 0.00006 0.00433 0.00621
Na5 -0.00011 -0.00461 0.00140
Na6 -0.00002 0.00031 0.00405
Na7 0.00010 0.00097 0.00093
Na8 -0.00001 -0.00253 0.00391
Na9 -0.00011 0.00025 -0.00010
Na10 0.00013 -0.00781 0.00209
Na11 -0.00006 -0.00265 -0.01577
Na12 0.00008 -0.01174 -0.01392
Fe1 0.00016 -0.01362 0.07343
Fe2 0.00007 0.00249 0.00746
Fe3 -0.00009 -0.00595 0.02218
Fe4 -0.00012 0.00666 -0.00526
Fe5 0.00008 -0.00551 0.01968
Fe6 -0.00012 0.00544 0.00420
Fe7 -0.00001 -0.00437 0.01688
Fe8 -0.00105 0.00054 -0.00756
Fe9 0.00048 -0.00509 0.07142
Fe10 -0.00005 -0.00098 0.00491
Fe11 -0.00254 0.02826 -0.30172
Fe12 0.00016 -0.00536 -0.00017
Cu1 0.00015 -0.00419 0.00342
Cu2 0.00008 0.00363 0.00225
Cu3 -0.00029 -0.00341 -0.00049
Cu4 -0.00018 0.00270 -0.00323
Cu5 -0.00012 0.00230 0.00051
Cu6 0.00002 0.00681 -0.00104
Cu7 0.00022 0.00366 0.00200
Cu8 -0.00007 0.01626 0.00662
Cu9 0.00003 -0.00095 -0.00092
Cu10 -0.00008 0.00386 -0.00111
Cu11 -0.00006 -0.00249 0.00231
Cu12 -0.00014 -0.00082 -0.00322

Fe11 moved by 0.00005 0.00380 -0.01451
O1 0.00005 0.00013 0.02291
O2 0.00009 0.00099 0.00077
O3 -0.00017 -0.00139 -0.00130
O4 0.00010 -0.01187 0.01703
O5 0.00009 -0.00030 0.01034
O6 0.00008 0.00833 0.00407
O7 0.00048 0.00491 0.00157
O8 -0.00014 -0.00858 0.00845
O9 -0.00112 -0.00970 -0.07372
O10 -0.00008 0.00368 0.00163
O11 0.00018 0.00284 -0.00004
O12 -0.00008 -0.00287 -0.01454
O13 0.00002 -0.00236 0.01385
O14 0.00064 0.00360 -0.00409
O15 -0.00005 0.00206 0.00079
O16 0.00003 0.01805 0.02059
O17 0.00018 0.02926 -0.03172
O18 -0.00001 -0.00219 0.00127
O19 -0.00014 -0.00758 0.00245
O20 -0.00092 -0.00191 -0.06034
O21 0.00006 -0.00059 0.00944
O22 0.00027 -0.00689 -0.00059
O23 0.00005 -0.00247 0.00627
O24 -0.00016 -0.00138 0.00986
Na1 0.00008 -0.01667 -0.00743
Na2 0.00005 0.00734 -0.00291
Na3 -0.00021 -0.00106 0.00003
Na4 0.00008 -0.00545 -0.00413
Na5 -0.00011 0.00338 -0.00165
Na6 -0.00002 -0.00181 -0.00223
Na7 0.00010 0.00169 -0.00248
Na8 -0.00001 0.00110 -0.00089
Na9 -0.00012 -0.00129 -0.00057
Na10 0.00019 0.00571 -0.00288
Na11 -0.00016 0.00489 0.01290
Na12 0.00008 0.00799 0.01247
Fe1 -0.00035 0.01395 -0.07889
Fe2 0.00008 -0.00194 -0.00008
Fe3 -0.00007 0.00805 -0.02267
Fe4 -0.00013 -0.00399 0.00018
Fe5 0.00010 0.00208 -0.01194
Fe6 -0.00009 -0.00627 -0.00313
Fe7 0.00004 -0.00055 -0.01706
Fe8 -0.00036 0.00273 -0.00015
Fe9 -0.00048 0.00365 -0.07895
Fe10 -0.00005 0.00076 -0.00095
Fe11 0.00245 -0.02575 0.29325
Fe12 0.00007 0.00139 -0.00426
Cu1 0.00014 -0.00530 0.00280
Cu2 0.00007 0.00138 0.00184
Cu3 -0.00029 -0.00466 -0.00192
Cu4 -0.00018 0.00251 -0.00173
Cu5 -0.00014 -0.00068 0.00046
Cu6 0.00001 -0.00533 -0.00559
Cu7 0.00022 0.00439 0.00131
Cu8 -0.00005 -0.00739 -0.01462
Cu9 0.00003 0.00004 0.00089
Cu10 -0.00007 0.00425 -0.00160
Cu11 -0.00007 -0.00227 0.00171
Cu12 -0.00015 -0.00080 -0.00428

Fe12 moved by 0.01500 0.00000 0.00000
O1 0.00007 -0.00008 0.00156
O2 -0.00031 0.00074 -0.00185
O3 0.00004 -0.00247 -0.00342
O4 0.00010 -0.00078 0.00126
O5 0.00009 0.00103 -0.00206
O6 0.00009 -0.00045 0.00119
O7 0.00047 0.00164 0.00135
O8 -0.00014 -0.00369 -0.00184
O9 0.00005 0.00138 0.00297
O10 -0.00008 -0.00021 -0.00202
O11 0.00017 -0.00074 -0.00217
O12 -0.00011 0.00132 0.00213
O13 0.00004 0.00148 -0.00055
O14 0.00079 -0.00069 0.00042
O15 0.00046 0.00079 0.00285
O16 0.00002 0.00897 0.00298
O17 -0.00004 0.00058 0.00345
O18 0.03393 0.00253 0.00186
O19 0.00665 -0.00570 0.00066
O20 -0.00001 0.00039 0.00415
O21 0.00007 0.00139 0.00001
O22 0.00848 -0.00205 0.00219
O23 0.03501 -0.00380 0.00355
O24 -0.00016 -0.00056 -0.00018
Na1 0.00002 -0.00001 -0.00063
Na2 0.00006 -0.00357 -0.00105
Na3 -0.00020 0.00017 -0.00005
Na4 0.00007 -0.00054 0.00105
Na5 -0.00011 -0.00063 -0.00012
Na6 -0.00002 -0.00073 0.00092
Na7 0.00010 0.00131 -0.00078
Na8 -0.00138 -0.00072 0.00143
Na9 -0.00186 -0.00050 -0.00037
Na10 0.00387 -0.00095 -0.00059
Na11 -0.00003 0.00094 -0.00128
Na12 0.00008 -0.00179 -0.00078
Fe1 -0.00009 0.00001 -0.00217
Fe2 -0.00002 0.00029 0.00376
Fe3 -0.00008 0.00103 -0.00021
Fe4 -0.00009 0.00132 -0.00249
Fe5 0.00009 -0.00171 0.00386
Fe6 -0.00010 -0.00042 0.00058
Fe7 0.00001 -0.00247 -0.00015
Fe8 0.00535 0.00112 -0.00210
Fe9 -0.00002 -0.00068 -0.00436
Fe10 0.00593 -0.00017 0.00228
Fe11 -0.00005 0.00021 -0.00371
Fe12 -0.09866 0.00056 -0.00499
Cu1 0.00016 -0.00476 0.00313
Cu2 0.00007 0.00252 0.00204
Cu3 -0.00029 -0.00402 -0.00120
Cu4 -0.00017 0.00262 -0.00248
Cu5 -0.00015 0.00080 0.00049
Cu6 0.00006 0.00072 -0.00332
Cu7 0.00023 0.00402 0.00167
Cu8 -0.00003 0.00447 -0.00394
Cu9 0.00014 -0.00047 -0.00003
Cu10 0.00019 0.00405 -0.00136
Cu11 -0.00005 -0.00236 0.00200
Cu12 0.00142 -0.00087 -0.00374

Fe12 moved by -0.01500 0.00000 0.00000
O1 0.00007 -0.00008 0.00158
O2 0.00049 0.00080 -0.00185
O3 -0.00038 -0.00251 -0.00330
O4 0.00010 -0.00080 0.00127
O5 0.00009 0.00104 -0.00206
O6 0.00008 -0.00042 0.00120
O7 0.00047 0.00167 0.00140
O8 -0.00014 -0.00372 -0.00187
O9 0.00005 0.00132 0.00302
O10 -0.00007 -0.00019 -0.00200
O11 0.00019 -0.00074 -0.00214
O12 -0.00011 0.00128 0.00216
O13 0.00004 0.00133 -0.00069
O14 0.00059 -0.00065 0.00025
O15 -0.00043 0.00092 0.00285
O16 0.00004 0.00887 0.00293
O17 -0.00007 0.00034 0.00345
O18 -0.03392 0.00149 0.00051
O19 -0.00693 -0.00595 0.00122
O20 -0.00001 0.00030 0.00415
O21 0.00005 0.00141 -0.00004
O22 -0.00764 0.00020 -0.00031
O23 -0.03474 -0.00145 0.00599
O24 -0.00017 -0.00059 -0.00025
Na1 0.00002 -0.00002 -0.00068
Na2 0.00006 -0.00355 -0.00105
Na3 -0.00022 0.00014 -0.00012
Na4 0.00007 -0.00056 0.00104
Na5 -0.00011 -0.00061 -0.00011
Na6 -0.00002 -0.00076 0.00092
Na7 0.00010 0.00134 -0.00076
Na8 0.00136 -0.00075 0.00151
Na9 0.00163 -0.00050 -0.00031
Na10 -0.00356 -0.00107 -0.00030
Na11 -0.00019 0.00108 -0.00148
Na12 0.00008 -0.00176 -0.00077
Fe1 -0.00009 0.00004 -0.00222
Fe2 0.00017 0.00025 0.00370
Fe3 -0.00008 0.00104 -0.00021
Fe4 -0.00016 0.00128 -0.00248
Fe5 0.00009 -0.00171 0.00391
Fe6 -0.00011 -0.00042 0.00054
Fe7 0.00002 -0.00241 -0.00003
Fe8 -0.00669 0.00234 -0.00563
Fe9 0.00000 -0.00049 -0.00428
Fe10 -0.00603 -0.00033 0.00223
Fe11 -0.00005 0.00033 -0.00378
Fe12 0.09870 -0.00385 -0.00057
Cu1 0.00012 -0.00474 0.00314
Cu2 0.00008 0.00251 0.00204
Cu3 -0.00029 -0.00403 -0.00121
Cu4 -0.00020 0.00261 -0.00248
Cu5 -0.00011 0.00080 0.00049
Cu6 -0.00002 0.00076 -0.00330
Cu7 0.00022 0.00401 0.00166
Cu8 -0.00008 0.00451 -0.00393
Cu9 -0.00008 -0.00048 -0.00003
Cu10 -0.00033 0.00413 -0.00136
Cu11 -0.00008 -0.00237 0.00200
Cu12 -0.00171 -0.00081 -0.00373

Fe12 moved by -0.00146 0.01493 -0.00001
O1 0.00007 -0.00089 0.00168
O2 0.00014 0.01059 -0.00646
O3 -0.00020 0.00280 -0.00091
O4 0.00010 -0.00282 0.00054
O5 0.00009 0.00095 -0.00373
O6 0.00005 -0.00044 0.00537
O7 0.00048 0.00516 0.00759
O8 -0.00014 -0.00584 -0.00415
O9 0.00005 -0.00157 0.00412
O10 -0.00007 0.00123 -0.00096
O11 0.00017 0.00227 -0.00018
O12 -0.00011 -0.00142 0.00243
O13 0.00001 -0.01115 -0.00465
O14 0.00074 -0.00115 0.01311
O15 -0.00037 0.01343 0.00973
O16 0.00002 0.00194 0.00186
O17 -0.00007 -0.00900 0.00463
O18 -0.00312 0.07141 0.00156
O19 -0.00082 0.02646 -0.00488
O20 -0.00001 -0.00468 0.00396
O21 0.00006 -0.00140 -0.00453
O22 -0.00035 0.08176 -0.03298
O23 -0.00358 0.05697 0.02432
O24 -0.00016 -0.00402 -0.00300
Na1 0.00002 0.00136 -0.00207
Na2 0.00005 -0.00198 -0.00068
Na3 -0.00023 -0.00250 -0.00115
Na4 0.00007 -0.00059 0.00076
Na5 -0.00011 0.00092 0.00049
Na6 -0.00002 -0.00138 0.00261
Na7 0.00010 0.00348 -0.00027
Na8 0.00013 0.00803 0.01677
Na9 0.00013 0.00337 0.01255
Na10 -0.00003 0.02908 -0.00013
Na11 -0.00012 0.00856 -0.00691
Na12 0.00008 -0.00022 -0.00043
Fe1 -0.00009 0.00213 -0.00298
Fe2 0.00009 -0.00438 0.00305
Fe3 -0.00008 0.00202 0.00132
Fe4 0.00018 -0.00195 -0.01459
Fe5 0.00009 0.00008 0.00843
Fe6 -0.00011 -0.00212 -0.00393
Fe7 0.00002 0.00482 0.00467
Fe8 -0.00367 -0.02963 -0.02698
Fe9 0.00002 0.00941 -0.00459
Fe10 -0.00056 -0.04967 0.00212
Fe11 -0.00003 0.00550 -0.00588
Fe12 0.01190 -0.25812 0.01213
Cu1 0.00013 -0.00548 0.00274
Cu2 0.00008 0.00215 0.00212
Cu3 -0.00031 -0.00597 -0.00289
Cu4 -0.00018 0.00237 -0.00215
Cu5 -0.00013 -0.00063 -0.00013
Cu6 0.00001 0.00333 -0.00205
Cu7 0.00022 0.00366 0.00129
Cu8 -0.00007 0.00722 -0.00342
Cu9 0.00002 -0.00060 -0.00009
Cu10 -0.00009 0.01276 -0.00267
Cu11 -0.00006 -0.00185 0.00198
Cu12 -0.00027 0.02605 -0.00367

Fe12 moved by 0.00146 -0.01493 0.00001
O1 0.00007 0.00073 0.00149
O2 0.00003 -0.00909 0.00290
O3 -0.00013 -0.00795 -0.00565
O4 0.00010 0.00124 0.00200
O5 0.00009 0.00113 -0.00038
O6 0.00012 -0.00044 -0.00291
O7 0.00045 -0.00184 -0.00478
O8 -0.00014 -0.00156 0.00044
O9 0.00005 0.00424 0.00188
O10 -0.00007 -0.00163 -0.00299
O11 0.00019 -0.00378 -0.00406
O12 -0.00011 0.00402 0.00187
O13 0.00007 0.01383 0.00330
O14 0.00065 -0.00022 -0.01228
O15 0.00039 -0.01160 -0.00397
O16 0.00004 0.01586 0.00403
O17 -0.00004 0.00979 0.00229
O18 0.00249 -0.06969 -0.00148
O19 0.00051 -0.04001 0.00911
O20 -0.00001 0.00534 0.00433
O21 0.00006 0.00427 0.00448
O22 0.00115 -0.07908 0.02977
O23 0.00453 -0.05997 -0.01390
O24 -0.00016 0.00286 0.00252
Na1 0.00002 -0.00138 0.00074
Na2 0.00006 -0.00515 -0.00142
Na3 -0.00019 0.00280 0.00097
Na4 0.00007 -0.00052 0.00131
Na5 -0.00011 -0.00215 -0.00072
Na6 -0.00002 -0.00015 -0.00081
Na7 0.00010 -0.00083 -0.00127
Na8 -0.00015 -0.00949 -0.01353
Na9 -0.00036 -0.00445 -0.01344
Na10 0.00033 -0.03069 -0.00072
Na11 -0.00010 -0.00643 0.00405
Na12 0.00008 -0.00334 -0.00112
Fe1 -0.00009 -0.00207 -0.00145
Fe2 0.00006 0.00498 0.00425
Fe3 -0.00008 0.00004 -0.00177
Fe4 -0.00043 0.00454 0.00947
Fe5 0.00009 -0.00353 -0.00064
Fe6 -0.00010 0.00130 0.00496
Fe7 0.00001 -0.00968 -0.00475
Fe8 0.00228 0.03262 0.01940
Fe9 -0.00004 -0.01048 -0.00403
Fe10 0.00048 0.04988 0.00141
Fe11 -0.00006 -0.00490 -0.00164
Fe12 -0.01179 0.25190 -0.01294
Cu1 0.00015 -0.00396 0.00354
Cu2 0.00007 0.00288 0.00196
Cu3 -0.00028 -0.00208 0.00047
Cu4 -0.00018 0.00285 -0.00281
Cu5 -0.00013 0.00224 0.00111
Cu6 0.00003 -0.00185 -0.00457
Cu7 0.00022 0.00436 0.00204
Cu8 -0.00005 0.00177 -0.00444
Cu9 0.00004 -0.00035 0.00005
Cu10 -0.00006 -0.00460 0.00000
Cu11 -0.00007 -0.00292 0.00201
Cu12 0.00000 -0.02778 -0.00391

Fe12 moved by -0.00005 -0.00380 0.01451
O1 0.00007 0.00098 -0.00057
O2 0.00008 0.00087 -0.01650
O3 -0.00017 0.00670 -0.01364
O4 0.00010 -0.00008 -0.00020
O5 0.00009 -0.00026 -0.00408
O6 0.00016 0.00209 -0.00711
O7 0.00045 -0.00001 -0.00983
O8 -0.00014 -0.00432 -0.00267
O9 0.00005 0.00509 0.00149
O10 -0.00007 0.00146 -0.00994
O11 0.00019 0.00104 -0.00894
O12 -0.00011 0.00337 0.00099
O13 0.00004 0.00070 0.00660
O14 0.00052 0.00357 -0.01465
O15 -0.00056 -0.00582 -0.01477
O16 0.00003 0.00906 0.00497
O17 -0.00006 0.00948 0.00519
O18 0.00048 0.00702 0.06299
O19 -0.00027 -0.00579 0.03719
O20 -0.00002 0.00316 0.00484
O21 0.00006 -0.00384 -0.00056
O22 0.00224 -0.06444 0.07312
O23 -0.00107 -0.00978 0.06054
O24 -0.00016 -0.00137 0.00197
Na1 0.00003 -0.00266 0.00151
Na2 0.00006 -0.00466 -0.00133
Na3 -0.00018 0.00463 0.00376
Na4 0.00007 -0.00080 0.00313
Na5 -0.00011 -0.00077 -0.00010
Na6 -0.00002 0.00162 0.00397
Na7 0.00010 0.00123 -0.00113
Na8 0.00000 0.01176 0.00582
Na9 -0.00021 0.01532 0.00666
Na10 -0.00004 -0.01149 -0.01717
Na11 -0.00007 -0.00876 0.00307
Na12 0.00008 -0.00346 -0.00075
Fe1 -0.00009 -0.00217 0.00072
Fe2 0.00008 -0.00503 0.01787
Fe3 -0.00008 0.00093 0.00256
Fe4 -0.00066 -0.00206 0.01768
Fe5 0.00009 0.00096 0.00476
Fe6 -0.00008 -0.00281 0.01215
Fe7 0.00002 0.00003 -0.00534
Fe8 0.00200 0.00553 0.04655
Fe9 -0.00002 -0.00487 -0.00998
Fe10 -0.00009 -0.00613 0.06936
Fe11 -0.00006 -0.00444 -0.00204
Fe12 -0.00210 0.07257 -0.29904
Cu1 0.00014 -0.00824 0.00203
Cu2 0.00007 0.00221 0.00167
Cu3 -0.00027 -0.00162 0.00143
Cu4 -0.00018 0.00267 -0.00217
Cu5 -0.00013 0.00017 0.00076
Cu6 0.00002 -0.00041 -0.00271
Cu7 0.00023 0.00332 0.00139
Cu8 -0.00005 0.00364 -0.00430
Cu9 0.00003 0.00107 -0.00063
Cu10 -0.00009 -0.01573 -0.00107
Cu11 -0.00007 -0.00350 0.00284
Cu12 -0.00020 0.00289 -0.01855

Fe12 moved by 0.00005 0.00380 -0.01451
O1 0.00007 -0.00116 0.00373
O2 0.00010 0.00061 0.01270
O3 -0.00016 -0.01161 0.00697
O4 0.00010 -0.00150 0.00275
O5 0.00009 0.00230 -0.00002
O6 0.00002 -0.00298 0.00959
O7 0.00049 0.00338 0.01274
O8 -0.00014 -0.00311 -0.00102
O9 0.00005 -0.00243 0.00448
O10 -0.00008 -0.00184 0.00595
O11 0.00017 -0.00248 0.00470
O12 -0.00011 -0.00076 0.00329
O13 0.00004 0.00211 -0.00790
O14 0.00086 -0.00504 0.01559
O15 0.00057 0.00765 0.02074
O16 0.00003 0.00870 0.00088
O17 -0.00005 -0.00868 0.00166
O18 -0.00051 -0.00473 -0.06346
O19 -0.00001 -0.00955 -0.03134
O20 -0.00001 -0.00251 0.00341
O21 0.00006 0.00664 0.00056
O22 -0.00162 0.07026 -0.07768
O23 0.00131 0.00718 -0.04827
O24 -0.00016 0.00020 -0.00239
Na1 0.00001 0.00267 -0.00284
Na2 0.00005 -0.00247 -0.00078
Na3 -0.00024 -0.00437 -0.00399
Na4 0.00007 -0.00029 -0.00105
Na5 -0.00011 -0.00045 -0.00015
Na6 -0.00002 -0.00309 -0.00214
Na7 0.00010 0.00143 -0.00041
Na8 -0.00002 -0.01309 -0.00284
Na9 -0.00002 -0.01654 -0.00736
Na10 0.00036 0.00931 0.01653
Na11 -0.00016 0.01096 -0.00589
Na12 0.00008 -0.00011 -0.00078
Fe1 -0.00009 0.00224 -0.00513
Fe2 0.00007 0.00552 -0.01041
Fe3 -0.00008 0.00116 -0.00302
Fe4 0.00041 0.00471 -0.02295
Fe5 0.00009 -0.00437 0.00298
Fe6 -0.00012 0.00195 -0.01115
Fe7 0.00001 -0.00490 0.00516
Fe8 -0.00342 -0.00218 -0.05484
Fe9 0.00000 0.00377 0.00144
Fe10 -0.00001 0.00595 -0.06419
Fe11 -0.00003 0.00503 -0.00541
Fe12 0.00252 -0.08088 0.29562
Cu1 0.00015 -0.00127 0.00419
Cu2 0.00008 0.00281 0.00241
Cu3 -0.00031 -0.00647 -0.00388
Cu4 -0.00018 0.00254 -0.00278
Cu5 -0.00013 0.00140 0.00020
Cu6 0.00001 0.00190 -0.00387
Cu7 0.00022 0.00469 0.00192
Cu8 -0.00006 0.00537 -0.00355
Cu9 0.00002 -0.00200 0.00058
Cu10 -0.00006 0.02378 -0.00161
Cu11 -0.00006 -0.00125 0.00116
Cu12 -0.00009 -0.00427 0.01096

Cu1 moved by 0.01500 0.00000 0.00000
O1 0.00007 -0.00008 0.00158
O2 0.00102 0.00076 -0.00183
O3 0.00453 -0.00251 -0.00332
O4 0.00010 -0.00079 0.00127
O5 0.00009 0.00104 -0.00206
O6 0.00015 -0.00044 0.00122
O7 0.00041 0.00167 0.00141
O8 -0.00015 -0.00370 -0.00185
O9 0.00006 0.00134 0.00300
O10 0.00005 -0.00020 -0.00199
O11 0.00103 -0.00076 -0.00212
O12 -0.00011 0.00129 0.00215
O13 0.00002 0.00140 -0.00064
O14 0.00069 -0.00068 0.00040
O15 0.00001 0.00089 0.00288
O16 -0.00032 0.00890 0.00294
O17 -0.00005 0.00042 0.00344
O18 0.00004 0.00061 -0.00059
O19 0.00090 -0.00595 0.00109
O20 0.00028 0.00034 0.00415
O21 0.00007 0.00141 -0.00001
O22 0.00041 -0.00066 0.00075
O23 -0.00008 -0.00098 0.00620
O24 -0.00014 -0.00058 -0.00022
Na1 0.00002 -0.00001 -0.00066
Na2 0.00006 -0.00356 -0.00104
Na3 -0.00023 0.00014 -0.00009
Na4 0.00007 -0.00055 0.00104
Na5 -0.00011 -0.00062 -0.00011
Na6 -0.00001 -0.00075 0.00091
Na7 -0.00013 0.00132 -0.00077
Na8 -0.00001 -0.00072 0.00151
Na9 -0.00010 -0.00054 -0.00037
Na10 0.00016 -0.00105 -0.00040
Na11 -0.00011 0.00105 -0.00140
Na12 0.00007 -0.00177 -0.00078
Fe1 -0.00009 0.00003 -0.00221
Fe2 0.00030 0.00026 0.00369
Fe3 -0.00008 0.00103 -0.00021
Fe4 -0.00012 0.00130 -0.00254
Fe5 0.00008 -0.00172 0.00388
Fe6 -0.00014 -0.00042 0.00053
Fe7 0.00001 -0.00244 -0.00008
Fe8 -0.00071 0.00162 -0.00387
Fe9 0.00000 -0.00056 -0.00429
Fe10 -0.00024 -0.00011 0.00200
Fe11 -0.00008 0.00029 -0.00375
Fe12 0.00014 -0.00199 -0.00222
Cu1 -0.09514 -0.00337 0.00300
Cu2 0.00017 0.00252 0.00205
Cu3 0.00022 -0.00404 -0.00119
Cu4 0.00126 0.00261 -0.00246
Cu5 0.02312 0.00062 0.00147
Cu6 0.00058 0.00073 -0.00331
Cu7 0.03839 0.00268 0.00146
Cu8 -0.00096 0.00449 -0.00394
Cu9 0.00168 -0.00045 -0.00003
Cu10 0.02204 0.00424 -0.00204
Cu11 0.00008 -0.00237 0.00199
Cu12 0.00086 -0.00080 -0.00376

Cu1 moved by -0.01500 0.00000 0.00000
O1 0.00007 -0.00008 0.00158
O2 -0.00084 0.00080 -0.00185
O3 -0.00487 -0.00326 -0.00357
O4 0.00010 -0.00079 0.00127
O5 0.00009 0.00105 -0.00205
O6 0.00003 -0.00045 0.00123
O7 0.00052 0.00165 0.00139
O8 -0.00013 -0.00369 -0.00185
O9 0.00004 0.00134 0.00300
O10 -0.00020 -0.00019 -0.00193
O11 -0.00067 -0.00078 -0.00209
O12 -0.00011 0.00129 0.00215
O13 0.00006 0.00140 -0.00064
O14 0.00069 -0.00068 0.00039
O15 0.00001 0.00089 0.00288
O16 0.00038 0.00890 0.00293
O17 -0.00006 0.00042 0.00344
O18 -0.00008 0.00061 -0.00062
O19 -0.00118 -0.00599 0.00106
O20 -0.00030 0.00034 0.00415
O21 0.00006 0.00143 -0.00001
O22 0.00042 -0.00066 0.00074
O23 0.00028 -0.00099 0.00620
O24 -0.00018 -0.00057 -0.00022
Na1 0.00002 -0.00001 -0.00067
Na2 0.00005 -0.00356 -0.00104
Na3 -0.00020 0.00014 -0.00009
Na4 0.00007 -0.00056 0.00103
Na5 -0.00011 -0.00062 -0.00011
Na6 -0.00003 -0.00077 0.00091
Na7 0.00033 0.00130 -0.00077
Na8 -0.00001 -0.00073 0.00152
Na9 -0.00013 -0.00054 -0.00037
Na10 0.00016 -0.00105 -0.00040
Na11 -0.00011 0.00105 -0.00140
Na12 0.00008 -0.00177 -0.00078
Fe1 -0.00009 0.00003 -0.00221
Fe2 -0.00014 0.00029 0.00361
Fe3 -0.00008 0.00103 -0.00022
Fe4 -0.00013 0.00131 -0.00254
Fe5 0.00009 -0.00173 0.00388
Fe6 -0.00007 -0.00038 0.00050
Fe7 0.00002 -0.00245 -0.00007
Fe8 -0.00070 0.00161 -0.00387
Fe9 -0.00002 -0.00057 -0.00429
Fe10 0.00014 -0.00014 0.00214
Fe11 -0.00002 0.00028 -0.00376
Fe12 0.00009 -0.00197 -0.00220
Cu1 0.09544 -0.00289 0.00378
Cu2 -0.00002 0.00252 0.00208
Cu3 -0.00080 -0.00405 -0.00119
Cu4 -0.00163 0.00259 -0.00244
Cu5 -0.02338 0.00070 0.00103
Cu6 -0.00055 0.00072 -0.00329
Cu7 -0.03794 0.00288 0.00146
Cu8 0.00085 0.00449 -0.00394
Cu9 -0.00163 -0.00043 -0.00006
Cu10 -0.02218 0.00429 -0.00215
Cu11 -0.00021 -0.00237 0.00196
Cu12 -0.00115 -0.00080 -0.00377

Cu1 moved by -0.00146 0.01493 -0.00001
O1 0.00007 -0.00130 0.00038
O2 0.00000 -0.00585 0.00171
O3 -0.00014 0.12294 0.02543
O4 0.00010 -0.00201 0.00049
O5 0.00009 -0.00096 -0.00276
O6 0.00009 0.00019 -0.00131
O7 0.00046 0.00398 0.00025
O8 -0.00014 -0.00466 -0.00216
O9 0.00005 0.00066 0.00217
O10 -0.00009 -0.00270 -0.00938
O11 0.00008 0.00641 -0.00704
O12 -0.00011 0.00036 0.00130
O13 0.00004 0.00007 -0.00008
O14 0.00070 -0.00056 -0.00023
O15 0.00000 0.00230 0.00273
O16 0.00006 0.00721 0.00289
O17 -0.00006 -0.00041 0.00323
O18 -0.00001 -0.00063 0.00334
O19 -0.00026 0.00142 0.00735
O20 -0.00004 -0.00058 0.00355
O21 0.00006 -0.00073 0.00031
O22 0.00045 -0.00082 0.00168
O23 0.00011 0.00099 0.00756
O24 -0.00016 -0.00171 0.00028
Na1 0.00002 0.00062 0.00012
Na2 0.00005 -0.00270 -0.00077
Na3 -0.00021 -0.00097 -0.00015
Na4 0.00007 0.00093 0.00234
Na5 -0.00011 -0.00024 0.00036
Na6 -0.00002 0.00179 0.00143
Na7 0.00012 0.00229 -0.00122
Na8 -0.00001 0.00090 0.00085
Na9 -0.00011 -0.00154 -0.00076
Na10 0.00016 -0.00022 -0.00066
Na11 -0.00011 0.00157 -0.00119
Na12 0.00008 -0.00120 -0.00068
Fe1 -0.00009 0.00095 -0.00083
Fe2 0.00001 0.01528 0.02448
Fe3 -0.00008 0.00254 0.00107
Fe4 -0.00010 -0.00012 -0.00096
Fe5 0.00009 0.00004 0.00370
Fe6 -0.00009 -0.00354 0.00662
Fe7 0.00002 -0.00076 -0.00134
Fe8 -0.00075 0.00114 -0.00419
Fe9 0.00000 0.00066 -0.00441
Fe10 -0.00003 0.01336 -0.01734
Fe11 -0.00004 0.00101 -0.00298
Fe12 0.00010 -0.00274 -0.00601
Cu1 0.00889 -0.22210 -0.02581
Cu2 0.00007 0.00224 0.00296
Cu3 -0.00034 -0.00560 -0.00217
Cu4 -0.00032 0.00723 -0.00732
Cu5 -0.00239 -0.00515 -0.00898
Cu6 -0.00005 0.00177 -0.00191
Cu7 -0.00333 0.06700 0.01347
Cu8 0.00003 0.00456 -0.00336
Cu9 -0.00014 0.00444 0.00908
Cu10 -0.00226 -0.00279 -0.01300
Cu11 -0.00008 -0.00210 0.00173
Cu12 -0.00024 -0.00231 -0.00403

Cu1 moved by 0.00146 -0.01493 0.00001
O1 0.00007 0.00115 0.00278
O2 0.00018 0.00733 -0.00541
O3 0.00002 -0.11638 -0.02922
O4 0.00010 0.00044 0.00206
O5 0.00009 0.00303 -0.00134
O6 0.00009 -0.00107 0.00375
O7 0.00047 -0.00064 0.00256
O8 -0.00014 -0.00277 -0.00154
O9 0.00005 0.00202 0.00382
O10 -0.00006 0.00229 0.00542
O11 0.00027 -0.00790 0.00279
O12 -0.00011 0.00225 0.00299
O13 0.00004 0.00272 -0.00120
O14 0.00069 -0.00080 0.00103
O15 0.00002 -0.00053 0.00304
O16 0.00000 0.01058 0.00299
O17 -0.00005 0.00125 0.00366
O18 -0.00003 0.00185 -0.00454
O19 -0.00003 -0.01330 -0.00520
O20 0.00002 0.00125 0.00472
O21 0.00006 0.00355 -0.00034
O22 0.00038 -0.00050 -0.00018
O23 0.00009 -0.00295 0.00484
O24 -0.00016 0.00056 -0.00072
Na1 0.00002 -0.00064 -0.00144
Na2 0.00006 -0.00443 -0.00133
Na3 -0.00021 0.00127 -0.00005
Na4 0.00007 -0.00204 -0.00026
Na5 -0.00011 -0.00100 -0.00060
Na6 -0.00002 -0.00329 0.00039
Na7 0.00008 0.00037 -0.00032
Na8 -0.00001 -0.00233 0.00218
Na9 -0.00012 0.00046 0.00003
Na10 0.00016 -0.00187 -0.00013
Na11 -0.00011 0.00053 -0.00160
Na12 0.00008 -0.00236 -0.00087
Fe1 -0.00009 -0.00090 -0.00358
Fe2 0.00014 -0.01442 -0.01687
Fe3 -0.00008 -0.00047 -0.00152
Fe4 -0.00015 0.00272 -0.00413
Fe5 0.00009 -0.00347 0.00407
Fe6 -0.00012 0.00271 -0.00555
Fe7 0.00001 -0.00412 0.00119
Fe8 -0.00066 0.00210 -0.00355
Fe9 -0.00002 -0.00178 -0.00418
Fe10 -0.00006 -0.01328 0.02126
Fe11 -0.00005 -0.00044 -0.00450
Fe12 0.00013 -0.00122 0.00156
Cu1 -0.00927 0.20407 0.02975
Cu2 0.00008 0.00279 0.00111
Cu3 -0.00024 -0.00249 -0.00025
Cu4 -0.00006 -0.00251 0.00283
Cu5 0.00220 0.00699 0.00981
Cu6 0.00008 -0.00028 -0.00470
Cu7 0.00428 -0.06211 -0.01088
Cu8 -0.00014 0.00444 -0.00451
Cu9 0.00018 -0.00550 -0.00957
Cu10 0.00206 0.01085 0.01049
Cu11 -0.00005 -0.00265 0.00227
Cu12 -0.00005 0.00068 -0.00347

Cu1 moved by -0.00005 -0.00380 0.01451
O1 0.00007 0.00005 0.00154
O2 0.00009 0.00079 -0.00244
O3 -0.00018 -0.00764 -0.00568
O4 0.00010 -0.00067 0.00104
O5 0.00009 0.00117 -0.00220
O6 0.00009 -0.00052 0.00154
O7 0.00048 0.00166 0.00152
O8 -0.00014 -0.00361 -0.00181
O9 0.00005 0.00121 0.00277
O10 -0.00007 0.00022 -0.00096
O11 0.00020 0.00128 0.00202
O12 -0.00011 0.00132 0.00198
O13 0.00004 0.00151 -0.00069
O14 0.00069 -0.00075 0.00059
O15 0.00002 0.00087 0.00311
O16 0.00004 0.01056 0.00327
O17 -0.00005 0.00021 0.00388
O18 -0.00002 0.00053 -0.00071
O19 -0.00014 -0.01093 0.00315
O20 0.00000 -0.00134 0.00413
O21 0.00006 0.00154 -0.00021
O22 0.00042 -0.00086 0.00106
O23 0.00010 -0.00116 0.00638
O24 -0.00016 -0.00077 -0.00044
Na1 0.00002 -0.00001 -0.00072
Na2 0.00006 -0.00376 -0.00083
Na3 -0.00021 0.00016 -0.00010
Na4 0.00007 -0.00069 0.00099
Na5 -0.00011 -0.00051 -0.00027
Na6 -0.00002 -0.00091 0.00102
Na7 0.00010 0.00141 -0.00083
Na8 -0.00001 -0.00075 0.00160
Na9 -0.00011 -0.00059 -0.00036
Na10 0.00016 -0.00103 -0.00045
Na11 -0.00011 0.00112 -0.00149
Na12 0.00008 -0.00183 -0.00053
Fe1 -0.00009 -0.00006 -0.00202
Fe2 0.00006 0.00186 0.00299
Fe3 -0.00008 0.00082 -0.00009
Fe4 -0.00012 0.00149 -0.00282
Fe5 0.00009 -0.00178 0.00412
Fe6 -0.00010 0.00046 0.00058
Fe7 0.00002 -0.00253 0.00053
Fe8 -0.00072 0.00162 -0.00413
Fe9 -0.00001 -0.00019 -0.00535
Fe10 -0.00006 -0.00363 0.00339
Fe11 -0.00005 0.00065 -0.00347
Fe12 0.00012 -0.00217 -0.00243
Cu1 0.00015 0.02306 -0.08537
Cu2 0.00007 0.00231 0.00187
Cu3 -0.00030 -0.00424 0.00077
Cu4 -0.00019 -0.00055 -0.00043
Cu5 -0.00001 -0.00779 0.04074
Cu6 0.00002 0.00135 -0.00248
Cu7 0.00013 0.00007 -0.00531
Cu8 -0.00008 0.00523 -0.00558
Cu9 0.00003 0.00410 0.00594
Cu10 -0.00009 -0.00359 0.03675
Cu11 -0.00006 -0.00221 0.00316
Cu12 -0.00014 -0.00176 -0.00240

Cu1 moved by 0.00005 0.00380 -0.01451
O1 0.00007 -0.00021 0.00162
O2 0.00010 0.00075 -0.00125
O3 -0.00016 0.00162 -0.00103
O4 0.00010 -0.00090 0.00151
O5 0.00009 0.00090 -0.00189
O6 0.00009 -0.00037 0.00090
O7 0.00045 0.00167 0.00129
O8 -0.00014 -0.00380 -0.00188
O9 0.00005 0.00147 0.00320
O10 -0.00007 -0.00062 -0.00297
O11 0.00016 -0.00280 -0.00624
O12 -0.00011 0.00130 0.00231
O13 0.00004 0.00127 -0.00059
O14 0.00069 -0.00062 0.00019
O15 0.00000 0.00090 0.00265
O16 0.00002 0.00717 0.00257
O17 -0.00006 0.00063 0.00298
O18 -0.00002 0.00068 -0.00050
O19 -0.00014 -0.00088 -0.00101
O20 -0.00002 0.00202 0.00411
O21 0.00006 0.00128 0.00019
O22 0.00041 -0.00046 0.00043
O23 0.00010 -0.00082 0.00599
O24 -0.00016 -0.00039 0.00002
Na1 0.00002 -0.00001 -0.00060
Na2 0.00006 -0.00338 -0.00127
Na3 -0.00021 0.00014 -0.00008
Na4 0.00007 -0.00041 0.00108
Na5 -0.00011 -0.00074 0.00003
Na6 -0.00002 -0.00059 0.00079
Na7 0.00010 0.00123 -0.00073
Na8 -0.00001 -0.00069 0.00143
Na9 -0.00012 -0.00048 -0.00038
Na10 0.00016 -0.00107 -0.00034
Na11 -0.00011 0.00099 -0.00130
Na12 0.00008 -0.00174 -0.00102
Fe1 -0.00009 0.00011 -0.00239
Fe2 0.00009 -0.00131 0.00424
Fe3 -0.00008 0.00125 -0.00037
Fe4 -0.00012 0.00112 -0.00225
Fe5 0.00009 -0.00165 0.00363
Fe6 -0.00010 -0.00126 0.00048
Fe7 0.00002 -0.00233 -0.00071
Fe8 -0.00068 0.00162 -0.00360
Fe9 -0.00001 -0.00093 -0.00321
Fe10 -0.00004 0.00345 0.00070
Fe11 -0.00005 -0.00008 -0.00399
Fe12 0.00012 -0.00178 -0.00198
Cu1 0.00013 -0.03119 0.09180
Cu2 0.00008 0.00269 0.00222
Cu3 -0.00029 -0.00378 -0.00316
Cu4 -0.00018 0.00534 -0.00425
Cu5 -0.00025 0.00890 -0.03742
Cu6 0.00002 0.00013 -0.00407
Cu7 0.00032 0.00829 0.00859
Cu8 -0.00004 0.00370 -0.00226
Cu9 0.00002 -0.00531 -0.00643
Cu10 -0.00005 0.01217 -0.04175
Cu11 -0.00006 -0.00256 0.00083
Cu12 -0.00015 0.00021 -0.00506

Cu2 moved by 0.01500 0.00000 0.00000
O1 0.00007 -0.00007 0.00157
O2 0.00011 0.00076 -0.00184
O3 -0.00014 -0.00251 -0.00334
O4 0.00012 -0.00079 0.00126
O5 0.00010 0.00104 -0.00206
O6 0.00004 -0.00043 0.00122
O7 0.00125 0.00169 0.00140
O8 -0.00011 -0.00368 -0.00184
O9 0.00005 0.00134 0.00300
O10 -0.00009 -0.00019 -0.00200
O11 -0.00038 -0.00070 -0.00216
O12 -0.00011 0.00130 0.00214
O13 0.00004 0.00140 -0.00064
O14 0.00072 -0.00068 0.00040
O15 0.00002 0.00089 0.00290
O16 0.00005 0.00890 0.00294
O17 -0.00006 0.00042 0.00345
O18 -0.00002 0.00061 -0.00059
O19 -0.00017 -0.00596 0.00110
O20 0.00000 0.00034 0.00414
O21 0.00007 0.00142 -0.00001
O22 0.00042 -0.00066 0.00076
O23 0.00011 -0.00098 0.00621
O24 -0.00016 -0.00058 -0.00022
Na1 0.00002 -0.00002 -0.00066
Na2 0.00001 -0.00356 -0.00104
Na3 0.00028 0.00009 -0.00023
Na4 0.00007 -0.00056 0.00104
Na5 0.00638 -0.00092 -0.00015
Na6 -0.00002 -0.00075 0.00091
Na7 0.00010 0.00133 -0.00077
Na8 -0.00001 -0.00072 0.00151
Na9 -0.00011 -0.00054 -0.00037
Na10 0.00016 -0.00105 -0.00040
Na11 -0.00011 0.00105 -0.00140
Na12 0.00007 -0.00177 -0.00078
Fe1 -0.00009 0.00003 -0.00220
Fe2 0.00006 0.00027 0.00373
Fe3 -0.00008 0.00102 -0.00021
Fe4 -0.00018 0.00130 -0.00257
Fe5 0.00007 -0.00172 0.00388
Fe6 -0.00015 -0.00043 0.00055
Fe7 0.00002 -0.00244 -0.00008
Fe8 -0.00070 0.00162 -0.00388
Fe9 -0.00001 -0.00056 -0.00430
Fe10 -0.00004 -0.00010 0.00199
Fe11 -0.00005 0.00029 -0.00375
Fe12 0.00012 -0.00198 -0.00223
Cu1 0.00024 -0.00473 0.00314
Cu2 -0.09013 0.00092 0.00268
Cu3 0.04410 -0.00235 -0.00075
Cu4 0.03713 0.00281 -0.00338
Cu5 0.00012 0.00079 0.00049
Cu6 -0.00008 0.00074 -0.00331
Cu7 0.00116 0.00402 0.00165
Cu8 -0.00007 0.00450 -0.00393
Cu9 0.00032 -0.00047 -0.00003
Cu10 -0.00015 0.00406 -0.00137
Cu11 -0.00006 -0.00237 0.00200
Cu12 -0.00017 -0.00080 -0.00375

Cu2 moved by -0.01500 0.00000 0.00000
O1 0.00007 -0.00008 0.00158
O2 0.00007 0.00075 -0.00183
O3 -0.00020 -0.00250 -0.00334
O4 0.00008 -0.00080 0.00127
O5 0.00008 0.00103 -0.00206
O6 0.00013 -0.00045 0.00123
O7 -0.00031 0.00167 0.00143
O8 -0.00017 -0.00371 -0.00186
O9 0.00005 0.00133 0.00300
O10 -0.00005 -0.00020 -0.00199
O11 0.00074 -0.00073 -0.00210
O12 -0.00011 0.00129 0.00215
O13 0.00004 0.00140 -0.00064
O14 0.00066 -0.00068 0.00039
O15 0.00000 0.00089 0.00287
O16 0.00001 0.00891 0.00294
O17 -0.00006 0.00042 0.00344
O18 -0.00002 0.00061 -0.00059
O19 -0.00012 -0.00596 0.00110
O20 -0.00003 0.00034 0.00414
O21 0.00006 0.00141 -0.00002
O22 0.00041 -0.00066 0.00075
O23 0.00009 -0.00097 0.00620
O24 -0.00016 -0.00058 -0.00022
Na1 0.00002 -0.00001 -0.00066
Na2 0.00010 -0.00356 -0.00105
Na3 -0.00070 0.00021 0.00009
Na4 0.00007 -0.00055 0.00104
Na5 -0.00660 -0.00064 -0.00012
Na6 -0.00002 -0.00075 0.00091
Na7 0.00010 0.00132 -0.00077
Na8 -0.00001 -0.00072 0.00151
Na9 -0.00012 -0.00055 -0.00037
Na10 0.00016 -0.00105 -0.00040
Na11 -0.00011 0.00105 -0.00140
Na12 0.00008 -0.00177 -0.00078
Fe1 -0.00009 0.00004 -0.00221
Fe2 0.00010 0.00027 0.00371
Fe3 -0.00008 0.00104 -0.00021
Fe4 -0.00007 0.00131 -0.00253
Fe5 0.00010 -0.00172 0.00389
Fe6 -0.00005 -0.00041 0.00050
Fe7 0.00002 -0.00244 -0.00007
Fe8 -0.00071 0.00162 -0.00386
Fe9 -0.00001 -0.00056 -0.00430
Fe10 -0.00006 -0.00010 0.00199
Fe11 -0.00005 0.00029 -0.00375
Fe12 0.00012 -0.00199 -0.00223
Cu1 0.00005 -0.00473 0.00314
Cu2 0.09028 0.00111 0.00311
Cu3 -0.04469 -0.00298 -0.00104
Cu4 -0.03750 0.00294 -0.00394
Cu5 -0.00038 0.00075 0.00049
Cu6 0.00011 0.00074 -0.00330
Cu7 -0.00071 0.00401 0.00165
Cu8 -0.00004 0.00449 -0.00393
Cu9 -0.00026 -0.00047 -0.00003
Cu10 0.00001 0.00405 -0.00137
Cu11 -0.00006 -0.00237 0.00201
Cu12 -0.00012 -0.00080 -0.00375

Cu2 moved by -0.00146 0.01493 -0.00001
O1 0.00007 0.00104 0.00053
O2 0.00009 0.00128 -0.00138
O3 -0.00017 -0.00193 -0.00288
O4 0.00010 0.00303 -0.00038
O5 0.00009 0.00207 -0.00157
O6 0.00010 0.00010 0.00090
O7 0.00046 0.00612 0.00241
O8 -0.00015 0.00004 0.00079
O9 0.00005 0.00170 0.00190
O10 -0.00007 0.00035 -0.00188
O11 0.00025 -0.00009 -0.00137
O12 -0.00011 0.00073 0.00070
O13 0.00004 0.00127 0.00009
O14 0.00070 -0.00024 0.00036
O15 0.00001 0.00183 0.00282
O16 0.00003 0.00803 0.00313
O17 -0.00006 0.00042 0.00327
O18 -0.00002 0.00096 -0.00022
O19 -0.00014 -0.00574 0.00126
O20 -0.00001 -0.00017 0.00351
O21 0.00006 0.00178 0.00154
O22 0.00043 -0.00038 0.00093
O23 0.00010 -0.00062 0.00641
O24 -0.00016 -0.00143 0.00131
Na1 0.00002 -0.00042 -0.00048
Na2 0.00006 -0.00461 0.00258
Na3 -0.00033 0.00045 0.00056
Na4 0.00007 -0.00117 0.00105
Na5 -0.00084 0.02052 0.00114
Na6 -0.00002 -0.00137 0.00061
Na7 0.00010 0.00233 -0.00238
Na8 -0.00001 -0.00108 0.00116
Na9 -0.00011 -0.00088 -0.00080
Na10 0.00016 -0.00124 -0.00056
Na11 -0.00011 0.00082 -0.00137
Na12 0.00008 -0.00106 -0.00071
Fe1 -0.00009 -0.00114 0.00078
Fe2 0.00008 -0.00004 0.00294
Fe3 -0.00008 -0.00169 -0.00021
Fe4 -0.00012 0.00074 -0.00191
Fe5 0.00009 -0.00258 0.00087
Fe6 -0.00009 0.00028 0.00146
Fe7 0.00002 -0.00184 -0.00187
Fe8 -0.00074 0.00132 -0.00405
Fe9 -0.00001 -0.00006 -0.00446
Fe10 -0.00005 -0.00057 0.00149
Fe11 -0.00005 0.00029 -0.00259
Fe12 0.00012 -0.00235 -0.00262
Cu1 0.00014 -0.00501 0.00286
Cu2 0.00907 -0.10475 -0.00159
Cu3 -0.00463 0.06023 0.02070
Cu4 -0.00393 0.00514 -0.02011
Cu5 -0.00015 0.01024 -0.00633
Cu6 0.00003 0.00102 -0.00307
Cu7 0.00013 0.00318 0.00147
Cu8 -0.00006 0.00485 -0.00369
Cu9 -0.00001 -0.00089 -0.00043
Cu10 -0.00006 0.00417 -0.00096
Cu11 -0.00006 -0.00238 0.00218
Cu12 -0.00014 -0.00078 -0.00399

Cu2 moved by 0.00146 -0.01493 0.00001
O1 0.00007 -0.00120 0.00262
O2 0.00009 0.00023 -0.00228
O3 -0.00016 -0.00306 -0.00377
O4 0.00010 -0.00465 0.00290
O5 0.00009 -0.00001 -0.00255
O6 0.00008 -0.00100 0.00155
O7 0.00047 -0.00282 0.00043
O8 -0.00014 -0.00743 -0.00448
O9 0.00005 0.00097 0.00408
O10 -0.00007 -0.00075 -0.00210
O11 0.00011 -0.00130 -0.00287
O12 -0.00011 0.00187 0.00359
O13 0.00004 0.00152 -0.00138
O14 0.00069 -0.00113 0.00042
O15 0.00001 -0.00006 0.00292
O16 0.00003 0.00978 0.00275
O17 -0.00006 0.00041 0.00361
O18 -0.00002 0.00026 -0.00096
O19 -0.00014 -0.00618 0.00095
O20 -0.00001 0.00083 0.00476
O21 0.00006 0.00104 -0.00156
O22 0.00041 -0.00094 0.00056
O23 0.00010 -0.00130 0.00598
O24 -0.00016 0.00026 -0.00175
Na1 0.00002 0.00041 -0.00084
Na2 0.00005 -0.00254 -0.00466
Na3 -0.00010 -0.00017 -0.00071
Na4 0.00007 0.00007 0.00103
Na5 0.00068 -0.02251 -0.00148
Na6 -0.00002 -0.00013 0.00121
Na7 0.00010 0.00030 0.00079
Na8 -0.00001 -0.00036 0.00187
Na9 -0.00012 -0.00021 0.00008
Na10 0.00016 -0.00086 -0.00023
Na11 -0.00011 0.00128 -0.00143
Na12 0.00008 -0.00249 -0.00084
Fe1 -0.00009 0.00121 -0.00519
Fe2 0.00007 0.00059 0.00446
Fe3 -0.00008 0.00376 -0.00020
Fe4 -0.00013 0.00189 -0.00314
Fe5 0.00009 -0.00085 0.00688
Fe6 -0.00012 -0.00109 -0.00045
Fe7 0.00001 -0.00303 0.00172
Fe8 -0.00067 0.00191 -0.00367
Fe9 -0.00001 -0.00105 -0.00414
Fe10 -0.00005 0.00037 0.00249
Fe11 -0.00005 0.00029 -0.00490
Fe12 0.00011 -0.00163 -0.00182
Cu1 0.00015 -0.00446 0.00339
Cu2 -0.00836 0.10700 0.00525
Cu3 0.00353 -0.06514 -0.02219
Cu4 0.00346 -0.00014 0.01521
Cu5 -0.00010 -0.00806 0.00681
Cu6 0.00001 0.00048 -0.00353
Cu7 0.00032 0.00481 0.00187
Cu8 -0.00005 0.00413 -0.00418
Cu9 0.00006 -0.00004 0.00038
Cu10 -0.00008 0.00393 -0.00177
Cu11 -0.00006 -0.00238 0.00183
Cu12 -0.00015 -0.00083 -0.00351

Cu2 moved by -0.00005 -0.00380 0.01451
O1 0.00007 -0.00046 0.00187
O2 0.00009 0.00068 -0.00188
O3 -0.00016 -0.00181 -0.00336
O4 0.00010 -0.00344 0.00158
O5 0.00009 0.00096 -0.00258
O6 0.00009 -0.00041 0.00111
O7 0.00046 0.00335 0.00153
O8 -0.00014 -0.00294 -0.00296
O9 0.00005 0.00131 0.00326
O10 -0.00007 -0.00039 -0.00200
O11 0.00019 -0.00199 -0.00203
O12 -0.00011 0.00224 0.00269
O13 0.00004 0.00155 -0.00068
O14 0.00069 -0.00065 0.00045
O15 0.00004 0.00088 0.00383
O16 0.00003 0.00923 0.00315
O17 -0.00006 0.00044 0.00367
O18 -0.00002 0.00051 -0.00055
O19 -0.00014 -0.00612 0.00140
O20 -0.00001 -0.00023 0.00401
O21 0.00006 0.00148 -0.00029
O22 0.00042 -0.00064 0.00095
O23 0.00010 -0.00076 0.00612
O24 -0.00016 -0.00039 -0.00027
Na1 0.00002 0.00003 -0.00072
Na2 0.00005 -0.00150 -0.00384
Na3 -0.00041 -0.00001 -0.00001
Na4 0.00007 -0.00042 0.00109
Na5 -0.00011 -0.00394 -0.00015
Na6 -0.00002 -0.00069 0.00101
Na7 0.00010 0.00057 -0.00117
Na8 -0.00001 -0.00073 0.00156
Na9 -0.00012 0.00013 0.00011
Na10 0.00016 -0.00109 -0.00044
Na11 -0.00011 0.00102 -0.00147
Na12 0.00008 -0.00265 -0.00023
Fe1 -0.00009 0.00039 -0.00370
Fe2 0.00008 0.00059 0.00369
Fe3 -0.00008 0.00191 0.00109
Fe4 -0.00012 0.00083 -0.00279
Fe5 0.00009 -0.00208 0.00444
Fe6 -0.00010 -0.00051 0.00115
Fe7 0.00002 -0.00273 0.00017
Fe8 -0.00073 0.00158 -0.00412
Fe9 -0.00001 -0.00069 -0.00474
Fe10 -0.00005 0.00022 0.00221
Fe11 -0.00005 0.00019 -0.00386
Fe12 0.00012 -0.00181 -0.00248
Cu1 0.00013 -0.00377 0.00325
Cu2 0.00020 0.02565 -0.05273
Cu3 -0.00036 -0.00740 -0.00635
Cu4 -0.00003 -0.00576 0.05303
Cu5 -0.00014 -0.00817 0.00466
Cu6 0.00002 0.00066 -0.00318
Cu7 0.00023 0.00224 0.00492
Cu8 -0.00006 0.00436 -0.00474
Cu9 0.00003 0.00060 -0.00017
Cu10 -0.00007 0.00377 -0.00181
Cu11 -0.00006 -0.00249 0.00113
Cu12 -0.00015 -0.00087 -0.00398

Cu2 moved by 0.00005 0.00380 -0.01451
O1 0.00007 0.00030 0.00129
O2 0.00009 0.00084 -0.00179
O3 -0.00018 -0.00316 -0.00331
O4 0.00010 0.00185 0.00095
O5 0.00009 0.00111 -0.00153
O6 0.00009 -0.00047 0.00133
O7 0.00048 -0.00005 0.00127
O8 -0.00014 -0.00445 -0.00073
O9 0.00005 0.00136 0.00274
O10 -0.00007 0.00000 -0.00199
O11 0.00017 0.00054 -0.00225
O12 -0.00011 0.00035 0.00161
O13 0.00004 0.00125 -0.00060
O14 0.00069 -0.00071 0.00034
O15 -0.00002 0.00090 0.00195
O16 0.00003 0.00858 0.00273
O17 -0.00006 0.00041 0.00322
O18 -0.00002 0.00071 -0.00064
O19 -0.00014 -0.00579 0.00079
O20 -0.00002 0.00089 0.00427
O21 0.00006 0.00135 0.00026
O22 0.00041 -0.00067 0.00056
O23 0.00010 -0.00119 0.00628
O24 -0.00016 -0.00078 -0.00017
Na1 0.00002 -0.00006 -0.00060
Na2 0.00006 -0.00562 0.00177
Na3 -0.00002 0.00032 -0.00007
Na4 0.00007 -0.00068 0.00099
Na5 -0.00011 0.00287 -0.00011
Na6 -0.00002 -0.00081 0.00081
Na7 0.00010 0.00206 -0.00041
Na8 -0.00001 -0.00071 0.00146
Na9 -0.00011 -0.00121 -0.00086
Na10 0.00016 -0.00101 -0.00036
Na11 -0.00011 0.00108 -0.00133
Na12 0.00008 -0.00091 -0.00133
Fe1 -0.00009 -0.00032 -0.00071
Fe2 0.00008 -0.00006 0.00372
Fe3 -0.00008 0.00015 -0.00151
Fe4 -0.00013 0.00177 -0.00230
Fe5 0.00009 -0.00136 0.00332
Fe6 -0.00010 -0.00034 -0.00011
Fe7 0.00002 -0.00214 -0.00031
Fe8 -0.00068 0.00165 -0.00362
Fe9 -0.00001 -0.00044 -0.00385
Fe10 -0.00005 -0.00042 0.00179
Fe11 -0.00005 0.00039 -0.00363
Fe12 0.00012 -0.00215 -0.00197
Cu1 0.00016 -0.00570 0.00300
Cu2 -0.00004 -0.02149 0.06015
Cu3 -0.00022 -0.00115 0.00379
Cu4 -0.00033 0.01163 -0.06095
Cu5 -0.00012 0.01029 -0.00394
Cu6 0.00002 0.00084 -0.00343
Cu7 0.00022 0.00576 -0.00159
Cu8 -0.00005 0.00460 -0.00312
Cu9 0.00003 -0.00153 0.00012
Cu10 -0.00007 0.00433 -0.00091
Cu11 -0.00006 -0.00226 0.00286
Cu12 -0.00015 -0.00071 -0.00350

Cu3 moved by 0.01500 0.00000 0.00000
O1 0.00007 -0.00008 0.00158
O2 0.00005 0.00076 -0.00185
O3 -0.00021 -0.00251 -0.00336
O4 0.00009 -0.00080 0.00127
O5 0.00009 0.00104 -0.00206
O6 0.00059 -0.00047 0.00127
O7 0.00686 0.00228 0.00232
O8 -0.00013 -0.00370 -0.00185
O9 0.00005 0.00133 0.00300
O10 -0.00043 -0.00018 -0.00197
O11 -0.00066 -0.00057 -0.00222
O12 -0.00011 0.00129 0.00215
O13 0.00004 0.00140 -0.00065
O14 0.00075 -0.00074 0.00036
O15 0.00005 0.00089 0.00283
O16 0.00002 0.00891 0.00294
O17 -0.00006 0.00041 0.00344
O18 -0.00002 0.00061 -0.00060
O19 -0.00016 -0.00597 0.00109
O20 -0.00001 0.00033 0.00414
O21 0.00006 0.00141 -0.00002
O22 0.00041 -0.00066 0.00073
O23 0.00011 -0.00094 0.00619
O24 -0.00016 -0.00059 -0.00022
Na1 0.00002 0.00000 -0.00067
Na2 0.00002 -0.00355 -0.00105
Na3 -0.00350 -0.00014 0.00079
Na4 0.00007 -0.00055 0.00103
Na5 0.00019 -0.00062 -0.00011
Na6 -0.00002 -0.00075 0.00091
Na7 0.00001 0.00133 -0.00078
Na8 -0.00001 -0.00072 0.00152
Na9 -0.00011 -0.00056 -0.00036
Na10 0.00016 -0.00105 -0.00039
Na11 -0.00011 0.00106 -0.00139
Na12 0.00008 -0.00177 -0.00078
Fe1 -0.00009 0.00004 -0.00221
Fe2 -0.00015 0.00023 0.00377
Fe3 -0.00008 0.00104 -0.00022
Fe4 -0.00087 0.00136 -0.00254
Fe5 0.00009 -0.00172 0.00388
Fe6 -0.00252 -0.00028 0.00034
Fe7 0.00002 -0.00244 -0.00006
Fe8 -0.00070 0.00164 -0.00385
Fe9 -0.00001 -0.00056 -0.00429
Fe10 -0.00004 -0.00010 0.00202
Fe11 -0.00005 0.00030 -0.00375
Fe12 0.00012 -0.00200 -0.00221
Cu1 0.00065 -0.00473 0.00312
Cu2 0.04447 0.00142 0.00183
Cu3 -0.07258 -0.00373 -0.00218
Cu4 0.00191 0.00266 -0.00244
Cu5 0.02568 0.00093 0.00008
Cu6 0.00002 0.00074 -0.00330
Cu7 0.00044 0.00399 0.00167
Cu8 -0.00002 0.00449 -0.00393
Cu9 0.00013 -0.00047 -0.00002
Cu10 -0.00012 0.00407 -0.00136
Cu11 -0.00010 -0.00237 0.00200
Cu12 -0.00016 -0.00081 -0.00376

Cu3 moved by -0.01500 0.00000 0.00000
O1 0.00007 -0.00008 0.00157
O2 0.00013 0.00073 -0.00179
O3 -0.00013 -0.00251 -0.00329
O4 0.00011 -0.00079 0.00126
O5 0.00009 0.00103 -0.00206
O6 -0.00041 -0.00037 0.00112
O7 -0.00595 0.00065 -0.00004
O8 -0.00016 -0.00371 -0.00186
O9 0.00005 0.00136 0.00300
O10 0.00029 -0.00024 -0.00204
O11 0.00102 -0.00097 -0.00199
O12 -0.00011 0.00130 0.00214
O13 0.00004 0.00140 -0.00063
O14 0.00063 -0.00059 0.00047
O15 -0.00003 0.00087 0.00297
O16 0.00004 0.00890 0.00294
O17 -0.00006 0.00043 0.00346
O18 -0.00002 0.00060 -0.00057
O19 -0.00013 -0.00593 0.00112
O20 -0.00001 0.00035 0.00415
O21 0.00006 0.00141 -0.00001
O22 0.00042 -0.00067 0.00079
O23 0.00009 -0.00102 0.00623
O24 -0.00016 -0.00056 -0.00022
Na1 0.00001 -0.00003 -0.00065
Na2 0.00009 -0.00357 -0.00104
Na3 0.00305 0.00049 -0.00112
Na4 0.00007 -0.00055 0.00106
Na5 -0.00040 -0.00065 -0.00012
Na6 -0.00002 -0.00074 0.00091
Na7 0.00019 0.00133 -0.00076
Na8 -0.00001 -0.00072 0.00151
Na9 -0.00012 -0.00053 -0.00039
Na10 0.00016 -0.00105 -0.00041
Na11 -0.00011 0.00103 -0.00141
Na12 0.00008 -0.00178 -0.00078
Fe1 -0.00009 0.00003 -0.00219
Fe2 0.00030 0.00035 0.00361
Fe3 -0.00008 0.00103 -0.00021
Fe4 0.00063 0.00122 -0.00256
Fe5 0.00009 -0.00172 0.00390
Fe6 0.00231 -0.00068 0.00087
Fe7 0.00001 -0.00244 -0.00010
Fe8 -0.00071 0.00159 -0.00392
Fe9 -0.00001 -0.00057 -0.00431
Fe10 -0.00006 -0.00009 0.00194
Fe11 -0.00005 0.00028 -0.00376
Fe12 0.00011 -0.00197 -0.00225
Cu1 -0.00037 -0.00473 0.00313
Cu2 -0.04432 0.00088 0.00155
Cu3 0.07204 -0.00133 0.00268
Cu4 -0.00227 0.00252 -0.00252
Cu5 -0.02594 0.00093 -0.00079
Cu6 0.00001 0.00074 -0.00332
Cu7 0.00000 0.00405 0.00163
Cu8 -0.00009 0.00449 -0.00393
Cu9 -0.00008 -0.00047 -0.00003
Cu10 -0.00002 0.00404 -0.00138
Cu11 -0.00003 -0.00237 0.00200
Cu12 -0.00013 -0.00079 -0.00373

Cu3 moved by -0.00146 0.01493 -0.00001
O1 0.00007 -0.00234 0.00159
O2 0.00010 0.00011 0.00053
O3 -0.00018 -0.00013 0.00074
O4 0.00010 -0.00322 0.00136
O5 0.00009 -0.00061 -0.00201
O6 0.00008 -0.00554 0.00067
O7 0.00096 0.05303 0.05896
O8 -0.00014 -0.00539 -0.00251
O9 0.00005 -0.00061 0.00230
O10 -0.00001 -0.00344 0.00163
O11 0.00037 0.00501 0.00459
O12 -0.00011 0.00019 0.00209
O13 0.00004 0.00058 -0.00093
O14 0.00065 -0.00316 -0.00451
O15 -0.00014 0.00469 -0.00272
O16 0.00003 0.00719 0.00229
O17 -0.00006 -0.00083 0.00226
O18 -0.00001 0.00091 -0.00099
O19 -0.00014 -0.00327 0.00157
O20 -0.00002 -0.00001 0.00337
O21 0.00006 0.00055 -0.00014
O22 0.00033 -0.00018 -0.00205
O23 0.00006 0.00109 0.00477
O24 -0.00016 -0.00087 -0.00023
Na1 0.00002 0.00239 0.00011
Na2 0.00006 -0.00250 -0.00147
Na3 -0.00023 -0.00416 -0.00767
Na4 0.00007 0.00154 0.00088
Na5 -0.00013 0.00032 0.00021
Na6 -0.00002 0.00040 0.00053
Na7 0.00011 0.00174 -0.00011
Na8 -0.00001 -0.00017 0.00155
Na9 -0.00011 -0.00218 -0.00007
Na10 0.00017 -0.00044 0.00026
Na11 -0.00012 0.00244 0.00003
Na12 0.00008 -0.00121 -0.00087
Fe1 -0.00009 0.00209 -0.00244
Fe2 0.00010 0.00380 -0.00547
Fe3 -0.00008 0.00323 -0.00031
Fe4 -0.00013 0.00778 0.01202
Fe5 0.00009 -0.00064 0.00418
Fe6 0.00023 0.03031 -0.00322
Fe7 0.00002 -0.00161 -0.00029
Fe8 -0.00036 0.00130 -0.00003
Fe9 -0.00001 0.00044 -0.00284
Fe10 -0.00005 -0.00114 -0.00027
Fe11 -0.00004 0.00157 -0.00276
Fe12 0.00012 -0.00392 -0.00025
Cu1 0.00010 -0.00628 0.00249
Cu2 -0.00370 0.06363 0.01478
Cu3 0.00527 -0.14737 -0.06611
Cu4 -0.00038 0.00820 0.00509
Cu5 -0.00278 -0.01087 -0.01293
Cu6 0.00001 0.00184 -0.00343
Cu7 0.00021 0.00393 0.00008
Cu8 -0.00005 0.00427 -0.00259
Cu9 0.00003 -0.00072 -0.00003
Cu10 -0.00007 0.00184 -0.00166
Cu11 -0.00005 -0.00217 0.00253
Cu12 -0.00014 -0.00161 -0.00274

Cu3 moved by 0.00146 -0.01493 0.00001
O1 0.00007 0.00220 0.00156
O2 0.00009 0.00140 -0.00421
O3 -0.00016 -0.00488 -0.00740
O4 0.00010 0.00166 0.00117
O5 0.00009 0.00269 -0.00210
O6 0.00010 0.00468 0.00172
O7 0.00017 -0.04733 -0.05202
O8 -0.00014 -0.00198 -0.00118
O9 0.00005 0.00331 0.00368
O10 -0.00013 0.00305 -0.00566
O11 -0.00001 -0.00628 -0.00905
O12 -0.00011 0.00242 0.00219
O13 0.00004 0.00221 -0.00034
O14 0.00073 0.00184 0.00537
O15 0.00015 -0.00298 0.00852
O16 0.00003 0.01061 0.00360
O17 -0.00005 0.00168 0.00463
O18 -0.00003 0.00030 -0.00019
O19 -0.00015 -0.00864 0.00064
O20 -0.00001 0.00069 0.00490
O21 0.00006 0.00228 0.00012
O22 0.00050 -0.00115 0.00358
O23 0.00013 -0.00306 0.00763
O24 -0.00016 -0.00029 -0.00019
Na1 0.00002 -0.00244 -0.00143
Na2 0.00005 -0.00462 -0.00063
Na3 -0.00020 0.00460 0.00750
Na4 0.00007 -0.00266 0.00120
Na5 -0.00008 -0.00155 -0.00042
Na6 -0.00002 -0.00191 0.00129
Na7 0.00009 0.00090 -0.00145
Na8 -0.00001 -0.00127 0.00148
Na9 -0.00012 0.00112 -0.00068
Na10 0.00015 -0.00167 -0.00107
Na11 -0.00010 -0.00036 -0.00285
Na12 0.00008 -0.00235 -0.00067
Fe1 -0.00009 -0.00205 -0.00195
Fe2 0.00005 -0.00319 0.01289
Fe3 -0.00008 -0.00119 -0.00012
Fe4 -0.00012 -0.00517 -0.01711
Fe5 0.00009 -0.00281 0.00357
Fe6 -0.00041 -0.03055 0.00444
Fe7 0.00001 -0.00326 0.00012
Fe8 -0.00105 0.00195 -0.00775
Fe9 -0.00001 -0.00157 -0.00575
Fe10 -0.00005 0.00095 0.00424
Fe11 -0.00005 -0.00101 -0.00473
Fe12 0.00011 -0.00004 -0.00422
Cu1 0.00019 -0.00317 0.00378
Cu2 0.00436 -0.06174 -0.01159
Cu3 -0.00651 0.13944 0.06081
Cu4 0.00001 -0.00312 -0.01057
Cu5 0.00246 0.01220 0.01397
Cu6 0.00002 -0.00031 -0.00317
Cu7 0.00023 0.00407 0.00325
Cu8 -0.00006 0.00468 -0.00525
Cu9 0.00003 -0.00019 -0.00001
Cu10 -0.00007 0.00622 -0.00111
Cu11 -0.00007 -0.00257 0.00150
Cu12 -0.00015 0.00004 -0.00470

Cu3 moved by -0.00005 -0.00380 0.01451
O1 0.00007 -0.00046 0.00162
O2 0.00009 0.00144 -0.00231
O3 -0.00016 -0.00223 -0.00452
O4 0.00010 -0.00026 0.00131
O5 0.00009 0.00119 -0.00172
O6 0.00007 -0.00455 0.00514
O7 0.00123 0.03432 0.04542
O8 -0.00014 -0.00373 -0.00139
O9 0.00005 0.00044 0.00247
O10 -0.00008 0.00110 0.00003
O11 0.00007 0.00002 -0.00023
O12 -0.00011 0.00086 0.00171
O13 0.00004 0.00121 -0.00078
O14 0.00066 -0.00250 -0.00254
O15 -0.00010 0.00314 -0.00070
O16 0.00003 0.00857 0.00271
O17 -0.00006 -0.00029 0.00298
O18 -0.00002 0.00098 -0.00147
O19 -0.00014 -0.00522 0.00047
O20 -0.00001 -0.00056 0.00363
O21 0.00006 0.00152 0.00010
O22 0.00036 -0.00027 -0.00118
O23 0.00007 0.00016 0.00521
O24 -0.00016 -0.00071 -0.00013
Na1 0.00002 0.00111 -0.00061
Na2 0.00006 -0.00355 -0.00048
Na3 0.00085 -0.01130 0.02535
Na4 0.00007 -0.00037 0.00042
Na5 -0.00012 -0.00018 -0.00049
Na6 -0.00002 -0.00103 0.00081
Na7 0.00010 0.00183 -0.00066
Na8 -0.00001 -0.00083 0.00166
Na9 -0.00011 -0.00154 0.00013
Na10 0.00016 -0.00088 0.00000
Na11 -0.00011 0.00183 -0.00063
Na12 0.00008 -0.00146 -0.00055
Fe1 -0.00009 0.00036 -0.00174
Fe2 0.00008 -0.00314 0.00603
Fe3 -0.00008 0.00089 -0.00081
Fe4 -0.00019 0.00801 0.00812
Fe5 0.00009 -0.00170 0.00354
Fe6 -0.00015 -0.00083 -0.01859
Fe7 0.00002 -0.00225 -0.00009
Fe8 -0.00048 0.00155 -0.00132
Fe9 -0.00001 0.00000 -0.00405
Fe10 -0.00005 -0.00080 0.00307
Fe11 -0.00004 0.00100 -0.00300
Fe12 0.00012 -0.00311 -0.00051
Cu1 0.00014 -0.00527 0.00501
Cu2 0.00000 0.00765 -0.00086
Cu3 -0.00212 -0.03073 -0.11841
Cu4 -0.00022 0.00575 0.00691
Cu5 0.00023 -0.00597 0.04368
Cu6 0.00002 0.00060 -0.00296
Cu7 0.00022 0.00504 0.00338
Cu8 -0.00006 0.00500 -0.00432
Cu9 0.00002 -0.00054 -0.00062
Cu10 -0.00007 0.00452 -0.00118
Cu11 -0.00006 -0.00239 0.00146
Cu12 -0.00015 -0.00160 -0.00374

Cu3 moved by 0.00005 0.00380 -0.01451
O1 0.00007 0.00032 0.00153
O2 0.00009 0.00007 -0.00135
O3 -0.00017 -0.00277 -0.00215
O4 0.00010 -0.00130 0.00123
O5 0.00009 0.00088 -0.00239
O6 0.00010 0.00371 -0.00275
O7 -0.00025 -0.02859 -0.04109
O8 -0.00014 -0.00369 -0.00230
O9 0.00005 0.00225 0.00352
O10 -0.00007 -0.00150 -0.00406
O11 0.00030 -0.00153 -0.00406
O12 -0.00011 0.00175 0.00257
O13 0.00004 0.00159 -0.00050
O14 0.00073 0.00119 0.00341
O15 0.00012 -0.00140 0.00652
O16 0.00003 0.00926 0.00318
O17 -0.00006 0.00114 0.00392
O18 -0.00002 0.00023 0.00029
O19 -0.00015 -0.00670 0.00173
O20 -0.00002 0.00123 0.00464
O21 0.00006 0.00130 -0.00013
O22 0.00047 -0.00106 0.00271
O23 0.00012 -0.00213 0.00720
O24 -0.00016 -0.00045 -0.00031
Na1 0.00002 -0.00116 -0.00071
Na2 0.00005 -0.00357 -0.00161
Na3 -0.00122 0.01128 -0.02442
Na4 0.00007 -0.00074 0.00166
Na5 -0.00010 -0.00104 0.00025
Na6 -0.00002 -0.00047 0.00102
Na7 0.00010 0.00081 -0.00088
Na8 -0.00001 -0.00060 0.00137
Na9 -0.00012 0.00047 -0.00088
Na10 0.00016 -0.00123 -0.00081
Na11 -0.00011 0.00026 -0.00219
Na12 0.00008 -0.00210 -0.00100
Fe1 -0.00009 -0.00031 -0.00266
Fe2 0.00008 0.00372 0.00138
Fe3 -0.00008 0.00117 0.00037
Fe4 -0.00006 -0.00541 -0.01328
Fe5 0.00009 -0.00173 0.00422
Fe6 -0.00006 -0.00015 0.01986
Fe7 0.00002 -0.00263 -0.00006
Fe8 -0.00093 0.00170 -0.00646
Fe9 -0.00001 -0.00113 -0.00456
Fe10 -0.00005 0.00062 0.00091
Fe11 -0.00005 -0.00044 -0.00449
Fe12 0.00011 -0.00084 -0.00396
Cu1 0.00015 -0.00420 0.00124
Cu2 0.00015 -0.00216 0.00508
Cu3 0.00145 0.02015 0.11619
Cu4 -0.00014 -0.00101 -0.01252
Cu5 -0.00051 0.00807 -0.04522
Cu6 0.00002 0.00090 -0.00365
Cu7 0.00023 0.00297 -0.00004
Cu8 -0.00005 0.00396 -0.00354
Cu9 0.00004 -0.00037 0.00057
Cu10 -0.00007 0.00358 -0.00156
Cu11 -0.00006 -0.00237 0.00256
Cu12 -0.00014 0.00002 -0.00374

Cu4 moved by 0.01500 0.00000 0.00000
O1 0.00007 -0.00008 0.00158
O2 0.00007 0.00076 -0.00183
O3 -0.00058 -0.00248 -0.00334
O4 0.00008 -0.00080 0.00126
O5 0.00009 0.00104 -0.00206
O6 0.00008 -0.00044 0.00122
O7 -0.00013 0.00170 0.00144
O8 -0.00008 -0.00370 -0.00186
O9 0.00005 0.00134 0.00300
O10 -0.00007 -0.00019 -0.00200
O11 0.00194 -0.00073 -0.00215
O12 -0.00011 0.00129 0.00215
O13 0.00003 0.00140 -0.00064
O14 0.00068 -0.00068 0.00040
O15 0.00001 0.00089 0.00288
O16 -0.00014 0.00889 0.00294
O17 -0.00007 0.00042 0.00345
O18 -0.00002 0.00061 -0.00060
O19 -0.00024 -0.00595 0.00110
O20 -0.00007 0.00034 0.00414
O21 0.00006 0.00142 -0.00002
O22 0.00041 -0.00066 0.00075
O23 0.00001 -0.00098 0.00620
O24 -0.00016 -0.00056 -0.00021
Na1 0.00002 -0.00001 -0.00066
Na2 0.00002 -0.00356 -0.00105
Na3 -0.00013 0.00014 -0.00009
Na4 0.00007 -0.00055 0.00104
Na5 -0.00037 -0.00061 -0.00011
Na6 -0.00002 -0.00075 0.00091
Na7 0.00475 0.00113 -0.00086
Na8 -0.00001 -0.00072 0.00151
Na9 -0.00012 -0.00054 -0.00038
Na10 0.00016 -0.00105 -0.00040
Na11 -0.00011 0.00105 -0.00140
Na12 0.00006 -0.00177 -0.00078
Fe1 -0.00009 0.00004 -0.00221
Fe2 0.00010 0.00027 0.00371
Fe3 -0.00008 0.00104 -0.00021
Fe4 -0.00008 0.00131 -0.00254
Fe5 0.00008 -0.00173 0.00389
Fe6 -0.00018 -0.00043 0.00052
Fe7 0.00000 -0.00244 -0.00009
Fe8 -0.00071 0.00162 -0.00387
Fe9 0.00000 -0.00056 -0.00430
Fe10 -0.00004 -0.00010 0.00200
Fe11 -0.00004 0.00029 -0.00375
Fe12 0.00013 -0.00198 -0.00222
Cu1 0.00159 -0.00472 0.00312
Cu2 0.03739 0.00217 0.00349
Cu3 0.00180 -0.00403 -0.00125
Cu4 -0.11286 0.00174 -0.00346
Cu5 0.03924 0.00200 0.00080
Cu6 0.00021 0.00074 -0.00330
Cu7 0.02630 0.00412 0.00104
Cu8 -0.00002 0.00449 -0.00393
Cu9 0.00116 -0.00046 -0.00004
Cu10 -0.00027 0.00406 -0.00136
Cu11 0.00025 -0.00237 0.00199
Cu12 -0.00001 -0.00080 -0.00375

Cu4 moved by -0.01500 0.00000 0.00000
O1 0.00007 -0.00008 0.00158
O2 0.00011 0.00076 -0.00183
O3 0.00025 -0.00249 -0.00332
O4 0.00012 -0.00080 0.00126
O5 0.00009 0.00103 -0.00206
O6 0.00010 -0.00044 0.00122
O7 0.00107 0.00166 0.00139
O8 -0.00021 -0.00370 -0.00185
O9 0.00005 0.00134 0.00300
O10 -0.00007 -0.00020 -0.00200
O11 -0.00158 -0.00070 -0.00212
O12 -0.00011 0.00129 0.00215
O13 0.00005 0.00140 -0.00064
O14 0.00070 -0.00068 0.00039
O15 0.00000 0.00089 0.00289
O16 0.00019 0.00890 0.00294
O17 -0.00004 0.00042 0.00345
O18 -0.00002 0.00061 -0.00059
O19 -0.00005 -0.00595 0.00110
O20 0.00005 0.00034 0.00414
O21 0.00006 0.00141 -0.00001
O22 0.00042 -0.00066 0.00075
O23 0.00018 -0.00097 0.00620
O24 -0.00017 -0.00057 -0.00022
Na1 0.00002 -0.00001 -0.00066
Na2 0.00009 -0.00356 -0.00104
Na3 -0.00029 0.00015 -0.00008
Na4 0.00007 -0.00055 0.00104
Na5 0.00015 -0.00063 -0.00011
Na6 -0.00002 -0.00075 0.00091
Na7 -0.00455 0.00129 -0.00079
Na8 -0.00001 -0.00072 0.00151
Na9 -0.00011 -0.00054 -0.00037
Na10 0.00016 -0.00105 -0.00040
Na11 -0.00011 0.00105 -0.00140
Na12 0.00009 -0.00177 -0.00078
Fe1 -0.00009 0.00004 -0.00221
Fe2 0.00006 0.00028 0.00370
Fe3 -0.00008 0.00104 -0.00021
Fe4 -0.00017 0.00129 -0.00254
Fe5 0.00009 -0.00172 0.00389
Fe6 -0.00003 -0.00042 0.00054
Fe7 0.00003 -0.00244 -0.00008
Fe8 -0.00070 0.00161 -0.00387
Fe9 -0.00002 -0.00056 -0.00430
Fe10 -0.00005 -0.00010 0.00199
Fe11 -0.00005 0.00029 -0.00375
Fe12 0.00010 -0.00199 -0.00223
Cu1 -0.00130 -0.00474 0.00311
Cu2 -0.03724 0.00230 0.00293
Cu3 -0.00239 -0.00404 -0.00119
Cu4 0.11249 0.00119 -0.00242
Cu5 -0.03950 0.00220 0.00071
Cu6 -0.00018 0.00074 -0.00330
Cu7 -0.02585 0.00424 0.00052
Cu8 -0.00010 0.00449 -0.00394
Cu9 -0.00111 -0.00046 -0.00006
Cu10 0.00013 0.00406 -0.00136
Cu11 -0.00037 -0.00237 0.00199
Cu12 -0.00028 -0.00080 -0.00375

Cu4 moved by -0.00146 0.01493 -0.00001
O1 0.00007 0.00035 0.00109
O2 0.00009 0.00164 -0.00212
O3 -0.00013 -0.00042 -0.00485
O4 0.00010 -0.00145 0.00033
O5 0.00009 0.00208 -0.00267
O6 0.00008 -0.00018 0.00206
O7 0.00047 0.00006 0.00189
O8 -0.00014 -0.00015 -0.00297
O9 0.00005 0.00146 0.00282
O10 -0.00007 0.00067 -0.00199
O11 0.00004 0.00548 -0.00024
O12 -0.00011 0.00142 0.00198
O13 0.00004 0.00165 0.00027
O14 0.00069 -0.00063 0.00062
O15 0.00001 0.00060 0.00300
O16 0.00004 0.00856 0.00369
O17 -0.00005 0.00036 0.00386
O18 -0.00002 0.00101 -0.00073
O19 -0.00013 -0.00600 0.00109
O20 0.00000 -0.00047 0.00392
O21 0.00006 0.00225 0.00046
O22 0.00042 -0.00044 0.00081
O23 0.00011 -0.00062 0.00605
O24 -0.00016 0.00124 0.00188
Na1 0.00002 -0.00027 -0.00076
Na2 0.00006 -0.00302 -0.00142
Na3 -0.00021 0.00003 -0.00017
Na4 0.00007 -0.00110 0.00101
Na5 -0.00007 0.00099 0.00117
Na6 -0.00002 -0.00146 0.00088
Na7 -0.00041 0.01480 0.00452
Na8 -0.00001 -0.00127 0.00137
Na9 -0.00012 -0.00037 -0.00019
Na10 0.00016 -0.00133 -0.00058
Na11 -0.00011 0.00091 -0.00153
Na12 0.00008 -0.00187 -0.00056
Fe1 -0.00009 -0.00014 -0.00183
Fe2 0.00008 -0.00056 0.00445
Fe3 -0.00008 0.00007 0.00198
Fe4 -0.00013 0.00153 -0.00298
Fe5 0.00009 -0.00387 0.00332
Fe6 -0.00009 -0.00050 -0.00104
Fe7 0.00002 -0.00278 -0.00197
Fe8 -0.00071 0.00160 -0.00389
Fe9 -0.00001 -0.00012 -0.00523
Fe10 -0.00005 -0.00049 0.00291
Fe11 -0.00005 0.00038 -0.00363
Fe12 0.00012 -0.00222 -0.00221
Cu1 0.00001 0.00038 0.00117
Cu2 -0.00358 0.00528 -0.00634
Cu3 -0.00042 0.00173 0.00391
Cu4 0.01131 -0.10698 -0.00608
Cu5 -0.00441 0.06916 0.01574
Cu6 -0.00001 0.00143 -0.00288
Cu7 -0.00241 0.00625 -0.01087
Cu8 -0.00006 0.00474 -0.00433
Cu9 -0.00008 -0.00060 -0.00062
Cu10 -0.00005 0.00445 -0.00232
Cu11 -0.00009 -0.00254 0.00216
Cu12 -0.00016 -0.00089 -0.00357

Cu4 moved by 0.00146 -0.01493 0.00001
O1 0.00007 -0.00051 0.00208
O2 0.00009 -0.00013 -0.00155
O3 -0.00021 -0.00453 -0.00182
O4 0.00010 -0.00015 0.00223
O5 0.00009 -0.00002 -0.00144
O6 0.00009 -0.00070 0.00039
O7 0.00046 0.00328 0.00096
O8 -0.00014 -0.00732 -0.00075
O9 0.00005 0.00122 0.00319
O10 -0.00007 -0.00107 -0.00200
O11 0.00031 -0.00683 -0.00396
O12 -0.00011 0.00117 0.00232
O13 0.00004 0.00114 -0.00156
O14 0.00069 -0.00073 0.00018
O15 0.00001 0.00117 0.00277
O16 0.00002 0.00922 0.00216
O17 -0.00006 0.00048 0.00301
O18 -0.00002 0.00020 -0.00046
O19 -0.00015 -0.00591 0.00110
O20 -0.00002 0.00117 0.00438
O21 0.00006 0.00057 -0.00051
O22 0.00041 -0.00089 0.00069
O23 0.00009 -0.00135 0.00635
O24 -0.00016 -0.00239 -0.00234
Na1 0.00002 0.00025 -0.00056
Na2 0.00005 -0.00411 -0.00069
Na3 -0.00021 0.00026 0.00000
Na4 0.00007 0.00000 0.00107
Na5 -0.00015 -0.00239 -0.00131
Na6 -0.00002 -0.00003 0.00094
Na7 0.00065 -0.01261 -0.00634
Na8 -0.00001 -0.00016 0.00166
Na9 -0.00011 -0.00071 -0.00056
Na10 0.00016 -0.00077 -0.00021
Na11 -0.00011 0.00120 -0.00126
Na12 0.00008 -0.00168 -0.00100
Fe1 -0.00009 0.00021 -0.00260
Fe2 0.00007 0.00112 0.00297
Fe3 -0.00008 0.00202 -0.00243
Fe4 -0.00012 0.00108 -0.00210
Fe5 0.00009 0.00045 0.00447
Fe6 -0.00011 -0.00032 0.00209
Fe7 0.00001 -0.00210 0.00183
Fe8 -0.00070 0.00163 -0.00385
Fe9 -0.00001 -0.00102 -0.00334
Fe10 -0.00005 0.00030 0.00108
Fe11 -0.00005 0.00019 -0.00388
Fe12 0.00011 -0.00174 -0.00223
Cu1 0.00028 -0.00936 0.00468
Cu2 0.00382 -0.00001 0.01026
Cu3 -0.00016 -0.00960 -0.00600
Cu4 -0.01123 0.10879 0.00054
Cu5 0.00364 -0.06448 -0.01399
Cu6 0.00004 0.00003 -0.00369
Cu7 0.00278 0.00167 0.01426
Cu8 -0.00005 0.00424 -0.00352
Cu9 0.00014 -0.00034 0.00059
Cu10 -0.00009 0.00367 -0.00040
Cu11 -0.00003 -0.00221 0.00183
Cu12 -0.00014 -0.00072 -0.00391

Cu4 moved by -0.00005 -0.00380 0.01451
O1 0.00007 -0.00018 0.00184
O2 0.00009 0.00053 -0.00207
O3 -0.00016 -0.00362 -0.00264
O4 0.00010 -0.00076 0.00164
O5 0.00009 0.00075 -0.00205
O6 0.00009 -0.00027 0.00109
O7 0.00046 0.00268 0.00168
O8 -0.00014 -0.00551 -0.00239
O9 0.00005 0.00143 0.00352
O10 -0.00007 -0.00014 -0.00227
O11 0.00019 0.00042 -0.00297
O12 -0.00011 0.00090 0.00253
O13 0.00004 0.00143 -0.00067
O14 0.00070 -0.00050 0.00074
O15 0.00002 0.00108 0.00319
O16 0.00003 0.00845 0.00241
O17 -0.00006 0.00060 0.00342
O18 -0.00002 0.00052 -0.00072
O19 -0.00015 -0.00532 0.00062
O20 -0.00001 0.00146 0.00489
O21 0.00006 0.00138 -0.00056
O22 0.00041 -0.00084 0.00099
O23 0.00011 -0.00212 0.00640
O24 -0.00016 0.00037 -0.00070
Na1 0.00002 -0.00010 -0.00075
Na2 0.00005 -0.00378 -0.00072
Na3 -0.00021 0.00046 0.00052
Na4 0.00007 -0.00052 0.00104
Na5 -0.00011 -0.00225 0.00001
Na6 -0.00002 -0.00061 0.00103
Na7 0.00007 0.00447 0.00071
Na8 -0.00001 -0.00064 0.00159
Na9 -0.00011 -0.00061 -0.00097
Na10 0.00016 -0.00103 -0.00038
Na11 -0.00011 0.00097 -0.00152
Na12 0.00008 -0.00151 -0.00132
Fe1 -0.00009 0.00028 -0.00263
Fe2 0.00008 0.00042 0.00465
Fe3 -0.00008 0.00152 -0.00089
Fe4 -0.00012 0.00108 -0.00301
Fe5 0.00009 -0.00142 0.00521
Fe6 -0.00010 -0.00052 0.00098
Fe7 0.00002 -0.00280 0.00001
Fe8 -0.00074 0.00166 -0.00439
Fe9 -0.00001 -0.00104 -0.00398
Fe10 -0.00005 0.00002 0.00188
Fe11 -0.00005 0.00005 -0.00459
Fe12 0.00011 -0.00161 -0.00185
Cu1 0.00013 -0.01066 0.00407
Cu2 0.00023 -0.01561 0.05812
Cu3 -0.00029 0.00236 0.00952
Cu4 -0.00037 0.02667 -0.11259
Cu5 -0.00024 -0.00262 -0.00727
Cu6 0.00002 -0.00020 -0.00320
Cu7 0.00039 -0.00069 0.04682
Cu8 -0.00005 0.00426 -0.00392
Cu9 0.00002 -0.00091 0.00220
Cu10 -0.00007 0.00482 -0.00013
Cu11 -0.00006 -0.00215 0.00122
Cu12 -0.00015 -0.00064 -0.00357

Cu4 moved by 0.00005 0.00380 -0.01451
O1 0.00007 0.00003 0.00131
O2 0.00009 0.00098 -0.00160
O3 -0.00018 -0.00139 -0.00403
O4 0.00010 -0.00081 0.00089
O5 0.00009 0.00132 -0.00206
O6 0.00009 -0.00060 0.00134
O7 0.00048 0.00073 0.00116
O8 -0.00014 -0.00188 -0.00132
O9 0.00005 0.00124 0.00247
O10 -0.00007 -0.00025 -0.00173
O11 0.00017 -0.00189 -0.00130
O12 -0.00011 0.00168 0.00175
O13 0.00004 0.00137 -0.00060
O14 0.00069 -0.00086 0.00006
O15 -0.00001 0.00069 0.00258
O16 0.00003 0.00935 0.00347
O17 -0.00006 0.00024 0.00347
O18 -0.00002 0.00069 -0.00047
O19 -0.00014 -0.00659 0.00159
O20 -0.00001 -0.00079 0.00339
O21 0.00006 0.00144 0.00053
O22 0.00042 -0.00048 0.00052
O23 0.00009 0.00017 0.00600
O24 -0.00016 -0.00151 0.00027
Na1 0.00002 0.00008 -0.00057
Na2 0.00006 -0.00335 -0.00137
Na3 -0.00021 -0.00016 -0.00070
Na4 0.00007 -0.00058 0.00104
Na5 -0.00010 0.00091 -0.00019
Na6 -0.00002 -0.00088 0.00080
Na7 0.00013 -0.00177 -0.00220
Na8 -0.00001 -0.00080 0.00144
Na9 -0.00012 -0.00048 0.00022
Na10 0.00016 -0.00107 -0.00041
Na11 -0.00011 0.00113 -0.00128
Na12 0.00008 -0.00203 -0.00023
Fe1 -0.00009 -0.00022 -0.00177
Fe2 0.00008 0.00013 0.00278
Fe3 -0.00008 0.00054 0.00046
Fe4 -0.00013 0.00152 -0.00210
Fe5 0.00009 -0.00202 0.00255
Fe6 -0.00011 -0.00033 0.00009
Fe7 0.00002 -0.00207 -0.00018
Fe8 -0.00067 0.00157 -0.00335
Fe9 -0.00001 -0.00008 -0.00461
Fe10 -0.00005 -0.00022 0.00209
Fe11 -0.00005 0.00053 -0.00291
Fe12 0.00012 -0.00236 -0.00261
Cu1 0.00016 0.00168 0.00194
Cu2 -0.00008 0.01998 -0.05110
Cu3 -0.00030 -0.01000 -0.01136
Cu4 0.00000 -0.02159 0.10673
Cu5 -0.00002 0.00360 0.00820
Cu6 0.00002 0.00169 -0.00338
Cu7 0.00005 0.00917 -0.04600
Cu8 -0.00006 0.00471 -0.00393
Cu9 0.00003 -0.00002 -0.00227
Cu10 -0.00007 0.00327 -0.00261
Cu11 -0.00006 -0.00260 0.00279
Cu12 -0.00014 -0.00095 -0.00391

Cu5 moved by 0.01500 0.00000 0.00000
O1 0.00007 -0.00008 0.00158
O2 -0.00002 0.00076 -0.00183
O3 0.00037 -0.00247 -0.00336
O4 0.00010 -0.00080 0.00127
O5 0.00009 0.00103 -0.00206
O6 0.00024 -0.00044 0.00120
O7 0.00158 0.00166 0.00139
O8 -0.00013 -0.00371 -0.00185
O9 0.00006 0.00134 0.00300
O10 0.00064 -0.00020 -0.00200
O11 0.00326 -0.00030 -0.00191
O12 -0.00011 0.00130 0.00215
O13 0.00005 0.00140 -0.00064
O14 0.00070 -0.00067 0.00040
O15 -0.00001 0.00089 0.00289
O16 0.00018 0.00891 0.00295
O17 -0.00005 0.00042 0.00345
O18 -0.00005 0.00061 -0.00059
O19 -0.00019 -0.00598 0.00110
O20 0.00003 0.00034 0.00415
O21 0.00006 0.00141 -0.00002
O22 0.00042 -0.00066 0.00076
O23 0.00017 -0.00097 0.00621
O24 -0.00018 -0.00057 -0.00023
Na1 0.00002 -0.00001 -0.00066
Na2 0.00006 -0.00356 -0.00105
Na3 -0.00034 0.00015 -0.00008
Na4 0.00007 -0.00055 0.00104
Na5 -0.00023 -0.00061 -0.00012
Na6 -0.00002 -0.00075 0.00091
Na7 0.00042 0.00132 -0.00077
Na8 -0.00001 -0.00072 0.00151
Na9 -0.00011 -0.00054 -0.00037
Na10 0.00016 -0.00105 -0.00040
Na11 -0.00011 0.00105 -0.00140
Na12 0.00008 -0.00177 -0.00077
Fe1 -0.00009 0.00003 -0.00221
Fe2 -0.00110 0.00028 0.00366
Fe3 -0.00008 0.00104 -0.00022
Fe4 -0.00015 0.00128 -0.00256
Fe5 0.00009 -0.00172 0.00389
Fe6 -0.00055 -0.00046 0.00054
Fe7 0.00002 -0.00244 -0.00007
Fe8 -0.00071 0.00161 -0.00387
Fe9 -0.00002 -0.00056 -0.00430
Fe10 -0.00008 -0.00010 0.00201
Fe11 -0.00005 0.00029 -0.00375
Fe12 0.00010 -0.00199 -0.00224
Cu1 0.02339 -0.00462 0.00259
Cu2 0.00033 0.00254 0.00203
Cu3 0.02552 -0.00432 0.00008
Cu4 0.03919 0.00116 -0.00273
Cu5 -0.09504 0.00194 -0.00014
Cu6 -0.00056 0.00072 -0.00331
Cu7 0.00256 0.00404 0.00168
Cu8 -0.00014 0.00451 -0.00394
Cu9 -0.00015 -0.00048 -0.00003
Cu10 0.00079 0.00410 -0.00136
Cu11 -0.00024 -0.00237 0.00199
Cu12 -0.00018 -0.00082 -0.00378

Cu5 moved by -0.01500 0.00000 0.00000
O1 0.00007 -0.00007 0.00158
O2 0.00020 0.00075 -0.00187
O3 -0.00071 -0.00262 -0.00335
O4 0.00010 -0.00079 0.00127
O5 0.00008 0.00105 -0.00206
O6 -0.00006 -0.00042 0.00130
O7 -0.00065 0.00165 0.00148
O8 -0.00016 -0.00370 -0.00186
O9 0.00005 0.00135 0.00302
O10 -0.00078 -0.00014 -0.00204
O11 -0.00292 -0.00188 -0.00279
O12 -0.00011 0.00129 0.00216
O13 0.00003 0.00140 -0.00064
O14 0.00068 -0.00068 0.00042
O15 0.00002 0.00088 0.00289
O16 -0.00012 0.00889 0.00294
O17 -0.00006 0.00043 0.00345
O18 0.00001 0.00060 -0.00059
O19 -0.00010 -0.00596 0.00109
O20 -0.00005 0.00036 0.00416
O21 0.00006 0.00142 -0.00002
O22 0.00042 -0.00066 0.00076
O23 0.00002 -0.00099 0.00621
O24 -0.00015 -0.00056 -0.00023
Na1 0.00002 -0.00002 -0.00067
Na2 0.00005 -0.00356 -0.00105
Na3 -0.00008 0.00015 -0.00010
Na4 0.00006 -0.00057 0.00104
Na5 0.00001 -0.00062 -0.00011
Na6 -0.00002 -0.00076 0.00092
Na7 -0.00022 0.00131 -0.00077
Na8 -0.00001 -0.00072 0.00152
Na9 -0.00012 -0.00054 -0.00037
Na10 0.00016 -0.00105 -0.00040
Na11 -0.00011 0.00104 -0.00141
Na12 0.00007 -0.00177 -0.00078
Fe1 -0.00009 0.00003 -0.00222
Fe2 0.00125 0.00017 0.00394
Fe3 -0.00008 0.00103 -0.00021
Fe4 -0.00009 0.00134 -0.00258
Fe5 0.00009 -0.00173 0.00390
Fe6 0.00034 -0.00042 0.00044
Fe7 0.00001 -0.00245 -0.00008
Fe8 -0.00071 0.00162 -0.00389
Fe9 0.00000 -0.00057 -0.00430
Fe10 -0.00002 -0.00007 0.00198
Fe11 -0.00004 0.00028 -0.00377
Fe12 0.00013 -0.00198 -0.00223
Cu1 -0.02310 -0.00456 0.00218
Cu2 -0.00018 0.00254 0.00204
Cu3 -0.02611 -0.00410 -0.00082
Cu4 -0.03956 0.00150 -0.00267
Cu5 0.09480 0.00306 0.00187
Cu6 0.00059 0.00071 -0.00332
Cu7 -0.00211 0.00400 0.00159
Cu8 0.00002 0.00450 -0.00393
Cu9 0.00021 -0.00046 -0.00005
Cu10 -0.00093 0.00411 -0.00137
Cu11 0.00012 -0.00237 0.00197
Cu12 -0.00011 -0.00082 -0.00377

Cu5 moved by -0.00146 0.01493 -0.00001
O1 0.00007 -0.00171 0.00065
O2 0.00011 -0.00120 0.00252
O3 -0.00023 0.00296 0.00259
O4 0.00010 -0.00096 0.00077
O5 0.00009 -0.00088 -0.00177
O6 0.00009 -0.00238 -0.00583
O7 0.00033 0.00822 -0.00266
O8 -0.00014 -0.00474 -0.00096
O9 0.00005 0.00023 0.00146
O10 -0.00014 -0.00588 -0.00046
O11 0.00069 0.09810 0.04992
O12 -0.00011 0.00039 0.00106
O13 0.00004 0.00055 -0.00050
O14 0.00066 -0.00020 -0.00180
O15 -0.00006 0.00301 0.00146
O16 0.00001 0.00770 0.00280
O17 -0.00006 -0.00031 0.00275
O18 -0.00001 0.00055 0.00105
O19 -0.00014 -0.00346 0.00380
O20 -0.00001 -0.00067 0.00302
O21 0.00006 0.00006 0.00074
O22 0.00040 -0.00031 0.00014
O23 0.00007 0.00107 0.00636
O24 -0.00016 -0.00214 0.00015
Na1 0.00002 0.00136 0.00069
Na2 0.00005 -0.00324 -0.00020
Na3 -0.00019 -0.00109 -0.00075
Na4 0.00007 0.00174 0.00171
Na5 -0.00010 0.00122 -0.00094
Na6 -0.00002 0.00092 0.00037
Na7 0.00007 0.00301 -0.00021
Na8 -0.00001 0.00007 0.00104
Na9 -0.00011 -0.00155 -0.00013
Na10 0.00016 -0.00061 -0.00029
Na11 -0.00011 0.00159 -0.00058
Na12 0.00008 -0.00118 -0.00042
Fe1 -0.00009 0.00102 -0.00038
Fe2 0.00021 0.02098 -0.01082
Fe3 -0.00008 0.00237 -0.00044
Fe4 -0.00009 -0.00196 0.00215
Fe5 0.00009 -0.00001 0.00257
Fe6 -0.00010 0.00720 0.01943
Fe7 0.00002 -0.00112 -0.00081
Fe8 -0.00061 0.00097 -0.00266
Fe9 0.00000 0.00048 -0.00385
Fe10 -0.00005 0.00062 -0.00471
Fe11 -0.00004 0.00114 -0.00199
Fe12 0.00012 -0.00341 -0.00323
Cu1 -0.00218 -0.01094 -0.00700
Cu2 0.00007 0.01135 -0.00479
Cu3 -0.00277 -0.01540 -0.01163
Cu4 -0.00388 0.06785 0.01138
Cu5 0.00823 -0.19401 -0.04946
Cu6 0.00008 0.00087 -0.00265
Cu7 -0.00003 0.00855 0.01067
Cu8 -0.00006 0.00522 -0.00375
Cu9 0.00003 -0.00013 -0.00107
Cu10 -0.00015 0.00271 -0.00202
Cu11 -0.00005 -0.00252 0.00189
Cu12 -0.00014 -0.00225 -0.00453

Cu5 moved by 0.00146 -0.01493 0.00001
O1 0.00007 0.00156 0.00250
O2 0.00007 0.00273 -0.00621
O3 -0.00011 -0.00787 -0.00936
O4 0.00010 -0.00062 0.00175
O5 0.00009 0.00297 -0.00234
O6 0.00009 0.00152 0.00835
O7 0.00060 -0.00491 0.00550
O8 -0.00014 -0.00263 -0.00274
O9 0.00005 0.00246 0.00454
O10 0.00000 0.00549 -0.00359
O11 -0.00010 -0.09209 -0.04892
O12 -0.00011 0.00220 0.00323
O13 0.00004 0.00224 -0.00077
O14 0.00072 -0.00116 0.00262
O15 0.00008 -0.00125 0.00432
O16 0.00005 0.01010 0.00307
O17 -0.00005 0.00115 0.00414
O18 -0.00003 0.00067 -0.00224
O19 -0.00014 -0.00845 -0.00160
O20 -0.00001 0.00135 0.00527
O21 0.00006 0.00277 -0.00076
O22 0.00043 -0.00101 0.00138
O23 0.00012 -0.00304 0.00604
O24 -0.00016 0.00100 -0.00057
Na1 0.00002 -0.00140 -0.00202
Na2 0.00006 -0.00389 -0.00188
Na3 -0.00023 0.00139 0.00057
Na4 0.00007 -0.00286 0.00037
Na5 -0.00012 -0.00249 0.00071
Na6 -0.00002 -0.00243 0.00146
Na7 0.00013 -0.00035 -0.00134
Na8 -0.00001 -0.00152 0.00198
Na9 -0.00012 0.00048 -0.00062
Na10 0.00016 -0.00150 -0.00051
Na11 -0.00011 0.00051 -0.00223
Na12 0.00008 -0.00237 -0.00114
Fe1 -0.00009 -0.00096 -0.00402
Fe2 -0.00005 -0.02007 0.01824
Fe3 -0.00008 -0.00032 0.00003
Fe4 -0.00015 0.00459 -0.00727
Fe5 0.00009 -0.00345 0.00520
Fe6 -0.00011 -0.00790 -0.01825
Fe7 0.00001 -0.00376 0.00064
Fe8 -0.00080 0.00227 -0.00509
Fe9 -0.00002 -0.00160 -0.00475
Fe10 -0.00005 -0.00080 0.00870
Fe11 -0.00005 -0.00057 -0.00551
Fe12 0.00011 -0.00055 -0.00122
Cu1 0.00242 0.00121 0.01341
Cu2 0.00007 -0.00694 0.00943
Cu3 0.00225 0.00765 0.00897
Cu4 0.00403 -0.06579 -0.01719
Cu5 -0.00924 0.19133 0.04592
Cu6 -0.00005 0.00063 -0.00396
Cu7 0.00047 -0.00063 -0.00776
Cu8 -0.00006 0.00374 -0.00409
Cu9 0.00002 -0.00082 0.00100
Cu10 0.00001 0.00539 -0.00071
Cu11 -0.00008 -0.00222 0.00212
Cu12 -0.00015 0.00067 -0.00294

Cu5 moved by -0.00005 -0.00380 0.01451
O1 0.00007 -0.00058 0.00160
O2 0.00009 0.00100 -0.00101
O3 -0.00018 -0.00559 -0.00142
O4 0.00010 -0.00178 0.00141
O5 0.00009 0.00068 -0.00218
O6 0.00009 -0.00070 0.00039
O7 0.00050 0.00374 0.00405
O8 -0.00014 -0.00414 -0.00242
O9 0.00005 0.00114 0.00322
O10 -0.00009 -0.00201 -0.00066
O11 0.00031 0.02746 0.01022
O12 -0.00011 0.00099 0.00231
O13 0.00004 0.00148 -0.00068
O14 0.00069 -0.00048 0.00013
O15 -0.00001 0.00126 0.00243
O16 0.00003 0.00855 0.00330
O17 -0.00006 0.00047 0.00343
O18 -0.00002 0.00081 -0.00069
O19 -0.00014 -0.00566 0.00073
O20 -0.00001 0.00080 0.00450
O21 0.00006 0.00144 -0.00019
O22 0.00041 -0.00054 0.00052
O23 0.00010 -0.00098 0.00615
O24 -0.00016 -0.00006 -0.00039
Na1 0.00002 0.00022 -0.00049
Na2 0.00006 -0.00293 -0.00153
Na3 -0.00020 -0.00048 0.00074
Na4 0.00007 -0.00005 0.00114
Na5 -0.00011 -0.00112 0.00054
Na6 -0.00002 -0.00055 0.00073
Na7 0.00010 0.00105 -0.00081
Na8 -0.00001 -0.00078 0.00151
Na9 -0.00011 -0.00077 -0.00042
Na10 0.00016 -0.00112 -0.00035
Na11 -0.00011 0.00104 -0.00131
Na12 0.00008 -0.00157 -0.00089
Fe1 -0.00009 0.00057 -0.00260
Fe2 0.00005 -0.00348 -0.00280
Fe3 -0.00008 0.00168 0.00006
Fe4 -0.00012 0.00107 -0.00139
Fe5 0.00009 -0.00172 0.00437
Fe6 -0.00013 0.00273 0.00500
Fe7 0.00002 -0.00267 -0.00013
Fe8 -0.00068 0.00154 -0.00364
Fe9 -0.00001 -0.00071 -0.00412
Fe10 -0.00005 -0.00144 0.00268
Fe11 -0.00005 0.00038 -0.00409
Fe12 0.00012 -0.00222 -0.00187
Cu1 0.00028 -0.01209 0.04126
Cu2 0.00007 -0.00645 0.00659
Cu3 0.00004 -0.01438 0.04363
Cu4 -0.00024 0.00032 -0.01002
Cu5 -0.00063 0.00358 -0.10518
Cu6 0.00002 0.00061 -0.00472
Cu7 0.00021 0.00673 0.00728
Cu8 -0.00005 0.00456 -0.00355
Cu9 0.00003 0.00017 0.00163
Cu10 -0.00007 0.00421 0.00022
Cu11 -0.00006 -0.00241 0.00135
Cu12 -0.00015 -0.00098 -0.00373

Cu5 moved by 0.00005 0.00380 -0.01451
O1 0.00007 0.00043 0.00156
O2 0.00009 0.00049 -0.00268
O3 -0.00015 0.00050 -0.00525
O4 0.00010 0.00019 0.00112
O5 0.00009 0.00139 -0.00194
O6 0.00008 -0.00015 0.00211
O7 0.00044 -0.00037 -0.00113
O8 -0.00014 -0.00327 -0.00129
O9 0.00005 0.00154 0.00279
O10 -0.00006 0.00165 -0.00340
O11 0.00005 -0.02891 -0.01489
O12 -0.00011 0.00161 0.00198
O13 0.00004 0.00131 -0.00061
O14 0.00070 -0.00088 0.00069
O15 0.00002 0.00050 0.00335
O16 0.00003 0.00927 0.00259
O17 -0.00006 0.00037 0.00346
O18 -0.00002 0.00039 -0.00048
O19 -0.00014 -0.00628 0.00149
O20 -0.00001 -0.00012 0.00380
O21 0.00006 0.00138 0.00016
O22 0.00042 -0.00078 0.00100
O23 0.00010 -0.00096 0.00627
O24 -0.00016 -0.00109 -0.00005
Na1 0.00002 -0.00025 -0.00084
Na2 0.00005 -0.00420 -0.00057
Na3 -0.00022 0.00078 -0.00093
Na4 0.00007 -0.00107 0.00094
Na5 -0.00011 -0.00013 -0.00077
Na6 -0.00002 -0.00094 0.00110
Na7 0.00010 0.00161 -0.00072
Na8 -0.00001 -0.00066 0.00152
Na9 -0.00012 -0.00031 -0.00032
Na10 0.00016 -0.00098 -0.00045
Na11 -0.00011 0.00105 -0.00150
Na12 0.00008 -0.00199 -0.00065
Fe1 -0.00009 -0.00051 -0.00181
Fe2 0.00010 0.00403 0.01045
Fe3 -0.00008 0.00039 -0.00049
Fe4 -0.00013 0.00156 -0.00373
Fe5 0.00009 -0.00172 0.00341
Fe6 -0.00008 -0.00359 -0.00403
Fe7 0.00002 -0.00221 -0.00002
Fe8 -0.00073 0.00170 -0.00412
Fe9 -0.00001 -0.00041 -0.00449
Fe10 -0.00005 0.00128 0.00126
Fe11 -0.00005 0.00020 -0.00341
Fe12 0.00012 -0.00174 -0.00262
Cu1 0.00000 0.00303 -0.03731
Cu2 0.00008 0.01097 -0.00228
Cu3 -0.00062 0.00580 -0.04366
Cu4 -0.00013 0.00540 0.00516
Cu5 0.00036 -0.00158 0.10648
Cu6 0.00001 0.00085 -0.00190
Cu7 0.00023 0.00095 -0.00443
Cu8 -0.00006 0.00445 -0.00432
Cu9 0.00003 -0.00111 -0.00169
Cu10 -0.00007 0.00393 -0.00298
Cu11 -0.00007 -0.00233 0.00266
Cu12 -0.00015 -0.00064 -0.00380

Cu6 moved by 0.01500 0.00000 0.00000
O1 0.00007 -0.00008 0.00157
O2 0.00004 0.00075 -0.00182
O3 -0.00064 -0.00252 -0.00332
O4 0.00010 -0.00079 0.00127
O5 0.00009 0.00103 -0.00206
O6 0.00009 -0.00044 0.00122
O7 0.00046 0.00167 0.00140
O8 -0.00015 -0.00370 -0.00185
O9 0.00011 0.00134 0.00299
O10 -0.00008 -0.00020 -0.00199
O11 0.00035 -0.00075 -0.00214
O12 -0.00012 0.00130 0.00214
O13 0.00079 0.00137 -0.00062
O14 0.00069 -0.00068 0.00039
O15 0.00000 0.00089 0.00288
O16 0.00457 0.00920 0.00309
O17 0.00001 0.00042 0.00342
O18 -0.00001 0.00061 -0.00059
O19 0.00053 -0.00593 0.00110
O20 0.00129 0.00038 0.00413
O21 0.00003 0.00141 0.00000
O22 0.00041 -0.00066 0.00075
O23 -0.00028 -0.00098 0.00620
O24 -0.00050 -0.00054 -0.00022
Na1 0.00002 -0.00001 -0.00066
Na2 0.00006 -0.00356 -0.00105
Na3 -0.00021 0.00014 -0.00009
Na4 0.00007 -0.00055 0.00104
Na5 -0.00010 -0.00062 -0.00011
Na6 -0.00002 -0.00075 0.00091
Na7 -0.00105 0.00134 -0.00081
Na8 -0.00001 -0.00072 0.00151
Na9 -0.00013 -0.00054 -0.00037
Na10 0.00016 -0.00105 -0.00040
Na11 -0.00011 0.00105 -0.00139
Na12 -0.00007 -0.00178 -0.00079
Fe1 -0.00009 0.00003 -0.00220
Fe2 0.00012 0.00028 0.00370
Fe3 -0.00008 0.00103 -0.00021
Fe4 -0.00012 0.00130 -0.00254
Fe5 0.00006 -0.00173 0.00389
Fe6 -0.00012 -0.00042 0.00053
Fe7 -0.00044 -0.00241 -0.00015
Fe8 -0.00072 0.00162 -0.00387
Fe9 -0.00004 -0.00054 -0.00425
Fe10 -0.00004 -0.00010 0.00197
Fe11 -0.00017 0.00028 -0.00373
Fe12 0.00016 -0.00199 -0.00222
Cu1 0.00071 -0.00475 0.00311
Cu2 -0.00002 0.00252 0.00204
Cu3 -0.00029 -0.00404 -0.00121
Cu4 0.00001 0.00260 -0.00247
Cu5 -0.00070 0.00081 0.00051
Cu6 -0.05967 -0.00085 -0.00235
Cu7 0.00107 0.00395 0.00159
Cu8 0.02884 0.00468 -0.00488
Cu9 0.02484 0.00055 -0.00003
Cu10 -0.00130 0.00410 -0.00135
Cu11 0.00043 -0.00236 0.00198
Cu12 0.00121 -0.00081 -0.00375

Cu6 moved by -0.01500 0.00000 0.00000
O1 0.00007 -0.00008 0.00158
O2 0.00014 0.00075 -0.00183
O3 0.00031 -0.00252 -0.00332
O4 0.00010 -0.00079 0.00127
O5 0.00009 0.00103 -0.00205
O6 0.00008 -0.00044 0.00122
O7 0.00048 0.00166 0.00140
O8 -0.00013 -0.00370 -0.00184
O9 0.00000 0.00134 0.00299
O10 -0.00007 -0.00020 -0.00200
O11 0.00001 -0.00074 -0.00214
O12 -0.00010 0.00130 0.00215
O13 -0.00072 0.00138 -0.00064
O14 0.00069 -0.00068 0.00039
O15 0.00001 0.00089 0.00288
O16 -0.00452 0.00923 0.00311
O17 -0.00012 0.00042 0.00342
O18 -0.00003 0.00060 -0.00059
O19 -0.00082 -0.00593 0.00110
O20 -0.00131 0.00036 0.00411
O21 0.00009 0.00140 0.00000
O22 0.00042 -0.00066 0.00075
O23 0.00048 -0.00098 0.00619
O24 0.00018 -0.00057 -0.00020
Na1 0.00002 -0.00001 -0.00066
Na2 0.00005 -0.00356 -0.00105
Na3 -0.00021 0.00014 -0.00009
Na4 0.00007 -0.00055 0.00104
Na5 -0.00012 -0.00062 -0.00011
Na6 -0.00002 -0.00074 0.00091
Na7 0.00125 0.00131 -0.00076
Na8 -0.00001 -0.00071 0.00151
Na9 -0.00010 -0.00054 -0.00037
Na10 0.00016 -0.00104 -0.00039
Na11 -0.00011 0.00105 -0.00139
Na12 0.00022 -0.00178 -0.00078
Fe1 -0.00009 0.00003 -0.00221
Fe2 0.00003 0.00028 0.00371
Fe3 -0.00008 0.00104 -0.00022
Fe4 -0.00012 0.00130 -0.00253
Fe5 0.00011 -0.00171 0.00387
Fe6 -0.00009 -0.00042 0.00053
Fe7 0.00048 -0.00241 -0.00013
Fe8 -0.00069 0.00161 -0.00386
Fe9 0.00002 -0.00058 -0.00425
Fe10 -0.00005 -0.00009 0.00197
Fe11 0.00008 0.00027 -0.00375
Fe12 0.00008 -0.00198 -0.00222
Cu1 -0.00042 -0.00474 0.00311
Cu2 0.00017 0.00252 0.00204
Cu3 -0.00030 -0.00403 -0.00121
Cu4 -0.00038 0.00261 -0.00246
Cu5 0.00044 0.00080 0.00050
Cu6 0.05971 -0.00059 -0.00245
Cu7 -0.00063 0.00397 0.00163
Cu8 -0.02895 0.00471 -0.00486
Cu9 -0.02479 0.00030 -0.00005
Cu10 0.00116 0.00409 -0.00134
Cu11 -0.00056 -0.00236 0.00198
Cu12 -0.00150 -0.00080 -0.00375

Cu6 moved by -0.00146 0.01493 -0.00001
O1 0.00007 -0.00033 0.00166
O2 0.00010 -0.00150 -0.00161
O3 -0.00013 -0.00423 -0.00359
O4 0.00010 0.00086 0.00222
O5 0.00009 -0.00007 0.00020
O6 0.00009 -0.00157 0.00049
O7 0.00046 0.00027 0.00032
O8 -0.00014 -0.00225 0.00179
O9 0.00005 0.00198 0.00076
O10 -0.00007 -0.00165 -0.00221
O11 0.00016 -0.00205 -0.00232
O12 -0.00011 0.00364 0.00128
O13 -0.00004 -0.00514 -0.00014
O14 0.00068 -0.00228 -0.00103
O15 -0.00001 -0.00019 0.00211
O16 -0.00054 0.09698 0.02835
O17 -0.00004 -0.00143 -0.00504
O18 -0.00002 -0.00222 -0.00044
O19 -0.00021 -0.00810 0.00123
O20 -0.00014 0.00695 0.00048
O21 0.00006 -0.00168 0.00371
O22 0.00036 -0.00312 0.00012
O23 0.00011 -0.00165 0.00577
O24 -0.00013 -0.00213 0.00714
Na1 0.00002 0.00087 0.00013
Na2 0.00006 -0.00509 -0.00141
Na3 -0.00021 0.00079 0.00034
Na4 0.00007 0.00044 0.00115
Na5 -0.00011 -0.00238 -0.00102
Na6 -0.00002 0.00086 0.00058
Na7 0.00023 -0.00124 -0.00723
Na8 -0.00001 0.00186 0.00126
Na9 -0.00012 0.00009 0.00003
Na10 0.00017 0.00178 0.00057
Na11 -0.00012 0.00278 0.00010
Na12 0.00009 -0.00351 -0.00122
Fe1 -0.00009 -0.00113 -0.00135
Fe2 0.00007 0.00211 0.00354
Fe3 -0.00008 0.00093 -0.00261
Fe4 -0.00014 0.00266 -0.00099
Fe5 0.00010 0.00054 -0.00336
Fe6 -0.00010 0.00107 0.00112
Fe7 0.00011 0.01444 -0.01235
Fe8 -0.00056 0.00270 -0.00278
Fe9 -0.00001 0.00880 0.01731
Fe10 -0.00005 0.00259 0.00150
Fe11 -0.00005 -0.00307 0.00166
Fe12 0.00009 0.00063 -0.00275
Cu1 0.00009 -0.00372 0.00402
Cu2 0.00008 0.00278 0.00202
Cu3 -0.00029 -0.00294 -0.00109
Cu4 -0.00020 0.00331 -0.00327
Cu5 -0.00007 0.00090 0.00040
Cu6 0.00601 -0.17185 -0.03811
Cu7 0.00013 0.01825 0.02087
Cu8 -0.00290 -0.00467 -0.01791
Cu9 -0.00245 0.05333 0.00217
Cu10 0.00004 0.00668 -0.00139
Cu11 -0.00011 -0.00131 0.00263
Cu12 -0.00028 0.00048 -0.00399

Cu6 moved by 0.00146 -0.01493 0.00001
O1 0.00007 0.00017 0.00149
O2 0.00008 0.00298 -0.00205
O3 -0.00021 -0.00081 -0.00309
O4 0.00010 -0.00242 0.00033
O5 0.00009 0.00212 -0.00429
O6 0.00009 0.00068 0.00193
O7 0.00048 0.00306 0.00248
O8 -0.00014 -0.00515 -0.00546
O9 0.00006 0.00071 0.00520
O10 -0.00007 0.00124 -0.00180
O11 0.00020 0.00058 -0.00195
O12 -0.00011 -0.00101 0.00300
O13 0.00012 0.00789 -0.00109
O14 0.00070 0.00090 0.00180
O15 0.00003 0.00195 0.00365
O16 0.00048 -0.08784 -0.02635
O17 -0.00007 0.00226 0.01181
O18 -0.00002 0.00339 -0.00074
O19 -0.00008 -0.00386 0.00097
O20 0.00012 -0.00621 0.00775
O21 0.00006 0.00446 -0.00369
O22 0.00047 0.00176 0.00139
O23 0.00008 -0.00030 0.00663
O24 -0.00020 0.00094 -0.00749
Na1 0.00002 -0.00088 -0.00144
Na2 0.00005 -0.00205 -0.00069
Na3 -0.00021 -0.00049 -0.00052
Na4 0.00007 -0.00152 0.00093
Na5 -0.00011 0.00112 0.00078
Na6 -0.00002 -0.00233 0.00124
Na7 -0.00003 0.00389 0.00566
Na8 -0.00001 -0.00326 0.00176
Na9 -0.00011 -0.00115 -0.00077
Na10 0.00015 -0.00383 -0.00135
Na11 -0.00010 -0.00065 -0.00288
Na12 0.00007 -0.00007 -0.00033
Fe1 -0.00009 0.00118 -0.00305
Fe2 0.00008 -0.00154 0.00389
Fe3 -0.00008 0.00114 0.00216
Fe4 -0.00010 -0.00004 -0.00408
Fe5 0.00008 -0.00396 0.01107
Fe6 -0.00010 -0.00190 -0.00005
Fe7 -0.00008 -0.01951 0.01215
Fe8 -0.00085 0.00055 -0.00495
Fe9 -0.00001 -0.01013 -0.02597
Fe10 -0.00004 -0.00276 0.00248
Fe11 -0.00005 0.00359 -0.00909
Fe12 0.00014 -0.00455 -0.00172
Cu1 0.00020 -0.00576 0.00224
Cu2 0.00007 0.00224 0.00206
Cu3 -0.00030 -0.00509 -0.00134
Cu4 -0.00016 0.00191 -0.00169
Cu5 -0.00019 0.00066 0.00059
Cu6 -0.00542 0.17947 0.03430
Cu7 0.00035 -0.00981 -0.01659
Cu8 0.00268 0.01327 0.01022
Cu9 0.00215 -0.05144 -0.00207
Cu10 -0.00019 0.00145 -0.00133
Cu11 -0.00001 -0.00335 0.00127
Cu12 -0.00001 -0.00204 -0.00351

Cu6 moved by -0.00005 -0.00380 0.01451
O1 0.00007 -0.00002 0.00139
O2 0.00009 0.00111 -0.00202
O3 -0.00016 -0.00059 -0.00329
O4 0.00010 -0.00076 0.00096
O5 0.00009 0.00127 -0.00226
O6 0.00009 -0.00046 0.00138
O7 0.00046 0.00150 0.00128
O8 -0.00014 -0.00343 -0.00223
O9 0.00005 0.00137 0.00294
O10 -0.00007 -0.00010 -0.00175
O11 0.00018 -0.00131 -0.00157
O12 -0.00011 0.00112 0.00187
O13 0.00004 0.00021 0.00011
O14 0.00069 -0.00077 0.00046
O15 0.00002 0.00107 0.00312
O16 0.00000 0.01857 0.00849
O17 -0.00006 0.00033 0.00356
O18 -0.00002 0.00059 -0.00110
O19 -0.00015 -0.00560 0.00054
O20 -0.00002 0.00141 0.00743
O21 0.00006 0.00183 0.00040
O22 0.00040 -0.00101 0.00075
O23 0.00011 -0.00284 0.00635
O24 -0.00017 0.00086 0.00003
Na1 0.00002 -0.00001 -0.00067
Na2 0.00006 -0.00346 -0.00084
Na3 -0.00021 -0.00005 -0.00005
Na4 0.00007 -0.00064 0.00103
Na5 -0.00011 -0.00052 0.00005
Na6 -0.00002 -0.00095 0.00089
Na7 0.00007 -0.00132 0.00832
Na8 -0.00001 -0.00077 0.00144
Na9 -0.00011 -0.00033 -0.00091
Na10 0.00016 -0.00085 -0.00030
Na11 -0.00011 0.00116 -0.00136
Na12 0.00007 -0.00205 -0.00003
Fe1 -0.00009 0.00009 -0.00193
Fe2 0.00008 0.00015 0.00318
Fe3 -0.00008 0.00082 0.00020
Fe4 -0.00011 0.00138 -0.00263
Fe5 0.00008 -0.00277 0.00476
Fe6 -0.00010 -0.00027 0.00028
Fe7 0.00002 -0.00538 -0.00407
Fe8 -0.00071 0.00178 -0.00424
Fe9 0.00000 0.00222 -0.00223
Fe10 -0.00005 -0.00039 0.00283
Fe11 -0.00005 0.00068 -0.00293
Fe12 0.00011 -0.00141 -0.00120
Cu1 0.00013 -0.00364 0.00403
Cu2 0.00007 0.00267 0.00224
Cu3 -0.00029 -0.00442 -0.00093
Cu4 -0.00019 0.00281 -0.00209
Cu5 -0.00013 0.00141 -0.00072
Cu6 0.00030 0.00949 -0.07942
Cu7 0.00020 0.00853 0.01373
Cu8 -0.00014 -0.00533 0.04202
Cu9 -0.00007 -0.01335 -0.00164
Cu10 -0.00007 0.00428 -0.00154
Cu11 -0.00007 -0.00305 0.00071
Cu12 -0.00016 -0.00102 -0.00299

Cu6 moved by 0.00005 0.00380 -0.01451
O1 0.00007 -0.00014 0.00176
O2 0.00009 0.00039 -0.00164
O3 -0.00018 -0.00441 -0.00335
O4 0.00010 -0.00082 0.00158
O5 0.00009 0.00079 -0.00185
O6 0.00009 -0.00042 0.00105
O7 0.00047 0.00182 0.00152
O8 -0.00014 -0.00397 -0.00147
O9 0.00005 0.00131 0.00302
O10 -0.00007 -0.00031 -0.00223
O11 0.00018 -0.00017 -0.00269
O12 -0.00011 0.00150 0.00242
O13 0.00003 0.00253 -0.00135
O14 0.00069 -0.00060 0.00031
O15 0.00000 0.00070 0.00263
O16 0.00006 -0.00030 -0.00238
O17 -0.00006 0.00050 0.00325
O18 -0.00002 0.00061 -0.00008
O19 -0.00014 -0.00631 0.00165
O20 0.00000 -0.00073 0.00073
O21 0.00006 0.00099 -0.00039
O22 0.00043 -0.00031 0.00074
O23 0.00009 0.00093 0.00603
O24 -0.00016 -0.00197 -0.00041
Na1 0.00002 -0.00001 -0.00064
Na2 0.00006 -0.00367 -0.00126
Na3 -0.00021 0.00034 -0.00013
Na4 0.00007 -0.00046 0.00106
Na5 -0.00011 -0.00073 -0.00028
Na6 -0.00002 -0.00054 0.00093
Na7 0.00013 0.00379 -0.00949
Na8 -0.00001 -0.00066 0.00158
Na9 -0.00012 -0.00074 0.00019
Na10 0.00016 -0.00123 -0.00049
Na11 -0.00011 0.00095 -0.00142
Na12 0.00008 -0.00152 -0.00153
Fe1 -0.00009 -0.00004 -0.00247
Fe2 0.00008 0.00042 0.00422
Fe3 -0.00008 0.00124 -0.00064
Fe4 -0.00013 0.00124 -0.00243
Fe5 0.00009 -0.00068 0.00299
Fe6 -0.00010 -0.00055 0.00078
Fe7 0.00001 0.00056 0.00371
Fe8 -0.00070 0.00146 -0.00347
Fe9 -0.00002 -0.00333 -0.00616
Fe10 -0.00005 0.00021 0.00114
Fe11 -0.00005 -0.00015 -0.00453
Fe12 0.00012 -0.00255 -0.00326
Cu1 0.00016 -0.00583 0.00218
Cu2 0.00008 0.00236 0.00185
Cu3 -0.00030 -0.00362 -0.00149
Cu4 -0.00018 0.00238 -0.00287
Cu5 -0.00014 0.00021 0.00171
Cu6 -0.00028 -0.00949 0.07425
Cu7 0.00025 0.00004 -0.00978
Cu8 0.00004 0.01486 -0.05249
Cu9 0.00013 0.01231 0.00161
Cu10 -0.00008 0.00383 -0.00113
Cu11 -0.00006 -0.00163 0.00325
Cu12 -0.00013 -0.00056 -0.00452

Cu7 moved by 0.01500 0.00000 0.00000
O1 0.00007 -0.00008 0.00158
O2 0.00016 0.00076 -0.00183
O3 0.00176 -0.00249 -0.00332
O4 0.00010 -0.00080 0.00127
O5 0.00009 0.00104 -0.00206
O6 0.00007 -0.00044 0.00122
O7 0.00039 0.00166 0.00140
O8 -0.00014 -0.00370 -0.00185
O9 0.00005 0.00134 0.00300
O10 -0.00005 -0.00020 -0.00199
O11 -0.00045 -0.00070 -0.00212
O12 -0.00011 0.00129 0.00215
O13 0.00001 0.00140 -0.00064
O14 0.00069 -0.00068 0.00039
O15 0.00001 0.00089 0.00288
O16 -0.00053 0.00887 0.00294
O17 -0.00006 0.00042 0.00344
O18 -0.00004 0.00061 -0.00060
O19 -0.00060 -0.00593 0.00109
O20 -0.00014 0.00035 0.00414
O21 0.00006 0.00141 -0.00001
O22 0.00041 -0.00066 0.00075
O23 0.00008 -0.00098 0.00620
O24 -0.00015 -0.00057 -0.00022
Na1 0.00002 -0.00001 -0.00066
Na2 0.00005 -0.00356 -0.00104
Na3 -0.00020 0.00014 -0.00009
Na4 0.00007 -0.00055 0.00104
Na5 -0.00016 -0.00062 -0.00011
Na6 -0.00002 -0.00075 0.00091
Na7 -0.00184 0.00141 -0.00079
Na8 -0.00001 -0.00072 0.00151
Na9 -0.00012 -0.00054 -0.00037
Na10 0.00016 -0.00105 -0.00040
Na11 -0.00011 0.00105 -0.00140
Na12 0.00009 -0.00177 -0.00078
Fe1 -0.00009 0.00004 -0.00221
Fe2 -0.00006 0.00027 0.00370
Fe3 -0.00008 0.00104 -0.00021
Fe4 -0.00012 0.00131 -0.00254
Fe5 0.00009 -0.00172 0.00389
Fe6 -0.00007 -0.00041 0.00052
Fe7 0.00000 -0.00244 -0.00009
Fe8 -0.00070 0.00162 -0.00387
Fe9 -0.00002 -0.00057 -0.00429
Fe10 0.00001 -0.00010 0.00199
Fe11 -0.00004 0.00029 -0.00375
Fe12 0.00012 -0.00199 -0.00221
Cu1 0.03831 -0.00353 0.00335
Cu2 0.00101 0.00251 0.00207
Cu3 -0.00007 -0.00402 -0.00121
Cu4 0.02589 0.00236 -0.00130
Cu5 0.00220 0.00077 0.00049
Cu6 0.00087 0.00077 -0.00328
Cu7 -0.09759 0.00274 0.00106
Cu8 0.00002 0.00448 -0.00393
Cu9 0.02932 -0.00030 -0.00085
Cu10 0.00122 0.00407 -0.00136
Cu11 0.00045 -0.00237 0.00197
Cu12 -0.00012 -0.00080 -0.00374

Cu7 moved by -0.01500 0.00000 0.00000
O1 0.00007 -0.00008 0.00158
O2 0.00002 0.00075 -0.00183
O3 -0.00210 -0.00247 -0.00333
O4 0.00011 -0.00080 0.00127
O5 0.00009 0.00103 -0.00206
O6 0.00011 -0.00044 0.00122
O7 0.00054 0.00167 0.00140
O8 -0.00014 -0.00370 -0.00185
O9 0.00006 0.00134 0.00300
O10 -0.00010 -0.00020 -0.00199
O11 0.00081 -0.00075 -0.00214
O12 -0.00011 0.00129 0.00215
O13 0.00006 0.00140 -0.00064
O14 0.00069 -0.00068 0.00039
O15 0.00001 0.00089 0.00288
O16 0.00059 0.00887 0.00294
O17 -0.00006 0.00042 0.00344
O18 0.00000 0.00061 -0.00059
O19 0.00031 -0.00593 0.00110
O20 0.00012 0.00035 0.00414
O21 0.00007 0.00141 -0.00001
O22 0.00042 -0.00066 0.00075
O23 0.00012 -0.00098 0.00620
O24 -0.00018 -0.00057 -0.00022
Na1 0.00002 -0.00001 -0.00066
Na2 0.00006 -0.00356 -0.00104
Na3 -0.00022 0.00014 -0.00009
Na4 0.00007 -0.00055 0.00104
Na5 -0.00006 -0.00062 -0.00011
Na6 -0.00002 -0.00075 0.00091
Na7 0.00204 0.00131 -0.00076
Na8 -0.00001 -0.00072 0.00151
Na9 -0.00011 -0.00054 -0.00037
Na10 0.00016 -0.00105 -0.00040
Na11 -0.00011 0.00105 -0.00140
Na12 0.00007 -0.00177 -0.00078
Fe1 -0.00009 0.00004 -0.00220
Fe2 0.00022 0.00028 0.00370
Fe3 -0.00008 0.00104 -0.00021
Fe4 -0.00013 0.00130 -0.00254
Fe5 0.00009 -0.00172 0.00389
Fe6 -0.00014 -0.00042 0.00054
Fe7 0.00003 -0.00244 -0.00009
Fe8 -0.00071 0.00162 -0.00387
Fe9 0.00000 -0.00057 -0.00429
Fe10 -0.00011 -0.00010 0.00198
Fe11 -0.00005 0.00029 -0.00375
Fe12 0.00011 -0.00199 -0.00222
Cu1 -0.03802 -0.00339 0.00334
Cu2 -0.00086 0.00252 0.00205
Cu3 -0.00051 -0.00404 -0.00121
Cu4 -0.02626 0.00247 -0.00183
Cu5 -0.00247 0.00080 0.00050
Cu6 -0.00084 0.00081 -0.00323
Cu7 0.09804 0.00248 0.00185
Cu8 -0.00013 0.00448 -0.00394
Cu9 -0.02927 -0.00023 -0.00114
Cu10 -0.00136 0.00407 -0.00137
Cu11 -0.00058 -0.00237 0.00196
Cu12 -0.00017 -0.00080 -0.00375

Cu7 moved by -0.00146 0.01493 -0.00001
O1 0.00007 0.00010 0.00170
O2 0.00008 0.00109 -0.00224
O3 -0.00035 0.00186 -0.00278
O4 0.00010 -0.00085 0.00138
O5 0.00009 0.00125 -0.00233
O6 0.00009 -0.00006 0.00131
O7 0.00050 0.00285 0.00225
O8 -0.00014 -0.00448 -0.00263
O9 0.00005 0.00154 0.00327
O10 -0.00008 0.00020 -0.00191
O11 0.00023 -0.00100 -0.00146
O12 -0.00011 0.00152 0.00239
O13 0.00004 0.00181 -0.00033
O14 0.00070 -0.00037 0.00078
O15 0.00001 0.00057 0.00312
O16 0.00007 0.00962 0.00590
O17 -0.00006 0.00070 0.00398
O18 -0.00002 0.00087 -0.00034
O19 -0.00010 -0.00766 0.00040
O20 0.00000 0.00066 0.00433
O21 0.00006 0.00196 -0.00035
O22 0.00044 -0.00032 0.00093
O23 0.00010 0.00025 0.00645
O24 -0.00016 0.00223 -0.00048
Na1 0.00002 -0.00029 -0.00079
Na2 0.00006 -0.00370 -0.00126
Na3 -0.00021 0.00059 -0.00040
Na4 0.00007 -0.00082 0.00101
Na5 -0.00010 -0.00027 -0.00022
Na6 -0.00002 -0.00104 0.00097
Na7 0.00033 0.01706 -0.00417
Na8 -0.00001 -0.00104 0.00147
Na9 -0.00012 -0.00046 0.00009
Na10 0.00016 -0.00138 -0.00055
Na11 -0.00011 0.00075 -0.00158
Na12 0.00008 -0.00178 -0.00063
Fe1 -0.00009 -0.00010 -0.00251
Fe2 0.00009 -0.00011 0.00355
Fe3 -0.00008 0.00105 -0.00017
Fe4 -0.00013 0.00109 -0.00321
Fe5 0.00009 -0.00235 0.00545
Fe6 -0.00011 -0.00094 0.00074
Fe7 0.00002 -0.00360 -0.00097
Fe8 -0.00073 0.00151 -0.00390
Fe9 -0.00001 -0.00064 -0.00496
Fe10 -0.00005 -0.00042 0.00289
Fe11 -0.00005 0.00030 -0.00411
Fe12 0.00012 -0.00233 -0.00301
Cu1 -0.00394 0.06134 0.01613
Cu2 -0.00001 0.00170 -0.00001
Cu3 -0.00035 -0.00410 -0.00016
Cu4 -0.00275 0.00497 -0.00705
Cu5 -0.00033 0.00545 0.00483
Cu6 -0.00009 0.01454 0.00432
Cu7 0.01018 -0.10599 -0.00519
Cu8 -0.00006 0.00467 -0.00284
Cu9 -0.00290 -0.00192 -0.01207
Cu10 -0.00018 0.00789 -0.00136
Cu11 -0.00012 -0.00303 0.00179
Cu12 -0.00015 -0.00112 -0.00566

Cu7 moved by 0.00146 -0.01493 0.00001
O1 0.00007 -0.00026 0.00146
O2 0.00010 0.00042 -0.00143
O3 0.00001 -0.00676 -0.00385
O4 0.00010 -0.00072 0.00117
O5 0.00009 0.00081 -0.00177
O6 0.00009 -0.00082 0.00113
O7 0.00043 0.00050 0.00058
O8 -0.00014 -0.00294 -0.00106
O9 0.00005 0.00115 0.00272
O10 -0.00007 -0.00060 -0.00208
O11 0.00013 -0.00045 -0.00278
O12 -0.00011 0.00110 0.00190
O13 0.00004 0.00098 -0.00095
O14 0.00069 -0.00100 0.00002
O15 0.00000 0.00118 0.00265
O16 -0.00002 0.00808 -0.00006
O17 -0.00005 0.00014 0.00288
O18 -0.00002 0.00035 -0.00085
O19 -0.00019 -0.00419 0.00176
O20 -0.00002 0.00005 0.00394
O21 0.00006 0.00086 0.00033
O22 0.00039 -0.00101 0.00057
O23 0.00010 -0.00222 0.00594
O24 -0.00016 -0.00339 0.00006
Na1 0.00002 0.00027 -0.00053
Na2 0.00005 -0.00344 -0.00084
Na3 -0.00021 -0.00029 0.00020
Na4 0.00007 -0.00029 0.00107
Na5 -0.00011 -0.00096 -0.00003
Na6 -0.00002 -0.00046 0.00085
Na7 -0.00015 -0.01514 0.00288
Na8 -0.00001 -0.00040 0.00156
Na9 -0.00011 -0.00061 -0.00082
Na10 0.00016 -0.00072 -0.00025
Na11 -0.00011 0.00135 -0.00121
Na12 0.00008 -0.00178 -0.00091
Fe1 -0.00009 0.00015 -0.00191
Fe2 0.00006 0.00067 0.00387
Fe3 -0.00008 0.00102 -0.00029
Fe4 -0.00012 0.00152 -0.00189
Fe5 0.00009 -0.00107 0.00231
Fe6 -0.00010 0.00010 0.00032
Fe7 0.00002 -0.00127 0.00079
Fe8 -0.00068 0.00173 -0.00384
Fe9 -0.00001 -0.00048 -0.00359
Fe10 -0.00004 0.00022 0.00108
Fe11 -0.00005 0.00026 -0.00337
Fe12 0.00011 -0.00163 -0.00141
Cu1 0.00374 -0.06777 -0.00919
Cu2 0.00016 0.00333 0.00404
Cu3 -0.00024 -0.00395 -0.00226
Cu4 0.00245 0.00039 0.00198
Cu5 0.00008 -0.00374 -0.00350
Cu6 0.00010 -0.01350 -0.01175
Cu7 -0.00918 0.11156 0.00824
Cu8 -0.00006 0.00429 -0.00499
Cu9 0.00287 0.00085 0.01218
Cu10 0.00004 0.00060 -0.00160
Cu11 -0.00001 -0.00174 0.00220
Cu12 -0.00014 -0.00048 -0.00183

Cu7 moved by -0.00005 -0.00380 0.01451
O1 0.00007 -0.00008 0.00122
O2 0.00009 0.00064 -0.00115
O3 -0.00017 -0.00321 -0.00328
O4 0.00010 -0.00046 0.00088
O5 0.00009 0.00108 -0.00200
O6 0.00009 -0.00062 0.00086
O7 0.00045 0.00143 0.00028
O8 -0.00014 -0.00269 -0.00130
O9 0.00005 0.00112 0.00246
O10 -0.00007 -0.00050 -0.00184
O11 0.00015 -0.00255 -0.00242
O12 -0.00011 0.00110 0.00168
O13 0.00004 0.00129 -0.00055
O14 0.00068 -0.00084 -0.00007
O15 -0.00002 0.00103 0.00240
O16 0.00003 0.00841 0.00367
O17 -0.00006 0.00028 0.00345
O18 -0.00002 0.00060 -0.00034
O19 -0.00014 -0.00458 0.00190
O20 0.00000 -0.00055 0.00310
O21 0.00006 0.00130 0.00047
O22 0.00042 -0.00053 0.00053
O23 0.00009 -0.00025 0.00582
O24 -0.00016 -0.00128 0.00007
Na1 0.00002 0.00018 -0.00049
Na2 0.00005 -0.00354 -0.00065
Na3 -0.00021 -0.00011 -0.00013
Na4 0.00007 -0.00040 0.00111
Na5 -0.00011 -0.00047 -0.00008
Na6 -0.00002 -0.00069 0.00081
Na7 0.00008 -0.00777 0.00032
Na8 -0.00001 -0.00069 0.00141
Na9 -0.00011 -0.00063 -0.00030
Na10 0.00016 -0.00101 -0.00039
Na11 -0.00011 0.00117 -0.00125
Na12 0.00008 -0.00175 -0.00085
Fe1 -0.00009 -0.00005 -0.00146
Fe2 0.00008 0.00087 0.00289
Fe3 -0.00008 0.00073 0.00008
Fe4 -0.00012 0.00127 -0.00186
Fe5 0.00009 -0.00170 0.00294
Fe6 -0.00010 -0.00023 0.00103
Fe7 0.00002 -0.00213 -0.00040
Fe8 -0.00067 0.00151 -0.00343
Fe9 -0.00001 -0.00044 -0.00451
Fe10 -0.00005 -0.00001 0.00097
Fe11 -0.00005 0.00051 -0.00326
Fe12 0.00012 -0.00226 -0.00239
Cu1 0.00005 -0.00957 -0.00393
Cu2 0.00007 0.00252 0.00576
Cu3 -0.00027 -0.00553 -0.00018
Cu4 -0.00001 -0.01040 0.04314
Cu5 -0.00010 0.00875 0.00786
Cu6 -0.00001 0.01506 0.01084
Cu7 0.00015 0.02536 -0.11639
Cu8 -0.00007 0.00384 -0.00320
Cu9 0.00007 -0.00858 0.04904
Cu10 -0.00007 -0.00036 -0.00099
Cu11 -0.00006 -0.00330 0.00459
Cu12 -0.00014 -0.00047 -0.00268

Cu7 moved by 0.00005 0.00380 -0.01451
O1 0.00007 -0.00008 0.00195
O2 0.00009 0.00088 -0.00252
O3 -0.00016 -0.00178 -0.00340
O4 0.00010 -0.00113 0.00167
O5 0.00009 0.00098 -0.00211
O6 0.00009 -0.00025 0.00159
O7 0.00048 0.00192 0.00256
O8 -0.00014 -0.00473 -0.00240
O9 0.00005 0.00156 0.00354
O10 -0.00007 0.00011 -0.00215
O11 0.00021 0.00111 -0.00184
O12 -0.00011 0.00150 0.00261
O13 0.00004 0.00151 -0.00073
O14 0.00070 -0.00052 0.00087
O15 0.00003 0.00074 0.00338
O16 0.00003 0.00938 0.00222
O17 -0.00006 0.00056 0.00344
O18 -0.00002 0.00061 -0.00085
O19 -0.00015 -0.00736 0.00029
O20 -0.00002 0.00126 0.00520
O21 0.00006 0.00152 -0.00050
O22 0.00042 -0.00079 0.00098
O23 0.00010 -0.00170 0.00659
O24 -0.00016 0.00014 -0.00052
Na1 0.00002 -0.00020 -0.00083
Na2 0.00006 -0.00358 -0.00145
Na3 -0.00021 0.00040 -0.00007
Na4 0.00007 -0.00070 0.00097
Na5 -0.00011 -0.00075 -0.00016
Na6 -0.00002 -0.00082 0.00102
Na7 0.00012 0.01025 -0.00188
Na8 -0.00001 -0.00075 0.00162
Na9 -0.00012 -0.00045 -0.00044
Na10 0.00016 -0.00109 -0.00040
Na11 -0.00011 0.00093 -0.00155
Na12 0.00008 -0.00179 -0.00069
Fe1 -0.00009 0.00012 -0.00297
Fe2 0.00008 -0.00034 0.00454
Fe3 -0.00008 0.00134 -0.00053
Fe4 -0.00012 0.00134 -0.00325
Fe5 0.00009 -0.00173 0.00484
Fe6 -0.00010 -0.00062 0.00002
Fe7 0.00002 -0.00275 0.00024
Fe8 -0.00074 0.00172 -0.00432
Fe9 -0.00001 -0.00068 -0.00406
Fe10 -0.00005 -0.00019 0.00303
Fe11 -0.00005 0.00007 -0.00424
Fe12 0.00011 -0.00171 -0.00206
Cu1 0.00024 -0.00040 0.01022
Cu2 0.00008 0.00249 -0.00167
Cu3 -0.00032 -0.00249 -0.00226
Cu4 -0.00035 0.01511 -0.04559
Cu5 -0.00016 -0.00684 -0.00641
Cu6 0.00004 -0.01423 -0.01810
Cu7 0.00029 -0.01675 0.12008
Cu8 -0.00005 0.00513 -0.00463
Cu9 -0.00001 0.00813 -0.05163
Cu10 -0.00007 0.00882 -0.00194
Cu11 -0.00007 -0.00144 -0.00062
Cu12 -0.00015 -0.00115 -0.00484

Cu8 moved by 0.01500 0.00000 0.00000
O1 0.00008 -0.00008 0.00158
O2 0.00010 0.00076 -0.00183
O3 0.00009 -0.00251 -0.00334
O4 0.00010 -0.00080 0.00127
O5 0.00009 0.00103 -0.00206
O6 0.00009 -0.00043 0.00122
O7 0.00046 0.00167 0.00141
O8 -0.00014 -0.00371 -0.00186
O9 0.00017 0.00134 0.00301
O10 -0.00007 -0.00020 -0.00200
O11 0.00018 -0.00073 -0.00213
O12 -0.00009 0.00129 0.00217
O13 -0.00020 0.00141 -0.00065
O14 0.00069 -0.00067 0.00039
O15 0.00001 0.00090 0.00288
O16 0.00061 0.00889 0.00293
O17 0.00039 0.00043 0.00345
O18 -0.00002 0.00061 -0.00059
O19 -0.00034 -0.00596 0.00110
O20 0.00769 0.00017 0.00395
O21 0.00004 0.00142 -0.00002
O22 0.00041 -0.00065 0.00075
O23 -0.00002 -0.00097 0.00620
O24 -0.00024 -0.00057 -0.00023
Na1 0.00002 -0.00001 -0.00066
Na2 0.00006 -0.00355 -0.00104
Na3 -0.00021 0.00014 -0.00009
Na4 0.00007 -0.00055 0.00104
Na5 -0.00011 -0.00061 -0.00011
Na6 -0.00002 -0.00075 0.00091
Na7 -0.00003 0.00133 -0.00076
Na8 -0.00001 -0.00072 0.00151
Na9 -0.00015 -0.00054 -0.00038
Na10 0.00016 -0.00106 -0.00040
Na11 -0.00010 0.00104 -0.00140
Na12 -0.00388 -0.00171 -0.00099
Fe1 -0.00010 0.00004 -0.00222
Fe2 0.00006 0.00027 0.00371
Fe3 -0.00008 0.00104 -0.00022
Fe4 -0.00012 0.00129 -0.00254
Fe5 0.00009 -0.00172 0.00390
Fe6 -0.00010 -0.00042 0.00053
Fe7 -0.00012 -0.00245 -0.00006
Fe8 -0.00071 0.00162 -0.00387
Fe9 -0.00148 -0.00059 -0.00429
Fe10 -0.00008 -0.00010 0.00199
Fe11 -0.00070 0.00029 -0.00375
Fe12 0.00014 -0.00199 -0.00223
Cu1 -0.00076 -0.00474 0.00313
Cu2 0.00006 0.00251 0.00204
Cu3 -0.00026 -0.00403 -0.00122
Cu4 -0.00014 0.00261 -0.00248
Cu5 -0.00021 0.00079 0.00049
Cu6 0.02891 0.00053 -0.00234
Cu7 0.00030 0.00402 0.00167
Cu8 -0.06503 0.00379 -0.00446
Cu9 0.00197 -0.00054 -0.00013
Cu10 0.00084 0.00405 -0.00137
Cu11 0.03071 -0.00127 0.00204
Cu12 0.00109 -0.00079 -0.00374

Cu8 moved by -0.01500 0.00000 0.00000
O1 0.00007 -0.00008 0.00155
O2 0.00008 0.00075 -0.00182
O3 -0.00042 -0.00251 -0.00336
O4 0.00011 -0.00078 0.00125
O5 0.00009 0.00103 -0.00207
O6 0.00008 -0.00045 0.00121
O7 0.00047 0.00167 0.00139
O8 -0.00014 -0.00369 -0.00186
O9 -0.00007 0.00131 0.00294
O10 -0.00007 -0.00021 -0.00200
O11 0.00018 -0.00075 -0.00214
O12 -0.00013 0.00131 0.00209
O13 0.00028 0.00139 -0.00062
O14 0.00069 -0.00069 0.00039
O15 0.00001 0.00089 0.00289
O16 -0.00055 0.00897 0.00295
O17 -0.00050 0.00038 0.00348
O18 -0.00002 0.00060 -0.00059
O19 0.00005 -0.00595 0.00112
O20 -0.00772 0.00087 0.00479
O21 0.00008 0.00141 -0.00002
O22 0.00042 -0.00067 0.00075
O23 0.00022 -0.00097 0.00620
O24 -0.00008 -0.00057 -0.00022
Na1 0.00002 0.00000 -0.00065
Na2 0.00005 -0.00357 -0.00104
Na3 -0.00021 0.00014 -0.00010
Na4 0.00007 -0.00054 0.00105
Na5 -0.00011 -0.00062 -0.00011
Na6 -0.00002 -0.00074 0.00091
Na7 0.00023 0.00132 -0.00076
Na8 -0.00001 -0.00072 0.00151
Na9 -0.00008 -0.00054 -0.00037
Na10 0.00016 -0.00104 -0.00040
Na11 -0.00012 0.00107 -0.00140
Na12 0.00403 -0.00190 -0.00038
Fe1 -0.00009 0.00003 -0.00216
Fe2 0.00009 0.00029 0.00371
Fe3 -0.00008 0.00103 -0.00019
Fe4 -0.00012 0.00131 -0.00254
Fe5 0.00009 -0.00172 0.00389
Fe6 -0.00011 -0.00041 0.00055
Fe7 0.00016 -0.00246 -0.00007
Fe8 -0.00070 0.00161 -0.00387
Fe9 0.00145 -0.00046 -0.00445
Fe10 -0.00002 -0.00009 0.00198
Fe11 0.00060 0.00031 -0.00373
Fe12 0.00009 -0.00198 -0.00223
Cu1 0.00105 -0.00473 0.00318
Cu2 0.00009 0.00252 0.00206
Cu3 -0.00033 -0.00405 -0.00121
Cu4 -0.00022 0.00262 -0.00249
Cu5 -0.00005 0.00081 0.00048
Cu6 -0.02888 0.00049 -0.00239
Cu7 0.00015 0.00400 0.00168
Cu8 0.06493 0.00316 -0.00581
Cu9 -0.00191 -0.00045 -0.00004
Cu10 -0.00098 0.00405 -0.00141
Cu11 -0.03084 -0.00134 0.00203
Cu12 -0.00138 -0.00079 -0.00374

Cu8 moved by -0.00146 0.01493 -0.00001
O1 0.00007 -0.00007 -0.00078
O2 0.00009 -0.00048 -0.00254
O3 -0.00019 -0.00378 -0.00460
O4 0.00010 0.00113 0.00006
O5 0.00009 0.00067 -0.00246
O6 0.00009 -0.00183 0.00034
O7 0.00047 0.00088 0.00083
O8 -0.00014 -0.00275 -0.00160
O9 0.00005 -0.00080 -0.00279
O10 -0.00007 -0.00116 -0.00294
O11 0.00018 -0.00154 -0.00286
O12 -0.00011 0.00473 -0.00273
O13 0.00005 -0.00113 0.00180
O14 0.00070 -0.00273 -0.00017
O15 0.00003 -0.00024 0.00335
O16 -0.00003 0.01547 0.00811
O17 -0.00010 -0.00453 0.00410
O18 -0.00002 -0.00119 -0.00076
O19 -0.00012 -0.00852 0.00052
O20 -0.00124 0.05035 0.05009
O21 0.00006 0.00041 0.00103
O22 0.00038 -0.00324 0.00127
O23 0.00010 -0.00381 0.00638
O24 -0.00015 0.00017 0.00190
Na1 0.00001 0.00159 0.00043
Na2 0.00006 -0.00547 -0.00129
Na3 -0.00021 0.00070 -0.00032
Na4 0.00007 0.00037 0.00177
Na5 -0.00011 -0.00156 -0.00034
Na6 -0.00002 0.00018 0.00118
Na7 0.00011 0.00031 -0.00119
Na8 -0.00001 0.00069 0.00145
Na9 -0.00011 0.00026 -0.00067
Na10 0.00017 0.00101 -0.00049
Na11 -0.00012 0.00338 -0.00086
Na12 0.00056 -0.00749 -0.00755
Fe1 -0.00009 -0.00153 0.00273
Fe2 0.00008 0.00105 0.00489
Fe3 -0.00008 0.00029 0.00122
Fe4 -0.00013 0.00294 -0.00220
Fe5 0.00009 -0.00157 0.00289
Fe6 -0.00011 0.00052 0.00167
Fe7 0.00004 -0.00016 -0.00494
Fe8 -0.00065 0.00284 -0.00430
Fe9 0.00015 0.02206 -0.01252
Fe10 -0.00005 0.00131 0.00281
Fe11 0.00002 0.00923 0.01077
Fe12 0.00009 0.00075 -0.00240
Cu1 0.00023 -0.00466 0.00394
Cu2 0.00008 0.00287 0.00201
Cu3 -0.00029 -0.00422 -0.00073
Cu4 -0.00019 0.00286 -0.00265
Cu5 -0.00011 0.00153 0.00074
Cu6 -0.00277 -0.00808 -0.01614
Cu7 0.00022 0.00420 0.00103
Cu8 0.00680 -0.13786 -0.05619
Cu9 -0.00017 0.01618 0.02182
Cu10 -0.00016 0.00565 -0.00038
Cu11 -0.00327 0.05062 0.00138
Cu12 -0.00027 0.00305 -0.00330

Cu8 moved by 0.00146 -0.01493 0.00001
O1 0.00007 -0.00008 0.00390
O2 0.00009 0.00197 -0.00112
O3 -0.00014 -0.00122 -0.00205
O4 0.00010 -0.00268 0.00246
O5 0.00009 0.00140 -0.00166
O6 0.00009 0.00092 0.00208
O7 0.00047 0.00243 0.00197
O8 -0.00014 -0.00464 -0.00209
O9 0.00006 0.00345 0.00865
O10 -0.00007 0.00074 -0.00105
O11 0.00018 0.00004 -0.00141
O12 -0.00011 -0.00205 0.00699
O13 0.00002 0.00388 -0.00303
O14 0.00069 0.00133 0.00094
O15 -0.00001 0.00198 0.00241
O16 0.00008 0.00214 -0.00207
O17 -0.00001 0.00532 0.00283
O18 -0.00002 0.00239 -0.00043
O19 -0.00016 -0.00340 0.00168
O20 0.00116 -0.05289 -0.04607
O21 0.00006 0.00240 -0.00103
O22 0.00045 0.00189 0.00023
O23 0.00010 0.00183 0.00601
O24 -0.00017 -0.00129 -0.00231
Na1 0.00002 -0.00158 -0.00173
Na2 0.00005 -0.00169 -0.00081
Na3 -0.00021 -0.00040 0.00014
Na4 0.00007 -0.00145 0.00033
Na5 -0.00011 0.00029 0.00010
Na6 -0.00002 -0.00166 0.00064
Na7 0.00009 0.00232 -0.00036
Na8 -0.00001 -0.00211 0.00157
Na9 -0.00012 -0.00133 -0.00007
Na10 0.00015 -0.00308 -0.00031
Na11 -0.00010 -0.00124 -0.00193
Na12 -0.00040 0.00377 0.00605
Fe1 -0.00009 0.00154 -0.00706
Fe2 0.00008 -0.00048 0.00251
Fe3 -0.00008 0.00177 -0.00163
Fe4 -0.00012 -0.00030 -0.00286
Fe5 0.00009 -0.00187 0.00486
Fe6 -0.00010 -0.00132 -0.00060
Fe7 -0.00001 -0.00474 0.00472
Fe8 -0.00075 0.00042 -0.00342
Fe9 -0.00018 -0.02356 0.00385
Fe10 -0.00005 -0.00149 0.00116
Fe11 -0.00011 -0.00870 -0.01824
Fe12 0.00014 -0.00469 -0.00205
Cu1 0.00006 -0.00479 0.00233
Cu2 0.00007 0.00215 0.00207
Cu3 -0.00029 -0.00380 -0.00170
Cu4 -0.00018 0.00236 -0.00231
Cu5 -0.00015 0.00005 0.00024
Cu6 0.00288 0.00986 0.00936
Cu7 0.00023 0.00382 0.00226
Cu8 -0.00656 0.14713 0.05145
Cu9 0.00025 -0.01659 -0.02077
Cu10 0.00002 0.00243 -0.00236
Cu11 0.00274 -0.05241 0.00274
Cu12 -0.00003 -0.00463 -0.00419

Cu8 moved by -0.00005 -0.00380 0.01451
O1 0.00007 0.00008 0.00004
O2 0.00009 0.00068 -0.00152
O3 -0.00017 -0.00264 -0.00181
O4 0.00010 0.00042 0.00021
O5 0.00009 0.00127 -0.00268
O6 0.00009 -0.00124 0.00072
O7 0.00046 0.00060 0.00086
O8 -0.00014 -0.00308 -0.00234
O9 0.00005 0.00045 0.00007
O10 -0.00007 -0.00058 -0.00184
O11 0.00019 -0.00131 -0.00208
O12 -0.00011 0.00315 -0.00054
O13 0.00003 0.00187 0.00117
O14 0.00069 -0.00153 -0.00033
O15 -0.00001 0.00044 0.00219
O16 0.00004 0.00566 0.00534
O17 -0.00005 -0.00301 0.00604
O18 -0.00002 0.00067 -0.00026
O19 -0.00014 -0.00493 0.00077
O20 -0.00032 0.02781 0.03439
O21 0.00006 0.00182 0.00003
O22 0.00041 -0.00092 0.00050
O23 0.00009 -0.00026 0.00588
O24 -0.00016 0.00069 -0.00046
Na1 0.00002 0.00075 -0.00008
Na2 0.00006 -0.00466 -0.00074
Na3 -0.00021 0.00059 0.00053
Na4 0.00007 -0.00026 0.00137
Na5 -0.00011 -0.00139 -0.00023
Na6 -0.00002 -0.00075 0.00096
Na7 0.00010 0.00063 0.00004
Na8 -0.00001 -0.00083 0.00132
Na9 -0.00012 -0.00029 0.00005
Na10 0.00016 -0.00075 -0.00079
Na11 -0.00011 0.00195 -0.00114
Na12 -0.00023 -0.01253 0.02848
Fe1 -0.00009 -0.00077 0.00089
Fe2 0.00008 0.00088 0.00314
Fe3 -0.00008 0.00032 0.00113
Fe4 -0.00013 0.00213 -0.00148
Fe5 0.00009 -0.00241 0.00448
Fe6 -0.00011 0.00066 0.00079
Fe7 0.00001 -0.00489 -0.00008
Fe8 -0.00065 0.00190 -0.00323
Fe9 0.00002 -0.00153 -0.01714
Fe10 -0.00005 -0.00005 0.00114
Fe11 -0.00002 0.00645 0.00544
Fe12 0.00011 -0.00217 -0.00242
Cu1 0.00015 -0.00418 0.00143
Cu2 0.00007 0.00266 0.00130
Cu3 -0.00029 -0.00267 -0.00139
Cu4 -0.00018 0.00215 -0.00254
Cu5 -0.00014 0.00076 0.00085
Cu6 -0.00010 -0.01092 0.04494
Cu7 0.00023 0.00499 0.00279
Cu8 0.00075 -0.01093 -0.13167
Cu9 0.00001 0.01387 0.02041
Cu10 -0.00008 0.00427 -0.00063
Cu11 -0.00017 -0.00765 0.00159
Cu12 -0.00015 -0.00161 -0.00407

Cu8 moved by 0.00005 0.00380 -0.01451
O1 0.00007 -0.00024 0.00309
O2 0.00009 0.00083 -0.00215
O3 -0.00017 -0.00236 -0.00488
O4 0.00010 -0.00200 0.00231
O5 0.00009 0.00080 -0.00144
O6 0.00009 0.00035 0.00170
O7 0.00048 0.00275 0.00196
O8 -0.00014 -0.00433 -0.00137
O9 0.00005 0.00220 0.00584
O10 -0.00007 0.00017 -0.00216
O11 0.00017 -0.00017 -0.00221
O12 -0.00011 -0.00053 0.00479
O13 0.00005 0.00092 -0.00243
O14 0.00070 0.00015 0.00112
O15 0.00003 0.00132 0.00359
O16 0.00002 0.01212 0.00056
O17 -0.00006 0.00381 0.00089
O18 -0.00002 0.00054 -0.00094
O19 -0.00014 -0.00698 0.00144
O20 0.00031 -0.02882 -0.02679
O21 0.00006 0.00101 -0.00006
O22 0.00042 -0.00042 0.00101
O23 0.00010 -0.00173 0.00651
O24 -0.00016 -0.00184 0.00001
Na1 0.00002 -0.00075 -0.00123
Na2 0.00005 -0.00248 -0.00136
Na3 -0.00021 -0.00029 -0.00072
Na4 0.00007 -0.00083 0.00072
Na5 -0.00011 0.00015 0.00000
Na6 -0.00002 -0.00074 0.00087
Na7 0.00010 0.00202 -0.00157
Na8 -0.00001 -0.00061 0.00170
Na9 -0.00011 -0.00078 -0.00079
Na10 0.00016 -0.00134 -0.00001
Na11 -0.00011 0.00017 -0.00166
Na12 0.00040 0.00927 -0.03136
Fe1 -0.00009 0.00080 -0.00526
Fe2 0.00008 -0.00032 0.00428
Fe3 -0.00008 0.00175 -0.00154
Fe4 -0.00011 0.00049 -0.00361
Fe5 0.00009 -0.00103 0.00330
Fe6 -0.00010 -0.00149 0.00029
Fe7 0.00002 -0.00001 -0.00007
Fe8 -0.00076 0.00134 -0.00452
Fe9 -0.00004 0.00048 0.00836
Fe10 -0.00005 -0.00013 0.00285
Fe11 -0.00007 -0.00585 -0.01284
Fe12 0.00012 -0.00178 -0.00202
Cu1 0.00014 -0.00527 0.00487
Cu2 0.00008 0.00237 0.00278
Cu3 -0.00029 -0.00536 -0.00104
Cu4 -0.00019 0.00306 -0.00242
Cu5 -0.00012 0.00081 0.00012
Cu6 0.00012 0.01184 -0.04890
Cu7 0.00022 0.00300 0.00049
Cu8 -0.00089 0.02117 0.12230
Cu9 0.00005 -0.01388 -0.01957
Cu10 -0.00007 0.00381 -0.00214
Cu11 0.00004 0.00272 0.00251
Cu12 -0.00015 0.00001 -0.00338

Cu9 moved by 0.01500 0.00000 0.00000
O1 0.00007 -0.00008 0.00157
O2 0.00014 0.00075 -0.00182
O3 -0.00063 -0.00247 -0.00333
O4 0.00010 -0.00080 0.00126
O5 0.00009 0.00103 -0.00206
O6 0.00007 -0.00045 0.00122
O7 0.00040 0.00166 0.00140
O8 -0.00014 -0.00370 -0.00185
O9 0.00003 0.00133 0.00299
O10 -0.00009 -0.00020 -0.00199
O11 0.00005 -0.00074 -0.00213
O12 -0.00011 0.00129 0.00214
O13 0.00005 0.00139 -0.00064
O14 0.00069 -0.00068 0.00039
O15 0.00001 0.00089 0.00288
O16 0.00168 0.00887 0.00293
O17 -0.00006 0.00042 0.00344
O18 0.00007 0.00061 -0.00060
O19 0.00147 -0.00591 0.00111
O20 -0.00099 0.00031 0.00411
O21 0.00005 0.00141 -0.00001
O22 0.00041 -0.00067 0.00075
O23 -0.00031 -0.00097 0.00620
O24 -0.00022 -0.00057 -0.00021
Na1 0.00002 -0.00001 -0.00066
Na2 0.00005 -0.00356 -0.00104
Na3 -0.00021 0.00014 -0.00008
Na4 0.00007 -0.00055 0.00104
Na5 -0.00013 -0.00062 -0.00011
Na6 -0.00002 -0.00075 0.00091
Na7 0.00000 0.00131 -0.00077
Na8 -0.00001 -0.00072 0.00151
Na9 -0.00016 -0.00054 -0.00038
Na10 0.00016 -0.00105 -0.00040
Na11 -0.00011 0.00105 -0.00140
Na12 0.00017 -0.00178 -0.00078
Fe1 -0.00009 0.00004 -0.00220
Fe2 0.00006 0.00029 0.00369
Fe3 -0.00008 0.00104 -0.00021
Fe4 -0.00012 0.00131 -0.00253
Fe5 0.00009 -0.00172 0.00388
Fe6 -0.00010 -0.00041 0.00053
Fe7 0.00004 -0.00244 -0.00009
Fe8 -0.00071 0.00162 -0.00387
Fe9 -0.00012 -0.00056 -0.00430
Fe10 -0.00018 -0.00010 0.00198
Fe11 0.00002 0.00029 -0.00375
Fe12 0.00023 -0.00199 -0.00221
Cu1 0.00180 -0.00476 0.00316
Cu2 0.00036 0.00251 0.00205
Cu3 -0.00019 -0.00403 -0.00121
Cu4 0.00095 0.00261 -0.00246
Cu5 -0.00031 0.00079 0.00049
Cu6 0.02483 -0.00011 -0.00331
Cu7 0.02952 0.00376 0.00278
Cu8 0.00189 0.00453 -0.00385
Cu9 -0.12486 -0.00071 -0.00049
Cu10 0.03027 0.00515 -0.00121
Cu11 0.03260 -0.00216 0.00109
Cu12 0.00158 -0.00078 -0.00373

Cu9 moved by -0.01500 0.00000 0.00000
O1 0.00007 -0.00008 0.00158
O2 0.00004 0.00075 -0.00182
O3 0.00030 -0.00250 -0.00334
O4 0.00011 -0.00079 0.00126
O5 0.00009 0.00103 -0.00206
O6 0.00010 -0.00044 0.00121
O7 0.00053 0.00167 0.00139
O8 -0.00014 -0.00370 -0.00185
O9 0.00007 0.00134 0.00299
O10 -0.00005 -0.00020 -0.00200
O11 0.00031 -0.00076 -0.00214
O12 -0.00011 0.00129 0.00214
O13 0.00003 0.00140 -0.00064
O14 0.00069 -0.00068 0.00039
O15 0.00000 0.00089 0.00288
O16 -0.00163 0.00887 0.00294
O17 -0.00005 0.00042 0.00345
O18 -0.00011 0.00061 -0.00059
O19 -0.00176 -0.00592 0.00111
O20 0.00097 0.00034 0.00414
O21 0.00008 0.00141 -0.00001
O22 0.00043 -0.00065 0.00075
O23 0.00051 -0.00096 0.00619
O24 -0.00010 -0.00057 -0.00021
Na1 0.00002 -0.00001 -0.00066
Na2 0.00006 -0.00356 -0.00104
Na3 -0.00021 0.00014 -0.00010
Na4 0.00007 -0.00055 0.00104
Na5 -0.00009 -0.00062 -0.00011
Na6 -0.00002 -0.00075 0.00091
Na7 0.00020 0.00131 -0.00077
Na8 -0.00001 -0.00072 0.00151
Na9 -0.00007 -0.00054 -0.00037
Na10 0.00016 -0.00105 -0.00040
Na11 -0.00011 0.00105 -0.00140
Na12 -0.00001 -0.00178 -0.00078
Fe1 -0.00009 0.00003 -0.00220
Fe2 0.00009 0.00028 0.00370
Fe3 -0.00008 0.00103 -0.00021
Fe4 -0.00012 0.00130 -0.00254
Fe5 0.00009 -0.00172 0.00388
Fe6 -0.00011 -0.00042 0.00054
Fe7 0.00000 -0.00244 -0.00009
Fe8 -0.00070 0.00161 -0.00386
Fe9 0.00010 -0.00056 -0.00429
Fe10 0.00008 -0.00010 0.00198
Fe11 -0.00011 0.00029 -0.00375
Fe12 0.00001 -0.00199 -0.00222
Cu1 -0.00151 -0.00476 0.00314
Cu2 -0.00022 0.00253 0.00205
Cu3 -0.00040 -0.00405 -0.00120
Cu4 -0.00132 0.00261 -0.00246
Cu5 0.00005 0.00082 0.00049
Cu6 -0.02480 -0.00037 -0.00334
Cu7 -0.02907 0.00382 0.00249
Cu8 -0.00200 0.00455 -0.00384
Cu9 0.12492 -0.00057 0.00007
Cu10 -0.03042 0.00514 -0.00121
Cu11 -0.03273 -0.00211 0.00083
Cu12 -0.00187 -0.00079 -0.00375

Cu9 moved by -0.00146 0.01493 -0.00001
O1 0.00007 -0.00001 0.00155
O2 0.00009 0.00118 -0.00141
O3 -0.00011 -0.00113 -0.00173
O4 0.00010 -0.00090 0.00119
O5 0.00009 0.00126 -0.00225
O6 0.00009 -0.00043 0.00142
O7 0.00048 0.00164 0.00139
O8 -0.00014 -0.00364 -0.00216
O9 0.00005 0.00126 0.00309
O10 -0.00007 -0.00005 -0.00155
O11 0.00020 -0.00071 -0.00192
O12 -0.00011 0.00124 0.00208
O13 0.00004 0.00198 -0.00063
O14 0.00069 -0.00066 0.00047
O15 0.00000 0.00072 0.00302
O16 -0.00011 0.01432 0.00460
O17 -0.00006 0.00045 0.00439
O18 -0.00003 0.00111 -0.00114
O19 -0.00030 0.00006 0.00151
O20 0.00010 -0.00120 0.00496
O21 0.00006 0.00189 -0.00034
O22 0.00041 -0.00054 0.00059
O23 0.00014 -0.00291 0.00560
O24 -0.00016 -0.00031 -0.00080
Na1 0.00002 -0.00005 -0.00074
Na2 0.00006 -0.00342 -0.00123
Na3 -0.00021 0.00008 -0.00037
Na4 0.00007 -0.00068 0.00098
Na5 -0.00011 -0.00047 0.00017
Na6 -0.00002 -0.00104 0.00088
Na7 0.00011 0.00093 -0.00008
Na8 -0.00001 -0.00113 0.00154
Na9 -0.00011 -0.00020 -0.00054
Na10 0.00016 -0.00135 -0.00046
Na11 -0.00011 0.00094 -0.00150
Na12 0.00007 -0.00202 -0.00064
Fe1 -0.00009 0.00004 -0.00222
Fe2 0.00008 0.00041 0.00314
Fe3 -0.00008 0.00094 0.00006
Fe4 -0.00013 0.00137 -0.00278
Fe5 0.00009 -0.00203 0.00450
Fe6 -0.00011 -0.00031 0.00020
Fe7 0.00001 -0.00323 0.00086
Fe8 -0.00069 0.00167 -0.00391
Fe9 0.00000 -0.00055 -0.00605
Fe10 -0.00003 -0.00024 0.00155
Fe11 -0.00005 0.00051 -0.00418
Fe12 0.00011 -0.00211 -0.00066
Cu1 -0.00002 0.00031 0.00946
Cu2 0.00005 0.00210 0.00305
Cu3 -0.00030 -0.00431 -0.00136
Cu4 -0.00029 0.00247 -0.00299
Cu5 -0.00012 0.00116 0.00124
Cu6 -0.00211 0.05173 -0.00284
Cu7 -0.00262 0.00272 -0.00741
Cu8 -0.00031 0.02062 0.01411
Cu9 0.01220 -0.14096 -0.01837
Cu10 -0.00324 0.06378 0.00829
Cu11 -0.00331 -0.00529 -0.01078
Cu12 -0.00032 0.00281 -0.00305

Cu9 moved by 0.00146 -0.01493 0.00001
O1 0.00007 -0.00015 0.00159
O2 0.00010 0.00032 -0.00221
O3 -0.00022 -0.00385 -0.00488
O4 0.00010 -0.00067 0.00133
O5 0.00009 0.00081 -0.00186
O6 0.00009 -0.00046 0.00100
O7 0.00046 0.00167 0.00138
O8 -0.00014 -0.00373 -0.00153
O9 0.00005 0.00141 0.00287
O10 -0.00007 -0.00037 -0.00242
O11 0.00017 -0.00082 -0.00235
O12 -0.00011 0.00137 0.00219
O13 0.00004 0.00080 -0.00064
O14 0.00069 -0.00071 0.00030
O15 0.00001 0.00105 0.00272
O16 0.00018 0.00333 0.00124
O17 -0.00006 0.00037 0.00249
O18 -0.00001 0.00012 -0.00005
O19 0.00001 -0.01175 0.00070
O20 -0.00013 0.00180 0.00323
O21 0.00006 0.00094 0.00033
O22 0.00042 -0.00078 0.00089
O23 0.00005 0.00099 0.00675
O24 -0.00017 -0.00086 0.00039
Na1 0.00002 0.00004 -0.00057
Na2 0.00005 -0.00371 -0.00086
Na3 -0.00021 0.00021 0.00019
Na4 0.00007 -0.00041 0.00110
Na5 -0.00011 -0.00078 -0.00040
Na6 -0.00002 -0.00046 0.00093
Na7 0.00009 0.00170 -0.00149
Na8 -0.00001 -0.00031 0.00148
Na9 -0.00012 -0.00087 -0.00019
Na10 0.00016 -0.00075 -0.00034
Na11 -0.00011 0.00117 -0.00128
Na12 0.00009 -0.00155 -0.00090
Fe1 -0.00009 0.00002 -0.00215
Fe2 0.00008 0.00018 0.00422
Fe3 -0.00008 0.00111 -0.00048
Fe4 -0.00012 0.00124 -0.00227
Fe5 0.00009 -0.00141 0.00323
Fe6 -0.00010 -0.00050 0.00086
Fe7 0.00002 -0.00164 -0.00106
Fe8 -0.00072 0.00156 -0.00380
Fe9 -0.00002 -0.00058 -0.00256
Fe10 -0.00006 0.00005 0.00236
Fe11 -0.00004 0.00007 -0.00327
Fe12 0.00012 -0.00187 -0.00376
Cu1 0.00032 -0.00963 -0.00282
Cu2 0.00010 0.00295 0.00107
Cu3 -0.00028 -0.00377 -0.00106
Cu4 -0.00007 0.00273 -0.00201
Cu5 -0.00014 0.00047 -0.00026
Cu6 0.00250 -0.05304 -0.00384
Cu7 0.00315 0.00549 0.01056
Cu8 0.00017 -0.01214 -0.02299
Cu9 -0.01207 0.14007 0.01880
Cu10 0.00269 -0.05286 -0.01044
Cu11 0.00309 0.00028 0.01495
Cu12 0.00003 -0.00407 -0.00462

Cu9 moved by -0.00005 -0.00380 0.01451
O1 0.00007 -0.00013 0.00169
O2 0.00009 0.00069 -0.00256
O3 -0.00018 -0.00289 -0.00299
O4 0.00010 -0.00100 0.00150
O5 0.00009 0.00096 -0.00215
O6 0.00008 -0.00026 0.00132
O7 0.00046 0.00196 0.00189
O8 -0.00014 -0.00418 -0.00216
O9 0.00005 0.00135 0.00337
O10 -0.00007 0.00005 -0.00226
O11 0.00017 0.00008 -0.00264
O12 -0.00011 0.00108 0.00227
O13 0.00004 0.00163 -0.00088
O14 0.00069 -0.00057 0.00070
O15 0.00002 0.00084 0.00313
O16 0.00003 0.01066 0.00171
O17 -0.00005 0.00055 0.00352
O18 -0.00002 0.00045 -0.00020
O19 -0.00015 -0.00892 0.00003
O20 0.00000 0.00121 0.00479
O21 0.00006 0.00137 -0.00042
O22 0.00042 -0.00057 0.00101
O23 0.00010 0.00063 0.00630
O24 -0.00016 -0.00077 -0.00063
Na1 0.00002 -0.00011 -0.00077
Na2 0.00006 -0.00348 -0.00129
Na3 -0.00021 0.00027 -0.00033
Na4 0.00007 -0.00061 0.00105
Na5 -0.00011 -0.00030 -0.00011
Na6 -0.00002 -0.00070 0.00104
Na7 0.00010 0.00203 -0.00082
Na8 -0.00001 -0.00066 0.00160
Na9 -0.00012 -0.00108 -0.00011
Na10 0.00016 -0.00110 -0.00046
Na11 -0.00011 0.00096 -0.00153
Na12 0.00008 -0.00104 -0.00027
Fe1 -0.00009 0.00017 -0.00255
Fe2 0.00008 -0.00018 0.00460
Fe3 -0.00008 0.00125 -0.00028
Fe4 -0.00012 0.00117 -0.00306
Fe5 0.00009 -0.00152 0.00437
Fe6 -0.00010 -0.00088 0.00041
Fe7 0.00002 -0.00250 0.00091
Fe8 -0.00073 0.00153 -0.00407
Fe9 -0.00001 -0.00083 -0.00435
Fe10 -0.00005 0.00005 0.00274
Fe11 -0.00005 0.00023 -0.00451
Fe12 0.00011 -0.00203 -0.00325
Cu1 0.00015 0.00329 0.01039
Cu2 0.00007 0.00223 0.00154
Cu3 -0.00029 -0.00396 -0.00178
Cu4 -0.00017 0.00205 -0.00027
Cu5 -0.00012 -0.00030 0.00169
Cu6 -0.00008 -0.01040 -0.00455
Cu7 0.00026 -0.00765 0.05244
Cu8 -0.00010 0.02063 0.01636
Cu9 0.00020 0.01726 -0.12407
Cu10 -0.00015 -0.00204 -0.00615
Cu11 -0.00005 -0.01264 0.05271
Cu12 -0.00015 -0.00345 -0.00378

Cu9 moved by 0.00005 0.00380 -0.01451
O1 0.00007 -0.00003 0.00146
O2 0.00009 0.00081 -0.00110
O3 -0.00016 -0.00211 -0.00366
O4 0.00010 -0.00059 0.00104
O5 0.00009 0.00111 -0.00196
O6 0.00009 -0.00063 0.00111
O7 0.00047 0.00136 0.00091
O8 -0.00014 -0.00322 -0.00154
O9 0.00005 0.00132 0.00260
O10 -0.00007 -0.00046 -0.00173
O11 0.00019 -0.00157 -0.00163
O12 -0.00011 0.00154 0.00202
O13 0.00004 0.00116 -0.00039
O14 0.00069 -0.00080 0.00008
O15 -0.00001 0.00094 0.00263
O16 0.00003 0.00713 0.00415
O17 -0.00006 0.00028 0.00336
O18 -0.00002 0.00077 -0.00098
O19 -0.00014 -0.00299 0.00216
O20 -0.00003 -0.00062 0.00346
O21 0.00006 0.00145 0.00040
O22 0.00041 -0.00075 0.00048
O23 0.00009 -0.00253 0.00610
O24 -0.00016 -0.00039 0.00021
Na1 0.00002 0.00010 -0.00055
Na2 0.00006 -0.00365 -0.00082
Na3 -0.00021 0.00002 0.00015
Na4 0.00007 -0.00049 0.00104
Na5 -0.00011 -0.00094 -0.00011
Na6 -0.00002 -0.00079 0.00078
Na7 0.00010 0.00062 -0.00074
Na8 -0.00001 -0.00078 0.00143
Na9 -0.00011 0.00002 -0.00061
Na10 0.00016 -0.00100 -0.00033
Na11 -0.00011 0.00115 -0.00126
Na12 0.00008 -0.00254 -0.00126
Fe1 -0.00009 -0.00012 -0.00185
Fe2 0.00008 0.00074 0.00279
Fe3 -0.00008 0.00082 -0.00016
Fe4 -0.00013 0.00144 -0.00201
Fe5 0.00009 -0.00191 0.00338
Fe6 -0.00011 0.00006 0.00064
Fe7 0.00002 -0.00236 -0.00108
Fe8 -0.00068 0.00171 -0.00365
Fe9 0.00000 -0.00027 -0.00425
Fe10 -0.00005 -0.00025 0.00122
Fe11 -0.00004 0.00035 -0.00293
Fe12 0.00012 -0.00195 -0.00121
Cu1 0.00014 -0.01232 -0.00361
Cu2 0.00008 0.00280 0.00254
Cu3 -0.00030 -0.00408 -0.00067
Cu4 -0.00019 0.00317 -0.00468
Cu5 -0.00014 0.00188 -0.00072
Cu6 0.00011 0.01211 -0.00213
Cu7 0.00018 0.01516 -0.04663
Cu8 -0.00001 -0.01244 -0.02501
Cu9 -0.00015 -0.01793 0.12476
Cu10 0.00001 0.00973 0.00353
Cu11 -0.00007 0.00845 -0.05138
Cu12 -0.00014 0.00211 -0.00395

Cu10 moved by 0.01500 0.00000 0.00000
O1 0.00007 -0.00008 0.00158
O2 0.00017 0.00076 -0.00180
O3 -0.00043 -0.00254 -0.00331
O4 0.00010 -0.00079 0.00127
O5 0.00009 0.00104 -0.00205
O6 0.00010 -0.00044 0.00122
O7 0.00052 0.00167 0.00140
O8 -0.00015 -0.00370 -0.00185
O9 0.00003 0.00134 0.00299
O10 -0.00003 -0.00020 -0.00199
O11 0.00012 -0.00076 -0.00214
O12 -0.00010 0.00130 0.00215
O13 0.00006 0.00140 -0.00064
O14 0.00069 -0.00068 0.00039
O15 0.00001 0.00089 0.00288
O16 0.00069 0.00889 0.00294
O17 -0.00006 0.00043 0.00344
O18 0.00074 0.00063 -0.00060
O19 0.00059 -0.00625 0.00111
O20 -0.00042 0.00034 0.00414
O21 0.00006 0.00142 -0.00001
O22 0.00048 -0.00064 0.00074
O23 0.00153 -0.00098 0.00615
O24 -0.00020 -0.00057 -0.00021
Na1 0.00002 -0.00001 -0.00066
Na2 0.00006 -0.00356 -0.00105
Na3 -0.00021 0.00015 -0.00010
Na4 0.00007 -0.00055 0.00104
Na5 -0.00010 -0.00062 -0.00012
Na6 -0.00002 -0.00075 0.00091
Na7 0.00008 0.00132 -0.00077
Na8 0.00000 -0.00073 0.00151
Na9 0.00011 -0.00053 -0.00037
Na10 0.00016 -0.00106 -0.00040
Na11 -0.00011 0.00105 -0.00140
Na12 0.00006 -0.00178 -0.00078
Fe1 -0.00009 0.00003 -0.00220
Fe2 0.00023 0.00029 0.00368
Fe3 -0.00008 0.00103 -0.00022
Fe4 -0.00012 0.00130 -0.00254
Fe5 0.00009 -0.00172 0.00388
Fe6 -0.00010 -0.00042 0.00054
Fe7 0.00003 -0.00245 -0.00009
Fe8 -0.00070 0.00160 -0.00384
Fe9 0.00000 -0.00057 -0.00429
Fe10 0.00127 -0.00011 0.00194
Fe11 0.00000 0.00028 -0.00375
Fe12 0.00038 -0.00200 -0.00218
Cu1 0.02225 -0.00492 0.00392
Cu2 0.00000 0.00253 0.00204
Cu3 -0.00034 -0.00406 -0.00120
Cu4 -0.00039 0.00260 -0.00245
Cu5 0.00073 0.00082 0.00052
Cu6 -0.00121 0.00071 -0.00330
Cu7 0.00151 0.00399 0.00169
Cu8 0.00085 0.00450 -0.00393
Cu9 0.03037 -0.00148 -0.00014
Cu10 -0.08264 0.00539 -0.00137
Cu11 -0.00038 -0.00234 0.00201
Cu12 0.02371 -0.00059 -0.00449

Cu10 moved by -0.01500 0.00000 0.00000
O1 0.00007 -0.00008 0.00158
O2 0.00002 0.00076 -0.00178
O3 0.00009 -0.00256 -0.00332
O4 0.00010 -0.00079 0.00127
O5 0.00009 0.00103 -0.00205
O6 0.00007 -0.00044 0.00121
O7 0.00042 0.00167 0.00139
O8 -0.00014 -0.00370 -0.00184
O9 0.00007 0.00134 0.00299
O10 -0.00011 -0.00021 -0.00200
O11 0.00024 -0.00075 -0.00215
O12 -0.00012 0.00130 0.00214
O13 0.00002 0.00140 -0.00064
O14 0.00069 -0.00068 0.00038
O15 0.00001 0.00088 0.00287
O16 -0.00063 0.00887 0.00294
O17 -0.00005 0.00042 0.00344
O18 -0.00078 0.00063 -0.00060
O19 -0.00088 -0.00643 0.00111
O20 0.00040 0.00035 0.00414
O21 0.00006 0.00142 0.00000
O22 0.00035 -0.00066 0.00073
O23 -0.00134 -0.00098 0.00617
O24 -0.00012 -0.00057 -0.00021
Na1 0.00002 -0.00001 -0.00066
Na2 0.00005 -0.00357 -0.00104
Na3 -0.00021 0.00015 -0.00009
Na4 0.00007 -0.00055 0.00104
Na5 -0.00012 -0.00062 -0.00012
Na6 -0.00002 -0.00075 0.00090
Na7 0.00012 0.00132 -0.00078
Na8 -0.00002 -0.00073 0.00151
Na9 -0.00034 -0.00053 -0.00037
Na10 0.00016 -0.00106 -0.00039
Na11 -0.00011 0.00105 -0.00139
Na12 0.00010 -0.00178 -0.00077
Fe1 -0.00009 0.00003 -0.00220
Fe2 -0.00008 0.00031 0.00369
Fe3 -0.00008 0.00103 -0.00022
Fe4 -0.00012 0.00130 -0.00252
Fe5 0.00008 -0.00172 0.00387
Fe6 -0.00011 -0.00041 0.00054
Fe7 0.00000 -0.00244 -0.00010
Fe8 -0.00071 0.00163 -0.00386
Fe9 -0.00002 -0.00056 -0.00428
Fe10 -0.00136 -0.00007 0.00190
Fe11 -0.00009 0.00029 -0.00374
Fe12 -0.00015 -0.00203 -0.00215
Cu1 -0.02197 -0.00490 0.00379
Cu2 0.00015 0.00253 0.00204
Cu3 -0.00024 -0.00405 -0.00120
Cu4 0.00002 0.00260 -0.00246
Cu5 -0.00099 0.00082 0.00052
Cu6 0.00125 0.00071 -0.00331
Cu7 -0.00107 0.00397 0.00168
Cu8 -0.00097 0.00449 -0.00392
Cu9 -0.03032 -0.00151 -0.00017
Cu10 0.08250 0.00554 -0.00110
Cu11 0.00025 -0.00233 0.00205
Cu12 -0.02400 -0.00055 -0.00462

Cu10 moved by -0.00146 0.01493 -0.00001
O1 0.00007 -0.00064 0.00110
O2 0.00008 -0.00192 -0.00984
O3 -0.00013 0.00410 -0.00815
O4 0.00010 -0.00187 0.00075
O5 0.00009 -0.00030 -0.00306
O6 0.00008 0.00014 0.00096
O7 0.00047 0.00356 0.00227
O8 -0.00014 -0.00512 -0.00252
O9 0.00005 0.00085 0.00293
O10 -0.00008 0.00065 -0.00550
O11 0.00018 0.00312 -0.00411
O12 -0.00011 0.00057 0.00208
O13 0.00003 -0.00115 -0.00058
O14 0.00076 -0.00077 0.00184
O15 0.00011 0.00216 0.00515
O16 -0.00004 0.00675 0.00268
O17 -0.00006 -0.00090 0.00341
O18 -0.00009 -0.00649 0.00285
O19 -0.00003 0.10691 -0.00304
O20 0.00003 -0.00005 0.00438
O21 0.00006 -0.00102 -0.00069
O22 0.00059 -0.00296 0.00511
O23 -0.00006 0.00473 0.01228
O24 -0.00016 -0.00200 -0.00032
Na1 0.00002 0.00027 -0.00058
Na2 0.00005 -0.00274 -0.00090
Na3 -0.00021 -0.00087 -0.00092
Na4 0.00007 -0.00010 0.00177
Na5 -0.00011 0.00042 0.00008
Na6 -0.00002 0.00087 0.00232
Na7 0.00010 0.00243 -0.00063
Na8 -0.00001 0.00212 0.00212
Na9 -0.00013 -0.00235 -0.00140
Na10 0.00016 0.00101 -0.00084
Na11 -0.00011 0.00201 -0.00191
Na12 0.00008 -0.00091 -0.00049
Fe1 -0.00009 0.00073 -0.00188
Fe2 0.00007 -0.00241 0.01339
Fe3 -0.00008 0.00214 0.00077
Fe4 -0.00008 0.00064 -0.00440
Fe5 0.00009 0.00014 0.00494
Fe6 -0.00010 -0.00295 0.00217
Fe7 0.00002 0.00002 -0.00033
Fe8 -0.00106 0.00116 -0.00714
Fe9 -0.00001 0.00156 -0.00411
Fe10 -0.00023 0.02082 0.02102
Fe11 -0.00005 0.00111 -0.00373
Fe12 0.00005 0.00673 -0.02028
Cu1 -0.00199 -0.01150 -0.00684
Cu2 0.00009 0.00264 0.00177
Cu3 -0.00027 -0.00618 -0.00132
Cu4 -0.00016 0.00299 -0.00160
Cu5 -0.00022 -0.00055 0.00028
Cu6 0.00014 0.00336 -0.00241
Cu7 0.00009 0.00747 -0.00196
Cu8 -0.00015 0.00610 -0.00325
Cu9 -0.00273 0.05640 0.00891
Cu10 0.00764 -0.19046 0.00663
Cu11 -0.00005 0.00300 0.01102
Cu12 -0.00251 -0.01362 -0.02042

Cu10 moved by 0.00146 -0.01493 0.00001
O1 0.00007 0.00048 0.00206
O2 0.00010 0.00343 0.00620
O3 -0.00020 -0.00905 0.00162
O4 0.00010 0.00029 0.00179
O5 0.00009 0.00237 -0.00104
O6 0.00009 -0.00103 0.00148
O7 0.00047 -0.00025 0.00054
O8 -0.00014 -0.00228 -0.00117
O9 0.00005 0.00183 0.00306
O10 -0.00007 -0.00105 0.00154
O11 0.00018 -0.00462 -0.00013
O12 -0.00011 0.00202 0.00222
O13 0.00004 0.00396 -0.00070
O14 0.00062 -0.00059 -0.00107
O15 -0.00009 -0.00039 0.00059
O16 0.00009 0.01106 0.00322
O17 -0.00006 0.00175 0.00347
O18 0.00004 0.00772 -0.00405
O19 -0.00009 -0.10790 0.00388
O20 -0.00005 0.00074 0.00389
O21 0.00006 0.00386 0.00067
O22 0.00024 0.00168 -0.00366
O23 0.00025 -0.00663 0.00005
O24 -0.00016 0.00085 -0.00012
Na1 0.00002 -0.00029 -0.00074
Na2 0.00006 -0.00439 -0.00118
Na3 -0.00021 0.00116 0.00076
Na4 0.00007 -0.00100 0.00030
Na5 -0.00011 -0.00167 -0.00032
Na6 -0.00002 -0.00237 -0.00050
Na7 0.00010 0.00021 -0.00092
Na8 -0.00001 -0.00358 0.00090
Na9 -0.00010 0.00127 0.00069
Na10 0.00016 -0.00313 0.00004
Na11 -0.00011 0.00008 -0.00088
Na12 0.00007 -0.00265 -0.00108
Fe1 -0.00009 -0.00067 -0.00253
Fe2 0.00009 0.00298 -0.00601
Fe3 -0.00008 -0.00007 -0.00121
Fe4 -0.00017 0.00196 -0.00065
Fe5 0.00009 -0.00359 0.00282
Fe6 -0.00011 0.00215 -0.00112
Fe7 0.00001 -0.00491 0.00017
Fe8 -0.00034 0.00207 -0.00056
Fe9 -0.00001 -0.00269 -0.00447
Fe10 0.00011 -0.02068 -0.01696
Fe11 -0.00004 -0.00054 -0.00376
Fe12 0.00018 -0.01061 0.01583
Cu1 0.00236 0.00214 0.01298
Cu2 0.00006 0.00240 0.00229
Cu3 -0.00031 -0.00180 -0.00113
Cu4 -0.00020 0.00221 -0.00339
Cu5 -0.00004 0.00213 0.00070
Cu6 -0.00011 -0.00187 -0.00424
Cu7 0.00035 0.00019 0.00557
Cu8 0.00003 0.00288 -0.00457
Cu9 0.00320 -0.06024 -0.00950
Cu10 -0.00834 0.19051 -0.00771
Cu11 -0.00009 -0.00790 -0.00747
Cu12 0.00215 0.01186 0.01336

Cu10 moved by -0.00005 -0.00380 0.01451
O1 0.00007 -0.00010 0.00185
O2 0.00009 0.00086 0.00144
O3 -0.00015 -0.00161 0.00033
O4 0.00010 -0.00074 0.00148
O5 0.00009 0.00106 -0.00163
O6 0.00009 -0.00046 0.00097
O7 0.00046 0.00141 0.00099
O8 -0.00014 -0.00350 -0.00146
O9 0.00005 0.00163 0.00310
O10 -0.00007 -0.00087 -0.00203
O11 0.00018 -0.00100 -0.00240
O12 -0.00011 0.00167 0.00256
O13 0.00004 0.00174 -0.00071
O14 0.00067 -0.00058 -0.00009
O15 -0.00002 0.00076 0.00216
O16 0.00003 0.00804 0.00234
O17 -0.00006 0.00090 0.00281
O18 -0.00002 0.00232 -0.00133
O19 -0.00017 -0.04402 0.00310
O20 -0.00002 0.00200 0.00438
O21 0.00006 0.00168 0.00038
O22 0.00037 -0.00018 -0.00030
O23 0.00009 -0.00321 0.00673
O24 -0.00016 -0.00057 0.00009
Na1 0.00002 -0.00009 -0.00061
Na2 0.00006 -0.00368 -0.00125
Na3 -0.00021 0.00031 0.00013
Na4 0.00007 -0.00048 0.00095
Na5 -0.00011 -0.00086 -0.00022
Na6 -0.00002 -0.00083 0.00051
Na7 0.00010 0.00099 -0.00098
Na8 -0.00001 -0.00126 0.00127
Na9 -0.00012 -0.00074 0.00082
Na10 0.00016 -0.00145 -0.00021
Na11 -0.00011 0.00081 -0.00117
Na12 0.00008 -0.00181 -0.00068
Fe1 -0.00009 -0.00005 -0.00258
Fe2 0.00007 0.00315 0.00403
Fe3 -0.00008 0.00104 -0.00071
Fe4 -0.00013 0.00125 -0.00179
Fe5 0.00009 -0.00187 0.00316
Fe6 -0.00010 -0.00016 0.00087
Fe7 0.00002 -0.00253 -0.00044
Fe8 -0.00060 0.00162 -0.00299
Fe9 -0.00001 -0.00112 -0.00303
Fe10 -0.00006 0.00028 -0.00663
Fe11 -0.00005 -0.00035 -0.00361
Fe12 0.00012 -0.00549 0.00234
Cu1 0.00012 -0.01468 0.04307
Cu2 0.00008 0.00288 0.00176
Cu3 -0.00029 -0.00375 -0.00106
Cu4 -0.00019 0.00156 -0.00170
Cu5 -0.00013 0.00051 0.00200
Cu6 0.00001 0.00004 -0.00374
Cu7 0.00022 0.00304 0.00323
Cu8 -0.00004 0.00504 -0.00309
Cu9 -0.00007 -0.00601 -0.00491
Cu10 0.00010 0.05928 -0.09863
Cu11 -0.00007 0.00588 0.01058
Cu12 -0.00017 -0.00790 0.04039

Cu10 moved by 0.00005 0.00380 -0.01451
O1 0.00007 -0.00006 0.00130
O2 0.00009 0.00064 -0.00504
O3 -0.00018 -0.00345 -0.00703
O4 0.00010 -0.00084 0.00106
O5 0.00009 0.00100 -0.00247
O6 0.00009 -0.00042 0.00146
O7 0.00047 0.00193 0.00181
O8 -0.00014 -0.00391 -0.00224
O9 0.00005 0.00105 0.00289
O10 -0.00007 0.00045 -0.00197
O11 0.00018 -0.00048 -0.00188
O12 -0.00011 0.00093 0.00173
O13 0.00004 0.00107 -0.00057
O14 0.00071 -0.00078 0.00087
O15 0.00004 0.00101 0.00359
O16 0.00003 0.00977 0.00353
O17 -0.00006 -0.00005 0.00408
O18 -0.00002 -0.00105 0.00015
O19 -0.00012 0.03270 -0.00047
O20 0.00000 -0.00133 0.00390
O21 0.00006 0.00115 -0.00041
O22 0.00046 -0.00112 0.00177
O23 0.00011 0.00134 0.00559
O24 -0.00016 -0.00058 -0.00053
Na1 0.00002 0.00007 -0.00071
Na2 0.00006 -0.00344 -0.00085
Na3 -0.00021 -0.00001 -0.00032
Na4 0.00007 -0.00062 0.00113
Na5 -0.00011 -0.00037 -0.00002
Na6 -0.00002 -0.00067 0.00131
Na7 0.00010 0.00165 -0.00056
Na8 -0.00001 -0.00019 0.00175
Na9 -0.00011 -0.00032 -0.00154
Na10 0.00016 -0.00066 -0.00059
Na11 -0.00011 0.00128 -0.00162
Na12 0.00007 -0.00176 -0.00087
Fe1 -0.00009 0.00011 -0.00183
Fe2 0.00008 -0.00253 0.00340
Fe3 -0.00008 0.00103 0.00027
Fe4 -0.00012 0.00134 -0.00328
Fe5 0.00009 -0.00157 0.00460
Fe6 -0.00010 -0.00068 0.00022
Fe7 0.00002 -0.00236 0.00028
Fe8 -0.00080 0.00161 -0.00472
Fe9 -0.00001 -0.00001 -0.00556
Fe10 -0.00004 -0.00054 0.01040
Fe11 -0.00005 0.00092 -0.00387
Fe12 0.00011 0.00152 -0.00670
Cu1 0.00016 0.00465 -0.03450
Cu2 0.00007 0.00216 0.00232
Cu3 -0.00030 -0.00433 -0.00135
Cu4 -0.00018 0.00363 -0.00324
Cu5 -0.00013 0.00109 -0.00098
Cu6 0.00002 0.00143 -0.00284
Cu7 0.00022 0.00466 0.00030
Cu8 -0.00007 0.00393 -0.00477
Cu9 0.00012 0.00544 0.00469
Cu10 -0.00024 -0.05134 0.09605
Cu11 -0.00006 -0.01110 -0.00704
Cu12 -0.00011 0.00682 -0.05026

Cu11 moved by 0.01500 0.00000 0.00000
O1 0.00007 -0.00008 0.00158
O2 0.00009 0.00075 -0.00182
O3 -0.00016 -0.00251 -0.00333
O4 0.00010 -0.00080 0.00127
O5 0.00009 0.00103 -0.00206
O6 0.00009 -0.00044 0.00122
O7 0.00048 0.00167 0.00140
O8 -0.00014 -0.00370 -0.00185
O9 0.00009 0.00134 0.00300
O10 -0.00008 -0.00020 -0.00199
O11 0.00019 -0.00074 -0.00214
O12 -0.00011 0.00129 0.00214
O13 0.00002 0.00139 -0.00064
O14 0.00069 -0.00068 0.00039
O15 0.00001 0.00089 0.00288
O16 -0.00031 0.00887 0.00294
O17 -0.00009 0.00042 0.00344
O18 0.00000 0.00061 -0.00060
O19 -0.00052 -0.00592 0.00110
O20 0.00094 0.00034 0.00415
O21 0.00006 0.00141 -0.00001
O22 0.00044 -0.00066 0.00075
O23 0.00090 -0.00096 0.00621
O24 -0.00015 -0.00057 -0.00021
Na1 0.00002 -0.00001 -0.00066
Na2 0.00006 -0.00356 -0.00104
Na3 -0.00022 0.00014 -0.00009
Na4 0.00007 -0.00055 0.00104
Na5 -0.00011 -0.00062 -0.00011
Na6 -0.00002 -0.00075 0.00091
Na7 0.00011 0.00132 -0.00077
Na8 -0.00001 -0.00072 0.00151
Na9 -0.00021 -0.00054 -0.00038
Na10 0.00016 -0.00105 -0.00040
Na11 -0.00011 0.00105 -0.00140
Na12 0.00142 -0.00174 -0.00071
Fe1 -0.00009 0.00004 -0.00220
Fe2 0.00007 0.00028 0.00370
Fe3 -0.00008 0.00104 -0.00021
Fe4 -0.00012 0.00130 -0.00253
Fe5 0.00009 -0.00172 0.00388
Fe6 -0.00011 -0.00041 0.00053
Fe7 0.00001 -0.00244 -0.00009
Fe8 -0.00067 0.00163 -0.00388
Fe9 -0.00008 -0.00056 -0.00429
Fe10 -0.00008 -0.00010 0.00198
Fe11 -0.00011 0.00029 -0.00374
Fe12 0.00013 -0.00198 -0.00222
Cu1 0.00029 -0.00473 0.00313
Cu2 0.00007 0.00252 0.00204
Cu3 -0.00033 -0.00402 -0.00121
Cu4 0.00013 0.00261 -0.00247
Cu5 -0.00031 0.00079 0.00049
Cu6 0.00051 0.00073 -0.00329
Cu7 0.00074 0.00400 0.00168
Cu8 0.03072 0.00344 -0.00397
Cu9 0.03269 -0.00073 0.00110
Cu10 -0.00039 0.00403 -0.00140
Cu11 -0.09977 -0.00221 0.00069
Cu12 0.03295 0.00034 -0.00361

Cu11 moved by -0.01500 0.00000 0.00000
O1 0.00007 -0.00008 0.00158
O2 0.00009 0.00076 -0.00182
O3 -0.00018 -0.00251 -0.00332
O4 0.00010 -0.00080 0.00127
O5 0.00009 0.00103 -0.00205
O6 0.00008 -0.00044 0.00122
O7 0.00046 0.00167 0.00140
O8 -0.00014 -0.00371 -0.00185
O9 0.00002 0.00134 0.00300
O10 -0.00007 -0.00020 -0.00199
O11 0.00017 -0.00074 -0.00213
O12 -0.00011 0.00130 0.00216
O13 0.00005 0.00140 -0.00064
O14 0.00069 -0.00068 0.00039
O15 0.00000 0.00090 0.00288
O16 0.00036 0.00888 0.00292
O17 -0.00002 0.00043 0.00344
O18 -0.00004 0.00061 -0.00059
O19 0.00024 -0.00593 0.00111
O20 -0.00096 0.00034 0.00413
O21 0.00006 0.00141 -0.00001
O22 0.00039 -0.00065 0.00074
O23 -0.00070 -0.00096 0.00619
O24 -0.00018 -0.00058 -0.00022
Na1 0.00002 -0.00001 -0.00066
Na2 0.00005 -0.00356 -0.00105
Na3 -0.00021 0.00014 -0.00009
Na4 0.00007 -0.00055 0.00104
Na5 -0.00011 -0.00062 -0.00012
Na6 -0.00002 -0.00075 0.00091
Na7 0.00009 0.00132 -0.00077
Na8 -0.00001 -0.00072 0.00151
Na9 -0.00002 -0.00054 -0.00037
Na10 0.00016 -0.00105 -0.00040
Na11 -0.00011 0.00105 -0.00140
Na12 -0.00126 -0.00185 -0.00092
Fe1 -0.00009 0.00003 -0.00221
Fe2 0.00009 0.00028 0.00370
Fe3 -0.00008 0.00104 -0.00022
Fe4 -0.00012 0.00130 -0.00254
Fe5 0.00009 -0.00172 0.00388
Fe6 -0.00010 -0.00042 0.00053
Fe7 0.00003 -0.00244 -0.00008
Fe8 -0.00073 0.00161 -0.00385
Fe9 0.00006 -0.00058 -0.00428
Fe10 -0.00002 -0.00010 0.00198
Fe11 0.00002 0.00028 -0.00376
Fe12 0.00010 -0.00200 -0.00222
Cu1 0.00000 -0.00473 0.00313
Cu2 0.00007 0.00252 0.00204
Cu3 -0.00026 -0.00403 -0.00121
Cu4 -0.00049 0.00261 -0.00247
Cu5 0.00005 0.00080 0.00049
Cu6 -0.00048 0.00073 -0.00329
Cu7 -0.00029 0.00401 0.00167
Cu8 -0.03083 0.00343 -0.00396
Cu9 -0.03264 -0.00069 0.00086
Cu10 0.00025 0.00404 -0.00138
Cu11 0.09965 -0.00202 0.00117
Cu12 -0.03324 0.00022 -0.00365

Cu11 moved by -0.00146 0.01493 -0.00001
O1 0.00007 -0.00004 0.00184
O2 0.00009 0.00065 -0.00177
O3 -0.00017 -0.00239 -0.00328
O4 0.00010 -0.00089 0.00151
O5 0.00009 0.00101 -0.00186
O6 0.00009 -0.00033 0.00111
O7 0.00046 0.00160 0.00119
O8 -0.00014 -0.00375 -0.00168
O9 0.00005 0.00161 0.00330
O10 -0.00007 -0.00021 -0.00194
O11 0.00018 -0.00076 -0.00227
O12 -0.00011 0.00147 0.00265
O13 0.00004 0.00141 -0.00077
O14 0.00069 -0.00045 0.00021
O15 -0.00001 0.00118 0.00237
O16 0.00006 0.00815 0.00261
O17 -0.00005 0.00083 0.00288
O18 -0.00002 0.00063 -0.00010
O19 -0.00011 -0.00476 0.00106
O20 -0.00012 0.00589 0.00513
O21 0.00006 0.00136 0.00014
O22 0.00043 -0.00019 0.00069
O23 0.00001 0.00439 0.00659
O24 -0.00016 -0.00067 0.00000
Na1 0.00002 -0.00017 -0.00069
Na2 0.00005 -0.00342 -0.00101
Na3 -0.00021 0.00017 0.00025
Na4 0.00007 -0.00061 0.00098
Na5 -0.00011 -0.00065 -0.00019
Na6 -0.00002 -0.00075 0.00085
Na7 0.00010 0.00126 -0.00095
Na8 -0.00001 -0.00075 0.00144
Na9 -0.00010 -0.00014 -0.00083
Na10 0.00016 -0.00121 -0.00040
Na11 -0.00011 0.00081 -0.00135
Na12 0.00000 -0.00045 0.00029
Fe1 -0.00009 -0.00001 -0.00267
Fe2 0.00008 0.00045 0.00366
Fe3 -0.00008 0.00111 -0.00055
Fe4 -0.00012 0.00105 -0.00207
Fe5 0.00009 -0.00165 0.00358
Fe6 -0.00010 -0.00040 0.00063
Fe7 0.00002 -0.00219 -0.00028
Fe8 -0.00072 0.00128 -0.00347
Fe9 -0.00001 0.00001 -0.00278
Fe10 -0.00005 0.00054 0.00181
Fe11 -0.00004 -0.00020 -0.00399
Fe12 0.00012 -0.00144 -0.00323
Cu1 0.00013 -0.00447 0.00337
Cu2 0.00007 0.00251 0.00192
Cu3 -0.00029 -0.00384 -0.00117
Cu4 -0.00021 0.00244 -0.00227
Cu5 -0.00012 0.00065 0.00042
Cu6 -0.00003 0.00169 -0.00373
Cu7 0.00018 0.00337 0.00052
Cu8 -0.00283 0.05455 0.00417
Cu9 -0.00313 -0.00314 -0.01168
Cu10 -0.00005 0.00959 0.00903
Cu11 0.00954 -0.12805 -0.00935
Cu12 -0.00353 0.05612 -0.00006

Cu11 moved by 0.00146 -0.01493 0.00001
O1 0.00007 -0.00012 0.00132
O2 0.00009 0.00085 -0.00190
O3 -0.00017 -0.00262 -0.00338
O4 0.00010 -0.00071 0.00104
O5 0.00009 0.00105 -0.00225
O6 0.00009 -0.00055 0.00134
O7 0.00047 0.00176 0.00163
O8 -0.00014 -0.00367 -0.00202
O9 0.00006 0.00107 0.00269
O10 -0.00007 -0.00019 -0.00205
O11 0.00018 -0.00071 -0.00201
O12 -0.00011 0.00114 0.00165
O13 0.00004 0.00137 -0.00051
O14 0.00069 -0.00092 0.00059
O15 0.00002 0.00060 0.00341
O16 0.00000 0.00954 0.00325
O17 -0.00006 0.00002 0.00399
O18 -0.00002 0.00058 -0.00110
O19 -0.00018 -0.00709 0.00113
O20 0.00010 -0.00521 0.00311
O21 0.00006 0.00146 -0.00016
O22 0.00040 -0.00114 0.00082
O23 0.00018 -0.00633 0.00580
O24 -0.00016 -0.00046 -0.00044
Na1 0.00002 0.00015 -0.00063
Na2 0.00006 -0.00370 -0.00109
Na3 -0.00021 0.00012 -0.00044
Na4 0.00007 -0.00049 0.00110
Na5 -0.00011 -0.00058 -0.00004
Na6 -0.00002 -0.00075 0.00097
Na7 0.00010 0.00139 -0.00057
Na8 -0.00001 -0.00068 0.00159
Na9 -0.00012 -0.00086 0.00002
Na10 0.00016 -0.00088 -0.00040
Na11 -0.00011 0.00129 -0.00145
Na12 0.00016 -0.00311 -0.00190
Fe1 -0.00009 0.00007 -0.00175
Fe2 0.00008 0.00010 0.00377
Fe3 -0.00008 0.00097 0.00010
Fe4 -0.00013 0.00155 -0.00303
Fe5 0.00009 -0.00178 0.00419
Fe6 -0.00010 -0.00045 0.00043
Fe7 0.00001 -0.00269 0.00010
Fe8 -0.00069 0.00196 -0.00428
Fe9 -0.00001 -0.00114 -0.00577
Fe10 -0.00005 -0.00074 0.00217
Fe11 -0.00005 0.00075 -0.00352
Fe12 0.00011 -0.00251 -0.00119
Cu1 0.00016 -0.00502 0.00287
Cu2 0.00008 0.00251 0.00216
Cu3 -0.00030 -0.00423 -0.00125
Cu4 -0.00015 0.00277 -0.00265
Cu5 -0.00015 0.00094 0.00058
Cu6 0.00007 -0.00034 -0.00280
Cu7 0.00027 0.00467 0.00278
Cu8 0.00313 -0.04849 -0.01211
Cu9 0.00327 0.00243 0.01152
Cu10 -0.00008 -0.00130 -0.01127
Cu11 -0.00977 0.12302 0.01264
Cu12 0.00281 -0.05483 -0.00696

Cu11 moved by -0.00005 -0.00380 0.01451
O1 0.00007 0.00004 0.00211
O2 0.00009 0.00095 -0.00155
O3 -0.00018 -0.00329 -0.00349
O4 0.00010 -0.00106 0.00138
O5 0.00009 0.00102 -0.00183
O6 0.00009 -0.00028 0.00140
O7 0.00046 0.00163 0.00163
O8 -0.00014 -0.00378 -0.00160
O9 0.00005 0.00166 0.00308
O10 -0.00007 -0.00008 -0.00199
O11 0.00018 -0.00053 -0.00160
O12 -0.00011 0.00213 0.00356
O13 0.00004 0.00134 -0.00093
O14 0.00070 -0.00052 0.00050
O15 0.00001 0.00114 0.00319
O16 0.00003 0.00853 0.00336
O17 -0.00006 0.00075 0.00308
O18 -0.00002 0.00079 -0.00110
O19 -0.00014 -0.00466 0.00267
O20 -0.00002 0.00248 0.00434
O21 0.00006 0.00139 0.00007
O22 0.00042 -0.00079 0.00075
O23 0.00010 -0.00423 0.00562
O24 -0.00016 -0.00083 -0.00018
Na1 0.00002 -0.00020 -0.00075
Na2 0.00006 -0.00312 -0.00126
Na3 -0.00021 -0.00021 0.00011
Na4 0.00007 -0.00067 0.00093
Na5 -0.00011 -0.00066 -0.00028
Na6 -0.00002 -0.00081 0.00084
Na7 0.00010 0.00177 -0.00093
Na8 -0.00001 -0.00077 0.00154
Na9 -0.00011 -0.00013 -0.00019
Na10 0.00016 -0.00109 -0.00031
Na11 -0.00011 0.00091 -0.00141
Na12 0.00017 -0.00059 0.00237
Fe1 -0.00009 -0.00019 -0.00314
Fe2 0.00008 -0.00001 0.00359
Fe3 -0.00008 0.00116 -0.00066
Fe4 -0.00012 0.00122 -0.00265
Fe5 0.00009 -0.00163 0.00360
Fe6 -0.00010 -0.00057 0.00020
Fe7 0.00002 -0.00216 -0.00005
Fe8 -0.00072 0.00175 -0.00415
Fe9 -0.00001 -0.00072 -0.00299
Fe10 -0.00005 -0.00063 0.00152
Fe11 -0.00005 -0.00070 -0.00367
Fe12 0.00011 -0.00215 -0.00112
Cu1 0.00016 -0.00506 0.00416
Cu2 0.00007 0.00267 0.00126
Cu3 -0.00029 -0.00357 -0.00165
Cu4 -0.00018 0.00280 -0.00326
Cu5 -0.00012 0.00071 -0.00017
Cu6 0.00002 0.00109 -0.00428
Cu7 0.00022 0.00397 0.00451
Cu8 -0.00016 -0.00915 -0.00669
Cu9 0.00004 -0.01251 0.05302
Cu10 -0.00009 0.01190 0.00745
Cu11 0.00007 0.01900 -0.06292
Cu12 -0.00025 -0.00563 -0.00519

Cu11 moved by 0.00005 0.00380 -0.01451
O1 0.00007 -0.00020 0.00104
O2 0.00009 0.00056 -0.00210
O3 -0.00016 -0.00172 -0.00317
O4 0.00010 -0.00052 0.00116
O5 0.00009 0.00105 -0.00228
O6 0.00009 -0.00060 0.00104
O7 0.00047 0.00172 0.00120
O8 -0.00014 -0.00364 -0.00210
O9 0.00005 0.00102 0.00291
O10 -0.00007 -0.00033 -0.00199
O11 0.00019 -0.00093 -0.00266
O12 -0.00011 0.00046 0.00071
O13 0.00004 0.00144 -0.00035
O14 0.00069 -0.00084 0.00029
O15 0.00000 0.00063 0.00257
O16 0.00003 0.00923 0.00255
O17 -0.00006 0.00009 0.00381
O18 -0.00002 0.00042 -0.00009
O19 -0.00015 -0.00722 -0.00043
O20 0.00000 -0.00178 0.00395
O21 0.00006 0.00143 -0.00010
O22 0.00041 -0.00053 0.00075
O23 0.00010 0.00225 0.00678
O24 -0.00016 -0.00031 -0.00026
Na1 0.00002 0.00018 -0.00057
Na2 0.00006 -0.00401 -0.00083
Na3 -0.00021 0.00051 -0.00029
Na4 0.00007 -0.00043 0.00115
Na5 -0.00011 -0.00058 0.00004
Na6 -0.00002 -0.00068 0.00098
Na7 0.00010 0.00087 -0.00060
Na8 -0.00001 -0.00067 0.00148
Na9 -0.00012 -0.00089 -0.00059
Na10 0.00016 -0.00101 -0.00049
Na11 -0.00011 0.00119 -0.00139
Na12 -0.00001 -0.00305 -0.00406
Fe1 -0.00009 0.00026 -0.00126
Fe2 0.00008 0.00058 0.00382
Fe3 -0.00008 0.00091 0.00023
Fe4 -0.00012 0.00139 -0.00243
Fe5 0.00009 -0.00180 0.00417
Fe6 -0.00010 -0.00027 0.00086
Fe7 0.00002 -0.00272 -0.00012
Fe8 -0.00069 0.00148 -0.00358
Fe9 -0.00001 -0.00038 -0.00560
Fe10 -0.00005 0.00043 0.00244
Fe11 -0.00005 0.00129 -0.00381
Fe12 0.00012 -0.00185 -0.00332
Cu1 0.00013 -0.00440 0.00210
Cu2 0.00008 0.00234 0.00284
Cu3 -0.00029 -0.00447 -0.00079
Cu4 -0.00018 0.00240 -0.00169
Cu5 -0.00014 0.00086 0.00115
Cu6 0.00002 0.00028 -0.00232
Cu7 0.00022 0.00404 -0.00118
Cu8 0.00004 0.01836 -0.00128
Cu9 0.00001 0.01104 -0.05042
Cu10 -0.00006 -0.00331 -0.00972
Cu11 -0.00018 -0.02338 0.06389
Cu12 -0.00004 0.00364 -0.00223

Cu12 moved by 0.01500 0.00000 0.00000
O1 0.00007 -0.00008 0.00157
O2 0.00011 0.00074 -0.00183
O3 -0.00043 -0.00251 -0.00334
O4 0.00010 -0.00079 0.00126
O5 0.00009 0.00103 -0.00206
O6 0.00008 -0.00044 0.00121
O7 0.00048 0.00166 0.00139
O8 -0.00014 -0.00370 -0.00185
O9 0.00007 0.00134 0.00299
O10 -0.00007 -0.00020 -0.00200
O11 0.00016 -0.00074 -0.00214
O12 -0.00011 0.00130 0.00215
O13 0.00004 0.00141 -0.00063
O14 0.00064 -0.00065 0.00040
O15 0.00002 0.00088 0.00287
O16 -0.00038 0.00891 0.00295
O17 -0.00005 0.00044 0.00345
O18 0.00023 0.00060 -0.00054
O19 -0.00300 -0.00600 0.00110
O20 -0.00010 0.00034 0.00413
O21 0.00006 0.00141 -0.00001
O22 0.00099 -0.00052 0.00077
O23 0.00569 -0.00128 0.00629
O24 -0.00014 -0.00057 -0.00022
Na1 0.00002 -0.00001 -0.00066
Na2 0.00005 -0.00356 -0.00104
Na3 -0.00021 0.00014 -0.00008
Na4 0.00007 -0.00055 0.00104
Na5 -0.00011 -0.00062 -0.00011
Na6 -0.00002 -0.00075 0.00091
Na7 0.00013 0.00132 -0.00077
Na8 -0.00001 -0.00072 0.00150
Na9 0.00674 -0.00049 -0.00048
Na10 0.00017 -0.00107 -0.00041
Na11 -0.00011 0.00104 -0.00139
Na12 0.00016 -0.00177 -0.00078
Fe1 -0.00009 0.00003 -0.00220
Fe2 0.00007 0.00028 0.00371
Fe3 -0.00008 0.00104 -0.00021
Fe4 -0.00011 0.00130 -0.00252
Fe5 0.00009 -0.00172 0.00388
Fe6 -0.00010 -0.00042 0.00054
Fe7 0.00001 -0.00245 -0.00009
Fe8 -0.00034 0.00142 -0.00376
Fe9 -0.00008 -0.00057 -0.00430
Fe10 0.00029 -0.00007 0.00197
Fe11 -0.00006 0.00028 -0.00375
Fe12 0.00168 -0.00195 -0.00237
Cu1 0.00115 -0.00474 0.00314
Cu2 0.00005 0.00252 0.00204
Cu3 -0.00031 -0.00403 -0.00121
Cu4 -0.00005 0.00261 -0.00249
Cu5 -0.00017 0.00079 0.00049
Cu6 0.00137 0.00075 -0.00333
Cu7 0.00025 0.00401 0.00168
Cu8 0.00118 0.00446 -0.00392
Cu9 0.00176 -0.00052 0.00001
Cu10 0.02378 0.00383 -0.00051
Cu11 0.03303 -0.00339 0.00191
Cu12 -0.07449 0.00083 -0.00456

Cu12 moved by -0.01500 0.00000 0.00000
O1 0.00007 -0.00008 0.00158
O2 0.00007 0.00074 -0.00184
O3 0.00010 -0.00251 -0.00334
O4 0.00010 -0.00080 0.00127
O5 0.00009 0.00103 -0.00206
O6 0.00009 -0.00043 0.00121
O7 0.00045 0.00167 0.00139
O8 -0.00014 -0.00370 -0.00185
O9 0.00003 0.00134 0.00300
O10 -0.00008 -0.00020 -0.00200
O11 0.00020 -0.00074 -0.00215
O12 -0.00011 0.00129 0.00215
O13 0.00003 0.00140 -0.00064
O14 0.00074 -0.00070 0.00036
O15 -0.00001 0.00091 0.00285
O16 0.00044 0.00889 0.00294
O17 -0.00006 0.00042 0.00345
O18 -0.00027 0.00062 -0.00056
O19 0.00271 -0.00596 0.00111
O20 0.00007 0.00035 0.00414
O21 0.00006 0.00141 -0.00001
O22 -0.00016 -0.00074 0.00073
O23 -0.00549 -0.00109 0.00631
O24 -0.00018 -0.00058 -0.00022
Na1 0.00002 -0.00001 -0.00066
Na2 0.00006 -0.00356 -0.00104
Na3 -0.00021 0.00014 -0.00009
Na4 0.00007 -0.00055 0.00104
Na5 -0.00011 -0.00062 -0.00011
Na6 -0.00002 -0.00075 0.00091
Na7 0.00007 0.00132 -0.00077
Na8 -0.00001 -0.00072 0.00151
Na9 -0.00697 -0.00046 -0.00052
Na10 0.00015 -0.00105 -0.00039
Na11 -0.00011 0.00105 -0.00140
Na12 -0.00001 -0.00177 -0.00079
Fe1 -0.00009 0.00004 -0.00221
Fe2 0.00008 0.00028 0.00372
Fe3 -0.00008 0.00104 -0.00021
Fe4 -0.00013 0.00129 -0.00252
Fe5 0.00009 -0.00172 0.00389
Fe6 -0.00011 -0.00042 0.00055
Fe7 0.00002 -0.00244 -0.00008
Fe8 -0.00107 0.00177 -0.00391
Fe9 0.00006 -0.00057 -0.00429
Fe10 -0.00039 -0.00008 0.00198
Fe11 -0.00003 0.00029 -0.00376
Fe12 -0.00145 -0.00199 -0.00226
Cu1 -0.00086 -0.00474 0.00313
Cu2 0.00010 0.00252 0.00204
Cu3 -0.00028 -0.00404 -0.00121
Cu4 -0.00031 0.00261 -0.00248
Cu5 -0.00009 0.00080 0.00049
Cu6 -0.00134 0.00075 -0.00331
Cu7 0.00020 0.00401 0.00168
Cu8 -0.00129 0.00447 -0.00393
Cu9 -0.00170 -0.00051 0.00001
Cu10 -0.02392 0.00385 -0.00062
Cu11 -0.03316 -0.00353 0.00186
Cu12 0.07419 0.00060 -0.00423

Cu12 moved by -0.00146 0.01493 -0.00001
O1 0.00007 -0.00072 0.00100
O2 0.00009 0.00089 -0.00621
O3 -0.00015 0.00204 -0.00545
O4 0.00010 -0.00135 0.00058
O5 0.00009 0.00034 -0.00276
O6 0.00008 -0.00099 0.00253
O7 0.00048 0.00309 0.00465
O8 -0.00014 -0.00434 -0.00232
O9 0.00005 -0.00001 0.00257
O10 -0.00007 0.00018 -0.00267
O11 0.00017 0.00121 -0.00190
O12 -0.00011 0.00009 0.00143
O13 0.00003 -0.00166 -0.00087
O14 0.00088 -0.00244 0.00332
O15 0.00044 0.00076 0.00952
O16 0.00006 0.00660 0.00285
O17 -0.00006 -0.00236 0.00340
O18 -0.00009 -0.00270 -0.00761
O19 0.00013 0.00444 -0.00427
O20 -0.00001 -0.00238 0.00340
O21 0.00006 -0.00031 -0.00073
O22 0.00031 -0.00770 0.00324
O23 -0.00063 0.07526 -0.02680
O24 -0.00016 -0.00179 -0.00026
Na1 0.00002 0.00102 -0.00077
Na2 0.00005 -0.00298 -0.00032
Na3 -0.00022 -0.00164 -0.00166
Na4 0.00007 -0.00004 0.00129
Na5 -0.00011 -0.00040 0.00001
Na6 -0.00002 0.00001 0.00178
Na7 0.00010 0.00185 -0.00097
Na8 -0.00001 0.00138 0.00291
Na9 -0.00079 -0.00643 -0.01106
Na10 0.00017 0.00211 0.00021
Na11 -0.00011 0.00347 -0.00198
Na12 0.00007 -0.00194 -0.00094
Fe1 -0.00009 0.00090 -0.00135
Fe2 0.00008 -0.00203 0.00630
Fe3 -0.00008 0.00160 0.00068
Fe4 -0.00006 0.00298 -0.00780
Fe5 0.00009 -0.00060 0.00460
Fe6 -0.00010 -0.00118 -0.00065
Fe7 0.00002 -0.00006 -0.00016
Fe8 -0.00120 0.00696 -0.01216
Fe9 0.00001 0.00231 -0.00462
Fe10 -0.00008 0.00042 0.01505
Fe11 -0.00004 0.00221 -0.00325
Fe12 -0.00008 0.02506 0.00849
Cu1 0.00005 -0.00622 0.00173
Cu2 0.00008 0.00254 0.00196
Cu3 -0.00030 -0.00484 -0.00227
Cu4 -0.00019 0.00252 -0.00234
Cu5 -0.00013 -0.00067 -0.00006
Cu6 -0.00012 0.00199 -0.00320
Cu7 0.00022 0.00368 0.00191
Cu8 -0.00017 0.00832 -0.00376
Cu9 -0.00014 0.00280 -0.00182
Cu10 -0.00237 -0.00857 -0.01238
Cu11 -0.00304 0.05162 0.01149
Cu12 0.00694 -0.15446 0.03826

Cu12 moved by 0.00146 -0.01493 0.00001
O1 0.00007 0.00056 0.00216
O2 0.00009 0.00061 0.00259
O3 -0.00019 -0.00708 -0.00121
O4 0.00010 -0.00023 0.00197
O5 0.00009 0.00173 -0.00134
O6 0.00009 0.00011 -0.00010
O7 0.00046 0.00024 -0.00184
O8 -0.00014 -0.00307 -0.00138
O9 0.00005 0.00270 0.00343
O10 -0.00007 -0.00059 -0.00132
O11 0.00019 -0.00269 -0.00236
O12 -0.00011 0.00252 0.00286
O13 0.00005 0.00447 -0.00041
O14 0.00050 0.00108 -0.00255
O15 -0.00043 0.00100 -0.00378
O16 -0.00001 0.01120 0.00301
O17 -0.00005 0.00321 0.00348
O18 0.00004 0.00392 0.00646
O19 -0.00040 -0.01624 0.00677
O20 -0.00001 0.00307 0.00489
O21 0.00006 0.00314 0.00070
O22 0.00052 0.00646 -0.00178
O23 0.00092 -0.07031 0.03545
O24 -0.00016 0.00064 -0.00017
Na1 0.00002 -0.00104 -0.00056
Na2 0.00006 -0.00415 -0.00179
Na3 -0.00021 0.00194 0.00148
Na4 0.00007 -0.00106 0.00079
Na5 -0.00011 -0.00085 -0.00025
Na6 -0.00002 -0.00151 0.00003
Na7 0.00010 0.00080 -0.00058
Na8 -0.00001 -0.00283 0.00010
Na9 0.00054 0.00528 0.01041
Na10 0.00015 -0.00423 -0.00101
Na11 -0.00011 -0.00138 -0.00081
Na12 0.00009 -0.00162 -0.00062
Fe1 -0.00009 -0.00084 -0.00307
Fe2 0.00007 0.00261 0.00110
Fe3 -0.00008 0.00047 -0.00113
Fe4 -0.00018 -0.00037 0.00274
Fe5 0.00009 -0.00284 0.00316
Fe6 -0.00010 0.00035 0.00171
Fe7 0.00001 -0.00483 0.00001
Fe8 -0.00021 -0.00372 0.00449
Fe9 -0.00003 -0.00345 -0.00396
Fe10 -0.00002 -0.00056 -0.01108
Fe11 -0.00006 -0.00165 -0.00424
Fe12 0.00030 -0.02878 -0.01299
Cu1 0.00024 -0.00323 0.00454
Cu2 0.00007 0.00248 0.00211
Cu3 -0.00028 -0.00319 -0.00016
Cu4 -0.00017 0.00269 -0.00261
Cu5 -0.00013 0.00225 0.00105
Cu6 0.00015 -0.00053 -0.00338
Cu7 0.00023 0.00431 0.00138
Cu8 0.00007 0.00064 -0.00410
Cu9 0.00019 -0.00407 0.00210
Cu10 0.00231 0.01690 0.00947
Cu11 0.00333 -0.05934 -0.00800
Cu12 -0.00780 0.14874 -0.04205

Cu12 moved by -0.00005 -0.00380 0.01451
O1 0.00007 0.00005 0.00123
O2 0.00009 -0.00077 -0.00261
O3 -0.00016 -0.00229 -0.00406
O4 0.00010 -0.00032 0.00118
O5 0.00009 0.00090 -0.00204
O6 0.00009 -0.00023 -0.00003
O7 0.00047 0.00158 -0.00012
O8 -0.00014 -0.00355 -0.00163
O9 0.00005 0.00173 0.00268
O10 -0.00007 -0.00034 -0.00280
O11 0.00018 -0.00101 -0.00301
O12 -0.00011 0.00147 0.00164
O13 0.00004 0.00204 0.00005
O14 0.00062 0.00003 -0.00127
O15 -0.00023 0.00096 -0.00058
O16 0.00003 0.00879 0.00272
O17 -0.00006 0.00122 0.00344
O18 0.00001 0.00009 0.00596
O19 -0.00013 -0.00699 0.00164
O20 -0.00001 0.00012 0.00378
O21 0.00006 0.00137 0.00050
O22 0.00057 0.00326 0.00047
O23 0.00022 -0.04300 0.03231
O24 -0.00016 -0.00025 0.00025
Na1 0.00002 -0.00025 -0.00035
Na2 0.00006 -0.00402 -0.00091
Na3 -0.00021 0.00105 0.00079
Na4 0.00007 -0.00049 0.00128
Na5 -0.00011 -0.00106 -0.00032
Na6 -0.00002 -0.00042 0.00094
Na7 0.00010 0.00093 -0.00092
Na8 -0.00001 -0.00072 0.00074
Na9 -0.00013 -0.00345 0.02093
Na10 0.00015 -0.00205 -0.00101
Na11 -0.00011 0.00018 -0.00103
Na12 0.00008 -0.00305 -0.00116
Fe1 -0.00009 -0.00033 -0.00156
Fe2 0.00008 0.00068 0.00502
Fe3 -0.00008 0.00087 -0.00013
Fe4 -0.00016 0.00047 0.00048
Fe5 0.00009 -0.00172 0.00344
Fe6 -0.00010 -0.00033 0.00223
Fe7 0.00002 -0.00277 -0.00103
Fe8 -0.00059 -0.00134 0.00087
Fe9 -0.00001 -0.00130 -0.00471
Fe10 -0.00005 0.00656 0.00382
Fe11 -0.00005 -0.00019 -0.00334
Fe12 0.00012 -0.00879 -0.01972
Cu1 0.00015 -0.00463 0.00475
Cu2 0.00007 0.00226 0.00176
Cu3 -0.00031 -0.00285 -0.00070
Cu4 -0.00018 0.00280 -0.00231
Cu5 -0.00013 0.00039 0.00046
Cu6 0.00001 0.00019 -0.00263
Cu7 0.00022 0.00222 0.00218
Cu8 -0.00006 0.00395 -0.00420
Cu9 0.00003 -0.00073 0.00088
Cu10 -0.00009 -0.00938 0.04369
Cu11 -0.00017 -0.01297 -0.00113
Cu12 -0.00008 0.07527 -0.08695

Cu12 moved by 0.00005 0.00380 -0.01451
O1 0.00007 -0.00021 0.00193
O2 0.00009 0.00228 -0.00104
O3 -0.00017 -0.00273 -0.00259
O4 0.00010 -0.00127 0.00136
O5 0.00009 0.00117 -0.00207
O6 0.00008 -0.00065 0.00246
O7 0.00046 0.00173 0.00291
O8 -0.00014 -0.00386 -0.00207
O9 0.00005 0.00095 0.00331
O10 -0.00007 -0.00006 -0.00119
O11 0.00018 -0.00046 -0.00125
O12 -0.00011 0.00114 0.00266
O13 0.00004 0.00077 -0.00133
O14 0.00076 -0.00138 0.00203
O15 0.00024 0.00083 0.00629
O16 0.00003 0.00900 0.00316
O17 -0.00006 -0.00036 0.00344
O18 -0.00005 0.00111 -0.00708
O19 -0.00016 -0.00497 0.00057
O20 -0.00001 0.00056 0.00450
O21 0.00006 0.00146 -0.00052
O22 0.00027 -0.00451 0.00102
O23 -0.00003 0.04425 -0.02070
O24 -0.00016 -0.00090 -0.00069
Na1 0.00002 0.00023 -0.00097
Na2 0.00006 -0.00311 -0.00119
Na3 -0.00022 -0.00075 -0.00095
Na4 0.00007 -0.00061 0.00080
Na5 -0.00011 -0.00018 0.00009
Na6 -0.00002 -0.00108 0.00088
Na7 0.00010 0.00172 -0.00062
Na8 -0.00001 -0.00072 0.00228
Na9 -0.00009 0.00265 -0.02230
Na10 0.00017 -0.00007 0.00021
Na11 -0.00011 0.00190 -0.00176
Na12 0.00008 -0.00050 -0.00038
Fe1 -0.00009 0.00039 -0.00286
Fe2 0.00008 -0.00012 0.00239
Fe3 -0.00008 0.00120 -0.00031
Fe4 -0.00009 0.00212 -0.00551
Fe5 0.00009 -0.00172 0.00432
Fe6 -0.00011 -0.00050 -0.00116
Fe7 0.00002 -0.00211 0.00088
Fe8 -0.00082 0.00455 -0.00854
Fe9 -0.00001 0.00017 -0.00387
Fe10 -0.00004 -0.00668 0.00015
Fe11 -0.00005 0.00076 -0.00415
Fe12 0.00011 0.00468 0.01519
Cu1 0.00014 -0.00484 0.00151
Cu2 0.00008 0.00275 0.00232
Cu3 -0.00028 -0.00517 -0.00174
Cu4 -0.00018 0.00242 -0.00267
Cu5 -0.00013 0.00119 0.00052
Cu6 0.00002 0.00130 -0.00399
Cu7 0.00022 0.00579 0.00113
Cu8 -0.00005 0.00504 -0.00365
Cu9 0.00003 -0.00051 -0.00069
Cu10 -0.00005 0.01694 -0.04392
Cu11 0.00004 0.00853 0.00503
Cu12 -0.00020 -0.07972 0.07824
```

### The stretched cell

Its vectors, as rows in Å, are:

```
 3.0419   0.0005   0.0001
-1.5036  15.4259  -0.0226
-0.0547  -4.0563  15.3897
```

It returned this stress in GPa, positive in tension:

```
 1.0865  -0.0001   0.0004
-0.0001   1.0950  -0.0007
 0.0004  -0.0007   1.1320
```

So its pressure is -1.1022 GPa from the relaxed cell's -0.0023, at a volume +1.20% from it. The largest force left on an atom is 8.0 meV/Å. Its displaced cells returned these forces in eV/Å, with the shifts in Å:

```
at rest
O1 0.00005 -0.00018 0.00141
O2 0.00008 0.00028 0.00121
O3 -0.00014 0.00000 0.00260
O4 0.00004 0.00034 0.00135
O5 0.00008 0.00106 -0.00088
O6 0.00008 -0.00184 0.00075
O7 0.00049 -0.00107 0.00068
O8 -0.00010 -0.00172 -0.00034
O9 0.00004 0.00170 0.00148
O10 -0.00007 -0.00176 0.00021
O11 0.00023 -0.00298 -0.00107
O12 -0.00008 0.00302 0.00144
O13 0.00003 -0.00018 0.00075
O14 0.00058 -0.00168 -0.00140
O15 -0.00011 -0.00026 0.00052
O16 -0.00001 -0.00358 -0.00187
O17 -0.00002 0.00022 0.00008
O18 -0.00002 0.00125 -0.00190
O19 -0.00011 0.00793 0.00064
O20 0.00000 0.00364 0.00020
O21 0.00003 0.00098 0.00233
O22 0.00025 -0.00029 -0.00144
O23 0.00017 -0.00230 0.00131
O24 -0.00015 -0.00008 0.00295
Na1 0.00000 0.00074 -0.00008
Na2 0.00004 -0.00433 -0.00104
Na3 -0.00020 0.00048 0.00192
Na4 0.00005 0.00010 0.00093
Na5 -0.00007 -0.00365 -0.00055
Na6 -0.00001 -0.00049 0.00022
Na7 0.00010 -0.00252 -0.00229
Na8 -0.00003 -0.00039 0.00101
Na9 -0.00011 0.00094 -0.00007
Na10 0.00009 -0.00027 0.00034
Na11 -0.00011 0.00170 -0.00025
Na12 0.00007 -0.00353 -0.00169
Fe1 -0.00010 -0.00090 -0.00135
Fe2 0.00007 0.00426 -0.00035
Fe3 -0.00007 0.00040 -0.00118
Fe4 -0.00015 0.00291 0.00054
Fe5 0.00009 -0.00210 0.00019
Fe6 -0.00011 0.00328 0.00000
Fe7 0.00001 -0.00080 -0.00589
Fe8 -0.00043 0.00203 -0.00135
Fe9 0.00001 -0.00141 0.00087
Fe10 -0.00004 -0.00030 -0.00274
Fe11 -0.00006 -0.00206 -0.00146
Fe12 0.00014 -0.00283 0.00298
Cu1 0.00013 0.00136 -0.00066
Cu2 0.00001 0.00118 0.00288
Cu3 -0.00036 0.00300 -0.00223
Cu4 -0.00014 0.00074 -0.00117
Cu5 -0.00019 -0.00164 -0.00003
Cu6 0.00002 0.00263 -0.00052
Cu7 0.00024 0.00017 -0.00010
Cu8 0.00001 -0.00368 0.00205
Cu9 0.00009 -0.00026 -0.00326
Cu10 -0.00010 -0.00094 -0.00140
Cu11 -0.00005 0.00019 0.00063
Cu12 -0.00018 0.00354 0.00408

O1 moved by 0.01500 0.00000 0.00000
O1 -0.11159 -0.00263 -0.00198
O2 0.00008 0.00029 0.00122
O3 -0.00014 0.00001 0.00261
O4 0.01715 0.00064 0.00115
O5 0.00731 0.00106 -0.00085
O6 0.00096 -0.00180 0.00074
O7 0.00054 -0.00105 0.00068
O8 0.00065 -0.00179 -0.00029
O9 0.00732 0.00154 0.00182
O10 -0.00019 -0.00173 0.00022
O11 0.00023 -0.00296 -0.00107
O12 0.00557 0.00295 0.00129
O13 0.00005 -0.00019 0.00078
O14 0.00058 -0.00169 -0.00141
O15 -0.00011 -0.00026 0.00052
O16 0.00001 -0.00358 -0.00184
O17 0.00015 0.00021 0.00013
O18 -0.00002 0.00125 -0.00189
O19 -0.00011 0.00793 0.00065
O20 0.00029 0.00365 0.00025
O21 0.00021 0.00097 0.00236
O22 0.00025 -0.00030 -0.00144
O23 0.00017 -0.00230 0.00131
O24 -0.00004 -0.00009 0.00298
Na1 0.00182 0.00075 -0.00005
Na2 0.00020 -0.00434 -0.00102
Na3 -0.00020 0.00048 0.00192
Na4 0.01318 0.00003 0.00088
Na5 -0.00004 -0.00364 -0.00054
Na6 0.00005 -0.00050 0.00020
Na7 0.00011 -0.00251 -0.00229
Na8 -0.00003 -0.00039 0.00100
Na9 -0.00011 0.00094 -0.00006
Na10 0.00009 -0.00026 0.00034
Na11 -0.00009 0.00172 -0.00026
Na12 0.00004 -0.00355 -0.00171
Fe1 0.04487 0.00143 0.00203
Fe2 0.00008 0.00424 -0.00036
Fe3 0.01200 0.00054 -0.00119
Fe4 -0.00012 0.00290 0.00055
Fe5 0.00026 -0.00209 0.00013
Fe6 -0.00010 0.00326 0.00000
Fe7 0.00000 -0.00079 -0.00593
Fe8 -0.00043 0.00203 -0.00135
Fe9 0.00002 -0.00140 0.00082
Fe10 -0.00004 -0.00031 -0.00275
Fe11 -0.00050 -0.00207 -0.00152
Fe12 0.00014 -0.00283 0.00297
Cu1 0.00013 0.00135 -0.00067
Cu2 0.00001 0.00117 0.00287
Cu3 -0.00036 0.00299 -0.00223
Cu4 -0.00014 0.00074 -0.00117
Cu5 -0.00018 -0.00164 -0.00004
Cu6 0.00002 0.00263 -0.00052
Cu7 0.00024 0.00017 -0.00010
Cu8 0.00001 -0.00369 0.00204
Cu9 0.00009 -0.00026 -0.00326
Cu10 -0.00010 -0.00094 -0.00140
Cu11 -0.00005 0.00019 0.00063
Cu12 -0.00018 0.00354 0.00408

O1 moved by -0.01500 0.00000 0.00000
O1 0.11160 -0.00063 0.00070
O2 0.00009 0.00029 0.00122
O3 -0.00013 0.00001 0.00261
O4 -0.01707 0.00065 0.00116
O5 -0.00715 0.00111 -0.00101
O6 -0.00079 -0.00188 0.00074
O7 0.00043 -0.00107 0.00067
O8 -0.00086 -0.00180 -0.00025
O9 -0.00725 0.00166 0.00154
O10 0.00005 -0.00172 0.00023
O11 0.00023 -0.00297 -0.00108
O12 -0.00573 0.00304 0.00142
O13 0.00002 -0.00019 0.00078
O14 0.00057 -0.00169 -0.00140
O15 -0.00011 -0.00026 0.00052
O16 -0.00003 -0.00358 -0.00185
O17 -0.00020 0.00021 0.00011
O18 -0.00002 0.00125 -0.00189
O19 -0.00011 0.00793 0.00065
O20 -0.00028 0.00365 0.00023
O21 -0.00014 0.00098 0.00236
O22 0.00025 -0.00030 -0.00144
O23 0.00017 -0.00230 0.00132
O24 -0.00026 -0.00009 0.00298
Na1 -0.00183 0.00078 -0.00009
Na2 -0.00012 -0.00434 -0.00102
Na3 -0.00020 0.00048 0.00192
Na4 -0.01309 -0.00070 0.00022
Na5 -0.00009 -0.00363 -0.00053
Na6 -0.00008 -0.00050 0.00020
Na7 0.00009 -0.00250 -0.00229
Na8 -0.00003 -0.00040 0.00100
Na9 -0.00011 0.00094 -0.00007
Na10 0.00009 -0.00026 0.00034
Na11 -0.00012 0.00172 -0.00026
Na12 0.00009 -0.00354 -0.00171
Fe1 -0.04504 0.00008 0.00018
Fe2 0.00006 0.00424 -0.00036
Fe3 -0.01213 0.00039 -0.00103
Fe4 -0.00017 0.00291 0.00054
Fe5 -0.00008 -0.00212 0.00012
Fe6 -0.00011 0.00326 0.00002
Fe7 0.00002 -0.00079 -0.00593
Fe8 -0.00043 0.00203 -0.00135
Fe9 0.00001 -0.00140 0.00083
Fe10 -0.00004 -0.00031 -0.00275
Fe11 0.00038 -0.00207 -0.00155
Fe12 0.00014 -0.00283 0.00297
Cu1 0.00013 0.00135 -0.00067
Cu2 0.00000 0.00117 0.00287
Cu3 -0.00035 0.00300 -0.00222
Cu4 -0.00013 0.00074 -0.00117
Cu5 -0.00019 -0.00164 -0.00004
Cu6 0.00002 0.00263 -0.00052
Cu7 0.00024 0.00017 -0.00010
Cu8 0.00001 -0.00368 0.00204
Cu9 0.00009 -0.00026 -0.00326
Cu10 -0.00010 -0.00094 -0.00140
Cu11 -0.00005 0.00019 0.00063
Cu12 -0.00018 0.00354 0.00408

O1 moved by -0.00146 0.01493 -0.00002
O1 0.01018 -0.17226 -0.00617
O2 0.00009 -0.00127 0.00326
O3 -0.00014 0.00219 0.00561
O4 -0.00169 0.03726 -0.00477
O5 -0.00066 -0.01062 -0.00642
O6 0.00001 0.01374 0.00205
O7 0.00049 0.00453 0.00131
O8 -0.00017 0.00219 -0.00865
O9 -0.00071 -0.00926 -0.01234
O10 -0.00007 0.00332 0.00892
O11 0.00023 0.00171 0.00256
O12 -0.00070 0.00760 0.02410
O13 0.00003 -0.00043 -0.00118
O14 0.00054 0.00115 -0.00412
O15 -0.00021 0.00241 -0.00097
O16 -0.00001 -0.00316 -0.00331
O17 -0.00005 -0.00053 -0.00206
O18 -0.00002 0.00083 -0.00209
O19 -0.00011 0.00877 0.00117
O20 -0.00002 0.00115 -0.00061
O21 0.00002 -0.00012 -0.00073
O22 0.00019 0.00012 -0.00310
O23 0.00015 -0.00117 0.00082
O24 -0.00016 0.00072 -0.00007
Na1 -0.00020 0.00061 0.00520
Na2 0.00003 -0.00896 -0.00386
Na3 -0.00020 -0.00052 0.00169
Na4 -0.00079 0.01117 -0.00090
Na5 -0.00007 -0.00762 0.00050
Na6 -0.00002 0.00281 -0.00142
Na7 0.00010 -0.00412 -0.00158
Na8 -0.00003 0.00075 0.00160
Na9 -0.00010 0.00031 0.00022
Na10 0.00010 0.00020 0.00111
Na11 -0.00011 0.00172 0.00182
Na12 0.00006 -0.00470 -0.00317
Fe1 -0.00414 0.07186 0.02564
Fe2 0.00008 0.00195 -0.00730
Fe3 -0.00111 0.05273 -0.01744
Fe4 -0.00010 -0.00394 0.00472
Fe5 0.00008 -0.00022 0.00659
Fe6 -0.00009 -0.00699 -0.00687
Fe7 0.00001 -0.00121 -0.00227
Fe8 -0.00028 0.00116 0.00063
Fe9 0.00002 -0.00109 0.00321
Fe10 -0.00004 -0.00022 -0.00440
Fe11 0.00001 0.00762 0.00101
Fe12 0.00014 -0.00365 0.00385
Cu1 0.00013 0.00013 -0.00086
Cu2 0.00001 0.00222 0.00282
Cu3 -0.00036 0.00074 -0.00319
Cu4 -0.00013 0.00114 -0.00118
Cu5 -0.00019 -0.00324 -0.00099
Cu6 0.00002 0.00239 -0.00054
Cu7 0.00024 0.00038 -0.00004
Cu8 0.00001 -0.00363 0.00222
Cu9 0.00009 -0.00017 -0.00327
Cu10 -0.00010 -0.00149 -0.00156
Cu11 -0.00005 0.00022 0.00074
Cu12 -0.00018 0.00290 0.00406

O1 moved by 0.00146 -0.01493 0.00002
O1 -0.00957 0.17041 0.01073
O2 0.00008 0.00184 -0.00085
O3 -0.00013 -0.00221 -0.00042
O4 0.00165 -0.03581 0.00733
O5 0.00081 0.01263 0.00474
O6 0.00017 -0.01752 -0.00055
O7 0.00048 -0.00669 0.00005
O8 -0.00003 -0.00559 0.00790
O9 0.00079 0.01273 0.01518
O10 -0.00008 -0.00687 -0.00855
O11 0.00023 -0.00769 -0.00472
O12 0.00053 -0.00163 -0.02103
O13 0.00004 0.00007 0.00267
O14 0.00062 -0.00451 0.00134
O15 -0.00001 -0.00294 0.00202
O16 -0.00001 -0.00399 -0.00044
O17 0.00000 0.00098 0.00219
O18 -0.00003 0.00168 -0.00171
O19 -0.00011 0.00709 0.00011
O20 0.00003 0.00610 0.00098
O21 0.00005 0.00207 0.00539
O22 0.00031 -0.00071 0.00022
O23 0.00019 -0.00344 0.00181
O24 -0.00014 -0.00088 0.00596
Na1 0.00019 0.00016 -0.00492
Na2 0.00006 0.00028 0.00175
Na3 -0.00020 0.00149 0.00215
Na4 0.00103 -0.01149 0.00215
Na5 -0.00006 0.00030 -0.00158
Na6 -0.00001 -0.00380 0.00186
Na7 0.00010 -0.00092 -0.00299
Na8 -0.00003 -0.00154 0.00043
Na9 -0.00011 0.00158 -0.00035
Na10 0.00009 -0.00074 -0.00043
Na11 -0.00010 0.00167 -0.00233
Na12 0.00007 -0.00233 -0.00021
Fe1 0.00330 -0.07366 -0.02713
Fe2 0.00007 0.00658 0.00663
Fe3 0.00104 -0.04977 0.01231
Fe4 -0.00019 0.00979 -0.00368
Fe5 0.00011 -0.00396 -0.00619
Fe6 -0.00013 0.01363 0.00691
Fe7 0.00001 -0.00040 -0.00950
Fe8 -0.00058 0.00291 -0.00334
Fe9 0.00001 -0.00172 -0.00144
Fe10 -0.00004 -0.00039 -0.00106
Fe11 -0.00013 -0.01172 -0.00383
Fe12 0.00014 -0.00201 0.00210
Cu1 0.00013 0.00259 -0.00047
Cu2 0.00000 0.00013 0.00293
Cu3 -0.00035 0.00527 -0.00125
Cu4 -0.00014 0.00034 -0.00115
Cu5 -0.00018 -0.00002 0.00093
Cu6 0.00002 0.00286 -0.00051
Cu7 0.00024 -0.00004 -0.00015
Cu8 0.00001 -0.00371 0.00188
Cu9 0.00009 -0.00034 -0.00325
Cu10 -0.00010 -0.00038 -0.00124
Cu11 -0.00004 0.00015 0.00052
Cu12 -0.00018 0.00418 0.00411

O1 moved by -0.00005 -0.00382 0.01450
O1 -0.00061 0.03266 -0.17129
O2 0.00008 0.00381 0.00332
O3 -0.00014 0.00230 0.00352
O4 -0.00001 -0.01738 -0.02535
O5 0.00014 -0.00639 0.02737
O6 0.00007 -0.00542 -0.00430
O7 0.00047 -0.00211 -0.00097
O8 -0.00012 -0.01384 0.00904
O9 0.00016 -0.00257 0.03336
O10 -0.00009 0.00608 0.00044
O11 0.00023 -0.00130 -0.00310
O12 -0.00015 0.02758 0.02066
O13 0.00003 -0.00156 0.00759
O14 0.00059 -0.00581 -0.00178
O15 -0.00010 -0.00143 0.00092
O16 -0.00001 -0.00481 0.00416
O17 -0.00002 -0.00237 0.00898
O18 -0.00002 0.00200 0.00007
O19 -0.00011 0.00881 0.00176
O20 0.00000 0.00704 0.01105
O21 0.00003 0.00014 0.01168
O22 0.00029 -0.00157 0.00026
O23 0.00016 -0.00246 0.00224
O24 -0.00015 -0.00392 0.01124
Na1 0.00001 0.00327 0.00692
Na2 0.00004 -0.00506 0.00366
Na3 -0.00020 0.00076 0.00199
Na4 0.00023 -0.00243 0.01588
Na5 -0.00007 0.00126 0.00073
Na6 -0.00001 -0.00536 -0.00420
Na7 0.00010 0.00105 -0.00352
Na8 -0.00003 -0.00170 -0.00138
Na9 -0.00011 0.00140 -0.00016
Na10 0.00009 0.00039 -0.00137
Na11 -0.00011 0.00516 -0.00221
Na12 0.00006 -0.00768 -0.00404
Fe1 0.00042 -0.00762 0.06875
Fe2 0.00008 -0.00030 -0.00125
Fe3 -0.00016 -0.01065 0.03819
Fe4 -0.00014 0.00587 0.00204
Fe5 0.00011 0.00476 -0.01771
Fe6 -0.00010 0.00167 0.00621
Fe7 0.00002 0.00216 -0.01756
Fe8 -0.00047 0.00300 -0.00258
Fe9 0.00001 0.00045 -0.01034
Fe10 -0.00003 -0.00226 -0.00516
Fe11 -0.00010 -0.00406 -0.02278
Fe12 0.00013 -0.00254 0.00068
Cu1 0.00013 0.00050 -0.00094
Cu2 0.00000 -0.00013 0.00291
Cu3 -0.00035 0.00355 -0.00194
Cu4 -0.00014 0.00023 -0.00103
Cu5 -0.00019 -0.00215 -0.00002
Cu6 0.00002 0.00274 -0.00060
Cu7 0.00024 0.00025 -0.00043
Cu8 0.00003 -0.00599 -0.00002
Cu9 0.00009 -0.00029 -0.00316
Cu10 -0.00010 -0.00124 -0.00118
Cu11 -0.00005 0.00044 0.00118
Cu12 -0.00018 0.00316 0.00361

O1 moved by 0.00005 0.00382 -0.01450
O1 0.00069 -0.03803 0.17684
O2 0.00009 -0.00329 -0.00091
O3 -0.00013 -0.00232 0.00170
O4 0.00009 0.01800 0.02852
O5 0.00002 0.00859 -0.02969
O6 0.00010 0.00184 0.00580
O7 0.00050 -0.00001 0.00233
O8 -0.00008 0.01059 -0.00981
O9 -0.00008 0.00586 -0.03001
O10 -0.00006 -0.00963 0.00003
O11 0.00023 -0.00465 0.00098
O12 -0.00002 -0.02126 -0.01772
O13 0.00004 0.00119 -0.00613
O14 0.00056 0.00245 -0.00103
O15 -0.00012 0.00091 0.00012
O16 -0.00001 -0.00230 -0.00792
O17 -0.00003 0.00281 -0.00880
O18 -0.00002 0.00049 -0.00387
O19 -0.00011 0.00704 -0.00048
O20 0.00000 0.00028 -0.01063
O21 0.00003 0.00182 -0.00710
O22 0.00021 0.00097 -0.00316
O23 0.00018 -0.00215 0.00038
O24 -0.00015 0.00381 -0.00541
Na1 -0.00001 -0.00234 -0.00671
Na2 0.00004 -0.00358 -0.00572
Na3 -0.00020 0.00020 0.00184
Na4 -0.00014 0.00240 -0.01423
Na5 -0.00007 -0.00859 -0.00185
Na6 -0.00001 0.00445 0.00467
Na7 0.00010 -0.00613 -0.00104
Na8 -0.00003 0.00094 0.00342
Na9 -0.00010 0.00048 0.00003
Na10 0.00010 -0.00091 0.00206
Na11 -0.00011 -0.00174 0.00171
Na12 0.00007 0.00064 0.00066
Fe1 -0.00063 0.00734 -0.07068
Fe2 0.00007 0.00884 0.00053
Fe3 0.00003 0.01545 -0.04461
Fe4 -0.00015 -0.00008 -0.00093
Fe5 0.00008 -0.00907 0.01826
Fe6 -0.00011 0.00486 -0.00627
Fe7 0.00000 -0.00380 0.00585
Fe8 -0.00039 0.00107 -0.00010
Fe9 0.00001 -0.00329 0.01209
Fe10 -0.00004 0.00168 -0.00031
Fe11 -0.00002 -0.00014 0.01986
Fe12 0.00015 -0.00310 0.00529
Cu1 0.00013 0.00222 -0.00038
Cu2 0.00001 0.00248 0.00285
Cu3 -0.00037 0.00243 -0.00252
Cu4 -0.00014 0.00126 -0.00131
Cu5 -0.00019 -0.00113 -0.00005
Cu6 0.00002 0.00250 -0.00045
Cu7 0.00024 0.00009 0.00023
Cu8 -0.00001 -0.00138 0.00410
Cu9 0.00009 -0.00021 -0.00336
Cu10 -0.00010 -0.00063 -0.00162
Cu11 -0.00004 -0.00006 0.00008
Cu12 -0.00018 0.00392 0.00456

O2 moved by 0.01500 0.00000 0.00000
O1 0.00005 -0.00018 0.00140
O2 -0.10105 0.00198 0.00342
O3 0.01758 -0.00030 0.00276
O4 0.00004 0.00033 0.00134
O5 -0.00003 0.00103 -0.00090
O6 0.00028 -0.00183 0.00073
O7 0.00060 -0.00105 0.00066
O8 -0.00009 -0.00174 -0.00034
O9 0.00004 0.00170 0.00147
O10 0.00673 -0.00174 0.00016
O11 0.00114 -0.00289 -0.00112
O12 -0.00008 0.00301 0.00143
O13 0.00004 -0.00018 0.00076
O14 0.00058 -0.00167 -0.00142
O15 -0.00012 -0.00025 0.00050
O16 0.00001 -0.00358 -0.00186
O17 -0.00001 0.00023 0.00008
O18 0.00657 0.00133 -0.00218
O19 0.00566 0.00801 0.00079
O20 0.00000 0.00363 0.00020
O21 0.00145 0.00095 0.00235
O22 0.00047 -0.00028 -0.00148
O23 0.00050 -0.00233 0.00129
O24 -0.00007 -0.00009 0.00296
Na1 0.00000 0.00074 -0.00008
Na2 0.00004 -0.00432 -0.00103
Na3 -0.00020 0.00048 0.00192
Na4 0.00013 0.00010 0.00094
Na5 -0.00007 -0.00364 -0.00054
Na6 0.01890 -0.00004 0.00065
Na7 0.00010 -0.00251 -0.00229
Na8 0.00108 -0.00047 0.00104
Na9 -0.00011 0.00095 -0.00006
Na10 0.00011 -0.00028 0.00034
Na11 -0.00011 0.00170 -0.00025
Na12 0.00007 -0.00352 -0.00169
Fe1 -0.00010 -0.00090 -0.00133
Fe2 0.01149 0.00416 -0.00035
Fe3 -0.00006 0.00042 -0.00116
Fe4 -0.00013 0.00289 0.00057
Fe5 0.00010 -0.00207 0.00019
Fe6 0.00002 0.00326 0.00005
Fe7 0.00005 -0.00079 -0.00591
Fe8 -0.00042 0.00204 -0.00133
Fe9 0.00000 -0.00141 0.00087
Fe10 0.02882 -0.00225 -0.00532
Fe11 -0.00006 -0.00206 -0.00145
Fe12 -0.00027 -0.00279 0.00301
Cu1 0.00105 0.00136 -0.00066
Cu2 0.00002 0.00117 0.00287
Cu3 -0.00039 0.00299 -0.00223
Cu4 -0.00016 0.00074 -0.00117
Cu5 -0.00030 -0.00165 -0.00005
Cu6 -0.00003 0.00263 -0.00052
Cu7 0.00031 0.00017 -0.00010
Cu8 0.00002 -0.00367 0.00205
Cu9 0.00015 -0.00026 -0.00326
Cu10 -0.00003 -0.00092 -0.00140
Cu11 -0.00004 0.00019 0.00063
Cu12 -0.00017 0.00355 0.00409

O2 moved by -0.01500 0.00000 0.00000
O1 0.00006 -0.00018 0.00140
O2 0.10126 0.00088 0.00180
O3 -0.01784 -0.00041 0.00276
O4 0.00004 0.00033 0.00134
O5 0.00019 0.00103 -0.00089
O6 -0.00011 -0.00183 0.00074
O7 0.00037 -0.00105 0.00066
O8 -0.00011 -0.00173 -0.00033
O9 0.00004 0.00169 0.00147
O10 -0.00687 -0.00180 0.00032
O11 -0.00068 -0.00288 -0.00115
O12 -0.00008 0.00302 0.00143
O13 0.00003 -0.00018 0.00075
O14 0.00057 -0.00167 -0.00141
O15 -0.00010 -0.00025 0.00051
O16 -0.00003 -0.00357 -0.00187
O17 -0.00004 0.00022 0.00008
O18 -0.00662 0.00130 -0.00198
O19 -0.00587 0.00791 0.00067
O20 0.00000 0.00364 0.00020
O21 -0.00138 0.00101 0.00235
O22 0.00003 -0.00029 -0.00146
O23 -0.00017 -0.00231 0.00130
O24 -0.00023 -0.00008 0.00295
Na1 0.00000 0.00074 -0.00008
Na2 0.00004 -0.00433 -0.00104
Na3 -0.00020 0.00048 0.00192
Na4 -0.00004 0.00011 0.00095
Na5 -0.00007 -0.00365 -0.00054
Na6 -0.01893 0.00016 0.00083
Na7 0.00010 -0.00252 -0.00229
Na8 -0.00114 -0.00046 0.00104
Na9 -0.00011 0.00095 -0.00006
Na10 0.00008 -0.00028 0.00035
Na11 -0.00011 0.00170 -0.00025
Na12 0.00006 -0.00352 -0.00169
Fe1 -0.00010 -0.00090 -0.00134
Fe2 -0.01134 0.00431 -0.00050
Fe3 -0.00007 0.00042 -0.00117
Fe4 -0.00016 0.00290 0.00056
Fe5 0.00009 -0.00208 0.00018
Fe6 -0.00023 0.00328 0.00005
Fe7 -0.00003 -0.00080 -0.00589
Fe8 -0.00043 0.00203 -0.00133
Fe9 0.00003 -0.00141 0.00087
Fe10 -0.02887 -0.00123 -0.00402
Fe11 -0.00005 -0.00206 -0.00145
Fe12 0.00055 -0.00282 0.00303
Cu1 -0.00079 0.00136 -0.00065
Cu2 -0.00001 0.00117 0.00287
Cu3 -0.00032 0.00299 -0.00222
Cu4 -0.00011 0.00074 -0.00117
Cu5 -0.00008 -0.00166 -0.00005
Cu6 0.00008 0.00263 -0.00052
Cu7 0.00017 0.00017 -0.00010
Cu8 0.00000 -0.00367 0.00204
Cu9 0.00004 -0.00026 -0.00326
Cu10 -0.00017 -0.00092 -0.00140
Cu11 -0.00005 0.00019 0.00063
Cu12 -0.00020 0.00355 0.00409

O2 moved by -0.00146 0.01493 -0.00002
O1 0.00005 -0.00174 0.00466
O2 0.01027 -0.19422 0.00733
O3 -0.00175 0.04302 -0.00294
O4 0.00004 0.00271 0.00568
O5 0.00009 0.00602 0.00824
O6 0.00007 -0.00322 -0.00075
O7 0.00047 -0.00128 -0.00098
O8 -0.00010 0.00302 0.00362
O9 0.00004 0.00128 0.00241
O10 -0.00069 -0.01344 -0.00364
O11 0.00013 0.00098 -0.00756
O12 -0.00008 0.00416 0.00307
O13 0.00005 0.00355 -0.00453
O14 0.00056 -0.00237 -0.00272
O15 -0.00014 -0.00069 -0.00057
O16 0.00000 0.00154 -0.00446
O17 -0.00002 0.00106 -0.00147
O18 -0.00064 -0.01098 -0.01416
O19 -0.00064 0.01642 0.02218
O20 0.00000 0.00580 0.00039
O21 -0.00011 0.01963 0.00142
O22 0.00015 -0.00145 -0.00384
O23 0.00012 -0.00631 0.00110
O24 -0.00016 0.00589 0.00069
Na1 0.00000 0.00189 0.00012
Na2 0.00004 -0.00600 -0.00197
Na3 -0.00020 0.00073 0.00221
Na4 0.00004 0.00320 -0.00137
Na5 -0.00007 -0.00626 -0.00160
Na6 -0.00205 0.01397 0.00210
Na7 0.00010 -0.00556 -0.00253
Na8 -0.00013 0.01211 -0.00234
Na9 -0.00011 0.00159 0.00009
Na10 0.00010 -0.00022 0.00281
Na11 -0.00011 0.00215 0.00053
Na12 0.00006 -0.00460 -0.00215
Fe1 -0.00010 -0.00059 -0.00496
Fe2 -0.00115 0.05934 -0.02285
Fe3 -0.00007 -0.00163 -0.00965
Fe4 -0.00016 0.00338 0.00245
Fe5 0.00009 -0.01325 -0.00641
Fe6 -0.00012 0.00586 0.00324
Fe7 -0.00001 -0.00925 0.00374
Fe8 -0.00025 0.00295 0.00032
Fe9 0.00000 -0.00499 0.00453
Fe10 -0.00303 0.06834 0.02028
Fe11 -0.00006 -0.00292 -0.00184
Fe12 0.00015 0.00696 0.00566
Cu1 0.00003 -0.00519 -0.00239
Cu2 0.00001 0.00173 0.00290
Cu3 -0.00034 0.00236 -0.00170
Cu4 -0.00013 0.00159 -0.00116
Cu5 -0.00017 -0.00355 -0.00033
Cu6 0.00003 0.00044 -0.00072
Cu7 0.00023 0.00052 -0.00014
Cu8 0.00001 -0.00485 0.00163
Cu9 0.00009 0.00016 -0.00321
Cu10 -0.00010 -0.00358 -0.00191
Cu11 -0.00005 0.00009 0.00083
Cu12 -0.00019 0.00372 0.00263

O2 moved by 0.00146 -0.01493 0.00002
O1 0.00005 0.00137 -0.00183
O2 -0.01053 0.19651 -0.00646
O3 0.00161 -0.04392 0.00829
O4 0.00004 -0.00201 -0.00296
O5 0.00007 -0.00389 -0.00995
O6 0.00010 -0.00046 0.00225
O7 0.00050 -0.00085 0.00235
O8 -0.00010 -0.00644 -0.00428
O9 0.00004 0.00211 0.00055
O10 0.00055 0.01002 0.00398
O11 0.00033 -0.00698 0.00546
O12 -0.00009 0.00189 -0.00019
O13 0.00002 -0.00392 0.00600
O14 0.00059 -0.00099 -0.00007
O15 -0.00007 0.00018 0.00163
O16 -0.00002 -0.00867 0.00071
O17 -0.00003 -0.00063 0.00163
O18 0.00059 0.01342 0.01053
O19 0.00042 -0.00053 -0.02114
O20 0.00000 0.00148 0.00000
O21 0.00017 -0.01756 0.00323
O22 0.00035 0.00085 0.00099
O23 0.00022 0.00174 0.00155
O24 -0.00014 -0.00603 0.00520
Na1 0.00000 -0.00040 -0.00028
Na2 0.00004 -0.00267 -0.00011
Na3 -0.00020 0.00023 0.00162
Na4 0.00006 -0.00299 0.00322
Na5 -0.00007 -0.00105 0.00051
Na6 0.00181 -0.01442 -0.00096
Na7 0.00010 0.00050 -0.00204
Na8 0.00009 -0.01170 0.00333
Na9 -0.00010 0.00029 -0.00023
Na10 0.00009 -0.00028 -0.00212
Na11 -0.00010 0.00127 -0.00104
Na12 0.00007 -0.00246 -0.00124
Fe1 -0.00010 -0.00121 0.00225
Fe2 0.00124 -0.05327 0.02539
Fe3 -0.00006 0.00243 0.00726
Fe4 -0.00013 0.00243 -0.00139
Fe5 0.00010 0.00899 0.00675
Fe6 -0.00009 0.00068 -0.00324
Fe7 0.00003 0.00762 -0.01547
Fe8 -0.00061 0.00111 -0.00304
Fe9 0.00003 0.00217 -0.00278
Fe10 0.00354 -0.06926 -0.02710
Fe11 -0.00005 -0.00120 -0.00108
Fe12 0.00013 -0.01267 0.00019
Cu1 0.00023 0.00796 0.00108
Cu2 0.00001 0.00062 0.00286
Cu3 -0.00037 0.00364 -0.00276
Cu4 -0.00014 -0.00011 -0.00117
Cu5 -0.00020 0.00030 0.00026
Cu6 0.00001 0.00481 -0.00033
Cu7 0.00024 -0.00018 -0.00006
Cu8 0.00001 -0.00251 0.00246
Cu9 0.00010 -0.00067 -0.00332
Cu10 -0.00009 0.00168 -0.00088
Cu11 -0.00004 0.00029 0.00043
Cu12 -0.00018 0.00334 0.00554

O2 moved by -0.00005 -0.00382 0.01450
O1 0.00005 0.00224 0.00322
O2 0.00105 0.05904 -0.17627
O3 -0.00021 -0.02394 -0.02108
O4 0.00004 0.00205 0.00198
O5 0.00008 0.00780 -0.00106
O6 0.00007 -0.00448 0.00771
O7 0.00051 -0.00563 0.00533
O8 -0.00010 -0.00071 -0.00303
O9 0.00004 0.00183 0.00313
O10 -0.00017 -0.01219 0.02832
O11 0.00027 -0.01903 0.00700
O12 -0.00008 0.00372 0.00260
O13 0.00002 -0.00505 0.00166
O14 0.00068 -0.00279 0.00308
O15 0.00011 -0.00136 0.00517
O16 -0.00002 -0.00596 -0.00135
O17 -0.00003 -0.00148 0.00166
O18 -0.00012 0.00209 0.02790
O19 -0.00013 0.04025 0.01970
O20 0.00001 0.00276 0.00079
O21 0.00003 -0.00417 -0.00312
O22 0.00047 -0.00244 0.00647
O23 0.00017 0.00386 0.00736
O24 -0.00015 -0.00110 0.00179
Na1 0.00000 0.00012 -0.00211
Na2 0.00004 -0.00500 -0.00121
Na3 -0.00020 0.00113 0.00128
Na4 0.00005 -0.00356 -0.00332
Na5 -0.00007 -0.00404 -0.00044
Na6 -0.00015 0.00010 0.01798
Na7 0.00010 -0.00232 -0.00201
Na8 -0.00004 -0.00810 0.01564
Na9 -0.00010 -0.00012 -0.00132
Na10 0.00009 0.00335 -0.00176
Na11 -0.00010 0.00279 -0.00203
Na12 0.00006 -0.00386 -0.00180
Fe1 -0.00010 -0.00209 -0.00353
Fe2 0.00008 -0.01403 0.04737
Fe3 -0.00007 -0.00332 -0.00151
Fe4 -0.00014 0.00651 -0.00689
Fe5 0.00009 -0.00290 0.00728
Fe6 -0.00014 0.01399 -0.01299
Fe7 0.00002 0.00294 -0.00567
Fe8 -0.00100 0.00176 -0.00743
Fe9 0.00003 0.00120 -0.00119
Fe10 -0.00055 -0.01592 0.05075
Fe11 -0.00006 -0.00143 -0.00369
Fe12 0.00015 -0.00976 -0.01328
Cu1 0.00014 0.00648 -0.00006
Cu2 0.00000 0.00142 0.00293
Cu3 -0.00039 0.00547 -0.00220
Cu4 -0.00014 0.00018 -0.00148
Cu5 -0.00017 0.00314 0.00198
Cu6 0.00002 0.00344 -0.00071
Cu7 0.00024 -0.00027 0.00044
Cu8 0.00001 -0.00405 0.00237
Cu9 0.00009 0.00009 -0.00385
Cu10 -0.00010 -0.00819 -0.00025
Cu11 -0.00005 0.00028 0.00098
Cu12 -0.00018 -0.00072 0.00279

O2 moved by 0.00005 0.00382 -0.01450
O1 0.00005 -0.00256 -0.00040
O2 -0.00091 -0.05407 0.17605
O3 -0.00006 0.02399 0.02583
O4 0.00004 -0.00136 0.00070
O5 0.00008 -0.00566 -0.00075
O6 0.00010 0.00078 -0.00613
O7 0.00046 0.00344 -0.00393
O8 -0.00010 -0.00274 0.00232
O9 0.00004 0.00157 -0.00017
O10 0.00002 0.00856 -0.02732
O11 0.00018 0.01281 -0.00908
O12 -0.00008 0.00233 0.00027
O13 0.00005 0.00468 -0.00014
O14 0.00048 -0.00056 -0.00585
O15 -0.00033 0.00083 -0.00410
O16 0.00000 -0.00121 -0.00237
O17 -0.00002 0.00192 -0.00148
O18 0.00008 0.00043 -0.03208
O19 -0.00008 -0.02466 -0.01842
O20 0.00000 0.00451 -0.00039
O21 0.00004 0.00599 0.00780
O22 0.00004 0.00185 -0.00935
O23 0.00017 -0.00848 -0.00472
O24 -0.00015 0.00091 0.00411
Na1 0.00000 0.00134 0.00192
Na2 0.00004 -0.00366 -0.00087
Na3 -0.00020 -0.00015 0.00256
Na4 0.00004 0.00369 0.00514
Na5 -0.00007 -0.00325 -0.00064
Na6 0.00011 -0.00080 -0.01730
Na7 0.00010 -0.00271 -0.00256
Na8 -0.00003 0.00861 -0.01452
Na9 -0.00011 0.00201 0.00119
Na10 0.00009 -0.00389 0.00244
Na11 -0.00011 0.00061 0.00151
Na12 0.00007 -0.00320 -0.00159
Fe1 -0.00010 0.00026 0.00083
Fe2 0.00008 0.01811 -0.04373
Fe3 -0.00006 0.00410 -0.00080
Fe4 -0.00015 -0.00066 0.00791
Fe5 0.00009 -0.00125 -0.00683
Fe6 -0.00007 -0.00726 0.01287
Fe7 0.00001 -0.00450 -0.00617
Fe8 0.00014 0.00231 0.00471
Fe9 0.00000 -0.00400 0.00291
Fe10 0.00051 0.01409 -0.05693
Fe11 -0.00006 -0.00269 0.00077
Fe12 0.00013 0.00420 0.01919
Cu1 0.00012 -0.00376 -0.00128
Cu2 0.00001 0.00093 0.00283
Cu3 -0.00033 0.00057 -0.00225
Cu4 -0.00013 0.00129 -0.00086
Cu5 -0.00020 -0.00635 -0.00201
Cu6 0.00002 0.00182 -0.00034
Cu7 0.00024 0.00060 -0.00063
Cu8 0.00001 -0.00330 0.00172
Cu9 0.00009 -0.00060 -0.00268
Cu10 -0.00010 0.00630 -0.00256
Cu11 -0.00005 0.00010 0.00028
Cu12 -0.00018 0.00780 0.00538

O3 moved by 0.01500 0.00000 0.00000
O1 0.00005 -0.00017 0.00142
O2 0.01780 0.00067 0.00102
O3 -0.11599 -0.00263 0.00025
O4 0.00004 0.00035 0.00135
O5 0.00008 0.00107 -0.00088
O6 0.00039 -0.00184 0.00077
O7 0.00063 -0.00108 0.00069
O8 -0.00010 -0.00171 -0.00034
O9 0.00003 0.00170 0.00148
O10 0.00568 -0.00178 0.00020
O11 0.00717 -0.00305 -0.00099
O12 -0.00008 0.00302 0.00144
O13 0.00006 -0.00020 0.00075
O14 0.00058 -0.00168 -0.00139
O15 -0.00012 -0.00026 0.00053
O16 0.00027 -0.00359 -0.00188
O17 -0.00001 0.00022 0.00008
O18 0.00078 0.00120 -0.00181
O19 0.00651 0.00808 0.00045
O20 -0.00009 0.00364 0.00020
O21 0.00011 0.00098 0.00233
O22 0.00036 -0.00029 -0.00142
O23 0.00035 -0.00229 0.00132
O24 -0.00017 -0.00008 0.00295
Na1 0.00000 0.00074 -0.00009
Na2 0.00004 -0.00433 -0.00104
Na3 -0.00020 0.00048 0.00192
Na4 0.00004 0.00008 0.00091
Na5 -0.00007 -0.00365 -0.00054
Na6 0.00004 -0.00050 0.00023
Na7 0.00015 -0.00253 -0.00229
Na8 -0.00001 -0.00038 0.00103
Na9 -0.00010 0.00094 -0.00007
Na10 0.00010 -0.00026 0.00034
Na11 -0.00011 0.00170 -0.00026
Na12 0.00007 -0.00353 -0.00169
Fe1 -0.00010 -0.00091 -0.00136
Fe2 0.06277 0.00593 0.00181
Fe3 -0.00007 0.00039 -0.00118
Fe4 -0.00014 0.00292 0.00052
Fe5 0.00010 -0.00211 0.00020
Fe6 -0.00044 0.00331 -0.00006
Fe7 0.00002 -0.00079 -0.00589
Fe8 -0.00042 0.00203 -0.00137
Fe9 -0.00001 -0.00140 0.00087
Fe10 0.00789 -0.00045 -0.00251
Fe11 -0.00005 -0.00206 -0.00146
Fe12 0.00036 -0.00287 0.00294
Cu1 0.00566 0.00206 -0.00047
Cu2 0.00003 0.00118 0.00289
Cu3 -0.00041 0.00300 -0.00223
Cu4 -0.00061 0.00073 -0.00116
Cu5 0.00035 -0.00161 -0.00003
Cu6 -0.00054 0.00262 -0.00050
Cu7 0.00220 0.00019 -0.00010
Cu8 0.00026 -0.00368 0.00205
Cu9 -0.00037 -0.00024 -0.00328
Cu10 -0.00026 -0.00093 -0.00136
Cu11 -0.00006 0.00019 0.00062
Cu12 -0.00048 0.00353 0.00409

O3 moved by -0.01500 0.00000 0.00000
O1 0.00006 -0.00017 0.00142
O2 -0.01763 0.00058 0.00104
O3 0.11561 -0.00260 -0.00070
O4 0.00004 0.00035 0.00135
O5 0.00007 0.00108 -0.00087
O6 -0.00022 -0.00184 0.00079
O7 0.00034 -0.00109 0.00070
O8 -0.00010 -0.00171 -0.00034
O9 0.00004 0.00170 0.00148
O10 -0.00583 -0.00186 0.00012
O11 -0.00671 -0.00315 -0.00078
O12 -0.00008 0.00303 0.00144
O13 0.00001 -0.00019 0.00075
O14 0.00057 -0.00168 -0.00138
O15 -0.00010 -0.00026 0.00054
O16 -0.00029 -0.00358 -0.00187
O17 -0.00004 0.00022 0.00008
O18 -0.00082 0.00121 -0.00187
O19 -0.00672 0.00796 0.00063
O20 0.00009 0.00364 0.00020
O21 -0.00004 0.00099 0.00233
O22 0.00015 -0.00030 -0.00143
O23 -0.00001 -0.00230 0.00132
O24 -0.00013 -0.00008 0.00294
Na1 0.00000 0.00073 -0.00009
Na2 0.00004 -0.00434 -0.00104
Na3 -0.00020 0.00049 0.00192
Na4 0.00006 0.00008 0.00091
Na5 -0.00007 -0.00366 -0.00055
Na6 -0.00007 -0.00050 0.00023
Na7 0.00004 -0.00252 -0.00229
Na8 -0.00005 -0.00039 0.00102
Na9 -0.00011 0.00095 -0.00007
Na10 0.00009 -0.00026 0.00034
Na11 -0.00011 0.00170 -0.00026
Na12 0.00006 -0.00353 -0.00170
Fe1 -0.00010 -0.00091 -0.00136
Fe2 -0.06264 0.00670 0.00277
Fe3 -0.00007 0.00039 -0.00118
Fe4 -0.00015 0.00292 0.00051
Fe5 0.00009 -0.00211 0.00020
Fe6 0.00022 0.00330 -0.00004
Fe7 0.00000 -0.00080 -0.00588
Fe8 -0.00044 0.00203 -0.00136
Fe9 0.00003 -0.00141 0.00087
Fe10 -0.00796 -0.00026 -0.00267
Fe11 -0.00007 -0.00206 -0.00146
Fe12 -0.00007 -0.00284 0.00296
Cu1 -0.00540 0.00143 -0.00064
Cu2 -0.00002 0.00118 0.00288
Cu3 -0.00030 0.00302 -0.00223
Cu4 0.00034 0.00074 -0.00117
Cu5 -0.00073 -0.00161 -0.00001
Cu6 0.00058 0.00263 -0.00052
Cu7 -0.00173 0.00018 -0.00010
Cu8 -0.00024 -0.00368 0.00205
Cu9 0.00055 -0.00025 -0.00327
Cu10 0.00006 -0.00095 -0.00140
Cu11 -0.00004 0.00019 0.00063
Cu12 0.00012 0.00354 0.00408

O3 moved by -0.00146 0.01493 -0.00002
O1 0.00005 0.00202 0.00436
O2 -0.00165 0.04417 -0.01209
O3 0.01161 -0.26055 -0.02035
O4 0.00004 0.00277 0.00324
O5 0.00008 0.00605 0.00162
O6 0.00005 -0.00573 0.00440
O7 0.00048 -0.00604 0.00062
O8 -0.00010 0.00216 0.00109
O9 0.00004 0.00264 0.00317
O10 -0.00058 0.00561 0.03258
O11 -0.00038 -0.01947 -0.00272
O12 -0.00008 0.00470 0.00321
O13 0.00004 0.00333 -0.00085
O14 0.00054 -0.00225 -0.00164
O15 -0.00014 -0.00270 -0.00061
O16 -0.00003 -0.00004 -0.00341
O17 -0.00002 0.00204 -0.00035
O18 -0.00017 0.00453 -0.01535
O19 -0.00072 -0.00914 -0.01352
O20 0.00001 0.00622 0.00140
O21 0.00003 0.00750 0.00218
O22 0.00013 -0.00003 -0.00550
O23 0.00017 -0.00816 -0.00270
O24 -0.00015 0.00249 0.00223
Na1 0.00000 0.00020 -0.00152
Na2 0.00004 -0.00600 -0.00168
Na3 -0.00020 0.00205 0.00261
Na4 0.00006 -0.00250 -0.00258
Na5 -0.00007 -0.00568 -0.00102
Na6 -0.00002 -0.00710 -0.00291
Na7 0.00009 -0.00443 -0.00291
Na8 -0.00003 -0.00550 0.00336
Na9 -0.00012 0.00302 0.00065
Na10 0.00010 -0.00244 0.00160
Na11 -0.00011 0.00082 -0.00007
Na12 0.00006 -0.00477 -0.00231
Fe1 -0.00010 -0.00240 -0.00460
Fe2 -0.00680 0.06301 0.01222
Fe3 -0.00007 -0.00321 -0.00440
Fe4 -0.00020 0.00592 -0.00001
Fe5 0.00009 -0.00725 -0.00125
Fe6 -0.00011 0.01763 -0.00790
Fe7 0.00000 -0.00512 -0.00270
Fe8 -0.00019 0.00326 0.00092
Fe9 0.00000 -0.00480 0.00231
Fe10 -0.00088 0.04713 -0.00770
Fe11 -0.00007 -0.00371 -0.00292
Fe12 0.00014 0.00241 0.01370
Cu1 -0.00023 0.10863 0.02322
Cu2 0.00000 0.00181 0.00347
Cu3 -0.00035 0.00531 -0.00132
Cu4 -0.00009 0.00282 -0.00167
Cu5 -0.00018 0.00369 -0.00180
Cu6 0.00008 0.00102 0.00106
Cu7 0.00004 0.00425 0.00021
Cu8 -0.00001 -0.00485 0.00151
Cu9 0.00015 0.00099 -0.00341
Cu10 -0.00008 0.00550 0.00141
Cu11 -0.00005 0.00019 0.00003
Cu12 -0.00016 0.00804 0.00537

O3 moved by 0.00146 -0.01493 0.00002
O1 0.00006 -0.00238 -0.00154
O2 0.00169 -0.04275 0.01427
O3 -0.01088 0.26805 0.02999
O4 0.00004 -0.00209 -0.00053
O5 0.00008 -0.00393 -0.00336
O6 0.00011 0.00205 -0.00291
O7 0.00049 0.00391 0.00072
O8 -0.00010 -0.00560 -0.00177
O9 0.00004 0.00074 -0.00022
O10 0.00044 -0.00917 -0.03184
O11 0.00086 0.01367 0.00049
O12 -0.00009 0.00134 -0.00034
O13 0.00003 -0.00369 0.00234
O14 0.00061 -0.00111 -0.00116
O15 -0.00008 0.00219 0.00165
O16 0.00001 -0.00710 -0.00032
O17 -0.00003 -0.00160 0.00052
O18 0.00012 -0.00198 0.01143
O19 0.00049 0.02482 0.01488
O20 0.00000 0.00102 -0.00101
O21 0.00004 -0.00552 0.00248
O22 0.00037 -0.00056 0.00260
O23 0.00017 0.00356 0.00533
O24 -0.00015 -0.00265 0.00366
Na1 -0.00001 0.00128 0.00135
Na2 0.00004 -0.00266 -0.00042
Na3 -0.00020 -0.00109 0.00122
Na4 0.00004 0.00271 0.00443
Na5 -0.00007 -0.00162 -0.00007
Na6 -0.00001 0.00609 0.00331
Na7 0.00011 -0.00062 -0.00166
Na8 -0.00003 0.00470 -0.00132
Na9 -0.00010 -0.00114 -0.00077
Na10 0.00009 0.00191 -0.00091
Na11 -0.00011 0.00259 -0.00044
Na12 0.00007 -0.00229 -0.00107
Fe1 -0.00010 0.00059 0.00190
Fe2 0.00616 -0.05416 -0.01153
Fe3 -0.00006 0.00403 0.00204
Fe4 -0.00009 -0.00010 0.00109
Fe5 0.00010 0.00303 0.00163
Fe6 -0.00010 -0.01102 0.00796
Fe7 0.00002 0.00351 -0.00906
Fe8 -0.00067 0.00080 -0.00361
Fe9 0.00002 0.00199 -0.00057
Fe10 0.00086 -0.04540 -0.00070
Fe11 -0.00005 -0.00040 0.00002
Fe12 0.00015 -0.00803 -0.00774
Cu1 0.00030 -0.11672 -0.02734
Cu2 0.00001 0.00054 0.00233
Cu3 -0.00036 0.00065 -0.00312
Cu4 -0.00019 -0.00142 -0.00063
Cu5 -0.00020 -0.00696 0.00166
Cu6 -0.00003 0.00424 -0.00209
Cu7 0.00044 -0.00410 -0.00045
Cu8 0.00003 -0.00249 0.00255
Cu9 0.00004 -0.00154 -0.00315
Cu10 -0.00012 -0.00734 -0.00417
Cu11 -0.00005 0.00019 0.00121
Cu12 -0.00021 -0.00095 0.00280

O3 moved by -0.00005 -0.00382 0.01450
O1 0.00005 0.00219 0.00233
O2 0.00002 -0.01634 -0.02009
O3 0.00072 0.03939 -0.15405
O4 0.00004 0.00145 0.00132
O5 0.00008 0.00302 -0.00252
O6 0.00007 -0.00252 0.00707
O7 0.00050 -0.00537 0.00480
O8 -0.00010 -0.00145 -0.00142
O9 0.00004 0.00223 0.00273
O10 -0.00007 0.01686 0.01811
O11 0.00011 -0.01538 0.02391
O12 -0.00008 0.00360 0.00213
O13 0.00003 -0.00269 0.00096
O14 0.00065 -0.00256 0.00224
O15 0.00006 -0.00152 0.00409
O16 -0.00002 -0.00597 -0.00182
O17 -0.00003 -0.00064 0.00074
O18 0.00005 -0.00535 0.00756
O19 -0.00022 0.01377 0.02761
O20 0.00000 0.00442 0.00060
O21 0.00003 -0.00121 0.00104
O22 0.00042 -0.00222 0.00416
O23 0.00017 0.00107 0.00595
O24 -0.00015 -0.00053 0.00261
Na1 0.00000 -0.00016 -0.00175
Na2 0.00004 -0.00479 -0.00107
Na3 -0.00020 0.00133 0.00155
Na4 0.00005 -0.00309 -0.00041
Na5 -0.00007 -0.00388 -0.00058
Na6 -0.00001 -0.00148 0.00462
Na7 0.00010 -0.00250 -0.00216
Na8 -0.00003 0.00272 0.00180
Na9 -0.00010 0.00035 -0.00104
Na10 0.00009 0.00207 -0.00053
Na11 -0.00010 0.00235 -0.00158
Na12 0.00006 -0.00378 -0.00199
Fe1 -0.00010 -0.00212 -0.00248
Fe2 -0.00052 0.01246 0.06240
Fe3 -0.00007 -0.00146 -0.00039
Fe4 -0.00015 0.00608 -0.00587
Fe5 0.00009 -0.00171 0.00268
Fe6 -0.00011 0.00652 -0.01369
Fe7 0.00002 0.00099 -0.00618
Fe8 -0.00086 0.00205 -0.00578
Fe9 0.00002 -0.00024 0.00050
Fe10 0.00002 -0.03120 0.03948
Fe11 -0.00006 -0.00212 -0.00308
Fe12 0.00008 -0.00194 -0.00919
Cu1 0.00013 -0.00174 -0.00216
Cu2 0.00001 0.00134 0.00289
Cu3 -0.00039 0.00632 -0.00255
Cu4 -0.00014 -0.00138 -0.00078
Cu5 -0.00021 0.00283 0.00373
Cu6 0.00002 0.00291 -0.00107
Cu7 0.00023 -0.00032 -0.00004
Cu8 0.00002 -0.00464 0.00349
Cu9 0.00009 0.00104 -0.00252
Cu10 -0.00010 -0.00764 0.00015
Cu11 -0.00005 0.00026 0.00075
Cu12 -0.00018 0.00040 0.00278

O3 moved by 0.00005 0.00382 -0.01450
O1 0.00005 -0.00255 0.00049
O2 0.00015 0.01689 0.02294
O3 -0.00099 -0.04677 0.16313
O4 0.00004 -0.00076 0.00138
O5 0.00008 -0.00090 0.00077
O6 0.00010 -0.00112 -0.00556
O7 0.00047 0.00322 -0.00342
O8 -0.00010 -0.00199 0.00075
O9 0.00004 0.00117 0.00023
O10 -0.00007 -0.02015 -0.01767
O11 0.00035 0.00941 -0.02546
O12 -0.00008 0.00245 0.00074
O13 0.00004 0.00234 0.00054
O14 0.00050 -0.00079 -0.00505
O15 -0.00028 0.00099 -0.00307
O16 0.00000 -0.00120 -0.00193
O17 -0.00002 0.00109 -0.00059
O18 -0.00010 0.00796 -0.01146
O19 0.00001 0.00215 -0.02702
O20 0.00001 0.00286 -0.00021
O21 0.00004 0.00316 0.00364
O22 0.00008 0.00166 -0.00710
O23 0.00017 -0.00570 -0.00340
O24 -0.00015 0.00036 0.00329
Na1 -0.00001 0.00163 0.00159
Na2 0.00004 -0.00387 -0.00101
Na3 -0.00020 -0.00035 0.00229
Na4 0.00004 0.00329 0.00227
Na5 -0.00007 -0.00342 -0.00051
Na6 -0.00001 0.00052 -0.00418
Na7 0.00010 -0.00255 -0.00242
Na8 -0.00003 -0.00352 0.00020
Na9 -0.00011 0.00155 0.00092
Na10 0.00010 -0.00263 0.00121
Na11 -0.00011 0.00105 0.00108
Na12 0.00007 -0.00328 -0.00140
Fe1 -0.00010 0.00031 -0.00022
Fe2 0.00063 -0.00262 -0.06280
Fe3 -0.00007 0.00227 -0.00197
Fe4 -0.00014 -0.00026 0.00695
Fe5 0.00009 -0.00249 -0.00230
Fe6 -0.00010 -0.00007 0.01368
Fe7 0.00001 -0.00259 -0.00562
Fe8 0.00000 0.00202 0.00311
Fe9 0.00001 -0.00258 0.00125
Fe10 -0.00012 0.03519 -0.04951
Fe11 -0.00006 -0.00201 0.00018
Fe12 0.00020 -0.00377 0.01529
Cu1 0.00013 0.00541 0.00087
Cu2 0.00001 0.00101 0.00288
Cu3 -0.00033 -0.00029 -0.00191
Cu4 -0.00013 0.00287 -0.00155
Cu5 -0.00017 -0.00601 -0.00384
Cu6 0.00002 0.00235 0.00005
Cu7 0.00024 0.00065 -0.00017
Cu8 0.00000 -0.00272 0.00060
Cu9 0.00009 -0.00152 -0.00400
Cu10 -0.00010 0.00588 -0.00289
Cu11 -0.00004 0.00011 0.00049
Cu12 -0.00018 0.00675 0.00545

O4 moved by 0.01500 0.00000 0.00000
O1 0.01716 -0.00050 0.00160
O2 0.00008 0.00027 0.00120
O3 -0.00014 -0.00001 0.00260
O4 -0.09836 0.00073 0.00152
O5 0.00599 0.00105 -0.00085
O6 0.00013 -0.00184 0.00076
O7 0.00049 -0.00107 0.00068
O8 0.00629 -0.00168 -0.00043
O9 0.00070 0.00175 0.00141
O10 -0.00007 -0.00178 0.00021
O11 0.00023 -0.00298 -0.00107
O12 0.00611 0.00295 0.00157
O13 0.00006 -0.00018 0.00073
O14 0.00058 -0.00167 -0.00140
O15 -0.00011 -0.00026 0.00052
O16 0.00001 -0.00357 -0.00188
O17 0.00005 0.00022 0.00006
O18 -0.00002 0.00125 -0.00190
O19 -0.00011 0.00793 0.00064
O20 0.00018 0.00363 0.00018
O21 0.00032 0.00097 0.00230
O22 0.00025 -0.00029 -0.00145
O23 0.00017 -0.00230 0.00131
O24 0.00006 -0.00007 0.00292
Na1 0.00005 0.00073 -0.00010
Na2 0.02427 -0.00362 -0.00038
Na3 -0.00020 0.00048 0.00192
Na4 0.00010 0.00011 0.00091
Na5 0.00166 -0.00369 -0.00055
Na6 -0.00005 -0.00047 0.00023
Na7 0.00012 -0.00254 -0.00228
Na8 -0.00003 -0.00039 0.00102
Na9 -0.00011 0.00094 -0.00007
Na10 0.00009 -0.00027 0.00035
Na11 -0.00010 0.00169 -0.00025
Na12 0.00015 -0.00351 -0.00168
Fe1 0.01241 -0.00099 -0.00138
Fe2 0.00008 0.00427 -0.00035
Fe3 0.02284 -0.00031 -0.00226
Fe4 -0.00015 0.00290 0.00053
Fe5 -0.00034 -0.00209 0.00026
Fe6 -0.00010 0.00329 -0.00001
Fe7 0.00001 -0.00081 -0.00585
Fe8 -0.00043 0.00203 -0.00135
Fe9 0.00001 -0.00141 0.00090
Fe10 -0.00004 -0.00030 -0.00273
Fe11 0.00011 -0.00204 -0.00140
Fe12 0.00014 -0.00283 0.00298
Cu1 0.00013 0.00136 -0.00066
Cu2 0.00003 0.00118 0.00287
Cu3 -0.00037 0.00300 -0.00223
Cu4 -0.00015 0.00074 -0.00117
Cu5 -0.00019 -0.00163 -0.00003
Cu6 0.00002 0.00263 -0.00052
Cu7 0.00023 0.00017 -0.00010
Cu8 0.00001 -0.00367 0.00205
Cu9 0.00009 -0.00026 -0.00326
Cu10 -0.00010 -0.00094 -0.00140
Cu11 -0.00005 0.00019 0.00063
Cu12 -0.00018 0.00354 0.00408

O4 moved by -0.01500 0.00000 0.00000
O1 -0.01705 -0.00049 0.00160
O2 0.00009 0.00027 0.00120
O3 -0.00013 -0.00001 0.00260
O4 0.09844 0.00188 0.00317
O5 -0.00583 0.00115 -0.00076
O6 0.00004 -0.00185 0.00076
O7 0.00048 -0.00107 0.00068
O8 -0.00649 -0.00161 -0.00061
O9 -0.00062 0.00175 0.00145
O10 -0.00008 -0.00178 0.00021
O11 0.00023 -0.00299 -0.00107
O12 -0.00629 0.00304 0.00137
O13 0.00001 -0.00018 0.00072
O14 0.00057 -0.00167 -0.00140
O15 -0.00011 -0.00026 0.00052
O16 -0.00003 -0.00356 -0.00189
O17 -0.00010 0.00023 0.00006
O18 -0.00002 0.00124 -0.00190
O19 -0.00011 0.00792 0.00064
O20 -0.00018 0.00364 0.00017
O21 -0.00025 0.00097 0.00229
O22 0.00025 -0.00029 -0.00145
O23 0.00017 -0.00230 0.00131
O24 -0.00036 -0.00007 0.00290
Na1 -0.00006 0.00074 -0.00010
Na2 -0.02418 -0.00374 -0.00046
Na3 -0.00020 0.00048 0.00192
Na4 0.00000 0.00011 0.00091
Na5 -0.00179 -0.00372 -0.00051
Na6 0.00002 -0.00046 0.00024
Na7 0.00007 -0.00254 -0.00228
Na8 -0.00003 -0.00038 0.00102
Na9 -0.00011 0.00094 -0.00007
Na10 0.00009 -0.00027 0.00035
Na11 -0.00011 0.00170 -0.00025
Na12 -0.00002 -0.00352 -0.00168
Fe1 -0.01261 -0.00103 -0.00136
Fe2 0.00007 0.00427 -0.00034
Fe3 -0.02300 -0.00150 -0.00359
Fe4 -0.00015 0.00291 0.00053
Fe5 0.00052 -0.00209 0.00026
Fe6 -0.00011 0.00330 -0.00001
Fe7 0.00001 -0.00081 -0.00584
Fe8 -0.00043 0.00203 -0.00135
Fe9 0.00002 -0.00142 0.00090
Fe10 -0.00004 -0.00029 -0.00273
Fe11 -0.00022 -0.00207 -0.00141
Fe12 0.00014 -0.00282 0.00298
Cu1 0.00013 0.00136 -0.00066
Cu2 -0.00001 0.00117 0.00288
Cu3 -0.00035 0.00300 -0.00223
Cu4 -0.00012 0.00074 -0.00117
Cu5 -0.00018 -0.00163 -0.00003
Cu6 0.00002 0.00262 -0.00052
Cu7 0.00024 0.00017 -0.00010
Cu8 0.00001 -0.00367 0.00205
Cu9 0.00010 -0.00026 -0.00326
Cu10 -0.00010 -0.00093 -0.00140
Cu11 -0.00005 0.00019 0.00063
Cu12 -0.00018 0.00354 0.00408

O4 moved by -0.00146 0.01493 -0.00002
O1 -0.00156 0.03597 -0.00707
O2 0.00008 0.00264 0.00359
O3 -0.00014 0.00243 0.00439
O4 0.00885 -0.15526 -0.01422
O5 -0.00052 0.00697 0.02565
O6 0.00008 0.00386 0.00154
O7 0.00049 0.00223 0.00132
O8 -0.00076 -0.01458 -0.00716
O9 -0.00002 0.00622 -0.01113
O10 -0.00008 0.00302 0.00278
O11 0.00023 -0.00038 0.00046
O12 -0.00073 -0.00788 -0.00863
O13 0.00003 -0.00045 0.00071
O14 0.00057 0.00116 -0.00162
O15 -0.00015 0.00176 0.00008
O16 -0.00002 -0.00670 -0.00309
O17 -0.00004 0.00075 -0.00410
O18 -0.00002 0.00247 -0.00139
O19 -0.00011 0.01050 0.00157
O20 -0.00001 0.00070 -0.00586
O21 0.00000 -0.00133 0.00534
O22 0.00025 0.00118 -0.00210
O23 0.00017 -0.00076 0.00123
O24 -0.00017 -0.00245 0.00402
Na1 -0.00001 -0.00418 0.00131
Na2 -0.00239 0.01310 0.00609
Na3 -0.00020 0.00054 0.00192
Na4 0.00005 -0.00574 -0.00210
Na5 -0.00019 0.00297 -0.00120
Na6 -0.00001 -0.00302 -0.00282
Na7 0.00010 -0.00128 -0.00205
Na8 -0.00003 -0.00109 0.00008
Na9 -0.00010 0.00022 0.00005
Na10 0.00009 -0.00106 0.00052
Na11 -0.00011 -0.00033 0.00082
Na12 0.00006 -0.00069 -0.00052
Fe1 -0.00128 0.03347 0.00717
Fe2 0.00008 0.00082 -0.00360
Fe3 -0.00155 0.06676 0.01011
Fe4 -0.00012 -0.00080 0.00106
Fe5 0.00015 0.00883 -0.00580
Fe6 -0.00010 -0.00158 -0.00155
Fe7 0.00002 0.00115 -0.00777
Fe8 -0.00043 0.00090 -0.00071
Fe9 0.00002 -0.00009 0.00479
Fe10 -0.00003 -0.00249 -0.00491
Fe11 -0.00004 -0.00043 0.01032
Fe12 0.00015 -0.00487 0.00325
Cu1 0.00013 0.00011 -0.00098
Cu2 0.00001 0.00445 0.00143
Cu3 -0.00036 0.00059 -0.00225
Cu4 -0.00013 0.00011 -0.00135
Cu5 -0.00019 -0.00179 -0.00111
Cu6 0.00002 0.00425 -0.00013
Cu7 0.00024 0.00021 0.00022
Cu8 0.00000 -0.00173 0.00374
Cu9 0.00009 -0.00026 -0.00341
Cu10 -0.00010 -0.00207 -0.00168
Cu11 -0.00005 0.00006 0.00032
Cu12 -0.00018 0.00293 0.00450

O4 moved by 0.00146 -0.01493 0.00002
O1 0.00179 -0.03709 0.01001
O2 0.00009 -0.00207 -0.00117
O3 -0.00013 -0.00243 0.00082
O4 -0.00916 0.15771 0.01610
O5 0.00068 -0.00485 -0.02768
O6 0.00009 -0.00756 -0.00004
O7 0.00048 -0.00437 0.00004
O8 0.00054 0.01106 0.00659
O9 0.00010 -0.00288 0.01416
O10 -0.00007 -0.00654 -0.00237
O11 0.00023 -0.00560 -0.00260
O12 0.00057 0.01403 0.01147
O13 0.00004 0.00008 0.00081
O14 0.00059 -0.00452 -0.00118
O15 -0.00007 -0.00229 0.00096
O16 0.00000 -0.00046 -0.00063
O17 -0.00001 -0.00032 0.00429
O18 -0.00002 0.00004 -0.00240
O19 -0.00011 0.00537 -0.00029
O20 0.00002 0.00659 0.00628
O21 0.00006 0.00329 -0.00066
O22 0.00025 -0.00177 -0.00078
O23 0.00017 -0.00384 0.00139
O24 -0.00013 0.00229 0.00190
Na1 0.00000 0.00569 -0.00149
Na2 0.00222 -0.02121 -0.00740
Na3 -0.00020 0.00044 0.00191
Na4 0.00005 0.00595 0.00399
Na5 0.00008 -0.00952 -0.00055
Na6 -0.00002 0.00202 0.00326
Na7 0.00010 -0.00375 -0.00252
Na8 -0.00003 0.00031 0.00194
Na9 -0.00011 0.00168 -0.00017
Na10 0.00010 0.00053 0.00017
Na11 -0.00011 0.00374 -0.00133
Na12 0.00007 -0.00636 -0.00289
Fe1 0.00105 -0.03719 -0.00786
Fe2 0.00007 0.00769 0.00291
Fe3 0.00191 -0.06637 -0.01364
Fe4 -0.00017 0.00663 0.00000
Fe5 0.00004 -0.01307 0.00612
Fe6 -0.00012 0.00816 0.00157
Fe7 0.00001 -0.00275 -0.00405
Fe8 -0.00043 0.00317 -0.00199
Fe9 0.00000 -0.00272 -0.00308
Fe10 -0.00004 0.00187 -0.00056
Fe11 -0.00007 -0.00371 -0.01327
Fe12 0.00013 -0.00079 0.00271
Cu1 0.00013 0.00260 -0.00035
Cu2 0.00000 -0.00207 0.00430
Cu3 -0.00035 0.00539 -0.00219
Cu4 -0.00014 0.00137 -0.00099
Cu5 -0.00018 -0.00147 0.00103
Cu6 0.00002 0.00101 -0.00092
Cu7 0.00024 0.00013 -0.00041
Cu8 0.00002 -0.00563 0.00033
Cu9 0.00009 -0.00025 -0.00311
Cu10 -0.00010 0.00019 -0.00113
Cu11 -0.00005 0.00032 0.00093
Cu12 -0.00018 0.00415 0.00367

O4 moved by -0.00005 -0.00382 0.01450
O1 -0.00001 -0.01541 -0.02512
O2 0.00008 0.00387 0.00234
O3 -0.00014 0.00120 0.00260
O4 -0.00026 0.02691 -0.14673
O5 0.00004 0.02184 0.01450
O6 0.00009 -0.00396 -0.00110
O7 0.00048 -0.00179 -0.00016
O8 -0.00004 -0.00600 0.02727
O9 0.00002 -0.00707 0.01136
O10 -0.00008 0.00103 -0.00181
O11 0.00023 -0.00220 -0.00234
O12 0.00001 -0.00304 0.02810
O13 0.00003 -0.00140 0.00735
O14 0.00059 -0.00399 -0.00168
O15 -0.00010 -0.00095 0.00091
O16 -0.00001 -0.00551 0.00363
O17 -0.00002 -0.00229 0.00735
O18 -0.00002 0.00237 -0.00036
O19 -0.00011 0.00895 0.00142
O20 0.00001 0.00451 0.00936
O21 0.00003 0.00201 0.01164
O22 0.00028 -0.00101 -0.00019
O23 0.00017 -0.00219 0.00206
O24 -0.00015 -0.00370 0.01175
Na1 -0.00001 0.00399 0.00111
Na2 -0.00001 -0.00122 0.01646
Na3 -0.00020 0.00094 0.00180
Na4 0.00004 -0.00117 0.00625
Na5 -0.00010 -0.00343 0.00951
Na6 -0.00001 -0.00511 -0.00131
Na7 0.00010 0.00190 -0.00406
Na8 -0.00003 -0.00210 -0.00119
Na9 -0.00011 0.00143 0.00010
Na10 0.00009 0.00004 -0.00118
Na11 -0.00011 0.00407 -0.00142
Na12 0.00006 -0.00814 -0.00587
Fe1 -0.00013 0.00019 0.02230
Fe2 0.00008 0.00163 0.00075
Fe3 0.00033 -0.01485 0.05991
Fe4 -0.00015 0.00462 0.00117
Fe5 0.00009 -0.00345 -0.01828
Fe6 -0.00011 0.00328 0.00287
Fe7 0.00002 0.00213 -0.01778
Fe8 -0.00046 0.00257 -0.00222
Fe9 0.00002 0.00078 -0.00876
Fe10 -0.00003 -0.00231 -0.00426
Fe11 -0.00006 0.00391 -0.01817
Fe12 0.00014 -0.00306 0.00131
Cu1 0.00013 0.00088 -0.00104
Cu2 0.00000 -0.00144 0.00329
Cu3 -0.00035 0.00363 -0.00212
Cu4 -0.00014 0.00014 -0.00106
Cu5 -0.00019 -0.00209 0.00022
Cu6 0.00002 0.00313 -0.00062
Cu7 0.00024 0.00031 -0.00053
Cu8 0.00003 -0.00532 0.00033
Cu9 0.00009 -0.00026 -0.00299
Cu10 -0.00010 -0.00117 -0.00125
Cu11 -0.00005 0.00042 0.00085
Cu12 -0.00018 0.00301 0.00374

O4 moved by 0.00005 0.00382 -0.01450
O1 0.00011 0.01513 0.02747
O2 0.00009 -0.00331 0.00007
O3 -0.00013 -0.00121 0.00261
O4 0.00035 -0.02324 0.14836
O5 0.00012 -0.01998 -0.01631
O6 0.00008 0.00028 0.00260
O7 0.00049 -0.00035 0.00151
O8 -0.00016 0.00259 -0.02834
O9 0.00006 0.01031 -0.00833
O10 -0.00007 -0.00456 0.00222
O11 0.00023 -0.00376 0.00020
O12 -0.00018 0.00894 -0.02470
O13 0.00004 0.00102 -0.00584
O14 0.00057 0.00061 -0.00113
O15 -0.00012 0.00042 0.00013
O16 -0.00001 -0.00161 -0.00734
O17 -0.00003 0.00270 -0.00712
O18 -0.00002 0.00012 -0.00344
O19 -0.00011 0.00690 -0.00014
O20 0.00000 0.00279 -0.00886
O21 0.00003 -0.00009 -0.00698
O22 0.00022 0.00041 -0.00269
O23 0.00017 -0.00242 0.00056
O24 -0.00015 0.00355 -0.00587
Na1 0.00000 -0.00250 -0.00124
Na2 0.00009 -0.00711 -0.01838
Na3 -0.00020 0.00002 0.00203
Na4 0.00005 0.00135 -0.00441
Na5 -0.00003 -0.00296 -0.01136
Na6 -0.00001 0.00413 0.00175
Na7 0.00010 -0.00696 -0.00051
Na8 -0.00003 0.00133 0.00322
Na9 -0.00011 0.00046 -0.00023
Na10 0.00010 -0.00056 0.00186
Na11 -0.00011 -0.00064 0.00091
Na12 0.00007 0.00104 0.00241
Fe1 -0.00007 -0.00468 -0.02223
Fe2 0.00007 0.00690 -0.00145
Fe3 -0.00046 0.01448 -0.06291
Fe4 -0.00014 0.00121 -0.00008
Fe5 0.00010 -0.00067 0.01867
Fe6 -0.00011 0.00329 -0.00288
Fe7 0.00000 -0.00373 0.00600
Fe8 -0.00040 0.00151 -0.00048
Fe9 0.00001 -0.00359 0.01044
Fe10 -0.00004 0.00172 -0.00121
Fe11 -0.00005 -0.00793 0.01510
Fe12 0.00015 -0.00259 0.00464
Cu1 0.00013 0.00185 -0.00029
Cu2 0.00001 0.00377 0.00247
Cu3 -0.00036 0.00237 -0.00234
Cu4 -0.00014 0.00136 -0.00128
Cu5 -0.00019 -0.00120 -0.00028
Cu6 0.00002 0.00211 -0.00043
Cu7 0.00024 0.00003 0.00033
Cu8 -0.00001 -0.00207 0.00373
Cu9 0.00009 -0.00025 -0.00353
Cu10 -0.00010 -0.00070 -0.00155
Cu11 -0.00004 -0.00004 0.00042
Cu12 -0.00018 0.00407 0.00442

O5 moved by 0.01500 0.00000 0.00000
O1 0.00729 -0.00029 0.00169
O2 -0.00003 0.00032 0.00123
O3 -0.00013 0.00001 0.00261
O4 0.00595 0.00029 0.00125
O5 -0.11274 -0.00095 -0.00333
O6 0.00009 -0.00185 0.00074
O7 0.00049 -0.00107 0.00068
O8 0.01916 -0.00143 -0.00054
O9 0.00022 0.00168 0.00152
O10 0.00119 -0.00174 0.00020
O11 0.00030 -0.00297 -0.00108
O12 0.00022 0.00303 0.00148
O13 0.00020 -0.00019 0.00078
O14 0.00058 -0.00168 -0.00140
O15 -0.00011 -0.00026 0.00052
O16 0.00008 -0.00359 -0.00184
O17 -0.00001 0.00021 0.00011
O18 -0.00002 0.00126 -0.00189
O19 -0.00011 0.00794 0.00065
O20 0.00002 0.00364 0.00022
O21 0.00634 0.00097 0.00235
O22 0.00025 -0.00029 -0.00144
O23 0.00017 -0.00229 0.00132
O24 0.00073 -0.00015 0.00300
Na1 0.00001 0.00076 -0.00008
Na2 0.00004 -0.00436 -0.00105
Na3 -0.00020 0.00048 0.00192
Na4 0.00145 0.00015 0.00093
Na5 0.00011 -0.00366 -0.00053
Na6 0.01243 -0.00087 -0.00015
Na7 0.00014 -0.00251 -0.00228
Na8 0.00002 -0.00040 0.00099
Na9 -0.00011 0.00094 -0.00007
Na10 0.00009 -0.00027 0.00034
Na11 -0.00011 0.00171 -0.00026
Na12 0.00006 -0.00353 -0.00170
Fe1 -0.00052 -0.00091 -0.00140
Fe2 0.00007 0.00423 -0.00034
Fe3 0.04584 0.00253 0.00163
Fe4 -0.00015 0.00291 0.00054
Fe5 0.01152 -0.00199 0.00020
Fe6 -0.00006 0.00328 0.00001
Fe7 0.00014 -0.00079 -0.00596
Fe8 -0.00043 0.00203 -0.00136
Fe9 0.00001 -0.00139 0.00083
Fe10 -0.00003 -0.00032 -0.00275
Fe11 -0.00006 -0.00205 -0.00151
Fe12 0.00014 -0.00283 0.00297
Cu1 0.00013 0.00135 -0.00067
Cu2 0.00001 0.00118 0.00287
Cu3 -0.00036 0.00299 -0.00222
Cu4 -0.00013 0.00074 -0.00117
Cu5 -0.00018 -0.00164 -0.00004
Cu6 0.00002 0.00264 -0.00052
Cu7 0.00024 0.00017 -0.00010
Cu8 0.00001 -0.00368 0.00204
Cu9 0.00009 -0.00026 -0.00326
Cu10 -0.00010 -0.00094 -0.00140
Cu11 -0.00005 0.00019 0.00063
Cu12 -0.00018 0.00354 0.00408

O5 moved by -0.01500 0.00000 0.00000
O1 -0.00718 -0.00023 0.00153
O2 0.00020 0.00032 0.00122
O3 -0.00014 0.00001 0.00260
O4 -0.00587 0.00034 0.00130
O5 0.11291 -0.00036 -0.00234
O6 0.00008 -0.00185 0.00075
O7 0.00048 -0.00107 0.00068
O8 -0.01936 -0.00132 -0.00057
O9 -0.00014 0.00168 0.00152
O10 -0.00133 -0.00179 0.00019
O11 0.00016 -0.00298 -0.00108
O12 -0.00039 0.00304 0.00147
O13 -0.00013 -0.00019 0.00078
O14 0.00058 -0.00168 -0.00140
O15 -0.00011 -0.00026 0.00052
O16 -0.00010 -0.00360 -0.00184
O17 -0.00004 0.00021 0.00011
O18 -0.00002 0.00126 -0.00189
O19 -0.00010 0.00794 0.00065
O20 -0.00002 0.00363 0.00022
O21 -0.00627 0.00102 0.00225
O22 0.00025 -0.00029 -0.00143
O23 0.00017 -0.00229 0.00132
O24 -0.00103 -0.00016 0.00304
Na1 -0.00002 0.00076 -0.00009
Na2 0.00005 -0.00435 -0.00105
Na3 -0.00020 0.00048 0.00192
Na4 -0.00136 0.00017 0.00090
Na5 -0.00024 -0.00366 -0.00053
Na6 -0.01246 -0.00092 -0.00017
Na7 0.00005 -0.00250 -0.00227
Na8 -0.00008 -0.00041 0.00099
Na9 -0.00011 0.00094 -0.00007
Na10 0.00009 -0.00027 0.00033
Na11 -0.00011 0.00171 -0.00026
Na12 0.00007 -0.00353 -0.00170
Fe1 0.00032 -0.00091 -0.00143
Fe2 0.00007 0.00424 -0.00033
Fe3 -0.04597 0.00185 0.00085
Fe4 -0.00014 0.00291 0.00053
Fe5 -0.01133 -0.00206 0.00029
Fe6 -0.00015 0.00329 0.00001
Fe7 -0.00012 -0.00081 -0.00597
Fe8 -0.00043 0.00203 -0.00136
Fe9 0.00002 -0.00139 0.00083
Fe10 -0.00005 -0.00032 -0.00274
Fe11 -0.00006 -0.00205 -0.00150
Fe12 0.00014 -0.00284 0.00297
Cu1 0.00013 0.00136 -0.00067
Cu2 0.00000 0.00118 0.00287
Cu3 -0.00035 0.00300 -0.00222
Cu4 -0.00014 0.00074 -0.00117
Cu5 -0.00019 -0.00164 -0.00003
Cu6 0.00002 0.00264 -0.00052
Cu7 0.00024 0.00017 -0.00010
Cu8 0.00001 -0.00368 0.00204
Cu9 0.00009 -0.00026 -0.00326
Cu10 -0.00010 -0.00094 -0.00140
Cu11 -0.00005 0.00019 0.00063
Cu12 -0.00018 0.00354 0.00408

O5 moved by -0.00146 0.01493 -0.00002
O1 -0.00066 -0.01178 -0.00948
O2 0.00010 0.00523 0.00942
O3 -0.00014 0.00497 0.00593
O4 -0.00058 0.00623 0.02452
O5 0.01108 -0.18322 -0.00355
O6 0.00008 0.00129 -0.00237
O7 0.00048 0.00188 -0.00024
O8 -0.00210 0.03635 -0.00912
O9 0.00002 0.00078 -0.00004
O10 -0.00021 0.01559 0.00079
O11 0.00022 0.00326 -0.00111
O12 -0.00011 0.00070 0.00149
O13 0.00002 -0.00097 -0.00245
O14 0.00057 -0.00149 -0.00266
O15 -0.00015 0.00082 -0.00015
O16 -0.00002 -0.00192 -0.00433
O17 -0.00003 0.00004 -0.00148
O18 -0.00002 -0.00005 -0.00016
O19 -0.00011 0.01023 0.00339
O20 0.00000 0.00397 -0.00074
O21 -0.00060 -0.01057 -0.00245
O22 0.00023 -0.00082 -0.00168
O23 0.00016 -0.00145 0.00168
O24 -0.00023 0.00351 -0.00616
Na1 -0.00001 0.00097 0.00190
Na2 0.00004 -0.00571 -0.00280
Na3 -0.00020 -0.00007 0.00185
Na4 -0.00011 0.00881 0.00046
Na5 -0.00009 -0.00845 -0.00304
Na6 -0.00113 0.01001 -0.00196
Na7 0.00009 -0.00647 -0.00095
Na8 -0.00003 0.00264 -0.00035
Na9 -0.00010 0.00053 -0.00003
Na10 0.00010 0.00082 0.00094
Na11 -0.00011 0.00224 0.00049
Na12 0.00007 -0.00361 -0.00182
Fe1 -0.00005 0.00877 -0.00096
Fe2 0.00009 -0.00623 -0.00709
Fe3 -0.00456 0.07574 0.02578
Fe4 -0.00012 0.00084 0.00287
Fe5 -0.00092 0.04781 -0.01479
Fe6 -0.00009 -0.00449 0.00498
Fe7 0.00000 0.00091 0.00124
Fe8 -0.00037 0.00187 -0.00074
Fe9 0.00001 -0.00217 0.00375
Fe10 -0.00003 -0.00270 -0.00903
Fe11 -0.00005 -0.00164 0.00014
Fe12 0.00014 -0.00292 0.00166
Cu1 0.00012 -0.00062 -0.00106
Cu2 0.00001 0.00225 0.00307
Cu3 -0.00035 0.00138 -0.00249
Cu4 -0.00013 0.00171 -0.00120
Cu5 -0.00019 -0.00350 -0.00092
Cu6 0.00002 0.00157 -0.00059
Cu7 0.00024 0.00040 0.00001
Cu8 0.00001 -0.00400 0.00219
Cu9 0.00009 -0.00003 -0.00327
Cu10 -0.00010 -0.00226 -0.00170
Cu11 -0.00005 0.00017 0.00063
Cu12 -0.00018 0.00285 0.00379

O5 moved by 0.00146 -0.01493 0.00002
O1 0.00078 0.01148 0.01217
O2 0.00007 -0.00468 -0.00705
O3 -0.00013 -0.00501 -0.00074
O4 0.00066 -0.00557 -0.02160
O5 -0.01028 0.18413 0.00275
O6 0.00009 -0.00497 0.00390
O7 0.00050 -0.00403 0.00161
O8 0.00176 -0.03901 0.00824
O9 0.00006 0.00261 0.00296
O10 0.00007 -0.01924 -0.00037
O11 0.00024 -0.00925 -0.00103
O12 -0.00006 0.00533 0.00136
O13 0.00005 0.00059 0.00395
O14 0.00059 -0.00185 -0.00013
O15 -0.00007 -0.00133 0.00120
O16 0.00000 -0.00523 0.00059
O17 -0.00002 0.00041 0.00163
O18 -0.00003 0.00255 -0.00365
O19 -0.00011 0.00562 -0.00212
O20 0.00000 0.00330 0.00112
O21 0.00066 0.01242 0.00719
O22 0.00027 0.00023 -0.00121
O23 0.00018 -0.00315 0.00095
O24 -0.00007 -0.00364 0.01199
Na1 0.00000 0.00049 -0.00207
Na2 0.00004 -0.00293 0.00074
Na3 -0.00020 0.00103 0.00199
Na4 0.00019 -0.00975 0.00226
Na5 -0.00005 0.00114 0.00193
Na6 0.00126 -0.01146 0.00182
Na7 0.00010 0.00141 -0.00362
Na8 -0.00003 -0.00344 0.00238
Na9 -0.00011 0.00135 -0.00010
Na10 0.00009 -0.00136 -0.00026
Na11 -0.00010 0.00115 -0.00100
Na12 0.00006 -0.00343 -0.00157
Fe1 -0.00015 -0.01053 -0.00165
Fe2 0.00006 0.01481 0.00644
Fe3 0.00373 -0.07477 -0.02674
Fe4 -0.00017 0.00497 -0.00181
Fe5 0.00117 -0.05016 0.01260
Fe6 -0.00012 0.01110 -0.00501
Fe7 0.00002 -0.00248 -0.01303
Fe8 -0.00049 0.00220 -0.00197
Fe9 0.00002 -0.00064 -0.00200
Fe10 -0.00004 0.00210 0.00358
Fe11 -0.00006 -0.00248 -0.00302
Fe12 0.00015 -0.00274 0.00430
Cu1 0.00013 0.00335 -0.00027
Cu2 0.00000 0.00010 0.00268
Cu3 -0.00036 0.00462 -0.00196
Cu4 -0.00014 -0.00023 -0.00114
Cu5 -0.00018 0.00024 0.00085
Cu6 0.00002 0.00369 -0.00045
Cu7 0.00024 -0.00006 -0.00021
Cu8 0.00001 -0.00334 0.00191
Cu9 0.00009 -0.00048 -0.00325
Cu10 -0.00010 0.00038 -0.00110
Cu11 -0.00005 0.00021 0.00063
Cu12 -0.00018 0.00423 0.00438

O5 moved by -0.00005 -0.00382 0.01450
O1 0.00011 -0.00261 0.03149
O2 0.00008 0.00783 0.00129
O3 -0.00014 0.00114 0.00075
O4 -0.00002 0.02488 0.01768
O5 0.00007 0.04262 -0.17241
O6 0.00009 -0.00685 0.00068
O7 0.00048 -0.00286 0.00043
O8 -0.00013 -0.02093 -0.02793
O9 0.00004 -0.00120 0.01082
O10 -0.00008 -0.00630 -0.00545
O11 0.00023 -0.00468 -0.00264
O12 -0.00008 0.00613 0.01111
O13 0.00003 -0.00214 0.01035
O14 0.00060 -0.00330 -0.00031
O15 -0.00006 -0.00092 0.00155
O16 -0.00002 -0.00933 0.00514
O17 -0.00003 -0.00169 0.00651
O18 -0.00002 0.00430 0.00009
O19 -0.00011 0.01036 0.00130
O20 0.00000 0.00314 0.00633
O21 0.00006 -0.00537 0.02904
O22 0.00032 0.00006 0.00044
O23 0.00018 -0.00146 0.00222
O24 -0.00017 -0.01155 0.01367
Na1 -0.00001 0.00462 -0.00209
Na2 0.00004 -0.00920 -0.00278
Na3 -0.00020 0.00108 0.00196
Na4 0.00006 -0.00501 0.01381
Na5 -0.00006 -0.00443 0.00416
Na6 -0.00004 -0.00306 0.01514
Na7 0.00010 0.00192 -0.00159
Na8 -0.00003 -0.00475 -0.00321
Na9 -0.00010 0.00111 -0.00020
Na10 0.00008 -0.00111 -0.00195
Na11 -0.00010 0.00272 -0.00198
Na12 0.00006 -0.00561 -0.00357
Fe1 -0.00012 -0.00382 -0.02084
Fe2 0.00007 0.00307 0.00619
Fe3 0.00006 -0.00780 0.06939
Fe4 -0.00015 0.00544 -0.00090
Fe5 0.00002 -0.01148 0.03760
Fe6 -0.00011 0.00725 0.00174
Fe7 0.00003 0.00691 -0.02497
Fe8 -0.00057 0.00214 -0.00302
Fe9 0.00002 0.00243 -0.00920
Fe10 -0.00003 -0.00448 -0.00373
Fe11 -0.00006 0.00024 -0.01318
Fe12 0.00015 -0.00443 0.00096
Cu1 0.00013 0.00114 -0.00095
Cu2 0.00001 0.00118 0.00251
Cu3 -0.00035 0.00343 -0.00179
Cu4 -0.00014 -0.00008 -0.00133
Cu5 -0.00018 -0.00091 0.00011
Cu6 0.00002 0.00503 -0.00011
Cu7 0.00024 -0.00010 -0.00014
Cu8 0.00002 -0.00398 0.00138
Cu9 0.00009 -0.00043 -0.00336
Cu10 -0.00010 -0.00163 -0.00120
Cu11 -0.00005 0.00036 0.00089
Cu12 -0.00018 0.00302 0.00406

O5 moved by 0.00005 0.00382 -0.01450
O1 0.00000 0.00218 -0.02826
O2 0.00009 -0.00729 0.00117
O3 -0.00013 -0.00114 0.00447
O4 0.00010 -0.02395 -0.01497
O5 0.00012 -0.04484 0.17343
O6 0.00008 0.00317 0.00081
O7 0.00049 0.00074 0.00092
O8 -0.00007 0.01744 0.02775
O9 0.00003 0.00459 -0.00786
O10 -0.00007 0.00289 0.00586
O11 0.00023 -0.00126 0.00049
O12 -0.00009 -0.00006 -0.00823
O13 0.00004 0.00179 -0.00893
O14 0.00055 -0.00006 -0.00250
O15 -0.00016 0.00041 -0.00052
O16 0.00000 0.00225 -0.00892
O17 -0.00002 0.00213 -0.00637
O18 -0.00002 -0.00183 -0.00389
O19 -0.00011 0.00548 -0.00001
O20 0.00000 0.00416 -0.00593
O21 0.00000 0.00739 -0.02490
O22 0.00018 -0.00067 -0.00333
O23 0.00016 -0.00315 0.00040
O24 -0.00013 0.01158 -0.00787
Na1 0.00000 -0.00312 0.00193
Na2 0.00004 0.00055 0.00072
Na3 -0.00020 -0.00011 0.00188
Na4 0.00004 0.00419 -0.01132
Na5 -0.00007 -0.00284 -0.00523
Na6 0.00002 0.00184 -0.01494
Na7 0.00010 -0.00698 -0.00301
Na8 -0.00002 0.00402 0.00527
Na9 -0.00011 0.00078 0.00007
Na10 0.00010 0.00059 0.00265
Na11 -0.00011 0.00070 0.00148
Na12 0.00007 -0.00145 0.00017
Fe1 -0.00008 0.00193 0.01815
Fe2 0.00007 0.00540 -0.00694
Fe3 -0.00021 0.00998 -0.07118
Fe4 -0.00014 0.00037 0.00198
Fe5 0.00017 0.01108 -0.04138
Fe6 -0.00010 -0.00071 -0.00171
Fe7 -0.00001 -0.00862 0.01333
Fe8 -0.00029 0.00193 0.00032
Fe9 0.00000 -0.00528 0.01099
Fe10 -0.00004 0.00389 -0.00177
Fe11 -0.00005 -0.00436 0.01026
Fe12 0.00014 -0.00121 0.00500
Cu1 0.00013 0.00157 -0.00038
Cu2 0.00001 0.00117 0.00324
Cu3 -0.00036 0.00256 -0.00266
Cu4 -0.00014 0.00156 -0.00100
Cu5 -0.00019 -0.00237 -0.00018
Cu6 0.00003 0.00018 -0.00094
Cu7 0.00024 0.00044 -0.00006
Cu8 0.00000 -0.00338 0.00270
Cu9 0.00009 -0.00007 -0.00316
Cu10 -0.00010 -0.00025 -0.00161
Cu11 -0.00005 0.00002 0.00037
Cu12 -0.00018 0.00406 0.00410

O6 moved by 0.01500 0.00000 0.00000
O1 0.00093 -0.00018 0.00142
O2 0.00028 0.00029 0.00117
O3 0.00017 -0.00002 0.00257
O4 0.00009 0.00033 0.00136
O5 0.00008 0.00106 -0.00086
O6 -0.11945 -0.00125 0.00268
O7 0.01808 -0.00109 0.00091
O8 -0.00010 -0.00173 -0.00033
O9 -0.00009 0.00165 0.00143
O10 0.00727 -0.00162 -0.00007
O11 0.00568 -0.00292 -0.00099
O12 -0.00008 0.00301 0.00143
O13 0.00003 -0.00019 0.00074
O14 0.00954 -0.00149 -0.00117
O15 0.00069 -0.00013 0.00062
O16 -0.00001 -0.00359 -0.00187
O17 -0.00003 0.00022 0.00007
O18 -0.00001 0.00127 -0.00193
O19 -0.00009 0.00794 0.00062
O20 0.00000 0.00362 0.00018
O21 0.00003 0.00098 0.00233
O22 0.00039 -0.00037 -0.00149
O23 0.00013 -0.00224 0.00133
O24 -0.00015 -0.00009 0.00295
Na1 0.01818 0.00181 0.00113
Na2 0.00004 -0.00432 -0.00104
Na3 -0.00014 0.00046 0.00190
Na4 0.00170 0.00000 0.00096
Na5 -0.00007 -0.00364 -0.00055
Na6 0.00001 -0.00051 0.00022
Na7 0.00010 -0.00252 -0.00229
Na8 -0.00003 -0.00040 0.00102
Na9 -0.00011 0.00093 -0.00006
Na10 0.00010 -0.00026 0.00035
Na11 0.00000 0.00169 -0.00025
Na12 0.00007 -0.00352 -0.00169
Fe1 -0.00008 -0.00086 -0.00134
Fe2 -0.00045 0.00426 -0.00029
Fe3 -0.00004 0.00042 -0.00120
Fe4 0.00726 0.00276 0.00035
Fe5 0.00009 -0.00210 0.00019
Fe6 0.04984 0.00131 -0.00295
Fe7 0.00001 -0.00079 -0.00589
Fe8 -0.00002 0.00213 -0.00179
Fe9 0.00002 -0.00140 0.00088
Fe10 -0.00003 -0.00031 -0.00269
Fe11 -0.00005 -0.00205 -0.00143
Fe12 0.00015 -0.00288 0.00306
Cu1 0.00019 0.00137 -0.00066
Cu2 -0.00003 0.00118 0.00288
Cu3 0.00014 0.00304 -0.00223
Cu4 -0.00014 0.00073 -0.00117
Cu5 -0.00005 -0.00161 -0.00002
Cu6 0.00003 0.00263 -0.00052
Cu7 0.00022 0.00017 -0.00010
Cu8 0.00001 -0.00367 0.00205
Cu9 0.00008 -0.00026 -0.00326
Cu10 -0.00009 -0.00094 -0.00140
Cu11 -0.00004 0.00019 0.00063
Cu12 -0.00018 0.00353 0.00409

O6 moved by -0.01500 0.00000 0.00000
O1 -0.00082 -0.00020 0.00143
O2 -0.00011 0.00028 0.00119
O3 -0.00044 -0.00002 0.00259
O4 -0.00001 0.00034 0.00135
O5 0.00008 0.00107 -0.00087
O6 0.11965 0.00049 0.00271
O7 -0.01710 -0.00154 0.00077
O8 -0.00010 -0.00172 -0.00034
O9 0.00016 0.00166 0.00148
O10 -0.00742 -0.00173 0.00013
O11 -0.00521 -0.00297 -0.00096
O12 -0.00009 0.00301 0.00144
O13 0.00004 -0.00018 0.00075
O14 -0.00839 -0.00190 -0.00152
O15 -0.00093 -0.00024 0.00035
O16 -0.00001 -0.00358 -0.00188
O17 -0.00002 0.00021 0.00006
O18 -0.00004 0.00125 -0.00190
O19 -0.00013 0.00793 0.00063
O20 0.00001 0.00363 0.00019
O21 0.00003 0.00098 0.00233
O22 0.00011 -0.00020 -0.00145
O23 0.00021 -0.00233 0.00126
O24 -0.00015 -0.00008 0.00295
Na1 -0.01818 0.00069 -0.00025
Na2 0.00004 -0.00433 -0.00104
Na3 -0.00026 0.00047 0.00191
Na4 -0.00161 0.00009 0.00089
Na5 -0.00007 -0.00365 -0.00054
Na6 -0.00003 -0.00050 0.00023
Na7 0.00010 -0.00252 -0.00229
Na8 -0.00003 -0.00039 0.00101
Na9 -0.00010 0.00093 -0.00006
Na10 0.00009 -0.00027 0.00035
Na11 -0.00021 0.00173 -0.00020
Na12 0.00006 -0.00352 -0.00169
Fe1 -0.00012 -0.00089 -0.00137
Fe2 0.00060 0.00429 -0.00031
Fe3 -0.00009 0.00040 -0.00119
Fe4 -0.00754 0.00271 0.00074
Fe5 0.00009 -0.00211 0.00020
Fe6 -0.05005 0.00190 -0.00233
Fe7 0.00001 -0.00080 -0.00588
Fe8 -0.00083 0.00193 -0.00083
Fe9 0.00001 -0.00140 0.00089
Fe10 -0.00004 -0.00030 -0.00272
Fe11 -0.00006 -0.00204 -0.00144
Fe12 0.00014 -0.00280 0.00295
Cu1 0.00007 0.00137 -0.00067
Cu2 0.00004 0.00117 0.00287
Cu3 -0.00085 0.00296 -0.00223
Cu4 -0.00013 0.00074 -0.00117
Cu5 -0.00032 -0.00163 -0.00003
Cu6 0.00002 0.00263 -0.00052
Cu7 0.00026 0.00017 -0.00010
Cu8 0.00001 -0.00367 0.00205
Cu9 0.00010 -0.00026 -0.00326
Cu10 -0.00011 -0.00094 -0.00140
Cu11 -0.00005 0.00019 0.00063
Cu12 -0.00018 0.00354 0.00408

O6 moved by -0.00146 0.01493 -0.00002
O1 0.00001 0.01551 0.00180
O2 0.00007 -0.00111 -0.00186
O3 -0.00017 -0.00389 0.00086
O4 0.00004 0.00607 0.00067
O5 0.00008 0.00419 -0.00523
O6 0.01056 -0.15773 -0.03263
O7 -0.00087 0.03623 0.00314
O8 -0.00010 0.00134 -0.00279
O9 0.00004 0.00699 0.01141
O10 -0.00074 -0.01322 -0.01618
O11 -0.00022 0.00283 0.02204
O12 -0.00008 0.00725 0.00549
O13 0.00003 -0.00047 0.00035
O14 -0.00046 -0.01351 -0.00804
O15 -0.00097 0.00486 -0.00558
O16 0.00000 -0.00158 -0.00124
O17 -0.00002 -0.00130 0.00277
O18 -0.00002 0.00063 -0.00363
O19 -0.00011 0.00697 -0.00086
O20 0.00000 0.00608 0.00492
O21 0.00003 0.00131 0.00008
O22 0.00018 -0.00126 -0.00415
O23 0.00008 -0.00167 -0.00024
O24 -0.00015 0.00146 0.00134
Na1 -0.00121 0.01454 0.00059
Na2 0.00004 -0.00687 -0.00158
Na3 -0.00022 -0.00244 0.00168
Na4 -0.00017 0.00745 0.00160
Na5 -0.00007 -0.00572 -0.00056
Na6 -0.00002 -0.00046 0.00279
Na7 0.00010 -0.00378 -0.00206
Na8 -0.00003 0.00024 0.00193
Na9 -0.00011 -0.00024 0.00069
Na10 0.00010 0.00088 0.00086
Na11 -0.00012 0.00522 -0.00208
Na12 0.00006 -0.00536 -0.00285
Fe1 -0.00012 -0.01035 -0.00823
Fe2 0.00010 0.01535 0.00397
Fe3 -0.00008 -0.00652 0.00526
Fe4 -0.00039 0.02967 0.00144
Fe5 0.00009 -0.00424 0.00472
Fe6 -0.00484 0.07352 0.03371
Fe7 0.00001 -0.00177 -0.00392
Fe8 0.00029 0.00351 0.00259
Fe9 0.00001 -0.00173 -0.00158
Fe10 -0.00004 0.00096 0.00013
Fe11 -0.00007 -0.00376 -0.01066
Fe12 0.00013 -0.00289 0.00552
Cu1 0.00013 0.00198 -0.00051
Cu2 0.00002 0.00173 0.00310
Cu3 -0.00045 -0.00212 -0.00772
Cu4 -0.00014 0.00100 -0.00097
Cu5 -0.00021 -0.00354 -0.00080
Cu6 0.00002 0.00152 -0.00079
Cu7 0.00024 0.00053 -0.00017
Cu8 0.00002 -0.00502 0.00089
Cu9 0.00009 -0.00028 -0.00309
Cu10 -0.00010 -0.00031 -0.00125
Cu11 -0.00005 0.00032 0.00078
Cu12 -0.00018 0.00301 0.00410

O6 moved by 0.00146 -0.01493 0.00002
O1 0.00010 -0.01575 0.00102
O2 0.00010 0.00166 0.00430
O3 -0.00011 0.00391 0.00438
O4 0.00004 -0.00535 0.00202
O5 0.00008 -0.00207 0.00344
O6 -0.01096 0.15464 0.03375
O7 0.00194 -0.03915 -0.00183
O8 -0.00010 -0.00476 0.00210
O9 0.00004 -0.00359 -0.00840
O10 0.00058 0.00958 0.01675
O11 0.00067 -0.00868 -0.02433
O12 -0.00009 -0.00119 -0.00259
O13 0.00003 0.00010 0.00116
O14 0.00162 0.01031 0.00517
O15 0.00075 -0.00540 0.00667
O16 -0.00002 -0.00557 -0.00249
O17 -0.00003 0.00173 -0.00258
O18 -0.00003 0.00187 -0.00016
O19 -0.00011 0.00890 0.00215
O20 0.00000 0.00121 -0.00450
O21 0.00003 0.00064 0.00457
O22 0.00032 0.00067 0.00127
O23 0.00026 -0.00293 0.00287
O24 -0.00015 -0.00162 0.00455
Na1 0.00104 -0.01259 -0.00011
Na2 0.00004 -0.00181 -0.00050
Na3 -0.00018 0.00341 0.00215
Na4 0.00027 -0.00613 -0.00052
Na5 -0.00007 -0.00159 -0.00053
Na6 -0.00001 -0.00049 -0.00234
Na7 0.00010 -0.00127 -0.00251
Na8 -0.00003 -0.00101 0.00009
Na9 -0.00010 0.00213 -0.00082
Na10 0.00008 -0.00141 -0.00017
Na11 -0.00009 -0.00179 0.00157
Na12 0.00007 -0.00170 -0.00054
Fe1 -0.00008 0.00848 0.00548
Fe2 0.00005 -0.00687 -0.00477
Fe3 -0.00006 0.00729 -0.00756
Fe4 0.00008 -0.02568 0.00133
Fe5 0.00010 0.00003 -0.00430
Fe6 0.00530 -0.06675 -0.03486
Fe7 0.00001 0.00017 -0.00786
Fe8 -0.00115 0.00052 -0.00530
Fe9 0.00002 -0.00108 0.00331
Fe10 -0.00003 -0.00157 -0.00563
Fe11 -0.00004 -0.00036 0.00770
Fe12 0.00015 -0.00277 0.00042
Cu1 0.00013 0.00072 -0.00082
Cu2 -0.00001 0.00063 0.00266
Cu3 -0.00026 0.00814 0.00334
Cu4 -0.00014 0.00048 -0.00136
Cu5 -0.00016 0.00023 0.00071
Cu6 0.00002 0.00373 -0.00026
Cu7 0.00024 -0.00019 -0.00003
Cu8 0.00000 -0.00234 0.00319
Cu9 0.00009 -0.00023 -0.00343
Cu10 -0.00010 -0.00157 -0.00156
Cu11 -0.00004 0.00006 0.00048
Cu12 -0.00018 0.00407 0.00406

O6 moved by -0.00005 -0.00382 0.01450
O1 0.00004 -0.00297 -0.00340
O2 0.00008 -0.00081 0.00852
O3 -0.00014 0.00454 0.01030
O4 0.00004 -0.00037 -0.00012
O5 0.00008 -0.00278 -0.00062
O6 0.00072 0.00709 -0.16245
O7 0.00015 -0.01583 -0.02692
O8 -0.00010 -0.00270 0.00001
O9 0.00004 0.00901 0.00212
O10 -0.00019 -0.00399 0.02914
O11 0.00026 0.02635 0.02292
O12 -0.00008 0.00430 -0.00040
O13 0.00004 0.00020 0.00268
O14 0.00094 -0.01454 0.02581
O15 0.00100 -0.01340 0.00609
O16 -0.00001 -0.00282 -0.00044
O17 -0.00002 0.00312 0.00256
O18 -0.00003 0.00020 0.00319
O19 -0.00011 0.00743 0.00481
O20 0.00000 0.00551 0.00152
O21 0.00003 -0.00021 0.00388
O22 0.00053 -0.00313 0.00713
O23 0.00031 -0.00625 0.00524
O24 -0.00015 -0.00063 0.00428
Na1 0.00039 0.00071 0.01683
Na2 0.00004 -0.00448 -0.00101
Na3 -0.00018 0.00415 0.00426
Na4 0.00009 -0.00353 0.01183
Na5 -0.00007 -0.00325 -0.00036
Na6 -0.00001 0.00242 -0.00180
Na7 0.00010 -0.00234 -0.00255
Na8 -0.00003 0.00011 -0.00050
Na9 -0.00011 0.00407 -0.00131
Na10 0.00008 -0.00103 -0.00191
Na11 -0.00009 -0.00208 -0.00581
Na12 0.00007 -0.00419 -0.00163
Fe1 -0.00010 -0.00267 0.00461
Fe2 0.00009 -0.00088 -0.01763
Fe3 -0.00007 0.00301 0.00045
Fe4 -0.00099 0.01673 0.02407
Fe5 0.00010 -0.00037 -0.00183
Fe6 -0.00056 -0.00135 0.06763
Fe7 0.00001 -0.00045 -0.00838
Fe8 -0.00164 0.00673 -0.01080
Fe9 0.00001 -0.00282 -0.00193
Fe10 -0.00004 0.00025 -0.01108
Fe11 -0.00007 -0.00583 -0.00297
Fe12 0.00014 0.00118 -0.00486
Cu1 0.00012 -0.00128 -0.00101
Cu2 0.00000 0.00071 0.00261
Cu3 -0.00028 0.00392 0.00295
Cu4 -0.00014 0.00149 -0.00111
Cu5 -0.00023 -0.00803 -0.00254
Cu6 0.00002 0.00220 -0.00043
Cu7 0.00024 0.00017 -0.00041
Cu8 0.00001 -0.00417 0.00163
Cu9 0.00009 -0.00004 -0.00315
Cu10 -0.00010 -0.00134 -0.00170
Cu11 -0.00005 0.00005 0.00073
Cu12 -0.00018 0.00495 0.00322

O6 moved by 0.00005 0.00382 -0.01450
O1 0.00006 0.00253 0.00624
O2 0.00009 0.00138 -0.00613
O3 -0.00013 -0.00458 -0.00511
O4 0.00004 0.00103 0.00283
O5 0.00008 0.00491 -0.00111
O6 -0.00054 -0.00797 0.16323
O7 0.00082 0.01387 0.02797
O8 -0.00010 -0.00075 -0.00067
O9 0.00004 -0.00562 0.00078
O10 0.00005 0.00055 -0.02913
O11 0.00020 -0.03270 -0.02524
O12 -0.00009 0.00174 0.00325
O13 0.00003 -0.00056 -0.00117
O14 0.00021 0.01103 -0.02804
O15 -0.00122 0.01277 -0.00500
O16 -0.00001 -0.00432 -0.00329
O17 -0.00003 -0.00265 -0.00240
O18 -0.00002 0.00230 -0.00698
O19 -0.00010 0.00841 -0.00353
O20 0.00001 0.00175 -0.00114
O21 0.00003 0.00217 0.00079
O22 -0.00003 0.00252 -0.00997
O23 0.00003 0.00163 -0.00260
O24 -0.00015 0.00046 0.00162
Na1 -0.00039 0.00112 -0.01676
Na2 0.00004 -0.00418 -0.00106
Na3 -0.00022 -0.00319 -0.00040
Na4 0.00000 0.00460 -0.01054
Na5 -0.00007 -0.00405 -0.00073
Na6 -0.00001 -0.00341 0.00224
Na7 0.00010 -0.00270 -0.00202
Na8 -0.00003 -0.00090 0.00252
Na9 -0.00010 -0.00217 0.00117
Na10 0.00011 0.00048 0.00259
Na11 -0.00012 0.00544 0.00526
Na12 0.00006 -0.00286 -0.00176
Fe1 -0.00010 0.00091 -0.00726
Fe2 0.00005 0.00949 0.01697
Fe3 -0.00007 -0.00218 -0.00285
Fe4 0.00070 -0.01313 -0.02089
Fe5 0.00009 -0.00384 0.00220
Fe6 0.00039 0.00642 -0.06846
Fe7 0.00001 -0.00115 -0.00341
Fe8 0.00078 -0.00261 0.00805
Fe9 0.00002 -0.00001 0.00367
Fe10 -0.00004 -0.00084 0.00561
Fe11 -0.00004 0.00170 0.00010
Fe12 0.00015 -0.00682 0.01079
Cu1 0.00013 0.00400 -0.00031
Cu2 0.00001 0.00164 0.00314
Cu3 -0.00044 0.00207 -0.00742
Cu4 -0.00013 -0.00002 -0.00123
Cu5 -0.00014 0.00478 0.00248
Cu6 0.00002 0.00305 -0.00062
Cu7 0.00023 0.00017 0.00021
Cu8 0.00001 -0.00317 0.00246
Cu9 0.00009 -0.00047 -0.00338
Cu10 -0.00010 -0.00053 -0.00111
Cu11 -0.00005 0.00033 0.00053
Cu12 -0.00018 0.00214 0.00494

O7 moved by 0.01500 0.00000 0.00000
O1 0.00011 -0.00016 0.00139
O2 0.00020 0.00028 0.00125
O3 0.00001 0.00000 0.00263
O4 0.00004 0.00035 0.00134
O5 0.00008 0.00105 -0.00089
O6 0.01767 -0.00126 0.00040
O7 -0.07951 -0.00396 -0.00266
O8 -0.00011 -0.00173 -0.00035
O9 0.00004 0.00174 0.00149
O10 0.00108 -0.00186 0.00030
O11 0.00759 -0.00290 -0.00122
O12 -0.00008 0.00304 0.00143
O13 0.00004 -0.00018 0.00077
O14 0.00525 -0.00172 -0.00096
O15 0.00674 -0.00060 -0.00004
O16 -0.00001 -0.00356 -0.00185
O17 -0.00003 0.00026 0.00011
O18 -0.00002 0.00124 -0.00186
O19 -0.00008 0.00792 0.00067
O20 0.00000 0.00365 0.00022
O21 0.00003 0.00097 0.00233
O22 0.00028 -0.00042 -0.00132
O23 0.00020 -0.00237 0.00136
O24 -0.00015 -0.00007 0.00295
Na1 0.00013 0.00070 -0.00005
Na2 0.00005 -0.00434 -0.00104
Na3 0.00078 0.00025 0.00225
Na4 0.00013 0.00010 0.00096
Na5 -0.00011 -0.00365 -0.00055
Na6 -0.00001 -0.00047 0.00022
Na7 0.00011 -0.00252 -0.00227
Na8 -0.00003 -0.00039 0.00100
Na9 -0.00010 0.00101 -0.00012
Na10 0.00009 -0.00027 0.00033
Na11 -0.00013 0.00165 -0.00031
Na12 0.00007 -0.00354 -0.00169
Fe1 -0.00010 -0.00093 -0.00133
Fe2 0.00029 0.00424 -0.00043
Fe3 -0.00007 0.00040 -0.00116
Fe4 0.02752 0.00465 0.00307
Fe5 0.00009 -0.00210 0.00021
Fe6 0.00453 0.00298 0.00052
Fe7 0.00001 -0.00081 -0.00590
Fe8 -0.00070 0.00255 -0.00205
Fe9 0.00001 -0.00143 0.00084
Fe10 -0.00006 -0.00029 -0.00279
Fe11 -0.00006 -0.00209 -0.00148
Fe12 0.00014 -0.00279 0.00292
Cu1 0.00008 0.00135 -0.00065
Cu2 0.00089 0.00125 0.00290
Cu3 0.00684 0.00409 -0.00110
Cu4 -0.00067 0.00069 -0.00120
Cu5 0.00090 -0.00166 -0.00001
Cu6 0.00001 0.00261 -0.00053
Cu7 0.00017 0.00020 -0.00011
Cu8 0.00001 -0.00368 0.00203
Cu9 0.00005 -0.00025 -0.00327
Cu10 -0.00006 -0.00093 -0.00141
Cu11 -0.00003 0.00018 0.00063
Cu12 -0.00016 0.00356 0.00409

O7 moved by -0.01500 0.00000 0.00000
O1 0.00000 -0.00018 0.00142
O2 -0.00003 0.00028 0.00120
O3 -0.00028 -0.00001 0.00260
O4 0.00004 0.00034 0.00135
O5 0.00007 0.00107 -0.00088
O6 -0.01751 -0.00187 0.00081
O7 0.08039 -0.00099 -0.00035
O8 -0.00010 -0.00171 -0.00033
O9 0.00004 0.00168 0.00148
O10 -0.00123 -0.00174 0.00019
O11 -0.00714 -0.00296 -0.00107
O12 -0.00009 0.00302 0.00144
O13 0.00003 -0.00018 0.00075
O14 -0.00409 -0.00167 -0.00193
O15 -0.00692 -0.00015 0.00144
O16 -0.00001 -0.00358 -0.00187
O17 -0.00002 0.00021 0.00007
O18 -0.00003 0.00125 -0.00190
O19 -0.00013 0.00792 0.00064
O20 0.00000 0.00363 0.00019
O21 0.00003 0.00098 0.00234
O22 0.00023 -0.00018 -0.00148
O23 0.00014 -0.00229 0.00131
O24 -0.00015 -0.00009 0.00295
Na1 -0.00014 0.00075 -0.00010
Na2 0.00004 -0.00433 -0.00104
Na3 -0.00118 0.00087 0.00155
Na4 -0.00004 0.00010 0.00092
Na5 -0.00002 -0.00365 -0.00054
Na6 -0.00002 -0.00049 0.00022
Na7 0.00008 -0.00252 -0.00229
Na8 -0.00003 -0.00039 0.00101
Na9 -0.00011 0.00092 -0.00003
Na10 0.00009 -0.00027 0.00034
Na11 -0.00009 0.00171 -0.00024
Na12 0.00006 -0.00352 -0.00170
Fe1 -0.00010 -0.00090 -0.00136
Fe2 -0.00015 0.00426 -0.00031
Fe3 -0.00007 0.00040 -0.00118
Fe4 -0.02780 0.00327 0.00180
Fe5 0.00009 -0.00210 0.00019
Fe6 -0.00474 0.00338 -0.00022
Fe7 0.00001 -0.00080 -0.00589
Fe8 -0.00017 0.00151 -0.00076
Fe9 0.00002 -0.00140 0.00088
Fe10 -0.00002 -0.00030 -0.00273
Fe11 -0.00006 -0.00205 -0.00145
Fe12 0.00014 -0.00282 0.00296
Cu1 0.00018 0.00137 -0.00068
Cu2 -0.00088 0.00113 0.00287
Cu3 -0.00754 0.00237 -0.00288
Cu4 0.00040 0.00077 -0.00115
Cu5 -0.00128 -0.00162 -0.00005
Cu6 0.00003 0.00263 -0.00052
Cu7 0.00031 0.00015 -0.00009
Cu8 0.00001 -0.00368 0.00205
Cu9 0.00013 -0.00026 -0.00326
Cu10 -0.00014 -0.00094 -0.00140
Cu11 -0.00007 0.00019 0.00064
Cu12 -0.00020 0.00354 0.00408

O7 moved by -0.00146 0.01493 -0.00002
O1 0.00006 0.00544 0.00182
O2 0.00008 0.00006 -0.00354
O3 -0.00014 -0.00500 -0.00315
O4 0.00004 0.00364 0.00148
O5 0.00008 0.00402 -0.00196
O6 -0.00145 0.03622 -0.00453
O7 0.00707 -0.19347 -0.02569
O8 -0.00010 0.00007 -0.00110
O9 0.00004 0.00610 0.00471
O10 -0.00021 0.00274 -0.01458
O11 -0.00042 -0.01859 -0.01808
O12 -0.00008 0.00549 0.00285
O13 0.00004 0.00073 0.00119
O14 0.00026 0.00414 0.02345
O15 -0.00029 -0.01139 -0.00912
O16 0.00000 -0.00090 -0.00097
O17 -0.00002 0.00233 0.00282
O18 -0.00003 0.00050 -0.00241
O19 -0.00011 0.00476 -0.00085
O20 0.00000 0.00571 0.00286
O21 0.00003 0.00227 0.00132
O22 0.00040 -0.00344 0.00165
O23 0.00020 -0.00601 0.00157
O24 -0.00015 0.00177 0.00231
Na1 0.00000 -0.00510 -0.00371
Na2 0.00004 -0.00598 -0.00113
Na3 -0.00081 0.01390 -0.00550
Na4 0.00004 -0.00498 0.00274
Na5 -0.00006 -0.00505 -0.00097
Na6 -0.00001 -0.00224 0.00172
Na7 0.00010 -0.00339 -0.00197
Na8 -0.00003 -0.00085 0.00139
Na9 -0.00010 0.00192 -0.00007
Na10 0.00009 -0.00053 -0.00071
Na11 -0.00009 -0.00016 -0.00394
Na12 0.00006 -0.00471 -0.00227
Fe1 -0.00011 -0.00516 -0.00300
Fe2 0.00005 0.00801 0.01246
Fe3 -0.00007 -0.00327 0.00005
Fe4 -0.00250 0.05477 0.01260
Fe5 0.00009 -0.00414 0.00226
Fe6 -0.00072 0.05512 -0.00351
Fe7 0.00001 -0.00243 -0.00519
Fe8 -0.00052 0.00916 -0.00406
Fe9 0.00000 -0.00333 -0.00179
Fe10 -0.00004 0.00168 0.00130
Fe11 -0.00007 -0.00484 -0.00546
Fe12 0.00013 0.00056 0.00220
Cu1 0.00014 0.00365 0.00002
Cu2 -0.00007 0.00532 0.00599
Cu3 -0.00047 0.04685 0.03530
Cu4 -0.00007 -0.00074 -0.00094
Cu5 -0.00029 0.00492 0.00369
Cu6 0.00002 0.00128 -0.00095
Cu7 0.00024 0.00130 -0.00001
Cu8 0.00001 -0.00444 0.00071
Cu9 0.00009 -0.00031 -0.00301
Cu10 -0.00010 0.00100 -0.00116
Cu11 -0.00005 0.00010 0.00054
Cu12 -0.00019 0.00495 0.00433

O7 moved by 0.00146 -0.01493 0.00002
O1 0.00005 -0.00577 0.00101
O2 0.00009 0.00050 0.00593
O3 -0.00013 0.00497 0.00833
O4 0.00004 -0.00295 0.00122
O5 0.00008 -0.00189 0.00019
O6 0.00152 -0.03911 0.00606
O7 -0.00556 0.19063 0.03189
O8 -0.00010 -0.00351 0.00041
O9 0.00004 -0.00272 -0.00173
O10 0.00006 -0.00620 0.01488
O11 0.00086 0.01249 0.01590
O12 -0.00009 0.00056 0.00003
O13 0.00003 -0.00111 0.00031
O14 0.00090 -0.00758 -0.02601
O15 0.00009 0.01105 0.01004
O16 -0.00002 -0.00626 -0.00277
O17 -0.00003 -0.00191 -0.00266
O18 -0.00002 0.00201 -0.00141
O19 -0.00011 0.01111 0.00211
O20 0.00000 0.00157 -0.00245
O21 0.00003 -0.00032 0.00333
O22 0.00009 0.00285 -0.00458
O23 0.00014 0.00144 0.00103
O24 -0.00015 -0.00193 0.00359
Na1 0.00000 0.00657 0.00348
Na2 0.00004 -0.00269 -0.00095
Na3 0.00043 -0.01437 0.01026
Na4 0.00005 0.00515 -0.00087
Na5 -0.00007 -0.00226 -0.00012
Na6 -0.00001 0.00126 -0.00127
Na7 0.00010 -0.00165 -0.00259
Na8 -0.00003 0.00007 0.00064
Na9 -0.00011 -0.00006 -0.00005
Na10 0.00010 0.00000 0.00141
Na11 -0.00012 0.00359 0.00344
Na12 0.00007 -0.00234 -0.00112
Fe1 -0.00009 0.00335 0.00027
Fe2 0.00010 0.00055 -0.01310
Fe3 -0.00006 0.00406 -0.00240
Fe4 0.00180 -0.04882 -0.01079
Fe5 0.00010 -0.00007 -0.00185
Fe6 0.00056 -0.04527 0.00041
Fe7 0.00002 0.00083 -0.00658
Fe8 -0.00033 -0.00505 0.00143
Fe9 0.00002 0.00052 0.00354
Fe10 -0.00003 -0.00229 -0.00674
Fe11 -0.00004 0.00073 0.00253
Fe12 0.00015 -0.00623 0.00381
Cu1 0.00011 -0.00092 -0.00135
Cu2 0.00008 -0.00298 -0.00024
Cu3 -0.00038 -0.04294 -0.04309
Cu4 -0.00021 0.00220 -0.00147
Cu5 -0.00008 -0.00819 -0.00376
Cu6 0.00002 0.00399 -0.00009
Cu7 0.00024 -0.00095 -0.00021
Cu8 0.00001 -0.00292 0.00338
Cu9 0.00009 -0.00021 -0.00351
Cu10 -0.00010 -0.00288 -0.00165
Cu11 -0.00004 0.00028 0.00071
Cu12 -0.00017 0.00211 0.00385

O7 moved by -0.00005 -0.00382 0.01450
O1 0.00005 -0.00100 -0.00018
O2 0.00008 -0.00126 0.00659
O3 -0.00014 0.00121 0.00814
O4 0.00004 0.00012 0.00065
O5 0.00008 -0.00059 -0.00108
O6 0.00004 -0.00923 -0.02452
O7 0.00004 0.01853 -0.19505
O8 -0.00010 -0.00210 -0.00032
O9 0.00004 0.00509 0.00048
O10 -0.00006 -0.00844 0.00676
O11 0.00006 -0.00682 0.02481
O12 -0.00008 0.00384 0.00078
O13 0.00004 0.00090 0.00242
O14 0.00044 0.02251 0.01930
O15 -0.00073 -0.01363 0.03145
O16 -0.00001 -0.00217 -0.00078
O17 -0.00002 0.00400 0.00214
O18 -0.00003 0.00003 0.00334
O19 -0.00011 0.00591 0.00450
O20 0.00000 0.00544 0.00110
O21 0.00003 0.00052 0.00323
O22 0.00058 -0.00163 0.00916
O23 0.00027 -0.00867 0.00717
O24 -0.00015 0.00032 0.00379
Na1 -0.00001 -0.00234 0.00445
Na2 0.00004 -0.00493 -0.00132
Na3 0.00025 -0.00312 0.01463
Na4 0.00005 0.00213 0.00223
Na5 -0.00006 -0.00383 -0.00043
Na6 -0.00001 0.00112 -0.00061
Na7 0.00010 -0.00266 -0.00233
Na8 -0.00003 -0.00028 -0.00036
Na9 -0.00013 0.00625 -0.00258
Na10 0.00007 -0.00164 -0.00205
Na11 -0.00007 -0.00307 -0.00341
Na12 0.00006 -0.00426 -0.00178
Fe1 -0.00010 -0.00163 0.00100
Fe2 0.00006 0.00760 -0.01234
Fe3 -0.00007 0.00131 -0.00019
Fe4 0.00075 -0.00803 0.05328
Fe5 0.00009 -0.00149 -0.00060
Fe6 0.00008 -0.02497 0.04194
Fe7 0.00001 -0.00128 -0.00768
Fe8 -0.00160 0.00021 -0.01595
Fe9 0.00001 -0.00354 -0.00136
Fe10 -0.00004 0.00123 -0.00967
Fe11 -0.00006 -0.00501 -0.00162
Fe12 0.00011 0.00230 -0.00628
Cu1 0.00013 -0.00030 -0.00092
Cu2 -0.00002 0.00105 0.00259
Cu3 0.00038 0.03790 0.03836
Cu4 -0.00012 0.00161 -0.00106
Cu5 -0.00023 -0.00716 0.00046
Cu6 0.00002 0.00194 -0.00071
Cu7 0.00024 0.00065 -0.00096
Cu8 0.00002 -0.00410 0.00165
Cu9 0.00009 -0.00022 -0.00289
Cu10 -0.00010 -0.00057 -0.00162
Cu11 -0.00005 -0.00002 0.00081
Cu12 -0.00019 0.00632 0.00343

O7 moved by 0.00005 0.00382 -0.01450
O1 0.00006 0.00065 0.00301
O2 0.00009 0.00185 -0.00423
O3 -0.00013 -0.00125 -0.00300
O4 0.00004 0.00057 0.00205
O5 0.00008 0.00272 -0.00067
O6 0.00013 0.00531 0.02637
O7 0.00097 -0.02318 0.19859
O8 -0.00010 -0.00134 -0.00036
O9 0.00003 -0.00169 0.00247
O10 -0.00009 0.00500 -0.00640
O11 0.00041 0.00108 -0.02761
O12 -0.00009 0.00221 0.00209
O13 0.00003 -0.00126 -0.00092
O14 0.00071 -0.02550 -0.02179
O15 0.00047 0.01295 -0.02994
O16 -0.00001 -0.00496 -0.00295
O17 -0.00003 -0.00355 -0.00197
O18 -0.00001 0.00247 -0.00714
O19 -0.00010 0.00992 -0.00324
O20 0.00001 0.00183 -0.00070
O21 0.00003 0.00144 0.00143
O22 -0.00008 0.00105 -0.01202
O23 0.00007 0.00405 -0.00453
O24 -0.00015 -0.00048 0.00210
Na1 0.00000 0.00382 -0.00459
Na2 0.00004 -0.00374 -0.00076
Na3 -0.00061 0.00311 -0.01031
Na4 0.00005 -0.00195 -0.00041
Na5 -0.00007 -0.00347 -0.00067
Na6 -0.00001 -0.00212 0.00105
Na7 0.00010 -0.00239 -0.00224
Na8 -0.00003 -0.00051 0.00239
Na9 -0.00008 -0.00435 0.00244
Na10 0.00012 0.00110 0.00273
Na11 -0.00014 0.00647 0.00290
Na12 0.00007 -0.00279 -0.00161
Fe1 -0.00010 -0.00018 -0.00370
Fe2 0.00008 0.00084 0.01179
Fe3 -0.00007 -0.00051 -0.00217
Fe4 -0.00104 0.01516 -0.05089
Fe5 0.00009 -0.00272 0.00099
Fe6 -0.00031 0.03554 -0.04500
Fe7 0.00001 -0.00033 -0.00409
Fe8 0.00073 0.00382 0.01319
Fe9 0.00002 0.00071 0.00309
Fe10 -0.00003 -0.00182 0.00425
Fe11 -0.00005 0.00088 -0.00130
Fe12 0.00017 -0.00794 0.01222
Cu1 0.00012 0.00304 -0.00039
Cu2 0.00003 0.00129 0.00319
Cu3 -0.00114 -0.03395 -0.04412
Cu4 -0.00016 -0.00017 -0.00130
Cu5 -0.00014 0.00398 -0.00053
Cu6 0.00002 0.00330 -0.00033
Cu7 0.00023 -0.00030 0.00077
Cu8 0.00000 -0.00325 0.00243
Cu9 0.00009 -0.00029 -0.00363
Cu10 -0.00010 -0.00128 -0.00118
Cu11 -0.00005 0.00039 0.00044
Cu12 -0.00018 0.00078 0.00473

O8 moved by 0.01500 0.00000 0.00000
O1 0.00081 -0.00012 0.00134
O2 0.00009 0.00027 0.00121
O3 -0.00013 -0.00001 0.00261
O4 0.00643 0.00028 0.00146
O5 0.01934 0.00066 -0.00065
O6 0.00009 -0.00183 0.00076
O7 0.00048 -0.00106 0.00068
O8 -0.11310 -0.00104 0.00043
O9 0.00012 0.00170 0.00145
O10 -0.00001 -0.00176 0.00022
O11 0.00021 -0.00298 -0.00107
O12 0.00011 0.00301 0.00141
O13 0.00032 -0.00019 0.00071
O14 0.00058 -0.00167 -0.00140
O15 -0.00011 -0.00026 0.00052
O16 0.00017 -0.00355 -0.00190
O17 0.00000 0.00023 0.00006
O18 -0.00002 0.00124 -0.00190
O19 -0.00011 0.00792 0.00064
O20 0.00002 0.00364 0.00018
O21 0.00621 0.00099 0.00237
O22 0.00025 -0.00030 -0.00145
O23 0.00017 -0.00230 0.00131
O24 0.00732 -0.00002 0.00282
Na1 0.00000 0.00073 -0.00008
Na2 0.00015 -0.00431 -0.00102
Na3 -0.00020 0.00048 0.00192
Na4 0.00010 0.00008 0.00091
Na5 0.02819 -0.00290 0.00006
Na6 0.00002 -0.00048 0.00020
Na7 0.00210 -0.00256 -0.00229
Na8 -0.00005 -0.00037 0.00102
Na9 -0.00011 0.00094 -0.00007
Na10 0.00009 -0.00026 0.00035
Na11 -0.00011 0.00170 -0.00025
Na12 0.00007 -0.00352 -0.00169
Fe1 0.00005 -0.00088 -0.00129
Fe2 0.00008 0.00426 -0.00035
Fe3 0.01248 0.00040 -0.00129
Fe4 -0.00014 0.00290 0.00054
Fe5 0.02943 -0.00319 -0.00133
Fe6 -0.00010 0.00328 -0.00001
Fe7 -0.00044 -0.00080 -0.00581
Fe8 -0.00043 0.00203 -0.00135
Fe9 0.00002 -0.00142 0.00091
Fe10 -0.00003 -0.00029 -0.00274
Fe11 -0.00006 -0.00206 -0.00142
Fe12 0.00014 -0.00282 0.00298
Cu1 0.00012 0.00136 -0.00066
Cu2 0.00003 0.00116 0.00288
Cu3 -0.00034 0.00300 -0.00223
Cu4 -0.00007 0.00074 -0.00116
Cu5 -0.00017 -0.00164 -0.00003
Cu6 0.00001 0.00261 -0.00053
Cu7 0.00024 0.00017 -0.00010
Cu8 0.00001 -0.00368 0.00205
Cu9 0.00009 -0.00025 -0.00326
Cu10 -0.00010 -0.00094 -0.00140
Cu11 -0.00005 0.00019 0.00063
Cu12 -0.00018 0.00354 0.00408

O8 moved by -0.01500 0.00000 0.00000
O1 -0.00070 -0.00013 0.00137
O2 0.00008 0.00026 0.00121
O3 -0.00014 -0.00001 0.00260
O4 -0.00635 0.00035 0.00131
O5 -0.01918 0.00077 -0.00069
O6 0.00008 -0.00183 0.00076
O7 0.00049 -0.00107 0.00068
O8 0.11296 -0.00061 0.00137
O9 -0.00005 0.00170 0.00145
O10 -0.00014 -0.00177 0.00021
O11 0.00024 -0.00298 -0.00107
O12 -0.00028 0.00302 0.00141
O13 -0.00025 -0.00019 0.00071
O14 0.00058 -0.00167 -0.00140
O15 -0.00011 -0.00026 0.00052
O16 -0.00019 -0.00354 -0.00190
O17 -0.00004 0.00023 0.00006
O18 -0.00002 0.00124 -0.00190
O19 -0.00010 0.00792 0.00064
O20 -0.00002 0.00364 0.00018
O21 -0.00614 0.00104 0.00243
O22 0.00025 -0.00030 -0.00145
O23 0.00017 -0.00231 0.00131
O24 -0.00762 0.00002 0.00266
Na1 -0.00001 0.00073 -0.00008
Na2 -0.00006 -0.00432 -0.00103
Na3 -0.00020 0.00048 0.00192
Na4 0.00000 0.00009 0.00091
Na5 -0.02832 -0.00283 0.00016
Na6 -0.00005 -0.00047 0.00021
Na7 -0.00190 -0.00254 -0.00229
Na8 0.00000 -0.00037 0.00103
Na9 -0.00011 0.00094 -0.00007
Na10 0.00009 -0.00026 0.00035
Na11 -0.00011 0.00170 -0.00025
Na12 0.00006 -0.00352 -0.00169
Fe1 -0.00025 -0.00091 -0.00130
Fe2 0.00007 0.00427 -0.00035
Fe3 -0.01262 0.00033 -0.00122
Fe4 -0.00015 0.00290 0.00054
Fe5 -0.02926 -0.00389 -0.00210
Fe6 -0.00011 0.00329 -0.00001
Fe7 0.00047 -0.00080 -0.00582
Fe8 -0.00043 0.00203 -0.00135
Fe9 0.00001 -0.00142 0.00091
Fe10 -0.00004 -0.00029 -0.00273
Fe11 -0.00005 -0.00207 -0.00143
Fe12 0.00014 -0.00282 0.00298
Cu1 0.00013 0.00136 -0.00066
Cu2 -0.00002 0.00116 0.00287
Cu3 -0.00037 0.00300 -0.00223
Cu4 -0.00020 0.00074 -0.00116
Cu5 -0.00020 -0.00164 -0.00003
Cu6 0.00003 0.00261 -0.00053
Cu7 0.00024 0.00017 -0.00010
Cu8 0.00001 -0.00368 0.00205
Cu9 0.00009 -0.00025 -0.00326
Cu10 -0.00010 -0.00093 -0.00140
Cu11 -0.00004 0.00019 0.00063
Cu12 -0.00018 0.00354 0.00408

O8 moved by -0.00146 0.01493 -0.00002
O1 -0.00001 0.00369 -0.01011
O2 0.00008 0.00501 0.00349
O3 -0.00014 0.00388 0.00390
O4 -0.00061 -0.01242 -0.00654
O5 -0.00178 0.03835 -0.01058
O6 0.00008 0.00121 0.00056
O7 0.00047 0.00072 0.00076
O8 0.01055 -0.17096 -0.01285
O9 0.00003 0.00249 -0.00320
O10 -0.00009 0.00429 0.00108
O11 0.00023 0.00013 -0.00035
O12 -0.00011 0.00095 -0.00345
O13 0.00000 -0.00299 0.00285
O14 0.00057 -0.00048 -0.00161
O15 -0.00013 0.00081 0.00034
O16 -0.00004 -0.00685 -0.00167
O17 -0.00003 0.00005 -0.00095
O18 -0.00002 0.00337 -0.00022
O19 -0.00011 0.01074 0.00185
O20 0.00000 0.00149 -0.00264
O21 -0.00059 0.00624 0.02844
O22 0.00027 0.00063 -0.00128
O23 0.00017 -0.00023 0.00146
O24 -0.00091 -0.01349 -0.00468
Na1 0.00000 -0.00132 0.00096
Na2 0.00003 -0.00118 -0.00103
Na3 -0.00020 -0.00026 0.00177
Na4 0.00004 -0.00489 0.00235
Na5 -0.00302 0.01756 0.00920
Na6 -0.00002 -0.00629 -0.00300
Na7 -0.00009 -0.00229 0.00228
Na8 -0.00003 -0.00253 -0.00175
Na9 -0.00010 0.00029 -0.00005
Na10 0.00009 -0.00068 -0.00040
Na11 -0.00011 0.00103 0.00004
Na12 0.00007 -0.00197 -0.00057
Fe1 -0.00010 0.00110 0.00858
Fe2 0.00008 -0.00065 -0.00229
Fe3 -0.00125 0.04807 -0.00580
Fe4 -0.00013 0.00095 0.00106
Fe5 -0.00219 0.06599 0.01336
Fe6 -0.00010 -0.00060 0.00021
Fe7 0.00008 0.01022 -0.01096
Fe8 -0.00045 0.00134 -0.00120
Fe9 0.00002 0.00060 0.00116
Fe10 -0.00003 -0.00377 -0.00512
Fe11 -0.00005 -0.00182 0.00351
Fe12 0.00015 -0.00490 0.00185
Cu1 0.00012 0.00042 -0.00086
Cu2 0.00002 0.00521 0.00440
Cu3 -0.00035 0.00137 -0.00267
Cu4 -0.00014 0.00379 -0.00206
Cu5 -0.00019 -0.00258 -0.00077
Cu6 0.00002 0.00405 0.00006
Cu7 0.00024 -0.00056 0.00073
Cu8 0.00000 -0.00275 0.00296
Cu9 0.00009 -0.00021 -0.00372
Cu10 -0.00010 -0.00239 -0.00158
Cu11 -0.00004 0.00015 0.00061
Cu12 -0.00018 0.00292 0.00412

O8 moved by 0.00146 -0.01493 0.00002
O1 0.00012 -0.00409 0.01300
O2 0.00009 -0.00444 -0.00109
O3 -0.00013 -0.00388 0.00130
O4 0.00069 0.01322 0.00916
O5 0.00208 -0.03700 0.00899
O6 0.00009 -0.00489 0.00095
O7 0.00050 -0.00286 0.00060
O8 -0.01105 0.16963 0.01026
O9 0.00005 0.00090 0.00616
O10 -0.00006 -0.00783 -0.00067
O11 0.00023 -0.00610 -0.00179
O12 -0.00006 0.00509 0.00632
O13 0.00007 0.00262 -0.00132
O14 0.00058 -0.00287 -0.00119
O15 -0.00009 -0.00132 0.00070
O16 0.00002 -0.00032 -0.00204
O17 -0.00002 0.00039 0.00114
O18 -0.00003 -0.00086 -0.00358
O19 -0.00011 0.00513 -0.00057
O20 0.00000 0.00578 0.00305
O21 0.00066 -0.00428 -0.02402
O22 0.00023 -0.00121 -0.00160
O23 0.00017 -0.00436 0.00117
O24 0.00060 0.01323 0.01071
Na1 0.00000 0.00281 -0.00113
Na2 0.00005 -0.00747 -0.00105
Na3 -0.00020 0.00122 0.00207
Na4 0.00005 0.00510 -0.00051
Na5 0.00258 -0.02416 -0.00937
Na6 -0.00001 0.00532 0.00348
Na7 0.00029 -0.00230 -0.00722
Na8 -0.00003 0.00173 0.00376
Na9 -0.00011 0.00159 -0.00008
Na10 0.00010 0.00014 0.00108
Na11 -0.00011 0.00237 -0.00055
Na12 0.00006 -0.00508 -0.00282
Fe1 -0.00010 -0.00293 -0.01129
Fe2 0.00007 0.00917 0.00161
Fe3 0.00106 -0.04940 0.00613
Fe4 -0.00016 0.00486 0.00001
Fe5 0.00293 -0.07055 -0.01424
Fe6 -0.00011 0.00718 -0.00022
Fe7 -0.00005 -0.01184 -0.00093
Fe8 -0.00041 0.00272 -0.00151
Fe9 0.00001 -0.00340 0.00054
Fe10 -0.00004 0.00315 -0.00035
Fe11 -0.00006 -0.00229 -0.00645
Fe12 0.00013 -0.00077 0.00410
Cu1 0.00013 0.00230 -0.00047
Cu2 0.00000 -0.00287 0.00136
Cu3 -0.00036 0.00461 -0.00178
Cu4 -0.00013 -0.00227 -0.00030
Cu5 -0.00018 -0.00070 0.00071
Cu6 0.00002 0.00122 -0.00110
Cu7 0.00024 0.00089 -0.00093
Cu8 0.00002 -0.00460 0.00113
Cu9 0.00009 -0.00030 -0.00280
Cu10 -0.00010 0.00051 -0.00123
Cu11 -0.00005 0.00023 0.00065
Cu12 -0.00018 0.00416 0.00405

O8 moved by -0.00005 -0.00382 0.01450
O1 0.00004 -0.00928 0.01172
O2 0.00008 0.00291 -0.00104
O3 -0.00014 0.00039 0.00155
O4 0.00011 -0.00304 0.02968
O5 0.00004 -0.01703 -0.02872
O6 0.00009 -0.00501 0.00051
O7 0.00048 -0.00226 0.00048
O8 -0.00009 0.03275 -0.16276
O9 0.00004 -0.00135 0.00968
O10 -0.00007 -0.00486 -0.00184
O11 0.00023 -0.00467 -0.00185
O12 -0.00008 0.00385 0.01057
O13 0.00003 -0.00038 0.01115
O14 0.00059 -0.00289 -0.00057
O15 -0.00008 -0.00059 0.00133
O16 -0.00002 -0.00988 0.00553
O17 -0.00003 -0.00166 0.00643
O18 -0.00002 0.00448 -0.00088
O19 -0.00011 0.00946 0.00030
O20 0.00000 0.00266 0.00585
O21 0.00000 0.02173 0.01884
O22 0.00031 0.00046 0.00003
O23 0.00018 -0.00158 0.00185
O24 -0.00010 -0.00418 0.03450
Na1 -0.00001 0.00373 -0.00124
Na2 0.00005 -0.01001 -0.00541
Na3 -0.00020 0.00099 0.00198
Na4 0.00005 0.00431 0.00213
Na5 -0.00020 0.00045 0.01754
Na6 -0.00001 -0.00150 0.00621
Na7 0.00009 0.00360 0.00098
Na8 -0.00004 -0.00478 -0.00072
Na9 -0.00010 0.00106 -0.00017
Na10 0.00008 -0.00152 -0.00184
Na11 -0.00010 0.00246 -0.00184
Na12 0.00006 -0.00529 -0.00349
Fe1 -0.00010 0.00480 -0.01861
Fe2 0.00007 0.00494 0.00273
Fe3 -0.00015 -0.01420 0.03746
Fe4 -0.00014 0.00463 -0.00045
Fe5 0.00028 -0.01560 0.06328
Fe6 -0.00011 0.00593 0.00101
Fe7 0.00002 -0.00021 -0.02724
Fe8 -0.00055 0.00199 -0.00270
Fe9 0.00003 0.00279 -0.00957
Fe10 -0.00003 -0.00274 -0.00169
Fe11 -0.00006 0.00050 -0.01211
Fe12 0.00015 -0.00453 0.00194
Cu1 0.00013 0.00125 -0.00073
Cu2 0.00001 0.00248 0.00197
Cu3 -0.00036 0.00281 -0.00178
Cu4 -0.00014 -0.00120 -0.00168
Cu5 -0.00018 -0.00056 -0.00021
Cu6 0.00002 0.00569 -0.00008
Cu7 0.00024 -0.00029 0.00000
Cu8 0.00001 -0.00370 0.00150
Cu9 0.00009 -0.00051 -0.00347
Cu10 -0.00010 -0.00128 -0.00118
Cu11 -0.00005 0.00034 0.00093
Cu12 -0.00018 0.00323 0.00425

O8 moved by 0.00005 0.00382 -0.01450
O1 0.00007 0.00877 -0.00881
O2 0.00009 -0.00234 0.00346
O3 -0.00013 -0.00040 0.00365
O4 -0.00003 0.00365 -0.02643
O5 0.00011 0.01920 0.02639
O6 0.00008 0.00130 0.00098
O7 0.00049 0.00012 0.00087
O8 -0.00009 -0.03158 0.15976
O9 0.00003 0.00469 -0.00665
O10 -0.00008 0.00134 0.00224
O11 0.00023 -0.00130 -0.00031
O12 -0.00009 0.00219 -0.00760
O13 0.00004 -0.00001 -0.00964
O14 0.00056 -0.00048 -0.00223
O15 -0.00014 0.00007 -0.00028
O16 0.00000 0.00275 -0.00926
O17 -0.00002 0.00209 -0.00623
O18 -0.00002 -0.00198 -0.00291
O19 -0.00011 0.00639 0.00098
O20 0.00000 0.00463 -0.00540
O21 0.00006 -0.02002 -0.01421
O22 0.00019 -0.00106 -0.00290
O23 0.00016 -0.00302 0.00078
O24 -0.00021 0.00405 -0.02902
Na1 0.00000 -0.00221 0.00108
Na2 0.00004 0.00129 0.00329
Na3 -0.00020 -0.00002 0.00186
Na4 0.00005 -0.00410 -0.00024
Na5 0.00006 -0.00749 -0.01857
Na6 -0.00001 0.00050 -0.00577
Na7 0.00011 -0.00811 -0.00605
Na8 -0.00002 0.00399 0.00273
Na9 -0.00011 0.00083 0.00004
Na10 0.00011 0.00100 0.00252
Na11 -0.00011 0.00096 0.00133
Na12 0.00007 -0.00179 0.00008
Fe1 -0.00010 -0.00650 0.01576
Fe2 0.00007 0.00357 -0.00341
Fe3 0.00001 0.01124 -0.03586
Fe4 -0.00015 0.00120 0.00152
Fe5 -0.00008 0.01011 -0.06354
Fe6 -0.00010 0.00066 -0.00100
Fe7 0.00001 -0.00130 0.01543
Fe8 -0.00031 0.00208 0.00000
Fe9 0.00000 -0.00561 0.01128
Fe10 -0.00004 0.00214 -0.00379
Fe11 -0.00005 -0.00460 0.00911
Fe12 0.00013 -0.00112 0.00401
Cu1 0.00013 0.00147 -0.00060
Cu2 0.00000 -0.00016 0.00377
Cu3 -0.00036 0.00319 -0.00266
Cu4 -0.00013 0.00266 -0.00065
Cu5 -0.00019 -0.00271 0.00015
Cu6 0.00003 -0.00046 -0.00096
Cu7 0.00024 0.00064 -0.00021
Cu8 0.00001 -0.00367 0.00258
Cu9 0.00009 0.00000 -0.00305
Cu10 -0.00010 -0.00060 -0.00162
Cu11 -0.00005 0.00004 0.00033
Cu12 -0.00018 0.00385 0.00392

O9 moved by 0.01500 0.00000 0.00000
O1 0.00734 -0.00020 0.00150
O2 0.00008 0.00028 0.00121
O3 -0.00014 0.00000 0.00261
O4 0.00070 0.00027 0.00139
O5 0.00026 0.00106 -0.00084
O6 -0.00004 -0.00181 0.00077
O7 0.00049 -0.00105 0.00069
O8 -0.00002 -0.00174 -0.00031
O9 -0.11191 -0.00150 -0.00336
O10 -0.00007 -0.00175 0.00022
O11 0.00023 -0.00297 -0.00106
O12 0.01598 0.00327 0.00124
O13 0.00019 -0.00019 0.00080
O14 0.00134 -0.00162 -0.00142
O15 -0.00009 -0.00024 0.00051
O16 0.00019 -0.00355 -0.00183
O17 0.00672 0.00002 0.00048
O18 -0.00002 0.00125 -0.00189
O19 -0.00010 0.00792 0.00064
O20 0.00512 0.00350 -0.00004
O21 0.00005 0.00097 0.00236
O22 0.00025 -0.00030 -0.00145
O23 0.00016 -0.00230 0.00131
O24 -0.00013 -0.00009 0.00298
Na1 0.01283 0.00111 0.00026
Na2 0.00007 -0.00431 -0.00103
Na3 -0.00020 0.00048 0.00192
Na4 0.00014 0.00008 0.00091
Na5 -0.00006 -0.00364 -0.00055
Na6 -0.00001 -0.00049 0.00021
Na7 0.00010 -0.00252 -0.00229
Na8 -0.00003 -0.00039 0.00101
Na9 -0.00011 0.00094 -0.00006
Na10 0.00011 -0.00025 0.00034
Na11 0.00173 0.00170 -0.00021
Na12 0.00017 -0.00353 -0.00168
Fe1 0.01265 -0.00070 -0.00143
Fe2 0.00007 0.00425 -0.00036
Fe3 0.00016 0.00043 -0.00125
Fe4 -0.00015 0.00288 0.00053
Fe5 0.00009 -0.00209 0.00015
Fe6 -0.00010 0.00326 -0.00002
Fe7 0.00002 -0.00079 -0.00594
Fe8 -0.00041 0.00201 -0.00132
Fe9 -0.00028 -0.00143 0.00082
Fe10 -0.00003 -0.00030 -0.00274
Fe11 0.04689 0.00071 0.00302
Fe12 0.00014 -0.00283 0.00297
Cu1 0.00014 0.00135 -0.00066
Cu2 0.00001 0.00117 0.00288
Cu3 -0.00036 0.00299 -0.00223
Cu4 -0.00014 0.00074 -0.00117
Cu5 -0.00018 -0.00164 -0.00004
Cu6 0.00008 0.00262 -0.00052
Cu7 0.00023 0.00017 -0.00010
Cu8 0.00013 -0.00368 0.00203
Cu9 0.00007 -0.00025 -0.00326
Cu10 -0.00013 -0.00094 -0.00140
Cu11 -0.00001 0.00019 0.00063
Cu12 -0.00016 0.00354 0.00408

O9 moved by -0.01500 0.00000 0.00000
O1 -0.00723 -0.00010 0.00123
O2 0.00009 0.00028 0.00121
O3 -0.00013 0.00000 0.00261
O4 -0.00062 0.00026 0.00143
O5 -0.00010 0.00106 -0.00085
O6 0.00021 -0.00179 0.00077
O7 0.00049 -0.00106 0.00067
O8 -0.00019 -0.00173 -0.00031
O9 0.11192 0.00238 0.00198
O10 -0.00007 -0.00175 0.00022
O11 0.00023 -0.00296 -0.00106
O12 -0.01615 0.00334 0.00128
O13 -0.00012 -0.00019 0.00077
O14 -0.00018 -0.00173 -0.00140
O15 -0.00013 -0.00027 0.00052
O16 -0.00020 -0.00356 -0.00184
O17 -0.00677 0.00024 0.00006
O18 -0.00002 0.00125 -0.00189
O19 -0.00011 0.00793 0.00064
O20 -0.00511 0.00371 0.00025
O21 0.00002 0.00097 0.00235
O22 0.00025 -0.00030 -0.00144
O23 0.00018 -0.00230 0.00131
O24 -0.00017 -0.00009 0.00297
Na1 -0.01285 -0.00049 -0.00113
Na2 0.00001 -0.00431 -0.00102
Na3 -0.00020 0.00048 0.00192
Na4 -0.00005 0.00008 0.00089
Na5 -0.00007 -0.00363 -0.00055
Na6 -0.00001 -0.00049 0.00021
Na7 0.00010 -0.00252 -0.00229
Na8 -0.00003 -0.00039 0.00101
Na9 -0.00011 0.00094 -0.00007
Na10 0.00008 -0.00025 0.00034
Na11 -0.00194 0.00172 -0.00024
Na12 -0.00004 -0.00352 -0.00168
Fe1 -0.01285 -0.00101 -0.00114
Fe2 0.00007 0.00425 -0.00036
Fe3 -0.00029 0.00039 -0.00125
Fe4 -0.00014 0.00288 0.00056
Fe5 0.00010 -0.00209 0.00016
Fe6 -0.00011 0.00327 -0.00001
Fe7 0.00001 -0.00080 -0.00592
Fe8 -0.00044 0.00205 -0.00136
Fe9 0.00031 -0.00142 0.00079
Fe10 -0.00004 -0.00030 -0.00274
Fe11 -0.04694 -0.00175 -0.00080
Fe12 0.00014 -0.00282 0.00297
Cu1 0.00011 0.00136 -0.00067
Cu2 0.00000 0.00117 0.00288
Cu3 -0.00035 0.00300 -0.00223
Cu4 -0.00013 0.00074 -0.00117
Cu5 -0.00019 -0.00164 -0.00003
Cu6 -0.00004 0.00262 -0.00052
Cu7 0.00024 0.00017 -0.00010
Cu8 -0.00012 -0.00369 0.00203
Cu9 0.00011 -0.00026 -0.00326
Cu10 -0.00007 -0.00094 -0.00140
Cu11 -0.00008 0.00019 0.00063
Cu12 -0.00020 0.00354 0.00408

O9 moved by -0.00146 0.01493 -0.00002
O1 -0.00072 -0.01123 -0.00586
O2 0.00009 -0.00014 0.00122
O3 -0.00014 0.00094 0.00339
O4 -0.00003 0.00493 -0.00645
O5 0.00006 0.00014 -0.00412
O6 0.00009 0.00344 0.00965
O7 0.00051 0.00333 0.00532
O8 -0.00011 -0.00092 -0.00326
O9 0.00926 -0.16535 -0.00742
O10 -0.00007 -0.00348 0.00254
O11 0.00023 -0.00067 0.00261
O12 -0.00173 0.03887 -0.00164
O13 0.00002 -0.00074 -0.00198
O14 0.00051 0.01267 0.00109
O15 -0.00012 0.00459 -0.00025
O16 -0.00003 -0.00650 -0.00387
O17 -0.00077 -0.00930 -0.01600
O18 -0.00002 0.00184 -0.00342
O19 -0.00011 0.00943 -0.00007
O20 -0.00061 0.00802 0.02265
O21 0.00003 0.00072 0.00024
O22 0.00016 0.00283 -0.00525
O23 0.00018 0.00033 0.00018
O24 -0.00015 0.00012 0.00098
Na1 -0.00038 0.01168 -0.00233
Na2 0.00004 -0.00826 -0.00028
Na3 -0.00020 -0.00110 0.00110
Na4 0.00004 0.00372 -0.00105
Na5 -0.00007 -0.00513 0.00004
Na6 -0.00001 0.00065 0.00081
Na7 0.00010 -0.00278 -0.00195
Na8 -0.00003 -0.00006 0.00180
Na9 -0.00010 -0.00028 0.00038
Na10 0.00011 -0.00069 0.00238
Na11 -0.00031 -0.00441 0.00809
Na12 0.00005 -0.00737 -0.00482
Fe1 -0.00114 0.05518 -0.01912
Fe2 0.00007 0.00441 -0.00249
Fe3 -0.00009 0.00164 0.00532
Fe4 -0.00014 -0.00654 -0.00573
Fe5 0.00009 -0.00242 0.00399
Fe6 -0.00010 0.00087 -0.00791
Fe7 0.00001 -0.00043 -0.00288
Fe8 -0.00039 -0.00134 0.00208
Fe9 0.00008 0.00778 0.00558
Fe10 -0.00003 -0.00107 -0.00205
Fe11 -0.00374 0.06772 0.02516
Fe12 0.00017 -0.00569 0.00602
Cu1 0.00013 0.00067 -0.00096
Cu2 0.00001 0.00148 0.00299
Cu3 -0.00037 0.00103 -0.00362
Cu4 -0.00013 0.00086 -0.00108
Cu5 -0.00019 -0.00273 -0.00054
Cu6 0.00002 0.00329 -0.00034
Cu7 0.00024 0.00038 -0.00026
Cu8 0.00002 -0.00579 0.00069
Cu9 0.00009 -0.00030 -0.00325
Cu10 -0.00010 -0.00143 -0.00124
Cu11 -0.00005 0.00045 0.00101
Cu12 -0.00018 0.00221 0.00413

O9 moved by 0.00146 -0.01493 0.00002
O1 0.00082 0.01074 0.00873
O2 0.00008 0.00070 0.00118
O3 -0.00013 -0.00096 0.00181
O4 0.00010 -0.00418 0.00906
O5 0.00010 0.00198 0.00235
O6 0.00008 -0.00714 -0.00819
O7 0.00046 -0.00550 -0.00399
O8 -0.00009 -0.00251 0.00256
O9 -0.00867 0.16656 0.01285
O10 -0.00008 -0.00005 -0.00214
O11 0.00023 -0.00531 -0.00478
O12 0.00145 -0.03206 0.00446
O13 0.00005 0.00038 0.00346
O14 0.00064 -0.01613 -0.00391
O15 -0.00010 -0.00513 0.00130
O16 0.00001 -0.00066 0.00011
O17 0.00073 0.00984 0.01608
O18 -0.00003 0.00067 -0.00037
O19 -0.00011 0.00642 0.00136
O20 0.00062 -0.00085 -0.02211
O21 0.00004 0.00124 0.00441
O22 0.00034 -0.00343 0.00239
O23 0.00016 -0.00494 0.00245
O24 -0.00015 -0.00028 0.00490
Na1 0.00050 -0.01074 0.00157
Na2 0.00005 -0.00044 -0.00179
Na3 -0.00019 0.00207 0.00274
Na4 0.00006 -0.00353 0.00291
Na5 -0.00007 -0.00218 -0.00113
Na6 -0.00001 -0.00163 -0.00036
Na7 0.00010 -0.00227 -0.00262
Na8 -0.00003 -0.00073 0.00023
Na9 -0.00012 0.00218 -0.00051
Na10 0.00008 0.00014 -0.00170
Na11 0.00010 0.00742 -0.00842
Na12 0.00008 0.00030 0.00139
Fe1 0.00101 -0.05425 0.01335
Fe2 0.00007 0.00411 0.00182
Fe3 -0.00005 -0.00082 -0.00763
Fe4 -0.00015 0.01241 0.00684
Fe5 0.00009 -0.00179 -0.00357
Fe6 -0.00011 0.00572 0.00794
Fe7 0.00001 -0.00117 -0.00888
Fe8 -0.00047 0.00542 -0.00481
Fe9 -0.00006 -0.01057 -0.00376
Fe10 -0.00004 0.00047 -0.00342
Fe11 0.00303 -0.07199 -0.02711
Fe12 0.00011 0.00004 -0.00008
Cu1 0.00013 0.00205 -0.00037
Cu2 0.00000 0.00087 0.00276
Cu3 -0.00034 0.00498 -0.00082
Cu4 -0.00014 0.00062 -0.00126
Cu5 -0.00018 -0.00054 0.00048
Cu6 0.00003 0.00197 -0.00071
Cu7 0.00024 -0.00005 0.00006
Cu8 0.00000 -0.00154 0.00342
Cu9 0.00009 -0.00020 -0.00327
Cu10 -0.00010 -0.00044 -0.00157
Cu11 -0.00004 -0.00008 0.00025
Cu12 -0.00018 0.00488 0.00404

O9 moved by -0.00005 -0.00382 0.01450
O1 0.00018 -0.01062 0.03114
O2 0.00008 0.00128 0.00308
O3 -0.00014 0.00140 0.00408
O4 0.00002 -0.01300 0.00991
O5 0.00008 -0.00015 0.00886
O6 0.00006 0.00642 0.00170
O7 0.00048 0.00093 -0.00067
O8 -0.00010 -0.00642 0.00734
O9 -0.00168 0.03113 -0.16886
O10 -0.00008 0.00216 0.00278
O11 0.00023 0.00009 0.00013
O12 -0.00012 -0.01416 -0.02370
O13 0.00004 -0.00201 0.00853
O14 0.00054 -0.00413 -0.00602
O15 -0.00016 -0.00040 -0.00048
O16 0.00001 0.00015 0.00658
O17 0.00018 -0.00396 0.02920
O18 -0.00002 0.00028 -0.00030
O19 -0.00011 0.00722 0.00160
O20 -0.00013 0.03057 0.02462
O21 0.00003 0.00003 0.00858
O22 0.00020 -0.00367 -0.00081
O23 0.00014 -0.00326 0.00187
O24 -0.00015 -0.00151 0.00912
Na1 0.00043 -0.00238 0.01384
Na2 0.00004 0.00134 0.00038
Na3 -0.00020 0.00002 0.00210
Na4 0.00005 -0.00505 -0.00427
Na5 -0.00007 0.00012 -0.00136
Na6 -0.00001 -0.00199 -0.00228
Na7 0.00010 -0.00131 -0.00330
Na8 -0.00003 -0.00002 -0.00067
Na9 -0.00011 0.00079 -0.00029
Na10 0.00010 0.00270 -0.00147
Na11 -0.00011 0.00783 0.00342
Na12 0.00007 -0.00282 0.00232
Fe1 -0.00023 -0.01297 0.03684
Fe2 0.00008 0.00179 -0.00294
Fe3 -0.00006 0.00890 -0.01922
Fe4 -0.00012 0.00092 0.00568
Fe5 0.00010 0.00080 -0.01094
Fe6 -0.00009 -0.00189 -0.00180
Fe7 0.00002 0.00069 -0.01586
Fe8 -0.00027 0.00336 -0.00057
Fe9 -0.00003 -0.00486 -0.01762
Fe10 -0.00004 -0.00044 -0.00484
Fe11 0.00120 -0.00899 0.06850
Fe12 0.00011 -0.00102 0.00095
Cu1 0.00013 0.00075 -0.00095
Cu2 0.00000 0.00016 0.00279
Cu3 -0.00035 0.00281 -0.00261
Cu4 -0.00014 0.00057 -0.00071
Cu5 -0.00019 -0.00286 -0.00005
Cu6 0.00002 0.00026 -0.00104
Cu7 0.00024 0.00032 -0.00051
Cu8 0.00005 -0.00882 -0.00189
Cu9 0.00009 -0.00018 -0.00289
Cu10 -0.00010 -0.00081 -0.00128
Cu11 -0.00005 0.00046 0.00067
Cu12 -0.00018 0.00350 0.00359

O9 moved by 0.00005 0.00382 -0.01450
O1 -0.00007 0.01038 -0.02891
O2 0.00009 -0.00075 -0.00068
O3 -0.00013 -0.00142 0.00112
O4 0.00006 0.01388 -0.00728
O5 0.00008 0.00227 -0.01071
O6 0.00011 -0.01012 -0.00015
O7 0.00049 -0.00307 0.00205
O8 -0.00010 0.00305 -0.00808
O9 0.00171 -0.03332 0.17391
O10 -0.00007 -0.00574 -0.00237
O11 0.00023 -0.00607 -0.00227
O12 -0.00005 0.02012 0.02700
O13 0.00003 0.00163 -0.00702
O14 0.00061 0.00084 0.00322
O15 -0.00006 -0.00011 0.00152
O16 -0.00003 -0.00726 -0.01030
O17 -0.00022 0.00427 -0.02863
O18 -0.00003 0.00220 -0.00351
O19 -0.00011 0.00863 -0.00032
O20 0.00013 -0.02291 -0.02399
O21 0.00003 0.00191 -0.00395
O22 0.00030 0.00307 -0.00209
O23 0.00020 -0.00134 0.00074
O24 -0.00015 0.00137 -0.00325
Na1 -0.00044 0.00366 -0.01417
Na2 0.00005 -0.01004 -0.00249
Na3 -0.00020 0.00095 0.00173
Na4 0.00004 0.00532 0.00616
Na5 -0.00007 -0.00747 0.00027
Na6 -0.00001 0.00104 0.00275
Na7 0.00010 -0.00376 -0.00127
Na8 -0.00003 -0.00075 0.00270
Na9 -0.00010 0.00110 0.00017
Na10 0.00009 -0.00322 0.00216
Na11 -0.00011 -0.00469 -0.00369
Na12 0.00006 -0.00423 -0.00570
Fe1 0.00004 0.01529 -0.04323
Fe2 0.00007 0.00676 0.00225
Fe3 -0.00008 -0.00822 0.01704
Fe4 -0.00017 0.00487 -0.00465
Fe5 0.00009 -0.00504 0.01141
Fe6 -0.00012 0.00849 0.00176
Fe7 0.00001 -0.00231 0.00410
Fe8 -0.00059 0.00070 -0.00211
Fe9 0.00006 0.00196 0.01933
Fe10 -0.00004 -0.00014 -0.00062
Fe11 -0.00130 0.00646 -0.07038
Fe12 0.00017 -0.00463 0.00501
Cu1 0.00013 0.00198 -0.00037
Cu2 0.00001 0.00220 0.00297
Cu3 -0.00036 0.00318 -0.00184
Cu4 -0.00014 0.00091 -0.00163
Cu5 -0.00018 -0.00041 -0.00002
Cu6 0.00002 0.00497 -0.00002
Cu7 0.00024 0.00001 0.00031
Cu8 -0.00003 0.00144 0.00596
Cu9 0.00009 -0.00032 -0.00362
Cu10 -0.00010 -0.00107 -0.00152
Cu11 -0.00005 -0.00009 0.00059
Cu12 -0.00018 0.00358 0.00458

O10 moved by 0.01500 0.00000 0.00000
O1 -0.00007 -0.00022 0.00138
O2 0.00688 0.00039 0.00095
O3 0.00562 0.00008 0.00273
O4 0.00005 0.00033 0.00134
O5 0.00134 0.00105 -0.00087
O6 0.00743 -0.00180 0.00071
O7 0.00164 -0.00099 0.00065
O8 -0.00004 -0.00173 -0.00033
O9 0.00004 0.00169 0.00146
O10 -0.10695 -0.00036 0.00211
O11 0.01884 -0.00322 -0.00091
O12 -0.00009 0.00301 0.00142
O13 0.00004 -0.00018 0.00075
O14 0.00064 -0.00167 -0.00142
O15 -0.00012 -0.00024 0.00051
O16 0.00000 -0.00358 -0.00187
O17 -0.00003 0.00022 0.00007
O18 0.00018 0.00126 -0.00193
O19 0.00019 0.00791 0.00062
O20 0.00000 0.00363 0.00019
O21 0.00004 0.00098 0.00235
O22 0.00026 -0.00029 -0.00146
O23 0.00019 -0.00230 0.00130
O24 -0.00015 -0.00009 0.00295
Na1 0.00009 0.00075 -0.00006
Na2 0.00004 -0.00432 -0.00103
Na3 -0.00020 0.00047 0.00192
Na4 0.01920 0.00081 0.00166
Na5 -0.00006 -0.00364 -0.00055
Na6 0.00102 -0.00060 0.00027
Na7 0.00009 -0.00252 -0.00229
Na8 -0.00001 -0.00040 0.00101
Na9 -0.00011 0.00094 -0.00006
Na10 0.00009 -0.00027 0.00035
Na11 -0.00011 0.00170 -0.00025
Na12 0.00007 -0.00352 -0.00169
Fe1 -0.00009 -0.00089 -0.00133
Fe2 0.03347 0.00234 -0.00301
Fe3 -0.00006 0.00044 -0.00118
Fe4 0.00030 0.00288 0.00057
Fe5 0.00012 -0.00209 0.00017
Fe6 0.01105 0.00314 0.00000
Fe7 0.00001 -0.00080 -0.00590
Fe8 -0.00042 0.00203 -0.00134
Fe9 0.00002 -0.00140 0.00088
Fe10 -0.00042 -0.00029 -0.00270
Fe11 -0.00006 -0.00205 -0.00144
Fe12 0.00014 -0.00283 0.00300
Cu1 0.00026 0.00137 -0.00066
Cu2 -0.00001 0.00117 0.00288
Cu3 -0.00071 0.00301 -0.00225
Cu4 -0.00013 0.00074 -0.00117
Cu5 0.00052 -0.00164 -0.00004
Cu6 0.00001 0.00263 -0.00052
Cu7 0.00026 0.00017 -0.00010
Cu8 0.00001 -0.00367 0.00205
Cu9 0.00008 -0.00026 -0.00326
Cu10 -0.00006 -0.00093 -0.00140
Cu11 -0.00005 0.00019 0.00063
Cu12 -0.00018 0.00354 0.00409

O10 moved by -0.01500 0.00000 0.00000
O1 0.00018 -0.00021 0.00141
O2 -0.00671 0.00031 0.00109
O3 -0.00589 -0.00002 0.00266
O4 0.00003 0.00034 0.00135
O5 -0.00118 0.00107 -0.00086
O6 -0.00726 -0.00190 0.00088
O7 -0.00067 -0.00094 0.00063
O8 -0.00017 -0.00172 -0.00033
O9 0.00004 0.00168 0.00147
O10 0.10686 -0.00064 0.00127
O11 -0.01838 -0.00343 -0.00093
O12 -0.00008 0.00301 0.00143
O13 0.00003 -0.00018 0.00075
O14 0.00051 -0.00168 -0.00142
O15 -0.00011 -0.00024 0.00050
O16 -0.00002 -0.00357 -0.00187
O17 -0.00002 0.00022 0.00008
O18 -0.00022 0.00125 -0.00192
O19 -0.00040 0.00791 0.00062
O20 0.00000 0.00363 0.00019
O21 0.00003 0.00099 0.00233
O22 0.00024 -0.00029 -0.00146
O23 0.00015 -0.00230 0.00130
O24 -0.00015 -0.00008 0.00295
Na1 -0.00010 0.00075 -0.00006
Na2 0.00004 -0.00433 -0.00104
Na3 -0.00020 0.00047 0.00192
Na4 -0.01910 0.00046 0.00125
Na5 -0.00007 -0.00365 -0.00055
Na6 -0.00104 -0.00054 0.00023
Na7 0.00010 -0.00252 -0.00229
Na8 -0.00005 -0.00040 0.00102
Na9 -0.00011 0.00094 -0.00006
Na10 0.00009 -0.00027 0.00035
Na11 -0.00011 0.00171 -0.00025
Na12 0.00006 -0.00352 -0.00169
Fe1 -0.00011 -0.00089 -0.00134
Fe2 -0.03331 0.00326 -0.00189
Fe3 -0.00007 0.00041 -0.00120
Fe4 -0.00059 0.00290 0.00060
Fe5 0.00006 -0.00211 0.00019
Fe6 -0.01126 0.00326 -0.00011
Fe7 0.00001 -0.00080 -0.00588
Fe8 -0.00044 0.00203 -0.00132
Fe9 0.00001 -0.00141 0.00088
Fe10 0.00035 -0.00027 -0.00268
Fe11 -0.00006 -0.00205 -0.00145
Fe12 0.00014 -0.00283 0.00300
Cu1 0.00000 0.00137 -0.00066
Cu2 0.00002 0.00118 0.00288
Cu3 -0.00001 0.00296 -0.00225
Cu4 -0.00014 0.00073 -0.00117
Cu5 -0.00089 -0.00164 -0.00001
Cu6 0.00003 0.00263 -0.00052
Cu7 0.00021 0.00017 -0.00010
Cu8 0.00001 -0.00367 0.00204
Cu9 0.00011 -0.00026 -0.00326
Cu10 -0.00014 -0.00093 -0.00140
Cu11 -0.00004 0.00019 0.00063
Cu12 -0.00019 0.00354 0.00409

O10 moved by -0.00146 0.01493 -0.00002
O1 0.00006 0.00492 0.01086
O2 -0.00055 -0.01150 -0.01252
O3 -0.00066 0.00739 0.02347
O4 0.00004 0.00514 0.00550
O5 -0.00003 0.01854 -0.00101
O6 -0.00057 -0.01316 -0.00465
O7 0.00031 0.00339 -0.00505
O8 -0.00011 0.00435 -0.00194
O9 0.00004 -0.00002 0.00510
O10 0.01024 -0.19230 -0.00115
O11 -0.00142 0.04068 -0.00335
O12 -0.00008 0.00511 0.00592
O13 0.00004 0.00053 -0.00164
O14 0.00055 -0.00305 -0.00331
O15 -0.00014 0.00025 -0.00130
O16 0.00000 -0.00057 -0.00292
O17 -0.00002 -0.00004 0.00041
O18 -0.00004 -0.00022 -0.00447
O19 -0.00013 0.00361 -0.00068
O20 0.00000 0.00520 0.00216
O21 0.00004 0.00419 -0.00288
O22 0.00019 -0.00086 -0.00295
O23 0.00016 -0.00312 0.00047
O24 -0.00015 0.00323 -0.00036
Na1 -0.00002 0.00421 -0.00241
Na2 0.00004 -0.00676 -0.00220
Na3 -0.00019 -0.00027 0.00228
Na4 -0.00172 0.01449 0.00278
Na5 -0.00007 -0.00667 -0.00100
Na6 -0.00014 0.01355 -0.00417
Na7 0.00010 -0.00480 -0.00203
Na8 -0.00003 -0.00016 0.00358
Na9 -0.00011 0.00098 0.00022
Na10 0.00010 0.00028 0.00116
Na11 -0.00011 0.00285 0.00021
Na12 0.00006 -0.00484 -0.00262
Fe1 -0.00011 -0.00260 -0.01037
Fe2 -0.00326 0.07336 0.02395
Fe3 -0.00008 -0.01026 -0.00801
Fe4 -0.00021 0.00457 0.00443
Fe5 0.00008 -0.00945 0.00835
Fe6 -0.00131 0.05173 -0.01644
Fe7 0.00001 -0.00370 -0.00030
Fe8 -0.00027 0.00242 0.00027
Fe9 0.00001 -0.00287 0.00151
Fe10 -0.00002 0.00977 0.00111
Fe11 -0.00006 -0.00178 -0.00524
Fe12 0.00013 -0.00144 0.00501
Cu1 0.00011 -0.00112 -0.00082
Cu2 0.00001 0.00174 0.00283
Cu3 -0.00030 -0.00021 -0.00177
Cu4 -0.00013 0.00159 -0.00090
Cu5 -0.00028 -0.00730 -0.00341
Cu6 0.00002 0.00120 -0.00075
Cu7 0.00024 0.00054 -0.00028
Cu8 0.00002 -0.00460 0.00139
Cu9 0.00009 -0.00012 -0.00298
Cu10 -0.00010 -0.00003 -0.00178
Cu11 -0.00005 0.00020 0.00071
Cu12 -0.00018 0.00392 0.00400

O10 moved by 0.00146 -0.01493 0.00002
O1 0.00005 -0.00527 -0.00799
O2 0.00071 0.01198 0.01509
O3 0.00038 -0.00735 -0.01845
O4 0.00004 -0.00443 -0.00278
O5 0.00018 -0.01630 -0.00075
O6 0.00075 0.00960 0.00609
O7 0.00066 -0.00557 0.00645
O8 -0.00010 -0.00776 0.00125
O9 0.00004 0.00340 -0.00212
O10 -0.01084 0.19047 0.00030
O11 0.00200 -0.04755 0.00127
O12 -0.00009 0.00094 -0.00303
O13 0.00003 -0.00090 0.00314
O14 0.00060 -0.00031 0.00051
O15 -0.00008 -0.00076 0.00236
O16 -0.00002 -0.00657 -0.00082
O17 -0.00003 0.00048 -0.00024
O18 0.00000 0.00272 0.00071
O19 -0.00008 0.01228 0.00200
O20 0.00000 0.00208 -0.00175
O21 0.00003 -0.00224 0.00751
O22 0.00031 0.00026 0.00008
O23 0.00018 -0.00147 0.00217
O24 -0.00015 -0.00338 0.00624
Na1 0.00001 -0.00271 0.00225
Na2 0.00004 -0.00191 0.00012
Na3 -0.00021 0.00124 0.00156
Na4 0.00162 -0.01381 -0.00024
Na5 -0.00007 -0.00064 -0.00009
Na6 0.00014 -0.01321 0.00353
Na7 0.00010 -0.00025 -0.00254
Na8 -0.00003 -0.00060 -0.00155
Na9 -0.00011 0.00091 -0.00035
Na10 0.00009 -0.00080 -0.00048
Na11 -0.00010 0.00056 -0.00072
Na12 0.00007 -0.00221 -0.00077
Fe1 -0.00009 0.00079 0.00764
Fe2 0.00400 -0.06503 -0.02590
Fe3 -0.00006 0.01100 0.00561
Fe4 -0.00008 0.00122 -0.00337
Fe5 0.00010 0.00522 -0.00791
Fe6 0.00105 -0.04767 0.01939
Fe7 0.00002 0.00210 -0.01145
Fe8 -0.00059 0.00165 -0.00298
Fe9 0.00002 0.00005 0.00023
Fe10 -0.00005 -0.01041 -0.00669
Fe11 -0.00005 -0.00233 0.00230
Fe12 0.00015 -0.00422 0.00091
Cu1 0.00015 0.00380 -0.00051
Cu2 0.00000 0.00061 0.00293
Cu3 -0.00042 0.00625 -0.00269
Cu4 -0.00014 -0.00011 -0.00144
Cu5 -0.00009 0.00407 0.00338
Cu6 0.00002 0.00405 -0.00030
Cu7 0.00024 -0.00021 0.00008
Cu8 0.00000 -0.00276 0.00270
Cu9 0.00009 -0.00039 -0.00355
Cu10 -0.00010 -0.00186 -0.00102
Cu11 -0.00005 0.00018 0.00055
Cu12 -0.00018 0.00316 0.00417

O10 moved by -0.00005 -0.00382 0.01450
O1 0.00005 0.00702 0.00142
O2 -0.00002 -0.00036 0.03139
O3 -0.00013 0.02928 0.02334
O4 0.00004 0.00161 -0.00108
O5 0.00007 -0.00290 -0.00635
O6 -0.00005 -0.01498 0.02732
O7 0.00056 -0.01662 0.00497
O8 -0.00010 -0.00243 -0.00174
O9 0.00004 0.00443 0.00373
O10 0.00066 0.04827 -0.17200
O11 0.00012 -0.02384 -0.02833
O12 -0.00008 0.00479 0.00225
O13 0.00003 -0.00161 0.00257
O14 0.00068 -0.00358 0.00553
O15 0.00016 -0.00485 0.00557
O16 -0.00001 -0.00482 -0.00081
O17 -0.00003 0.00056 0.00202
O18 -0.00002 0.00036 0.00559
O19 -0.00012 0.01361 0.00858
O20 0.00000 0.00450 0.00163
O21 0.00003 -0.00354 0.00319
O22 0.00042 -0.00187 0.00407
O23 0.00020 -0.00205 0.00468
O24 -0.00015 -0.00152 0.00368
Na1 0.00000 -0.00331 -0.00491
Na2 0.00004 -0.00507 -0.00104
Na3 -0.00020 0.00334 0.00203
Na4 0.00012 0.00068 0.01865
Na5 -0.00007 -0.00348 -0.00028
Na6 0.00001 -0.00974 0.01557
Na7 0.00010 -0.00211 -0.00239
Na8 -0.00003 0.00261 -0.00133
Na9 -0.00011 0.00200 -0.00089
Na10 0.00009 0.00045 -0.00118
Na11 -0.00010 0.00099 -0.00281
Na12 0.00006 -0.00430 -0.00192
Fe1 -0.00011 -0.00469 -0.00207
Fe2 -0.00041 -0.00954 0.05708
Fe3 -0.00007 -0.00100 0.00576
Fe4 -0.00022 0.01352 -0.01123
Fe5 0.00010 0.00117 0.00126
Fe6 -0.00013 -0.00492 0.04238
Fe7 0.00002 0.00144 -0.00862
Fe8 -0.00095 0.00304 -0.00688
Fe9 0.00002 -0.00091 -0.00150
Fe10 -0.00002 -0.00643 -0.02081
Fe11 -0.00006 -0.00336 -0.00424
Fe12 0.00013 -0.00222 -0.00509
Cu1 0.00011 -0.00521 -0.00169
Cu2 0.00000 0.00109 0.00286
Cu3 -0.00033 0.00737 0.00063
Cu4 -0.00014 0.00048 -0.00148
Cu5 -0.00016 0.00140 0.00253
Cu6 0.00002 0.00283 -0.00030
Cu7 0.00024 0.00022 0.00008
Cu8 0.00001 -0.00433 0.00220
Cu9 0.00009 0.00018 -0.00345
Cu10 -0.00010 -0.00464 -0.00215
Cu11 -0.00005 0.00022 0.00072
Cu12 -0.00018 0.00278 0.00326

O10 moved by 0.00005 0.00382 -0.01450
O1 0.00005 -0.00735 0.00136
O2 0.00020 0.00097 -0.02937
O3 -0.00014 -0.02960 -0.01821
O4 0.00004 -0.00094 0.00375
O5 0.00009 0.00491 0.00460
O6 0.00022 0.01114 -0.02526
O7 0.00042 0.01427 -0.00360
O8 -0.00010 -0.00103 0.00107
O9 0.00004 -0.00100 -0.00077
O10 -0.00082 -0.04789 0.17057
O11 0.00034 0.01801 0.02576
O12 -0.00009 0.00126 0.00061
O13 0.00004 0.00125 -0.00105
O14 0.00048 0.00021 -0.00826
O15 -0.00038 0.00429 -0.00449
O16 -0.00001 -0.00233 -0.00291
O17 -0.00002 -0.00011 -0.00185
O18 -0.00003 0.00214 -0.00939
O19 -0.00010 0.00222 -0.00730
O20 0.00000 0.00278 -0.00123
O21 0.00004 0.00550 0.00150
O22 0.00008 0.00128 -0.00693
O23 0.00014 -0.00257 -0.00205
O24 -0.00015 0.00135 0.00223
Na1 -0.00001 0.00473 0.00470
Na2 0.00004 -0.00359 -0.00104
Na3 -0.00020 -0.00235 0.00182
Na4 -0.00002 -0.00018 -0.01656
Na5 -0.00007 -0.00381 -0.00081
Na6 -0.00005 0.01007 -0.01599
Na7 0.00010 -0.00293 -0.00219
Na8 -0.00003 -0.00341 0.00335
Na9 -0.00010 -0.00010 0.00075
Na10 0.00010 -0.00099 0.00186
Na11 -0.00011 0.00240 0.00228
Na12 0.00007 -0.00275 -0.00147
Fe1 -0.00009 0.00287 -0.00059
Fe2 0.00059 0.01675 -0.05855
Fe3 -0.00007 0.00185 -0.00805
Fe4 -0.00007 -0.00756 0.01220
Fe5 0.00009 -0.00535 -0.00093
Fe6 -0.00006 0.00762 -0.03882
Fe7 0.00001 -0.00303 -0.00318
Fe8 0.00009 0.00104 0.00414
Fe9 0.00001 -0.00191 0.00323
Fe10 -0.00006 0.00593 0.01533
Fe11 -0.00005 -0.00078 0.00133
Fe12 0.00015 -0.00342 0.01103
Cu1 0.00015 0.00793 0.00035
Cu2 0.00001 0.00125 0.00290
Cu3 -0.00038 -0.00133 -0.00503
Cu4 -0.00014 0.00100 -0.00085
Cu5 -0.00021 -0.00468 -0.00262
Cu6 0.00002 0.00243 -0.00074
Cu7 0.00024 0.00011 -0.00028
Cu8 0.00001 -0.00302 0.00189
Cu9 0.00009 -0.00069 -0.00307
Cu10 -0.00010 0.00278 -0.00064
Cu11 -0.00005 0.00016 0.00054
Cu12 -0.00018 0.00431 0.00491

O11 moved by 0.01500 0.00000 0.00000
O1 0.00006 -0.00016 0.00141
O2 0.00099 0.00021 0.00132
O3 0.00680 0.00011 0.00243
O4 0.00004 0.00035 0.00134
O5 0.00015 0.00106 -0.00089
O6 0.00553 -0.00180 0.00076
O7 0.00786 -0.00112 0.00075
O8 -0.00012 -0.00172 -0.00034
O9 0.00004 0.00170 0.00149
O10 0.01853 -0.00129 0.00001
O11 -0.10551 -0.00563 -0.00340
O12 -0.00008 0.00302 0.00144
O13 0.00004 -0.00019 0.00076
O14 0.00044 -0.00169 -0.00138
O15 -0.00005 -0.00027 0.00053
O16 -0.00003 -0.00359 -0.00187
O17 -0.00003 0.00022 0.00009
O18 0.00008 0.00126 -0.00187
O19 0.00004 0.00796 0.00066
O20 -0.00001 0.00365 0.00021
O21 0.00004 0.00096 0.00233
O22 0.00026 -0.00030 -0.00143
O23 0.00019 -0.00230 0.00133
O24 -0.00014 -0.00009 0.00295
Na1 -0.00003 0.00073 -0.00010
Na2 0.00004 -0.00433 -0.00103
Na3 -0.00011 0.00049 0.00191
Na4 0.00012 0.00009 0.00094
Na5 -0.00003 -0.00365 -0.00055
Na6 0.00001 -0.00047 0.00024
Na7 0.00002 -0.00252 -0.00228
Na8 -0.00002 -0.00038 0.00100
Na9 -0.00011 0.00094 -0.00007
Na10 0.00009 -0.00026 0.00034
Na11 -0.00011 0.00170 -0.00026
Na12 0.00007 -0.00352 -0.00170
Fe1 -0.00010 -0.00091 -0.00135
Fe2 0.00815 0.00399 -0.00003
Fe3 -0.00006 0.00040 -0.00116
Fe4 -0.00004 0.00293 0.00049
Fe5 0.00010 -0.00210 0.00020
Fe6 0.05338 0.00454 0.00184
Fe7 0.00001 -0.00079 -0.00590
Fe8 -0.00044 0.00204 -0.00137
Fe9 0.00001 -0.00141 0.00087
Fe10 0.00012 -0.00035 -0.00281
Fe11 -0.00005 -0.00206 -0.00147
Fe12 0.00013 -0.00283 0.00296
Cu1 0.00099 0.00134 -0.00064
Cu2 -0.00053 0.00119 0.00289
Cu3 -0.00120 0.00315 -0.00232
Cu4 0.00167 0.00080 -0.00113
Cu5 0.00340 -0.00067 0.00045
Cu6 0.00019 0.00262 -0.00053
Cu7 -0.00036 0.00016 -0.00014
Cu8 0.00001 -0.00368 0.00205
Cu9 -0.00004 -0.00025 -0.00328
Cu10 -0.00016 -0.00094 -0.00140
Cu11 -0.00003 0.00019 0.00063
Cu12 -0.00020 0.00354 0.00408

O11 moved by -0.01500 0.00000 0.00000
O1 0.00005 -0.00016 0.00142
O2 -0.00082 0.00024 0.00123
O3 -0.00707 0.00001 0.00261
O4 0.00004 0.00035 0.00135
O5 0.00001 0.00107 -0.00088
O6 -0.00536 -0.00196 0.00061
O7 -0.00688 -0.00126 0.00101
O8 -0.00009 -0.00171 -0.00034
O9 0.00004 0.00171 0.00149
O10 -0.01868 -0.00150 0.00005
O11 0.10588 -0.00475 -0.00441
O12 -0.00008 0.00303 0.00144
O13 0.00003 -0.00018 0.00075
O14 0.00071 -0.00166 -0.00136
O15 -0.00017 -0.00029 0.00057
O16 0.00001 -0.00356 -0.00186
O17 -0.00002 0.00023 0.00009
O18 -0.00012 0.00125 -0.00188
O19 -0.00025 0.00791 0.00065
O20 0.00002 0.00364 0.00021
O21 0.00003 0.00098 0.00233
O22 0.00024 -0.00030 -0.00141
O23 0.00015 -0.00231 0.00133
O24 -0.00016 -0.00008 0.00295
Na1 0.00002 0.00071 -0.00010
Na2 0.00004 -0.00434 -0.00104
Na3 -0.00029 0.00051 0.00193
Na4 -0.00003 0.00008 0.00093
Na5 -0.00010 -0.00366 -0.00054
Na6 -0.00003 -0.00049 0.00023
Na7 0.00018 -0.00253 -0.00229
Na8 -0.00004 -0.00039 0.00101
Na9 -0.00011 0.00096 -0.00007
Na10 0.00009 -0.00027 0.00034
Na11 -0.00010 0.00169 -0.00027
Na12 0.00006 -0.00353 -0.00170
Fe1 -0.00010 -0.00091 -0.00136
Fe2 -0.00801 0.00431 -0.00028
Fe3 -0.00007 0.00039 -0.00117
Fe4 -0.00025 0.00290 0.00046
Fe5 0.00009 -0.00211 0.00020
Fe6 -0.05363 0.00547 0.00326
Fe7 0.00001 -0.00080 -0.00589
Fe8 -0.00042 0.00203 -0.00139
Fe9 0.00002 -0.00141 0.00086
Fe10 -0.00019 -0.00030 -0.00276
Fe11 -0.00006 -0.00207 -0.00147
Fe12 0.00016 -0.00281 0.00295
Cu1 -0.00073 0.00136 -0.00067
Cu2 0.00054 0.00117 0.00287
Cu3 0.00049 0.00294 -0.00214
Cu4 -0.00194 0.00073 -0.00117
Cu5 -0.00376 -0.00193 -0.00015
Cu6 -0.00015 0.00263 -0.00052
Cu7 0.00083 0.00017 -0.00009
Cu8 0.00001 -0.00368 0.00204
Cu9 0.00022 -0.00026 -0.00326
Cu10 -0.00004 -0.00094 -0.00140
Cu11 -0.00006 0.00019 0.00063
Cu12 -0.00016 0.00355 0.00408

O11 moved by -0.00146 0.01493 -0.00002
O1 0.00006 0.00452 0.00438
O2 -0.00001 0.00428 -0.01420
O3 -0.00076 -0.01666 -0.01455
O4 0.00004 0.00297 0.00284
O5 0.00008 0.00733 -0.00098
O6 -0.00042 0.00389 0.03276
O7 -0.00018 -0.01652 -0.00749
O8 -0.00010 0.00140 -0.00124
O9 0.00004 0.00401 0.00525
O10 -0.00185 0.04279 -0.00972
O11 0.01054 -0.24560 -0.04096
O12 -0.00008 0.00501 0.00399
O13 0.00004 0.00164 -0.00021
O14 0.00065 -0.00514 0.00231
O15 0.00003 -0.00389 0.00163
O16 0.00000 -0.00027 -0.00160
O17 -0.00002 0.00155 0.00148
O18 -0.00004 0.00070 -0.00603
O19 -0.00012 0.00151 -0.00494
O20 0.00000 0.00611 0.00284
O21 0.00004 0.00440 0.00044
O22 0.00027 -0.00104 -0.00090
O23 0.00019 -0.00612 0.00094
O24 -0.00015 0.00263 0.00140
Na1 0.00001 -0.00211 -0.00387
Na2 0.00004 -0.00566 -0.00202
Na3 -0.00020 0.00199 0.00355
Na4 0.00005 -0.00643 -0.00251
Na5 -0.00007 -0.00548 -0.00025
Na6 -0.00002 -0.00572 0.00257
Na7 0.00011 -0.00414 -0.00211
Na8 -0.00003 -0.00224 0.00262
Na9 -0.00011 0.00242 -0.00029
Na10 0.00009 -0.00104 0.00040
Na11 -0.00010 0.00098 -0.00188
Na12 0.00006 -0.00459 -0.00249
Fe1 -0.00011 -0.00374 -0.00566
Fe2 -0.00088 0.06066 -0.01065
Fe3 -0.00007 -0.00430 -0.00231
Fe4 -0.00028 0.01679 -0.00553
Fe5 0.00009 -0.00624 0.00302
Fe6 -0.00612 0.05680 0.01035
Fe7 0.00001 -0.00379 -0.00300
Fe8 -0.00055 0.00354 -0.00279
Fe9 0.00000 -0.00367 0.00011
Fe10 -0.00006 0.00431 0.01037
Fe11 -0.00007 -0.00370 -0.00556
Fe12 0.00014 0.00018 0.00553
Cu1 0.00005 0.00847 0.00336
Cu2 0.00007 0.00198 0.00173
Cu3 -0.00010 0.00841 -0.00017
Cu4 -0.00033 0.00662 0.00157
Cu5 0.00003 0.08540 0.04877
Cu6 0.00000 0.00127 -0.00137
Cu7 0.00031 -0.00028 -0.00199
Cu8 0.00002 -0.00452 0.00121
Cu9 0.00011 -0.00029 -0.00252
Cu10 -0.00010 0.00298 -0.00068
Cu11 -0.00005 0.00021 0.00077
Cu12 -0.00018 0.00553 0.00422

O11 moved by 0.00146 -0.01493 0.00002
O1 0.00005 -0.00488 -0.00154
O2 0.00017 -0.00366 0.01650
O3 0.00048 0.01652 0.01977
O4 0.00004 -0.00225 -0.00014
O5 0.00008 -0.00518 -0.00076
O6 0.00059 -0.00763 -0.03097
O7 0.00118 0.01454 0.00887
O8 -0.00011 -0.00483 0.00059
O9 0.00004 -0.00064 -0.00231
O10 0.00157 -0.04542 0.01003
O11 -0.00920 0.24291 0.04623
O12 -0.00009 0.00104 -0.00112
O13 0.00003 -0.00200 0.00171
O14 0.00050 0.00178 -0.00512
O15 -0.00024 0.00338 -0.00061
O16 -0.00002 -0.00687 -0.00214
O17 -0.00003 -0.00112 -0.00132
O18 0.00000 0.00180 0.00222
O19 -0.00010 0.01433 0.00620
O20 0.00001 0.00115 -0.00245
O21 0.00003 -0.00244 0.00422
O22 0.00023 0.00046 -0.00200
O23 0.00014 0.00153 0.00167
O24 -0.00015 -0.00280 0.00449
Na1 -0.00002 0.00361 0.00371
Na2 0.00004 -0.00302 -0.00004
Na3 -0.00020 -0.00103 0.00028
Na4 0.00005 0.00660 0.00431
Na5 -0.00006 -0.00181 -0.00086
Na6 -0.00001 0.00471 -0.00212
Na7 0.00009 -0.00089 -0.00246
Na8 -0.00003 0.00146 -0.00059
Na9 -0.00010 -0.00054 0.00017
Na10 0.00010 0.00051 0.00029
Na11 -0.00011 0.00243 0.00137
Na12 0.00007 -0.00247 -0.00090
Fe1 -0.00009 0.00193 0.00296
Fe2 0.00109 -0.04914 0.00638
Fe3 -0.00006 0.00508 -0.00008
Fe4 -0.00002 -0.01095 0.00667
Fe5 0.00010 0.00203 -0.00264
Fe6 0.00525 -0.05008 -0.00930
Fe7 0.00002 0.00219 -0.00876
Fe8 -0.00031 0.00052 0.00011
Fe9 0.00003 0.00086 0.00163
Fe10 -0.00001 -0.00487 -0.01581
Fe11 -0.00005 -0.00041 0.00265
Fe12 0.00014 -0.00584 0.00043
Cu1 0.00021 -0.00573 -0.00467
Cu2 -0.00006 0.00031 0.00408
Cu3 -0.00063 -0.00244 -0.00438
Cu4 0.00006 -0.00531 -0.00397
Cu5 -0.00062 -0.09574 -0.05376
Cu6 0.00004 0.00398 0.00034
Cu7 0.00016 0.00058 0.00177
Cu8 0.00000 -0.00282 0.00286
Cu9 0.00007 -0.00022 -0.00402
Cu10 -0.00010 -0.00484 -0.00211
Cu11 -0.00004 0.00017 0.00048
Cu12 -0.00018 0.00155 0.00395

O11 moved by -0.00005 -0.00382 0.01450
O1 0.00006 0.00215 -0.00045
O2 0.00010 -0.00700 0.01147
O3 -0.00027 0.00275 0.03092
O4 0.00004 0.00116 0.00009
O5 0.00008 -0.00059 -0.00242
O6 0.00004 0.01941 0.02270
O7 0.00038 -0.01361 0.02495
O8 -0.00010 -0.00182 -0.00069
O9 0.00004 0.00469 0.00265
O10 -0.00015 -0.01540 -0.02469
O11 0.00122 0.01353 -0.18050
O12 -0.00008 0.00410 0.00127
O13 0.00003 -0.00103 0.00193
O14 0.00065 -0.00156 0.00494
O15 0.00010 -0.00497 0.00655
O16 -0.00001 -0.00403 -0.00126
O17 -0.00002 0.00095 0.00151
O18 -0.00002 0.00008 0.00406
O19 -0.00012 0.01087 0.00696
O20 0.00000 0.00442 0.00096
O21 0.00003 -0.00130 0.00267
O22 0.00041 -0.00166 0.00372
O23 0.00020 -0.00281 0.00438
O24 -0.00015 -0.00110 0.00357
Na1 0.00001 -0.00330 -0.00163
Na2 0.00004 -0.00501 -0.00081
Na3 -0.00020 0.00431 0.00173
Na4 0.00004 -0.00159 0.00547
Na5 -0.00007 -0.00348 -0.00071
Na6 -0.00001 0.00243 0.00116
Na7 0.00010 -0.00225 -0.00248
Na8 -0.00003 0.00153 -0.00019
Na9 -0.00011 0.00231 -0.00089
Na10 0.00009 0.00014 -0.00094
Na11 -0.00010 0.00062 -0.00259
Na12 0.00006 -0.00410 -0.00177
Fe1 -0.00010 -0.00316 -0.00015
Fe2 0.00022 -0.03491 0.04955
Fe3 -0.00007 0.00022 0.00156
Fe4 -0.00016 0.00558 -0.01360
Fe5 0.00009 -0.00062 0.00032
Fe6 -0.00084 0.01052 0.06440
Fe7 0.00002 0.00050 -0.00747
Fe8 -0.00092 0.00275 -0.00695
Fe9 0.00001 -0.00134 -0.00077
Fe10 -0.00004 0.00139 -0.01724
Fe11 -0.00006 -0.00354 -0.00295
Fe12 0.00013 -0.00171 -0.00382
Cu1 0.00011 -0.00517 0.00107
Cu2 -0.00002 0.00152 0.00357
Cu3 -0.00050 0.00839 0.00077
Cu4 -0.00015 0.00107 -0.00216
Cu5 -0.00001 0.02069 0.01142
Cu6 0.00002 0.00280 0.00019
Cu7 0.00024 0.00087 0.00021
Cu8 0.00001 -0.00417 0.00213
Cu9 0.00009 0.00001 -0.00387
Cu10 -0.00009 -0.00385 -0.00230
Cu11 -0.00005 0.00007 0.00108
Cu12 -0.00018 0.00327 0.00335

O11 moved by 0.00005 0.00382 -0.01450
O1 0.00005 -0.00251 0.00328
O2 0.00007 0.00766 -0.00914
O3 0.00001 -0.00267 -0.02641
O4 0.00004 -0.00047 0.00261
O5 0.00008 0.00270 0.00067
O6 0.00013 -0.02276 -0.02101
O7 0.00059 0.01139 -0.02297
O8 -0.00010 -0.00162 0.00001
O9 0.00004 -0.00130 0.00030
O10 0.00000 0.01174 0.02553
O11 -0.00073 -0.02657 0.18128
O12 -0.00008 0.00194 0.00160
O13 0.00004 0.00067 -0.00043
O14 0.00050 -0.00175 -0.00773
O15 -0.00032 0.00444 -0.00548
O16 -0.00001 -0.00311 -0.00248
O17 -0.00002 -0.00050 -0.00134
O18 -0.00003 0.00245 -0.00790
O19 -0.00010 0.00495 -0.00575
O20 0.00000 0.00286 -0.00056
O21 0.00004 0.00327 0.00200
O22 0.00009 0.00107 -0.00662
O23 0.00014 -0.00182 -0.00176
O24 -0.00015 0.00094 0.00233
Na1 -0.00002 0.00479 0.00148
Na2 0.00004 -0.00364 -0.00126
Na3 -0.00020 -0.00333 0.00213
Na4 0.00005 0.00180 -0.00361
Na5 -0.00007 -0.00383 -0.00038
Na6 -0.00001 -0.00342 -0.00075
Na7 0.00010 -0.00279 -0.00209
Na8 -0.00003 -0.00233 0.00222
Na9 -0.00010 -0.00041 0.00076
Na10 0.00010 -0.00069 0.00163
Na11 -0.00011 0.00278 0.00208
Na12 0.00007 -0.00295 -0.00162
Fe1 -0.00010 0.00136 -0.00255
Fe2 -0.00010 0.04857 -0.05484
Fe3 -0.00007 0.00059 -0.00391
Fe4 -0.00013 0.00012 0.01465
Fe5 0.00009 -0.00360 0.00006
Fe6 0.00059 -0.00251 -0.06365
Fe7 0.00001 -0.00212 -0.00431
Fe8 0.00006 0.00131 0.00424
Fe9 0.00002 -0.00148 0.00251
Fe10 -0.00003 -0.00206 0.01192
Fe11 -0.00005 -0.00059 0.00004
Fe12 0.00016 -0.00394 0.00980
Cu1 0.00014 0.00798 -0.00236
Cu2 0.00003 0.00084 0.00219
Cu3 -0.00022 -0.00223 -0.00523
Cu4 -0.00012 0.00042 -0.00015
Cu5 -0.00037 -0.02392 -0.01109
Cu6 0.00002 0.00245 -0.00124
Cu7 0.00023 -0.00055 -0.00045
Cu8 0.00001 -0.00318 0.00195
Cu9 0.00009 -0.00052 -0.00265
Cu10 -0.00011 0.00202 -0.00048
Cu11 -0.00005 0.00031 0.00018
Cu12 -0.00018 0.00383 0.00483

O12 moved by 0.01500 0.00000 0.00000
O1 0.00570 -0.00020 0.00143
O2 0.00009 0.00028 0.00120
O3 -0.00013 -0.00001 0.00260
O4 0.00624 0.00038 0.00128
O5 0.00038 0.00106 -0.00090
O6 0.00009 -0.00185 0.00075
O7 0.00049 -0.00107 0.00068
O8 0.00009 -0.00171 -0.00036
O9 0.01610 0.00136 0.00166
O10 -0.00007 -0.00177 0.00020
O11 0.00023 -0.00299 -0.00107
O12 -0.09543 0.00375 0.00171
O13 0.00011 -0.00019 0.00073
O14 0.00062 -0.00168 -0.00139
O15 -0.00011 -0.00026 0.00052
O16 0.00012 -0.00359 -0.00188
O17 0.00056 0.00028 0.00001
O18 -0.00002 0.00125 -0.00190
O19 -0.00011 0.00793 0.00064
O20 0.00598 0.00352 0.00039
O21 0.00006 0.00098 0.00231
O22 0.00025 -0.00028 -0.00144
O23 0.00017 -0.00230 0.00131
O24 -0.00013 -0.00008 0.00293
Na1 0.00005 0.00075 -0.00009
Na2 0.00178 -0.00437 -0.00104
Na3 -0.00020 0.00048 0.00192
Na4 0.00001 0.00011 0.00094
Na5 -0.00004 -0.00367 -0.00054
Na6 -0.00001 -0.00048 0.00023
Na7 0.00010 -0.00253 -0.00228
Na8 -0.00003 -0.00039 0.00102
Na9 -0.00010 0.00094 -0.00006
Na10 0.00010 -0.00028 0.00035
Na11 -0.00005 0.00169 -0.00027
Na12 0.01904 -0.00313 -0.00130
Fe1 0.02700 -0.00149 -0.00239
Fe2 0.00007 0.00427 -0.00034
Fe3 -0.00046 0.00041 -0.00111
Fe4 -0.00015 0.00291 0.00053
Fe5 0.00010 -0.00211 0.00023
Fe6 -0.00010 0.00330 0.00000
Fe7 0.00000 -0.00080 -0.00586
Fe8 -0.00043 0.00203 -0.00135
Fe9 0.00020 -0.00137 0.00092
Fe10 -0.00004 -0.00030 -0.00273
Fe11 0.01228 -0.00222 -0.00141
Fe12 0.00014 -0.00283 0.00298
Cu1 0.00012 0.00136 -0.00066
Cu2 0.00001 0.00118 0.00288
Cu3 -0.00036 0.00300 -0.00222
Cu4 -0.00013 0.00074 -0.00117
Cu5 -0.00019 -0.00163 -0.00003
Cu6 0.00001 0.00263 -0.00052
Cu7 0.00024 0.00017 -0.00010
Cu8 0.00003 -0.00367 0.00205
Cu9 0.00010 -0.00025 -0.00326
Cu10 -0.00009 -0.00094 -0.00140
Cu11 -0.00005 0.00019 0.00063
Cu12 -0.00018 0.00354 0.00409

O12 moved by -0.01500 0.00000 0.00000
O1 -0.00560 -0.00007 0.00155
O2 0.00008 0.00027 0.00120
O3 -0.00014 -0.00001 0.00260
O4 -0.00616 0.00048 0.00107
O5 -0.00022 0.00105 -0.00092
O6 0.00008 -0.00186 0.00075
O7 0.00048 -0.00108 0.00068
O8 -0.00030 -0.00170 -0.00038
O9 -0.01603 0.00141 0.00164
O10 -0.00007 -0.00178 0.00020
O11 0.00023 -0.00299 -0.00108
O12 0.09531 0.00469 0.00365
O13 -0.00004 -0.00018 0.00073
O14 0.00054 -0.00169 -0.00140
O15 -0.00011 -0.00027 0.00052
O16 -0.00014 -0.00357 -0.00189
O17 -0.00061 0.00026 0.00007
O18 -0.00002 0.00125 -0.00190
O19 -0.00011 0.00792 0.00064
O20 -0.00598 0.00369 0.00007
O21 0.00001 0.00098 0.00231
O22 0.00025 -0.00030 -0.00144
O23 0.00017 -0.00230 0.00131
O24 -0.00017 -0.00007 0.00292
Na1 -0.00006 0.00076 -0.00009
Na2 -0.00170 -0.00440 -0.00101
Na3 -0.00020 0.00048 0.00192
Na4 0.00009 0.00012 0.00094
Na5 -0.00010 -0.00367 -0.00054
Na6 -0.00001 -0.00048 0.00023
Na7 0.00010 -0.00253 -0.00228
Na8 -0.00003 -0.00039 0.00102
Na9 -0.00011 0.00094 -0.00007
Na10 0.00009 -0.00027 0.00034
Na11 -0.00016 0.00171 -0.00027
Na12 -0.01891 -0.00291 -0.00101
Fe1 -0.02724 -0.00306 -0.00415
Fe2 0.00007 0.00427 -0.00034
Fe3 0.00032 0.00040 -0.00112
Fe4 -0.00014 0.00292 0.00053
Fe5 0.00009 -0.00211 0.00024
Fe6 -0.00011 0.00330 0.00001
Fe7 0.00002 -0.00081 -0.00586
Fe8 -0.00043 0.00204 -0.00136
Fe9 -0.00017 -0.00143 0.00090
Fe10 -0.00003 -0.00030 -0.00273
Fe11 -0.01239 -0.00219 -0.00148
Fe12 0.00014 -0.00283 0.00298
Cu1 0.00013 0.00136 -0.00066
Cu2 0.00001 0.00118 0.00287
Cu3 -0.00036 0.00300 -0.00222
Cu4 -0.00014 0.00074 -0.00117
Cu5 -0.00018 -0.00163 -0.00003
Cu6 0.00003 0.00263 -0.00052
Cu7 0.00024 0.00017 -0.00010
Cu8 -0.00001 -0.00367 0.00205
Cu9 0.00009 -0.00026 -0.00326
Cu10 -0.00011 -0.00094 -0.00140
Cu11 -0.00005 0.00019 0.00063
Cu12 -0.00018 0.00354 0.00409

O12 moved by -0.00146 0.01493 -0.00002
O1 -0.00054 0.00446 0.02762
O2 0.00008 0.00141 0.00222
O3 -0.00014 0.00167 0.00364
O4 -0.00061 -0.01067 -0.00774
O5 0.00005 -0.00126 0.00169
O6 0.00008 0.00237 0.00318
O7 0.00049 0.00139 0.00216
O8 -0.00012 -0.00378 -0.00003
O9 -0.00150 0.03677 -0.00677
O10 -0.00007 0.00032 0.00258
O11 0.00022 -0.00100 0.00056
O12 0.00850 -0.14013 -0.02388
O13 0.00002 0.00001 -0.00206
O14 0.00056 0.00298 -0.00049
O15 -0.00014 0.00189 0.00049
O16 -0.00004 -0.00793 -0.00575
O17 -0.00006 0.00406 -0.01102
O18 -0.00002 0.00281 -0.00234
O19 -0.00011 0.01051 0.00069
O20 -0.00067 -0.00668 -0.01267
O21 0.00003 0.00106 0.00251
O22 0.00025 0.00246 -0.00274
O23 0.00018 -0.00009 0.00069
O24 -0.00016 -0.00135 0.00258
Na1 0.00000 -0.00437 -0.00285
Na2 -0.00008 0.00095 -0.00218
Na3 -0.00020 0.00030 0.00109
Na4 0.00006 -0.00227 -0.00193
Na5 -0.00007 -0.00261 0.00002
Na6 -0.00001 -0.00121 -0.00076
Na7 0.00010 -0.00120 -0.00220
Na8 -0.00003 -0.00126 0.00105
Na9 -0.00010 0.00147 0.00096
Na10 0.00009 -0.00211 0.00130
Na11 -0.00011 -0.00260 0.00111
Na12 -0.00201 0.00872 0.00357
Fe1 -0.00183 0.06568 0.01408
Fe2 0.00007 0.00256 -0.00275
Fe3 -0.00001 0.01181 -0.00547
Fe4 -0.00013 -0.00107 -0.00091
Fe5 0.00010 -0.00087 -0.00089
Fe6 -0.00010 0.00005 -0.00306
Fe7 0.00001 0.00026 -0.00451
Fe8 -0.00045 0.00040 -0.00048
Fe9 0.00002 0.00159 0.01075
Fe10 -0.00003 -0.00206 -0.00346
Fe11 -0.00118 0.02524 0.01509
Fe12 0.00016 -0.00554 0.00447
Cu1 0.00013 0.00036 -0.00095
Cu2 0.00001 0.00043 0.00379
Cu3 -0.00036 0.00181 -0.00285
Cu4 -0.00013 0.00095 -0.00161
Cu5 -0.00019 -0.00247 -0.00071
Cu6 0.00002 0.00494 -0.00021
Cu7 0.00024 0.00054 -0.00024
Cu8 0.00000 -0.00027 0.00474
Cu9 0.00009 -0.00018 -0.00345
Cu10 -0.00010 -0.00175 -0.00128
Cu11 -0.00005 0.00026 0.00156
Cu12 -0.00018 0.00231 0.00405

O12 moved by 0.00146 -0.01493 0.00002
O1 0.00065 -0.00479 -0.02504
O2 0.00009 -0.00085 0.00020
O3 -0.00013 -0.00168 0.00158
O4 0.00068 0.01124 0.01047
O5 0.00011 0.00337 -0.00344
O6 0.00009 -0.00606 -0.00169
O7 0.00048 -0.00354 -0.00081
O8 -0.00008 0.00035 -0.00063
O9 0.00169 -0.03415 0.00976
O10 -0.00007 -0.00384 -0.00215
O11 0.00023 -0.00497 -0.00271
O12 -0.00910 0.14790 0.02639
O13 0.00005 -0.00039 0.00359
O14 0.00059 -0.00637 -0.00233
O15 -0.00008 -0.00244 0.00056
O16 0.00002 0.00080 0.00204
O17 0.00001 -0.00369 0.01130
O18 -0.00002 -0.00031 -0.00146
O19 -0.00011 0.00535 0.00059
O20 0.00068 0.01413 0.01311
O21 0.00004 0.00088 0.00217
O22 0.00025 -0.00307 -0.00015
O23 0.00016 -0.00452 0.00192
O24 -0.00015 0.00120 0.00334
Na1 -0.00001 0.00587 0.00272
Na2 0.00019 -0.00876 -0.00055
Na3 -0.00020 0.00069 0.00273
Na4 0.00004 0.00245 0.00378
Na5 -0.00006 -0.00469 -0.00110
Na6 -0.00001 0.00024 0.00120
Na7 0.00010 -0.00385 -0.00238
Na8 -0.00003 0.00048 0.00097
Na9 -0.00011 0.00044 -0.00107
Na10 0.00010 0.00160 -0.00062
Na11 -0.00010 0.00604 -0.00162
Na12 0.00194 -0.01537 -0.00636
Fe1 0.00216 -0.06776 -0.01790
Fe2 0.00007 0.00596 0.00204
Fe3 -0.00012 -0.01102 0.00307
Fe4 -0.00016 0.00691 0.00199
Fe5 0.00009 -0.00333 0.00125
Fe6 -0.00011 0.00653 0.00307
Fe7 0.00001 -0.00186 -0.00731
Fe8 -0.00041 0.00369 -0.00221
Fe9 0.00001 -0.00443 -0.00907
Fe10 -0.00004 0.00146 -0.00202
Fe11 0.00105 -0.03128 -0.01639
Fe12 0.00012 -0.00011 0.00149
Cu1 0.00013 0.00236 -0.00039
Cu2 0.00000 0.00191 0.00198
Cu3 -0.00035 0.00418 -0.00159
Cu4 -0.00014 0.00055 -0.00073
Cu5 -0.00019 -0.00081 0.00063
Cu6 0.00002 0.00030 -0.00084
Cu7 0.00024 -0.00018 0.00003
Cu8 0.00002 -0.00712 -0.00068
Cu9 0.00009 -0.00032 -0.00306
Cu10 -0.00010 -0.00013 -0.00153
Cu11 -0.00004 0.00011 -0.00027
Cu12 -0.00018 0.00477 0.00412

O12 moved by -0.00005 -0.00382 0.01450
O1 -0.00002 0.02044 0.01959
O2 0.00008 0.00157 0.00253
O3 -0.00014 0.00129 0.00349
O4 0.00012 -0.00654 0.02731
O5 0.00008 0.00171 0.00815
O6 0.00008 0.00100 -0.00066
O7 0.00048 -0.00033 0.00001
O8 -0.00010 -0.00592 0.00740
O9 -0.00003 -0.01033 -0.02274
O10 -0.00008 0.00205 0.00157
O11 0.00023 -0.00101 -0.00100
O12 -0.00058 0.01642 -0.14015
O13 0.00003 -0.00196 0.00696
O14 0.00057 -0.00297 -0.00295
O15 -0.00013 -0.00034 0.00010
O16 0.00000 -0.00249 0.00486
O17 -0.00007 -0.00733 0.00797
O18 -0.00002 0.00078 -0.00069
O19 -0.00011 0.00740 0.00115
O20 0.00016 -0.00127 0.02831
O21 0.00003 0.00031 0.00809
O22 0.00024 -0.00210 -0.00104
O23 0.00015 -0.00263 0.00183
O24 -0.00015 -0.00170 0.00845
Na1 -0.00001 -0.00095 0.00433
Na2 0.00001 -0.00338 0.00885
Na3 -0.00020 -0.00015 0.00204
Na4 0.00005 -0.00461 -0.00067
Na5 -0.00007 0.00088 -0.00178
Na6 -0.00001 -0.00230 -0.00195
Na7 0.00010 -0.00105 -0.00323
Na8 -0.00003 -0.00035 -0.00043
Na9 -0.00011 0.00081 -0.00037
Na10 0.00010 0.00155 -0.00070
Na11 -0.00011 0.00401 0.00086
Na12 -0.00010 -0.00095 0.01354
Fe1 0.00047 -0.01196 0.06138
Fe2 0.00008 0.00185 -0.00172
Fe3 -0.00008 0.00010 -0.01910
Fe4 -0.00014 0.00250 0.00276
Fe5 0.00010 0.00042 -0.01041
Fe6 -0.00010 0.00034 0.00049
Fe7 0.00002 0.00080 -0.01440
Fe8 -0.00037 0.00267 -0.00109
Fe9 0.00002 0.00267 -0.01305
Fe10 -0.00004 -0.00074 -0.00415
Fe11 -0.00007 0.00662 0.01283
Fe12 0.00013 -0.00184 0.00149
Cu1 0.00013 0.00081 -0.00090
Cu2 0.00000 0.00010 0.00275
Cu3 -0.00035 0.00323 -0.00253
Cu4 -0.00014 0.00057 -0.00070
Cu5 -0.00019 -0.00250 0.00004
Cu6 0.00002 0.00116 -0.00102
Cu7 0.00024 0.00029 -0.00043
Cu8 0.00006 -0.00937 -0.00239
Cu9 0.00009 -0.00037 -0.00314
Cu10 -0.00010 -0.00075 -0.00101
Cu11 -0.00005 0.00071 0.00187
Cu12 -0.00018 0.00321 0.00339

O12 moved by 0.00005 0.00382 -0.01450
O1 0.00013 -0.02109 -0.01685
O2 0.00009 -0.00102 -0.00011
O3 -0.00013 -0.00130 0.00172
O4 -0.00005 0.00728 -0.02500
O5 0.00008 0.00038 -0.00992
O6 0.00009 -0.00468 0.00217
O7 0.00049 -0.00181 0.00136
O8 -0.00010 0.00249 -0.00811
O9 0.00010 0.01383 0.02530
O10 -0.00007 -0.00558 -0.00115
O11 0.00023 -0.00496 -0.00115
O12 0.00043 -0.00790 0.14251
O13 0.00004 0.00156 -0.00543
O14 0.00058 -0.00038 0.00014
O15 -0.00009 -0.00019 0.00094
O16 -0.00002 -0.00463 -0.00854
O17 0.00002 0.00765 -0.00774
O18 -0.00003 0.00171 -0.00311
O19 -0.00011 0.00845 0.00013
O20 -0.00015 0.00846 -0.02738
O21 0.00003 0.00163 -0.00342
O22 0.00026 0.00150 -0.00186
O23 0.00019 -0.00197 0.00079
O24 -0.00015 0.00155 -0.00255
Na1 0.00001 0.00242 -0.00451
Na2 0.00008 -0.00443 -0.01155
Na3 -0.00020 0.00112 0.00179
Na4 0.00004 0.00480 0.00251
Na5 -0.00007 -0.00820 0.00070
Na6 -0.00001 0.00134 0.00240
Na7 0.00010 -0.00401 -0.00134
Na8 -0.00003 -0.00042 0.00245
Na9 -0.00010 0.00108 0.00025
Na10 0.00009 -0.00207 0.00139
Na11 -0.00010 -0.00060 -0.00134
Na12 0.00022 -0.00572 -0.01668
Fe1 -0.00067 0.00892 -0.06481
Fe2 0.00007 0.00668 0.00103
Fe3 -0.00006 0.00080 0.01677
Fe4 -0.00015 0.00332 -0.00169
Fe5 0.00009 -0.00462 0.01081
Fe6 -0.00011 0.00624 -0.00050
Fe7 0.00001 -0.00240 0.00259
Fe8 -0.00049 0.00140 -0.00160
Fe9 0.00001 -0.00543 0.01468
Fe10 -0.00004 0.00015 -0.00133
Fe11 -0.00005 -0.01288 -0.01371
Fe12 0.00016 -0.00380 0.00446
Cu1 0.00013 0.00192 -0.00043
Cu2 0.00001 0.00226 0.00300
Cu3 -0.00036 0.00276 -0.00192
Cu4 -0.00014 0.00092 -0.00163
Cu5 -0.00018 -0.00077 -0.00011
Cu6 0.00002 0.00407 -0.00004
Cu7 0.00024 0.00005 0.00023
Cu8 -0.00004 0.00193 0.00641
Cu9 0.00009 -0.00014 -0.00337
Cu10 -0.00010 -0.00113 -0.00180
Cu11 -0.00004 -0.00033 -0.00061
Cu12 -0.00018 0.00387 0.00478

O13 moved by 0.01500 0.00000 0.00000
O1 0.00007 -0.00018 0.00143
O2 0.00009 0.00028 0.00119
O3 -0.00011 0.00000 0.00260
O4 0.00006 0.00034 0.00137
O5 0.00024 0.00105 -0.00085
O6 0.00008 -0.00184 0.00076
O7 0.00049 -0.00106 0.00069
O8 0.00018 -0.00171 -0.00031
O9 0.00019 0.00169 0.00150
O10 -0.00007 -0.00177 0.00021
O11 0.00023 -0.00298 -0.00107
O12 -0.00001 0.00301 0.00145
O13 -0.09713 -0.00041 -0.00041
O14 0.00058 -0.00168 -0.00139
O15 -0.00011 -0.00025 0.00054
O16 0.01722 -0.00346 -0.00196
O17 0.00644 0.00012 0.00026
O18 0.00088 0.00125 -0.00191
O19 -0.00010 0.00794 0.00063
O20 0.00069 0.00359 0.00021
O21 0.00581 0.00087 0.00256
O22 0.00013 -0.00023 -0.00139
O23 0.00017 -0.00227 0.00131
O24 0.00545 -0.00017 0.00282
Na1 0.00000 0.00074 -0.00009
Na2 0.00004 -0.00433 -0.00104
Na3 -0.00020 0.00048 0.00192
Na4 0.00005 0.00010 0.00092
Na5 -0.00007 -0.00366 -0.00055
Na6 0.00000 -0.00047 0.00022
Na7 0.00010 -0.00254 -0.00230
Na8 0.00144 -0.00029 0.00097
Na9 -0.00011 0.00093 -0.00007
Na10 0.01239 -0.00179 -0.00109
Na11 0.00001 0.00171 -0.00026
Na12 0.00008 -0.00352 -0.00169
Fe1 -0.00010 -0.00089 -0.00138
Fe2 0.00007 0.00426 -0.00034
Fe3 -0.00006 0.00041 -0.00121
Fe4 -0.00014 0.00291 0.00052
Fe5 -0.00016 -0.00210 0.00016
Fe6 -0.00011 0.00328 -0.00001
Fe7 0.03235 0.00094 -0.00345
Fe8 -0.00043 0.00203 -0.00137
Fe9 0.01314 -0.00129 0.00086
Fe10 -0.00001 -0.00032 -0.00271
Fe11 0.00014 -0.00202 -0.00149
Fe12 0.00014 -0.00289 0.00299
Cu1 0.00011 0.00136 -0.00066
Cu2 0.00001 0.00118 0.00288
Cu3 -0.00036 0.00299 -0.00223
Cu4 -0.00015 0.00074 -0.00117
Cu5 -0.00018 -0.00164 -0.00004
Cu6 0.00078 0.00261 -0.00053
Cu7 0.00022 0.00017 -0.00010
Cu8 -0.00020 -0.00367 0.00205
Cu9 0.00011 -0.00025 -0.00326
Cu10 -0.00008 -0.00094 -0.00140
Cu11 -0.00006 0.00019 0.00063
Cu12 -0.00018 0.00353 0.00408

O13 moved by -0.01500 0.00000 0.00000
O1 0.00004 -0.00018 0.00144
O2 0.00008 0.00025 0.00121
O3 -0.00016 -0.00002 0.00260
O4 0.00002 0.00034 0.00137
O5 -0.00008 0.00105 -0.00084
O6 0.00009 -0.00184 0.00076
O7 0.00049 -0.00107 0.00068
O8 -0.00039 -0.00171 -0.00030
O9 -0.00012 0.00169 0.00150
O10 -0.00008 -0.00177 0.00021
O11 0.00023 -0.00299 -0.00107
O12 -0.00016 0.00302 0.00146
O13 0.09720 -0.00244 -0.00148
O14 0.00058 -0.00166 -0.00139
O15 -0.00011 -0.00025 0.00052
O16 -0.01723 -0.00296 -0.00208
O17 -0.00648 0.00036 -0.00017
O18 -0.00093 0.00124 -0.00192
O19 -0.00011 0.00792 0.00064
O20 -0.00069 0.00353 0.00029
O21 -0.00575 0.00094 0.00245
O22 0.00038 -0.00029 -0.00147
O23 0.00017 -0.00231 0.00131
O24 -0.00575 -0.00007 0.00287
Na1 0.00000 0.00074 -0.00009
Na2 0.00004 -0.00433 -0.00104
Na3 -0.00020 0.00048 0.00192
Na4 0.00005 0.00010 0.00092
Na5 -0.00007 -0.00366 -0.00055
Na6 -0.00003 -0.00047 0.00021
Na7 0.00009 -0.00255 -0.00229
Na8 -0.00150 -0.00038 0.00104
Na9 -0.00011 0.00094 -0.00006
Na10 -0.01220 0.00044 0.00108
Na11 -0.00022 0.00168 -0.00030
Na12 0.00005 -0.00351 -0.00170
Fe1 -0.00010 -0.00090 -0.00139
Fe2 0.00008 0.00427 -0.00036
Fe3 -0.00007 0.00041 -0.00122
Fe4 -0.00015 0.00290 0.00053
Fe5 0.00034 -0.00213 0.00012
Fe6 -0.00011 0.00329 -0.00001
Fe7 -0.03231 0.00023 -0.00404
Fe8 -0.00043 0.00202 -0.00135
Fe9 -0.01311 -0.00144 0.00101
Fe10 -0.00006 -0.00028 -0.00273
Fe11 -0.00026 -0.00208 -0.00153
Fe12 0.00014 -0.00281 0.00300
Cu1 0.00015 0.00136 -0.00066
Cu2 0.00001 0.00118 0.00288
Cu3 -0.00035 0.00300 -0.00223
Cu4 -0.00013 0.00074 -0.00117
Cu5 -0.00020 -0.00163 -0.00003
Cu6 -0.00073 0.00263 -0.00053
Cu7 0.00026 0.00017 -0.00010
Cu8 0.00022 -0.00366 0.00207
Cu9 0.00007 -0.00025 -0.00326
Cu10 -0.00012 -0.00093 -0.00140
Cu11 -0.00003 0.00019 0.00063
Cu12 -0.00018 0.00355 0.00409

O13 moved by -0.00146 0.01493 -0.00002
O1 0.00005 -0.00042 -0.00009
O2 0.00008 0.00402 -0.00281
O3 -0.00014 0.00350 0.00094
O4 0.00004 0.00007 0.00001
O5 0.00006 0.00029 -0.00314
O6 0.00008 -0.00212 0.00107
O7 0.00049 -0.00014 0.00202
O8 -0.00013 -0.00454 -0.00131
O9 0.00002 0.00114 -0.00056
O10 -0.00007 -0.00104 -0.00108
O11 0.00022 -0.00116 -0.00147
O12 -0.00010 0.00322 -0.00034
O13 0.01074 -0.18455 -0.00043
O14 0.00062 -0.00284 0.00063
O15 -0.00003 0.00115 0.00355
O16 -0.00197 0.04047 -0.00382
O17 -0.00076 -0.00943 -0.00620
O18 -0.00016 0.01811 -0.00258
O19 -0.00011 0.01460 -0.00029
O20 -0.00006 0.00809 -0.00566
O21 -0.00056 -0.00906 -0.01109
O22 0.00064 0.00728 0.00634
O23 0.00022 0.00447 0.00326
O24 -0.00073 0.00266 0.02442
Na1 -0.00001 0.00163 0.00029
Na2 0.00004 -0.00416 -0.00069
Na3 -0.00020 -0.00044 0.00128
Na4 0.00005 0.00036 0.00155
Na5 -0.00007 -0.00319 -0.00056
Na6 -0.00002 -0.00085 0.00236
Na7 0.00010 -0.00302 -0.00331
Na8 -0.00011 0.00521 0.00255
Na9 -0.00009 -0.00085 -0.00075
Na10 -0.00219 0.00946 -0.00213
Na11 -0.00013 0.00485 -0.00294
Na12 0.00006 -0.00414 -0.00134
Fe1 -0.00010 -0.00093 0.00103
Fe2 0.00008 0.00141 0.00271
Fe3 -0.00007 0.00101 0.00117
Fe4 -0.00009 0.00329 -0.00205
Fe5 0.00013 0.00796 0.00273
Fe6 -0.00010 0.00237 0.00008
Fe7 -0.00322 0.06737 0.01933
Fe8 -0.00099 -0.00003 -0.00674
Fe9 -0.00099 0.05302 -0.01818
Fe10 -0.00003 -0.00839 0.00387
Fe11 -0.00007 -0.00085 0.00269
Fe12 0.00022 -0.01486 -0.00090
Cu1 0.00013 0.00005 -0.00086
Cu2 0.00001 0.00108 0.00297
Cu3 -0.00036 0.00218 -0.00264
Cu4 -0.00013 0.00099 -0.00106
Cu5 -0.00019 -0.00246 -0.00015
Cu6 -0.00006 -0.00400 -0.00322
Cu7 0.00024 0.00057 -0.00011
Cu8 0.00004 -0.00606 0.00177
Cu9 0.00009 0.00029 -0.00291
Cu10 -0.00010 -0.00340 -0.00170
Cu11 -0.00005 0.00026 0.00059
Cu12 -0.00017 0.00054 0.00389

O13 moved by 0.00146 -0.01493 0.00002
O1 0.00006 0.00008 0.00289
O2 0.00009 -0.00345 0.00525
O3 -0.00013 -0.00352 0.00427
O4 0.00004 0.00061 0.00266
O5 0.00010 0.00185 0.00134
O6 0.00009 -0.00155 0.00043
O7 0.00048 -0.00199 -0.00067
O8 -0.00008 0.00109 0.00058
O9 0.00005 0.00225 0.00350
O10 -0.00007 -0.00247 0.00150
O11 0.00023 -0.00480 -0.00068
O12 -0.00007 0.00282 0.00319
O13 -0.01023 0.18203 0.00385
O14 0.00053 -0.00051 -0.00344
O15 -0.00019 -0.00167 -0.00251
O16 0.00182 -0.04673 0.00008
O17 0.00071 0.00974 0.00640
O18 0.00012 -0.01570 -0.00120
O19 -0.00010 0.00123 0.00157
O20 0.00006 -0.00076 0.00600
O21 0.00064 0.01110 0.01563
O22 -0.00014 -0.00789 -0.00926
O23 0.00012 -0.00909 -0.00064
O24 0.00043 -0.00290 -0.01839
Na1 0.00000 -0.00015 -0.00046
Na2 0.00004 -0.00450 -0.00138
Na3 -0.00019 0.00140 0.00256
Na4 0.00005 -0.00018 0.00031
Na5 -0.00007 -0.00410 -0.00051
Na6 -0.00001 -0.00016 -0.00192
Na7 0.00010 -0.00198 -0.00125
Na8 0.00003 -0.00704 0.00024
Na9 -0.00012 0.00274 0.00062
Na10 0.00258 -0.01053 0.00221
Na11 -0.00008 -0.00145 0.00243
Na12 0.00007 -0.00291 -0.00205
Fe1 -0.00010 -0.00088 -0.00370
Fe2 0.00007 0.00710 -0.00341
Fe3 -0.00007 -0.00021 -0.00346
Fe4 -0.00020 0.00252 0.00313
Fe5 0.00006 -0.01216 -0.00221
Fe6 -0.00011 0.00420 -0.00009
Fe7 0.00269 -0.06887 -0.03001
Fe8 0.00013 0.00410 0.00405
Fe9 0.00110 -0.05293 0.01673
Fe10 -0.00005 0.00781 -0.00938
Fe11 -0.00005 -0.00325 -0.00558
Fe12 0.00007 0.00925 0.00688
Cu1 0.00013 0.00267 -0.00047
Cu2 0.00001 0.00126 0.00278
Cu3 -0.00036 0.00381 -0.00181
Cu4 -0.00014 0.00048 -0.00128
Cu5 -0.00019 -0.00081 0.00009
Cu6 0.00010 0.00921 0.00214
Cu7 0.00024 -0.00023 -0.00009
Cu8 -0.00002 -0.00132 0.00232
Cu9 0.00010 -0.00079 -0.00361
Cu10 -0.00010 0.00153 -0.00110
Cu11 -0.00004 0.00012 0.00067
Cu12 -0.00019 0.00655 0.00428

O13 moved by -0.00005 -0.00382 0.01450
O1 0.00006 -0.00197 0.00815
O2 0.00009 -0.00580 0.00178
O3 -0.00013 -0.00246 0.00283
O4 0.00004 0.00039 0.00827
O5 0.00008 -0.00184 0.00852
O6 0.00009 -0.00217 0.00248
O7 0.00049 -0.00088 0.00211
O8 -0.00010 0.00106 0.01083
O9 0.00005 -0.00078 0.00904
O10 -0.00007 -0.00427 0.00173
O11 0.00023 -0.00438 -0.00004
O12 -0.00008 0.00027 0.00734
O13 0.00061 0.04209 -0.16373
O14 0.00057 0.00047 0.00068
O15 -0.00012 0.00044 0.00090
O16 0.00001 -0.01971 -0.02983
O17 0.00018 -0.01233 0.02535
O18 -0.00002 -0.00436 -0.00732
O19 -0.00010 0.00643 -0.00075
O20 -0.00003 -0.00800 0.00539
O21 0.00009 -0.00272 0.02988
O22 0.00034 0.00643 -0.00268
O23 0.00022 -0.00223 -0.00072
O24 -0.00022 0.02383 0.02572
Na1 0.00000 0.00042 -0.00226
Na2 0.00004 -0.00469 -0.00235
Na3 -0.00020 0.00040 0.00175
Na4 0.00005 0.00153 -0.00074
Na5 -0.00007 -0.00641 -0.00298
Na6 -0.00001 0.00397 -0.00201
Na7 0.00010 -0.00854 -0.00327
Na8 -0.00010 -0.00259 0.01228
Na9 -0.00010 0.00076 0.00018
Na10 -0.00066 -0.00143 0.01495
Na11 -0.00008 -0.00184 -0.00463
Na12 0.00007 -0.00182 -0.00204
Fe1 -0.00010 0.00180 -0.01129
Fe2 0.00007 0.00774 -0.00243
Fe3 -0.00007 0.00253 -0.01391
Fe4 -0.00014 0.00211 -0.00176
Fe5 0.00009 -0.00318 -0.02094
Fe6 -0.00011 0.00460 -0.00224
Fe7 0.00015 -0.01312 0.05908
Fe8 -0.00056 0.00045 -0.00176
Fe9 -0.00016 -0.01297 0.04188
Fe10 -0.00004 0.00430 -0.00162
Fe11 -0.00003 0.00656 -0.01432
Fe12 0.00019 -0.00345 0.01002
Cu1 0.00013 0.00224 -0.00053
Cu2 0.00001 0.00194 0.00304
Cu3 -0.00037 0.00293 -0.00232
Cu4 -0.00013 0.00152 -0.00104
Cu5 -0.00019 -0.00126 -0.00002
Cu6 0.00003 0.00495 0.00075
Cu7 0.00024 0.00036 0.00006
Cu8 -0.00001 -0.00073 0.00441
Cu9 0.00009 -0.00035 -0.00355
Cu10 -0.00010 -0.00030 -0.00143
Cu11 -0.00004 0.00002 0.00035
Cu12 -0.00018 0.00407 0.00476

O13 moved by 0.00005 0.00382 -0.01450
O1 0.00005 0.00162 -0.00535
O2 0.00008 0.00635 0.00062
O3 -0.00014 0.00245 0.00238
O4 0.00004 0.00033 -0.00558
O5 0.00008 0.00396 -0.01027
O6 0.00008 -0.00153 -0.00099
O7 0.00048 -0.00127 -0.00077
O8 -0.00010 -0.00447 -0.01150
O9 0.00003 0.00419 -0.00616
O10 -0.00008 0.00073 -0.00133
O11 0.00023 -0.00159 -0.00211
O12 -0.00008 0.00584 -0.00451
O13 -0.00057 -0.04718 0.16701
O14 0.00059 -0.00387 -0.00350
O15 -0.00010 -0.00097 0.00015
O16 -0.00003 0.01244 0.02656
O17 -0.00023 0.01292 -0.02573
O18 -0.00002 0.00695 0.00351
O19 -0.00011 0.00946 0.00202
O20 0.00004 0.01550 -0.00502
O21 -0.00002 0.00460 -0.02486
O22 0.00016 -0.00704 -0.00015
O23 0.00012 -0.00236 0.00335
O24 -0.00008 -0.02365 -0.01968
Na1 -0.00001 0.00109 0.00212
Na2 0.00004 -0.00400 0.00027
Na3 -0.00020 0.00057 0.00209
Na4 0.00005 -0.00133 0.00260
Na5 -0.00007 -0.00091 0.00188
Na6 -0.00001 -0.00493 0.00246
Na7 0.00010 0.00349 -0.00130
Na8 0.00004 0.00091 -0.00966
Na9 -0.00011 0.00113 -0.00031
Na10 0.00086 0.00068 -0.01445
Na11 -0.00013 0.00532 0.00417
Na12 0.00006 -0.00527 -0.00136
Fe1 -0.00010 -0.00364 0.00865
Fe2 0.00008 0.00079 0.00175
Fe3 -0.00007 -0.00174 0.01158
Fe4 -0.00015 0.00373 0.00284
Fe5 0.00010 -0.00110 0.02132
Fe6 -0.00010 0.00199 0.00225
Fe7 -0.00014 0.01294 -0.06996
Fe8 -0.00030 0.00362 -0.00096
Fe9 0.00022 0.01422 -0.04367
Fe10 -0.00003 -0.00492 -0.00381
Fe11 -0.00008 -0.01082 0.01154
Fe12 0.00009 -0.00224 -0.00410
Cu1 0.00013 0.00048 -0.00080
Cu2 0.00000 0.00041 0.00271
Cu3 -0.00035 0.00307 -0.00213
Cu4 -0.00014 -0.00005 -0.00130
Cu5 -0.00019 -0.00201 -0.00004
Cu6 0.00002 0.00029 -0.00178
Cu7 0.00024 -0.00001 -0.00026
Cu8 0.00003 -0.00668 -0.00037
Cu9 0.00009 -0.00016 -0.00298
Cu10 -0.00010 -0.00159 -0.00138
Cu11 -0.00005 0.00036 0.00091
Cu12 -0.00018 0.00300 0.00341

O14 moved by 0.01500 0.00000 0.00000
O1 0.00006 -0.00022 0.00143
O2 0.00009 0.00027 0.00129
O3 -0.00013 -0.00004 0.00266
O4 0.00004 0.00033 0.00136
O5 0.00008 0.00106 -0.00086
O6 0.00904 -0.00190 0.00094
O7 0.00515 -0.00088 0.00068
O8 -0.00010 -0.00173 -0.00032
O9 0.00080 0.00169 0.00145
O10 -0.00001 -0.00177 0.00028
O11 0.00009 -0.00293 -0.00100
O12 -0.00004 0.00300 0.00143
O13 0.00003 -0.00015 0.00074
O14 -0.11059 -0.00231 -0.00127
O15 0.01050 0.00203 0.00141
O16 -0.00001 -0.00357 -0.00189
O17 -0.00019 0.00021 0.00002
O18 0.00008 0.00130 -0.00174
O19 -0.00014 0.00781 0.00080
O20 0.00000 0.00363 0.00019
O21 0.00003 0.00100 0.00235
O22 0.00380 -0.00114 -0.00054
O23 -0.00080 -0.00220 0.00231
O24 -0.00015 -0.00008 0.00295
Na1 0.00140 0.00073 0.00000
Na2 0.00004 -0.00432 -0.00103
Na3 -0.00001 0.00044 0.00183
Na4 0.00006 0.00012 0.00090
Na5 -0.00007 -0.00365 -0.00055
Na6 -0.00001 -0.00049 0.00020
Na7 0.00010 -0.00252 -0.00228
Na8 -0.00003 -0.00043 0.00098
Na9 -0.00028 0.00117 0.00004
Na10 0.00021 -0.00031 0.00037
Na11 0.01859 0.00286 0.00164
Na12 0.00007 -0.00351 -0.00169
Fe1 -0.00007 -0.00087 -0.00135
Fe2 0.00004 0.00428 -0.00045
Fe3 -0.00007 0.00042 -0.00121
Fe4 0.05685 0.00141 -0.00320
Fe5 0.00009 -0.00211 0.00017
Fe6 0.00056 0.00318 -0.00020
Fe7 0.00001 -0.00082 -0.00589
Fe8 0.00516 0.00120 -0.00279
Fe9 0.00003 -0.00143 0.00090
Fe10 -0.00003 -0.00025 -0.00290
Fe11 -0.00003 -0.00202 -0.00142
Fe12 0.00024 -0.00295 0.00299
Cu1 0.00013 0.00137 -0.00066
Cu2 0.00004 0.00118 0.00288
Cu3 -0.00029 0.00298 -0.00225
Cu4 -0.00015 0.00074 -0.00116
Cu5 -0.00018 -0.00165 -0.00004
Cu6 0.00002 0.00263 -0.00052
Cu7 0.00024 0.00017 -0.00011
Cu8 0.00001 -0.00367 0.00204
Cu9 0.00009 -0.00026 -0.00326
Cu10 -0.00010 -0.00088 -0.00141
Cu11 -0.00005 0.00019 0.00063
Cu12 -0.00023 0.00371 0.00407

O14 moved by -0.01500 0.00000 0.00000
O1 0.00005 -0.00014 0.00142
O2 0.00008 0.00030 0.00109
O3 -0.00014 0.00003 0.00252
O4 0.00004 0.00035 0.00134
O5 0.00008 0.00108 -0.00090
O6 -0.00889 -0.00156 0.00021
O7 -0.00418 -0.00116 0.00085
O8 -0.00010 -0.00172 -0.00036
O9 -0.00072 0.00166 0.00152
O10 -0.00014 -0.00174 0.00008
O11 0.00037 -0.00305 -0.00120
O12 -0.00013 0.00302 0.00145
O13 0.00004 -0.00024 0.00074
O14 0.11158 0.00255 0.00250
O15 -0.01067 -0.00298 -0.00001
O16 -0.00001 -0.00361 -0.00187
O17 0.00014 0.00015 0.00009
O18 -0.00013 0.00122 -0.00210
O19 -0.00007 0.00808 0.00046
O20 0.00000 0.00361 0.00020
O21 0.00003 0.00096 0.00231
O22 -0.00330 0.00055 -0.00246
O23 0.00114 -0.00232 0.00030
O24 -0.00015 -0.00010 0.00294
Na1 -0.00141 0.00064 -0.00014
Na2 0.00004 -0.00434 -0.00104
Na3 -0.00038 0.00055 0.00201
Na4 0.00004 0.00005 0.00095
Na5 -0.00007 -0.00365 -0.00054
Na6 -0.00001 -0.00049 0.00025
Na7 0.00010 -0.00252 -0.00229
Na8 -0.00003 -0.00036 0.00105
Na9 0.00007 0.00069 -0.00019
Na10 -0.00002 -0.00021 0.00035
Na11 -0.01879 0.00151 -0.00100
Na12 0.00006 -0.00353 -0.00169
Fe1 -0.00013 -0.00092 -0.00138
Fe2 0.00010 0.00423 -0.00019
Fe3 -0.00007 0.00038 -0.00115
Fe4 -0.05705 0.00012 -0.00089
Fe5 0.00009 -0.00210 0.00023
Fe6 -0.00077 0.00339 0.00026
Fe7 0.00001 -0.00077 -0.00587
Fe8 -0.00602 0.00285 -0.00013
Fe9 0.00000 -0.00135 0.00088
Fe10 -0.00004 -0.00037 -0.00253
Fe11 -0.00008 -0.00203 -0.00149
Fe12 0.00004 -0.00280 0.00307
Cu1 0.00013 0.00136 -0.00067
Cu2 -0.00003 0.00117 0.00287
Cu3 -0.00043 0.00304 -0.00218
Cu4 -0.00013 0.00074 -0.00117
Cu5 -0.00020 -0.00161 -0.00002
Cu6 0.00002 0.00264 -0.00053
Cu7 0.00024 0.00017 -0.00009
Cu8 0.00001 -0.00368 0.00206
Cu9 0.00009 -0.00025 -0.00326
Cu10 -0.00010 -0.00101 -0.00140
Cu11 -0.00004 0.00019 0.00063
Cu12 -0.00014 0.00335 0.00411

O14 moved by -0.00146 0.01493 -0.00002
O1 0.00005 0.00266 -0.00211
O2 0.00009 -0.00041 -0.00014
O3 -0.00014 -0.00057 0.00154
O4 0.00004 0.00319 -0.00028
O5 0.00008 0.00124 -0.00250
O6 -0.00060 -0.01377 -0.01555
O7 0.00000 0.00479 0.02681
O8 -0.00010 -0.00052 -0.00127
O9 0.00002 0.01615 0.00273
O10 -0.00007 -0.00313 -0.00211
O11 0.00023 -0.00644 -0.00189
O12 -0.00008 0.00771 0.00134
O13 0.00003 -0.00136 0.00268
O14 0.00861 -0.16809 -0.02524
O15 0.00240 0.02712 0.00058
O16 0.00000 -0.00057 0.00133
O17 -0.00001 0.00632 0.00899
O18 -0.00004 0.00050 -0.00394
O19 -0.00008 0.00809 -0.00085
O20 0.00000 0.00830 0.00451
O21 0.00003 0.00051 0.00201
O22 -0.00131 -0.00758 -0.00985
O23 0.00062 0.00074 -0.00359
O24 -0.00015 0.00070 0.00322
Na1 -0.00023 0.01246 -0.00211
Na2 0.00004 -0.00575 -0.00089
Na3 -0.00019 -0.00319 -0.00110
Na4 0.00005 0.00012 0.00332
Na5 -0.00007 -0.00477 -0.00057
Na6 -0.00001 0.00016 0.00095
Na7 0.00010 -0.00333 -0.00233
Na8 -0.00003 0.00071 0.00147
Na9 -0.00005 -0.00280 0.00171
Na10 0.00011 0.00286 -0.00167
Na11 -0.00098 0.01560 0.00134
Na12 0.00006 -0.00518 -0.00256
Fe1 -0.00011 -0.00710 0.00361
Fe2 0.00007 0.00541 0.00159
Fe3 -0.00007 -0.00148 0.00211
Fe4 -0.00689 0.08324 0.03265
Fe5 0.00009 -0.00250 0.00132
Fe6 -0.00020 0.01566 0.00298
Fe7 0.00001 -0.00093 -0.00706
Fe8 -0.00074 0.03423 -0.00976
Fe9 0.00000 -0.00419 -0.00668
Fe10 -0.00004 -0.00019 -0.00060
Fe11 -0.00009 -0.01115 -0.00837
Fe12 0.00012 -0.00339 0.00708
Cu1 0.00013 0.00147 -0.00066
Cu2 0.00000 0.00164 0.00303
Cu3 -0.00043 0.00047 -0.00472
Cu4 -0.00013 0.00078 -0.00099
Cu5 -0.00018 -0.00118 0.00032
Cu6 0.00002 0.00106 -0.00096
Cu7 0.00024 0.00045 -0.00017
Cu8 0.00002 -0.00569 0.00068
Cu9 0.00009 -0.00027 -0.00316
Cu10 -0.00010 -0.00101 -0.00131
Cu11 -0.00005 0.00045 0.00082
Cu12 -0.00015 0.00179 0.00426

O14 moved by 0.00146 -0.01493 0.00002
O1 0.00005 -0.00301 0.00490
O2 0.00008 0.00097 0.00255
O3 -0.00013 0.00057 0.00368
O4 0.00004 -0.00249 0.00296
O5 0.00008 0.00088 0.00074
O6 0.00074 0.01000 0.01720
O7 0.00096 -0.00690 -0.02565
O8 -0.00010 -0.00292 0.00058
O9 0.00006 -0.01266 0.00023
O10 -0.00007 -0.00040 0.00256
O11 0.00023 0.00051 -0.00022
O12 -0.00009 -0.00164 0.00153
O13 0.00004 0.00098 -0.00116
O14 -0.00816 0.16522 0.02275
O15 -0.00267 -0.02820 0.00050
O16 -0.00002 -0.00656 -0.00505
O17 -0.00004 -0.00587 -0.00877
O18 0.00000 0.00201 0.00013
O19 -0.00013 0.00779 0.00213
O20 0.00000 -0.00099 -0.00408
O21 0.00003 0.00143 0.00266
O22 0.00183 0.00704 0.00695
O23 -0.00028 -0.00532 0.00622
O24 -0.00015 -0.00087 0.00268
Na1 0.00024 -0.00957 0.00105
Na2 0.00004 -0.00292 -0.00119
Na3 -0.00020 0.00416 0.00496
Na4 0.00005 0.00010 -0.00146
Na5 -0.00007 -0.00254 -0.00052
Na6 -0.00001 -0.00113 -0.00050
Na7 0.00010 -0.00171 -0.00224
Na8 -0.00003 -0.00148 0.00056
Na9 -0.00016 0.00469 -0.00185
Na10 0.00008 -0.00337 0.00236
Na11 0.00062 -0.01183 -0.00125
Na12 0.00007 -0.00188 -0.00083
Fe1 -0.00009 0.00526 -0.00626
Fe2 0.00007 0.00310 -0.00230
Fe3 -0.00007 0.00228 -0.00444
Fe4 0.00750 -0.07770 -0.03321
Fe5 0.00009 -0.00170 -0.00092
Fe6 -0.00001 -0.00914 -0.00309
Fe7 0.00001 -0.00066 -0.00473
Fe8 -0.00016 -0.03165 0.00871
Fe9 0.00003 0.00137 0.00838
Fe10 -0.00003 -0.00042 -0.00487
Fe11 -0.00002 0.00697 0.00540
Fe12 0.00016 -0.00230 -0.00110
Cu1 0.00013 0.00124 -0.00067
Cu2 0.00001 0.00071 0.00272
Cu3 -0.00028 0.00551 0.00025
Cu4 -0.00014 0.00070 -0.00135
Cu5 -0.00019 -0.00210 -0.00039
Cu6 0.00002 0.00418 -0.00009
Cu7 0.00024 -0.00011 -0.00003
Cu8 0.00000 -0.00168 0.00340
Cu9 0.00009 -0.00024 -0.00336
Cu10 -0.00010 -0.00087 -0.00150
Cu11 -0.00005 -0.00008 0.00044
Cu12 -0.00021 0.00528 0.00391

O14 moved by -0.00005 -0.00382 0.01450
O1 0.00005 -0.00355 0.00125
O2 0.00008 -0.00082 0.00567
O3 -0.00014 -0.00009 0.00646
O4 0.00004 -0.00060 0.00143
O5 0.00008 -0.00021 0.00031
O6 0.00018 -0.00508 0.02995
O7 0.00095 0.02139 0.02079
O8 -0.00010 -0.00223 0.00068
O9 0.00002 0.00039 -0.00282
O10 -0.00007 -0.00325 0.00719
O11 0.00022 0.00151 0.00642
O12 -0.00009 0.00271 0.00015
O13 0.00004 0.00210 0.00287
O14 -0.00026 0.01848 -0.15803
O15 -0.00261 -0.00894 -0.02096
O16 -0.00001 -0.00128 -0.00067
O17 -0.00001 0.00759 0.00168
O18 -0.00002 -0.00094 0.00534
O19 -0.00011 0.00363 0.00458
O20 0.00000 0.00522 -0.00074
O21 0.00003 0.00109 0.00391
O22 0.00258 -0.01188 0.02123
O23 0.00042 -0.01295 0.00491
O24 -0.00015 0.00035 0.00424
Na1 0.00010 -0.00666 0.01302
Na2 0.00004 -0.00417 -0.00105
Na3 -0.00023 -0.00016 0.00461
Na4 0.00005 0.00319 -0.00068
Na5 -0.00007 -0.00353 -0.00064
Na6 -0.00001 0.00025 -0.00102
Na7 0.00010 -0.00267 -0.00246
Na8 -0.00003 -0.00093 -0.00089
Na9 -0.00007 0.00459 -0.00002
Na10 0.00009 -0.00329 -0.00438
Na11 0.00066 0.00268 0.01556
Na12 0.00007 -0.00366 -0.00149
Fe1 -0.00010 0.00099 0.00052
Fe2 0.00007 0.00466 -0.00826
Fe3 -0.00007 0.00204 -0.00255
Fe4 -0.00040 0.00294 0.06794
Fe5 0.00009 -0.00164 -0.00192
Fe6 -0.00007 -0.00263 -0.01657
Fe7 0.00001 -0.00193 -0.00812
Fe8 -0.00091 -0.00810 0.02532
Fe9 0.00000 -0.00511 -0.00130
Fe10 -0.00004 0.00257 -0.00961
Fe11 -0.00006 -0.00460 0.00339
Fe12 0.00024 0.00942 -0.00981
Cu1 0.00013 0.00071 -0.00056
Cu2 0.00001 0.00109 0.00292
Cu3 -0.00039 -0.00120 -0.00577
Cu4 -0.00013 0.00098 -0.00088
Cu5 -0.00020 -0.00387 -0.00096
Cu6 0.00002 0.00164 -0.00060
Cu7 0.00024 0.00045 -0.00042
Cu8 0.00001 -0.00371 0.00150
Cu9 0.00009 -0.00021 -0.00299
Cu10 -0.00010 0.00054 -0.00147
Cu11 -0.00005 -0.00007 0.00060
Cu12 -0.00017 0.00684 0.00315

O14 moved by 0.00005 0.00382 -0.01450
O1 0.00006 0.00320 0.00160
O2 0.00009 0.00139 -0.00326
O3 -0.00013 0.00007 -0.00125
O4 0.00004 0.00128 0.00127
O5 0.00008 0.00234 -0.00206
O6 0.00000 0.00154 -0.02889
O7 0.00004 -0.02382 -0.01956
O8 -0.00010 -0.00121 -0.00135
O9 0.00006 0.00293 0.00578
O10 -0.00007 -0.00026 -0.00680
O11 0.00024 -0.00750 -0.00858
O12 -0.00008 0.00332 0.00272
O13 0.00003 -0.00246 -0.00137
O14 0.00137 -0.01962 0.15418
O15 0.00239 0.00860 0.02187
O16 -0.00001 -0.00587 -0.00308
O17 -0.00004 -0.00714 -0.00154
O18 -0.00003 0.00344 -0.00913
O19 -0.00010 0.01222 -0.00330
O20 0.00000 0.00204 0.00112
O21 0.00003 0.00086 0.00075
O22 -0.00205 0.01116 -0.02387
O23 -0.00008 0.00833 -0.00233
O24 -0.00015 -0.00052 0.00166
Na1 -0.00012 0.00910 -0.01367
Na2 0.00004 -0.00448 -0.00102
Na3 -0.00017 0.00110 -0.00081
Na4 0.00005 -0.00302 0.00252
Na5 -0.00007 -0.00377 -0.00045
Na6 -0.00001 -0.00124 0.00146
Na7 0.00010 -0.00237 -0.00211
Na8 -0.00003 0.00014 0.00291
Na9 -0.00014 -0.00272 -0.00009
Na10 0.00010 0.00274 0.00504
Na11 -0.00087 0.00116 -0.01575
Na12 0.00006 -0.00339 -0.00190
Fe1 -0.00010 -0.00277 -0.00325
Fe2 0.00007 0.00386 0.00759
Fe3 -0.00007 -0.00123 0.00019
Fe4 0.00011 0.00166 -0.06718
Fe5 0.00009 -0.00256 0.00231
Fe6 -0.00014 0.00929 0.01660
Fe7 0.00001 0.00033 -0.00366
Fe8 0.00001 0.00984 -0.02606
Fe9 0.00003 0.00230 0.00306
Fe10 -0.00003 -0.00316 0.00414
Fe11 -0.00005 0.00051 -0.00627
Fe12 0.00005 -0.01502 0.01576
Cu1 0.00013 0.00202 -0.00077
Cu2 0.00000 0.00127 0.00283
Cu3 -0.00032 0.00720 0.00133
Cu4 -0.00014 0.00050 -0.00146
Cu5 -0.00018 0.00061 0.00089
Cu6 0.00002 0.00361 -0.00044
Cu7 0.00024 -0.00011 0.00022
Cu8 0.00001 -0.00364 0.00259
Cu9 0.00009 -0.00031 -0.00353
Cu10 -0.00010 -0.00241 -0.00133
Cu11 -0.00005 0.00045 0.00066
Cu12 -0.00019 0.00024 0.00502

O15 moved by 0.01500 0.00000 0.00000
O1 0.00006 -0.00029 0.00140
O2 0.00008 0.00024 0.00144
O3 -0.00014 -0.00004 0.00278
O4 0.00004 0.00030 0.00135
O5 0.00008 0.00102 -0.00084
O6 0.00089 -0.00266 0.00173
O7 0.00729 -0.00055 0.00015
O8 -0.00010 -0.00174 -0.00031
O9 0.00006 0.00169 0.00142
O10 -0.00008 -0.00180 0.00049
O11 0.00029 -0.00283 -0.00081
O12 -0.00008 0.00299 0.00141
O13 0.00004 -0.00010 0.00076
O14 0.01116 0.00208 -0.00311
O15 -0.09195 -0.00958 -0.00756
O16 -0.00001 -0.00353 -0.00188
O17 -0.00003 0.00026 0.00005
O18 -0.00022 0.00135 -0.00154
O19 -0.00018 0.00771 0.00099
O20 0.00000 0.00364 0.00019
O21 0.00003 0.00101 0.00238
O22 -0.00244 -0.00016 -0.00218
O23 0.00102 -0.00344 0.00335
O24 -0.00015 -0.00007 0.00296
Na1 0.00005 0.00088 0.00003
Na2 0.00005 -0.00431 -0.00103
Na3 0.02793 -0.00083 0.00069
Na4 0.00005 0.00021 0.00087
Na5 -0.00007 -0.00364 -0.00054
Na6 -0.00001 -0.00047 0.00016
Na7 0.00010 -0.00252 -0.00229
Na8 -0.00003 -0.00046 0.00095
Na9 0.00082 0.00262 -0.00083
Na10 0.00004 -0.00037 0.00044
Na11 -0.00001 0.00163 -0.00025
Na12 0.00006 -0.00351 -0.00170
Fe1 -0.00010 -0.00084 -0.00130
Fe2 0.00007 0.00429 -0.00069
Fe3 -0.00007 0.00046 -0.00122
Fe4 0.01117 0.00326 0.00368
Fe5 0.00009 -0.00210 0.00013
Fe6 0.00038 0.00310 -0.00063
Fe7 0.00001 -0.00085 -0.00591
Fe8 0.03388 0.00829 0.00638
Fe9 0.00001 -0.00146 0.00090
Fe10 -0.00003 -0.00019 -0.00313
Fe11 -0.00006 -0.00207 -0.00141
Fe12 0.00053 -0.00318 0.00207
Cu1 0.00013 0.00135 -0.00065
Cu2 0.00002 0.00118 0.00291
Cu3 -0.00031 0.00284 -0.00239
Cu4 -0.00013 0.00074 -0.00115
Cu5 -0.00020 -0.00171 -0.00007
Cu6 0.00002 0.00261 -0.00051
Cu7 0.00024 0.00017 -0.00012
Cu8 0.00001 -0.00365 0.00202
Cu9 0.00009 -0.00026 -0.00325
Cu10 -0.00010 -0.00082 -0.00140
Cu11 -0.00004 0.00017 0.00063
Cu12 -0.00017 0.00400 0.00396

O15 moved by -0.01500 0.00000 0.00000
O1 0.00005 -0.00008 0.00143
O2 0.00009 0.00032 0.00100
O3 -0.00013 0.00003 0.00245
O4 0.00004 0.00038 0.00135
O5 0.00008 0.00110 -0.00092
O6 -0.00073 -0.00109 -0.00015
O7 -0.00636 -0.00149 0.00111
O8 -0.00010 -0.00170 -0.00037
O9 0.00001 0.00170 0.00153
O10 -0.00007 -0.00173 -0.00005
O11 0.00017 -0.00311 -0.00131
O12 -0.00009 0.00304 0.00146
O13 0.00003 -0.00026 0.00075
O14 -0.01002 -0.00509 0.00011
O15 0.09136 0.00817 0.00724
O16 -0.00001 -0.00362 -0.00186
O17 -0.00002 0.00019 0.00011
O18 0.00018 0.00116 -0.00223
O19 -0.00003 0.00813 0.00032
O20 0.00000 0.00363 0.00020
O21 0.00003 0.00094 0.00229
O22 0.00298 -0.00032 -0.00065
O23 -0.00068 -0.00127 -0.00060
O24 -0.00015 -0.00010 0.00293
Na1 -0.00006 0.00062 -0.00019
Na2 0.00004 -0.00435 -0.00104
Na3 -0.02834 0.00051 0.00163
Na4 0.00005 -0.00001 0.00097
Na5 -0.00007 -0.00366 -0.00055
Na6 -0.00001 -0.00050 0.00027
Na7 0.00010 -0.00252 -0.00229
Na8 -0.00003 -0.00033 0.00107
Na9 -0.00102 -0.00059 0.00063
Na10 0.00015 -0.00017 0.00026
Na11 -0.00020 0.00177 -0.00026
Na12 0.00007 -0.00354 -0.00169
Fe1 -0.00010 -0.00095 -0.00140
Fe2 0.00007 0.00423 -0.00004
Fe3 -0.00007 0.00035 -0.00114
Fe4 -0.01147 0.00244 -0.00231
Fe5 0.00009 -0.00210 0.00025
Fe6 -0.00060 0.00346 0.00055
Fe7 0.00001 -0.00075 -0.00587
Fe8 -0.03431 -0.00243 -0.00629
Fe9 0.00002 -0.00136 0.00085
Fe10 -0.00004 -0.00040 -0.00238
Fe11 -0.00006 -0.00205 -0.00150
Fe12 -0.00024 -0.00250 0.00380
Cu1 0.00013 0.00137 -0.00068
Cu2 0.00000 0.00117 0.00285
Cu3 -0.00040 0.00314 -0.00208
Cu4 -0.00014 0.00074 -0.00118
Cu5 -0.00017 -0.00157 0.00000
Cu6 0.00002 0.00265 -0.00054
Cu7 0.00024 0.00017 -0.00008
Cu8 0.00001 -0.00370 0.00206
Cu9 0.00009 -0.00025 -0.00328
Cu10 -0.00010 -0.00104 -0.00140
Cu11 -0.00005 0.00020 0.00063
Cu12 -0.00020 0.00311 0.00420

O15 moved by -0.00146 0.01493 -0.00002
O1 0.00006 0.00251 0.00091
O2 0.00008 -0.00015 -0.00007
O3 -0.00013 -0.00244 0.00064
O4 0.00004 0.00238 0.00118
O5 0.00008 0.00214 -0.00128
O6 0.00005 0.00339 -0.01151
O7 -0.00041 -0.01248 -0.01596
O8 -0.00010 -0.00065 -0.00040
O9 0.00005 0.00658 0.00262
O10 -0.00007 -0.00126 -0.00440
O11 0.00023 -0.00665 -0.00691
O12 -0.00008 0.00520 0.00193
O13 0.00004 0.00120 0.00184
O14 0.00206 0.02616 -0.00284
O15 -0.00006 -0.15281 0.00462
O16 -0.00001 -0.00111 -0.00077
O17 -0.00002 0.00395 0.00270
O18 -0.00005 -0.00109 0.00027
O19 -0.00013 0.00456 0.00025
O20 0.00000 0.00622 0.00194
O21 0.00003 0.00153 0.00238
O22 0.00107 -0.00778 0.01486
O23 -0.00066 -0.00761 -0.00454
O24 -0.00015 0.00075 0.00309
Na1 -0.00001 -0.00415 0.00101
Na2 0.00004 -0.00392 -0.00019
Na3 -0.00328 0.01766 0.01042
Na4 0.00005 -0.00182 0.00207
Na5 -0.00007 -0.00444 -0.00081
Na6 -0.00001 -0.00096 0.00064
Na7 0.00010 -0.00324 -0.00227
Na8 -0.00003 -0.00062 0.00049
Na9 0.00081 0.01022 -0.00321
Na10 0.00009 -0.00190 -0.00251
Na11 -0.00008 -0.00311 -0.00420
Na12 0.00006 -0.00340 -0.00250
Fe1 -0.00011 -0.00385 -0.00086
Fe2 0.00007 0.00532 0.00445
Fe3 -0.00007 -0.00136 -0.00038
Fe4 -0.00086 0.06323 -0.01150
Fe5 0.00009 -0.00296 0.00046
Fe6 -0.00015 0.00559 0.01184
Fe7 0.00001 -0.00206 -0.00624
Fe8 0.00207 0.04914 0.01588
Fe9 0.00000 -0.00406 -0.00170
Fe10 -0.00004 0.00199 -0.00232
Fe11 -0.00007 -0.00571 -0.00376
Fe12 -0.00001 0.00913 -0.00021
Cu1 0.00013 0.00282 -0.00026
Cu2 0.00000 0.00209 0.00299
Cu3 -0.00035 0.00687 0.00103
Cu4 -0.00014 0.00042 -0.00096
Cu5 -0.00018 0.00039 0.00101
Cu6 0.00002 0.00158 -0.00060
Cu7 0.00024 -0.00024 -0.00005
Cu8 0.00002 -0.00482 0.00135
Cu9 0.00009 -0.00050 -0.00341
Cu10 -0.00010 0.00031 -0.00121
Cu11 -0.00005 0.00052 0.00091
Cu12 -0.00020 0.00334 0.00403

O15 moved by 0.00146 -0.01493 0.00002
O1 0.00005 -0.00286 0.00191
O2 0.00009 0.00072 0.00247
O3 -0.00014 0.00244 0.00456
O4 0.00004 -0.00168 0.00152
O5 0.00008 -0.00002 -0.00047
O6 0.00011 -0.00701 0.01292
O7 0.00135 0.01012 0.01733
O8 -0.00010 -0.00279 -0.00028
O9 0.00003 -0.00316 0.00034
O10 -0.00007 -0.00227 0.00481
O11 0.00022 0.00067 0.00476
O12 -0.00009 0.00087 0.00094
O13 0.00003 -0.00160 -0.00035
O14 -0.00086 -0.02895 0.00012
O15 -0.00023 0.14904 -0.00092
O16 -0.00001 -0.00606 -0.00296
O17 -0.00003 -0.00353 -0.00252
O18 0.00001 0.00362 -0.00411
O19 -0.00009 0.01134 0.00101
O20 0.00000 0.00105 -0.00155
O21 0.00003 0.00042 0.00228
O22 -0.00035 0.00704 -0.01786
O23 0.00101 0.00318 0.00719
O24 -0.00015 -0.00092 0.00281
Na1 0.00000 0.00561 -0.00117
Na2 0.00005 -0.00474 -0.00189
Na3 0.00315 -0.01709 -0.00724
Na4 0.00005 0.00201 -0.00021
Na5 -0.00007 -0.00286 -0.00028
Na6 -0.00001 -0.00002 -0.00020
Na7 0.00010 -0.00180 -0.00230
Na8 -0.00003 -0.00016 0.00155
Na9 -0.00113 -0.00933 0.00389
Na10 0.00010 0.00139 0.00320
Na11 -0.00015 0.00653 0.00364
Na12 0.00007 -0.00367 -0.00087
Fe1 -0.00009 0.00202 -0.00184
Fe2 0.00007 0.00319 -0.00513
Fe3 -0.00007 0.00215 -0.00196
Fe4 0.00049 -0.05319 0.00914
Fe5 0.00009 -0.00124 -0.00006
Fe6 -0.00006 0.00103 -0.01181
Fe7 0.00001 0.00047 -0.00554
Fe8 -0.00315 -0.04507 -0.01799
Fe9 0.00003 0.00127 0.00343
Fe10 -0.00003 -0.00262 -0.00312
Fe11 -0.00004 0.00158 0.00083
Fe12 0.00028 -0.01490 0.00631
Cu1 0.00013 -0.00010 -0.00107
Cu2 0.00001 0.00025 0.00276
Cu3 -0.00036 -0.00087 -0.00547
Cu4 -0.00013 0.00106 -0.00138
Cu5 -0.00019 -0.00366 -0.00108
Cu6 0.00002 0.00368 -0.00044
Cu7 0.00024 0.00058 -0.00015
Cu8 0.00000 -0.00253 0.00274
Cu9 0.00009 0.00000 -0.00311
Cu10 -0.00010 -0.00220 -0.00160
Cu11 -0.00004 -0.00014 0.00035
Cu12 -0.00016 0.00371 0.00417

O15 moved by -0.00005 -0.00382 0.01450
O1 0.00005 -0.00231 0.00156
O2 0.00008 -0.00067 0.00587
O3 -0.00014 -0.00047 0.00638
O4 0.00004 -0.00060 0.00167
O5 0.00008 0.00014 0.00009
O6 0.00020 -0.00904 0.00782
O7 -0.00017 -0.00746 0.03289
O8 -0.00010 -0.00217 0.00044
O9 0.00003 -0.00031 -0.00001
O10 -0.00007 -0.00365 0.00592
O11 0.00021 -0.00095 0.00668
O12 -0.00009 0.00244 0.00088
O13 0.00004 0.00240 0.00162
O14 0.00057 -0.00883 -0.02214
O15 -0.00477 0.03863 -0.14738
O16 -0.00001 -0.00250 -0.00216
O17 -0.00002 0.00160 -0.00176
O18 -0.00007 0.00058 0.00522
O19 -0.00011 0.00350 0.00593
O20 0.00000 0.00348 -0.00062
O21 0.00003 0.00146 0.00349
O22 -0.00066 0.01323 0.01393
O23 0.00091 -0.01330 0.01765
O24 -0.00015 0.00033 0.00363
Na1 0.00000 0.00395 0.00069
Na2 0.00004 -0.00415 -0.00144
Na3 -0.00079 0.00485 0.02324
Na4 0.00005 0.00214 -0.00001
Na5 -0.00007 -0.00343 -0.00052
Na6 -0.00001 -0.00005 -0.00093
Na7 0.00010 -0.00252 -0.00233
Na8 -0.00003 -0.00141 -0.00077
Na9 -0.00139 -0.00480 0.01201
Na10 0.00003 -0.00389 -0.00073
Na11 -0.00003 0.00017 0.00452
Na12 0.00007 -0.00378 -0.00134
Fe1 -0.00010 0.00064 -0.00104
Fe2 0.00007 0.00539 -0.00796
Fe3 -0.00007 0.00164 -0.00236
Fe4 0.00013 -0.01499 0.03843
Fe5 0.00009 -0.00191 -0.00132
Fe6 -0.00016 0.00817 -0.01359
Fe7 0.00001 -0.00201 -0.00691
Fe8 0.00676 -0.00422 0.04153
Fe9 0.00001 -0.00301 0.00189
Fe10 -0.00004 0.00230 -0.01030
Fe11 -0.00005 -0.00165 0.00110
Fe12 0.00012 0.00118 -0.01213
Cu1 0.00013 0.00083 -0.00049
Cu2 0.00002 0.00091 0.00372
Cu3 -0.00042 -0.00347 -0.00789
Cu4 -0.00014 0.00099 -0.00093
Cu5 -0.00019 -0.00353 -0.00112
Cu6 0.00002 0.00213 -0.00038
Cu7 0.00024 0.00049 -0.00051
Cu8 0.00001 -0.00294 0.00160
Cu9 0.00009 -0.00009 -0.00297
Cu10 -0.00010 0.00103 -0.00152
Cu11 -0.00004 -0.00041 0.00068
Cu12 -0.00018 0.00998 0.00247

O15 moved by 0.00005 0.00382 -0.01450
O1 0.00006 0.00197 0.00127
O2 0.00009 0.00124 -0.00347
O3 -0.00013 0.00046 -0.00120
O4 0.00004 0.00129 0.00103
O5 0.00008 0.00200 -0.00184
O6 -0.00003 0.00544 -0.00634
O7 0.00119 0.00545 -0.03211
O8 -0.00010 -0.00128 -0.00111
O9 0.00004 0.00370 0.00297
O10 -0.00008 0.00015 -0.00554
O11 0.00025 -0.00501 -0.00890
O12 -0.00008 0.00361 0.00199
O13 0.00003 -0.00278 -0.00012
O14 0.00054 0.00533 0.01978
O15 0.00438 -0.04276 0.14964
O16 -0.00001 -0.00466 -0.00158
O17 -0.00003 -0.00116 0.00192
O18 0.00003 0.00194 -0.00905
O19 -0.00010 0.01237 -0.00467
O20 0.00000 0.00379 0.00101
O21 0.00003 0.00050 0.00118
O22 0.00119 -0.01370 -0.01684
O23 -0.00054 0.00875 -0.01493
O24 -0.00015 -0.00050 0.00227
Na1 -0.00001 -0.00248 -0.00087
Na2 0.00004 -0.00451 -0.00064
Na3 0.00040 -0.00438 -0.01970
Na4 0.00005 -0.00196 0.00186
Na5 -0.00007 -0.00387 -0.00058
Na6 -0.00001 -0.00094 0.00138
Na7 0.00010 -0.00253 -0.00224
Na8 -0.00003 0.00062 0.00280
Na9 0.00109 0.00544 -0.01123
Na10 0.00016 0.00337 0.00142
Na11 -0.00019 0.00327 -0.00502
Na12 0.00006 -0.00327 -0.00205
Fe1 -0.00010 -0.00245 -0.00167
Fe2 0.00007 0.00312 0.00732
Fe3 -0.00007 -0.00084 0.00000
Fe4 -0.00066 0.02475 -0.04005
Fe5 0.00009 -0.00229 0.00172
Fe6 -0.00005 -0.00168 0.01369
Fe7 0.00002 0.00041 -0.00486
Fe8 -0.00719 0.00944 -0.04344
Fe9 0.00002 0.00020 -0.00015
Fe10 -0.00003 -0.00291 0.00486
Fe11 -0.00006 -0.00247 -0.00402
Fe12 0.00016 -0.00691 0.01816
Cu1 0.00013 0.00190 -0.00084
Cu2 0.00000 0.00145 0.00204
Cu3 -0.00029 0.00953 0.00350
Cu4 -0.00013 0.00048 -0.00140
Cu5 -0.00018 0.00027 0.00106
Cu6 0.00002 0.00313 -0.00067
Cu7 0.00024 -0.00015 0.00030
Cu8 0.00001 -0.00441 0.00249
Cu9 0.00010 -0.00042 -0.00356
Cu10 -0.00010 -0.00290 -0.00129
Cu11 -0.00005 0.00078 0.00059
Cu12 -0.00018 -0.00290 0.00570

O16 moved by 0.01500 0.00000 0.00000
O1 0.00007 -0.00017 0.00139
O2 0.00010 0.00031 0.00121
O3 0.00014 0.00001 0.00261
O4 0.00006 0.00034 0.00132
O5 0.00017 0.00106 -0.00091
O6 0.00008 -0.00184 0.00075
O7 0.00048 -0.00107 0.00068
O8 0.00007 -0.00173 -0.00037
O9 0.00023 0.00170 0.00146
O10 -0.00006 -0.00175 0.00020
O11 0.00021 -0.00297 -0.00107
O12 0.00005 0.00302 0.00142
O13 0.01725 -0.00075 0.00096
O14 0.00057 -0.00168 -0.00140
O15 -0.00011 -0.00026 0.00052
O16 -0.10613 -0.00184 -0.00020
O17 0.00521 0.00020 0.00008
O18 0.00000 0.00126 -0.00189
O19 -0.00060 0.00794 0.00064
O20 0.00481 0.00363 0.00021
O21 0.00075 0.00106 0.00221
O22 0.00025 -0.00030 -0.00143
O23 0.00030 -0.00230 0.00132
O24 0.00625 -0.00021 0.00311
Na1 0.00000 0.00074 -0.00008
Na2 0.00004 -0.00433 -0.00103
Na3 -0.00020 0.00048 0.00192
Na4 0.00005 0.00009 0.00093
Na5 -0.00007 -0.00364 -0.00054
Na6 -0.00001 -0.00051 0.00023
Na7 0.00035 -0.00249 -0.00225
Na8 0.00001 -0.00041 0.00099
Na9 -0.00010 0.00094 -0.00007
Na10 0.00014 -0.00027 0.00032
Na11 -0.00014 0.00171 -0.00024
Na12 0.00013 -0.00353 -0.00169
Fe1 -0.00009 -0.00091 -0.00132
Fe2 0.00004 0.00424 -0.00034
Fe3 -0.00008 0.00040 -0.00113
Fe4 -0.00014 0.00291 0.00054
Fe5 0.00023 -0.00207 0.00029
Fe6 -0.00010 0.00328 0.00000
Fe7 0.00969 -0.00058 -0.00618
Fe8 -0.00043 0.00203 -0.00135
Fe9 0.05418 -0.00236 -0.00075
Fe10 0.00001 -0.00032 -0.00275
Fe11 -0.00012 -0.00206 -0.00140
Fe12 0.00013 -0.00283 0.00297
Cu1 -0.00028 0.00136 -0.00067
Cu2 0.00002 0.00117 0.00288
Cu3 -0.00036 0.00300 -0.00223
Cu4 -0.00029 0.00073 -0.00117
Cu5 -0.00005 -0.00164 -0.00004
Cu6 0.00547 0.00229 -0.00067
Cu7 -0.00025 0.00016 -0.00009
Cu8 0.00071 -0.00371 0.00206
Cu9 0.00176 -0.00027 -0.00326
Cu10 0.00066 -0.00095 -0.00140
Cu11 -0.00037 0.00019 0.00062
Cu12 -0.00065 0.00354 0.00409

O16 moved by -0.01500 0.00000 0.00000
O1 0.00004 -0.00017 0.00139
O2 0.00007 0.00028 0.00122
O3 -0.00041 -0.00001 0.00262
O4 0.00002 0.00036 0.00133
O5 -0.00001 0.00107 -0.00089
O6 0.00009 -0.00185 0.00074
O7 0.00049 -0.00108 0.00067
O8 -0.00028 -0.00171 -0.00035
O9 -0.00016 0.00170 0.00143
O10 -0.00008 -0.00177 0.00021
O11 0.00025 -0.00299 -0.00108
O12 -0.00021 0.00305 0.00140
O13 -0.01719 -0.00032 0.00091
O14 0.00058 -0.00169 -0.00141
O15 -0.00011 -0.00027 0.00051
O16 0.10617 -0.00099 0.00196
O17 -0.00526 0.00033 0.00019
O18 -0.00005 0.00124 -0.00189
O19 0.00038 0.00794 0.00064
O20 -0.00480 0.00386 -0.00013
O21 -0.00069 0.00101 0.00233
O22 0.00025 -0.00032 -0.00145
O23 0.00004 -0.00232 0.00131
O24 -0.00656 -0.00004 0.00290
Na1 0.00000 0.00075 -0.00007
Na2 0.00004 -0.00434 -0.00104
Na3 -0.00020 0.00049 0.00192
Na4 0.00005 0.00010 0.00093
Na5 -0.00006 -0.00366 -0.00054
Na6 -0.00002 -0.00049 0.00022
Na7 -0.00015 -0.00253 -0.00228
Na8 -0.00007 -0.00039 0.00100
Na9 -0.00011 0.00095 -0.00006
Na10 0.00005 -0.00024 0.00035
Na11 -0.00007 0.00173 -0.00024
Na12 0.00000 -0.00355 -0.00170
Fe1 -0.00011 -0.00092 -0.00130
Fe2 0.00010 0.00427 -0.00035
Fe3 -0.00005 0.00039 -0.00115
Fe4 -0.00015 0.00292 0.00055
Fe5 -0.00004 -0.00212 0.00022
Fe6 -0.00011 0.00330 0.00001
Fe7 -0.00966 -0.00093 -0.00595
Fe8 -0.00043 0.00204 -0.00134
Fe9 -0.05417 -0.00387 -0.00268
Fe10 -0.00008 -0.00030 -0.00275
Fe11 0.00001 -0.00208 -0.00140
Fe12 0.00015 -0.00281 0.00298
Cu1 0.00053 0.00137 -0.00068
Cu2 -0.00001 0.00117 0.00288
Cu3 -0.00035 0.00301 -0.00222
Cu4 0.00001 0.00074 -0.00116
Cu5 -0.00033 -0.00163 -0.00003
Cu6 -0.00542 0.00243 -0.00062
Cu7 0.00072 0.00017 -0.00008
Cu8 -0.00069 -0.00372 0.00203
Cu9 -0.00157 -0.00029 -0.00328
Cu10 -0.00086 -0.00095 -0.00140
Cu11 0.00027 0.00019 0.00063
Cu12 0.00029 0.00355 0.00409

O16 moved by -0.00146 0.01493 -0.00002
O1 0.00005 0.00024 0.00022
O2 0.00008 0.00536 0.00012
O3 -0.00017 0.00349 0.00112
O4 0.00004 -0.00276 -0.00147
O5 0.00007 0.00270 -0.00639
O6 0.00008 0.00014 0.00204
O7 0.00050 0.00160 0.00281
O8 -0.00012 -0.00498 -0.00767
O9 0.00002 -0.00121 0.00448
O10 -0.00008 0.00122 -0.00027
O11 0.00022 0.00029 -0.00067
O12 -0.00011 -0.00131 0.00137
O13 -0.00182 0.04293 -0.00421
O14 0.00060 0.00131 0.00174
O15 -0.00007 0.00220 0.00228
O16 0.00950 -0.23719 -0.02682
O17 -0.00068 0.00388 0.03068
O18 -0.00004 0.00839 -0.00136
O19 -0.00006 0.01038 0.00140
O20 -0.00055 -0.00966 -0.00326
O21 -0.00002 0.00713 -0.01059
O22 0.00042 0.00557 0.00102
O23 0.00019 0.00266 0.00275
O24 -0.00081 -0.00970 -0.01273
Na1 0.00000 -0.00050 -0.00151
Na2 0.00004 -0.00150 -0.00001
Na3 -0.00020 -0.00102 0.00108
Na4 0.00005 -0.00164 0.00109
Na5 -0.00007 -0.00005 0.00132
Na6 -0.00001 -0.00385 0.00155
Na7 0.00008 0.00363 -0.00138
Na8 -0.00003 -0.00697 0.00252
Na9 -0.00009 -0.00094 -0.00066
Na10 0.00004 -0.00705 -0.00358
Na11 -0.00008 -0.00145 -0.00388
Na12 0.00006 -0.00079 -0.00033
Fe1 -0.00010 0.00135 -0.00125
Fe2 0.00008 -0.00033 0.00130
Fe3 -0.00007 0.00067 0.00492
Fe4 -0.00010 0.00031 -0.00269
Fe5 0.00008 -0.00185 0.01460
Fe6 -0.00010 0.00006 -0.00096
Fe7 -0.00076 0.04571 -0.01191
Fe8 -0.00078 -0.00060 -0.00404
Fe9 -0.00420 0.05318 0.00693
Fe10 -0.00003 -0.00603 -0.00072
Fe11 0.00000 0.01079 -0.00740
Fe12 0.00019 -0.00945 0.00119
Cu1 0.00017 -0.00032 0.00079
Cu2 0.00000 0.00030 0.00298
Cu3 -0.00035 0.00124 -0.00302
Cu4 -0.00012 0.00054 -0.00162
Cu5 -0.00019 -0.00280 -0.00062
Cu6 -0.00049 0.09018 0.02901
Cu7 0.00028 0.00093 -0.00041
Cu8 -0.00010 0.00279 0.00003
Cu9 -0.00007 0.00489 -0.00036
Cu10 -0.00017 -0.00279 -0.00270
Cu11 -0.00002 -0.00047 0.00003
Cu12 -0.00013 0.00125 0.00314

O16 moved by 0.00146 -0.01493 0.00002
O1 0.00006 -0.00060 0.00261
O2 0.00009 -0.00485 0.00233
O3 -0.00010 -0.00357 0.00417
O4 0.00004 0.00348 0.00420
O5 0.00009 -0.00060 0.00469
O6 0.00009 -0.00385 -0.00055
O7 0.00048 -0.00376 -0.00147
O8 -0.00008 0.00157 0.00708
O9 0.00005 0.00461 -0.00158
O10 -0.00007 -0.00478 0.00071
O11 0.00024 -0.00630 -0.00147
O12 -0.00006 0.00742 0.00149
O13 0.00203 -0.04425 0.00583
O14 0.00055 -0.00469 -0.00457
O15 -0.00015 -0.00275 -0.00125
O16 -0.01030 0.22596 0.01772
O17 0.00063 -0.00337 -0.03088
O18 -0.00001 -0.00596 -0.00247
O19 -0.00015 0.00555 -0.00013
O20 0.00054 0.01691 0.00355
O21 0.00009 -0.00530 0.01547
O22 0.00007 -0.00621 -0.00395
O23 0.00015 -0.00736 -0.00019
O24 0.00052 0.00974 0.01871
Na1 -0.00001 0.00200 0.00136
Na2 0.00004 -0.00720 -0.00209
Na3 -0.00019 0.00200 0.00276
Na4 0.00005 0.00185 0.00076
Na5 -0.00007 -0.00729 -0.00243
Na6 -0.00001 0.00290 -0.00113
Na7 0.00012 -0.00875 -0.00321
Na8 -0.00003 0.00626 -0.00052
Na9 -0.00012 0.00287 0.00054
Na10 0.00014 0.00659 0.00432
Na11 -0.00013 0.00488 0.00340
Na12 0.00007 -0.00632 -0.00306
Fe1 -0.00010 -0.00318 -0.00144
Fe2 0.00006 0.00893 -0.00203
Fe3 -0.00007 0.00014 -0.00733
Fe4 -0.00019 0.00554 0.00379
Fe5 0.00011 -0.00236 -0.01437
Fe6 -0.00011 0.00655 0.00096
Fe7 0.00070 -0.05030 0.00319
Fe8 -0.00007 0.00470 0.00137
Fe9 0.00487 -0.05623 -0.00613
Fe10 -0.00004 0.00548 -0.00483
Fe11 -0.00011 -0.01499 0.00455
Fe12 0.00009 0.00385 0.00487
Cu1 0.00009 0.00310 -0.00225
Cu2 0.00001 0.00203 0.00281
Cu3 -0.00036 0.00479 -0.00142
Cu4 -0.00015 0.00091 -0.00068
Cu5 -0.00018 -0.00044 0.00057
Cu6 0.00064 -0.07693 -0.02693
Cu7 0.00019 -0.00056 0.00027
Cu8 0.00012 -0.01027 0.00420
Cu9 0.00025 -0.00512 -0.00613
Cu10 -0.00003 0.00085 -0.00008
Cu11 -0.00007 0.00084 0.00114
Cu12 -0.00024 0.00589 0.00514

O16 moved by -0.00005 -0.00382 0.01450
O1 0.00006 -0.00168 0.00740
O2 0.00009 -0.00355 0.00134
O3 -0.00014 -0.00241 0.00266
O4 0.00004 -0.00003 0.00726
O5 0.00008 -0.00176 0.00697
O6 0.00009 -0.00175 0.00200
O7 0.00049 -0.00088 0.00144
O8 -0.00010 -0.00068 0.00904
O9 0.00004 0.00051 0.00862
O10 -0.00007 -0.00357 0.00111
O11 0.00023 -0.00357 -0.00049
O12 -0.00008 0.00038 0.00715
O13 0.00010 -0.01320 -0.02685
O14 0.00056 0.00064 -0.00019
O15 -0.00013 0.00016 0.00006
O16 -0.00058 0.03738 -0.15901
O17 -0.00017 0.01929 0.02061
O18 -0.00002 -0.00160 -0.00345
O19 -0.00010 0.00653 0.00035
O20 0.00017 -0.00633 0.01874
O21 0.00001 -0.00840 0.01174
O22 0.00020 0.00092 -0.00372
O23 0.00017 -0.00207 0.00035
O24 -0.00002 -0.00543 0.03066
Na1 0.00000 0.00010 -0.00199
Na2 0.00004 -0.00428 -0.00219
Na3 -0.00020 0.00046 0.00184
Na4 0.00005 0.00115 -0.00045
Na5 -0.00007 -0.00570 -0.00254
Na6 -0.00001 0.00274 -0.00093
Na7 0.00010 -0.00890 -0.00620
Na8 -0.00003 0.00377 0.00252
Na9 -0.00011 0.00084 0.00035
Na10 0.00011 -0.00073 0.00497
Na11 -0.00008 -0.00176 -0.00126
Na12 0.00007 -0.00102 -0.00230
Fe1 -0.00010 0.00160 -0.01049
Fe2 0.00007 0.00657 -0.00131
Fe3 -0.00007 0.00240 -0.01181
Fe4 -0.00016 0.00184 -0.00064
Fe5 0.00011 0.00305 -0.01714
Fe6 -0.00011 0.00397 -0.00158
Fe7 -0.00025 -0.03170 0.04258
Fe8 -0.00038 0.00127 -0.00020
Fe9 0.00062 0.00161 0.07000
Fe10 -0.00004 0.00250 -0.00252
Fe11 -0.00007 0.00040 -0.01568
Fe12 0.00015 -0.00211 0.00514
Cu1 0.00013 0.00181 -0.00075
Cu2 0.00001 0.00162 0.00311
Cu3 -0.00036 0.00287 -0.00238
Cu4 -0.00013 0.00150 -0.00128
Cu5 -0.00019 -0.00141 0.00045
Cu6 0.00000 0.00131 0.00278
Cu7 0.00024 0.00281 0.00142
Cu8 0.00000 -0.00067 0.00623
Cu9 0.00008 -0.00011 -0.00495
Cu10 -0.00011 -0.00068 -0.00167
Cu11 -0.00004 -0.00001 0.00110
Cu12 -0.00017 0.00403 0.00402

O16 moved by 0.00005 0.00382 -0.01450
O1 0.00005 0.00131 -0.00456
O2 0.00008 0.00408 0.00107
O3 -0.00013 0.00239 0.00256
O4 0.00004 0.00075 -0.00454
O5 0.00008 0.00384 -0.00867
O6 0.00008 -0.00195 -0.00050
O7 0.00048 -0.00126 -0.00009
O8 -0.00011 -0.00274 -0.00963
O9 0.00003 0.00285 -0.00569
O10 -0.00008 0.00001 -0.00070
O11 0.00023 -0.00241 -0.00165
O12 -0.00009 0.00570 -0.00429
O13 -0.00004 0.01296 0.02795
O14 0.00059 -0.00402 -0.00261
O15 -0.00009 -0.00069 0.00098
O16 0.00060 -0.03737 0.15292
O17 0.00013 -0.01917 -0.02062
O18 -0.00002 0.00410 -0.00036
O19 -0.00011 0.00933 0.00092
O20 -0.00017 0.01371 -0.01885
O21 0.00005 0.01023 -0.00702
O22 0.00031 -0.00152 0.00083
O23 0.00017 -0.00254 0.00227
O24 -0.00028 0.00509 -0.02417
Na1 -0.00001 0.00140 0.00183
Na2 0.00004 -0.00441 0.00010
Na3 -0.00020 0.00051 0.00200
Na4 0.00005 -0.00094 0.00230
Na5 -0.00007 -0.00164 0.00142
Na6 -0.00001 -0.00368 0.00138
Na7 0.00009 0.00378 0.00156
Na8 -0.00003 -0.00453 -0.00046
Na9 -0.00010 0.00105 -0.00048
Na10 0.00007 0.00019 -0.00430
Na11 -0.00013 0.00517 0.00074
Na12 0.00006 -0.00607 -0.00110
Fe1 -0.00010 -0.00341 0.00779
Fe2 0.00008 0.00197 0.00062
Fe3 -0.00007 -0.00159 0.00940
Fe4 -0.00014 0.00399 0.00171
Fe5 0.00008 -0.00716 0.01739
Fe6 -0.00010 0.00263 0.00157
Fe7 0.00026 0.02561 -0.05043
Fe8 -0.00048 0.00280 -0.00250
Fe9 -0.00058 -0.00588 -0.06902
Fe10 -0.00003 -0.00309 -0.00294
Fe11 -0.00004 -0.00443 0.01280
Fe12 0.00013 -0.00354 0.00082
Cu1 0.00012 0.00091 -0.00060
Cu2 0.00000 0.00074 0.00264
Cu3 -0.00035 0.00313 -0.00206
Cu4 -0.00014 -0.00002 -0.00105
Cu5 -0.00019 -0.00186 -0.00051
Cu6 0.00005 0.00323 -0.00403
Cu7 0.00024 -0.00248 -0.00161
Cu8 0.00002 -0.00684 -0.00212
Cu9 0.00010 -0.00041 -0.00160
Cu10 -0.00009 -0.00119 -0.00112
Cu11 -0.00006 0.00038 0.00016
Cu12 -0.00019 0.00306 0.00416

O17 moved by 0.01500 0.00000 0.00000
O1 0.00023 -0.00019 0.00144
O2 0.00010 0.00028 0.00121
O3 -0.00012 0.00000 0.00260
O4 0.00011 0.00032 0.00137
O5 0.00010 0.00106 -0.00086
O6 0.00008 -0.00183 0.00077
O7 0.00048 -0.00105 0.00070
O8 -0.00008 -0.00173 -0.00032
O9 0.00678 0.00163 0.00164
O10 -0.00007 -0.00176 0.00022
O11 0.00023 -0.00297 -0.00106
O12 0.00050 0.00297 0.00145
O13 0.00649 -0.00038 0.00113
O14 0.00041 -0.00164 -0.00137
O15 -0.00012 -0.00024 0.00052
O16 0.00523 -0.00374 -0.00213
O17 -0.09949 -0.00344 -0.00515
O18 -0.00002 0.00127 -0.00191
O19 -0.00013 0.00793 0.00064
O20 0.01581 0.00385 0.00004
O21 0.00019 0.00097 0.00236
O22 0.00075 -0.00035 -0.00142
O23 0.00019 -0.00229 0.00131
O24 0.00012 -0.00007 0.00297
Na1 0.00013 0.00074 -0.00009
Na2 0.00005 -0.00432 -0.00104
Na3 -0.00020 0.00047 0.00192
Na4 0.00005 0.00009 0.00092
Na5 -0.00007 -0.00365 -0.00055
Na6 -0.00001 -0.00049 0.00022
Na7 0.00010 -0.00252 -0.00229
Na8 -0.00001 -0.00038 0.00102
Na9 -0.00011 0.00094 -0.00007
Na10 0.00194 -0.00030 0.00034
Na11 0.01089 0.00247 0.00042
Na12 0.00010 -0.00351 -0.00169
Fe1 0.00011 -0.00086 -0.00140
Fe2 0.00008 0.00426 -0.00035
Fe3 -0.00007 0.00041 -0.00121
Fe4 -0.00013 0.00287 0.00051
Fe5 0.00011 -0.00210 0.00016
Fe6 -0.00011 0.00328 -0.00002
Fe7 -0.00030 -0.00082 -0.00589
Fe8 -0.00039 0.00200 -0.00137
Fe9 0.03679 0.00155 0.00537
Fe10 -0.00005 -0.00030 -0.00273
Fe11 0.01316 -0.00180 -0.00155
Fe12 0.00016 -0.00285 0.00298
Cu1 0.00013 0.00136 -0.00066
Cu2 0.00001 0.00117 0.00288
Cu3 -0.00036 0.00299 -0.00223
Cu4 -0.00015 0.00074 -0.00117
Cu5 -0.00018 -0.00164 -0.00003
Cu6 0.00008 0.00263 -0.00053
Cu7 0.00024 0.00017 -0.00010
Cu8 0.00049 -0.00368 0.00205
Cu9 0.00009 -0.00026 -0.00326
Cu10 -0.00011 -0.00094 -0.00140
Cu11 -0.00008 0.00019 0.00063
Cu12 -0.00018 0.00353 0.00408

O17 moved by -0.01500 0.00000 0.00000
O1 -0.00012 -0.00018 0.00144
O2 0.00007 0.00027 0.00122
O3 -0.00015 -0.00001 0.00261
O4 -0.00003 0.00034 0.00137
O5 0.00006 0.00106 -0.00085
O6 0.00009 -0.00183 0.00076
O7 0.00049 -0.00106 0.00069
O8 -0.00012 -0.00172 -0.00031
O9 -0.00670 0.00182 0.00123
O10 -0.00007 -0.00176 0.00022
O11 0.00023 -0.00298 -0.00107
O12 -0.00067 0.00293 0.00153
O13 -0.00643 -0.00015 0.00072
O14 0.00074 -0.00164 -0.00139
O15 -0.00010 -0.00025 0.00052
O16 -0.00525 -0.00346 -0.00180
O17 0.09927 0.00148 0.00146
O18 -0.00002 0.00122 -0.00189
O19 -0.00008 0.00793 0.00064
O20 -0.01580 0.00402 0.00007
O21 -0.00012 0.00097 0.00236
O22 -0.00025 -0.00024 -0.00149
O23 0.00015 -0.00230 0.00131
O24 -0.00043 -0.00007 0.00298
Na1 -0.00013 0.00072 -0.00012
Na2 0.00004 -0.00431 -0.00104
Na3 -0.00020 0.00048 0.00192
Na4 0.00005 0.00009 0.00092
Na5 -0.00007 -0.00365 -0.00055
Na6 -0.00001 -0.00048 0.00021
Na7 0.00009 -0.00253 -0.00229
Na8 -0.00005 -0.00038 0.00100
Na9 -0.00011 0.00094 -0.00006
Na10 -0.00176 -0.00020 0.00038
Na11 -0.01111 0.00015 -0.00153
Na12 0.00003 -0.00350 -0.00168
Fe1 -0.00032 -0.00093 -0.00142
Fe2 0.00007 0.00426 -0.00036
Fe3 -0.00006 0.00041 -0.00121
Fe4 -0.00016 0.00290 0.00054
Fe5 0.00008 -0.00210 0.00015
Fe6 -0.00011 0.00328 -0.00001
Fe7 0.00032 -0.00082 -0.00598
Fe8 -0.00047 0.00205 -0.00132
Fe9 -0.03668 -0.00163 0.00090
Fe10 -0.00002 -0.00029 -0.00275
Fe11 -0.01328 -0.00224 -0.00123
Fe12 0.00012 -0.00281 0.00299
Cu1 0.00013 0.00136 -0.00067
Cu2 0.00001 0.00117 0.00288
Cu3 -0.00036 0.00300 -0.00223
Cu4 -0.00013 0.00074 -0.00117
Cu5 -0.00019 -0.00164 -0.00003
Cu6 -0.00004 0.00260 -0.00053
Cu7 0.00024 0.00017 -0.00010
Cu8 -0.00047 -0.00367 0.00204
Cu9 0.00009 -0.00025 -0.00326
Cu10 -0.00009 -0.00094 -0.00140
Cu11 -0.00001 0.00019 0.00063
Cu12 -0.00018 0.00354 0.00408

O17 moved by -0.00146 0.01493 -0.00002
O1 0.00004 -0.00093 -0.00148
O2 0.00008 0.00113 -0.00032
O3 -0.00014 0.00182 0.00220
O4 0.00003 0.00089 -0.00110
O5 0.00008 0.00088 -0.00291
O6 0.00009 -0.00335 0.00331
O7 0.00051 0.00105 0.00512
O8 -0.00010 -0.00189 -0.00234
O9 -0.00073 -0.00793 -0.00533
O10 -0.00007 -0.00202 0.00048
O11 0.00022 -0.00165 0.00002
O12 -0.00013 0.00693 -0.00529
O13 -0.00070 -0.00974 -0.01489
O14 0.00062 0.00441 0.00777
O15 -0.00007 0.00348 0.00293
O16 -0.00058 -0.00002 0.01891
O17 0.00742 -0.16843 -0.00446
O18 -0.00003 0.00478 -0.00591
O19 -0.00010 0.01154 -0.00121
O20 -0.00167 0.04287 0.00091
O21 0.00001 0.00045 -0.00050
O22 0.00031 0.01525 -0.00372
O23 0.00026 0.00420 0.00057
O24 -0.00018 -0.00282 0.00093
Na1 -0.00002 0.00423 -0.00250
Na2 0.00004 -0.00527 -0.00041
Na3 -0.00021 -0.00107 0.00104
Na4 0.00005 0.00111 0.00142
Na5 -0.00007 -0.00365 -0.00015
Na6 -0.00001 -0.00030 0.00097
Na7 0.00010 -0.00188 -0.00233
Na8 -0.00003 -0.00097 0.00328
Na9 -0.00009 -0.00123 -0.00035
Na10 -0.00006 -0.00375 0.00733
Na11 0.00010 0.01034 -0.00390
Na12 0.00006 -0.00630 -0.00164
Fe1 -0.00012 0.00035 0.00408
Fe2 0.00007 0.00323 0.00010
Fe3 -0.00007 0.00017 0.00221
Fe4 -0.00011 0.00003 -0.00718
Fe5 0.00009 -0.00177 0.00355
Fe6 -0.00011 0.00329 -0.00271
Fe7 0.00007 0.00884 -0.00165
Fe8 -0.00097 -0.00399 -0.00500
Fe9 -0.00249 0.06609 0.02513
Fe10 -0.00003 -0.00321 0.00062
Fe11 -0.00105 0.05342 -0.01961
Fe12 0.00026 -0.01187 0.00963
Cu1 0.00013 0.00053 -0.00108
Cu2 0.00001 0.00119 0.00288
Cu3 -0.00037 0.00174 -0.00327
Cu4 -0.00013 0.00068 -0.00099
Cu5 -0.00019 -0.00238 -0.00016
Cu6 0.00002 0.00085 -0.00097
Cu7 0.00024 0.00043 -0.00017
Cu8 -0.00001 -0.00871 -0.00268
Cu9 0.00009 -0.00024 -0.00312
Cu10 -0.00010 -0.00221 -0.00124
Cu11 -0.00005 0.00064 0.00105
Cu12 -0.00017 0.00082 0.00412

O17 moved by 0.00146 -0.01493 0.00002
O1 0.00007 0.00058 0.00428
O2 0.00009 -0.00056 0.00274
O3 -0.00013 -0.00183 0.00302
O4 0.00005 -0.00019 0.00378
O5 0.00008 0.00125 0.00113
O6 0.00008 -0.00033 -0.00182
O7 0.00046 -0.00320 -0.00377
O8 -0.00010 -0.00155 0.00164
O9 0.00079 0.01119 0.00831
O10 -0.00007 -0.00150 -0.00007
O11 0.00023 -0.00432 -0.00217
O12 -0.00004 -0.00083 0.00809
O13 0.00078 0.00947 0.01629
O14 0.00053 -0.00779 -0.01061
O15 -0.00015 -0.00401 -0.00189
O16 0.00057 -0.00725 -0.02253
O17 -0.00705 0.16646 0.00696
O18 -0.00002 -0.00228 0.00214
O19 -0.00011 0.00431 0.00249
O20 0.00156 -0.03476 -0.00049
O21 0.00005 0.00151 0.00514
O22 0.00020 -0.01594 0.00086
O23 0.00008 -0.00883 0.00206
O24 -0.00013 0.00265 0.00493
Na1 0.00001 -0.00275 0.00234
Na2 0.00004 -0.00340 -0.00167
Na3 -0.00019 0.00204 0.00280
Na4 0.00005 -0.00092 0.00044
Na5 -0.00007 -0.00365 -0.00094
Na6 -0.00001 -0.00068 -0.00052
Na7 0.00010 -0.00315 -0.00223
Na8 -0.00003 0.00016 -0.00126
Na9 -0.00013 0.00312 0.00022
Na10 0.00023 0.00263 -0.00633
Na11 -0.00022 -0.00748 0.00284
Na12 0.00007 -0.00078 -0.00176
Fe1 -0.00008 -0.00214 -0.00674
Fe2 0.00007 0.00529 -0.00079
Fe3 -0.00007 0.00063 -0.00453
Fe4 -0.00018 0.00580 0.00828
Fe5 0.00009 -0.00244 -0.00312
Fe6 -0.00010 0.00329 0.00272
Fe7 -0.00005 -0.01043 -0.01004
Fe8 0.00011 0.00809 0.00232
Fe9 0.00200 -0.06893 -0.02240
Fe10 -0.00004 0.00261 -0.00610
Fe11 0.00102 -0.05456 0.01357
Fe12 0.00003 0.00625 -0.00371
Cu1 0.00013 0.00219 -0.00025
Cu2 0.00000 0.00116 0.00287
Cu3 -0.00035 0.00426 -0.00118
Cu4 -0.00014 0.00080 -0.00134
Cu5 -0.00018 -0.00089 0.00009
Cu6 0.00003 0.00444 -0.00006
Cu7 0.00024 -0.00010 -0.00004
Cu8 0.00002 0.00131 0.00670
Cu9 0.00009 -0.00027 -0.00340
Cu10 -0.00010 0.00033 -0.00156
Cu11 -0.00004 -0.00027 0.00021
Cu12 -0.00019 0.00627 0.00404

O17 moved by -0.00005 -0.00382 0.01450
O1 0.00006 -0.00203 0.01044
O2 0.00009 -0.00144 0.00277
O3 -0.00014 -0.00090 0.00326
O4 0.00004 -0.00383 0.00810
O5 0.00008 -0.00040 0.00566
O6 0.00009 0.00112 0.00325
O7 0.00050 0.00105 0.00230
O8 -0.00010 -0.00266 0.00622
O9 0.00024 -0.01130 0.02775
O10 -0.00007 -0.00139 0.00215
O11 0.00023 -0.00197 0.00043
O12 -0.00012 -0.00871 0.00812
O13 0.00025 -0.00384 0.02886
O14 0.00054 0.00537 0.00015
O15 -0.00015 0.00131 -0.00126
O16 -0.00007 0.02565 0.02142
O17 -0.00230 0.03449 -0.16097
O18 -0.00001 -0.00307 -0.00139
O19 -0.00011 0.00578 0.00141
O20 -0.00003 -0.01262 -0.02619
O21 0.00004 -0.00126 0.01008
O22 0.00007 -0.00437 -0.00545
O23 0.00014 -0.00355 0.00058
O24 -0.00014 0.00175 0.01201
Na1 0.00001 -0.00336 -0.00521
Na2 0.00004 -0.00117 -0.00164
Na3 -0.00020 -0.00020 0.00177
Na4 0.00005 -0.00082 -0.00150
Na5 -0.00007 -0.00308 -0.00164
Na6 -0.00001 0.00041 -0.00144
Na7 0.00010 -0.00436 -0.00383
Na8 -0.00003 0.00324 -0.00093
Na9 -0.00011 0.00073 0.00025
Na10 0.00004 0.00413 0.00580
Na11 0.00051 -0.00106 0.01292
Na12 0.00006 0.00052 0.00008
Fe1 -0.00008 0.00766 -0.01679
Fe2 0.00007 0.00463 -0.00260
Fe3 -0.00007 0.00350 -0.01192
Fe4 -0.00017 -0.00138 -0.00095
Fe5 0.00010 -0.00004 -0.01106
Fe6 -0.00010 0.00150 -0.00295
Fe7 0.00000 -0.00409 -0.02268
Fe8 -0.00014 0.00152 0.00289
Fe9 0.00155 -0.01248 0.06403
Fe10 -0.00004 0.00204 -0.00460
Fe11 -0.00020 -0.01284 0.03754
Fe12 0.00011 0.00059 0.00322
Cu1 0.00013 0.00140 -0.00010
Cu2 0.00001 0.00110 0.00303
Cu3 -0.00036 0.00219 -0.00273
Cu4 -0.00014 0.00119 -0.00109
Cu5 -0.00019 -0.00209 -0.00016
Cu6 0.00003 -0.00524 -0.00220
Cu7 0.00024 0.00060 0.00006
Cu8 -0.00002 -0.00158 0.00577
Cu9 0.00009 0.00059 -0.00303
Cu10 -0.00010 -0.00057 -0.00205
Cu11 -0.00004 -0.00045 0.00002
Cu12 -0.00018 0.00420 0.00397

O17 moved by 0.00005 0.00382 -0.01450
O1 0.00005 0.00169 -0.00772
O2 0.00008 0.00199 -0.00037
O3 -0.00014 0.00088 0.00194
O4 0.00004 0.00458 -0.00547
O5 0.00008 0.00251 -0.00746
O6 0.00008 -0.00485 -0.00176
O7 0.00047 -0.00320 -0.00094
O8 -0.00010 -0.00074 -0.00692
O9 -0.00017 0.01484 -0.02536
O10 -0.00007 -0.00216 -0.00175
O11 0.00023 -0.00401 -0.00258
O12 -0.00005 0.01495 -0.00530
O13 -0.00018 0.00337 -0.02697
O14 0.00062 -0.00876 -0.00291
O15 -0.00007 -0.00183 0.00232
O16 0.00005 -0.03238 -0.02497
O17 0.00217 -0.03924 0.16280
O18 -0.00003 0.00556 -0.00243
O19 -0.00011 0.01009 -0.00014
O20 0.00004 0.01981 0.02706
O21 0.00003 0.00320 -0.00542
O22 0.00043 0.00385 0.00255
O23 0.00020 -0.00104 0.00204
O24 -0.00016 -0.00188 -0.00611
Na1 -0.00002 0.00492 0.00509
Na2 0.00004 -0.00754 -0.00044
Na3 -0.00020 0.00117 0.00207
Na4 0.00005 0.00105 0.00337
Na5 -0.00007 -0.00425 0.00055
Na6 -0.00001 -0.00137 0.00190
Na7 0.00010 -0.00070 -0.00074
Na8 -0.00003 -0.00401 0.00296
Na9 -0.00010 0.00116 -0.00038
Na10 0.00014 -0.00508 -0.00480
Na11 -0.00073 0.00429 -0.01359
Na12 0.00007 -0.00762 -0.00350
Fe1 -0.00012 -0.00960 0.01426
Fe2 0.00007 0.00391 0.00193
Fe3 -0.00007 -0.00273 0.00966
Fe4 -0.00012 0.00722 0.00200
Fe5 0.00009 -0.00418 0.01147
Fe6 -0.00011 0.00511 0.00296
Fe7 0.00003 0.00239 0.01090
Fe8 -0.00073 0.00252 -0.00562
Fe9 -0.00148 0.01115 -0.06123
Fe10 -0.00003 -0.00263 -0.00085
Fe11 0.00011 0.01271 -0.04385
Fe12 0.00017 -0.00626 0.00277
Cu1 0.00013 0.00133 -0.00123
Cu2 0.00001 0.00126 0.00273
Cu3 -0.00035 0.00381 -0.00172
Cu4 -0.00014 0.00029 -0.00125
Cu5 -0.00019 -0.00117 0.00010
Cu6 0.00002 0.01045 0.00114
Cu7 0.00024 -0.00026 -0.00025
Cu8 0.00004 -0.00582 -0.00170
Cu9 0.00009 -0.00108 -0.00348
Cu10 -0.00010 -0.00131 -0.00076
Cu11 -0.00005 0.00082 0.00124
Cu12 -0.00018 0.00288 0.00420

O18 moved by 0.01500 0.00000 0.00000
O1 0.00005 -0.00017 0.00141
O2 0.00668 0.00029 0.00116
O3 0.00067 0.00001 0.00260
O4 0.00004 0.00034 0.00134
O5 0.00008 0.00106 -0.00089
O6 0.00010 -0.00183 0.00073
O7 0.00049 -0.00107 0.00065
O8 -0.00010 -0.00172 -0.00034
O9 0.00004 0.00170 0.00148
O10 0.00013 -0.00175 0.00019
O11 0.00033 -0.00298 -0.00109
O12 -0.00008 0.00302 0.00144
O13 0.00094 -0.00024 0.00076
O14 0.00068 -0.00168 -0.00143
O15 -0.00031 -0.00031 0.00043
O16 0.00002 -0.00359 -0.00186
O17 -0.00002 0.00022 0.00010
O18 -0.10076 0.00214 0.00002
O19 0.01790 0.00772 0.00072
O20 0.00001 0.00363 0.00020
O21 -0.00008 0.00097 0.00232
O22 0.00895 -0.00014 -0.00216
O23 0.00492 -0.00206 0.00145
O24 -0.00015 -0.00009 0.00294
Na1 0.00000 0.00073 -0.00008
Na2 0.00004 -0.00433 -0.00104
Na3 -0.00020 0.00050 0.00193
Na4 0.00005 0.00009 0.00093
Na5 -0.00007 -0.00365 -0.00054
Na6 0.00006 -0.00049 0.00023
Na7 0.00010 -0.00252 -0.00228
Na8 0.01625 -0.00029 0.00114
Na9 -0.00009 0.00096 -0.00008
Na10 0.00157 -0.00032 0.00035
Na11 -0.00010 0.00168 -0.00027
Na12 0.00006 -0.00353 -0.00169
Fe1 -0.00010 -0.00091 -0.00135
Fe2 0.00017 0.00424 -0.00032
Fe3 -0.00007 0.00040 -0.00117
Fe4 -0.00015 0.00288 0.00059
Fe5 0.00010 -0.00210 0.00021
Fe6 -0.00011 0.00328 0.00003
Fe7 0.00002 -0.00078 -0.00588
Fe8 -0.00039 0.00211 -0.00142
Fe9 0.00005 -0.00139 0.00085
Fe10 0.01130 -0.00031 -0.00267
Fe11 -0.00006 -0.00206 -0.00147
Fe12 0.03051 -0.00391 0.00155
Cu1 0.00018 0.00136 -0.00066
Cu2 0.00001 0.00117 0.00288
Cu3 -0.00036 0.00300 -0.00222
Cu4 -0.00013 0.00074 -0.00117
Cu5 -0.00022 -0.00163 -0.00003
Cu6 0.00003 0.00263 -0.00053
Cu7 0.00021 0.00017 -0.00010
Cu8 0.00001 -0.00367 0.00205
Cu9 0.00019 -0.00026 -0.00326
Cu10 0.00067 -0.00093 -0.00140
Cu11 -0.00002 0.00019 0.00063
Cu12 0.00006 0.00352 0.00410

O18 moved by -0.01500 0.00000 0.00000
O1 0.00005 -0.00018 0.00140
O2 -0.00651 0.00025 0.00131
O3 -0.00094 0.00015 0.00248
O4 0.00004 0.00034 0.00134
O5 0.00008 0.00105 -0.00089
O6 0.00007 -0.00184 0.00074
O7 0.00048 -0.00106 0.00067
O8 -0.00010 -0.00173 -0.00035
O9 0.00004 0.00170 0.00147
O10 -0.00027 -0.00176 0.00018
O11 0.00013 -0.00296 -0.00110
O12 -0.00008 0.00302 0.00143
O13 -0.00087 -0.00013 0.00078
O14 0.00047 -0.00166 -0.00143
O15 0.00009 -0.00022 0.00056
O16 -0.00004 -0.00357 -0.00186
O17 -0.00002 0.00024 0.00008
O18 0.10080 0.00260 -0.00069
O19 -0.01812 0.00747 0.00091
O20 -0.00001 0.00364 0.00020
O21 0.00015 0.00092 0.00232
O22 -0.00848 -0.00026 -0.00113
O23 -0.00457 -0.00252 0.00133
O24 -0.00015 -0.00009 0.00296
Na1 0.00000 0.00074 -0.00008
Na2 0.00004 -0.00433 -0.00104
Na3 -0.00019 0.00048 0.00192
Na4 0.00005 0.00010 0.00093
Na5 -0.00007 -0.00365 -0.00054
Na6 -0.00009 -0.00047 0.00025
Na7 0.00010 -0.00252 -0.00229
Na8 -0.01632 0.00050 0.00177
Na9 -0.00012 0.00096 -0.00003
Na10 -0.00138 -0.00033 0.00035
Na11 -0.00011 0.00169 -0.00023
Na12 0.00007 -0.00353 -0.00169
Fe1 -0.00010 -0.00090 -0.00134
Fe2 -0.00002 0.00425 -0.00026
Fe3 -0.00007 0.00041 -0.00116
Fe4 -0.00014 0.00292 0.00055
Fe5 0.00009 -0.00208 0.00020
Fe6 -0.00010 0.00327 0.00002
Fe7 0.00000 -0.00077 -0.00593
Fe8 -0.00045 0.00198 -0.00121
Fe9 -0.00002 -0.00142 0.00086
Fe10 -0.01137 -0.00029 -0.00300
Fe11 -0.00006 -0.00206 -0.00145
Fe12 -0.03025 -0.00458 0.00047
Cu1 0.00008 0.00132 -0.00067
Cu2 0.00000 0.00117 0.00287
Cu3 -0.00035 0.00299 -0.00223
Cu4 -0.00014 0.00074 -0.00117
Cu5 -0.00016 -0.00165 -0.00004
Cu6 0.00001 0.00263 -0.00052
Cu7 0.00026 0.00017 -0.00010
Cu8 0.00001 -0.00367 0.00204
Cu9 0.00000 -0.00026 -0.00326
Cu10 -0.00087 -0.00094 -0.00140
Cu11 -0.00007 0.00018 0.00063
Cu12 -0.00042 0.00360 0.00405

O18 moved by -0.00146 0.01493 -0.00002
O1 0.00005 -0.00060 0.00208
O2 -0.00053 -0.01186 -0.00124
O3 -0.00022 0.00326 -0.00340
O4 0.00004 0.00156 0.00283
O5 0.00008 -0.00025 0.00193
O6 0.00009 -0.00246 -0.00049
O7 0.00048 -0.00182 -0.00077
O8 -0.00010 0.00040 0.00355
O9 0.00004 0.00227 0.00064
O10 -0.00009 -0.00323 -0.00111
O11 0.00022 -0.00352 -0.00244
O12 -0.00008 0.00458 0.00136
O13 -0.00005 0.01678 -0.00061
O14 0.00061 -0.00243 -0.00384
O15 0.00000 -0.00259 -0.00079
O16 0.00000 0.00362 -0.00291
O17 0.00000 0.00375 -0.00344
O18 0.00938 -0.18531 0.01302
O19 -0.00170 0.05103 -0.00823
O20 0.00000 0.00715 -0.00068
O21 0.00005 0.00665 0.01063
O22 -0.00069 -0.01381 -0.01514
O23 -0.00040 0.00675 0.01881
O24 -0.00015 0.00392 0.00552
Na1 0.00000 0.00117 0.00050
Na2 0.00004 -0.00549 -0.00148
Na3 -0.00019 0.00111 0.00217
Na4 0.00005 0.00115 0.00107
Na5 -0.00007 -0.00519 -0.00138
Na6 -0.00002 0.00226 -0.00215
Na7 0.00010 -0.00488 -0.00288
Na8 -0.00211 0.01228 0.00183
Na9 -0.00013 0.00139 -0.00108
Na10 -0.00003 0.00787 -0.00015
Na11 -0.00009 0.00141 0.00213
Na12 0.00006 -0.00464 -0.00184
Fe1 -0.00010 -0.00150 -0.00164
Fe2 0.00006 0.00728 0.00245
Fe3 -0.00007 0.00063 -0.00437
Fe4 -0.00020 0.00386 0.00292
Fe5 0.00009 -0.00440 -0.00716
Fe6 -0.00010 0.00399 0.00178
Fe7 0.00000 -0.01165 -0.00982
Fe8 -0.00011 0.00762 0.00208
Fe9 -0.00002 -0.00987 0.00696
Fe10 -0.00126 0.05789 -0.02853
Fe11 -0.00006 -0.00456 0.00079
Fe12 -0.00219 0.06635 0.02442
Cu1 0.00012 0.00011 -0.00114
Cu2 0.00001 0.00152 0.00286
Cu3 -0.00035 0.00331 -0.00175
Cu4 -0.00014 0.00111 -0.00115
Cu5 -0.00018 -0.00167 0.00014
Cu6 0.00002 -0.00012 -0.00126
Cu7 0.00024 0.00046 -0.00005
Cu8 0.00002 -0.00540 0.00166
Cu9 0.00008 0.00024 -0.00328
Cu10 -0.00017 -0.00801 -0.00161
Cu11 -0.00005 0.00024 0.00086
Cu12 -0.00021 0.00032 0.00287

O18 moved by 0.00146 -0.01493 0.00002
O1 0.00005 0.00024 0.00075
O2 0.00071 0.01251 0.00355
O3 -0.00005 -0.00329 0.00862
O4 0.00004 -0.00087 -0.00012
O5 0.00008 0.00236 -0.00368
O6 0.00008 -0.00123 0.00201
O7 0.00049 -0.00031 0.00215
O8 -0.00010 -0.00383 -0.00421
O9 0.00004 0.00111 0.00231
O10 -0.00006 -0.00029 0.00152
O11 0.00023 -0.00243 0.00031
O12 -0.00009 0.00146 0.00151
O13 0.00012 -0.01704 0.00209
O14 0.00055 -0.00093 0.00108
O15 -0.00022 0.00210 0.00187
O16 -0.00002 -0.01073 -0.00082
O17 -0.00005 -0.00332 0.00358
O18 -0.00978 0.18948 -0.01864
O19 0.00161 -0.03601 0.00970
O20 0.00000 0.00014 0.00107
O21 0.00002 -0.00469 -0.00592
O22 0.00118 0.01312 0.01243
O23 0.00073 -0.01136 -0.01642
O24 -0.00015 -0.00407 0.00039
Na1 0.00000 0.00033 -0.00066
Na2 0.00004 -0.00317 -0.00060
Na3 -0.00021 -0.00016 0.00166
Na4 0.00005 -0.00095 0.00078
Na5 -0.00007 -0.00212 0.00028
Na6 -0.00001 -0.00322 0.00259
Na7 0.00010 -0.00017 -0.00170
Na8 0.00184 -0.01248 0.00087
Na9 -0.00008 0.00047 0.00094
Na10 0.00023 -0.00732 0.00001
Na11 -0.00012 0.00203 -0.00263
Na12 0.00007 -0.00241 -0.00155
Fe1 -0.00010 -0.00030 -0.00106
Fe2 0.00009 0.00121 -0.00314
Fe3 -0.00007 0.00018 0.00200
Fe4 -0.00009 0.00196 -0.00190
Fe5 0.00010 0.00020 0.00752
Fe6 -0.00011 0.00258 -0.00180
Fe7 0.00003 0.00998 -0.00199
Fe8 -0.00076 -0.00360 -0.00486
Fe9 0.00005 0.00701 -0.00517
Fe10 0.00112 -0.06073 0.02639
Fe11 -0.00005 0.00044 -0.00369
Fe12 0.00302 -0.07233 -0.01978
Cu1 0.00014 0.00261 -0.00019
Cu2 0.00001 0.00083 0.00289
Cu3 -0.00036 0.00268 -0.00271
Cu4 -0.00014 0.00037 -0.00119
Cu5 -0.00019 -0.00161 -0.00021
Cu6 0.00002 0.00536 0.00020
Cu7 0.00024 -0.00012 -0.00014
Cu8 0.00000 -0.00196 0.00243
Cu9 0.00010 -0.00075 -0.00324
Cu10 -0.00003 0.00618 -0.00119
Cu11 -0.00004 0.00014 0.00039
Cu12 -0.00015 0.00675 0.00532

O18 moved by -0.00005 -0.00382 0.01450
O1 0.00005 -0.00025 0.00317
O2 -0.00004 -0.00860 0.02895
O3 -0.00011 -0.01396 0.01027
O4 0.00004 0.00053 0.00264
O5 0.00008 0.00311 0.00084
O6 0.00007 -0.00336 0.00573
O7 0.00051 -0.00136 0.00618
O8 -0.00010 -0.00063 0.00010
O9 0.00004 0.00007 0.00291
O10 -0.00007 -0.00390 0.00742
O11 0.00023 -0.00687 0.00423
O12 -0.00009 0.00219 0.00256
O13 0.00004 -0.00525 -0.00450
O14 0.00074 -0.00343 0.00596
O15 0.00020 0.00251 0.00859
O16 -0.00001 -0.00490 -0.00301
O17 -0.00004 -0.00460 0.00048
O18 0.00070 0.06694 -0.18579
O19 -0.00017 -0.01730 -0.02187
O20 0.00000 0.00202 0.00029
O21 0.00004 0.00713 0.00195
O22 0.00046 -0.00315 0.03332
O23 0.00018 0.02849 0.01237
O24 -0.00015 0.00077 0.00022
Na1 -0.00001 0.00170 -0.00152
Na2 0.00004 -0.00405 -0.00102
Na3 -0.00021 -0.00120 0.00027
Na4 0.00005 -0.00034 -0.00095
Na5 -0.00007 -0.00391 -0.00063
Na6 -0.00001 -0.00395 -0.00362
Na7 0.00010 -0.00268 -0.00195
Na8 -0.00034 -0.00034 0.01749
Na9 -0.00007 -0.00356 -0.00194
Na10 0.00009 -0.00312 0.01279
Na11 -0.00011 0.00596 -0.00294
Na12 0.00007 -0.00275 -0.00182
Fe1 -0.00010 -0.00008 -0.00371
Fe2 0.00006 0.01337 -0.01420
Fe3 -0.00007 -0.00038 -0.00342
Fe4 -0.00004 0.00475 -0.00929
Fe5 0.00009 -0.00535 0.00010
Fe6 -0.00012 0.00621 -0.00769
Fe7 0.00001 -0.00132 0.00102
Fe8 -0.00186 -0.00337 -0.01487
Fe9 0.00002 0.00243 0.00201
Fe10 0.00007 -0.02521 0.05208
Fe11 -0.00005 0.00039 -0.00342
Fe12 0.00039 -0.02131 0.05858
Cu1 0.00014 0.00554 0.00042
Cu2 0.00001 0.00144 0.00305
Cu3 -0.00037 0.00254 -0.00329
Cu4 -0.00014 0.00049 -0.00132
Cu5 -0.00019 -0.00004 0.00029
Cu6 0.00002 0.00345 -0.00086
Cu7 0.00024 0.00032 0.00023
Cu8 0.00001 -0.00339 0.00241
Cu9 0.00009 -0.00094 -0.00302
Cu10 -0.00011 0.00429 -0.00122
Cu11 -0.00005 0.00071 0.00015
Cu12 -0.00016 -0.00248 0.00882

O18 moved by 0.00005 0.00382 -0.01450
O1 0.00005 -0.00010 -0.00033
O2 0.00021 0.00909 -0.02594
O3 -0.00016 0.01369 -0.00497
O4 0.00004 0.00016 0.00006
O5 0.00008 -0.00095 -0.00259
O6 0.00010 -0.00032 -0.00419
O7 0.00046 -0.00080 -0.00480
O8 -0.00010 -0.00281 -0.00079
O9 0.00004 0.00332 0.00006
O10 -0.00007 0.00035 -0.00692
O11 0.00022 0.00085 -0.00632
O12 -0.00008 0.00385 0.00032
O13 0.00003 0.00476 0.00600
O14 0.00041 0.00008 -0.00874
O15 -0.00042 -0.00304 -0.00750
O16 -0.00001 -0.00229 -0.00073
O17 -0.00001 0.00503 -0.00030
O18 -0.00079 -0.05939 0.17877
O19 -0.00005 0.03315 0.02263
O20 0.00000 0.00523 0.00011
O21 0.00002 -0.00516 0.00266
O22 0.00006 0.00264 -0.03669
O23 0.00016 -0.03316 -0.00970
O24 -0.00015 -0.00094 0.00565
Na1 0.00000 -0.00022 0.00134
Na2 0.00004 -0.00461 -0.00106
Na3 -0.00019 0.00216 0.00356
Na4 0.00005 0.00051 0.00278
Na5 -0.00007 -0.00339 -0.00046
Na6 -0.00001 0.00291 0.00403
Na7 0.00010 -0.00236 -0.00262
Na8 0.00027 -0.00022 -0.01526
Na9 -0.00014 0.00542 0.00178
Na10 0.00009 0.00365 -0.01280
Na11 -0.00010 -0.00255 0.00242
Na12 0.00007 -0.00430 -0.00157
Fe1 -0.00010 -0.00172 0.00099
Fe2 0.00009 -0.00470 0.01335
Fe3 -0.00007 0.00116 0.00106
Fe4 -0.00025 0.00109 0.01032
Fe5 0.00010 0.00113 0.00033
Fe6 -0.00009 0.00040 0.00762
Fe7 0.00001 -0.00023 -0.01275
Fe8 0.00100 0.00748 0.01214
Fe9 0.00000 -0.00520 -0.00031
Fe10 -0.00013 0.01987 -0.05267
Fe11 -0.00006 -0.00450 0.00049
Fe12 -0.00010 0.01429 -0.05337
Cu1 0.00012 -0.00274 -0.00174
Cu2 0.00000 0.00091 0.00270
Cu3 -0.00034 0.00346 -0.00116
Cu4 -0.00013 0.00098 -0.00101
Cu5 -0.00019 -0.00321 -0.00036
Cu6 0.00002 0.00182 -0.00018
Cu7 0.00024 0.00001 -0.00042
Cu8 0.00001 -0.00396 0.00169
Cu9 0.00010 0.00042 -0.00350
Cu10 -0.00009 -0.00616 -0.00158
Cu11 -0.00005 -0.00033 0.00110
Cu12 -0.00020 0.00954 -0.00064

O19 moved by 0.01500 0.00000 0.00000
O1 0.00005 -0.00018 0.00142
O2 0.00585 0.00024 0.00115
O3 0.00648 -0.00008 0.00269
O4 0.00004 0.00035 0.00135
O5 0.00008 0.00107 -0.00087
O6 0.00010 -0.00184 0.00076
O7 0.00051 -0.00107 0.00068
O8 -0.00010 -0.00172 -0.00034
O9 0.00004 0.00170 0.00148
O10 0.00022 -0.00176 0.00022
O11 0.00038 -0.00300 -0.00106
O12 -0.00008 0.00302 0.00144
O13 0.00004 -0.00018 0.00075
O14 0.00054 -0.00166 -0.00139
O15 -0.00019 -0.00028 0.00051
O16 -0.00050 -0.00359 -0.00187
O17 -0.00005 0.00022 0.00008
O18 0.01799 0.00168 -0.00206
O19 -0.11489 0.00513 -0.00136
O20 0.00015 0.00364 0.00020
O21 0.00003 0.00098 0.00233
O22 0.00116 -0.00025 -0.00136
O23 0.00871 -0.00220 0.00110
O24 -0.00014 -0.00008 0.00295
Na1 0.00000 0.00074 -0.00008
Na2 0.00004 -0.00433 -0.00104
Na3 -0.00020 0.00048 0.00192
Na4 0.00005 0.00009 0.00092
Na5 -0.00007 -0.00365 -0.00055
Na6 -0.00002 -0.00050 0.00021
Na7 0.00009 -0.00252 -0.00229
Na8 0.00003 -0.00040 0.00102
Na9 -0.00015 0.00093 -0.00007
Na10 0.00013 -0.00026 0.00034
Na11 -0.00010 0.00170 -0.00026
Na12 0.00007 -0.00353 -0.00170
Fe1 -0.00010 -0.00090 -0.00135
Fe2 -0.00021 0.00427 -0.00039
Fe3 -0.00007 0.00040 -0.00118
Fe4 -0.00014 0.00291 0.00054
Fe5 0.00010 -0.00211 0.00019
Fe6 -0.00010 0.00329 -0.00002
Fe7 0.00000 -0.00080 -0.00589
Fe8 -0.00018 0.00199 -0.00141
Fe9 0.00005 -0.00140 0.00088
Fe10 0.06612 0.00159 -0.00046
Fe11 -0.00007 -0.00206 -0.00146
Fe12 0.00760 -0.00276 0.00292
Cu1 0.00115 0.00138 -0.00066
Cu2 -0.00001 0.00118 0.00287
Cu3 -0.00037 0.00300 -0.00222
Cu4 -0.00021 0.00074 -0.00117
Cu5 -0.00025 -0.00163 -0.00003
Cu6 0.00082 0.00264 -0.00053
Cu7 -0.00025 0.00015 -0.00009
Cu8 -0.00024 -0.00369 0.00206
Cu9 0.00172 -0.00023 -0.00327
Cu10 0.00160 -0.00056 -0.00137
Cu11 -0.00040 0.00020 0.00063
Cu12 -0.00285 0.00357 0.00416

O19 moved by -0.01500 0.00000 0.00000
O1 0.00006 -0.00018 0.00142
O2 -0.00568 0.00018 0.00113
O3 -0.00675 -0.00015 0.00287
O4 0.00004 0.00035 0.00135
O5 0.00008 0.00107 -0.00087
O6 0.00007 -0.00184 0.00077
O7 0.00046 -0.00107 0.00070
O8 -0.00010 -0.00171 -0.00033
O9 0.00003 0.00169 0.00148
O10 -0.00037 -0.00176 0.00024
O11 0.00008 -0.00300 -0.00104
O12 -0.00008 0.00302 0.00144
O13 0.00003 -0.00018 0.00074
O14 0.00061 -0.00170 -0.00139
O15 -0.00003 -0.00022 0.00055
O16 0.00048 -0.00359 -0.00188
O17 0.00000 0.00021 0.00007
O18 -0.01803 0.00148 -0.00211
O19 0.11465 0.00495 -0.00270
O20 -0.00014 0.00364 0.00019
O21 0.00003 0.00099 0.00234
O22 -0.00066 -0.00044 -0.00144
O23 -0.00837 -0.00224 0.00126
O24 -0.00016 -0.00008 0.00295
Na1 0.00000 0.00074 -0.00009
Na2 0.00004 -0.00433 -0.00104
Na3 -0.00020 0.00048 0.00192
Na4 0.00005 0.00009 0.00092
Na5 -0.00007 -0.00366 -0.00055
Na6 -0.00001 -0.00050 0.00021
Na7 0.00010 -0.00253 -0.00229
Na8 -0.00009 -0.00041 0.00102
Na9 -0.00006 0.00095 -0.00007
Na10 0.00005 -0.00026 0.00037
Na11 -0.00011 0.00172 -0.00026
Na12 0.00006 -0.00353 -0.00170
Fe1 -0.00010 -0.00090 -0.00136
Fe2 0.00035 0.00428 -0.00039
Fe3 -0.00007 0.00040 -0.00119
Fe4 -0.00015 0.00291 0.00050
Fe5 0.00009 -0.00211 0.00019
Fe6 -0.00011 0.00330 -0.00003
Fe7 0.00003 -0.00081 -0.00589
Fe8 -0.00068 0.00204 -0.00132
Fe9 -0.00002 -0.00141 0.00089
Fe10 -0.06620 0.00230 0.00036
Fe11 -0.00005 -0.00206 -0.00146
Fe12 -0.00733 -0.00275 0.00311
Cu1 -0.00089 0.00139 -0.00067
Cu2 0.00002 0.00118 0.00287
Cu3 -0.00034 0.00300 -0.00223
Cu4 -0.00006 0.00074 -0.00116
Cu5 -0.00013 -0.00162 -0.00003
Cu6 -0.00078 0.00264 -0.00052
Cu7 0.00073 0.00015 -0.00009
Cu8 0.00026 -0.00369 0.00206
Cu9 -0.00153 -0.00023 -0.00327
Cu10 -0.00180 -0.00067 -0.00137
Cu11 0.00031 0.00020 0.00063
Cu12 0.00248 0.00361 0.00418

O19 moved by -0.00146 0.01493 -0.00002
O1 0.00005 0.00067 0.00255
O2 -0.00042 0.00879 0.03702
O3 -0.00071 -0.01688 0.00406
O4 0.00004 0.00291 0.00309
O5 0.00008 0.00336 0.00224
O6 0.00009 -0.00280 -0.00001
O7 0.00048 -0.00425 -0.00222
O8 -0.00010 0.00109 0.00199
O9 0.00004 0.00320 0.00115
O10 -0.00010 -0.00609 0.00493
O11 0.00024 -0.00938 0.00028
O12 -0.00008 0.00561 0.00158
O13 0.00005 0.00651 0.00096
O14 0.00045 -0.00155 -0.00580
O15 -0.00031 -0.00368 -0.00495
O16 0.00004 -0.00119 -0.00268
O17 -0.00002 0.00384 -0.00119
O18 -0.00172 0.04519 -0.01653
O19 0.01168 -0.22391 -0.00922
O20 -0.00001 0.00672 -0.00048
O21 0.00004 0.00646 0.00509
O22 -0.00042 0.00517 -0.01532
O23 -0.00063 -0.02278 -0.00868
O24 -0.00015 0.00354 0.00429
Na1 0.00000 0.00022 0.00018
Na2 0.00004 -0.00643 -0.00181
Na3 -0.00019 0.00295 0.00344
Na4 0.00005 -0.00017 -0.00040
Na5 -0.00007 -0.00581 -0.00138
Na6 -0.00001 -0.00322 -0.00362
Na7 0.00010 -0.00510 -0.00285
Na8 -0.00004 -0.00751 -0.00217
Na9 -0.00013 0.00585 0.00146
Na10 0.00009 -0.00612 0.00223
Na11 -0.00012 -0.00074 0.00165
Na12 0.00006 -0.00572 -0.00179
Fe1 -0.00010 -0.00266 -0.00205
Fe2 0.00007 0.02012 -0.01175
Fe3 -0.00007 -0.00155 -0.00442
Fe4 -0.00024 0.00402 0.00586
Fe5 0.00009 -0.00601 -0.00364
Fe6 -0.00012 0.00775 -0.00054
Fe7 0.00000 -0.00645 -0.00730
Fe8 0.00051 0.00528 0.00751
Fe9 0.00001 -0.00672 0.00283
Fe10 -0.00728 0.06083 0.00795
Fe11 -0.00006 -0.00505 -0.00038
Fe12 -0.00046 0.02940 0.01486
Cu1 0.00005 0.00859 -0.00423
Cu2 0.00001 0.00135 0.00269
Cu3 -0.00037 0.00579 -0.00080
Cu4 -0.00013 0.00057 -0.00059
Cu5 -0.00019 0.00083 0.00084
Cu6 -0.00005 0.00078 -0.00088
Cu7 0.00028 -0.00144 0.00074
Cu8 0.00004 -0.00625 0.00265
Cu9 -0.00006 0.00546 -0.00453
Cu10 -0.00033 0.09195 -0.01062
Cu11 0.00000 0.00116 0.00243
Cu12 0.00005 0.01354 0.00627

O19 moved by 0.00146 -0.01493 0.00002
O1 0.00005 -0.00102 0.00028
O2 0.00060 -0.00821 -0.03421
O3 0.00045 0.01703 0.00111
O4 0.00004 -0.00222 -0.00038
O5 0.00008 -0.00124 -0.00399
O6 0.00008 -0.00088 0.00152
O7 0.00049 0.00210 0.00359
O8 -0.00010 -0.00452 -0.00265
O9 0.00004 0.00019 0.00180
O10 -0.00005 0.00257 -0.00449
O11 0.00022 0.00341 -0.00243
O12 -0.00009 0.00046 0.00129
O13 0.00002 -0.00687 0.00054
O14 0.00070 -0.00181 0.00299
O15 0.00009 0.00315 0.00600
O16 -0.00006 -0.00601 -0.00107
O17 -0.00003 -0.00340 0.00134
O18 0.00154 -0.04184 0.01240
O19 -0.01082 0.24705 0.00990
O20 0.00001 0.00055 0.00085
O21 0.00003 -0.00451 -0.00040
O22 0.00092 -0.00572 0.01232
O23 0.00097 0.01807 0.01141
O24 -0.00015 -0.00370 0.00162
Na1 0.00000 0.00126 -0.00035
Na2 0.00004 -0.00224 -0.00029
Na3 -0.00021 -0.00198 0.00039
Na4 0.00005 0.00036 0.00225
Na5 -0.00007 -0.00149 0.00028
Na6 -0.00002 0.00225 0.00406
Na7 0.00010 0.00004 -0.00173
Na8 -0.00002 0.00669 0.00416
Na9 -0.00008 -0.00395 -0.00159
Na10 0.00010 0.00557 -0.00153
Na11 -0.00009 0.00415 -0.00215
Na12 0.00007 -0.00135 -0.00158
Fe1 -0.00010 0.00085 -0.00066
Fe2 0.00007 -0.01152 0.01111
Fe3 -0.00007 0.00236 0.00205
Fe4 -0.00005 0.00180 -0.00480
Fe5 0.00010 0.00180 0.00401
Fe6 -0.00009 -0.00117 0.00052
Fe7 0.00002 0.00486 -0.00451
Fe8 -0.00137 -0.00118 -0.01019
Fe9 0.00002 0.00391 -0.00105
Fe10 0.00635 -0.06098 -0.01190
Fe11 -0.00005 0.00092 -0.00251
Fe12 0.00076 -0.03343 -0.01079
Cu1 0.00021 -0.00591 0.00284
Cu2 0.00000 0.00099 0.00309
Cu3 -0.00034 0.00021 -0.00365
Cu4 -0.00014 0.00090 -0.00174
Cu5 -0.00018 -0.00407 -0.00091
Cu6 0.00010 0.00451 -0.00017
Cu7 0.00019 0.00170 -0.00094
Cu8 -0.00002 -0.00110 0.00144
Cu9 0.00025 -0.00610 -0.00200
Cu10 -0.00002 -0.10388 0.00873
Cu11 -0.00009 -0.00087 -0.00125
Cu12 -0.00042 -0.00651 0.00198

O19 moved by -0.00005 -0.00382 0.01450
O1 0.00005 0.00013 0.00238
O2 0.00010 0.01929 0.01667
O3 -0.00026 -0.00941 0.02618
O4 0.00004 0.00059 0.00192
O5 0.00008 0.00315 -0.00032
O6 0.00008 -0.00305 0.00473
O7 0.00050 -0.00169 0.00490
O8 -0.00010 -0.00126 -0.00096
O9 0.00004 0.00062 0.00234
O10 -0.00008 -0.00193 0.00661
O11 0.00022 -0.00676 0.00352
O12 -0.00008 0.00242 0.00192
O13 0.00003 -0.00280 -0.00092
O14 0.00077 -0.00313 0.00328
O15 0.00027 0.00029 0.00711
O16 -0.00001 -0.00346 -0.00175
O17 -0.00002 -0.00249 0.00071
O18 -0.00020 -0.01862 -0.02252
O19 0.00093 0.05657 -0.13929
O20 0.00001 0.00168 0.00025
O21 0.00003 0.00259 0.00008
O22 0.00075 -0.00914 0.00703
O23 0.00001 0.00389 0.02747
O24 -0.00015 0.00007 0.00141
Na1 0.00000 0.00129 -0.00116
Na2 0.00004 -0.00410 -0.00090
Na3 -0.00021 -0.00067 0.00043
Na4 0.00005 -0.00065 -0.00054
Na5 -0.00007 -0.00356 -0.00045
Na6 -0.00001 -0.00344 -0.00070
Na7 0.00010 -0.00237 -0.00190
Na8 -0.00002 -0.00065 0.00583
Na9 -0.00010 -0.00305 -0.00278
Na10 0.00010 0.00334 0.00133
Na11 -0.00009 0.00431 -0.00174
Na12 0.00006 -0.00294 -0.00170
Fe1 -0.00010 -0.00055 -0.00261
Fe2 0.00008 0.00537 -0.01422
Fe3 -0.00007 -0.00054 -0.00193
Fe4 -0.00010 0.00505 -0.00685
Fe5 0.00009 -0.00365 0.00184
Fe6 -0.00012 0.00587 -0.00663
Fe7 0.00001 -0.00026 -0.00269
Fe8 -0.00131 0.00299 -0.00965
Fe9 0.00002 0.00087 0.00043
Fe10 -0.00058 0.00720 0.06274
Fe11 -0.00005 -0.00033 -0.00273
Fe12 -0.00016 -0.01361 0.02784
Cu1 0.00013 0.00560 0.00377
Cu2 0.00001 0.00130 0.00323
Cu3 -0.00037 0.00275 -0.00306
Cu4 -0.00014 0.00076 -0.00177
Cu5 -0.00018 0.00039 0.00009
Cu6 0.00002 0.00324 -0.00102
Cu7 0.00024 -0.00017 0.00030
Cu8 0.00000 -0.00355 0.00147
Cu9 0.00009 -0.00131 -0.00390
Cu10 -0.00011 -0.02787 0.00232
Cu11 -0.00005 -0.00006 0.00179
Cu12 -0.00017 -0.00450 0.00280

O19 moved by 0.00005 0.00382 -0.01450
O1 0.00005 -0.00047 0.00044
O2 0.00007 -0.01850 -0.01430
O3 -0.00001 0.00944 -0.02042
O4 0.00004 0.00010 0.00077
O5 0.00008 -0.00103 -0.00144
O6 0.00009 -0.00062 -0.00323
O7 0.00047 -0.00046 -0.00357
O8 -0.00010 -0.00218 0.00029
O9 0.00004 0.00278 0.00062
O10 -0.00007 -0.00157 -0.00618
O11 0.00023 0.00077 -0.00565
O12 -0.00008 0.00364 0.00095
O13 0.00004 0.00243 0.00243
O14 0.00038 -0.00021 -0.00610
O15 -0.00049 -0.00080 -0.00612
O16 -0.00001 -0.00371 -0.00198
O17 -0.00003 0.00295 -0.00055
O18 0.00016 0.02118 0.01917
O19 -0.00113 -0.04509 0.14424
O20 -0.00001 0.00559 0.00014
O21 0.00003 -0.00065 0.00459
O22 -0.00025 0.00871 -0.01003
O23 0.00033 -0.00852 -0.02554
O24 -0.00015 -0.00024 0.00449
Na1 0.00000 0.00018 0.00100
Na2 0.00004 -0.00457 -0.00118
Na3 -0.00019 0.00165 0.00342
Na4 0.00005 0.00084 0.00239
Na5 -0.00007 -0.00374 -0.00064
Na6 -0.00002 0.00247 0.00116
Na7 0.00010 -0.00267 -0.00268
Na8 -0.00004 -0.00012 -0.00381
Na9 -0.00011 0.00498 0.00268
Na10 0.00008 -0.00389 -0.00067
Na11 -0.00012 -0.00093 0.00124
Na12 0.00007 -0.00412 -0.00168
Fe1 -0.00010 -0.00126 -0.00008
Fe2 0.00007 0.00303 0.01351
Fe3 -0.00007 0.00134 -0.00041
Fe4 -0.00020 0.00075 0.00797
Fe5 0.00009 -0.00055 -0.00145
Fe6 -0.00009 0.00071 0.00663
Fe7 0.00001 -0.00134 -0.00910
Fe8 0.00046 0.00104 0.00702
Fe9 0.00001 -0.00368 0.00130
Fe10 0.00047 -0.00666 -0.06819
Fe11 -0.00006 -0.00380 -0.00017
Fe12 0.00045 0.01106 -0.02541
Cu1 0.00012 -0.00283 -0.00513
Cu2 0.00001 0.00105 0.00253
Cu3 -0.00035 0.00326 -0.00138
Cu4 -0.00013 0.00072 -0.00056
Cu5 -0.00019 -0.00364 -0.00016
Cu6 0.00002 0.00202 -0.00001
Cu7 0.00024 0.00047 -0.00049
Cu8 0.00002 -0.00380 0.00262
Cu9 0.00010 0.00080 -0.00265
Cu10 -0.00009 0.02550 -0.00554
Cu11 -0.00004 0.00045 -0.00052
Cu12 -0.00019 0.01180 0.00547

O20 moved by 0.01500 0.00000 0.00000
O1 0.00034 -0.00018 0.00137
O2 0.00008 0.00028 0.00121
O3 -0.00022 -0.00002 0.00259
O4 0.00022 0.00036 0.00132
O5 0.00010 0.00106 -0.00090
O6 0.00008 -0.00186 0.00074
O7 0.00048 -0.00108 0.00067
O8 -0.00008 -0.00171 -0.00035
O9 0.00515 0.00161 0.00138
O10 -0.00007 -0.00177 0.00020
O11 0.00021 -0.00300 -0.00108
O12 0.00590 0.00303 0.00142
O13 0.00072 -0.00013 0.00068
O14 0.00057 -0.00170 -0.00141
O15 -0.00011 -0.00026 0.00052
O16 0.00479 -0.00370 -0.00164
O17 0.01578 -0.00019 0.00024
O18 -0.00001 0.00126 -0.00189
O19 0.00004 0.00794 0.00066
O20 -0.10097 0.00500 0.00140
O21 0.00010 0.00097 0.00232
O22 0.00028 -0.00031 -0.00143
O23 0.00016 -0.00230 0.00131
O24 -0.00003 -0.00009 0.00294
Na1 -0.00004 0.00076 -0.00007
Na2 0.00007 -0.00435 -0.00103
Na3 -0.00020 0.00049 0.00192
Na4 0.00005 0.00011 0.00094
Na5 -0.00007 -0.00366 -0.00054
Na6 -0.00001 -0.00049 0.00023
Na7 0.00012 -0.00253 -0.00229
Na8 -0.00002 -0.00040 0.00102
Na9 -0.00010 0.00095 -0.00006
Na10 0.00014 -0.00027 0.00032
Na11 -0.00006 0.00173 -0.00025
Na12 0.00144 -0.00356 -0.00173
Fe1 -0.00043 -0.00091 -0.00126
Fe2 0.00008 0.00427 -0.00034
Fe3 -0.00006 0.00039 -0.00113
Fe4 -0.00015 0.00292 0.00055
Fe5 0.00008 -0.00211 0.00021
Fe6 -0.00010 0.00330 0.00002
Fe7 0.00016 -0.00075 -0.00586
Fe8 -0.00043 0.00203 -0.00135
Fe9 0.01057 -0.00129 0.00070
Fe10 -0.00003 -0.00030 -0.00274
Fe11 0.04627 -0.00234 -0.00215
Fe12 0.00014 -0.00283 0.00296
Cu1 0.00043 0.00136 -0.00064
Cu2 0.00002 0.00118 0.00289
Cu3 -0.00035 0.00299 -0.00222
Cu4 -0.00019 0.00074 -0.00117
Cu5 -0.00014 -0.00163 -0.00004
Cu6 0.00135 0.00262 -0.00054
Cu7 0.00011 0.00016 -0.00009
Cu8 0.00854 -0.00432 0.00146
Cu9 -0.00084 -0.00022 -0.00323
Cu10 -0.00058 -0.00093 -0.00142
Cu11 0.00095 0.00016 0.00061
Cu12 -0.00018 0.00353 0.00408

O20 moved by -0.01500 0.00000 0.00000
O1 -0.00023 -0.00018 0.00137
O2 0.00009 0.00028 0.00120
O3 -0.00005 -0.00001 0.00260
O4 -0.00014 0.00036 0.00131
O5 0.00006 0.00106 -0.00090
O6 0.00009 -0.00185 0.00074
O7 0.00049 -0.00108 0.00067
O8 -0.00012 -0.00171 -0.00036
O9 -0.00508 0.00185 0.00167
O10 -0.00007 -0.00177 0.00020
O11 0.00024 -0.00299 -0.00108
O12 -0.00607 0.00322 0.00111
O13 -0.00065 -0.00015 0.00075
O14 0.00058 -0.00170 -0.00140
O15 -0.00011 -0.00027 0.00052
O16 -0.00482 -0.00354 -0.00198
O17 -0.01583 -0.00003 0.00025
O18 -0.00003 0.00125 -0.00190
O19 -0.00025 0.00793 0.00064
O20 0.10104 0.00647 0.00404
O21 -0.00004 0.00098 0.00232
O22 0.00022 -0.00030 -0.00144
O23 0.00017 -0.00231 0.00131
O24 -0.00028 -0.00008 0.00293
Na1 0.00003 0.00076 -0.00007
Na2 0.00002 -0.00435 -0.00104
Na3 -0.00020 0.00049 0.00192
Na4 0.00005 0.00011 0.00093
Na5 -0.00007 -0.00366 -0.00054
Na6 -0.00001 -0.00049 0.00023
Na7 0.00008 -0.00252 -0.00228
Na8 -0.00004 -0.00039 0.00101
Na9 -0.00011 0.00095 -0.00007
Na10 0.00005 -0.00026 0.00033
Na11 -0.00016 0.00171 -0.00027
Na12 -0.00131 -0.00361 -0.00165
Fe1 0.00023 -0.00090 -0.00130
Fe2 0.00007 0.00426 -0.00034
Fe3 -0.00007 0.00039 -0.00113
Fe4 -0.00014 0.00292 0.00054
Fe5 0.00011 -0.00211 0.00022
Fe6 -0.00011 0.00330 0.00001
Fe7 -0.00014 -0.00083 -0.00586
Fe8 -0.00043 0.00205 -0.00135
Fe9 -0.01054 -0.00160 0.00090
Fe10 -0.00004 -0.00030 -0.00273
Fe11 -0.04644 -0.00500 -0.00548
Fe12 0.00014 -0.00282 0.00297
Cu1 -0.00017 0.00136 -0.00067
Cu2 -0.00001 0.00118 0.00287
Cu3 -0.00036 0.00300 -0.00222
Cu4 -0.00008 0.00074 -0.00117
Cu5 -0.00023 -0.00163 -0.00003
Cu6 -0.00131 0.00264 -0.00051
Cu7 0.00036 0.00017 -0.00010
Cu8 -0.00851 -0.00345 0.00225
Cu9 0.00103 -0.00026 -0.00327
Cu10 0.00038 -0.00094 -0.00140
Cu11 -0.00104 0.00019 0.00064
Cu12 -0.00018 0.00355 0.00409

O20 moved by -0.00146 0.01493 -0.00002
O1 0.00003 -0.00264 0.00421
O2 0.00008 0.00243 0.00087
O3 -0.00013 0.00260 0.00410
O4 0.00002 -0.00257 0.00144
O5 0.00008 0.00139 -0.00132
O6 0.00008 0.00059 0.00332
O7 0.00050 0.00099 0.00307
O8 -0.00011 -0.00385 -0.00192
O9 -0.00056 0.00616 0.02996
O10 -0.00007 -0.00021 0.00151
O11 0.00023 -0.00052 0.00037
O12 -0.00076 -0.00738 -0.00636
O13 0.00000 0.00419 -0.01010
O14 0.00059 0.00295 0.00144
O15 -0.00010 0.00231 0.00104
O16 -0.00058 -0.01679 -0.01567
O17 -0.00159 0.03859 -0.00629
O18 -0.00002 0.00474 -0.00262
O19 -0.00012 0.01100 -0.00055
O20 0.00876 -0.18294 -0.05538
O21 0.00003 0.00196 -0.00098
O22 0.00032 0.00555 -0.00201
O23 0.00021 0.00120 0.00154
O24 -0.00017 -0.00205 -0.00142
Na1 0.00001 -0.00194 -0.00316
Na2 0.00004 -0.00262 -0.00016
Na3 -0.00020 -0.00068 0.00176
Na4 0.00005 -0.00091 -0.00027
Na5 -0.00007 -0.00210 -0.00014
Na6 -0.00001 -0.00178 0.00027
Na7 0.00010 -0.00023 -0.00144
Na8 -0.00003 -0.00287 0.00198
Na9 -0.00010 -0.00047 -0.00036
Na10 0.00007 -0.00535 0.00167
Na11 -0.00008 -0.00393 -0.00331
Na12 0.00003 0.00562 -0.00657
Fe1 -0.00004 0.01098 -0.00597
Fe2 0.00008 0.00214 -0.00121
Fe3 -0.00007 0.00200 -0.00175
Fe4 -0.00012 -0.00045 -0.00234
Fe5 0.00009 -0.00191 0.00382
Fe6 -0.00010 0.00131 -0.00284
Fe7 -0.00001 0.00132 0.00270
Fe8 -0.00064 -0.00063 -0.00212
Fe9 -0.00088 0.02965 0.01236
Fe10 -0.00003 -0.00345 -0.00170
Fe11 -0.00310 0.05731 0.01304
Fe12 0.00019 -0.00766 0.00456
Cu1 0.00010 0.00049 -0.00262
Cu2 0.00001 0.00067 0.00224
Cu3 -0.00036 0.00264 -0.00326
Cu4 -0.00013 -0.00009 -0.00026
Cu5 -0.00020 -0.00273 0.00021
Cu6 -0.00010 0.00923 0.00215
Cu7 0.00025 0.00045 -0.00089
Cu8 -0.00115 0.04481 0.04060
Cu9 0.00017 -0.00159 -0.00270
Cu10 -0.00006 -0.00143 0.00014
Cu11 -0.00014 0.00562 0.00415
Cu12 -0.00018 0.00093 0.00320

O20 moved by 0.00146 -0.01493 0.00002
O1 0.00008 0.00229 -0.00142
O2 0.00009 -0.00189 0.00154
O3 -0.00014 -0.00260 0.00112
O4 0.00006 0.00330 0.00125
O5 0.00008 0.00073 -0.00043
O6 0.00009 -0.00428 -0.00183
O7 0.00047 -0.00315 -0.00174
O8 -0.00010 0.00044 0.00126
O9 0.00064 -0.00273 -0.02737
O10 -0.00007 -0.00333 -0.00109
O11 0.00023 -0.00547 -0.00254
O12 0.00058 0.01342 0.00926
O13 0.00007 -0.00466 0.01177
O14 0.00057 -0.00634 -0.00428
O15 -0.00012 -0.00285 -0.00001
O16 0.00057 0.00982 0.01205
O17 0.00166 -0.03902 0.00656
O18 -0.00002 -0.00227 -0.00116
O19 -0.00009 0.00482 0.00185
O20 -0.00947 0.18947 0.05196
O21 0.00004 -0.00002 0.00568
O22 0.00018 -0.00620 -0.00088
O23 0.00013 -0.00582 0.00108
O24 -0.00013 0.00192 0.00737
Na1 -0.00002 0.00344 0.00302
Na2 0.00005 -0.00607 -0.00193
Na3 -0.00020 0.00165 0.00208
Na4 0.00005 0.00112 0.00213
Na5 -0.00007 -0.00522 -0.00095
Na6 -0.00001 0.00082 0.00017
Na7 0.00010 -0.00485 -0.00315
Na8 -0.00003 0.00212 0.00003
Na9 -0.00012 0.00238 0.00024
Na10 0.00011 0.00488 -0.00099
Na11 -0.00013 0.00740 0.00285
Na12 0.00013 -0.01175 0.00248
Fe1 -0.00016 -0.01285 0.00329
Fe2 0.00007 0.00641 0.00050
Fe3 -0.00007 -0.00121 -0.00059
Fe4 -0.00017 0.00629 0.00345
Fe5 0.00009 -0.00229 -0.00347
Fe6 -0.00011 0.00529 0.00286
Fe7 0.00003 -0.00296 -0.01458
Fe8 -0.00022 0.00472 -0.00056
Fe9 0.00086 -0.03474 -0.00866
Fe10 -0.00004 0.00288 -0.00378
Fe11 0.00359 -0.06169 -0.01696
Fe12 0.00010 0.00205 0.00137
Cu1 0.00015 0.00225 0.00130
Cu2 0.00001 0.00167 0.00353
Cu3 -0.00035 0.00336 -0.00119
Cu4 -0.00014 0.00158 -0.00208
Cu5 -0.00017 -0.00054 -0.00028
Cu6 0.00014 -0.00402 -0.00322
Cu7 0.00023 -0.00012 0.00069
Cu8 0.00120 -0.04917 -0.03308
Cu9 0.00002 0.00117 -0.00366
Cu10 -0.00014 -0.00048 -0.00298
Cu11 0.00005 -0.00523 -0.00289
Cu12 -0.00018 0.00616 0.00497

O20 moved by -0.00005 -0.00382 0.01450
O1 0.00006 -0.00031 0.01130
O2 0.00009 -0.00010 0.00194
O3 -0.00014 0.00049 0.00293
O4 0.00005 -0.00477 0.00886
O5 0.00008 0.00007 0.00513
O6 0.00008 0.00210 0.00262
O7 0.00050 0.00097 0.00164
O8 -0.00010 -0.00391 0.00497
O9 -0.00010 0.02213 0.02403
O10 -0.00007 -0.00028 0.00180
O11 0.00023 -0.00106 -0.00002
O12 0.00007 -0.00670 0.02776
O13 -0.00002 -0.00704 0.00730
O14 0.00057 0.00129 -0.00197
O15 -0.00012 0.00076 0.00002
O16 0.00017 -0.00349 0.01989
O17 -0.00007 -0.00899 -0.02487
O18 -0.00002 -0.00051 -0.00185
O19 -0.00011 0.00648 0.00083
O20 -0.00070 0.00015 -0.16375
O21 0.00003 -0.00066 0.00771
O22 0.00019 -0.00134 -0.00249
O23 0.00016 -0.00283 0.00142
O24 -0.00015 -0.00050 0.00881
Na1 0.00001 -0.00418 -0.00200
Na2 0.00004 0.00081 -0.00196
Na3 -0.00020 -0.00025 0.00173
Na4 0.00005 -0.00178 -0.00155
Na5 -0.00007 -0.00200 -0.00141
Na6 -0.00001 -0.00047 -0.00120
Na7 0.00010 -0.00279 -0.00337
Na8 -0.00003 0.00135 0.00016
Na9 -0.00010 0.00022 -0.00036
Na10 0.00010 0.00160 0.00164
Na11 -0.00012 -0.00045 0.00342
Na12 0.00000 -0.00124 0.00625
Fe1 -0.00012 0.00057 -0.02023
Fe2 0.00008 0.00329 -0.00175
Fe3 -0.00007 0.00372 -0.01205
Fe4 -0.00014 -0.00004 0.00037
Fe5 0.00010 -0.00011 -0.00814
Fe6 -0.00010 0.00057 -0.00215
Fe7 0.00004 0.00238 -0.01654
Fe8 -0.00036 0.00178 -0.00018
Fe9 -0.00008 -0.01405 0.02764
Fe10 -0.00004 0.00035 -0.00311
Fe11 0.00104 -0.00873 0.05853
Fe12 0.00013 -0.00167 0.00311
Cu1 0.00013 0.00104 -0.00017
Cu2 0.00001 0.00082 0.00275
Cu3 -0.00036 0.00231 -0.00268
Cu4 -0.00014 0.00079 -0.00069
Cu5 -0.00019 -0.00242 0.00001
Cu6 0.00003 -0.00258 0.00144
Cu7 0.00024 0.00019 -0.00086
Cu8 -0.00034 0.02540 0.02969
Cu9 0.00009 0.00089 -0.00260
Cu10 -0.00010 -0.00046 -0.00143
Cu11 -0.00004 -0.00031 0.00006
Cu12 -0.00018 0.00354 0.00363

O20 moved by 0.00005 0.00382 -0.01450
O1 0.00005 -0.00007 -0.00853
O2 0.00008 0.00063 0.00048
O3 -0.00013 -0.00053 0.00227
O4 0.00003 0.00550 -0.00620
O5 0.00008 0.00204 -0.00689
O6 0.00009 -0.00581 -0.00113
O7 0.00048 -0.00313 -0.00029
O8 -0.00010 0.00051 -0.00564
O9 0.00017 -0.01914 -0.02136
O10 -0.00007 -0.00328 -0.00139
O11 0.00023 -0.00493 -0.00214
O12 -0.00025 0.01290 -0.02532
O13 0.00009 0.00655 -0.00572
O14 0.00059 -0.00468 -0.00084
O15 -0.00010 -0.00130 0.00102
O16 -0.00018 -0.00378 -0.02305
O17 0.00002 0.00959 0.02472
O18 -0.00003 0.00298 -0.00196
O19 -0.00011 0.00937 0.00045
O20 0.00075 0.00972 0.16284
O21 0.00003 0.00258 -0.00300
O22 0.00031 0.00073 -0.00040
O23 0.00018 -0.00180 0.00119
O24 -0.00016 0.00036 -0.00284
Na1 -0.00002 0.00569 0.00184
Na2 0.00004 -0.00952 -0.00011
Na3 -0.00020 0.00122 0.00210
Na4 0.00004 0.00200 0.00341
Na5 -0.00007 -0.00534 0.00032
Na6 -0.00001 -0.00048 0.00164
Na7 0.00010 -0.00229 -0.00122
Na8 -0.00003 -0.00210 0.00187
Na9 -0.00011 0.00168 0.00024
Na10 0.00009 -0.00211 -0.00093
Na11 -0.00009 0.00387 -0.00395
Na12 0.00013 -0.00512 -0.01007
Fe1 -0.00008 -0.00232 0.01764
Fe2 0.00007 0.00526 0.00106
Fe3 -0.00007 -0.00293 0.00974
Fe4 -0.00015 0.00589 0.00070
Fe5 0.00009 -0.00409 0.00849
Fe6 -0.00011 0.00604 0.00216
Fe7 -0.00001 -0.00392 0.00462
Fe8 -0.00050 0.00230 -0.00252
Fe9 0.00009 0.00835 -0.02332
Fe10 -0.00003 -0.00092 -0.00236
Fe11 -0.00117 0.00329 -0.06227
Fe12 0.00015 -0.00396 0.00286
Cu1 0.00013 0.00169 -0.00115
Cu2 0.00001 0.00153 0.00301
Cu3 -0.00035 0.00369 -0.00176
Cu4 -0.00014 0.00070 -0.00165
Cu5 -0.00018 -0.00084 -0.00008
Cu6 0.00002 0.00773 -0.00252
Cu7 0.00024 0.00015 0.00065
Cu8 0.00035 -0.03157 -0.02517
Cu9 0.00010 -0.00133 -0.00389
Cu10 -0.00010 -0.00142 -0.00139
Cu11 -0.00005 0.00067 0.00118
Cu12 -0.00018 0.00356 0.00455

O21 moved by 0.01500 0.00000 0.00000
O1 0.00023 -0.00019 0.00145
O2 0.00150 0.00027 0.00120
O3 -0.00006 0.00000 0.00260
O4 0.00032 0.00036 0.00139
O5 0.00638 0.00097 -0.00064
O6 0.00009 -0.00185 0.00075
O7 0.00049 -0.00107 0.00068
O8 0.00607 -0.00177 -0.00042
O9 0.00005 0.00169 0.00150
O10 -0.00007 -0.00177 0.00020
O11 0.00024 -0.00298 -0.00108
O12 -0.00006 0.00302 0.00146
O13 0.00581 -0.00022 0.00080
O14 0.00058 -0.00168 -0.00139
O15 -0.00011 -0.00026 0.00053
O16 0.00071 -0.00364 -0.00183
O17 0.00013 0.00021 0.00011
O18 -0.00014 0.00129 -0.00187
O19 -0.00011 0.00795 0.00064
O20 0.00007 0.00363 0.00022
O21 -0.10943 -0.00046 0.00059
O22 0.00025 -0.00029 -0.00143
O23 0.00017 -0.00229 0.00132
O24 0.02102 0.00021 0.00277
Na1 0.00000 0.00075 -0.00009
Na2 0.00005 -0.00434 -0.00105
Na3 -0.00020 0.00048 0.00192
Na4 0.00006 0.00011 0.00093
Na5 -0.00005 -0.00368 -0.00056
Na6 0.00097 -0.00037 0.00017
Na7 0.00035 -0.00254 -0.00228
Na8 0.01352 -0.00112 0.00028
Na9 -0.00011 0.00094 -0.00007
Na10 0.00017 -0.00027 0.00032
Na11 -0.00010 0.00170 -0.00026
Na12 0.00007 -0.00353 -0.00170
Fe1 -0.00010 -0.00090 -0.00139
Fe2 0.00012 0.00425 -0.00033
Fe3 -0.00038 0.00039 -0.00123
Fe4 -0.00014 0.00291 0.00053
Fe5 0.04005 -0.00022 0.00267
Fe6 -0.00011 0.00329 0.00000
Fe7 0.01251 -0.00069 -0.00587
Fe8 -0.00043 0.00203 -0.00136
Fe9 0.00016 -0.00138 0.00082
Fe10 -0.00005 -0.00034 -0.00273
Fe11 -0.00006 -0.00205 -0.00149
Fe12 0.00015 -0.00284 0.00296
Cu1 0.00013 0.00136 -0.00067
Cu2 0.00001 0.00118 0.00288
Cu3 -0.00036 0.00300 -0.00222
Cu4 -0.00013 0.00074 -0.00117
Cu5 -0.00019 -0.00164 -0.00003
Cu6 0.00001 0.00264 -0.00052
Cu7 0.00024 0.00017 -0.00010
Cu8 0.00000 -0.00367 0.00205
Cu9 0.00008 -0.00026 -0.00326
Cu10 -0.00010 -0.00094 -0.00140
Cu11 -0.00005 0.00019 0.00063
Cu12 -0.00018 0.00354 0.00408

O21 moved by -0.01500 0.00000 0.00000
O1 -0.00012 -0.00019 0.00145
O2 -0.00133 0.00026 0.00119
O3 -0.00021 -0.00001 0.00260
O4 -0.00024 0.00036 0.00138
O5 -0.00623 0.00101 -0.00074
O6 0.00008 -0.00185 0.00076
O7 0.00048 -0.00107 0.00068
O8 -0.00628 -0.00172 -0.00040
O9 0.00002 0.00169 0.00150
O10 -0.00007 -0.00178 0.00021
O11 0.00022 -0.00299 -0.00107
O12 -0.00011 0.00302 0.00146
O13 -0.00574 -0.00013 0.00066
O14 0.00058 -0.00168 -0.00139
O15 -0.00011 -0.00026 0.00052
O16 -0.00073 -0.00367 -0.00179
O17 -0.00018 0.00022 0.00010
O18 0.00010 0.00128 -0.00190
O19 -0.00011 0.00794 0.00063
O20 -0.00007 0.00363 0.00022
O21 0.10941 -0.00082 0.00056
O22 0.00025 -0.00029 -0.00144
O23 0.00017 -0.00229 0.00131
O24 -0.02132 0.00042 0.00271
Na1 0.00000 0.00075 -0.00009
Na2 0.00004 -0.00434 -0.00105
Na3 -0.00020 0.00048 0.00192
Na4 0.00003 0.00011 0.00092
Na5 -0.00008 -0.00368 -0.00056
Na6 -0.00100 -0.00043 0.00022
Na7 -0.00015 -0.00253 -0.00227
Na8 -0.01357 -0.00051 0.00094
Na9 -0.00011 0.00094 -0.00007
Na10 0.00002 -0.00028 0.00033
Na11 -0.00011 0.00170 -0.00026
Na12 0.00006 -0.00353 -0.00170
Fe1 -0.00010 -0.00090 -0.00139
Fe2 0.00003 0.00427 -0.00034
Fe3 0.00025 0.00039 -0.00125
Fe4 -0.00015 0.00291 0.00053
Fe5 -0.03985 -0.00068 0.00225
Fe6 -0.00010 0.00330 -0.00001
Fe7 -0.01248 -0.00074 -0.00584
Fe8 -0.00043 0.00203 -0.00136
Fe9 -0.00013 -0.00141 0.00082
Fe10 -0.00003 -0.00031 -0.00272
Fe11 -0.00005 -0.00205 -0.00149
Fe12 0.00013 -0.00284 0.00298
Cu1 0.00012 0.00136 -0.00067
Cu2 0.00000 0.00118 0.00288
Cu3 -0.00036 0.00300 -0.00222
Cu4 -0.00014 0.00074 -0.00117
Cu5 -0.00019 -0.00163 -0.00003
Cu6 0.00004 0.00264 -0.00051
Cu7 0.00024 0.00017 -0.00010
Cu8 0.00002 -0.00367 0.00205
Cu9 0.00010 -0.00026 -0.00327
Cu10 -0.00010 -0.00094 -0.00140
Cu11 -0.00005 0.00019 0.00063
Cu12 -0.00018 0.00354 0.00409

O21 moved by -0.00146 0.01493 -0.00002
O1 0.00004 -0.00126 0.00023
O2 -0.00008 0.01881 0.00089
O3 -0.00015 0.00649 0.00207
O4 0.00001 -0.00198 0.00179
O5 -0.00055 -0.01041 -0.01059
O6 0.00009 -0.00150 -0.00038
O7 0.00048 0.00023 0.00054
O8 -0.00073 0.00352 0.02261
O9 0.00003 0.00144 0.00042
O10 -0.00008 0.00145 -0.00359
O11 0.00022 0.00043 -0.00252
O12 -0.00009 0.00311 0.00076
O13 -0.00056 -0.01030 -0.00570
O14 0.00060 -0.00213 -0.00140
O15 -0.00008 0.00030 0.00116
O16 -0.00006 0.00269 -0.00985
O17 -0.00004 -0.00031 -0.00237
O18 0.00001 0.00692 0.00590
O19 -0.00011 0.01340 0.00375
O20 -0.00001 0.00463 -0.00122
O21 0.01114 -0.19162 0.00097
O22 0.00030 -0.00186 0.00066
O23 0.00015 0.00055 0.00346
O24 -0.00239 0.03964 -0.00529
Na1 0.00000 0.00126 0.00050
Na2 0.00004 -0.00436 -0.00131
Na3 -0.00020 0.00003 0.00169
Na4 0.00005 0.00035 0.00289
Na5 -0.00007 -0.00499 -0.00228
Na6 -0.00009 0.01259 -0.00342
Na7 0.00007 -0.00699 -0.00392
Na8 -0.00158 0.01049 -0.00045
Na9 -0.00010 0.00025 -0.00043
Na10 0.00010 0.00276 -0.00137
Na11 -0.00011 0.00278 0.00016
Na12 0.00006 -0.00372 -0.00157
Fe1 -0.00010 -0.00024 -0.00032
Fe2 0.00008 -0.00385 0.00602
Fe3 -0.00003 0.01033 -0.00162
Fe4 -0.00013 0.00256 0.00069
Fe5 -0.00395 0.07158 0.02497
Fe6 -0.00010 0.00088 0.00247
Fe7 -0.00111 0.04824 -0.01592
Fe8 -0.00053 0.00194 -0.00251
Fe9 0.00000 -0.00090 0.00618
Fe10 -0.00002 -0.01139 -0.00895
Fe11 -0.00006 -0.00243 0.00055
Fe12 0.00013 -0.00560 -0.00305
Cu1 0.00012 -0.00074 -0.00109
Cu2 0.00001 0.00159 0.00301
Cu3 -0.00036 0.00215 -0.00234
Cu4 -0.00013 0.00155 -0.00097
Cu5 -0.00019 -0.00294 -0.00037
Cu6 0.00003 -0.00036 -0.00095
Cu7 0.00024 0.00071 -0.00009
Cu8 0.00001 -0.00461 0.00215
Cu9 0.00009 0.00018 -0.00318
Cu10 -0.00010 -0.00332 -0.00175
Cu11 -0.00005 0.00016 0.00062
Cu12 -0.00018 0.00185 0.00361

O21 moved by 0.00146 -0.01493 0.00002
O1 0.00007 0.00092 0.00256
O2 0.00026 -0.01837 0.00153
O3 -0.00012 -0.00653 0.00314
O4 0.00007 0.00265 0.00088
O5 0.00071 0.01259 0.00870
O6 0.00008 -0.00217 0.00189
O7 0.00049 -0.00236 0.00082
O8 0.00052 -0.00699 -0.02308
O9 0.00004 0.00196 0.00252
O10 -0.00007 -0.00498 0.00403
O11 0.00024 -0.00640 0.00038
O12 -0.00008 0.00293 0.00209
O13 0.00062 0.00983 0.00724
O14 0.00056 -0.00122 -0.00140
O15 -0.00014 -0.00081 -0.00012
O16 0.00003 -0.00976 0.00607
O17 -0.00001 0.00075 0.00252
O18 -0.00005 -0.00443 -0.00973
O19 -0.00010 0.00243 -0.00248
O20 0.00001 0.00264 0.00160
O21 -0.01051 0.19208 0.00456
O22 0.00020 0.00127 -0.00355
O23 0.00019 -0.00516 -0.00084
O24 0.00194 -0.03896 0.01104
Na1 0.00000 0.00022 -0.00067
Na2 0.00004 -0.00429 -0.00076
Na3 -0.00020 0.00094 0.00215
Na4 0.00005 -0.00018 -0.00105
Na5 -0.00006 -0.00229 0.00120
Na6 0.00003 -0.01486 0.00494
Na7 0.00012 0.00194 -0.00067
Na8 0.00169 -0.01174 0.00187
Na9 -0.00011 0.00163 0.00030
Na10 0.00009 -0.00330 0.00205
Na11 -0.00010 0.00062 -0.00066
Na12 0.00007 -0.00333 -0.00182
Fe1 -0.00010 -0.00157 -0.00235
Fe2 0.00007 0.01240 -0.00675
Fe3 -0.00011 -0.00949 -0.00064
Fe4 -0.00016 0.00325 0.00038
Fe5 0.00348 -0.07556 -0.02327
Fe6 -0.00011 0.00569 -0.00248
Fe7 0.00119 -0.04763 0.00146
Fe8 -0.00033 0.00213 -0.00019
Fe9 0.00003 -0.00191 -0.00443
Fe10 -0.00005 0.01085 0.00351
Fe11 -0.00006 -0.00169 -0.00344
Fe12 0.00015 -0.00005 0.00902
Cu1 0.00013 0.00347 -0.00024
Cu2 0.00000 0.00075 0.00274
Cu3 -0.00036 0.00385 -0.00211
Cu4 -0.00014 -0.00007 -0.00136
Cu5 -0.00018 -0.00033 0.00030
Cu6 0.00001 0.00559 -0.00010
Cu7 0.00024 -0.00037 -0.00011
Cu8 0.00001 -0.00275 0.00194
Cu9 0.00009 -0.00069 -0.00334
Cu10 -0.00010 0.00145 -0.00106
Cu11 -0.00004 0.00022 0.00064
Cu12 -0.00018 0.00523 0.00456

O21 moved by -0.00005 -0.00382 0.01450
O1 0.00006 -0.00286 0.01032
O2 0.00009 -0.00530 -0.00441
O3 -0.00013 -0.00180 0.00140
O4 0.00004 0.00388 0.01131
O5 0.00011 -0.00065 0.02751
O6 0.00009 -0.00411 0.00201
O7 0.00049 -0.00238 0.00135
O8 -0.00015 0.02257 0.01706
O9 0.00004 -0.00025 0.00747
O10 -0.00006 -0.00764 0.00069
O11 0.00023 -0.00569 -0.00086
O12 -0.00008 0.00318 0.00740
O13 0.00008 -0.01048 0.02610
O14 0.00059 -0.00188 0.00009
O15 -0.00008 -0.00035 0.00153
O16 -0.00007 -0.01770 0.00620
O17 -0.00003 -0.00236 0.00771
O18 -0.00003 0.00783 -0.00212
O19 -0.00011 0.00920 -0.00170
O20 0.00001 0.00018 0.00505
O21 0.00039 0.04620 -0.16185
O22 0.00034 0.00215 0.00007
O23 0.00019 -0.00060 0.00139
O24 -0.00017 -0.01761 -0.02585
Na1 0.00000 0.00209 -0.00161
Na2 0.00004 -0.00696 -0.00310
Na3 -0.00020 0.00077 0.00187
Na4 0.00005 0.00427 -0.00121
Na5 -0.00007 -0.00892 -0.00204
Na6 -0.00005 -0.00981 0.01640
Na7 0.00010 -0.00378 0.00146
Na8 -0.00029 -0.00154 0.01630
Na9 -0.00010 0.00082 -0.00009
Na10 0.00007 -0.00367 -0.00371
Na11 -0.00010 0.00138 -0.00235
Na12 0.00006 -0.00395 -0.00268
Fe1 -0.00010 0.00088 -0.01265
Fe2 0.00007 0.00903 0.00066
Fe3 -0.00008 -0.00252 -0.02080
Fe4 -0.00014 0.00409 -0.00143
Fe5 0.00011 -0.01301 0.06843
Fe6 -0.00012 0.00673 -0.00164
Fe7 -0.00003 -0.00676 0.02693
Fe8 -0.00060 0.00141 -0.00288
Fe9 0.00005 0.00793 -0.01270
Fe10 -0.00004 -0.00086 0.00391
Fe11 -0.00006 0.00098 -0.01037
Fe12 0.00017 -0.00639 0.00290
Cu1 0.00013 0.00219 -0.00075
Cu2 0.00001 0.00254 0.00296
Cu3 -0.00036 0.00311 -0.00208
Cu4 -0.00014 0.00088 -0.00164
Cu5 -0.00019 -0.00057 0.00004
Cu6 0.00002 0.00696 0.00075
Cu7 0.00024 -0.00024 0.00029
Cu8 0.00001 -0.00253 0.00242
Cu9 0.00009 -0.00062 -0.00372
Cu10 -0.00010 -0.00107 -0.00116
Cu11 -0.00004 0.00032 0.00078
Cu12 -0.00018 0.00327 0.00460

O21 moved by 0.00005 0.00382 -0.01450
O1 0.00005 0.00250 -0.00749
O2 0.00008 0.00599 0.00681
O3 -0.00014 0.00182 0.00381
O4 0.00004 -0.00316 -0.00862
O5 0.00005 0.00273 -0.02890
O6 0.00008 0.00042 -0.00051
O7 0.00049 0.00024 0.00000
O8 -0.00006 -0.02575 -0.01772
O9 0.00003 0.00364 -0.00453
O10 -0.00008 0.00410 -0.00029
O11 0.00022 -0.00027 -0.00130
O12 -0.00009 0.00288 -0.00454
O13 -0.00001 0.01024 -0.02511
O14 0.00056 -0.00149 -0.00290
O15 -0.00014 -0.00017 -0.00049
O16 0.00005 0.01080 -0.00996
O17 -0.00002 0.00282 -0.00760
O18 -0.00002 -0.00535 -0.00164
O19 -0.00011 0.00668 0.00300
O20 0.00000 0.00714 -0.00468
O21 -0.00033 -0.04807 0.16846
O22 0.00016 -0.00278 -0.00295
O23 0.00015 -0.00401 0.00125
O24 -0.00013 0.01734 0.03227
Na1 0.00000 -0.00059 0.00145
Na2 0.00004 -0.00171 0.00102
Na3 -0.00020 0.00020 0.00197
Na4 0.00005 -0.00406 0.00306
Na5 -0.00006 0.00163 0.00097
Na6 0.00002 0.00755 -0.01513
Na7 0.00010 -0.00124 -0.00602
Na8 0.00024 0.00049 -0.01452
Na9 -0.00011 0.00107 -0.00004
Na10 0.00012 0.00319 0.00443
Na11 -0.00011 0.00204 0.00186
Na12 0.00007 -0.00312 -0.00071
Fe1 -0.00010 -0.00270 0.00996
Fe2 0.00008 -0.00054 -0.00131
Fe3 -0.00006 0.00323 0.01846
Fe4 -0.00015 0.00173 0.00251
Fe5 0.00006 0.01015 -0.06738
Fe6 -0.00010 -0.00015 0.00165
Fe7 0.00006 0.00881 -0.04237
Fe8 -0.00026 0.00266 0.00018
Fe9 -0.00002 -0.01089 0.01453
Fe10 -0.00004 0.00020 -0.00944
Fe11 -0.00006 -0.00513 0.00750
Fe12 0.00012 0.00074 0.00302
Cu1 0.00013 0.00052 -0.00059
Cu2 0.00000 -0.00020 0.00279
Cu3 -0.00035 0.00288 -0.00237
Cu4 -0.00014 0.00060 -0.00070
Cu5 -0.00019 -0.00271 -0.00011
Cu6 0.00003 -0.00177 -0.00183
Cu7 0.00024 0.00058 -0.00049
Cu8 0.00001 -0.00485 0.00166
Cu9 0.00009 0.00012 -0.00280
Cu10 -0.00010 -0.00081 -0.00165
Cu11 -0.00005 0.00006 0.00049
Cu12 -0.00018 0.00380 0.00357

O22 moved by 0.01500 0.00000 0.00000
O1 0.00005 -0.00023 0.00144
O2 0.00031 0.00020 0.00140
O3 -0.00003 -0.00011 0.00274
O4 0.00004 0.00034 0.00138
O5 0.00008 0.00104 -0.00081
O6 0.00023 -0.00189 0.00101
O7 0.00051 -0.00091 0.00105
O8 -0.00010 -0.00170 -0.00027
O9 0.00004 0.00161 0.00141
O10 -0.00006 -0.00182 0.00036
O11 0.00024 -0.00296 -0.00091
O12 -0.00008 0.00302 0.00142
O13 -0.00009 0.00017 0.00093
O14 0.00414 -0.00288 0.00059
O15 -0.00283 0.00013 -0.00035
O16 -0.00001 -0.00341 -0.00188
O17 0.00048 0.00033 -0.00007
O18 0.00871 0.00113 -0.00160
O19 0.00080 0.00740 0.00096
O20 0.00003 0.00371 0.00016
O21 0.00003 0.00102 0.00244
O22 -0.10235 -0.00561 -0.01211
O23 0.00901 -0.00068 0.00015
O24 -0.00015 -0.00001 0.00303
Na1 0.00001 0.00089 -0.00011
Na2 0.00004 -0.00433 -0.00104
Na3 -0.00031 0.00034 0.00185
Na4 0.00005 0.00014 0.00089
Na5 -0.00007 -0.00367 -0.00056
Na6 -0.00001 -0.00048 0.00017
Na7 0.00010 -0.00256 -0.00229
Na8 0.00008 -0.00045 0.00080
Na9 0.00009 0.00075 -0.00009
Na10 0.01978 -0.00169 -0.00067
Na11 0.00164 0.00222 -0.00003
Na12 0.00006 -0.00352 -0.00170
Fe1 -0.00010 -0.00086 -0.00136
Fe2 0.00006 0.00433 -0.00057
Fe3 -0.00007 0.00043 -0.00126
Fe4 -0.00045 0.00259 -0.00037
Fe5 0.00009 -0.00212 0.00007
Fe6 -0.00010 0.00332 -0.00031
Fe7 0.00002 -0.00096 -0.00601
Fe8 0.05074 0.00791 0.00855
Fe9 0.00004 -0.00169 0.00095
Fe10 0.00015 -0.00008 -0.00315
Fe11 -0.00003 -0.00209 -0.00132
Fe12 0.00913 -0.00250 0.00480
Cu1 0.00012 0.00138 -0.00065
Cu2 0.00001 0.00118 0.00288
Cu3 -0.00036 0.00291 -0.00230
Cu4 -0.00014 0.00075 -0.00117
Cu5 -0.00019 -0.00165 -0.00005
Cu6 0.00001 0.00257 -0.00055
Cu7 0.00024 0.00019 -0.00010
Cu8 0.00000 -0.00370 0.00203
Cu9 0.00008 -0.00026 -0.00326
Cu10 -0.00003 -0.00078 -0.00140
Cu11 -0.00002 0.00020 0.00063
Cu12 0.00039 0.00349 0.00420

O22 moved by -0.01500 0.00000 0.00000
O1 0.00005 -0.00011 0.00138
O2 -0.00014 0.00036 0.00099
O3 -0.00024 0.00012 0.00245
O4 0.00004 0.00035 0.00131
O5 0.00008 0.00108 -0.00095
O6 -0.00006 -0.00178 0.00046
O7 0.00046 -0.00123 0.00028
O8 -0.00010 -0.00174 -0.00041
O9 0.00004 0.00179 0.00155
O10 -0.00008 -0.00170 0.00004
O11 0.00022 -0.00300 -0.00125
O12 -0.00009 0.00302 0.00145
O13 0.00016 -0.00058 0.00056
O14 -0.00296 -0.00043 -0.00357
O15 0.00259 -0.00075 0.00135
O16 -0.00001 -0.00376 -0.00186
O17 -0.00053 0.00012 0.00024
O18 -0.00872 0.00131 -0.00203
O19 -0.00102 0.00856 0.00023
O20 -0.00002 0.00356 0.00024
O21 0.00004 0.00093 0.00222
O22 0.10343 0.00597 0.01274
O23 -0.00866 -0.00421 0.00267
O24 -0.00015 -0.00016 0.00286
Na1 -0.00002 0.00058 -0.00006
Na2 0.00004 -0.00434 -0.00104
Na3 -0.00009 0.00062 0.00197
Na4 0.00005 0.00004 0.00097
Na5 -0.00007 -0.00363 -0.00053
Na6 -0.00002 -0.00050 0.00028
Na7 0.00010 -0.00248 -0.00228
Na8 -0.00014 -0.00032 0.00125
Na9 -0.00030 0.00115 -0.00003
Na10 -0.01960 0.00232 0.00234
Na11 -0.00185 0.00113 -0.00049
Na12 0.00007 -0.00353 -0.00169
Fe1 -0.00010 -0.00095 -0.00134
Fe2 0.00008 0.00418 -0.00009
Fe3 -0.00007 0.00038 -0.00109
Fe4 0.00017 0.00329 0.00159
Fe5 0.00009 -0.00208 0.00033
Fe6 -0.00011 0.00325 0.00034
Fe7 0.00000 -0.00062 -0.00577
Fe8 -0.05222 -0.00605 -0.01543
Fe9 -0.00001 -0.00110 0.00078
Fe10 -0.00022 -0.00052 -0.00225
Fe11 -0.00008 -0.00203 -0.00160
Fe12 -0.00886 -0.00273 0.00064
Cu1 0.00013 0.00133 -0.00069
Cu2 0.00000 0.00116 0.00287
Cu3 -0.00035 0.00309 -0.00214
Cu4 -0.00014 0.00073 -0.00117
Cu5 -0.00019 -0.00162 -0.00002
Cu6 0.00003 0.00268 -0.00049
Cu7 0.00024 0.00015 -0.00011
Cu8 0.00002 -0.00365 0.00206
Cu9 0.00010 -0.00025 -0.00326
Cu10 -0.00017 -0.00113 -0.00141
Cu11 -0.00007 0.00018 0.00063
Cu12 -0.00075 0.00359 0.00396

O22 moved by -0.00146 0.01493 -0.00002
O1 0.00005 0.00024 0.00020
O2 0.00007 -0.00086 -0.00134
O3 -0.00014 0.00029 0.00066
O4 0.00004 0.00182 0.00100
O5 0.00008 0.00054 -0.00065
O6 -0.00001 -0.00281 -0.00243
O7 0.00036 -0.00424 -0.00155
O8 -0.00010 -0.00080 0.00068
O9 0.00004 0.00483 -0.00118
O10 -0.00007 -0.00232 -0.00158
O11 0.00023 -0.00373 -0.00269
O12 -0.00008 0.00580 0.00031
O13 0.00008 0.00738 0.00970
O14 -0.00060 -0.00905 -0.01541
O15 0.00014 -0.00761 0.01252
O16 0.00000 0.00232 0.00096
O17 -0.00013 0.01586 -0.00002
O18 -0.00079 -0.01210 -0.00858
O19 -0.00010 0.01343 -0.00712
O20 -0.00001 0.00952 0.00069
O21 0.00003 -0.00060 0.00445
O22 0.00459 -0.15486 0.01796
O23 0.00083 0.02922 -0.00418
O24 -0.00015 0.00170 0.00635
Na1 -0.00001 0.00019 0.00215
Na2 0.00004 -0.00541 -0.00111
Na3 -0.00018 0.00031 0.00077
Na4 0.00005 0.00056 0.00166
Na5 -0.00007 -0.00460 -0.00085
Na6 -0.00001 0.00071 0.00065
Na7 0.00010 -0.00391 -0.00278
Na8 -0.00004 0.00314 -0.00170
Na9 -0.00002 -0.00254 -0.00237
Na10 -0.00394 0.01611 0.00299
Na11 -0.00026 0.00075 0.00629
Na12 0.00007 -0.00490 -0.00198
Fe1 -0.00010 -0.00295 0.00110
Fe2 0.00007 0.00447 0.00239
Fe3 -0.00007 -0.00008 -0.00090
Fe4 0.00026 0.01481 0.00694
Fe5 0.00009 -0.00163 -0.00221
Fe6 -0.00012 0.00449 0.00302
Fe7 0.00001 -0.00388 -0.01243
Fe8 0.00214 0.04696 0.02430
Fe9 -0.00002 -0.01247 -0.00438
Fe10 -0.00007 0.00103 0.00264
Fe11 -0.00009 -0.00903 0.00300
Fe12 -0.00168 0.06986 -0.03702
Cu1 0.00013 0.00119 -0.00093
Cu2 0.00001 0.00145 0.00296
Cu3 -0.00035 0.00352 -0.00166
Cu4 -0.00014 0.00093 -0.00127
Cu5 -0.00018 -0.00127 0.00019
Cu6 0.00002 0.00022 -0.00149
Cu7 0.00024 0.00051 0.00012
Cu8 0.00002 -0.00617 0.00115
Cu9 0.00009 -0.00014 -0.00315
Cu10 -0.00010 -0.00325 -0.00154
Cu11 -0.00005 0.00071 0.00063
Cu12 -0.00013 -0.00354 0.00607

O22 moved by 0.00146 -0.01493 0.00002
O1 0.00006 -0.00060 0.00261
O2 0.00010 0.00143 0.00375
O3 -0.00013 -0.00028 0.00455
O4 0.00004 -0.00113 0.00169
O5 0.00008 0.00158 -0.00111
O6 0.00018 -0.00088 0.00398
O7 0.00060 0.00212 0.00298
O8 -0.00010 -0.00264 -0.00135
O9 0.00004 -0.00144 0.00410
O10 -0.00007 -0.00121 0.00201
O11 0.00023 -0.00222 0.00057
O12 -0.00009 0.00026 0.00255
O13 -0.00001 -0.00773 -0.00814
O14 0.00178 0.00551 0.01268
O15 -0.00056 0.00729 -0.01140
O16 -0.00002 -0.00943 -0.00467
O17 0.00008 -0.01531 0.00018
O18 0.00077 0.01479 0.00462
O19 -0.00011 0.00239 0.00846
O20 0.00001 -0.00221 -0.00029
O21 0.00003 0.00254 0.00023
O22 -0.00393 0.15649 -0.02546
O23 -0.00043 -0.03442 0.00687
O24 -0.00015 -0.00185 -0.00043
Na1 0.00001 0.00132 -0.00230
Na2 0.00004 -0.00325 -0.00097
Na3 -0.00023 0.00062 0.00305
Na4 0.00005 -0.00035 0.00019
Na5 -0.00007 -0.00270 -0.00024
Na6 -0.00001 -0.00167 -0.00021
Na7 0.00010 -0.00114 -0.00179
Na8 -0.00002 -0.00389 0.00373
Na9 -0.00018 0.00440 0.00229
Na10 0.00382 -0.01591 -0.00156
Na11 0.00007 0.00331 -0.00716
Na12 0.00007 -0.00215 -0.00141
Fe1 -0.00010 0.00114 -0.00378
Fe2 0.00007 0.00405 -0.00310
Fe3 -0.00007 0.00089 -0.00145
Fe4 -0.00051 -0.00898 -0.00608
Fe5 0.00009 -0.00256 0.00258
Fe6 -0.00009 0.00208 -0.00308
Fe7 0.00002 0.00227 0.00062
Fe8 -0.00282 -0.04239 -0.02732
Fe9 0.00005 0.00958 0.00606
Fe10 0.00000 -0.00168 -0.00810
Fe11 -0.00002 0.00488 -0.00587
Fe12 0.00195 -0.07923 0.04752
Cu1 0.00013 0.00153 -0.00040
Cu2 0.00001 0.00090 0.00280
Cu3 -0.00036 0.00245 -0.00281
Cu4 -0.00014 0.00055 -0.00106
Cu5 -0.00019 -0.00201 -0.00026
Cu6 0.00002 0.00501 0.00044
Cu7 0.00024 -0.00017 -0.00032
Cu8 0.00000 -0.00119 0.00293
Cu9 0.00010 -0.00037 -0.00337
Cu10 -0.00010 0.00138 -0.00126
Cu11 -0.00004 -0.00033 0.00063
Cu12 -0.00023 0.01067 0.00206

O22 moved by -0.00005 -0.00382 0.01450
O1 0.00005 -0.00190 0.00301
O2 0.00007 -0.00177 0.00919
O3 -0.00014 -0.00403 0.00772
O4 0.00004 -0.00068 0.00252
O5 0.00008 0.00097 0.00089
O6 0.00008 -0.00421 0.00944
O7 0.00058 0.00280 0.01267
O8 -0.00010 -0.00180 0.00090
O9 0.00003 -0.00283 0.00182
O10 -0.00007 -0.00308 0.00580
O11 0.00022 -0.00225 0.00467
O12 -0.00009 0.00105 0.00181
O13 0.00006 0.00543 -0.00085
O14 0.00167 -0.00782 0.02253
O15 -0.00093 0.01744 0.01704
O16 0.00000 -0.00269 -0.00424
O17 0.00002 -0.00606 -0.00447
O18 -0.00057 -0.00871 0.03157
O19 -0.00010 -0.00698 0.00765
O20 0.00001 0.00156 -0.00112
O21 0.00004 0.00344 0.00383
O22 -0.00966 0.06302 -0.19438
O23 0.00079 -0.01893 -0.01713
O24 -0.00015 0.00083 0.00294
Na1 -0.00001 0.00454 -0.00215
Na2 0.00004 -0.00337 -0.00084
Na3 -0.00026 -0.00432 -0.00146
Na4 0.00005 0.00110 -0.00061
Na5 -0.00007 -0.00352 -0.00070
Na6 -0.00001 -0.00106 -0.00177
Na7 0.00010 -0.00264 -0.00220
Na8 -0.00004 -0.00466 -0.00323
Na9 0.00014 -0.00316 0.00461
Na10 -0.00113 0.00147 0.01943
Na11 -0.00019 0.00733 0.00442
Na12 0.00007 -0.00247 -0.00163
Fe1 -0.00009 0.00162 -0.00338
Fe2 0.00007 0.00682 -0.00880
Fe3 -0.00007 0.00133 -0.00370
Fe4 0.00027 0.00221 -0.02102
Fe5 0.00009 -0.00300 -0.00177
Fe6 -0.00012 0.00411 -0.01076
Fe7 0.00001 -0.00373 -0.00513
Fe8 0.00833 0.00399 0.05092
Fe9 0.00002 -0.00096 0.00764
Fe10 -0.00009 0.00988 -0.01796
Fe11 -0.00004 0.00198 -0.00074
Fe12 0.00159 -0.04992 0.07880
Cu1 0.00013 0.00232 0.00007
Cu2 0.00001 0.00133 0.00309
Cu3 -0.00039 0.00009 -0.00502
Cu4 -0.00014 0.00077 -0.00089
Cu5 -0.00019 -0.00238 -0.00045
Cu6 0.00002 0.00261 -0.00037
Cu7 0.00024 0.00019 -0.00032
Cu8 0.00001 -0.00251 0.00210
Cu9 0.00009 -0.00050 -0.00309
Cu10 -0.00010 0.00400 -0.00121
Cu11 -0.00004 -0.00001 0.00054
Cu12 -0.00018 0.00776 0.00377

O22 moved by 0.00005 0.00382 -0.01450
O1 0.00006 0.00154 -0.00018
O2 0.00010 0.00232 -0.00669
O3 -0.00013 0.00397 -0.00246
O4 0.00004 0.00136 0.00018
O5 0.00008 0.00116 -0.00264
O6 0.00008 0.00053 -0.00790
O7 0.00038 -0.00493 -0.01125
O8 -0.00010 -0.00164 -0.00158
O9 0.00004 0.00620 0.00114
O10 -0.00007 -0.00045 -0.00534
O11 0.00024 -0.00372 -0.00678
O12 -0.00008 0.00498 0.00107
O13 0.00001 -0.00584 0.00227
O14 -0.00059 0.00446 -0.02539
O15 0.00057 -0.01804 -0.01599
O16 -0.00001 -0.00450 0.00048
O17 -0.00007 0.00639 0.00465
O18 0.00051 0.01117 -0.03472
O19 -0.00012 0.02263 -0.00630
O20 0.00000 0.00567 0.00151
O21 0.00003 -0.00145 0.00083
O22 0.01074 -0.05638 0.18731
O23 -0.00043 0.01436 0.01939
O24 -0.00015 -0.00100 0.00293
Na1 0.00000 -0.00304 0.00198
Na2 0.00004 -0.00528 -0.00124
Na3 -0.00014 0.00526 0.00529
Na4 0.00005 -0.00091 0.00245
Na5 -0.00007 -0.00378 -0.00039
Na6 -0.00001 0.00006 0.00219
Na7 0.00010 -0.00240 -0.00237
Na8 -0.00002 0.00381 0.00524
Na9 -0.00034 0.00498 -0.00475
Na10 0.00132 -0.00176 -0.01862
Na11 -0.00002 -0.00332 -0.00535
Na12 0.00006 -0.00458 -0.00175
Fe1 -0.00011 -0.00341 0.00067
Fe2 0.00008 0.00173 0.00804
Fe3 -0.00007 -0.00052 0.00134
Fe4 -0.00051 0.00362 0.02194
Fe5 0.00009 -0.00122 0.00217
Fe6 -0.00010 0.00247 0.01069
Fe7 0.00002 0.00214 -0.00660
Fe8 -0.00976 -0.00126 -0.05471
Fe9 0.00001 -0.00178 -0.00586
Fe10 0.00001 -0.01035 0.01234
Fe11 -0.00007 -0.00606 -0.00221
Fe12 -0.00114 0.03783 -0.06735
Cu1 0.00013 0.00041 -0.00140
Cu2 0.00000 0.00102 0.00266
Cu3 -0.00032 0.00590 0.00056
Cu4 -0.00014 0.00071 -0.00145
Cu5 -0.00018 -0.00089 0.00038
Cu6 0.00002 0.00266 -0.00068
Cu7 0.00024 0.00015 0.00012
Cu8 0.00001 -0.00482 0.00200
Cu9 0.00009 -0.00002 -0.00342
Cu10 -0.00010 -0.00581 -0.00159
Cu11 -0.00005 0.00039 0.00071
Cu12 -0.00018 -0.00067 0.00442

O23 moved by 0.01500 0.00000 0.00000
O1 0.00005 -0.00019 0.00140
O2 0.00042 0.00026 0.00123
O3 0.00004 -0.00001 0.00263
O4 0.00004 0.00035 0.00135
O5 0.00008 0.00105 -0.00087
O6 0.00005 -0.00194 0.00087
O7 0.00052 -0.00105 0.00078
O8 -0.00010 -0.00172 -0.00032
O9 0.00003 0.00171 0.00145
O10 -0.00005 -0.00178 0.00025
O11 0.00025 -0.00296 -0.00103
O12 -0.00008 0.00303 0.00142
O13 0.00003 -0.00011 0.00082
O14 -0.00039 -0.00133 -0.00106
O15 0.00075 -0.00101 0.00107
O16 0.00012 -0.00352 -0.00185
O17 0.00000 0.00033 0.00007
O18 0.00472 0.00108 -0.00191
O19 0.00844 0.00784 0.00068
O20 0.00000 0.00368 0.00020
O21 0.00003 0.00097 0.00236
O22 0.00907 0.00141 -0.00054
O23 -0.09039 -0.00434 0.00086
O24 -0.00016 -0.00007 0.00298
Na1 -0.00001 0.00078 -0.00006
Na2 0.00004 -0.00433 -0.00103
Na3 -0.00016 0.00042 0.00187
Na4 0.00005 0.00012 0.00092
Na5 -0.00007 -0.00366 -0.00055
Na6 -0.00001 -0.00048 0.00021
Na7 0.00009 -0.00253 -0.00229
Na8 -0.00005 -0.00038 0.00097
Na9 0.02463 0.00061 -0.00011
Na10 0.00021 -0.00035 0.00020
Na11 -0.00009 0.00162 -0.00014
Na12 0.00006 -0.00353 -0.00170
Fe1 -0.00010 -0.00091 -0.00132
Fe2 0.00007 0.00426 -0.00039
Fe3 -0.00007 0.00041 -0.00118
Fe4 0.00011 0.00317 0.00048
Fe5 0.00009 -0.00210 0.00017
Fe6 -0.00011 0.00329 -0.00010
Fe7 0.00002 -0.00083 -0.00594
Fe8 0.00341 0.00197 -0.00324
Fe9 0.00003 -0.00150 0.00084
Fe10 -0.00057 -0.00026 -0.00276
Fe11 -0.00005 -0.00211 -0.00142
Fe12 0.03189 -0.00152 0.00351
Cu1 -0.00008 0.00136 -0.00067
Cu2 0.00002 0.00118 0.00288
Cu3 -0.00034 0.00296 -0.00226
Cu4 -0.00020 0.00074 -0.00116
Cu5 -0.00012 -0.00165 -0.00004
Cu6 -0.00043 0.00261 -0.00053
Cu7 0.00023 0.00017 -0.00010
Cu8 -0.00005 -0.00369 0.00203
Cu9 -0.00030 -0.00027 -0.00325
Cu10 0.00135 -0.00092 -0.00141
Cu11 0.00082 0.00020 0.00062
Cu12 0.00628 0.00353 0.00410

O23 moved by -0.01500 0.00000 0.00000
O1 0.00006 -0.00016 0.00142
O2 -0.00025 0.00029 0.00124
O3 -0.00031 -0.00004 0.00261
O4 0.00004 0.00034 0.00135
O5 0.00008 0.00108 -0.00088
O6 0.00012 -0.00174 0.00064
O7 0.00045 -0.00111 0.00057
O8 -0.00010 -0.00171 -0.00034
O9 0.00005 0.00168 0.00150
O10 -0.00009 -0.00175 0.00018
O11 0.00021 -0.00302 -0.00111
O12 -0.00008 0.00301 0.00145
O13 0.00004 -0.00021 0.00069
O14 0.00155 -0.00204 -0.00176
O15 -0.00095 0.00051 -0.00002
O16 -0.00014 -0.00359 -0.00187
O17 -0.00005 0.00015 0.00009
O18 -0.00477 0.00129 -0.00193
O19 -0.00865 0.00779 0.00093
O20 0.00001 0.00360 0.00020
O21 0.00004 0.00100 0.00232
O22 -0.00860 -0.00160 -0.00265
O23 0.09082 -0.00349 0.00034
O24 -0.00014 -0.00008 0.00293
Na1 0.00000 0.00070 -0.00011
Na2 0.00004 -0.00433 -0.00104
Na3 -0.00024 0.00054 0.00197
Na4 0.00005 0.00007 0.00092
Na5 -0.00007 -0.00365 -0.00054
Na6 -0.00002 -0.00051 0.00022
Na7 0.00011 -0.00252 -0.00228
Na8 -0.00001 -0.00043 0.00102
Na9 -0.02485 0.00034 -0.00156
Na10 -0.00002 -0.00023 0.00048
Na11 -0.00012 0.00176 -0.00034
Na12 0.00007 -0.00352 -0.00169
Fe1 -0.00010 -0.00090 -0.00138
Fe2 0.00008 0.00427 -0.00034
Fe3 -0.00007 0.00039 -0.00117
Fe4 -0.00040 0.00267 0.00058
Fe5 0.00009 -0.00212 0.00021
Fe6 -0.00011 0.00330 0.00009
Fe7 0.00001 -0.00080 -0.00585
Fe8 -0.00430 0.00221 0.00066
Fe9 0.00000 -0.00135 0.00089
Fe10 0.00050 -0.00029 -0.00279
Fe11 -0.00007 -0.00203 -0.00149
Fe12 -0.03164 -0.00073 0.00547
Cu1 0.00034 0.00138 -0.00066
Cu2 -0.00001 0.00118 0.00288
Cu3 -0.00037 0.00303 -0.00219
Cu4 -0.00007 0.00074 -0.00118
Cu5 -0.00025 -0.00161 -0.00003
Cu6 0.00047 0.00265 -0.00054
Cu7 0.00024 0.00018 -0.00008
Cu8 0.00007 -0.00367 0.00205
Cu9 0.00048 -0.00028 -0.00325
Cu10 -0.00155 -0.00089 -0.00140
Cu11 -0.00092 0.00023 0.00062
Cu12 -0.00664 0.00407 0.00393

O23 moved by -0.00146 0.01493 -0.00002
O1 0.00006 0.00096 0.00155
O2 0.00005 -0.00374 0.00649
O3 -0.00015 -0.00586 0.00453
O4 0.00004 0.00188 0.00187
O5 0.00008 0.00192 0.00021
O6 0.00013 -0.00120 -0.00314
O7 0.00045 -0.00481 -0.00685
O8 -0.00010 0.00035 0.00095
O9 0.00004 0.00433 0.00118
O10 -0.00007 -0.00258 0.00025
O11 0.00023 -0.00681 -0.00259
O12 -0.00008 0.00524 0.00168
O13 0.00005 0.00659 0.00260
O14 0.00074 0.00129 -0.01158
O15 -0.00127 -0.00572 -0.01231
O16 -0.00001 0.00144 -0.00030
O17 -0.00002 0.00674 0.00051
O18 -0.00026 0.01043 0.03241
O19 -0.00091 -0.01241 0.00155
O20 0.00001 0.00714 0.00059
O21 0.00004 0.00383 0.00484
O22 0.00113 0.03184 -0.01035
O23 0.00888 -0.17472 -0.01323
O24 -0.00015 0.00228 0.00418
Na1 0.00000 -0.00104 0.00077
Na2 0.00004 -0.00549 -0.00149
Na3 -0.00021 0.00371 0.00437
Na4 0.00005 -0.00047 0.00094
Na5 -0.00007 -0.00470 -0.00069
Na6 -0.00001 -0.00101 -0.00123
Na7 0.00010 -0.00403 -0.00254
Na8 -0.00003 -0.00399 -0.00316
Na9 -0.00214 0.01681 0.01149
Na10 0.00005 -0.00792 -0.00243
Na11 -0.00010 -0.00419 0.00231
Na12 0.00007 -0.00417 -0.00180
Fe1 -0.00010 -0.00277 -0.00123
Fe2 0.00007 0.00807 -0.00260
Fe3 -0.00007 -0.00084 -0.00205
Fe4 -0.00051 0.00175 0.01314
Fe5 0.00009 -0.00408 -0.00233
Fe6 -0.00010 0.00501 0.00383
Fe7 0.00000 -0.00552 -0.00757
Fe8 -0.00029 0.00576 0.01719
Fe9 -0.00001 -0.00742 -0.00009
Fe10 -0.00001 0.01558 -0.01573
Fe11 -0.00007 -0.00581 -0.00093
Fe12 -0.00420 0.05476 0.00823
Cu1 0.00015 0.00336 -0.00026
Cu2 0.00000 0.00150 0.00320
Cu3 -0.00032 0.00508 -0.00054
Cu4 -0.00013 0.00105 -0.00217
Cu5 -0.00019 0.00042 0.00053
Cu6 0.00007 0.00186 -0.00275
Cu7 0.00024 0.00139 0.00096
Cu8 0.00001 -0.00637 0.00202
Cu9 0.00013 -0.00214 -0.00212
Cu10 -0.00024 0.00482 -0.00223
Cu11 -0.00013 0.00535 -0.00126
Cu12 -0.00098 0.06739 -0.01680

O23 moved by 0.00146 -0.01493 0.00002
O1 0.00005 -0.00132 0.00127
O2 0.00012 0.00429 -0.00407
O3 -0.00012 0.00585 0.00067
O4 0.00004 -0.00120 0.00082
O5 0.00008 0.00020 -0.00197
O6 0.00004 -0.00248 0.00466
O7 0.00053 0.00267 0.00825
O8 -0.00010 -0.00379 -0.00162
O9 0.00003 -0.00094 0.00177
O10 -0.00007 -0.00095 0.00017
O11 0.00023 0.00085 0.00046
O12 -0.00009 0.00081 0.00119
O13 0.00002 -0.00696 -0.00109
O14 0.00043 -0.00470 0.00879
O15 0.00105 0.00515 0.01345
O16 0.00000 -0.00857 -0.00344
O17 -0.00003 -0.00629 -0.00035
O18 0.00021 -0.00779 -0.03581
O19 0.00070 0.02842 -0.00041
O20 0.00000 0.00012 -0.00020
O21 0.00003 -0.00188 -0.00017
O22 -0.00066 -0.03184 0.00720
O23 -0.00794 0.17403 0.01151
O24 -0.00015 -0.00245 0.00172
Na1 -0.00001 0.00253 -0.00094
Na2 0.00004 -0.00318 -0.00059
Na3 -0.00019 -0.00276 -0.00055
Na4 0.00005 0.00067 0.00091
Na5 -0.00007 -0.00260 -0.00040
Na6 -0.00001 0.00004 0.00167
Na7 0.00010 -0.00101 -0.00204
Na8 -0.00003 0.00321 0.00519
Na9 0.00210 -0.01503 -0.01210
Na10 0.00014 0.00737 0.00311
Na11 -0.00011 0.00760 -0.00280
Na12 0.00006 -0.00290 -0.00160
Fe1 -0.00010 0.00097 -0.00146
Fe2 0.00008 0.00046 0.00190
Fe3 -0.00007 0.00164 -0.00030
Fe4 0.00021 0.00412 -0.01213
Fe5 0.00009 -0.00013 0.00271
Fe6 -0.00011 0.00157 -0.00385
Fe7 0.00002 0.00392 -0.00421
Fe8 -0.00058 -0.00112 -0.02018
Fe9 0.00004 0.00460 0.00182
Fe10 -0.00006 -0.01607 0.01030
Fe11 -0.00004 0.00169 -0.00197
Fe12 0.00379 -0.05909 -0.00041
Cu1 0.00010 -0.00064 -0.00108
Cu2 0.00001 0.00085 0.00255
Cu3 -0.00039 0.00092 -0.00391
Cu4 -0.00014 0.00042 -0.00016
Cu5 -0.00019 -0.00370 -0.00060
Cu6 -0.00003 0.00338 0.00174
Cu7 0.00024 -0.00106 -0.00118
Cu8 0.00000 -0.00095 0.00205
Cu9 0.00006 0.00159 -0.00434
Cu10 0.00004 -0.00678 -0.00053
Cu11 0.00004 -0.00502 0.00251
Cu12 0.00055 -0.06670 0.02805

O23 moved by -0.00005 -0.00382 0.01450
O1 0.00005 -0.00094 0.00218
O2 0.00008 0.00112 0.00585
O3 -0.00014 -0.00241 0.00576
O4 0.00004 -0.00013 0.00194
O5 0.00008 0.00120 -0.00015
O6 0.00011 -0.00349 0.00526
O7 0.00052 0.00016 0.00851
O8 -0.00010 -0.00211 -0.00010
O9 0.00004 -0.00007 0.00183
O10 -0.00007 -0.00237 0.00335
O11 0.00023 -0.00236 0.00229
O12 -0.00009 0.00186 0.00174
O13 0.00003 -0.00004 -0.00126
O14 0.00154 -0.00711 0.00361
O15 0.00205 -0.00426 0.01853
O16 -0.00001 -0.00344 -0.00285
O17 -0.00002 -0.00218 -0.00095
O18 -0.00004 0.01613 0.00485
O19 -0.00022 0.00350 0.02460
O20 0.00000 0.00296 0.00027
O21 0.00004 0.00233 0.00231
O22 -0.00142 -0.01401 -0.01882
O23 0.00086 0.03129 -0.12308
O24 -0.00015 -0.00006 0.00212
Na1 0.00000 0.00231 -0.00084
Na2 0.00004 -0.00341 -0.00054
Na3 -0.00019 -0.00304 -0.00200
Na4 0.00005 0.00049 0.00010
Na5 -0.00007 -0.00338 -0.00070
Na6 -0.00001 -0.00110 -0.00073
Na7 0.00010 -0.00223 -0.00204
Na8 -0.00003 -0.00226 0.00113
Na9 0.00031 0.00181 0.01746
Na10 0.00012 0.00051 0.00403
Na11 -0.00013 0.00494 -0.00018
Na12 0.00006 -0.00228 -0.00185
Fe1 -0.00010 0.00030 -0.00234
Fe2 0.00007 0.00549 -0.00540
Fe3 -0.00007 0.00083 -0.00234
Fe4 -0.00017 0.00952 -0.01243
Fe5 0.00009 -0.00255 0.00008
Fe6 -0.00011 0.00403 -0.00598
Fe7 0.00001 -0.00136 -0.00403
Fe8 -0.00200 0.01619 -0.00244
Fe9 0.00001 -0.00033 0.00275
Fe10 -0.00003 -0.00289 -0.01175
Fe11 -0.00005 -0.00039 -0.00161
Fe12 -0.00075 -0.00065 0.05983
Cu1 0.00013 0.00216 -0.00011
Cu2 0.00001 0.00135 0.00276
Cu3 -0.00038 0.00111 -0.00396
Cu4 -0.00013 0.00054 -0.00073
Cu5 -0.00019 -0.00198 -0.00012
Cu6 0.00003 0.00237 0.00014
Cu7 0.00024 0.00008 -0.00066
Cu8 0.00001 -0.00278 0.00173
Cu9 0.00010 -0.00053 -0.00360
Cu10 -0.00012 0.00364 0.00104
Cu11 -0.00004 -0.00069 0.00050
Cu12 -0.00014 -0.04133 0.02705

O23 moved by 0.00005 0.00382 -0.01450
O1 0.00006 0.00059 0.00065
O2 0.00009 -0.00052 -0.00341
O3 -0.00013 0.00238 -0.00054
O4 0.00004 0.00082 0.00076
O5 0.00008 0.00093 -0.00160
O6 0.00006 -0.00017 -0.00377
O7 0.00045 -0.00230 -0.00720
O8 -0.00010 -0.00133 -0.00058
O9 0.00004 0.00347 0.00113
O10 -0.00007 -0.00115 -0.00293
O11 0.00023 -0.00361 -0.00444
O12 -0.00008 0.00419 0.00113
O13 0.00004 -0.00035 0.00276
O14 -0.00038 0.00378 -0.00637
O15 -0.00231 0.00388 -0.01772
O16 -0.00001 -0.00372 -0.00088
O17 -0.00002 0.00261 0.00112
O18 0.00000 -0.01348 -0.00877
O19 0.00000 0.01249 -0.02277
O20 0.00000 0.00430 0.00012
O21 0.00003 -0.00038 0.00235
O22 0.00196 0.01341 0.01617
O23 -0.00049 -0.03362 0.12591
O24 -0.00015 -0.00010 0.00377
Na1 0.00000 -0.00084 0.00067
Na2 0.00004 -0.00525 -0.00154
Na3 -0.00021 0.00402 0.00589
Na4 0.00005 -0.00030 0.00175
Na5 -0.00007 -0.00392 -0.00038
Na6 -0.00001 0.00012 0.00117
Na7 0.00010 -0.00281 -0.00253
Na8 -0.00003 0.00148 0.00091
Na9 -0.00053 -0.00049 -0.01820
Na10 0.00006 -0.00102 -0.00333
Na11 -0.00008 -0.00153 -0.00035
Na12 0.00007 -0.00478 -0.00154
Fe1 -0.00010 -0.00211 -0.00037
Fe2 0.00008 0.00303 0.00469
Fe3 -0.00007 -0.00003 -0.00001
Fe4 -0.00012 -0.00378 0.01356
Fe5 0.00009 -0.00165 0.00031
Fe6 -0.00010 0.00254 0.00599
Fe7 0.00001 -0.00023 -0.00774
Fe8 0.00116 -0.01170 -0.00093
Fe9 0.00001 -0.00247 -0.00101
Fe10 -0.00005 0.00215 0.00627
Fe11 -0.00006 -0.00373 -0.00131
Fe12 0.00101 -0.00448 -0.05396
Cu1 0.00012 0.00057 -0.00122
Cu2 0.00000 0.00099 0.00300
Cu3 -0.00033 0.00489 -0.00048
Cu4 -0.00014 0.00095 -0.00161
Cu5 -0.00018 -0.00128 0.00006
Cu6 0.00002 0.00289 -0.00119
Cu7 0.00024 0.00026 0.00046
Cu8 0.00001 -0.00456 0.00235
Cu9 0.00009 -0.00001 -0.00290
Cu10 -0.00008 -0.00551 -0.00382
Cu11 -0.00005 0.00105 0.00075
Cu12 -0.00021 0.04547 -0.01828

O24 moved by 0.01500 0.00000 0.00000
O1 0.00016 -0.00017 0.00138
O2 0.00016 0.00028 0.00122
O3 -0.00016 0.00000 0.00261
O4 0.00025 0.00033 0.00132
O5 0.00096 0.00113 -0.00098
O6 0.00009 -0.00183 0.00075
O7 0.00048 -0.00106 0.00068
O8 0.00737 -0.00179 -0.00022
O9 0.00006 0.00170 0.00146
O10 -0.00007 -0.00174 0.00021
O11 0.00024 -0.00297 -0.00107
O12 -0.00006 0.00302 0.00141
O13 0.00564 -0.00018 0.00078
O14 0.00058 -0.00168 -0.00140
O15 -0.00011 -0.00026 0.00052
O16 0.00640 -0.00350 -0.00191
O17 0.00025 0.00022 0.00006
O18 -0.00002 0.00124 -0.00189
O19 -0.00010 0.00792 0.00065
O20 0.00013 0.00365 0.00018
O21 0.02121 0.00049 0.00257
O22 0.00025 -0.00030 -0.00144
O23 0.00016 -0.00230 0.00132
O24 -0.13626 0.00033 0.00403
Na1 0.00000 0.00074 -0.00008
Na2 0.00005 -0.00432 -0.00103
Na3 -0.00020 0.00048 0.00192
Na4 0.00005 0.00008 0.00093
Na5 0.00010 -0.00363 -0.00051
Na6 0.00002 -0.00051 0.00021
Na7 0.03312 -0.00143 -0.00160
Na8 0.00001 -0.00039 0.00099
Na9 -0.00011 0.00094 -0.00007
Na10 0.00007 -0.00025 0.00035
Na11 -0.00011 0.00170 -0.00025
Na12 0.00007 -0.00352 -0.00169
Fe1 -0.00011 -0.00091 -0.00131
Fe2 0.00008 0.00425 -0.00035
Fe3 0.00011 0.00042 -0.00109
Fe4 -0.00015 0.00290 0.00054
Fe5 0.01226 -0.00196 -0.00006
Fe6 -0.00011 0.00327 0.00000
Fe7 0.04869 -0.00200 -0.00777
Fe8 -0.00043 0.00203 -0.00135
Fe9 -0.00019 -0.00142 0.00094
Fe10 -0.00003 -0.00030 -0.00275
Fe11 -0.00004 -0.00207 -0.00142
Fe12 0.00015 -0.00282 0.00297
Cu1 0.00015 0.00136 -0.00066
Cu2 0.00001 0.00117 0.00287
Cu3 -0.00035 0.00300 -0.00223
Cu4 -0.00013 0.00073 -0.00117
Cu5 -0.00020 -0.00164 -0.00003
Cu6 -0.00025 0.00260 -0.00053
Cu7 0.00025 0.00017 -0.00010
Cu8 -0.00006 -0.00368 0.00204
Cu9 0.00004 -0.00025 -0.00326
Cu10 -0.00014 -0.00094 -0.00140
Cu11 -0.00003 0.00019 0.00063
Cu12 -0.00016 0.00354 0.00408

O24 moved by -0.01500 0.00000 0.00000
O1 -0.00005 -0.00017 0.00138
O2 0.00001 0.00028 0.00121
O3 -0.00011 0.00000 0.00261
O4 -0.00017 0.00034 0.00131
O5 -0.00080 0.00112 -0.00094
O6 0.00008 -0.00183 0.00075
O7 0.00049 -0.00107 0.00068
O8 -0.00757 -0.00173 -0.00037
O9 0.00002 0.00170 0.00145
O10 -0.00008 -0.00175 0.00021
O11 0.00022 -0.00298 -0.00107
O12 -0.00010 0.00302 0.00141
O13 -0.00557 -0.00011 0.00088
O14 0.00058 -0.00168 -0.00141
O15 -0.00011 -0.00026 0.00052
O16 -0.00642 -0.00341 -0.00220
O17 -0.00030 0.00022 0.00004
O18 -0.00003 0.00124 -0.00190
O19 -0.00012 0.00792 0.00064
O20 -0.00012 0.00366 0.00017
O21 -0.02114 0.00070 0.00253
O22 0.00025 -0.00030 -0.00145
O23 0.00018 -0.00230 0.00131
O24 0.13597 0.00129 0.00564
Na1 0.00000 0.00074 -0.00008
Na2 0.00004 -0.00432 -0.00103
Na3 -0.00020 0.00048 0.00192
Na4 0.00004 0.00008 0.00093
Na5 -0.00023 -0.00363 -0.00052
Na6 -0.00005 -0.00050 0.00021
Na7 -0.03292 -0.00167 -0.00173
Na8 -0.00007 -0.00038 0.00100
Na9 -0.00011 0.00094 -0.00007
Na10 0.00012 -0.00024 0.00036
Na11 -0.00011 0.00171 -0.00025
Na12 0.00006 -0.00353 -0.00169
Fe1 -0.00009 -0.00091 -0.00131
Fe2 0.00006 0.00425 -0.00035
Fe3 -0.00025 0.00040 -0.00110
Fe4 -0.00015 0.00290 0.00054
Fe5 -0.01207 -0.00216 0.00013
Fe6 -0.00011 0.00328 0.00000
Fe7 -0.04869 -0.00296 -0.00904
Fe8 -0.00043 0.00203 -0.00135
Fe9 0.00022 -0.00141 0.00091
Fe10 -0.00004 -0.00030 -0.00274
Fe11 -0.00008 -0.00207 -0.00142
Fe12 0.00014 -0.00282 0.00297
Cu1 0.00010 0.00136 -0.00066
Cu2 0.00000 0.00117 0.00287
Cu3 -0.00036 0.00300 -0.00223
Cu4 -0.00014 0.00073 -0.00117
Cu5 -0.00017 -0.00164 -0.00004
Cu6 0.00029 0.00260 -0.00053
Cu7 0.00022 0.00016 -0.00010
Cu8 0.00008 -0.00369 0.00204
Cu9 0.00014 -0.00025 -0.00326
Cu10 -0.00006 -0.00093 -0.00140
Cu11 -0.00006 0.00019 0.00063
Cu12 -0.00020 0.00354 0.00408

O24 moved by -0.00146 0.01493 -0.00002
O1 0.00004 0.00062 -0.00237
O2 0.00007 0.00624 0.00174
O3 -0.00013 0.00257 0.00282
O4 0.00002 -0.00203 -0.00302
O5 0.00000 0.00461 -0.01182
O6 0.00008 -0.00030 0.00060
O7 0.00050 0.00079 0.00158
O8 -0.00084 -0.01502 -0.00818
O9 0.00004 0.00189 0.00005
O10 -0.00008 0.00155 -0.00039
O11 0.00022 -0.00026 -0.00140
O12 -0.00009 0.00174 -0.00058
O13 -0.00056 0.00263 0.02582
O14 0.00059 -0.00089 -0.00074
O15 -0.00010 0.00058 0.00117
O16 -0.00072 -0.01337 -0.00988
O17 -0.00005 -0.00251 0.00123
O18 -0.00002 0.00525 0.00003
O19 -0.00011 0.01155 0.00175
O20 -0.00002 0.00165 -0.00077
O21 -0.00206 0.03987 -0.00519
O22 0.00033 0.00149 -0.00003
O23 0.00018 0.00007 0.00195
O24 0.01246 -0.19029 -0.00463
Na1 0.00000 -0.00009 0.00017
Na2 0.00004 -0.00249 -0.00015
Na3 -0.00020 -0.00006 0.00156
Na4 0.00005 -0.00203 0.00192
Na5 -0.00008 -0.00039 -0.00164
Na6 -0.00002 -0.00533 0.00175
Na7 -0.00318 0.02377 0.01201
Na8 -0.00004 -0.00562 -0.00244
Na9 -0.00010 0.00022 -0.00022
Na10 0.00008 -0.00197 -0.00198
Na11 -0.00010 0.00136 -0.00102
Na12 0.00007 -0.00249 -0.00110
Fe1 -0.00010 -0.00087 0.00281
Fe2 0.00008 0.00029 0.00082
Fe3 -0.00008 0.00267 0.00776
Fe4 -0.00013 0.00170 -0.00011
Fe5 -0.00102 0.06207 -0.02203
Fe6 -0.00010 0.00070 0.00059
Fe7 -0.00396 0.06774 0.01625
Fe8 -0.00056 0.00121 -0.00239
Fe9 0.00007 0.00925 -0.00132
Fe10 -0.00003 -0.00492 -0.00446
Fe11 -0.00005 -0.00092 -0.00030
Fe12 0.00016 -0.00610 0.00131
Cu1 0.00012 0.00030 -0.00115
Cu2 0.00001 0.00042 0.00295
Cu3 -0.00037 0.00272 -0.00245
Cu4 -0.00013 0.00265 0.00020
Cu5 -0.00019 -0.00314 0.00006
Cu6 0.00007 0.00118 0.00016
Cu7 0.00023 0.00279 -0.00013
Cu8 0.00002 -0.00303 0.00348
Cu9 0.00010 0.00001 -0.00338
Cu10 -0.00009 -0.00236 -0.00177
Cu11 -0.00005 0.00008 0.00040
Cu12 -0.00018 0.00237 0.00411

O24 moved by 0.00146 -0.01493 0.00002
O1 0.00007 -0.00098 0.00520
O2 0.00010 -0.00569 0.00067
O3 -0.00014 -0.00258 0.00239
O4 0.00006 0.00272 0.00572
O5 0.00016 -0.00254 0.01014
O6 0.00009 -0.00338 0.00091
O7 0.00047 -0.00292 -0.00022
O8 0.00064 0.01170 0.00744
O9 0.00004 0.00149 0.00292
O10 -0.00007 -0.00508 0.00081
O11 0.00023 -0.00570 -0.00074
O12 -0.00008 0.00430 0.00346
O13 0.00063 -0.00294 -0.02446
O14 0.00057 -0.00246 -0.00205
O15 -0.00012 -0.00109 -0.00012
O16 0.00069 0.00606 0.00618
O17 0.00000 0.00294 -0.00104
O18 -0.00002 -0.00274 -0.00384
O19 -0.00010 0.00432 -0.00047
O20 0.00002 0.00561 0.00118
O21 0.00228 -0.03874 0.00999
O22 0.00017 -0.00206 -0.00285
O23 0.00016 -0.00466 0.00067
O24 -0.01311 0.19283 0.00686
Na1 0.00000 0.00157 -0.00034
Na2 0.00004 -0.00617 -0.00193
Na3 -0.00020 0.00102 0.00228
Na4 0.00005 0.00222 -0.00007
Na5 -0.00005 -0.00691 0.00055
Na6 -0.00001 0.00438 -0.00132
Na7 0.00301 -0.02780 -0.01550
Na8 -0.00002 0.00484 0.00451
Na9 -0.00011 0.00166 0.00008
Na10 0.00011 0.00141 0.00265
Na11 -0.00011 0.00204 0.00050
Na12 0.00006 -0.00455 -0.00230
Fe1 -0.00010 -0.00093 -0.00553
Fe2 0.00007 0.00823 -0.00152
Fe3 -0.00006 -0.00189 -0.01013
Fe4 -0.00016 0.00411 0.00117
Fe5 0.00111 -0.06903 0.02614
Fe6 -0.00011 0.00588 -0.00060
Fe7 0.00463 -0.06930 -0.02925
Fe8 -0.00030 0.00285 -0.00031
Fe9 -0.00004 -0.01205 0.00297
Fe10 -0.00004 0.00432 -0.00099
Fe11 -0.00006 -0.00319 -0.00264
Fe12 0.00012 0.00043 0.00465
Cu1 0.00013 0.00241 -0.00018
Cu2 0.00001 0.00193 0.00281
Cu3 -0.00034 0.00328 -0.00200
Cu4 -0.00014 -0.00117 -0.00253
Cu5 -0.00018 -0.00014 -0.00013
Cu6 -0.00002 0.00403 -0.00109
Cu7 0.00024 -0.00243 -0.00007
Cu8 0.00000 -0.00432 0.00062
Cu9 0.00009 -0.00051 -0.00315
Cu10 -0.00011 0.00048 -0.00103
Cu11 -0.00005 0.00029 0.00087
Cu12 -0.00018 0.00471 0.00406

O24 moved by -0.00005 -0.00382 0.01450
O1 0.00005 -0.00332 0.00996
O2 0.00009 -0.00344 -0.00068
O3 -0.00013 -0.00136 0.00202
O4 0.00005 0.00200 0.01159
O5 0.00006 -0.00873 0.01042
O6 0.00009 -0.00380 0.00171
O7 0.00048 -0.00217 0.00112
O8 -0.00005 -0.00575 0.03176
O9 0.00004 -0.00026 0.00755
O10 -0.00007 -0.00583 0.00024
O11 0.00023 -0.00518 -0.00076
O12 -0.00008 0.00300 0.00737
O13 0.00000 0.01978 0.02244
O14 0.00058 -0.00162 -0.00021
O15 -0.00010 -0.00034 0.00107
O16 0.00009 -0.01627 0.02337
O17 -0.00003 -0.00102 0.00835
O18 -0.00003 0.00272 -0.00445
O19 -0.00011 0.00830 -0.00085
O20 0.00001 -0.00011 0.00515
O21 0.00002 -0.01700 -0.02717
O22 0.00031 0.00255 -0.00092
O23 0.00019 -0.00170 0.00064
O24 -0.00034 0.04669 -0.18184
Na1 0.00000 0.00196 -0.00152
Na2 0.00004 -0.00686 -0.00324
Na3 -0.00020 0.00081 0.00196
Na4 0.00005 0.00362 -0.00030
Na5 -0.00007 -0.01011 -0.00567
Na6 -0.00002 0.00444 0.00143
Na7 0.00002 0.00179 0.01153
Na8 -0.00002 -0.00089 0.00685
Na9 -0.00010 0.00102 0.00006
Na10 0.00006 -0.00392 -0.00095
Na11 -0.00010 0.00102 -0.00226
Na12 0.00006 -0.00384 -0.00268
Fe1 -0.00010 0.00117 -0.01241
Fe2 0.00007 0.00757 0.00000
Fe3 -0.00006 0.00623 -0.02045
Fe4 -0.00015 0.00378 -0.00093
Fe5 -0.00006 -0.03785 0.05928
Fe6 -0.00011 0.00601 -0.00117
Fe7 0.00032 -0.00362 0.06263
Fe8 -0.00053 0.00146 -0.00218
Fe9 0.00002 0.00237 -0.01536
Fe10 -0.00004 0.00098 0.00042
Fe11 -0.00005 0.00114 -0.01072
Fe12 0.00017 -0.00463 0.00494
Cu1 0.00013 0.00211 -0.00073
Cu2 0.00001 0.00289 0.00327
Cu3 -0.00036 0.00307 -0.00207
Cu4 -0.00013 0.00211 -0.00154
Cu5 -0.00019 -0.00086 -0.00015
Cu6 0.00001 0.01011 0.00120
Cu7 0.00024 -0.00072 0.00016
Cu8 0.00000 -0.00193 0.00213
Cu9 0.00009 -0.00080 -0.00375
Cu10 -0.00010 -0.00080 -0.00110
Cu11 -0.00004 0.00038 0.00082
Cu12 -0.00018 0.00377 0.00461

O24 moved by 0.00005 0.00382 -0.01450
O1 0.00006 0.00292 -0.00708
O2 0.00008 0.00401 0.00308
O3 -0.00014 0.00135 0.00318
O4 0.00003 -0.00130 -0.00880
O5 0.00010 0.01070 -0.01209
O6 0.00008 0.00010 -0.00021
O7 0.00049 0.00002 0.00023
O8 -0.00016 0.00225 -0.03183
O9 0.00003 0.00363 -0.00456
O10 -0.00008 0.00228 0.00017
O11 0.00023 -0.00079 -0.00139
O12 -0.00009 0.00306 -0.00446
O13 0.00007 -0.02045 -0.02106
O14 0.00057 -0.00175 -0.00259
O15 -0.00012 -0.00018 -0.00003
O16 -0.00011 0.00920 -0.02752
O17 -0.00002 0.00144 -0.00817
O18 -0.00001 -0.00021 0.00065
O19 -0.00011 0.00756 0.00212
O20 -0.00001 0.00739 -0.00475
O21 0.00004 0.01907 0.03125
O22 0.00019 -0.00315 -0.00196
O23 0.00015 -0.00289 0.00198
O24 0.00005 -0.03965 0.18417
Na1 0.00000 -0.00046 0.00135
Na2 0.00004 -0.00183 0.00114
Na3 -0.00020 0.00016 0.00188
Na4 0.00005 -0.00339 0.00215
Na5 -0.00006 0.00274 0.00454
Na6 -0.00001 -0.00539 -0.00094
Na7 0.00017 -0.00671 -0.01620
Na8 -0.00004 0.00009 -0.00484
Na9 -0.00011 0.00087 -0.00018
Na10 0.00013 0.00338 0.00162
Na11 -0.00011 0.00240 0.00175
Na12 0.00007 -0.00323 -0.00072
Fe1 -0.00010 -0.00296 0.00964
Fe2 0.00008 0.00096 -0.00067
Fe3 -0.00007 -0.00533 0.01795
Fe4 -0.00014 0.00204 0.00200
Fe5 0.00024 0.02835 -0.05379
Fe6 -0.00010 0.00058 0.00116
Fe7 -0.00028 0.00041 -0.07531
Fe8 -0.00033 0.00261 -0.00053
Fe9 0.00001 -0.00511 0.01708
Fe10 -0.00004 -0.00159 -0.00589
Fe11 -0.00006 -0.00525 0.00777
Fe12 0.00012 -0.00102 0.00101
Cu1 0.00013 0.00061 -0.00060
Cu2 0.00000 -0.00053 0.00249
Cu3 -0.00036 0.00292 -0.00238
Cu4 -0.00014 -0.00063 -0.00081
Cu5 -0.00019 -0.00241 0.00008
Cu6 0.00004 -0.00491 -0.00222
Cu7 0.00024 0.00105 -0.00036
Cu8 0.00002 -0.00545 0.00196
Cu9 0.00009 0.00030 -0.00277
Cu10 -0.00010 -0.00108 -0.00170
Cu11 -0.00005 -0.00001 0.00044
Cu12 -0.00018 0.00331 0.00356

Na1 moved by 0.01500 0.00000 0.00000
O1 0.00188 -0.00024 0.00145
O2 0.00009 0.00028 0.00121
O3 -0.00014 0.00000 0.00261
O4 0.00010 0.00034 0.00135
O5 0.00009 0.00106 -0.00088
O6 0.01826 -0.00169 0.00089
O7 0.00062 -0.00106 0.00069
O8 -0.00010 -0.00172 -0.00034
O9 0.01288 0.00292 0.00254
O10 0.00002 -0.00176 0.00021
O11 0.00021 -0.00297 -0.00107
O12 -0.00003 0.00303 0.00142
O13 0.00004 -0.00019 0.00075
O14 0.00198 -0.00169 -0.00135
O15 -0.00006 -0.00025 0.00053
O16 -0.00001 -0.00357 -0.00186
O17 0.00010 0.00022 0.00010
O18 -0.00002 0.00125 -0.00190
O19 -0.00011 0.00793 0.00064
O20 -0.00003 0.00365 0.00022
O21 0.00003 0.00097 0.00233
O22 0.00026 -0.00030 -0.00145
O23 0.00016 -0.00229 0.00131
O24 -0.00015 -0.00008 0.00295
Na1 -0.04204 -0.00065 -0.00132
Na2 0.00004 -0.00433 -0.00104
Na3 -0.00020 0.00048 0.00192
Na4 0.00260 0.00011 0.00088
Na5 -0.00007 -0.00365 -0.00055
Na6 -0.00002 -0.00049 0.00022
Na7 0.00010 -0.00252 -0.00229
Na8 -0.00003 -0.00039 0.00101
Na9 -0.00011 0.00094 -0.00007
Na10 0.00009 -0.00026 0.00034
Na11 0.00240 0.00169 -0.00018
Na12 0.00007 -0.00353 -0.00170
Fe1 0.00236 -0.00079 -0.00131
Fe2 0.00007 0.00426 -0.00035
Fe3 0.00004 0.00041 -0.00118
Fe4 0.00231 0.00295 0.00054
Fe5 0.00009 -0.00210 0.00019
Fe6 -0.00170 0.00328 -0.00002
Fe7 0.00001 -0.00080 -0.00589
Fe8 -0.00037 0.00204 -0.00137
Fe9 0.00001 -0.00140 0.00086
Fe10 -0.00004 -0.00030 -0.00273
Fe11 -0.00131 -0.00214 -0.00157
Fe12 0.00014 -0.00284 0.00299
Cu1 0.00013 0.00136 -0.00067
Cu2 0.00001 0.00117 0.00288
Cu3 -0.00035 0.00299 -0.00223
Cu4 -0.00013 0.00074 -0.00117
Cu5 -0.00019 -0.00164 -0.00004
Cu6 0.00002 0.00263 -0.00052
Cu7 0.00024 0.00017 -0.00010
Cu8 0.00001 -0.00368 0.00204
Cu9 0.00009 -0.00026 -0.00326
Cu10 -0.00010 -0.00094 -0.00140
Cu11 -0.00005 0.00019 0.00063
Cu12 -0.00018 0.00354 0.00408

Na1 moved by -0.01500 0.00000 0.00000
O1 -0.00177 -0.00020 0.00142
O2 0.00008 0.00028 0.00120
O3 -0.00014 -0.00001 0.00260
O4 -0.00002 0.00034 0.00135
O5 0.00006 0.00106 -0.00087
O6 -0.01810 -0.00298 -0.00040
O7 0.00035 -0.00108 0.00069
O8 -0.00011 -0.00172 -0.00034
O9 -0.01280 0.00129 0.00112
O10 -0.00017 -0.00175 0.00020
O11 0.00025 -0.00300 -0.00110
O12 -0.00014 0.00301 0.00144
O13 0.00003 -0.00018 0.00075
O14 -0.00083 -0.00148 -0.00154
O15 -0.00016 -0.00025 0.00051
O16 -0.00001 -0.00358 -0.00187
O17 -0.00015 0.00022 0.00007
O18 -0.00002 0.00125 -0.00190
O19 -0.00011 0.00793 0.00064
O20 0.00004 0.00363 0.00019
O21 0.00003 0.00098 0.00233
O22 0.00024 -0.00028 -0.00144
O23 0.00017 -0.00230 0.00131
O24 -0.00015 -0.00008 0.00295
Na1 0.04204 0.00223 0.00152
Na2 0.00004 -0.00433 -0.00104
Na3 -0.00020 0.00048 0.00192
Na4 -0.00250 0.00010 0.00087
Na5 -0.00007 -0.00365 -0.00055
Na6 -0.00001 -0.00049 0.00022
Na7 0.00010 -0.00252 -0.00229
Na8 -0.00003 -0.00039 0.00101
Na9 -0.00010 0.00094 -0.00007
Na10 0.00009 -0.00027 0.00034
Na11 -0.00261 0.00169 -0.00023
Na12 0.00006 -0.00352 -0.00169
Fe1 -0.00256 -0.00089 -0.00135
Fe2 0.00007 0.00425 -0.00034
Fe3 -0.00018 0.00041 -0.00119
Fe4 -0.00260 0.00272 0.00048
Fe5 0.00009 -0.00210 0.00019
Fe6 0.00148 0.00334 0.00009
Fe7 0.00001 -0.00080 -0.00589
Fe8 -0.00049 0.00202 -0.00132
Fe9 0.00002 -0.00141 0.00088
Fe10 -0.00004 -0.00030 -0.00273
Fe11 0.00120 -0.00202 -0.00141
Fe12 0.00014 -0.00283 0.00297
Cu1 0.00013 0.00136 -0.00066
Cu2 0.00001 0.00117 0.00288
Cu3 -0.00036 0.00300 -0.00222
Cu4 -0.00014 0.00074 -0.00117
Cu5 -0.00019 -0.00163 -0.00003
Cu6 0.00002 0.00263 -0.00052
Cu7 0.00024 0.00017 -0.00010
Cu8 0.00001 -0.00367 0.00205
Cu9 0.00009 -0.00026 -0.00326
Cu10 -0.00010 -0.00094 -0.00140
Cu11 -0.00005 0.00019 0.00063
Cu12 -0.00018 0.00354 0.00408

Na1 moved by -0.00146 0.01493 -0.00002
O1 -0.00014 0.00038 0.00415
O2 0.00008 0.00143 0.00088
O3 -0.00013 -0.00055 0.00154
O4 0.00003 -0.00460 0.00339
O5 0.00008 0.00131 0.00318
O6 -0.00104 0.01149 0.00379
O7 0.00045 -0.00690 -0.00402
O8 -0.00010 -0.00378 0.00218
O9 -0.00048 0.01319 0.00150
O10 -0.00009 0.00169 -0.00302
O11 0.00024 -0.00585 -0.00600
O12 -0.00009 -0.00210 -0.00167
O13 0.00004 0.00070 0.00065
O14 0.00048 0.00866 -0.00624
O15 0.00002 -0.00513 0.00254
O16 -0.00001 -0.00482 -0.00286
O17 -0.00003 0.00372 -0.00324
O18 -0.00003 0.00167 -0.00079
O19 -0.00011 0.00741 0.00107
O20 0.00001 0.00095 -0.00558
O21 0.00003 0.00150 0.00385
O22 0.00040 -0.00084 0.00232
O23 0.00021 -0.00409 0.00246
O24 -0.00015 -0.00091 0.00397
Na1 0.00264 -0.08270 -0.00904
Na2 0.00004 -0.00190 -0.00078
Na3 -0.00019 0.00233 0.00260
Na4 -0.00020 -0.00607 -0.00500
Na5 -0.00007 -0.00201 -0.00069
Na6 -0.00001 -0.00226 -0.00062
Na7 0.00010 -0.00163 -0.00243
Na8 -0.00003 -0.00142 0.00047
Na9 -0.00011 0.00219 -0.00054
Na10 0.00008 -0.00180 -0.00058
Na11 -0.00034 -0.00355 -0.00706
Na12 0.00007 -0.00146 -0.00047
Fe1 -0.00028 0.02187 -0.00109
Fe2 0.00008 0.00337 0.00267
Fe3 -0.00007 0.00503 -0.00888
Fe4 -0.00029 0.02733 0.00208
Fe5 0.00010 -0.00138 -0.00315
Fe6 0.00001 0.01152 0.01841
Fe7 0.00001 -0.00063 -0.00680
Fe8 -0.00077 0.00444 -0.00555
Fe9 0.00002 -0.00198 0.00404
Fe10 -0.00004 -0.00037 -0.00294
Fe11 0.00003 0.00478 0.01690
Fe12 0.00014 -0.00145 0.00067
Cu1 0.00013 0.00200 -0.00053
Cu2 0.00000 0.00077 0.00279
Cu3 -0.00034 0.00543 -0.00045
Cu4 -0.00014 0.00048 -0.00131
Cu5 -0.00018 -0.00026 0.00057
Cu6 0.00002 0.00349 -0.00033
Cu7 0.00024 -0.00011 0.00001
Cu8 0.00000 -0.00211 0.00319
Cu9 0.00009 -0.00029 -0.00337
Cu10 -0.00010 -0.00069 -0.00143
Cu11 -0.00004 0.00001 0.00042
Cu12 -0.00018 0.00456 0.00414

Na1 moved by 0.00146 -0.01493 0.00002
O1 0.00025 -0.00006 -0.00171
O2 0.00009 -0.00086 0.00153
O3 -0.00014 0.00053 0.00366
O4 0.00005 0.00528 -0.00068
O5 0.00008 0.00081 -0.00493
O6 0.00138 -0.01564 -0.00280
O7 0.00053 0.00477 0.00541
O8 -0.00010 0.00034 -0.00285
O9 0.00043 -0.00924 0.00192
O10 -0.00006 -0.00522 0.00342
O11 0.00022 -0.00013 0.00384
O12 -0.00008 0.00814 0.00451
O13 0.00003 -0.00107 0.00086
O14 0.00066 -0.01339 0.00425
O15 -0.00024 0.00460 -0.00152
O16 0.00000 -0.00232 -0.00087
O17 -0.00002 -0.00327 0.00342
O18 -0.00002 0.00083 -0.00300
O19 -0.00011 0.00845 0.00021
O20 0.00000 0.00634 0.00600
O21 0.00003 0.00045 0.00081
O22 0.00010 0.00025 -0.00520
O23 0.00013 -0.00051 0.00017
O24 -0.00015 0.00075 0.00192
Na1 -0.00268 0.08479 0.00847
Na2 0.00004 -0.00676 -0.00130
Na3 -0.00021 -0.00137 0.00124
Na4 0.00029 0.00618 0.00692
Na5 -0.00007 -0.00529 -0.00040
Na6 -0.00001 0.00128 0.00106
Na7 0.00010 -0.00341 -0.00214
Na8 -0.00003 0.00064 0.00155
Na9 -0.00010 -0.00030 0.00041
Na10 0.00011 0.00127 0.00126
Na11 0.00013 0.00703 0.00649
Na12 0.00006 -0.00559 -0.00292
Fe1 0.00006 -0.02329 -0.00162
Fe2 0.00007 0.00515 -0.00334
Fe3 -0.00006 -0.00422 0.00652
Fe4 0.00002 -0.02192 -0.00096
Fe5 0.00009 -0.00282 0.00353
Fe6 -0.00023 -0.00495 -0.01857
Fe7 0.00001 -0.00097 -0.00499
Fe8 -0.00008 -0.00036 0.00283
Fe9 0.00001 -0.00084 -0.00232
Fe10 -0.00004 -0.00024 -0.00253
Fe11 -0.00013 -0.00888 -0.01967
Fe12 0.00014 -0.00420 0.00528
Cu1 0.00013 0.00072 -0.00080
Cu2 0.00001 0.00158 0.00296
Cu3 -0.00037 0.00056 -0.00400
Cu4 -0.00013 0.00100 -0.00103
Cu5 -0.00019 -0.00301 -0.00063
Cu6 0.00002 0.00176 -0.00072
Cu7 0.00024 0.00045 -0.00021
Cu8 0.00002 -0.00525 0.00089
Cu9 0.00009 -0.00022 -0.00315
Cu10 -0.00010 -0.00119 -0.00137
Cu11 -0.00005 0.00036 0.00084
Cu12 -0.00018 0.00253 0.00403

Na1 moved by -0.00005 -0.00382 0.01450
O1 0.00007 0.00495 0.00857
O2 0.00009 0.00018 -0.00067
O3 -0.00013 -0.00125 0.00085
O4 0.00004 0.00297 0.00235
O5 0.00008 0.00291 -0.00342
O6 0.00055 -0.00505 0.01670
O7 0.00051 -0.00307 0.00548
O8 -0.00010 -0.00018 -0.00188
O9 0.00047 -0.00291 0.01510
O10 -0.00007 -0.00488 -0.00434
O11 0.00023 -0.00593 -0.00236
O12 -0.00008 0.00164 0.00593
O13 0.00004 -0.00005 -0.00132
O14 0.00063 -0.00650 0.01315
O15 -0.00003 0.00205 0.00107
O16 -0.00001 -0.00467 -0.00390
O17 -0.00001 -0.00307 -0.00487
O18 -0.00002 0.00171 -0.00346
O19 -0.00011 0.00832 -0.00048
O20 0.00000 0.00132 -0.00102
O21 0.00003 0.00141 0.00056
O22 0.00019 0.00202 -0.00390
O23 0.00018 -0.00101 0.00048
O24 -0.00015 0.00037 0.00131
Na1 -0.00086 0.01381 -0.06856
Na2 0.00004 -0.00501 -0.00152
Na3 -0.00020 0.00001 0.00140
Na4 0.00004 -0.00380 0.01535
Na5 -0.00007 -0.00444 -0.00052
Na6 -0.00001 -0.00065 0.00155
Na7 0.00010 -0.00285 -0.00203
Na8 -0.00003 -0.00048 0.00176
Na9 -0.00010 0.00030 0.00011
Na10 0.00010 -0.00068 0.00172
Na11 -0.00009 -0.00344 0.01408
Na12 0.00006 -0.00322 -0.00196
Fe1 -0.00013 -0.00687 -0.01666
Fe2 0.00007 0.00630 0.00321
Fe3 -0.00007 -0.00427 0.00252
Fe4 -0.00023 -0.00321 -0.01413
Fe5 0.00009 -0.00337 0.00322
Fe6 -0.00015 0.01777 0.00775
Fe7 0.00001 -0.00113 -0.00320
Fe8 -0.00045 -0.00060 0.00049
Fe9 0.00002 0.00036 0.00493
Fe10 -0.00004 -0.00043 -0.00053
Fe11 -0.00008 0.01029 0.00430
Fe12 0.00016 -0.00450 0.00535
Cu1 0.00013 0.00195 -0.00058
Cu2 0.00001 0.00144 0.00289
Cu3 -0.00037 0.00312 -0.00242
Cu4 -0.00014 0.00070 -0.00124
Cu5 -0.00018 -0.00068 0.00033
Cu6 0.00002 0.00317 -0.00043
Cu7 0.00024 0.00012 0.00000
Cu8 0.00001 -0.00303 0.00259
Cu9 0.00009 -0.00032 -0.00335
Cu10 -0.00010 -0.00095 -0.00135
Cu11 -0.00005 0.00020 0.00060
Cu12 -0.00018 0.00317 0.00436

Na1 moved by 0.00005 0.00382 -0.01450
O1 0.00004 -0.00479 -0.00614
O2 0.00008 0.00039 0.00309
O3 -0.00014 0.00126 0.00437
O4 0.00004 -0.00228 0.00033
O5 0.00008 -0.00082 0.00166
O6 -0.00038 0.00107 -0.01539
O7 0.00046 0.00091 -0.00413
O8 -0.00010 -0.00327 0.00119
O9 -0.00039 0.00650 -0.01202
O10 -0.00007 0.00143 0.00481
O11 0.00023 -0.00003 0.00018
O12 -0.00009 0.00441 -0.00307
O13 0.00003 -0.00032 0.00281
O14 0.00053 0.00215 -0.01542
O15 -0.00019 -0.00259 -0.00002
O16 -0.00001 -0.00250 0.00015
O17 -0.00004 0.00344 0.00496
O18 -0.00002 0.00080 -0.00033
O19 -0.00011 0.00754 0.00177
O20 0.00000 0.00595 0.00145
O21 0.00003 0.00054 0.00410
O22 0.00031 -0.00258 0.00102
O23 0.00015 -0.00359 0.00215
O24 -0.00015 -0.00054 0.00458
Na1 0.00085 -0.01168 0.06834
Na2 0.00004 -0.00365 -0.00055
Na3 -0.00020 0.00096 0.00244
Na4 0.00005 0.00408 -0.01373
Na5 -0.00007 -0.00286 -0.00057
Na6 -0.00001 -0.00032 -0.00112
Na7 0.00010 -0.00220 -0.00254
Na8 -0.00003 -0.00030 0.00027
Na9 -0.00011 0.00159 -0.00024
Na10 0.00009 0.00013 -0.00102
Na11 -0.00012 0.00673 -0.01437
Na12 0.00007 -0.00383 -0.00143
Fe1 -0.00007 0.00499 0.01407
Fe2 0.00008 0.00218 -0.00393
Fe3 -0.00006 0.00510 -0.00484
Fe4 -0.00006 0.00910 0.01513
Fe5 0.00010 -0.00083 -0.00283
Fe6 -0.00007 -0.01137 -0.00771
Fe7 0.00001 -0.00046 -0.00857
Fe8 -0.00041 0.00465 -0.00323
Fe9 0.00001 -0.00313 -0.00316
Fe10 -0.00004 -0.00018 -0.00495
Fe11 -0.00003 -0.01427 -0.00729
Fe12 0.00012 -0.00116 0.00060
Cu1 0.00013 0.00076 -0.00075
Cu2 0.00001 0.00091 0.00286
Cu3 -0.00035 0.00288 -0.00203
Cu4 -0.00014 0.00078 -0.00109
Cu5 -0.00019 -0.00259 -0.00040
Cu6 0.00002 0.00209 -0.00061
Cu7 0.00024 0.00022 -0.00020
Cu8 0.00001 -0.00433 0.00150
Cu9 0.00009 -0.00020 -0.00317
Cu10 -0.00010 -0.00093 -0.00145
Cu11 -0.00005 0.00018 0.00066
Cu12 -0.00018 0.00390 0.00381

Na2 moved by 0.01500 0.00000 0.00000
O1 0.00022 -0.00019 0.00143
O2 0.00008 0.00028 0.00120
O3 -0.00014 -0.00001 0.00260
O4 0.02427 -0.00026 0.00079
O5 0.00008 0.00105 -0.00090
O6 0.00009 -0.00184 0.00075
O7 0.00049 -0.00107 0.00068
O8 0.00000 -0.00171 -0.00035
O9 0.00007 0.00170 0.00148
O10 -0.00007 -0.00177 0.00021
O11 0.00023 -0.00298 -0.00107
O12 0.00166 0.00311 0.00138
O13 0.00004 -0.00018 0.00075
O14 0.00058 -0.00168 -0.00140
O15 -0.00011 -0.00026 0.00052
O16 -0.00001 -0.00357 -0.00187
O17 -0.00002 0.00022 0.00008
O18 -0.00002 0.00125 -0.00190
O19 -0.00011 0.00793 0.00064
O20 0.00003 0.00364 0.00020
O21 0.00004 0.00098 0.00233
O22 0.00025 -0.00029 -0.00144
O23 0.00017 -0.00230 0.00131
O24 -0.00015 -0.00008 0.00294
Na1 0.00000 0.00074 -0.00008
Na2 -0.03202 -0.00367 -0.00047
Na3 -0.00011 0.00046 0.00192
Na4 0.00005 0.00010 0.00092
Na5 0.00198 -0.00366 -0.00055
Na6 -0.00002 -0.00048 0.00022
Na7 0.00010 -0.00252 -0.00229
Na8 -0.00003 -0.00039 0.00101
Na9 -0.00013 0.00094 -0.00007
Na10 0.00009 -0.00027 0.00034
Na11 -0.00011 0.00170 -0.00025
Na12 0.00192 -0.00354 -0.00164
Fe1 0.00337 -0.00102 -0.00139
Fe2 0.00007 0.00426 -0.00034
Fe3 -0.00178 0.00043 -0.00114
Fe4 -0.00015 0.00291 0.00053
Fe5 0.00008 -0.00211 0.00021
Fe6 -0.00011 0.00329 0.00000
Fe7 0.00001 -0.00080 -0.00588
Fe8 -0.00043 0.00203 -0.00135
Fe9 0.00002 -0.00141 0.00087
Fe10 -0.00004 -0.00030 -0.00273
Fe11 0.00004 -0.00206 -0.00146
Fe12 0.00014 -0.00283 0.00298
Cu1 0.00013 0.00136 -0.00066
Cu2 0.00000 0.00117 0.00288
Cu3 -0.00038 0.00300 -0.00223
Cu4 -0.00016 0.00074 -0.00117
Cu5 -0.00019 -0.00164 -0.00003
Cu6 0.00002 0.00263 -0.00052
Cu7 0.00023 0.00017 -0.00010
Cu8 0.00001 -0.00368 0.00204
Cu9 0.00009 -0.00026 -0.00326
Cu10 -0.00010 -0.00094 -0.00140
Cu11 -0.00004 0.00019 0.00063
Cu12 -0.00018 0.00354 0.00408

Na2 moved by -0.01500 0.00000 0.00000
O1 -0.00011 -0.00019 0.00142
O2 0.00009 0.00028 0.00121
O3 -0.00013 -0.00001 0.00260
O4 -0.02419 -0.00036 0.00069
O5 0.00008 0.00105 -0.00089
O6 0.00008 -0.00184 0.00075
O7 0.00048 -0.00107 0.00068
O8 -0.00021 -0.00171 -0.00035
O9 0.00001 0.00170 0.00148
O10 -0.00007 -0.00177 0.00021
O11 0.00023 -0.00298 -0.00107
O12 -0.00182 0.00304 0.00143
O13 0.00003 -0.00018 0.00075
O14 0.00058 -0.00168 -0.00140
O15 -0.00011 -0.00026 0.00052
O16 -0.00001 -0.00357 -0.00187
O17 -0.00003 0.00022 0.00008
O18 -0.00002 0.00125 -0.00190
O19 -0.00011 0.00793 0.00064
O20 -0.00003 0.00364 0.00020
O21 0.00003 0.00098 0.00233
O22 0.00025 -0.00029 -0.00144
O23 0.00017 -0.00230 0.00131
O24 -0.00015 -0.00008 0.00294
Na1 0.00000 0.00074 -0.00008
Na2 0.03210 -0.00366 -0.00034
Na3 -0.00029 0.00051 0.00192
Na4 0.00005 0.00010 0.00092
Na5 -0.00211 -0.00365 -0.00061
Na6 -0.00001 -0.00048 0.00022
Na7 0.00010 -0.00252 -0.00229
Na8 -0.00003 -0.00039 0.00101
Na9 -0.00008 0.00094 -0.00006
Na10 0.00009 -0.00027 0.00034
Na11 -0.00011 0.00170 -0.00025
Na12 -0.00179 -0.00353 -0.00168
Fe1 -0.00357 -0.00094 -0.00138
Fe2 0.00007 0.00426 -0.00034
Fe3 0.00165 0.00044 -0.00113
Fe4 -0.00015 0.00291 0.00054
Fe5 0.00010 -0.00211 0.00021
Fe6 -0.00011 0.00329 0.00000
Fe7 0.00001 -0.00080 -0.00588
Fe8 -0.00043 0.00203 -0.00135
Fe9 0.00001 -0.00141 0.00087
Fe10 -0.00004 -0.00030 -0.00273
Fe11 -0.00015 -0.00206 -0.00146
Fe12 0.00014 -0.00283 0.00298
Cu1 0.00013 0.00136 -0.00066
Cu2 0.00002 0.00117 0.00288
Cu3 -0.00033 0.00300 -0.00223
Cu4 -0.00011 0.00074 -0.00117
Cu5 -0.00019 -0.00164 -0.00003
Cu6 0.00002 0.00263 -0.00052
Cu7 0.00024 0.00017 -0.00010
Cu8 0.00001 -0.00368 0.00204
Cu9 0.00009 -0.00026 -0.00326
Cu10 -0.00010 -0.00094 -0.00140
Cu11 -0.00005 0.00019 0.00063
Cu12 -0.00018 0.00354 0.00408

Na2 moved by -0.00146 0.01493 -0.00002
O1 0.00004 -0.00479 -0.00056
O2 0.00009 -0.00139 0.00008
O3 -0.00013 -0.00168 0.00169
O4 -0.00214 0.01722 0.00855
O5 0.00008 -0.00034 -0.00627
O6 0.00009 -0.00436 -0.00007
O7 0.00048 -0.00271 -0.00037
O8 -0.00011 0.00142 -0.00533
O9 0.00003 -0.00221 0.00629
O10 -0.00007 -0.00419 -0.00119
O11 0.00023 -0.00430 -0.00213
O12 -0.00024 0.00745 0.00355
O13 0.00004 -0.00002 0.00044
O14 0.00059 -0.00309 -0.00162
O15 -0.00009 0.00016 0.00082
O16 0.00000 -0.00072 -0.00104
O17 -0.00003 -0.00072 0.00312
O18 -0.00002 0.00009 -0.00192
O19 -0.00011 0.00584 0.00033
O20 0.00000 0.00537 0.00598
O21 0.00003 0.00094 -0.00038
O22 0.00026 -0.00138 -0.00074
O23 0.00017 -0.00345 0.00196
O24 -0.00015 0.00176 0.00085
Na1 -0.00001 0.00317 -0.00014
Na2 0.00303 -0.05027 -0.00873
Na3 -0.00023 0.00131 0.00287
Na4 0.00005 0.00280 0.00212
Na5 -0.00027 -0.00891 -0.00374
Na6 -0.00001 0.00119 0.00154
Na7 0.00010 -0.00441 -0.00188
Na8 -0.00003 0.00047 0.00161
Na9 -0.00010 0.00122 -0.00111
Na10 0.00010 0.00042 0.00027
Na11 -0.00011 0.00298 -0.00073
Na12 -0.00012 -0.00744 -0.00758
Fe1 -0.00045 0.02536 -0.00551
Fe2 0.00007 0.00623 0.00145
Fe3 0.00008 0.00839 0.01624
Fe4 -0.00014 0.00421 0.00133
Fe5 0.00009 -0.00355 0.00605
Fe6 -0.00011 0.00559 0.00124
Fe7 0.00001 -0.00223 -0.00346
Fe8 -0.00046 0.00242 -0.00217
Fe9 0.00001 -0.00232 -0.00216
Fe10 -0.00004 0.00145 -0.00178
Fe11 -0.00007 0.00217 -0.01151
Fe12 0.00013 -0.00122 0.00220
Cu1 0.00013 0.00226 -0.00054
Cu2 0.00001 0.00010 0.00461
Cu3 -0.00035 0.00416 -0.00201
Cu4 -0.00013 0.00126 -0.00116
Cu5 -0.00019 -0.00138 0.00075
Cu6 0.00002 0.00111 -0.00078
Cu7 0.00024 -0.00004 -0.00013
Cu8 0.00002 -0.00561 0.00049
Cu9 0.00009 -0.00021 -0.00320
Cu10 -0.00010 -0.00007 -0.00127
Cu11 -0.00005 0.00038 0.00108
Cu12 -0.00018 0.00417 0.00372

Na2 moved by 0.00146 -0.01493 0.00002
O1 0.00007 0.00445 0.00342
O2 0.00008 0.00194 0.00234
O3 -0.00014 0.00166 0.00352
O4 0.00246 -0.01710 -0.00651
O5 0.00008 0.00244 0.00450
O6 0.00008 0.00069 0.00157
O7 0.00049 0.00058 0.00172
O8 -0.00009 -0.00486 0.00463
O9 0.00004 0.00560 -0.00336
O10 -0.00008 0.00066 0.00161
O11 0.00023 -0.00167 -0.00002
O12 0.00006 -0.00226 -0.00007
O13 0.00003 -0.00035 0.00106
O14 0.00057 -0.00026 -0.00119
O15 -0.00013 -0.00067 0.00022
O16 -0.00002 -0.00642 -0.00269
O17 -0.00002 0.00115 -0.00294
O18 -0.00002 0.00241 -0.00188
O19 -0.00011 0.01002 0.00095
O20 0.00001 0.00191 -0.00557
O21 0.00003 0.00101 0.00504
O22 0.00025 0.00079 -0.00214
O23 0.00017 -0.00115 0.00067
O24 -0.00015 -0.00192 0.00504
Na1 0.00000 -0.00169 -0.00002
Na2 -0.00320 0.04343 0.00678
Na3 -0.00017 -0.00030 0.00098
Na4 0.00005 -0.00261 -0.00028
Na5 0.00014 0.00155 0.00272
Na6 -0.00001 -0.00216 -0.00110
Na7 0.00010 -0.00064 -0.00269
Na8 -0.00003 -0.00125 0.00042
Na9 -0.00011 0.00067 0.00097
Na10 0.00009 -0.00095 0.00042
Na11 -0.00011 0.00043 0.00022
Na12 0.00025 0.00043 0.00412
Fe1 0.00028 -0.02762 0.00289
Fe2 0.00008 0.00229 -0.00214
Fe3 -0.00023 -0.00758 -0.01874
Fe4 -0.00015 0.00159 -0.00025
Fe5 0.00010 -0.00065 -0.00564
Fe6 -0.00010 0.00098 -0.00124
Fe7 0.00002 0.00063 -0.00832
Fe8 -0.00040 0.00164 -0.00053
Fe9 0.00002 -0.00050 0.00389
Fe10 -0.00003 -0.00205 -0.00369
Fe11 -0.00005 -0.00628 0.00859
Fe12 0.00015 -0.00443 0.00375
Cu1 0.00013 0.00046 -0.00079
Cu2 0.00001 0.00226 0.00115
Cu3 -0.00037 0.00183 -0.00243
Cu4 -0.00014 0.00022 -0.00118
Cu5 -0.00019 -0.00188 -0.00081
Cu6 0.00002 0.00414 -0.00027
Cu7 0.00024 0.00038 -0.00006
Cu8 0.00000 -0.00175 0.00359
Cu9 0.00009 -0.00029 -0.00332
Cu10 -0.00010 -0.00181 -0.00154
Cu11 -0.00004 0.00000 0.00018
Cu12 -0.00018 0.00290 0.00445

Na2 moved by -0.00005 -0.00382 0.01450
O1 0.00005 -0.00172 0.00589
O2 0.00009 -0.00020 0.00109
O3 -0.00014 -0.00019 0.00265
O4 -0.00002 0.00236 0.01851
O5 0.00008 -0.00031 -0.00173
O6 0.00008 -0.00172 0.00085
O7 0.00048 -0.00074 0.00065
O8 -0.00010 -0.00249 -0.00340
O9 0.00004 0.00342 0.00188
O10 -0.00007 -0.00227 0.00027
O11 0.00023 -0.00361 -0.00083
O12 -0.00011 0.00056 0.01129
O13 0.00004 0.00010 -0.00039
O14 0.00058 -0.00117 -0.00132
O15 -0.00011 0.00045 0.00026
O16 -0.00001 -0.00329 -0.00295
O17 -0.00002 0.00107 -0.00113
O18 -0.00002 0.00112 -0.00199
O19 -0.00011 0.00773 0.00066
O20 0.00001 0.00406 -0.00197
O21 0.00003 0.00071 0.00089
O22 0.00025 -0.00009 -0.00144
O23 0.00017 -0.00244 0.00153
O24 -0.00015 0.00031 0.00153
Na1 0.00000 0.00038 -0.00048
Na2 0.00009 0.00072 -0.04757
Na3 -0.00020 0.00006 0.00266
Na4 0.00005 0.00051 0.00054
Na5 -0.00004 -0.00686 0.01257
Na6 -0.00001 0.00014 0.00044
Na7 0.00010 -0.00324 -0.00198
Na8 -0.00003 -0.00017 0.00131
Na9 -0.00010 0.00000 -0.00091
Na10 0.00009 -0.00042 0.00054
Na11 -0.00011 0.00124 -0.00019
Na12 0.00008 -0.00567 0.01103
Fe1 -0.00010 -0.00885 -0.01508
Fe2 0.00007 0.00469 -0.00050
Fe3 -0.00007 0.01138 0.00433
Fe4 -0.00014 0.00247 0.00072
Fe5 0.00009 -0.00154 0.00285
Fe6 -0.00010 0.00355 0.00008
Fe7 0.00001 -0.00123 -0.00391
Fe8 -0.00045 0.00174 -0.00148
Fe9 0.00001 -0.00207 0.00276
Fe10 -0.00004 -0.00001 -0.00262
Fe11 -0.00006 -0.00555 0.00213
Fe12 0.00014 -0.00285 0.00295
Cu1 0.00013 0.00145 -0.00045
Cu2 0.00001 0.00494 0.00045
Cu3 -0.00036 0.00241 -0.00187
Cu4 -0.00014 0.00016 -0.00089
Cu5 -0.00019 -0.00092 -0.00040
Cu6 0.00002 0.00265 -0.00037
Cu7 0.00024 -0.00003 0.00024
Cu8 0.00000 -0.00347 0.00269
Cu9 0.00009 -0.00048 -0.00354
Cu10 -0.00010 -0.00100 -0.00162
Cu11 -0.00004 0.00022 0.00028
Cu12 -0.00018 0.00409 0.00448

Na2 moved by 0.00005 0.00382 -0.01450
O1 0.00005 0.00134 -0.00306
O2 0.00008 0.00076 0.00133
O3 -0.00013 0.00018 0.00256
O4 0.00010 -0.00200 -0.01593
O5 0.00008 0.00243 -0.00007
O6 0.00009 -0.00197 0.00065
O7 0.00049 -0.00140 0.00071
O8 -0.00011 -0.00089 0.00275
O9 0.00004 -0.00005 0.00109
O10 -0.00007 -0.00126 0.00015
O11 0.00023 -0.00236 -0.00131
O12 -0.00006 0.00461 -0.00777
O13 0.00003 -0.00047 0.00189
O14 0.00058 -0.00219 -0.00148
O15 -0.00011 -0.00099 0.00078
O16 -0.00001 -0.00386 -0.00078
O17 -0.00003 -0.00063 0.00131
O18 -0.00002 0.00139 -0.00181
O19 -0.00011 0.00813 0.00062
O20 0.00000 0.00322 0.00238
O21 0.00003 0.00124 0.00378
O22 0.00025 -0.00050 -0.00145
O23 0.00017 -0.00216 0.00109
O24 -0.00015 -0.00047 0.00438
Na1 0.00000 0.00111 0.00032
Na2 -0.00001 -0.00806 0.04503
Na3 -0.00020 0.00092 0.00118
Na4 0.00005 -0.00030 0.00132
Na5 -0.00009 -0.00042 -0.01390
Na6 -0.00001 -0.00111 0.00000
Na7 0.00010 -0.00180 -0.00259
Na8 -0.00003 -0.00061 0.00071
Na9 -0.00011 0.00189 0.00079
Na10 0.00009 -0.00011 0.00014
Na11 -0.00011 0.00218 -0.00031
Na12 0.00005 -0.00148 -0.01419
Fe1 -0.00010 0.00712 0.01226
Fe2 0.00007 0.00383 -0.00019
Fe3 -0.00007 -0.01069 -0.00659
Fe4 -0.00015 0.00335 0.00034
Fe5 0.00009 -0.00269 -0.00246
Fe6 -0.00011 0.00303 -0.00009
Fe7 0.00001 -0.00037 -0.00788
Fe8 -0.00041 0.00233 -0.00121
Fe9 0.00002 -0.00075 -0.00103
Fe10 -0.00003 -0.00060 -0.00285
Fe11 -0.00005 0.00144 -0.00510
Fe12 0.00014 -0.00281 0.00300
Cu1 0.00013 0.00127 -0.00089
Cu2 0.00000 -0.00262 0.00530
Cu3 -0.00035 0.00359 -0.00257
Cu4 -0.00013 0.00132 -0.00145
Cu5 -0.00019 -0.00235 0.00033
Cu6 0.00002 0.00260 -0.00068
Cu7 0.00024 0.00038 -0.00044
Cu8 0.00002 -0.00389 0.00140
Cu9 0.00009 -0.00002 -0.00298
Cu10 -0.00010 -0.00087 -0.00119
Cu11 -0.00005 0.00016 0.00097
Cu12 -0.00018 0.00299 0.00370

Na3 moved by 0.01500 0.00000 0.00000
O1 0.00005 -0.00018 0.00141
O2 0.00009 0.00028 0.00121
O3 -0.00013 0.00000 0.00260
O4 0.00004 0.00034 0.00135
O5 0.00008 0.00106 -0.00088
O6 0.00015 -0.00185 0.00077
O7 0.00147 -0.00167 0.00103
O8 -0.00010 -0.00172 -0.00034
O9 0.00004 0.00169 0.00148
O10 -0.00007 -0.00176 0.00021
O11 0.00032 -0.00297 -0.00107
O12 -0.00008 0.00302 0.00143
O13 0.00004 -0.00019 0.00075
O14 0.00076 -0.00164 -0.00144
O15 0.02802 -0.00008 0.00062
O16 -0.00001 -0.00358 -0.00187
O17 -0.00002 0.00022 0.00008
O18 -0.00003 0.00126 -0.00190
O19 -0.00011 0.00794 0.00064
O20 0.00000 0.00363 0.00020
O21 0.00003 0.00097 0.00233
O22 0.00014 -0.00028 -0.00149
O23 0.00021 -0.00231 0.00133
O24 -0.00015 -0.00008 0.00295
Na1 0.00000 0.00074 -0.00008
Na2 0.00013 -0.00435 -0.00104
Na3 -0.03138 0.00059 0.00030
Na4 0.00005 0.00010 0.00092
Na5 -0.00007 -0.00365 -0.00054
Na6 -0.00001 -0.00049 0.00022
Na7 0.00010 -0.00252 -0.00229
Na8 -0.00003 -0.00039 0.00101
Na9 0.00144 0.00082 0.00044
Na10 0.00009 -0.00026 0.00035
Na11 -0.00010 0.00171 -0.00025
Na12 0.00006 -0.00352 -0.00169
Fe1 -0.00010 -0.00090 -0.00135
Fe2 0.00008 0.00426 -0.00034
Fe3 -0.00007 0.00040 -0.00118
Fe4 0.00393 0.00392 0.00061
Fe5 0.00009 -0.00210 0.00019
Fe6 -0.00001 0.00328 -0.00004
Fe7 0.00001 -0.00080 -0.00589
Fe8 -0.00158 0.00179 -0.00148
Fe9 0.00001 -0.00140 0.00087
Fe10 -0.00004 -0.00031 -0.00273
Fe11 -0.00006 -0.00206 -0.00146
Fe12 0.00015 -0.00284 0.00299
Cu1 0.00011 0.00136 -0.00067
Cu2 0.00030 0.00113 0.00270
Cu3 -0.00344 0.00268 -0.00127
Cu4 -0.00006 0.00075 -0.00117
Cu5 -0.00031 -0.00163 -0.00002
Cu6 0.00002 0.00263 -0.00052
Cu7 0.00025 0.00017 -0.00010
Cu8 0.00001 -0.00367 0.00205
Cu9 0.00009 -0.00025 -0.00326
Cu10 -0.00010 -0.00094 -0.00140
Cu11 -0.00005 0.00019 0.00063
Cu12 -0.00018 0.00354 0.00409

Na3 moved by -0.01500 0.00000 0.00000
O1 0.00005 -0.00017 0.00141
O2 0.00008 0.00028 0.00121
O3 -0.00014 -0.00001 0.00261
O4 0.00004 0.00035 0.00135
O5 0.00008 0.00106 -0.00088
O6 0.00002 -0.00183 0.00073
O7 -0.00049 -0.00063 0.00041
O8 -0.00010 -0.00172 -0.00034
O9 0.00004 0.00170 0.00148
O10 -0.00008 -0.00177 0.00021
O11 0.00014 -0.00299 -0.00107
O12 -0.00008 0.00303 0.00144
O13 0.00003 -0.00018 0.00076
O14 0.00039 -0.00169 -0.00138
O15 -0.02824 0.00088 0.00191
O16 -0.00001 -0.00357 -0.00187
O17 -0.00002 0.00023 0.00008
O18 -0.00002 0.00124 -0.00188
O19 -0.00011 0.00792 0.00065
O20 0.00000 0.00364 0.00020
O21 0.00003 0.00098 0.00233
O22 0.00036 -0.00030 -0.00136
O23 0.00013 -0.00231 0.00132
O24 -0.00015 -0.00008 0.00295
Na1 0.00000 0.00073 -0.00008
Na2 -0.00005 -0.00431 -0.00103
Na3 0.03098 -0.00088 0.00175
Na4 0.00005 0.00009 0.00093
Na5 -0.00006 -0.00365 -0.00055
Na6 -0.00001 -0.00049 0.00022
Na7 0.00010 -0.00252 -0.00229
Na8 -0.00003 -0.00039 0.00101
Na9 -0.00167 0.00107 -0.00052
Na10 0.00010 -0.00028 0.00033
Na11 -0.00011 0.00169 -0.00026
Na12 0.00007 -0.00353 -0.00170
Fe1 -0.00010 -0.00091 -0.00135
Fe2 0.00007 0.00426 -0.00035
Fe3 -0.00007 0.00040 -0.00118
Fe4 -0.00424 0.00205 0.00056
Fe5 0.00009 -0.00210 0.00019
Fe6 -0.00020 0.00329 0.00003
Fe7 0.00001 -0.00080 -0.00589
Fe8 0.00073 0.00223 -0.00130
Fe9 0.00001 -0.00142 0.00087
Fe10 -0.00004 -0.00029 -0.00275
Fe11 -0.00006 -0.00207 -0.00146
Fe12 0.00013 -0.00280 0.00294
Cu1 0.00014 0.00136 -0.00066
Cu2 -0.00029 0.00122 0.00302
Cu3 0.00275 0.00326 -0.00304
Cu4 -0.00021 0.00073 -0.00117
Cu5 -0.00006 -0.00164 -0.00004
Cu6 0.00002 0.00262 -0.00052
Cu7 0.00022 0.00017 -0.00010
Cu8 0.00001 -0.00368 0.00204
Cu9 0.00009 -0.00026 -0.00326
Cu10 -0.00010 -0.00093 -0.00140
Cu11 -0.00004 0.00019 0.00063
Cu12 -0.00018 0.00355 0.00408

Na3 moved by -0.00146 0.01493 -0.00002
O1 0.00005 -0.00119 0.00144
O2 0.00008 0.00053 0.00193
O3 -0.00014 0.00157 0.00388
O4 0.00004 0.00039 0.00183
O5 0.00008 0.00051 -0.00041
O6 0.00008 -0.00476 0.00376
O7 0.00006 0.01379 0.00071
O8 -0.00010 -0.00246 -0.00002
O9 0.00004 0.00010 0.00059
O10 -0.00007 -0.00252 0.00293
O11 0.00021 -0.00147 0.00325
O12 -0.00008 0.00281 0.00073
O13 0.00003 -0.00110 0.00042
O14 0.00051 -0.00536 -0.00303
O15 -0.00364 0.01730 0.01015
O16 -0.00001 -0.00508 -0.00229
O17 -0.00003 -0.00134 -0.00103
O18 -0.00001 0.00189 -0.00345
O19 -0.00011 0.01039 0.00010
O20 0.00000 0.00247 -0.00086
O21 0.00003 0.00052 0.00250
O22 0.00012 -0.00046 -0.00641
O23 0.00010 0.00092 -0.00146
O24 -0.00015 -0.00062 0.00314
Na1 -0.00001 0.00259 -0.00009
Na2 0.00001 -0.00354 -0.00127
Na3 0.00370 -0.05644 0.00210
Na4 0.00005 0.00099 0.00051
Na5 -0.00006 -0.00323 -0.00104
Na6 -0.00001 -0.00020 -0.00003
Na7 0.00010 -0.00196 -0.00234
Na8 -0.00003 -0.00012 0.00126
Na9 -0.00036 -0.00246 -0.00259
Na10 0.00011 0.00052 0.00118
Na11 -0.00012 0.00352 0.00110
Na12 0.00007 -0.00383 -0.00063
Fe1 -0.00010 -0.00027 -0.00102
Fe2 0.00007 0.00378 -0.00348
Fe3 -0.00007 0.00099 -0.00203
Fe4 0.00020 0.03060 0.00026
Fe5 0.00009 -0.00149 -0.00032
Fe6 -0.00014 0.00676 -0.00771
Fe7 0.00001 0.00009 -0.00615
Fe8 -0.00013 0.00679 0.01002
Fe9 0.00002 -0.00001 0.00200
Fe10 -0.00003 -0.00177 -0.00267
Fe11 -0.00005 -0.00084 0.00012
Fe12 0.00016 -0.00553 0.00690
Cu1 0.00013 0.00020 -0.00099
Cu2 -0.00006 0.00130 0.00256
Cu3 -0.00032 -0.00162 -0.01412
Cu4 -0.00015 0.00069 -0.00101
Cu5 -0.00018 -0.00285 -0.00102
Cu6 0.00002 0.00327 -0.00056
Cu7 0.00024 0.00067 -0.00022
Cu8 0.00001 -0.00311 0.00260
Cu9 0.00009 -0.00023 -0.00311
Cu10 -0.00010 -0.00198 -0.00151
Cu11 -0.00005 0.00018 0.00031
Cu12 -0.00018 0.00175 0.00457

Na3 moved by 0.00146 -0.01493 0.00002
O1 0.00006 0.00082 0.00139
O2 0.00009 0.00003 0.00048
O3 -0.00013 -0.00158 0.00132
O4 0.00004 0.00028 0.00085
O5 0.00008 0.00161 -0.00135
O6 0.00009 0.00108 -0.00224
O7 0.00088 -0.01455 -0.00021
O8 -0.00010 -0.00098 -0.00067
O9 0.00004 0.00327 0.00238
O10 -0.00007 -0.00101 -0.00253
O11 0.00025 -0.00449 -0.00541
O12 -0.00008 0.00320 0.00215
O13 0.00004 0.00074 0.00108
O14 0.00065 0.00200 0.00021
O15 0.00317 -0.01741 -0.00853
O16 -0.00001 -0.00207 -0.00144
O17 -0.00002 0.00178 0.00120
O18 -0.00003 0.00062 -0.00034
O19 -0.00011 0.00546 0.00119
O20 0.00000 0.00480 0.00127
O21 0.00003 0.00143 0.00216
O22 0.00038 -0.00012 0.00353
O23 0.00023 -0.00552 0.00410
O24 -0.00015 0.00046 0.00276
Na1 0.00000 -0.00111 -0.00009
Na2 0.00008 -0.00515 -0.00081
Na3 -0.00384 0.05525 0.00191
Na4 0.00005 -0.00080 0.00134
Na5 -0.00007 -0.00408 -0.00005
Na6 -0.00001 -0.00078 0.00048
Na7 0.00010 -0.00308 -0.00223
Na8 -0.00003 -0.00067 0.00076
Na9 0.00015 0.00439 0.00240
Na10 0.00008 -0.00105 -0.00050
Na11 -0.00010 -0.00012 -0.00161
Na12 0.00006 -0.00321 -0.00278
Fe1 -0.00010 -0.00151 -0.00168
Fe2 0.00007 0.00475 0.00279
Fe3 -0.00007 -0.00018 -0.00030
Fe4 -0.00049 -0.02432 0.00086
Fe5 0.00009 -0.00271 0.00072
Fe6 -0.00008 -0.00019 0.00772
Fe7 0.00001 -0.00170 -0.00563
Fe8 -0.00073 -0.00275 -0.01265
Fe9 0.00001 -0.00281 -0.00027
Fe10 -0.00004 0.00117 -0.00281
Fe11 -0.00006 -0.00326 -0.00305
Fe12 0.00013 -0.00012 -0.00096
Cu1 0.00013 0.00253 -0.00034
Cu2 0.00007 0.00104 0.00318
Cu3 -0.00038 0.00754 0.00974
Cu4 -0.00013 0.00080 -0.00133
Cu5 -0.00020 -0.00043 0.00096
Cu6 0.00002 0.00198 -0.00048
Cu7 0.00024 -0.00034 0.00002
Cu8 0.00001 -0.00425 0.00148
Cu9 0.00009 -0.00027 -0.00341
Cu10 -0.00010 0.00011 -0.00129
Cu11 -0.00005 0.00020 0.00095
Cu12 -0.00018 0.00533 0.00360

Na3 moved by -0.00005 -0.00382 0.01450
O1 0.00005 -0.00014 0.00142
O2 0.00009 0.00050 0.00046
O3 -0.00014 0.00026 0.00208
O4 0.00004 0.00034 0.00111
O5 0.00008 0.00114 -0.00097
O6 0.00008 -0.00130 0.00224
O7 0.00088 -0.01178 0.01077
O8 -0.00010 -0.00168 -0.00040
O9 0.00004 0.00131 0.00169
O10 -0.00007 -0.00122 -0.00030
O11 0.00022 -0.00179 -0.00198
O12 -0.00009 0.00228 0.00153
O13 0.00003 -0.00057 0.00050
O14 0.00050 -0.00367 0.00096
O15 -0.00050 0.00415 0.02201
O16 -0.00001 -0.00401 -0.00205
O17 -0.00003 -0.00023 -0.00001
O18 -0.00002 0.00133 -0.00308
O19 -0.00011 0.00878 -0.00032
O20 0.00000 0.00378 0.00025
O21 0.00003 0.00087 0.00218
O22 0.00023 -0.00138 -0.00382
O23 0.00014 -0.00076 -0.00130
O24 -0.00015 -0.00029 0.00285
Na1 0.00000 0.00092 -0.00043
Na2 0.00005 -0.00362 0.00001
Na3 -0.00095 0.01382 -0.06078
Na4 0.00005 -0.00003 0.00089
Na5 -0.00007 -0.00378 -0.00063
Na6 -0.00001 -0.00054 0.00036
Na7 0.00010 -0.00250 -0.00228
Na8 -0.00003 -0.00024 0.00129
Na9 0.00046 -0.00320 0.01193
Na10 0.00010 0.00019 0.00058
Na11 -0.00012 0.00242 -0.00019
Na12 0.00006 -0.00236 -0.00236
Fe1 -0.00010 -0.00055 -0.00131
Fe2 0.00007 0.00365 0.00092
Fe3 -0.00007 0.00035 -0.00104
Fe4 -0.00049 0.00051 -0.01356
Fe5 0.00009 -0.00209 0.00033
Fe6 -0.00009 0.00047 0.00084
Fe7 0.00001 -0.00055 -0.00566
Fe8 -0.00064 0.00875 0.00595
Fe9 0.00002 -0.00109 0.00115
Fe10 -0.00004 -0.00078 -0.00152
Fe11 -0.00006 -0.00165 -0.00187
Fe12 0.00016 -0.00323 0.00550
Cu1 0.00013 0.00168 -0.00063
Cu2 -0.00009 0.00147 0.00222
Cu3 0.00054 -0.00196 0.02195
Cu4 -0.00014 0.00064 -0.00066
Cu5 -0.00018 -0.00209 0.00097
Cu6 0.00002 0.00290 -0.00042
Cu7 0.00024 -0.00033 -0.00019
Cu8 0.00001 -0.00410 0.00251
Cu9 0.00010 -0.00052 -0.00361
Cu10 -0.00010 -0.00153 -0.00142
Cu11 -0.00005 0.00054 0.00102
Cu12 -0.00018 0.00252 0.00440

Na3 moved by 0.00005 0.00382 -0.01450
O1 0.00005 -0.00020 0.00140
O2 0.00008 0.00006 0.00195
O3 -0.00014 -0.00028 0.00313
O4 0.00004 0.00036 0.00159
O5 0.00008 0.00099 -0.00078
O6 0.00009 -0.00235 -0.00076
O7 0.00005 0.01064 -0.00990
O8 -0.00010 -0.00176 -0.00028
O9 0.00004 0.00209 0.00127
O10 -0.00007 -0.00230 0.00070
O11 0.00024 -0.00419 -0.00020
O12 -0.00008 0.00377 0.00134
O13 0.00004 0.00020 0.00101
O14 0.00065 0.00034 -0.00374
O15 0.00026 -0.00412 -0.02068
O16 -0.00001 -0.00314 -0.00168
O17 -0.00002 0.00068 0.00018
O18 -0.00003 0.00117 -0.00072
O19 -0.00011 0.00708 0.00160
O20 0.00000 0.00349 0.00016
O21 0.00003 0.00108 0.00249
O22 0.00028 0.00077 0.00097
O23 0.00020 -0.00386 0.00391
O24 -0.00015 0.00013 0.00305
Na1 0.00000 0.00055 0.00026
Na2 0.00004 -0.00504 -0.00208
Na3 0.00062 -0.01460 0.06570
Na4 0.00005 0.00022 0.00096
Na5 -0.00007 -0.00353 -0.00046
Na6 -0.00001 -0.00044 0.00008
Na7 0.00010 -0.00254 -0.00230
Na8 -0.00003 -0.00055 0.00073
Na9 -0.00066 0.00505 -0.01185
Na10 0.00009 -0.00072 0.00010
Na11 -0.00010 0.00097 -0.00033
Na12 0.00007 -0.00469 -0.00102
Fe1 -0.00010 -0.00127 -0.00138
Fe2 0.00007 0.00487 -0.00159
Fe3 -0.00007 0.00045 -0.00131
Fe4 0.00020 0.00512 0.01470
Fe5 0.00009 -0.00212 0.00006
Fe6 -0.00012 0.00609 -0.00077
Fe7 0.00001 -0.00105 -0.00613
Fe8 -0.00023 -0.00460 -0.00868
Fe9 0.00001 -0.00173 0.00058
Fe10 -0.00004 0.00018 -0.00394
Fe11 -0.00006 -0.00247 -0.00105
Fe12 0.00012 -0.00240 0.00045
Cu1 0.00013 0.00104 -0.00070
Cu2 0.00010 0.00087 0.00346
Cu3 -0.00130 0.00828 -0.02740
Cu4 -0.00013 0.00084 -0.00169
Cu5 -0.00020 -0.00118 -0.00105
Cu6 0.00002 0.00235 -0.00063
Cu7 0.00024 0.00067 0.00000
Cu8 0.00001 -0.00326 0.00157
Cu9 0.00009 0.00001 -0.00291
Cu10 -0.00010 -0.00034 -0.00138
Cu11 -0.00005 -0.00016 0.00025
Cu12 -0.00018 0.00455 0.00377

Na4 moved by 0.01500 0.00000 0.00000
O1 0.01319 0.00060 0.00211
O2 0.00017 0.00028 0.00121
O3 -0.00014 -0.00001 0.00260
O4 0.00009 0.00035 0.00134
O5 0.00148 0.00097 -0.00082
O6 0.00174 -0.00182 0.00075
O7 0.00057 -0.00106 0.00068
O8 -0.00005 -0.00173 -0.00034
O9 0.00013 0.00169 0.00149
O10 0.01908 -0.00209 -0.00012
O11 0.00030 -0.00298 -0.00107
O12 -0.00012 0.00303 0.00145
O13 0.00004 -0.00019 0.00075
O14 0.00059 -0.00167 -0.00140
O15 -0.00011 -0.00025 0.00052
O16 -0.00001 -0.00358 -0.00187
O17 -0.00002 0.00022 0.00009
O18 -0.00002 0.00125 -0.00190
O19 -0.00011 0.00793 0.00064
O20 0.00000 0.00364 0.00020
O21 0.00005 0.00097 0.00234
O22 0.00025 -0.00029 -0.00144
O23 0.00017 -0.00230 0.00131
O24 -0.00015 -0.00008 0.00295
Na1 0.00255 0.00074 -0.00003
Na2 0.00005 -0.00433 -0.00104
Na3 -0.00020 0.00048 0.00192
Na4 -0.04531 -0.00037 0.00051
Na5 -0.00007 -0.00365 -0.00054
Na6 0.00239 -0.00048 0.00017
Na7 0.00010 -0.00252 -0.00229
Na8 -0.00003 -0.00039 0.00101
Na9 -0.00011 0.00094 -0.00007
Na10 0.00009 -0.00027 0.00034
Na11 -0.00011 0.00170 -0.00025
Na12 0.00006 -0.00353 -0.00170
Fe1 -0.00132 -0.00095 -0.00141
Fe2 -0.00138 0.00428 -0.00032
Fe3 0.00328 0.00051 -0.00115
Fe4 -0.00007 0.00290 0.00054
Fe5 0.00019 -0.00210 0.00019
Fe6 0.00367 0.00329 -0.00002
Fe7 0.00001 -0.00080 -0.00589
Fe8 -0.00043 0.00203 -0.00135
Fe9 0.00001 -0.00141 0.00087
Fe10 -0.00004 -0.00030 -0.00274
Fe11 -0.00006 -0.00206 -0.00146
Fe12 0.00014 -0.00283 0.00298
Cu1 0.00013 0.00136 -0.00066
Cu2 0.00001 0.00117 0.00288
Cu3 -0.00036 0.00300 -0.00223
Cu4 -0.00013 0.00074 -0.00117
Cu5 -0.00018 -0.00164 -0.00003
Cu6 0.00002 0.00263 -0.00052
Cu7 0.00024 0.00017 -0.00010
Cu8 0.00001 -0.00368 0.00204
Cu9 0.00009 -0.00026 -0.00326
Cu10 -0.00010 -0.00094 -0.00140
Cu11 -0.00005 0.00019 0.00063
Cu12 -0.00018 0.00354 0.00408

Na4 moved by -0.01500 0.00000 0.00000
O1 -0.01308 -0.00013 0.00144
O2 0.00000 0.00029 0.00120
O3 -0.00013 -0.00002 0.00259
O4 -0.00001 0.00034 0.00134
O5 -0.00132 0.00099 -0.00084
O6 -0.00157 -0.00171 0.00067
O7 0.00040 -0.00106 0.00068
O8 -0.00015 -0.00173 -0.00034
O9 -0.00006 0.00169 0.00147
O10 -0.01923 -0.00248 -0.00050
O11 0.00016 -0.00299 -0.00106
O12 -0.00005 0.00302 0.00144
O13 0.00003 -0.00018 0.00075
O14 0.00056 -0.00167 -0.00140
O15 -0.00011 -0.00025 0.00052
O16 -0.00001 -0.00358 -0.00187
O17 -0.00003 0.00022 0.00008
O18 -0.00002 0.00125 -0.00190
O19 -0.00011 0.00793 0.00064
O20 0.00000 0.00363 0.00020
O21 0.00002 0.00098 0.00234
O22 0.00025 -0.00029 -0.00144
O23 0.00017 -0.00230 0.00131
O24 -0.00016 -0.00008 0.00295
Na1 -0.00255 0.00073 -0.00004
Na2 0.00004 -0.00433 -0.00104
Na3 -0.00020 0.00048 0.00192
Na4 0.04539 0.00082 0.00163
Na5 -0.00007 -0.00365 -0.00054
Na6 -0.00242 -0.00049 0.00018
Na7 0.00010 -0.00252 -0.00229
Na8 -0.00003 -0.00039 0.00101
Na9 -0.00011 0.00094 -0.00007
Na10 0.00009 -0.00027 0.00034
Na11 -0.00010 0.00170 -0.00025
Na12 0.00007 -0.00352 -0.00169
Fe1 0.00112 -0.00090 -0.00135
Fe2 0.00153 0.00429 -0.00030
Fe3 -0.00342 0.00047 -0.00117
Fe4 -0.00022 0.00290 0.00054
Fe5 0.00000 -0.00210 0.00019
Fe6 -0.00388 0.00309 -0.00004
Fe7 0.00001 -0.00080 -0.00589
Fe8 -0.00043 0.00203 -0.00135
Fe9 0.00001 -0.00141 0.00087
Fe10 -0.00003 -0.00031 -0.00273
Fe11 -0.00005 -0.00206 -0.00145
Fe12 0.00014 -0.00283 0.00298
Cu1 0.00013 0.00136 -0.00066
Cu2 0.00001 0.00117 0.00288
Cu3 -0.00036 0.00300 -0.00223
Cu4 -0.00014 0.00074 -0.00117
Cu5 -0.00019 -0.00163 -0.00003
Cu6 0.00002 0.00263 -0.00052
Cu7 0.00024 0.00017 -0.00010
Cu8 0.00001 -0.00367 0.00205
Cu9 0.00009 -0.00026 -0.00326
Cu10 -0.00010 -0.00094 -0.00140
Cu11 -0.00005 0.00019 0.00063
Cu12 -0.00018 0.00354 0.00408

Na4 moved by -0.00146 0.01493 -0.00002
O1 -0.00093 0.01142 0.00210
O2 0.00008 0.00337 -0.00171
O3 -0.00013 -0.00263 -0.00137
O4 0.00003 -0.00551 -0.00151
O5 -0.00006 0.01089 -0.00358
O6 -0.00013 0.00440 -0.00132
O7 0.00048 -0.00614 0.00143
O8 -0.00011 -0.00671 0.00269
O9 0.00003 0.00532 -0.00289
O10 -0.00166 0.01214 0.00407
O11 0.00023 -0.00949 -0.00452
O12 -0.00008 0.00066 -0.00402
O13 0.00003 0.00008 0.00230
O14 0.00061 -0.00166 0.00180
O15 0.00000 -0.00217 0.00214
O16 -0.00001 -0.00532 -0.00125
O17 -0.00003 0.00124 -0.00061
O18 -0.00003 0.00230 -0.00206
O19 -0.00011 0.00766 -0.00020
O20 0.00000 0.00262 -0.00200
O21 0.00003 0.00125 0.00670
O22 0.00030 0.00016 -0.00028
O23 0.00019 -0.00287 0.00157
O24 -0.00015 -0.00220 0.00599
Na1 -0.00024 -0.00535 -0.00581
Na2 0.00004 -0.00163 0.00010
Na3 -0.00020 0.00138 0.00203
Na4 0.00385 -0.09585 -0.00334
Na5 -0.00007 -0.00087 -0.00038
Na6 -0.00025 -0.00682 -0.00476
Na7 0.00010 -0.00075 -0.00262
Na8 -0.00003 -0.00211 0.00014
Na9 -0.00011 0.00138 -0.00029
Na10 0.00009 -0.00129 -0.00021
Na11 -0.00010 0.00002 -0.00116
Na12 0.00007 -0.00211 -0.00064
Fe1 0.00000 0.00615 0.01633
Fe2 0.00020 0.01204 0.01577
Fe3 -0.00038 0.02677 -0.00311
Fe4 -0.00020 0.00808 -0.00474
Fe5 0.00009 0.00240 -0.00841
Fe6 -0.00039 0.03193 0.00085
Fe7 0.00002 0.00039 -0.00978
Fe8 -0.00061 0.00224 -0.00295
Fe9 0.00002 -0.00096 0.00097
Fe10 -0.00003 -0.00108 -0.00034
Fe11 -0.00005 -0.00325 0.00309
Fe12 0.00015 -0.00284 0.00272
Cu1 0.00013 0.00286 -0.00043
Cu2 0.00000 0.00057 0.00283
Cu3 -0.00036 0.00510 -0.00149
Cu4 -0.00014 0.00021 -0.00127
Cu5 -0.00018 0.00064 0.00110
Cu6 0.00002 0.00359 -0.00038
Cu7 0.00024 -0.00010 -0.00003
Cu8 0.00000 -0.00279 0.00257
Cu9 0.00009 -0.00038 -0.00336
Cu10 -0.00010 -0.00051 -0.00124
Cu11 -0.00004 0.00013 0.00051
Cu12 -0.00018 0.00405 0.00428

Na4 moved by 0.00146 -0.01493 0.00002
O1 0.00090 -0.01125 0.00118
O2 0.00009 -0.00282 0.00411
O3 -0.00014 0.00259 0.00657
O4 0.00005 0.00618 0.00418
O5 0.00023 -0.00767 0.00104
O6 0.00029 -0.00917 0.00352
O7 0.00049 0.00400 -0.00009
O8 -0.00009 0.00328 -0.00334
O9 0.00005 -0.00192 0.00586
O10 0.00171 -0.01616 -0.00420
O11 0.00023 0.00355 0.00241
O12 -0.00008 0.00539 0.00691
O13 0.00003 -0.00045 -0.00080
O14 0.00054 -0.00169 -0.00460
O15 -0.00022 0.00164 -0.00109
O16 0.00000 -0.00182 -0.00248
O17 -0.00002 -0.00080 0.00078
O18 -0.00002 0.00020 -0.00174
O19 -0.00011 0.00819 0.00147
O20 0.00000 0.00465 0.00241
O21 0.00004 0.00071 -0.00203
O22 0.00020 -0.00076 -0.00260
O23 0.00015 -0.00173 0.00105
O24 -0.00015 0.00205 -0.00010
Na1 0.00024 0.00690 0.00557
Na2 0.00004 -0.00703 -0.00217
Na3 -0.00020 -0.00041 0.00181
Na4 -0.00381 0.09601 0.00537
Na5 -0.00007 -0.00643 -0.00071
Na6 0.00022 0.00579 0.00528
Na7 0.00010 -0.00429 -0.00195
Na8 -0.00003 0.00132 0.00188
Na9 -0.00010 0.00051 0.00016
Na10 0.00010 0.00076 0.00089
Na11 -0.00011 0.00339 0.00065
Na12 0.00006 -0.00495 -0.00275
Fe1 -0.00019 -0.00793 -0.01887
Fe2 -0.00006 -0.00352 -0.01660
Fe3 0.00021 -0.02550 0.00069
Fe4 -0.00010 -0.00225 0.00580
Fe5 0.00010 -0.00661 0.00880
Fe6 0.00020 -0.02587 -0.00080
Fe7 0.00001 -0.00199 -0.00200
Fe8 -0.00025 0.00183 0.00024
Fe9 0.00001 -0.00186 0.00076
Fe10 -0.00004 0.00049 -0.00512
Fe11 -0.00006 -0.00087 -0.00602
Fe12 0.00014 -0.00281 0.00323
Cu1 0.00013 -0.00014 -0.00089
Cu2 0.00001 0.00178 0.00293
Cu3 -0.00035 0.00090 -0.00296
Cu4 -0.00013 0.00127 -0.00107
Cu5 -0.00020 -0.00392 -0.00117
Cu6 0.00002 0.00166 -0.00067
Cu7 0.00024 0.00044 -0.00017
Cu8 0.00002 -0.00456 0.00152
Cu9 0.00009 -0.00013 -0.00317
Cu10 -0.00010 -0.00136 -0.00156
Cu11 -0.00005 0.00025 0.00076
Cu12 -0.00018 0.00303 0.00388

Na4 moved by -0.00005 -0.00382 0.01450
O1 0.00024 -0.00442 0.01603
O2 0.00008 -0.00272 -0.00284
O3 -0.00013 -0.00274 0.00137
O4 0.00004 -0.00110 0.00663
O5 0.00009 -0.00167 0.01171
O6 0.00013 -0.00298 0.01312
O7 0.00050 0.00198 0.00227
O8 -0.00010 0.00096 0.00044
O9 0.00004 -0.00120 -0.00315
O10 0.00002 -0.00404 0.01705
O11 0.00023 -0.00462 0.00349
O12 -0.00009 0.00085 0.00053
O13 0.00004 0.00035 -0.00116
O14 0.00055 0.00065 -0.00321
O15 -0.00019 0.00133 -0.00053
O16 -0.00001 -0.00297 -0.00336
O17 -0.00002 0.00043 -0.00206
O18 -0.00002 0.00112 -0.00368
O19 -0.00011 0.00672 -0.00094
O20 0.00000 0.00272 -0.00203
O21 0.00004 0.00280 -0.00041
O22 0.00020 0.00030 -0.00308
O23 0.00016 -0.00214 0.00043
O24 -0.00015 0.00142 0.00119
Na1 -0.00001 -0.00351 0.01451
Na2 0.00004 -0.00386 -0.00141
Na3 -0.00020 -0.00015 0.00175
Na4 -0.00019 0.02029 -0.07029
Na5 -0.00007 -0.00438 -0.00108
Na6 -0.00003 -0.00330 0.01449
Na7 0.00010 -0.00330 -0.00213
Na8 -0.00003 -0.00048 0.00232
Na9 -0.00010 0.00058 0.00015
Na10 0.00010 -0.00039 0.00109
Na11 -0.00011 0.00131 0.00117
Na12 0.00007 -0.00279 -0.00135
Fe1 -0.00011 0.01117 0.00369
Fe2 0.00006 0.01693 0.00623
Fe3 -0.00009 -0.00784 -0.01766
Fe4 -0.00012 -0.00250 0.00304
Fe5 0.00009 -0.00690 0.00438
Fe6 -0.00015 -0.00482 -0.01648
Fe7 0.00001 -0.00220 -0.00262
Fe8 -0.00031 0.00142 0.00024
Fe9 0.00001 -0.00185 0.00359
Fe10 -0.00004 0.00156 0.00057
Fe11 -0.00005 -0.00071 0.00270
Fe12 0.00015 -0.00309 0.00503
Cu1 0.00013 0.00225 -0.00042
Cu2 0.00001 0.00136 0.00294
Cu3 -0.00037 0.00231 -0.00307
Cu4 -0.00014 0.00084 -0.00116
Cu5 -0.00019 -0.00156 -0.00003
Cu6 0.00002 0.00248 -0.00056
Cu7 0.00024 0.00020 -0.00006
Cu8 0.00001 -0.00320 0.00239
Cu9 0.00009 -0.00029 -0.00325
Cu10 -0.00010 -0.00033 -0.00136
Cu11 -0.00005 0.00015 0.00053
Cu12 -0.00018 0.00365 0.00432

Na4 moved by 0.00005 0.00382 -0.01450
O1 -0.00013 0.00428 -0.01306
O2 0.00009 0.00334 0.00530
O3 -0.00014 0.00274 0.00381
O4 0.00004 0.00180 -0.00394
O5 0.00007 0.00479 -0.01414
O6 0.00005 -0.00160 -0.01103
O7 0.00047 -0.00413 -0.00091
O8 -0.00010 -0.00439 -0.00112
O9 0.00003 0.00452 0.00605
O10 -0.00016 0.00021 -0.01682
O11 0.00023 -0.00135 -0.00563
O12 -0.00008 0.00519 0.00237
O13 0.00003 -0.00072 0.00266
O14 0.00061 -0.00397 0.00041
O15 -0.00003 -0.00184 0.00158
O16 -0.00001 -0.00419 -0.00038
O17 -0.00002 0.00001 0.00221
O18 -0.00002 0.00138 -0.00011
O19 -0.00011 0.00916 0.00223
O20 0.00000 0.00454 0.00241
O21 0.00003 -0.00088 0.00508
O22 0.00030 -0.00088 0.00020
O23 0.00018 -0.00245 0.00220
O24 -0.00015 -0.00159 0.00470
Na1 0.00000 0.00490 -0.01443
Na2 0.00004 -0.00480 -0.00067
Na3 -0.00020 0.00112 0.00209
Na4 0.00028 -0.02010 0.07231
Na5 -0.00007 -0.00293 -0.00001
Na6 0.00000 0.00239 -0.01430
Na7 0.00010 -0.00175 -0.00244
Na8 -0.00003 -0.00030 -0.00030
Na9 -0.00011 0.00131 -0.00028
Na10 0.00009 -0.00014 -0.00040
Na11 -0.00010 0.00208 -0.00167
Na12 0.00006 -0.00426 -0.00204
Fe1 -0.00009 -0.01284 -0.00645
Fe2 0.00008 -0.00855 -0.00688
Fe3 -0.00005 0.00857 0.01541
Fe4 -0.00017 0.00830 -0.00202
Fe5 0.00010 0.00273 -0.00395
Fe6 -0.00006 0.01149 0.01637
Fe7 0.00002 0.00061 -0.00916
Fe8 -0.00056 0.00264 -0.00295
Fe9 0.00001 -0.00096 -0.00184
Fe10 -0.00003 -0.00220 -0.00606
Fe11 -0.00006 -0.00338 -0.00559
Fe12 0.00014 -0.00258 0.00091
Cu1 0.00013 0.00047 -0.00091
Cu2 0.00000 0.00099 0.00281
Cu3 -0.00035 0.00369 -0.00138
Cu4 -0.00014 0.00064 -0.00118
Cu5 -0.00019 -0.00170 -0.00003
Cu6 0.00002 0.00277 -0.00048
Cu7 0.00024 0.00014 -0.00014
Cu8 0.00001 -0.00414 0.00170
Cu9 0.00009 -0.00022 -0.00327
Cu10 -0.00010 -0.00155 -0.00145
Cu11 -0.00005 0.00023 0.00073
Cu12 -0.00018 0.00342 0.00385

Na5 moved by 0.01500 0.00000 0.00000
O1 0.00008 -0.00018 0.00142
O2 0.00009 0.00028 0.00121
O3 -0.00014 -0.00001 0.00260
O4 0.00176 0.00043 0.00128
O5 0.00025 0.00105 -0.00086
O6 0.00008 -0.00184 0.00075
O7 0.00044 -0.00107 0.00068
O8 0.02816 -0.00255 -0.00103
O9 0.00004 0.00170 0.00148
O10 -0.00007 -0.00177 0.00021
O11 0.00026 -0.00298 -0.00107
O12 -0.00006 0.00302 0.00144
O13 0.00004 -0.00018 0.00074
O14 0.00058 -0.00168 -0.00140
O15 -0.00011 -0.00026 0.00052
O16 -0.00001 -0.00357 -0.00187
O17 -0.00002 0.00022 0.00008
O18 -0.00002 0.00125 -0.00190
O19 -0.00011 0.00793 0.00064
O20 0.00000 0.00364 0.00020
O21 0.00005 0.00097 0.00231
O22 0.00025 -0.00030 -0.00144
O23 0.00017 -0.00230 0.00131
O24 0.00001 -0.00007 0.00293
Na1 0.00000 0.00074 -0.00008
Na2 0.00209 -0.00434 -0.00096
Na3 -0.00021 0.00048 0.00192
Na4 0.00005 0.00010 0.00092
Na5 -0.04183 -0.00277 0.00014
Na6 -0.00001 -0.00048 0.00022
Na7 0.00215 -0.00253 -0.00230
Na8 -0.00003 -0.00039 0.00102
Na9 -0.00011 0.00094 -0.00007
Na10 0.00009 -0.00027 0.00034
Na11 -0.00011 0.00170 -0.00025
Na12 0.00006 -0.00353 -0.00169
Fe1 0.00000 -0.00091 -0.00135
Fe2 0.00007 0.00426 -0.00035
Fe3 0.00382 0.00027 -0.00121
Fe4 -0.00014 0.00291 0.00054
Fe5 -0.00184 -0.00207 0.00025
Fe6 -0.00010 0.00329 0.00000
Fe7 0.00001 -0.00081 -0.00587
Fe8 -0.00043 0.00203 -0.00135
Fe9 0.00002 -0.00141 0.00088
Fe10 -0.00004 -0.00030 -0.00274
Fe11 -0.00006 -0.00206 -0.00146
Fe12 0.00014 -0.00283 0.00298
Cu1 0.00012 0.00136 -0.00066
Cu2 0.00517 0.00115 0.00287
Cu3 -0.00007 0.00300 -0.00223
Cu4 -0.00022 0.00074 -0.00117
Cu5 -0.00029 -0.00164 -0.00003
Cu6 0.00003 0.00262 -0.00052
Cu7 0.00020 0.00017 -0.00010
Cu8 0.00001 -0.00368 0.00205
Cu9 0.00008 -0.00026 -0.00326
Cu10 -0.00009 -0.00094 -0.00140
Cu11 -0.00004 0.00019 0.00063
Cu12 -0.00018 0.00354 0.00408

Na5 moved by -0.01500 0.00000 0.00000
O1 0.00003 -0.00017 0.00141
O2 0.00008 0.00028 0.00121
O3 -0.00013 -0.00001 0.00260
O4 -0.00168 0.00037 0.00133
O5 -0.00010 0.00106 -0.00087
O6 0.00009 -0.00184 0.00075
O7 0.00053 -0.00107 0.00068
O8 -0.02836 -0.00245 -0.00094
O9 0.00003 0.00170 0.00148
O10 -0.00007 -0.00176 0.00021
O11 0.00020 -0.00298 -0.00107
O12 -0.00011 0.00302 0.00143
O13 0.00003 -0.00018 0.00075
O14 0.00058 -0.00168 -0.00140
O15 -0.00011 -0.00026 0.00052
O16 -0.00001 -0.00357 -0.00187
O17 -0.00003 0.00022 0.00008
O18 -0.00002 0.00125 -0.00190
O19 -0.00011 0.00793 0.00064
O20 0.00000 0.00364 0.00020
O21 0.00002 0.00097 0.00232
O22 0.00025 -0.00029 -0.00144
O23 0.00017 -0.00230 0.00131
O24 -0.00031 -0.00008 0.00294
Na1 0.00000 0.00074 -0.00008
Na2 -0.00200 -0.00433 -0.00103
Na3 -0.00019 0.00048 0.00192
Na4 0.00005 0.00010 0.00092
Na5 0.04169 -0.00316 0.00008
Na6 -0.00002 -0.00049 0.00022
Na7 -0.00195 -0.00252 -0.00234
Na8 -0.00003 -0.00039 0.00101
Na9 -0.00011 0.00094 -0.00007
Na10 0.00009 -0.00027 0.00034
Na11 -0.00011 0.00170 -0.00025
Na12 0.00007 -0.00352 -0.00169
Fe1 -0.00020 -0.00091 -0.00134
Fe2 0.00007 0.00426 -0.00035
Fe3 -0.00395 0.00036 -0.00120
Fe4 -0.00015 0.00290 0.00054
Fe5 0.00202 -0.00207 0.00023
Fe6 -0.00011 0.00329 0.00000
Fe7 0.00002 -0.00080 -0.00588
Fe8 -0.00043 0.00203 -0.00135
Fe9 0.00001 -0.00141 0.00087
Fe10 -0.00004 -0.00030 -0.00274
Fe11 -0.00006 -0.00206 -0.00145
Fe12 0.00014 -0.00283 0.00298
Cu1 0.00013 0.00136 -0.00066
Cu2 -0.00516 0.00143 0.00290
Cu3 -0.00064 0.00299 -0.00222
Cu4 -0.00005 0.00072 -0.00116
Cu5 -0.00009 -0.00163 -0.00004
Cu6 0.00001 0.00263 -0.00052
Cu7 0.00027 0.00017 -0.00010
Cu8 0.00001 -0.00367 0.00204
Cu9 0.00011 -0.00026 -0.00326
Cu10 -0.00011 -0.00094 -0.00140
Cu11 -0.00005 0.00019 0.00063
Cu12 -0.00018 0.00354 0.00408

Na5 moved by -0.00146 0.01493 -0.00002
O1 0.00005 -0.00414 0.00542
O2 0.00009 -0.00233 0.00012
O3 -0.00013 -0.00203 0.00183
O4 -0.00012 0.00621 0.00305
O5 0.00006 -0.00372 -0.00295
O6 0.00009 -0.00390 0.00062
O7 0.00049 -0.00246 0.00013
O8 -0.00274 0.01879 0.00885
O9 0.00004 0.00022 0.00500
O10 -0.00007 -0.00477 -0.00042
O11 0.00023 -0.00482 -0.00137
O12 -0.00008 0.00407 0.00639
O13 0.00004 0.00026 -0.00196
O14 0.00058 -0.00279 -0.00157
O15 -0.00010 -0.00104 0.00054
O16 0.00000 0.00005 -0.00300
O17 -0.00002 0.00022 0.00068
O18 -0.00002 -0.00028 -0.00257
O19 -0.00011 0.00577 0.00016
O20 0.00000 0.00520 0.00233
O21 0.00003 -0.00039 -0.00345
O22 0.00023 -0.00125 -0.00156
O23 0.00017 -0.00335 0.00131
O24 -0.00016 0.00317 -0.00281
Na1 0.00000 0.00238 -0.00046
Na2 -0.00016 -0.00955 -0.00579
Na3 -0.00020 0.00091 0.00191
Na4 0.00005 0.00287 0.00091
Na5 0.00406 -0.07463 -0.00947
Na6 -0.00001 0.00236 0.00145
Na7 -0.00010 -0.00728 -0.00495
Na8 -0.00003 0.00119 0.00230
Na9 -0.00011 0.00150 0.00015
Na10 0.00010 0.00046 0.00087
Na11 -0.00011 0.00250 -0.00031
Na12 0.00006 -0.00521 -0.00272
Fe1 -0.00011 0.00326 -0.01051
Fe2 0.00007 0.00685 0.00051
Fe3 -0.00047 0.02695 -0.00664
Fe4 -0.00016 0.00433 0.00060
Fe5 0.00027 0.00701 0.01956
Fe6 -0.00011 0.00561 0.00023
Fe7 0.00001 -0.00302 0.00088
Fe8 -0.00040 0.00260 -0.00128
Fe9 0.00001 -0.00310 0.00131
Fe10 -0.00004 0.00183 -0.00150
Fe11 -0.00006 -0.00186 -0.00540
Fe12 0.00013 -0.00131 0.00320
Cu1 0.00013 0.00165 -0.00042
Cu2 -0.00068 0.01898 0.00367
Cu3 -0.00037 0.00370 -0.00144
Cu4 -0.00012 0.00125 -0.00158
Cu5 -0.00017 0.00024 -0.00005
Cu6 0.00002 0.00083 -0.00084
Cu7 0.00024 0.00061 0.00009
Cu8 0.00001 -0.00453 0.00098
Cu9 0.00009 -0.00014 -0.00288
Cu10 -0.00010 0.00022 -0.00130
Cu11 -0.00005 0.00015 0.00051
Cu12 -0.00018 0.00373 0.00361

Na5 moved by 0.00146 -0.01493 0.00002
O1 0.00006 0.00378 -0.00262
O2 0.00008 0.00289 0.00230
O3 -0.00014 0.00203 0.00338
O4 0.00019 -0.00628 0.00026
O5 0.00010 0.00587 0.00123
O6 0.00008 0.00023 0.00088
O7 0.00048 0.00033 0.00123
O8 0.00283 -0.02294 -0.01029
O9 0.00004 0.00316 -0.00204
O10 -0.00008 0.00126 0.00083
O11 0.00023 -0.00115 -0.00077
O12 -0.00008 0.00198 -0.00352
O13 0.00003 -0.00064 0.00345
O14 0.00058 -0.00056 -0.00123
O15 -0.00012 0.00053 0.00050
O16 -0.00002 -0.00719 -0.00074
O17 -0.00003 0.00022 -0.00052
O18 -0.00002 0.00278 -0.00123
O19 -0.00011 0.01009 0.00112
O20 0.00000 0.00207 -0.00193
O21 0.00003 0.00232 0.00811
O22 0.00027 0.00065 -0.00132
O23 0.00017 -0.00125 0.00131
O24 -0.00014 -0.00334 0.00869
Na1 0.00000 -0.00090 0.00030
Na2 0.00025 0.00092 0.00364
Na3 -0.00020 0.00005 0.00193
Na4 0.00005 -0.00268 0.00094
Na5 -0.00446 0.06851 0.00867
Na6 -0.00001 -0.00334 -0.00102
Na7 0.00030 0.00218 0.00043
Na8 -0.00003 -0.00197 -0.00027
Na9 -0.00010 0.00038 -0.00028
Na10 0.00009 -0.00099 -0.00018
Na11 -0.00010 0.00091 -0.00020
Na12 0.00007 -0.00184 -0.00067
Fe1 -0.00009 -0.00505 0.00781
Fe2 0.00008 0.00166 -0.00122
Fe3 0.00037 -0.02662 0.00440
Fe4 -0.00013 0.00149 0.00047
Fe5 -0.00009 -0.01124 -0.01938
Fe6 -0.00010 0.00096 -0.00023
Fe7 0.00002 0.00143 -0.01265
Fe8 -0.00046 0.00146 -0.00142
Fe9 0.00002 0.00028 0.00043
Fe10 -0.00003 -0.00243 -0.00397
Fe11 -0.00005 -0.00226 0.00249
Fe12 0.00015 -0.00435 0.00275
Cu1 0.00013 0.00107 -0.00091
Cu2 0.00064 -0.01594 0.00214
Cu3 -0.00034 0.00228 -0.00300
Cu4 -0.00015 0.00034 -0.00084
Cu5 -0.00020 -0.00350 -0.00003
Cu6 0.00002 0.00442 -0.00021
Cu7 0.00023 -0.00028 -0.00027
Cu8 0.00001 -0.00283 0.00311
Cu9 0.00009 -0.00036 -0.00365
Cu10 -0.00010 -0.00210 -0.00151
Cu11 -0.00004 0.00022 0.00075
Cu12 -0.00018 0.00336 0.00456

Na5 moved by -0.00005 -0.00382 0.01450
O1 0.00005 0.00184 0.00194
O2 0.00009 -0.00008 0.00131
O3 -0.00013 0.00006 0.00265
O4 0.00001 -0.00203 0.01173
O5 0.00008 -0.00013 0.00372
O6 0.00008 -0.00132 0.00097
O7 0.00048 -0.00112 0.00083
O8 -0.00023 0.00185 0.01765
O9 0.00004 0.00263 -0.00007
O10 -0.00007 -0.00144 0.00052
O11 0.00023 -0.00222 -0.00108
O12 -0.00008 0.00330 -0.00092
O13 0.00004 -0.00032 -0.00099
O14 0.00057 -0.00141 -0.00146
O15 -0.00011 -0.00031 0.00048
O16 -0.00001 -0.00269 -0.00308
O17 -0.00002 0.00060 -0.00106
O18 -0.00002 0.00084 -0.00203
O19 -0.00011 0.00767 0.00065
O20 0.00000 0.00363 -0.00110
O21 0.00003 -0.00037 0.00184
O22 0.00024 -0.00035 -0.00165
O23 0.00017 -0.00217 0.00112
O24 -0.00015 -0.00195 -0.00094
Na1 0.00000 0.00018 0.00000
Na2 0.00007 -0.00614 0.01270
Na3 -0.00020 -0.00011 0.00171
Na4 0.00005 -0.00045 0.00044
Na5 0.00005 0.00645 -0.04946
Na6 -0.00001 -0.00019 -0.00026
Na7 0.00011 -0.00597 0.01069
Na8 -0.00003 0.00016 0.00122
Na9 -0.00011 0.00095 -0.00007
Na10 0.00010 -0.00011 0.00066
Na11 -0.00011 0.00149 -0.00001
Na12 0.00007 -0.00301 -0.00130
Fe1 -0.00011 -0.00466 0.00289
Fe2 0.00007 0.00419 -0.00041
Fe3 -0.00006 -0.00962 -0.01518
Fe4 -0.00015 0.00264 0.00053
Fe5 0.00010 0.00985 0.00466
Fe6 -0.00010 0.00285 -0.00052
Fe7 0.00001 -0.00023 -0.00259
Fe8 -0.00042 0.00203 -0.00114
Fe9 0.00001 -0.00208 0.00265
Fe10 -0.00004 0.00010 -0.00270
Fe11 -0.00006 -0.00280 0.00077
Fe12 0.00014 -0.00259 0.00306
Cu1 0.00013 0.00181 -0.00072
Cu2 0.00001 -0.00293 0.00343
Cu3 -0.00035 0.00309 -0.00276
Cu4 -0.00014 0.00248 -0.00097
Cu5 -0.00019 -0.00286 0.00043
Cu6 0.00002 0.00222 -0.00053
Cu7 0.00024 -0.00015 -0.00008
Cu8 0.00001 -0.00369 0.00212
Cu9 0.00009 -0.00006 -0.00334
Cu10 -0.00010 -0.00103 -0.00145
Cu11 -0.00005 0.00015 0.00050
Cu12 -0.00018 0.00365 0.00399

Na5 moved by 0.00005 0.00382 -0.01450
O1 0.00006 -0.00221 0.00089
O2 0.00008 0.00064 0.00110
O3 -0.00014 -0.00006 0.00256
O4 0.00007 0.00178 -0.00825
O5 0.00008 0.00223 -0.00547
O6 0.00009 -0.00236 0.00053
O7 0.00049 -0.00102 0.00053
O8 0.00004 -0.00554 -0.01831
O9 0.00004 0.00075 0.00305
O10 -0.00007 -0.00209 -0.00010
O11 0.00023 -0.00375 -0.00106
O12 -0.00008 0.00275 0.00381
O13 0.00003 -0.00004 0.00250
O14 0.00058 -0.00194 -0.00134
O15 -0.00011 -0.00020 0.00056
O16 -0.00001 -0.00447 -0.00065
O17 -0.00003 -0.00016 0.00124
O18 -0.00002 0.00166 -0.00177
O19 -0.00011 0.00818 0.00063
O20 0.00000 0.00365 0.00151
O21 0.00003 0.00233 0.00278
O22 0.00026 -0.00024 -0.00123
O23 0.00017 -0.00242 0.00151
O24 -0.00015 0.00186 0.00688
Na1 0.00000 0.00130 -0.00017
Na2 0.00002 -0.00259 -0.01454
Na3 -0.00020 0.00107 0.00213
Na4 0.00005 0.00065 0.00141
Na5 -0.00019 -0.01244 0.04760
Na6 -0.00001 -0.00078 0.00071
Na7 0.00009 0.00096 -0.01551
Na8 -0.00003 -0.00094 0.00081
Na9 -0.00010 0.00094 -0.00006
Na10 0.00009 -0.00042 0.00003
Na11 -0.00011 0.00192 -0.00050
Na12 0.00006 -0.00404 -0.00209
Fe1 -0.00010 0.00287 -0.00563
Fe2 0.00007 0.00434 -0.00028
Fe3 -0.00007 0.01047 0.01270
Fe4 -0.00014 0.00318 0.00054
Fe5 0.00009 -0.01418 -0.00416
Fe6 -0.00011 0.00373 0.00051
Fe7 0.00001 -0.00140 -0.00921
Fe8 -0.00044 0.00204 -0.00157
Fe9 0.00002 -0.00073 -0.00093
Fe10 -0.00003 -0.00070 -0.00276
Fe11 -0.00006 -0.00131 -0.00371
Fe12 0.00014 -0.00307 0.00289
Cu1 0.00013 0.00091 -0.00060
Cu2 0.00000 0.00522 0.00236
Cu3 -0.00036 0.00290 -0.00169
Cu4 -0.00013 -0.00095 -0.00141
Cu5 -0.00018 -0.00041 -0.00050
Cu6 0.00002 0.00304 -0.00051
Cu7 0.00024 0.00047 -0.00011
Cu8 0.00001 -0.00367 0.00196
Cu9 0.00009 -0.00045 -0.00319
Cu10 -0.00010 -0.00084 -0.00136
Cu11 -0.00005 0.00023 0.00076
Cu12 -0.00018 0.00344 0.00418

Na6 moved by 0.01500 0.00000 0.00000
O1 0.00012 -0.00018 0.00141
O2 0.01900 -0.00035 0.00061
O3 -0.00008 -0.00001 0.00261
O4 0.00000 0.00034 0.00135
O5 0.01253 0.00147 -0.00049
O6 0.00011 -0.00184 0.00075
O7 0.00049 -0.00106 0.00068
O8 -0.00007 -0.00172 -0.00034
O9 0.00004 0.00169 0.00148
O10 0.00096 -0.00169 0.00016
O11 0.00025 -0.00297 -0.00107
O12 -0.00008 0.00302 0.00144
O13 0.00005 -0.00019 0.00076
O14 0.00058 -0.00168 -0.00140
O15 -0.00011 -0.00026 0.00052
O16 0.00000 -0.00358 -0.00187
O17 -0.00002 0.00022 0.00008
O18 0.00005 0.00126 -0.00190
O19 -0.00011 0.00792 0.00063
O20 0.00000 0.00363 0.00020
O21 0.00102 0.00091 0.00237
O22 0.00025 -0.00029 -0.00144
O23 0.00017 -0.00230 0.00131
O24 -0.00012 -0.00009 0.00295
Na1 0.00000 0.00074 -0.00008
Na2 0.00004 -0.00433 -0.00104
Na3 -0.00020 0.00048 0.00192
Na4 0.00245 0.00010 0.00097
Na5 -0.00006 -0.00365 -0.00054
Na6 -0.04450 -0.00026 0.00045
Na7 0.00010 -0.00252 -0.00229
Na8 0.00227 -0.00039 0.00095
Na9 -0.00011 0.00094 -0.00007
Na10 0.00009 -0.00027 0.00034
Na11 -0.00011 0.00170 -0.00025
Na12 0.00007 -0.00353 -0.00169
Fe1 -0.00010 -0.00090 -0.00135
Fe2 0.00449 0.00418 -0.00037
Fe3 -0.00122 0.00038 -0.00120
Fe4 -0.00014 0.00290 0.00054
Fe5 0.00418 -0.00204 0.00021
Fe6 -0.00002 0.00328 0.00000
Fe7 0.00010 -0.00079 -0.00590
Fe8 -0.00043 0.00203 -0.00135
Fe9 0.00001 -0.00140 0.00087
Fe10 -0.00145 -0.00027 -0.00269
Fe11 -0.00006 -0.00206 -0.00146
Fe12 0.00014 -0.00283 0.00298
Cu1 0.00013 0.00136 -0.00066
Cu2 0.00001 0.00118 0.00288
Cu3 -0.00036 0.00300 -0.00223
Cu4 -0.00014 0.00074 -0.00117
Cu5 -0.00019 -0.00164 -0.00004
Cu6 0.00002 0.00263 -0.00052
Cu7 0.00024 0.00017 -0.00010
Cu8 0.00001 -0.00367 0.00204
Cu9 0.00009 -0.00026 -0.00326
Cu10 -0.00010 -0.00094 -0.00140
Cu11 -0.00005 0.00019 0.00063
Cu12 -0.00018 0.00354 0.00408

Na6 moved by -0.01500 0.00000 0.00000
O1 -0.00001 -0.00018 0.00141
O2 -0.01883 -0.00016 0.00079
O3 -0.00019 -0.00001 0.00261
O4 0.00008 0.00035 0.00135
O5 -0.01237 0.00144 -0.00053
O6 0.00006 -0.00184 0.00075
O7 0.00048 -0.00106 0.00068
O8 -0.00014 -0.00172 -0.00035
O9 0.00004 0.00169 0.00148
O10 -0.00110 -0.00162 0.00011
O11 0.00021 -0.00297 -0.00107
O12 -0.00008 0.00302 0.00144
O13 0.00002 -0.00019 0.00075
O14 0.00058 -0.00168 -0.00140
O15 -0.00011 -0.00026 0.00052
O16 -0.00002 -0.00358 -0.00187
O17 -0.00003 0.00022 0.00008
O18 -0.00010 0.00126 -0.00190
O19 -0.00010 0.00792 0.00063
O20 0.00000 0.00363 0.00020
O21 -0.00095 0.00084 0.00243
O22 0.00025 -0.00029 -0.00144
O23 0.00017 -0.00230 0.00131
O24 -0.00019 -0.00009 0.00295
Na1 0.00000 0.00074 -0.00008
Na2 0.00004 -0.00433 -0.00104
Na3 -0.00020 0.00048 0.00192
Na4 -0.00236 0.00009 0.00098
Na5 -0.00007 -0.00365 -0.00054
Na6 0.04449 -0.00042 0.00027
Na7 0.00010 -0.00252 -0.00229
Na8 -0.00233 -0.00040 0.00097
Na9 -0.00011 0.00094 -0.00007
Na10 0.00009 -0.00027 0.00034
Na11 -0.00011 0.00170 -0.00025
Na12 0.00007 -0.00353 -0.00169
Fe1 -0.00010 -0.00090 -0.00135
Fe2 -0.00435 0.00412 -0.00037
Fe3 0.00109 0.00038 -0.00120
Fe4 -0.00015 0.00290 0.00054
Fe5 -0.00399 -0.00196 0.00021
Fe6 -0.00019 0.00328 0.00000
Fe7 -0.00008 -0.00079 -0.00590
Fe8 -0.00043 0.00203 -0.00135
Fe9 0.00002 -0.00140 0.00087
Fe10 0.00138 -0.00028 -0.00271
Fe11 -0.00006 -0.00206 -0.00146
Fe12 0.00015 -0.00283 0.00298
Cu1 0.00012 0.00136 -0.00066
Cu2 0.00001 0.00118 0.00288
Cu3 -0.00036 0.00300 -0.00223
Cu4 -0.00014 0.00074 -0.00117
Cu5 -0.00019 -0.00164 -0.00004
Cu6 0.00002 0.00263 -0.00052
Cu7 0.00024 0.00017 -0.00010
Cu8 0.00001 -0.00367 0.00204
Cu9 0.00009 -0.00026 -0.00326
Cu10 -0.00010 -0.00094 -0.00140
Cu11 -0.00005 0.00019 0.00063
Cu12 -0.00018 0.00354 0.00408

Na6 moved by -0.00146 0.01493 -0.00002
O1 0.00005 0.00313 -0.00275
O2 -0.00175 0.01422 0.00512
O3 -0.00014 -0.00659 -0.00015
O4 0.00004 -0.00217 -0.00407
O5 -0.00118 0.01204 -0.00037
O6 0.00008 -0.00182 0.00376
O7 0.00050 -0.00282 0.00189
O8 -0.00011 -0.00754 -0.00292
O9 0.00004 0.00283 0.00022
O10 -0.00021 0.01097 -0.00599
O11 0.00023 -0.00820 0.00055
O12 -0.00009 0.00230 -0.00062
O13 0.00003 -0.00053 0.00525
O14 0.00058 -0.00103 -0.00046
O15 -0.00010 -0.00073 0.00086
O16 -0.00002 -0.00694 0.00055
O17 -0.00002 0.00041 0.00105
O18 -0.00004 0.00398 -0.00471
O19 -0.00010 0.00518 -0.00312
O20 0.00000 0.00234 -0.00014
O21 -0.00002 0.01534 -0.00350
O22 0.00026 0.00089 -0.00170
O23 0.00018 -0.00282 0.00055
O24 -0.00016 -0.00493 0.00675
Na1 0.00000 -0.00103 -0.00073
Na2 0.00004 -0.00266 0.00004
Na3 -0.00020 0.00077 0.00194
Na4 -0.00018 -0.00618 -0.00372
Na5 -0.00007 -0.00080 0.00051
Na6 0.00437 -0.11005 0.00566
Na7 0.00010 0.00030 -0.00241
Na8 -0.00026 -0.00663 -0.00358
Na9 -0.00011 0.00116 -0.00002
Na10 0.00009 -0.00191 -0.00056
Na11 -0.00010 0.00066 -0.00074
Na12 0.00007 -0.00268 -0.00124
Fe1 -0.00010 -0.00208 0.00321
Fe2 -0.00032 0.03400 -0.00167
Fe3 0.00005 0.00767 0.01586
Fe4 -0.00016 0.00348 -0.00114
Fe5 -0.00036 0.02655 -0.00309
Fe6 -0.00013 0.00841 -0.00564
Fe7 0.00002 0.00449 -0.01528
Fe8 -0.00046 0.00186 -0.00152
Fe9 0.00002 0.00032 -0.00174
Fe10 0.00010 0.00786 0.01259
Fe11 -0.00005 -0.00206 -0.00048
Fe12 0.00015 -0.00343 0.00524
Cu1 0.00013 0.00389 -0.00015
Cu2 0.00000 0.00054 0.00278
Cu3 -0.00036 0.00415 -0.00221
Cu4 -0.00014 0.00007 -0.00121
Cu5 -0.00018 0.00001 0.00063
Cu6 0.00002 0.00420 -0.00031
Cu7 0.00024 -0.00013 -0.00010
Cu8 0.00001 -0.00279 0.00229
Cu9 0.00009 -0.00054 -0.00330
Cu10 -0.00010 0.00067 -0.00109
Cu11 -0.00004 0.00018 0.00055
Cu12 -0.00018 0.00429 0.00459

Na6 moved by 0.00146 -0.01493 0.00002
O1 0.00006 -0.00348 0.00559
O2 0.00213 -0.01418 -0.00326
O3 -0.00013 0.00661 0.00540
O4 0.00004 0.00288 0.00677
O5 0.00119 -0.00944 -0.00095
O6 0.00009 -0.00186 -0.00225
O7 0.00048 0.00068 -0.00053
O8 -0.00010 0.00408 0.00221
O9 0.00004 0.00056 0.00274
O10 0.00005 -0.01578 0.00741
O11 0.00022 0.00223 -0.00272
O12 -0.00008 0.00375 0.00350
O13 0.00004 0.00016 -0.00375
O14 0.00058 -0.00232 -0.00234
O15 -0.00012 0.00021 0.00018
O16 0.00000 -0.00019 -0.00429
O17 -0.00002 0.00003 -0.00089
O18 -0.00001 -0.00149 0.00090
O19 -0.00011 0.01065 0.00439
O20 0.00000 0.00494 0.00054
O21 0.00011 -0.01211 0.00718
O22 0.00024 -0.00148 -0.00118
O23 0.00016 -0.00178 0.00208
O24 -0.00014 0.00477 -0.00081
Na1 -0.00001 0.00251 0.00056
Na2 0.00004 -0.00600 -0.00212
Na3 -0.00020 0.00019 0.00190
Na4 0.00028 0.00642 0.00550
Na5 -0.00007 -0.00650 -0.00159
Na6 -0.00446 0.10913 -0.00510
Na7 0.00010 -0.00534 -0.00217
Na8 0.00019 0.00579 0.00568
Na9 -0.00011 0.00073 -0.00011
Na10 0.00010 0.00138 0.00125
Na11 -0.00011 0.00275 0.00023
Na12 0.00006 -0.00437 -0.00215
Fe1 -0.00010 0.00027 -0.00592
Fe2 0.00051 -0.02602 0.00105
Fe3 -0.00017 -0.00685 -0.01805
Fe4 -0.00013 0.00234 0.00221
Fe5 0.00051 -0.03022 0.00338
Fe6 -0.00008 -0.00182 0.00563
Fe7 0.00001 -0.00610 0.00349
Fe8 -0.00040 0.00221 -0.00118
Fe9 0.00001 -0.00314 0.00348
Fe10 -0.00018 -0.00847 -0.01821
Fe11 -0.00006 -0.00206 -0.00244
Fe12 0.00013 -0.00222 0.00072
Cu1 0.00012 -0.00118 -0.00118
Cu2 0.00001 0.00181 0.00297
Cu3 -0.00035 0.00185 -0.00224
Cu4 -0.00013 0.00141 -0.00112
Cu5 -0.00019 -0.00328 -0.00070
Cu6 0.00002 0.00105 -0.00074
Cu7 0.00024 0.00047 -0.00010
Cu8 0.00001 -0.00457 0.00180
Cu9 0.00009 0.00003 -0.00322
Cu10 -0.00010 -0.00254 -0.00171
Cu11 -0.00005 0.00020 0.00071
Cu12 -0.00018 0.00279 0.00358

Na6 moved by -0.00005 -0.00382 0.01450
O1 0.00006 -0.00265 -0.00239
O2 -0.00004 -0.00199 0.01809
O3 -0.00014 -0.00134 0.00692
O4 0.00004 -0.00197 0.00044
O5 0.00004 -0.00340 0.01370
O6 0.00008 0.00066 -0.00138
O7 0.00048 0.00083 -0.00007
O8 -0.00010 -0.00337 0.00548
O9 0.00004 0.00197 -0.00057
O10 -0.00005 -0.00955 0.01716
O11 0.00023 0.00063 0.00007
O12 -0.00008 0.00224 -0.00047
O13 0.00004 0.00197 -0.00209
O14 0.00055 -0.00114 -0.00270
O15 -0.00017 0.00027 -0.00061
O16 0.00000 -0.00141 -0.00330
O17 -0.00002 0.00089 -0.00165
O18 -0.00003 -0.00173 -0.00559
O19 -0.00011 0.00490 -0.00032
O20 0.00000 0.00401 -0.00112
O21 0.00000 -0.00594 0.01796
O22 0.00019 -0.00019 -0.00324
O23 0.00016 -0.00356 0.00020
O24 -0.00015 0.00266 0.00356
Na1 0.00000 0.00037 0.00120
Na2 0.00004 -0.00348 -0.00076
Na3 -0.00020 0.00016 0.00199
Na4 0.00003 -0.00319 0.01534
Na5 -0.00007 -0.00318 -0.00098
Na6 0.00020 0.03274 -0.07834
Na7 0.00010 -0.00320 -0.00269
Na8 -0.00005 -0.00286 0.01506
Na9 -0.00011 0.00102 0.00017
Na10 0.00010 -0.00051 0.00163
Na11 -0.00011 0.00148 0.00054
Na12 0.00007 -0.00315 -0.00136
Fe1 -0.00010 0.00033 0.00220
Fe2 0.00005 -0.00512 -0.01707
Fe3 -0.00006 0.01248 0.00364
Fe4 -0.00014 0.00119 0.00264
Fe5 0.00010 -0.01166 -0.01699
Fe6 -0.00009 -0.00283 0.00322
Fe7 0.00000 -0.00615 -0.00117
Fe8 -0.00029 0.00206 0.00016
Fe9 0.00001 -0.00311 0.00358
Fe10 -0.00003 0.01185 0.00321
Fe11 -0.00006 -0.00257 0.00120
Fe12 0.00014 -0.00103 0.00583
Cu1 0.00013 0.00123 -0.00051
Cu2 0.00001 0.00108 0.00291
Cu3 -0.00035 0.00233 -0.00244
Cu4 -0.00014 0.00090 -0.00105
Cu5 -0.00019 -0.00259 -0.00051
Cu6 0.00002 0.00189 -0.00067
Cu7 0.00024 0.00028 -0.00018
Cu8 0.00001 -0.00365 0.00206
Cu9 0.00009 -0.00023 -0.00314
Cu10 -0.00010 0.00005 -0.00150
Cu11 -0.00005 0.00014 0.00055
Cu12 -0.00018 0.00420 0.00416

Na6 moved by 0.00005 0.00382 -0.01450
O1 0.00005 0.00224 0.00518
O2 0.00021 0.00228 -0.01584
O3 -0.00014 0.00132 -0.00170
O4 0.00004 0.00265 0.00228
O5 0.00012 0.00574 -0.01527
O6 0.00009 -0.00431 0.00289
O7 0.00049 -0.00297 0.00144
O8 -0.00010 -0.00007 -0.00616
O9 0.00004 0.00142 0.00352
O10 -0.00010 0.00472 -0.01586
O11 0.00023 -0.00661 -0.00221
O12 -0.00008 0.00379 0.00333
O13 0.00003 -0.00237 0.00359
O14 0.00060 -0.00221 -0.00010
O15 -0.00005 -0.00078 0.00166
O16 -0.00002 -0.00574 -0.00044
O17 -0.00003 -0.00046 0.00181
O18 -0.00001 0.00430 0.00184
O19 -0.00011 0.01096 0.00158
O20 0.00000 0.00325 0.00151
O21 0.00007 0.00917 -0.01416
O22 0.00031 -0.00040 0.00037
O23 0.00017 -0.00102 0.00244
O24 -0.00015 -0.00281 0.00234
Na1 0.00000 0.00110 -0.00136
Na2 0.00004 -0.00518 -0.00132
Na3 -0.00020 0.00080 0.00185
Na4 0.00006 0.00331 -0.01324
Na5 -0.00007 -0.00412 -0.00011
Na6 -0.00023 -0.03363 0.07872
Na7 0.00010 -0.00185 -0.00188
Na8 -0.00001 0.00214 -0.01329
Na9 -0.00010 0.00086 -0.00030
Na10 0.00009 -0.00001 -0.00096
Na11 -0.00010 0.00192 -0.00105
Na12 0.00006 -0.00390 -0.00202
Fe1 -0.00010 -0.00210 -0.00488
Fe2 0.00009 0.01372 0.01626
Fe3 -0.00008 -0.01155 -0.00604
Fe4 -0.00015 0.00461 -0.00157
Fe5 0.00009 0.00739 0.01749
Fe6 -0.00012 0.00938 -0.00326
Fe7 0.00002 0.00457 -0.01057
Fe8 -0.00057 0.00200 -0.00287
Fe9 0.00002 0.00031 -0.00183
Fe10 -0.00004 -0.01258 -0.00863
Fe11 -0.00006 -0.00155 -0.00411
Fe12 0.00014 -0.00466 0.00010
Cu1 0.00013 0.00149 -0.00082
Cu2 0.00001 0.00128 0.00284
Cu3 -0.00036 0.00366 -0.00201
Cu4 -0.00014 0.00058 -0.00129
Cu5 -0.00018 -0.00068 0.00045
Cu6 0.00002 0.00336 -0.00038
Cu7 0.00024 0.00005 -0.00002
Cu8 0.00001 -0.00370 0.00203
Cu9 0.00009 -0.00028 -0.00338
Cu10 -0.00010 -0.00192 -0.00131
Cu11 -0.00005 0.00024 0.00071
Cu12 -0.00018 0.00288 0.00401

Na7 moved by 0.01500 0.00000 0.00000
O1 0.00006 -0.00018 0.00141
O2 0.00009 0.00028 0.00121
O3 -0.00008 -0.00001 0.00260
O4 0.00007 0.00034 0.00135
O5 0.00012 0.00106 -0.00088
O6 0.00008 -0.00184 0.00075
O7 0.00050 -0.00107 0.00068
O8 0.00190 -0.00169 -0.00036
O9 0.00004 0.00170 0.00148
O10 -0.00008 -0.00176 0.00021
O11 0.00015 -0.00298 -0.00107
O12 -0.00008 0.00302 0.00144
O13 0.00004 -0.00019 0.00073
O14 0.00058 -0.00168 -0.00140
O15 -0.00011 -0.00026 0.00052
O16 0.00024 -0.00357 -0.00187
O17 -0.00002 0.00022 0.00008
O18 -0.00002 0.00125 -0.00190
O19 -0.00011 0.00793 0.00064
O20 0.00002 0.00364 0.00020
O21 0.00029 0.00096 0.00234
O22 0.00025 -0.00030 -0.00144
O23 0.00016 -0.00230 0.00131
O24 0.03287 -0.00093 0.00239
Na1 0.00000 0.00074 -0.00008
Na2 0.00004 -0.00433 -0.00104
Na3 -0.00020 0.00048 0.00192
Na4 0.00005 0.00010 0.00092
Na5 0.00198 -0.00366 -0.00049
Na6 -0.00001 -0.00049 0.00022
Na7 -0.03954 -0.00163 -0.00178
Na8 -0.00003 -0.00039 0.00101
Na9 -0.00011 0.00094 -0.00007
Na10 0.00009 -0.00026 0.00034
Na11 -0.00011 0.00170 -0.00025
Na12 0.00006 -0.00353 -0.00169
Fe1 -0.00010 -0.00090 -0.00135
Fe2 0.00007 0.00426 -0.00035
Fe3 0.00007 0.00040 -0.00118
Fe4 -0.00015 0.00291 0.00054
Fe5 0.00321 -0.00220 0.00017
Fe6 -0.00010 0.00329 0.00000
Fe7 -0.00247 -0.00077 -0.00584
Fe8 -0.00043 0.00203 -0.00135
Fe9 -0.00001 -0.00141 0.00088
Fe10 -0.00003 -0.00030 -0.00274
Fe11 -0.00006 -0.00206 -0.00146
Fe12 0.00014 -0.00283 0.00298
Cu1 -0.00008 0.00136 -0.00066
Cu2 0.00000 0.00118 0.00287
Cu3 -0.00045 0.00300 -0.00222
Cu4 0.00383 0.00075 -0.00116
Cu5 0.00013 -0.00164 -0.00004
Cu6 -0.00101 0.00263 -0.00053
Cu7 -0.00127 0.00017 -0.00010
Cu8 -0.00012 -0.00368 0.00204
Cu9 0.00000 -0.00025 -0.00326
Cu10 -0.00013 -0.00094 -0.00140
Cu11 -0.00004 0.00019 0.00063
Cu12 -0.00015 0.00354 0.00408

Na7 moved by -0.01500 0.00000 0.00000
O1 0.00005 -0.00018 0.00141
O2 0.00008 0.00028 0.00121
O3 -0.00019 0.00000 0.00260
O4 0.00001 0.00034 0.00135
O5 0.00003 0.00106 -0.00088
O6 0.00009 -0.00184 0.00075
O7 0.00047 -0.00107 0.00068
O8 -0.00211 -0.00170 -0.00035
O9 0.00004 0.00170 0.00148
O10 -0.00007 -0.00176 0.00021
O11 0.00031 -0.00298 -0.00107
O12 -0.00009 0.00302 0.00143
O13 0.00003 -0.00019 0.00074
O14 0.00058 -0.00168 -0.00140
O15 -0.00011 -0.00026 0.00052
O16 -0.00026 -0.00357 -0.00188
O17 -0.00003 0.00022 0.00008
O18 -0.00002 0.00125 -0.00190
O19 -0.00010 0.00793 0.00064
O20 -0.00002 0.00364 0.00020
O21 -0.00022 0.00097 0.00235
O22 0.00025 -0.00030 -0.00144
O23 0.00018 -0.00230 0.00131
O24 -0.03317 -0.00116 0.00224
Na1 0.00000 0.00074 -0.00008
Na2 0.00004 -0.00433 -0.00104
Na3 -0.00020 0.00048 0.00192
Na4 0.00005 0.00010 0.00092
Na5 -0.00212 -0.00365 -0.00052
Na6 -0.00001 -0.00049 0.00022
Na7 0.03973 -0.00151 -0.00176
Na8 -0.00003 -0.00039 0.00101
Na9 -0.00011 0.00094 -0.00007
Na10 0.00009 -0.00026 0.00034
Na11 -0.00011 0.00170 -0.00025
Na12 0.00007 -0.00353 -0.00169
Fe1 -0.00010 -0.00090 -0.00135
Fe2 0.00008 0.00426 -0.00035
Fe3 -0.00020 0.00040 -0.00117
Fe4 -0.00014 0.00291 0.00054
Fe5 -0.00302 -0.00214 0.00016
Fe6 -0.00011 0.00329 0.00000
Fe7 0.00249 -0.00075 -0.00583
Fe8 -0.00043 0.00203 -0.00135
Fe9 0.00004 -0.00141 0.00088
Fe10 -0.00004 -0.00030 -0.00274
Fe11 -0.00005 -0.00206 -0.00145
Fe12 0.00014 -0.00283 0.00298
Cu1 0.00033 0.00136 -0.00066
Cu2 0.00001 0.00117 0.00287
Cu3 -0.00027 0.00299 -0.00222
Cu4 -0.00410 0.00091 -0.00109
Cu5 -0.00051 -0.00163 -0.00003
Cu6 0.00105 0.00260 -0.00047
Cu7 0.00175 0.00008 -0.00007
Cu8 0.00014 -0.00368 0.00204
Cu9 0.00019 -0.00026 -0.00326
Cu10 -0.00007 -0.00094 -0.00140
Cu11 -0.00005 0.00019 0.00063
Cu12 -0.00021 0.00354 0.00408

Na7 moved by -0.00146 0.01493 -0.00002
O1 0.00005 -0.00178 0.00468
O2 0.00009 -0.00274 0.00061
O3 -0.00014 -0.00191 0.00213
O4 0.00004 0.00158 0.00623
O5 0.00007 -0.00288 0.00265
O6 0.00009 -0.00309 0.00060
O7 0.00048 -0.00193 0.00031
O8 -0.00030 -0.00193 0.00584
O9 0.00004 0.00144 0.00267
O10 -0.00007 -0.00404 0.00003
O11 0.00024 -0.00460 -0.00122
O12 -0.00008 0.00435 0.00331
O13 0.00004 -0.00072 -0.00559
O14 0.00058 -0.00249 -0.00177
O15 -0.00011 -0.00098 0.00034
O16 -0.00002 0.00262 -0.00676
O17 -0.00002 0.00085 -0.00163
O18 -0.00002 -0.00110 -0.00268
O19 -0.00011 0.00536 0.00012
O20 0.00000 0.00595 0.00055
O21 0.00001 -0.00349 -0.00014
O22 0.00021 -0.00169 -0.00193
O23 0.00016 -0.00381 0.00122
O24 -0.00307 0.02521 0.01364
Na1 0.00000 0.00163 -0.00018
Na2 0.00004 -0.00622 -0.00228
Na3 -0.00020 0.00104 0.00209
Na4 0.00005 0.00187 0.00060
Na5 -0.00027 -0.00836 -0.00542
Na6 -0.00001 0.00233 0.00027
Na7 0.00372 -0.08392 -0.02258
Na8 -0.00003 0.00228 0.00229
Na9 -0.00011 0.00150 0.00004
Na10 0.00010 0.00108 0.00150
Na11 -0.00011 0.00234 0.00021
Na12 0.00006 -0.00470 -0.00212
Fe1 -0.00010 -0.00056 -0.00529
Fe2 0.00007 0.00656 -0.00022
Fe3 -0.00008 0.00441 -0.01019
Fe4 -0.00016 0.00390 0.00082
Fe5 -0.00022 0.02127 -0.00476
Fe6 -0.00011 0.00496 0.00017
Fe7 0.00023 0.01033 0.01845
Fe8 -0.00036 0.00269 -0.00098
Fe9 0.00000 -0.00452 0.00540
Fe10 -0.00004 0.00225 -0.00184
Fe11 -0.00006 -0.00305 -0.00196
Fe12 0.00013 -0.00070 0.00344
Cu1 0.00016 0.00226 -0.00030
Cu2 0.00001 0.00226 0.00255
Cu3 -0.00034 0.00336 -0.00163
Cu4 -0.00063 0.01305 0.00443
Cu5 -0.00021 0.00008 0.00011
Cu6 0.00014 0.00001 -0.00340
Cu7 0.00044 0.01333 -0.00419
Cu8 0.00003 -0.00466 0.00100
Cu9 0.00010 -0.00066 -0.00261
Cu10 -0.00010 0.00022 -0.00138
Cu11 -0.00005 0.00016 0.00097
Cu12 -0.00019 0.00406 0.00378

Na7 moved by 0.00146 -0.01493 0.00002
O1 0.00006 0.00142 -0.00186
O2 0.00008 0.00331 0.00181
O3 -0.00013 0.00190 0.00308
O4 0.00004 -0.00089 -0.00354
O5 0.00009 0.00500 -0.00443
O6 0.00008 -0.00058 0.00090
O7 0.00049 -0.00019 0.00105
O8 0.00010 -0.00194 -0.00622
O9 0.00004 0.00195 0.00028
O10 -0.00008 0.00051 0.00038
O11 0.00022 -0.00135 -0.00092
O12 -0.00009 0.00170 -0.00044
O13 0.00003 0.00033 0.00707
O14 0.00058 -0.00086 -0.00103
O15 -0.00011 0.00046 0.00071
O16 0.00000 -0.00975 0.00302
O17 -0.00003 -0.00041 0.00179
O18 -0.00002 0.00361 -0.00111
O19 -0.00011 0.01050 0.00117
O20 0.00001 0.00133 -0.00016
O21 0.00006 0.00545 0.00484
O22 0.00029 0.00109 -0.00095
O23 0.00017 -0.00079 0.00141
O24 0.00312 -0.02636 -0.00866
Na1 0.00000 -0.00015 0.00002
Na2 0.00004 -0.00245 0.00020
Na3 -0.00020 -0.00008 0.00175
Na4 0.00005 -0.00167 0.00126
Na5 0.00014 0.00111 0.00425
Na6 -0.00001 -0.00331 0.00017
Na7 -0.00388 0.07973 0.01886
Na8 -0.00003 -0.00307 -0.00027
Na9 -0.00010 0.00039 -0.00017
Na10 0.00008 -0.00161 -0.00082
Na11 -0.00010 0.00107 -0.00071
Na12 0.00007 -0.00236 -0.00126
Fe1 -0.00010 -0.00125 0.00259
Fe2 0.00008 0.00195 -0.00046
Fe3 -0.00006 -0.00360 0.00785
Fe4 -0.00013 0.00191 0.00025
Fe5 0.00043 -0.02587 0.00524
Fe6 -0.00010 0.00161 -0.00017
Fe7 -0.00022 -0.01202 -0.03052
Fe8 -0.00050 0.00138 -0.00172
Fe9 0.00003 0.00170 -0.00365
Fe10 -0.00003 -0.00286 -0.00364
Fe11 -0.00005 -0.00107 -0.00095
Fe12 0.00016 -0.00495 0.00250
Cu1 0.00010 0.00046 -0.00102
Cu2 0.00000 0.00010 0.00322
Cu3 -0.00037 0.00263 -0.00281
Cu4 0.00032 -0.01115 -0.00651
Cu5 -0.00016 -0.00335 -0.00018
Cu6 -0.00009 0.00520 0.00233
Cu7 0.00006 -0.01238 0.00377
Cu8 -0.00001 -0.00270 0.00308
Cu9 0.00008 0.00014 -0.00391
Cu10 -0.00010 -0.00209 -0.00144
Cu11 -0.00004 0.00022 0.00029
Cu12 -0.00018 0.00302 0.00439

Na7 moved by -0.00005 -0.00382 0.01450
O1 0.00006 0.00091 -0.00048
O2 0.00008 0.00082 0.00158
O3 -0.00014 -0.00013 0.00270
O4 0.00004 0.00026 -0.00162
O5 0.00008 0.00336 -0.00073
O6 0.00008 -0.00130 0.00058
O7 0.00050 -0.00054 0.00081
O8 -0.00011 0.00265 0.00311
O9 0.00004 0.00209 0.00025
O10 -0.00007 -0.00093 0.00022
O11 0.00023 -0.00240 -0.00119
O12 -0.00009 0.00277 0.00004
O13 0.00003 -0.00105 0.00111
O14 0.00058 -0.00151 -0.00149
O15 -0.00011 -0.00006 0.00053
O16 0.00000 -0.00426 -0.00425
O17 -0.00002 0.00001 -0.00104
O18 -0.00002 0.00128 -0.00151
O19 -0.00011 0.00804 0.00102
O20 0.00000 0.00387 -0.00075
O21 0.00003 0.00054 0.00631
O22 0.00025 -0.00042 -0.00136
O23 0.00017 -0.00216 0.00152
O24 -0.00023 0.00665 0.01757
Na1 0.00000 0.00038 0.00016
Na2 0.00004 -0.00345 -0.00031
Na3 -0.00020 0.00029 0.00187
Na4 0.00005 -0.00068 0.00108
Na5 -0.00006 -0.00507 0.01322
Na6 -0.00001 -0.00132 -0.00023
Na7 0.00024 -0.00151 -0.04054
Na8 -0.00003 -0.00048 0.00046
Na9 -0.00011 0.00079 -0.00013
Na10 0.00009 -0.00004 0.00031
Na11 -0.00011 0.00170 -0.00006
Na12 0.00007 -0.00322 -0.00141
Fe1 -0.00010 -0.00149 0.00130
Fe2 0.00007 0.00364 -0.00036
Fe3 -0.00007 -0.00341 0.00413
Fe4 -0.00014 0.00253 0.00071
Fe5 0.00010 -0.01244 -0.01129
Fe6 -0.00010 0.00260 0.00023
Fe7 0.00002 0.01249 -0.00207
Fe8 -0.00043 0.00198 -0.00136
Fe9 0.00002 -0.00048 0.00262
Fe10 -0.00004 -0.00060 -0.00329
Fe11 -0.00006 -0.00233 0.00021
Fe12 0.00014 -0.00288 0.00258
Cu1 0.00013 0.00071 -0.00086
Cu2 0.00000 -0.00066 0.00230
Cu3 -0.00036 0.00351 -0.00213
Cu4 -0.00017 0.00184 -0.00011
Cu5 -0.00019 -0.00159 0.00007
Cu6 0.00000 -0.00258 0.00643
Cu7 0.00022 -0.00557 0.00124
Cu8 0.00001 -0.00382 0.00293
Cu9 0.00009 0.00050 -0.00331
Cu10 -0.00010 -0.00103 -0.00155
Cu11 -0.00005 0.00002 0.00031
Cu12 -0.00018 0.00322 0.00391

Na7 moved by 0.00005 0.00382 -0.01450
O1 0.00005 -0.00127 0.00332
O2 0.00009 -0.00026 0.00084
O3 -0.00013 0.00011 0.00251
O4 0.00004 0.00044 0.00432
O5 0.00008 -0.00125 -0.00101
O6 0.00009 -0.00238 0.00092
O7 0.00047 -0.00159 0.00055
O8 -0.00010 -0.00659 -0.00327
O9 0.00004 0.00130 0.00271
O10 -0.00007 -0.00260 0.00020
O11 0.00023 -0.00356 -0.00096
O12 -0.00008 0.00327 0.00284
O13 0.00004 0.00068 0.00035
O14 0.00058 -0.00184 -0.00131
O15 -0.00011 -0.00046 0.00052
O16 -0.00002 -0.00286 0.00055
O17 -0.00003 0.00044 0.00120
O18 -0.00002 0.00122 -0.00229
O19 -0.00011 0.00782 0.00026
O20 0.00000 0.00340 0.00115
O21 0.00004 0.00139 -0.00163
O22 0.00025 -0.00017 -0.00152
O23 0.00017 -0.00244 0.00111
O24 -0.00006 -0.00691 -0.01149
Na1 0.00000 0.00111 -0.00033
Na2 0.00004 -0.00521 -0.00177
Na3 -0.00020 0.00068 0.00197
Na4 0.00005 0.00088 0.00077
Na5 -0.00008 -0.00231 -0.01407
Na6 -0.00001 0.00035 0.00067
Na7 -0.00005 -0.00304 0.03538
Na8 -0.00003 -0.00030 0.00157
Na9 -0.00011 0.00110 0.00000
Na10 0.00009 -0.00049 0.00038
Na11 -0.00011 0.00170 -0.00045
Na12 0.00006 -0.00384 -0.00198
Fe1 -0.00010 -0.00031 -0.00401
Fe2 0.00007 0.00489 -0.00033
Fe3 -0.00006 0.00421 -0.00650
Fe4 -0.00015 0.00328 0.00035
Fe5 0.00009 0.00826 0.01152
Fe6 -0.00011 0.00397 -0.00024
Fe7 0.00001 -0.01422 -0.00958
Fe8 -0.00043 0.00208 -0.00134
Fe9 0.00001 -0.00236 -0.00088
Fe10 -0.00004 0.00000 -0.00218
Fe11 -0.00006 -0.00179 -0.00314
Fe12 0.00014 -0.00278 0.00338
Cu1 0.00013 0.00201 -0.00047
Cu2 0.00001 0.00301 0.00348
Cu3 -0.00035 0.00249 -0.00232
Cu4 -0.00011 -0.00040 -0.00225
Cu5 -0.00018 -0.00169 -0.00013
Cu6 0.00004 0.00800 -0.00782
Cu7 0.00026 0.00607 -0.00142
Cu8 0.00001 -0.00353 0.00115
Cu9 0.00009 -0.00101 -0.00321
Cu10 -0.00010 -0.00084 -0.00126
Cu11 -0.00005 0.00036 0.00095
Cu12 -0.00018 0.00386 0.00426

Na8 moved by 0.01500 0.00000 0.00000
O1 0.00006 -0.00018 0.00141
O2 0.00119 0.00038 0.00114
O3 -0.00011 0.00000 0.00260
O4 0.00004 0.00034 0.00135
O5 0.00013 0.00106 -0.00088
O6 0.00009 -0.00184 0.00075
O7 0.00049 -0.00107 0.00068
O8 -0.00013 -0.00172 -0.00034
O9 0.00004 0.00170 0.00148
O10 -0.00006 -0.00176 0.00020
O11 0.00024 -0.00298 -0.00107
O12 -0.00008 0.00302 0.00144
O13 0.00151 -0.00018 0.00074
O14 0.00058 -0.00167 -0.00140
O15 -0.00011 -0.00026 0.00052
O16 0.00003 -0.00358 -0.00187
O17 -0.00001 0.00022 0.00009
O18 0.01627 0.00037 -0.00268
O19 -0.00005 0.00792 0.00065
O20 0.00001 0.00363 0.00020
O21 0.01358 0.00106 0.00241
O22 0.00036 -0.00029 -0.00146
O23 0.00015 -0.00231 0.00130
O24 -0.00011 -0.00009 0.00295
Na1 0.00000 0.00074 -0.00008
Na2 0.00004 -0.00433 -0.00104
Na3 -0.00020 0.00048 0.00192
Na4 0.00005 0.00010 0.00093
Na5 -0.00007 -0.00365 -0.00054
Na6 0.00229 -0.00049 0.00026
Na7 0.00010 -0.00252 -0.00229
Na8 -0.04324 0.00042 0.00188
Na9 -0.00011 0.00095 -0.00006
Na10 0.00279 -0.00026 0.00022
Na11 -0.00011 0.00170 -0.00026
Na12 0.00007 -0.00352 -0.00169
Fe1 -0.00010 -0.00090 -0.00135
Fe2 0.00017 0.00425 -0.00034
Fe3 -0.00007 0.00040 -0.00117
Fe4 -0.00015 0.00290 0.00054
Fe5 -0.00109 -0.00211 0.00019
Fe6 -0.00011 0.00328 0.00000
Fe7 0.00359 -0.00082 -0.00589
Fe8 -0.00043 0.00203 -0.00134
Fe9 0.00012 -0.00140 0.00086
Fe10 0.00414 -0.00042 -0.00277
Fe11 -0.00006 -0.00206 -0.00146
Fe12 -0.00116 -0.00279 0.00303
Cu1 0.00013 0.00136 -0.00066
Cu2 0.00001 0.00117 0.00288
Cu3 -0.00036 0.00300 -0.00223
Cu4 -0.00014 0.00074 -0.00117
Cu5 -0.00019 -0.00164 -0.00003
Cu6 0.00002 0.00263 -0.00052
Cu7 0.00024 0.00017 -0.00010
Cu8 0.00001 -0.00367 0.00205
Cu9 0.00009 -0.00026 -0.00326
Cu10 -0.00009 -0.00093 -0.00140
Cu11 -0.00005 0.00019 0.00063
Cu12 -0.00018 0.00355 0.00408

Na8 moved by -0.01500 0.00000 0.00000
O1 0.00005 -0.00018 0.00142
O2 -0.00102 0.00038 0.00114
O3 -0.00016 0.00000 0.00260
O4 0.00004 0.00034 0.00135
O5 0.00002 0.00105 -0.00087
O6 0.00008 -0.00184 0.00075
O7 0.00048 -0.00107 0.00068
O8 -0.00008 -0.00171 -0.00032
O9 0.00004 0.00169 0.00148
O10 -0.00009 -0.00176 0.00021
O11 0.00022 -0.00298 -0.00107
O12 -0.00008 0.00302 0.00144
O13 -0.00144 -0.00033 0.00084
O14 0.00058 -0.00168 -0.00140
O15 -0.00011 -0.00026 0.00052
O16 -0.00005 -0.00358 -0.00187
O17 -0.00004 0.00022 0.00008
O18 -0.01631 0.00116 -0.00197
O19 -0.00017 0.00793 0.00064
O20 0.00000 0.00364 0.00020
O21 -0.01351 0.00170 0.00304
O22 0.00014 -0.00029 -0.00143
O23 0.00019 -0.00230 0.00131
O24 -0.00020 -0.00007 0.00293
Na1 0.00000 0.00074 -0.00008
Na2 0.00004 -0.00433 -0.00104
Na3 -0.00020 0.00048 0.00192
Na4 0.00005 0.00010 0.00093
Na5 -0.00007 -0.00365 -0.00055
Na6 -0.00231 -0.00049 0.00028
Na7 0.00010 -0.00253 -0.00229
Na8 0.04319 -0.00107 0.00028
Na9 -0.00011 0.00094 -0.00007
Na10 -0.00260 -0.00027 0.00035
Na11 -0.00010 0.00170 -0.00025
Na12 0.00007 -0.00353 -0.00169
Fe1 -0.00010 -0.00090 -0.00135
Fe2 -0.00002 0.00425 -0.00034
Fe3 -0.00007 0.00041 -0.00119
Fe4 -0.00015 0.00291 0.00053
Fe5 0.00128 -0.00214 0.00014
Fe6 -0.00010 0.00328 0.00000
Fe7 -0.00357 -0.00059 -0.00585
Fe8 -0.00043 0.00203 -0.00135
Fe9 -0.00009 -0.00140 0.00087
Fe10 -0.00421 -0.00039 -0.00274
Fe11 -0.00006 -0.00206 -0.00146
Fe12 0.00145 -0.00282 0.00299
Cu1 0.00013 0.00136 -0.00067
Cu2 0.00001 0.00118 0.00288
Cu3 -0.00036 0.00300 -0.00223
Cu4 -0.00014 0.00074 -0.00117
Cu5 -0.00019 -0.00164 -0.00003
Cu6 0.00002 0.00263 -0.00052
Cu7 0.00024 0.00017 -0.00010
Cu8 0.00001 -0.00368 0.00205
Cu9 0.00009 -0.00026 -0.00326
Cu10 -0.00011 -0.00094 -0.00140
Cu11 -0.00005 0.00019 0.00063
Cu12 -0.00018 0.00354 0.00408

Na8 moved by -0.00146 0.01493 -0.00002
O1 0.00005 0.00096 0.00036
O2 -0.00004 0.01161 -0.00380
O3 -0.00013 -0.00511 0.00446
O4 0.00004 -0.00036 -0.00059
O5 0.00007 0.00410 -0.00458
O6 0.00008 -0.00121 0.00144
O7 0.00049 -0.00153 0.00068
O8 -0.00010 -0.00384 -0.00541
O9 0.00004 0.00203 0.00195
O10 -0.00008 -0.00154 0.00337
O11 0.00023 -0.00484 0.00043
O12 -0.00009 0.00215 0.00124
O13 -0.00005 0.00644 0.00021
O14 0.00054 -0.00059 -0.00166
O15 -0.00017 -0.00050 -0.00058
O16 -0.00003 -0.01019 0.00067
O17 -0.00003 -0.00034 0.00367
O18 -0.00190 0.01334 0.00104
O19 -0.00011 0.00085 -0.00150
O20 0.00000 0.00115 0.00132
O21 -0.00167 0.01233 0.00445
O22 0.00017 0.00321 -0.00487
O23 0.00020 -0.00590 -0.00156
O24 -0.00016 -0.00532 0.00104
Na1 0.00000 -0.00029 -0.00045
Na2 0.00004 -0.00347 -0.00059
Na3 -0.00020 0.00076 0.00215
Na4 0.00005 -0.00162 0.00038
Na5 -0.00007 -0.00207 0.00044
Na6 -0.00023 -0.00667 -0.00405
Na7 0.00010 0.00015 -0.00167
Na8 0.00490 -0.09782 0.00153
Na9 -0.00011 0.00166 0.00044
Na10 -0.00018 -0.00680 -0.00483
Na11 -0.00010 0.00000 -0.00100
Na12 0.00007 -0.00279 -0.00155
Fe1 -0.00010 -0.00109 -0.00041
Fe2 0.00006 0.00922 -0.00682
Fe3 -0.00007 -0.00079 0.00305
Fe4 -0.00016 0.00239 0.00093
Fe5 0.00023 0.00488 0.01619
Fe6 -0.00011 0.00390 -0.00163
Fe7 -0.00045 0.02699 -0.00921
Fe8 -0.00028 0.00187 0.00044
Fe9 0.00003 0.00491 -0.00618
Fe10 -0.00045 0.02868 -0.00560
Fe11 -0.00005 -0.00095 -0.00309
Fe12 0.00028 0.00577 0.01764
Cu1 0.00013 0.00299 -0.00025
Cu2 0.00000 0.00079 0.00279
Cu3 -0.00036 0.00355 -0.00220
Cu4 -0.00014 0.00021 -0.00124
Cu5 -0.00019 -0.00086 0.00013
Cu6 0.00002 0.00516 0.00008
Cu7 0.00024 -0.00016 -0.00014
Cu8 0.00001 -0.00233 0.00232
Cu9 0.00009 -0.00064 -0.00330
Cu10 -0.00010 0.00188 -0.00121
Cu11 -0.00004 0.00013 0.00054
Cu12 -0.00018 0.00563 0.00459

Na8 moved by 0.00146 -0.01493 0.00002
O1 0.00005 -0.00132 0.00247
O2 0.00019 -0.01220 0.00716
O3 -0.00014 0.00509 0.00073
O4 0.00004 0.00105 0.00329
O5 0.00008 -0.00197 0.00284
O6 0.00009 -0.00246 0.00007
O7 0.00048 -0.00061 0.00068
O8 -0.00010 0.00042 0.00474
O9 0.00004 0.00136 0.00101
O10 -0.00007 -0.00198 -0.00295
O11 0.00022 -0.00114 -0.00257
O12 -0.00008 0.00389 0.00163
O13 0.00014 -0.00580 0.00061
O14 0.00061 -0.00277 -0.00115
O15 -0.00005 -0.00002 0.00162
O16 0.00001 0.00304 -0.00438
O17 -0.00002 0.00078 -0.00350
O18 0.00205 -0.01142 -0.00537
O19 -0.00011 0.01504 0.00281
O20 0.00001 0.00614 -0.00092
O21 0.00157 -0.00991 0.00068
O22 0.00033 -0.00381 0.00197
O23 0.00014 0.00128 0.00418
O24 -0.00014 0.00514 0.00482
Na1 -0.00001 0.00177 0.00028
Na2 0.00004 -0.00519 -0.00149
Na3 -0.00020 0.00021 0.00169
Na4 0.00005 0.00181 0.00147
Na5 -0.00007 -0.00524 -0.00153
Na6 0.00021 0.00575 0.00441
Na7 0.00010 -0.00520 -0.00290
Na8 -0.00499 0.09735 0.00027
Na9 -0.00010 0.00023 -0.00057
Na10 0.00036 0.00621 0.00560
Na11 -0.00011 0.00340 0.00049
Na12 0.00006 -0.00426 -0.00184
Fe1 -0.00010 -0.00071 -0.00229
Fe2 0.00009 -0.00068 0.00613
Fe3 -0.00007 0.00159 -0.00541
Fe4 -0.00013 0.00342 0.00014
Fe5 -0.00003 -0.00909 -0.01566
Fe6 -0.00010 0.00267 0.00162
Fe7 0.00044 -0.02810 -0.00263
Fe8 -0.00058 0.00220 -0.00313
Fe9 0.00000 -0.00774 0.00792
Fe10 0.00042 -0.02979 0.00022
Fe11 -0.00006 -0.00317 0.00018
Fe12 -0.00001 -0.01144 -0.01183
Cu1 0.00012 -0.00027 -0.00109
Cu2 0.00001 0.00156 0.00297
Cu3 -0.00035 0.00244 -0.00225
Cu4 -0.00013 0.00126 -0.00110
Cu5 -0.00019 -0.00240 -0.00019
Cu6 0.00003 0.00009 -0.00113
Cu7 0.00024 0.00049 -0.00006
Cu8 0.00001 -0.00503 0.00177
Cu9 0.00009 0.00013 -0.00322
Cu10 -0.00010 -0.00377 -0.00160
Cu11 -0.00005 0.00025 0.00072
Cu12 -0.00018 0.00146 0.00357

Na8 moved by -0.00005 -0.00382 0.01450
O1 0.00005 0.00010 -0.00057
O2 0.00008 -0.00614 0.01743
O3 -0.00014 0.00357 0.00353
O4 0.00004 -0.00040 -0.00060
O5 0.00008 -0.00108 -0.00454
O6 0.00009 -0.00110 -0.00070
O7 0.00048 -0.00058 -0.00059
O8 -0.00010 -0.00386 -0.00146
O9 0.00004 0.00237 -0.00013
O10 -0.00008 0.00069 -0.00229
O11 0.00022 -0.00095 -0.00224
O12 -0.00008 0.00328 0.00005
O13 -0.00002 -0.00017 0.01176
O14 0.00055 -0.00152 -0.00311
O15 -0.00015 -0.00072 -0.00112
O16 -0.00001 -0.00039 -0.00064
O17 -0.00001 0.00255 -0.00220
O18 -0.00028 -0.00157 0.01371
O19 -0.00011 0.00667 0.00520
O20 0.00000 0.00522 -0.00070
O21 -0.00026 -0.00289 0.01706
O22 0.00005 -0.00382 -0.00548
O23 0.00014 -0.00544 0.00107
O24 -0.00015 -0.00211 0.00839
Na1 0.00000 0.00048 0.00062
Na2 0.00004 -0.00397 -0.00070
Na3 -0.00020 0.00066 0.00220
Na4 0.00005 -0.00031 0.00216
Na5 -0.00007 -0.00280 -0.00026
Na6 -0.00003 -0.00341 0.01442
Na7 0.00010 -0.00197 -0.00267
Na8 0.00069 0.02535 -0.07184
Na9 -0.00011 0.00163 0.00015
Na10 0.00003 -0.00347 0.01529
Na11 -0.00010 0.00121 0.00120
Na12 0.00007 -0.00365 -0.00153
Fe1 -0.00010 -0.00135 0.00125
Fe2 0.00008 -0.00190 0.00375
Fe3 -0.00007 0.00152 0.00237
Fe4 -0.00016 0.00232 0.00284
Fe5 0.00011 0.00970 0.00564
Fe6 -0.00010 0.00150 0.00229
Fe7 0.00004 -0.00850 -0.02274
Fe8 -0.00014 0.00325 0.00128
Fe9 0.00000 -0.00707 0.00424
Fe10 -0.00004 -0.01031 -0.01895
Fe11 -0.00006 -0.00356 0.00099
Fe12 0.00011 0.00925 0.00719
Cu1 0.00013 0.00030 -0.00084
Cu2 0.00001 0.00093 0.00285
Cu3 -0.00035 0.00288 -0.00209
Cu4 -0.00014 0.00076 -0.00111
Cu5 -0.00019 -0.00230 -0.00020
Cu6 0.00002 0.00171 -0.00076
Cu7 0.00024 0.00021 -0.00020
Cu8 0.00001 -0.00407 0.00176
Cu9 0.00009 -0.00014 -0.00317
Cu10 -0.00010 -0.00104 -0.00151
Cu11 -0.00005 0.00012 0.00066
Cu12 -0.00018 0.00438 0.00354

Na8 moved by 0.00005 0.00382 -0.01450
O1 0.00005 -0.00045 0.00339
O2 0.00009 0.00543 -0.01409
O3 -0.00013 -0.00359 0.00168
O4 0.00004 0.00107 0.00329
O5 0.00008 0.00314 0.00274
O6 0.00008 -0.00257 0.00221
O7 0.00049 -0.00154 0.00196
O8 -0.00010 0.00041 0.00081
O9 0.00004 0.00102 0.00308
O10 -0.00007 -0.00418 0.00271
O11 0.00023 -0.00501 0.00011
O12 -0.00008 0.00276 0.00281
O13 0.00009 0.00069 -0.01088
O14 0.00060 -0.00183 0.00033
O15 -0.00007 0.00021 0.00217
O16 -0.00001 -0.00675 -0.00310
O17 -0.00004 -0.00214 0.00236
O18 0.00024 0.00384 -0.01764
O19 -0.00011 0.00918 -0.00392
O20 0.00000 0.00205 0.00108
O21 0.00032 0.00507 -0.01220
O22 0.00045 0.00332 0.00265
O23 0.00020 0.00084 0.00153
O24 -0.00015 0.00195 -0.00250
Na1 0.00000 0.00100 -0.00079
Na2 0.00004 -0.00469 -0.00138
Na3 -0.00020 0.00030 0.00164
Na4 0.00005 0.00050 -0.00030
Na5 -0.00007 -0.00450 -0.00083
Na6 0.00000 0.00237 -0.01373
Na7 0.00010 -0.00308 -0.00190
Na8 -0.00076 -0.02576 0.07345
Na9 -0.00010 0.00025 -0.00028
Na10 0.00016 0.00301 -0.01486
Na11 -0.00011 0.00220 -0.00173
Na12 0.00006 -0.00339 -0.00186
Fe1 -0.00010 -0.00045 -0.00394
Fe2 0.00007 0.01039 -0.00448
Fe3 -0.00007 -0.00069 -0.00471
Fe4 -0.00013 0.00348 -0.00179
Fe5 0.00007 -0.01377 -0.00529
Fe6 -0.00011 0.00506 -0.00230
Fe7 -0.00001 0.00682 0.01106
Fe8 -0.00072 0.00080 -0.00400
Fe9 0.00003 0.00427 -0.00247
Fe10 -0.00003 0.00977 0.01335
Fe11 -0.00005 -0.00055 -0.00390
Fe12 0.00018 -0.01504 -0.00116
Cu1 0.00013 0.00242 -0.00049
Cu2 0.00001 0.00142 0.00290
Cu3 -0.00036 0.00311 -0.00236
Cu4 -0.00014 0.00072 -0.00123
Cu5 -0.00019 -0.00098 0.00013
Cu6 0.00002 0.00354 -0.00029
Cu7 0.00024 0.00013 0.00000
Cu8 0.00001 -0.00328 0.00233
Cu9 0.00009 -0.00038 -0.00335
Cu10 -0.00010 -0.00083 -0.00130
Cu11 -0.00005 0.00026 0.00060
Cu12 -0.00018 0.00270 0.00462

Na9 moved by 0.01500 0.00000 0.00000
O1 0.00005 -0.00017 0.00141
O2 0.00008 0.00028 0.00122
O3 -0.00013 -0.00002 0.00261
O4 0.00004 0.00035 0.00135
O5 0.00008 0.00106 -0.00087
O6 0.00008 -0.00184 0.00075
O7 0.00049 -0.00106 0.00066
O8 -0.00010 -0.00172 -0.00033
O9 0.00004 0.00170 0.00148
O10 -0.00007 -0.00176 0.00021
O11 0.00023 -0.00298 -0.00108
O12 -0.00008 0.00302 0.00144
O13 0.00003 -0.00017 0.00076
O14 0.00040 -0.00164 -0.00136
O15 0.00081 0.00074 -0.00042
O16 0.00000 -0.00356 -0.00187
O17 -0.00002 0.00024 0.00008
O18 0.00000 0.00124 -0.00185
O19 -0.00016 0.00789 0.00065
O20 0.00000 0.00365 0.00020
O21 0.00003 0.00098 0.00234
O22 0.00045 -0.00020 -0.00119
O23 0.02492 -0.00153 0.00268
O24 -0.00015 -0.00008 0.00295
Na1 0.00000 0.00074 -0.00008
Na2 0.00002 -0.00433 -0.00103
Na3 0.00136 0.00038 0.00244
Na4 0.00005 0.00009 0.00093
Na5 -0.00007 -0.00365 -0.00055
Na6 -0.00001 -0.00049 0.00022
Na7 0.00010 -0.00252 -0.00229
Na8 -0.00003 -0.00040 0.00100
Na9 -0.03628 -0.00087 -0.00105
Na10 0.00009 -0.00028 0.00033
Na11 -0.00011 0.00167 -0.00025
Na12 0.00015 -0.00352 -0.00170
Fe1 -0.00010 -0.00091 -0.00135
Fe2 0.00007 0.00426 -0.00035
Fe3 -0.00007 0.00040 -0.00118
Fe4 -0.00007 0.00289 0.00065
Fe5 0.00009 -0.00210 0.00019
Fe6 -0.00011 0.00329 0.00000
Fe7 0.00001 -0.00081 -0.00590
Fe8 0.00373 0.00208 -0.00177
Fe9 0.00002 -0.00143 0.00086
Fe10 -0.00003 -0.00028 -0.00276
Fe11 -0.00006 -0.00207 -0.00146
Fe12 -0.00174 -0.00279 0.00286
Cu1 0.00014 0.00136 -0.00066
Cu2 0.00001 0.00118 0.00287
Cu3 -0.00035 0.00300 -0.00222
Cu4 -0.00014 0.00074 -0.00117
Cu5 -0.00018 -0.00163 -0.00003
Cu6 0.00000 0.00262 -0.00052
Cu7 0.00023 0.00017 -0.00010
Cu8 -0.00002 -0.00368 0.00204
Cu9 0.00005 -0.00026 -0.00326
Cu10 0.00012 -0.00093 -0.00140
Cu11 -0.00008 0.00020 0.00063
Cu12 0.00623 0.00351 0.00422

Na9 moved by -0.01500 0.00000 0.00000
O1 0.00005 -0.00018 0.00141
O2 0.00009 0.00028 0.00121
O3 -0.00014 0.00000 0.00261
O4 0.00004 0.00034 0.00135
O5 0.00008 0.00106 -0.00088
O6 0.00009 -0.00183 0.00076
O7 0.00048 -0.00107 0.00071
O8 -0.00010 -0.00172 -0.00034
O9 0.00004 0.00169 0.00148
O10 -0.00007 -0.00176 0.00021
O11 0.00023 -0.00298 -0.00106
O12 -0.00009 0.00302 0.00144
O13 0.00003 -0.00020 0.00074
O14 0.00076 -0.00172 -0.00145
O15 -0.00103 -0.00138 0.00158
O16 -0.00002 -0.00359 -0.00187
O17 -0.00003 0.00020 0.00008
O18 -0.00004 0.00128 -0.00191
O19 -0.00006 0.00794 0.00065
O20 0.00000 0.00363 0.00019
O21 0.00003 0.00098 0.00233
O22 0.00005 -0.00039 -0.00174
O23 -0.02457 -0.00211 0.00148
O24 -0.00015 -0.00009 0.00294
Na1 0.00000 0.00075 -0.00009
Na2 0.00007 -0.00433 -0.00104
Na3 -0.00175 0.00059 0.00134
Na4 0.00005 0.00010 0.00092
Na5 -0.00007 -0.00365 -0.00054
Na6 -0.00001 -0.00049 0.00022
Na7 0.00010 -0.00252 -0.00229
Na8 -0.00003 -0.00039 0.00102
Na9 0.03606 0.00186 -0.00087
Na10 0.00009 -0.00026 0.00035
Na11 -0.00010 0.00173 -0.00025
Na12 -0.00001 -0.00354 -0.00169
Fe1 -0.00010 -0.00090 -0.00135
Fe2 0.00007 0.00426 -0.00035
Fe3 -0.00007 0.00041 -0.00117
Fe4 -0.00022 0.00293 0.00040
Fe5 0.00009 -0.00210 0.00020
Fe6 -0.00011 0.00329 -0.00002
Fe7 0.00001 -0.00079 -0.00589
Fe8 -0.00461 0.00218 -0.00089
Fe9 0.00001 -0.00139 0.00088
Fe10 -0.00005 -0.00031 -0.00274
Fe11 -0.00006 -0.00205 -0.00146
Fe12 0.00202 -0.00296 0.00302
Cu1 0.00012 0.00136 -0.00067
Cu2 0.00000 0.00117 0.00288
Cu3 -0.00036 0.00299 -0.00223
Cu4 -0.00013 0.00074 -0.00117
Cu5 -0.00019 -0.00164 -0.00004
Cu6 0.00004 0.00263 -0.00053
Cu7 0.00025 0.00017 -0.00010
Cu8 0.00004 -0.00367 0.00205
Cu9 0.00014 -0.00026 -0.00326
Cu10 -0.00032 -0.00094 -0.00140
Cu11 -0.00002 0.00020 0.00062
Cu12 -0.00660 0.00351 0.00420

Na9 moved by -0.00146 0.01493 -0.00002
O1 0.00005 -0.00081 0.00172
O2 0.00009 0.00093 0.00028
O3 -0.00014 0.00208 0.00254
O4 0.00004 -0.00039 0.00165
O5 0.00008 0.00065 -0.00082
O6 0.00008 -0.00301 0.00366
O7 0.00053 -0.00007 0.00640
O8 -0.00010 -0.00237 -0.00039
O9 0.00004 0.00046 0.00099
O10 -0.00007 -0.00173 0.00130
O11 0.00022 -0.00150 0.00072
O12 -0.00008 0.00353 0.00143
O13 0.00003 -0.00199 0.00009
O14 0.00084 -0.00540 0.00140
O15 0.00145 0.01006 -0.00245
O16 -0.00001 -0.00548 -0.00248
O17 -0.00003 -0.00196 -0.00071
O18 -0.00002 0.00172 -0.00640
O19 -0.00011 0.01283 -0.00219
O20 0.00000 0.00221 -0.00092
O21 0.00003 0.00029 0.00202
O22 0.00003 -0.00382 -0.00662
O23 -0.00219 0.01365 0.00680
O24 -0.00015 -0.00080 0.00283
Na1 0.00000 0.00198 -0.00042
Na2 0.00004 -0.00405 -0.00194
Na3 -0.00048 -0.00297 -0.00328
Na4 0.00005 0.00053 0.00066
Na5 -0.00007 -0.00309 -0.00039
Na6 -0.00001 -0.00028 0.00036
Na7 0.00010 -0.00197 -0.00230
Na8 -0.00003 0.00032 0.00191
Na9 0.00210 -0.04561 0.00046
Na10 0.00011 0.00172 0.00163
Na11 -0.00013 0.00415 -0.00005
Na12 0.00006 -0.00284 -0.00072
Fe1 -0.00010 -0.00044 -0.00187
Fe2 0.00007 0.00314 -0.00102
Fe3 -0.00007 0.00102 -0.00150
Fe4 -0.00012 0.00862 -0.00864
Fe5 0.00009 -0.00148 0.00033
Fe6 -0.00011 0.00318 -0.00373
Fe7 0.00001 0.00055 -0.00570
Fe8 -0.00119 0.02413 -0.00161
Fe9 0.00002 0.00054 0.00189
Fe10 -0.00003 -0.00292 0.00022
Fe11 -0.00005 -0.00095 -0.00036
Fe12 0.00032 0.00056 0.02095
Cu1 0.00013 0.00036 -0.00100
Cu2 0.00001 0.00081 0.00345
Cu3 -0.00037 0.00132 -0.00362
Cu4 -0.00013 0.00094 -0.00123
Cu5 -0.00019 -0.00265 -0.00061
Cu6 0.00002 0.00328 -0.00016
Cu7 0.00024 0.00026 -0.00017
Cu8 0.00001 -0.00286 0.00250
Cu9 0.00010 0.00015 -0.00368
Cu10 -0.00012 -0.00284 -0.00218
Cu11 -0.00004 0.00010 0.00148
Cu12 -0.00081 -0.00170 -0.00051

Na9 moved by 0.00146 -0.01493 0.00002
O1 0.00006 0.00046 0.00111
O2 0.00008 -0.00037 0.00213
O3 -0.00013 -0.00209 0.00267
O4 0.00004 0.00107 0.00104
O5 0.00008 0.00147 -0.00094
O6 0.00009 -0.00066 -0.00215
O7 0.00044 -0.00207 -0.00505
O8 -0.00010 -0.00107 -0.00029
O9 0.00004 0.00292 0.00197
O10 -0.00007 -0.00180 -0.00088
O11 0.00024 -0.00446 -0.00287
O12 -0.00009 0.00250 0.00144
O13 0.00004 0.00161 0.00141
O14 0.00032 0.00204 -0.00416
O15 -0.00157 -0.00959 0.00268
O16 0.00000 -0.00167 -0.00126
O17 -0.00002 0.00239 0.00088
O18 -0.00002 0.00081 0.00260
O19 -0.00011 0.00303 0.00349
O20 0.00000 0.00506 0.00133
O21 0.00003 0.00167 0.00264
O22 0.00046 0.00319 0.00367
O23 0.00236 -0.01815 -0.00379
O24 -0.00015 0.00064 0.00306
Na1 0.00000 -0.00050 0.00026
Na2 0.00004 -0.00461 -0.00014
Na3 0.00008 0.00389 0.00717
Na4 0.00005 -0.00034 0.00119
Na5 -0.00007 -0.00421 -0.00070
Na6 -0.00001 -0.00070 0.00008
Na7 0.00010 -0.00307 -0.00227
Na8 -0.00003 -0.00111 0.00011
Na9 -0.00221 0.04606 -0.00030
Na10 0.00007 -0.00224 -0.00093
Na11 -0.00008 -0.00073 -0.00046
Na12 0.00007 -0.00425 -0.00268
Fe1 -0.00010 -0.00135 -0.00083
Fe2 0.00007 0.00538 0.00033
Fe3 -0.00007 -0.00022 -0.00084
Fe4 -0.00016 -0.00283 0.00970
Fe5 0.00009 -0.00273 0.00006
Fe6 -0.00010 0.00339 0.00373
Fe7 0.00001 -0.00214 -0.00608
Fe8 0.00026 -0.01957 -0.00120
Fe9 0.00001 -0.00335 -0.00015
Fe10 -0.00004 0.00231 -0.00569
Fe11 -0.00006 -0.00315 -0.00257
Fe12 -0.00003 -0.00631 -0.01481
Cu1 0.00013 0.00236 -0.00032
Cu2 0.00000 0.00154 0.00230
Cu3 -0.00034 0.00468 -0.00083
Cu4 -0.00014 0.00055 -0.00110
Cu5 -0.00019 -0.00063 0.00054
Cu6 0.00002 0.00197 -0.00088
Cu7 0.00024 0.00008 -0.00003
Cu8 0.00001 -0.00448 0.00159
Cu9 0.00009 -0.00066 -0.00284
Cu10 -0.00008 0.00096 -0.00062
Cu11 -0.00005 0.00023 -0.00018
Cu12 0.00047 0.00890 0.00867

Na9 moved by -0.00005 -0.00382 0.01450
O1 0.00006 0.00027 0.00131
O2 0.00008 0.00027 0.00023
O3 -0.00014 0.00015 0.00182
O4 0.00004 0.00063 0.00146
O5 0.00008 0.00120 -0.00102
O6 0.00009 -0.00080 -0.00105
O7 0.00043 -0.00135 -0.00331
O8 -0.00010 -0.00154 -0.00042
O9 0.00004 0.00245 0.00149
O10 -0.00007 -0.00150 -0.00082
O11 0.00023 -0.00359 -0.00242
O12 -0.00008 0.00389 0.00139
O13 0.00003 -0.00039 0.00099
O14 0.00062 0.00102 -0.00162
O15 -0.00119 -0.00571 0.01143
O16 -0.00001 -0.00367 -0.00145
O17 -0.00003 0.00050 0.00053
O18 -0.00005 0.00015 -0.00285
O19 -0.00011 0.00814 -0.00096
O20 0.00000 0.00371 0.00011
O21 0.00003 0.00080 0.00230
O22 0.00028 -0.00165 0.00395
O23 0.00076 0.00545 0.02111
O24 -0.00015 -0.00004 0.00306
Na1 0.00000 -0.00004 0.00006
Na2 0.00004 -0.00541 -0.00193
Na3 0.00028 -0.00096 0.01440
Na4 0.00005 -0.00023 0.00115
Na5 -0.00007 -0.00358 -0.00053
Na6 -0.00001 -0.00050 0.00043
Na7 0.00010 -0.00256 -0.00232
Na8 -0.00003 -0.00008 0.00113
Na9 0.00023 0.01218 -0.06411
Na10 0.00009 -0.00004 0.00000
Na11 -0.00009 0.00100 -0.00107
Na12 0.00006 -0.00456 -0.00116
Fe1 -0.00010 -0.00162 -0.00131
Fe2 0.00007 0.00411 0.00097
Fe3 -0.00007 0.00012 -0.00101
Fe4 -0.00002 -0.00244 0.00671
Fe5 0.00009 -0.00212 0.00027
Fe6 -0.00011 0.00282 0.00251
Fe7 0.00001 -0.00068 -0.00617
Fe8 -0.00087 -0.00603 -0.01160
Fe9 0.00001 -0.00139 0.00042
Fe10 -0.00003 -0.00026 -0.00099
Fe11 -0.00006 -0.00257 -0.00151
Fe12 0.00011 0.00930 0.00964
Cu1 0.00013 0.00117 -0.00074
Cu2 0.00000 0.00077 0.00319
Cu3 -0.00034 0.00366 -0.00122
Cu4 -0.00014 0.00089 -0.00173
Cu5 -0.00018 -0.00103 0.00003
Cu6 0.00002 0.00283 -0.00111
Cu7 0.00024 0.00071 0.00011
Cu8 0.00001 -0.00408 0.00223
Cu9 0.00009 -0.00042 -0.00293
Cu10 -0.00010 -0.00150 -0.00037
Cu11 -0.00005 0.00004 0.00037
Cu12 -0.00018 -0.00581 0.02290

Na9 moved by 0.00005 0.00382 -0.01450
O1 0.00005 -0.00062 0.00151
O2 0.00009 0.00029 0.00219
O3 -0.00014 -0.00017 0.00339
O4 0.00004 0.00005 0.00123
O5 0.00008 0.00092 -0.00074
O6 0.00008 -0.00286 0.00253
O7 0.00054 -0.00080 0.00464
O8 -0.00010 -0.00190 -0.00025
O9 0.00004 0.00095 0.00146
O10 -0.00007 -0.00203 0.00123
O11 0.00023 -0.00239 0.00026
O12 -0.00009 0.00217 0.00148
O13 0.00003 0.00003 0.00052
O14 0.00053 -0.00436 -0.00118
O15 0.00106 0.00638 -0.01131
O16 -0.00001 -0.00347 -0.00228
O17 -0.00002 -0.00005 -0.00036
O18 0.00000 0.00236 -0.00091
O19 -0.00011 0.00770 0.00227
O20 0.00000 0.00356 0.00028
O21 0.00003 0.00115 0.00237
O22 0.00023 0.00108 -0.00684
O23 -0.00041 -0.00950 -0.01789
O24 -0.00015 -0.00012 0.00284
Na1 0.00000 0.00152 -0.00022
Na2 0.00004 -0.00325 -0.00016
Na3 -0.00070 0.00201 -0.01078
Na4 0.00005 0.00042 0.00070
Na5 -0.00007 -0.00372 -0.00056
Na6 -0.00001 -0.00048 0.00001
Na7 0.00010 -0.00248 -0.00225
Na8 -0.00003 -0.00071 0.00089
Na9 -0.00054 -0.01191 0.06376
Na10 0.00010 -0.00050 0.00067
Na11 -0.00012 0.00240 0.00056
Na12 0.00007 -0.00249 -0.00223
Fe1 -0.00010 -0.00019 -0.00140
Fe2 0.00007 0.00442 -0.00167
Fe3 -0.00007 0.00068 -0.00135
Fe4 -0.00027 0.00824 -0.00559
Fe5 0.00009 -0.00209 0.00012
Fe6 -0.00011 0.00376 -0.00250
Fe7 0.00001 -0.00092 -0.00562
Fe8 0.00001 0.01002 0.00899
Fe9 0.00001 -0.00143 0.00131
Fe10 -0.00004 -0.00033 -0.00451
Fe11 -0.00005 -0.00156 -0.00139
Fe12 0.00017 -0.01485 -0.00371
Cu1 0.00013 0.00155 -0.00059
Cu2 0.00001 0.00158 0.00257
Cu3 -0.00037 0.00234 -0.00323
Cu4 -0.00014 0.00060 -0.00061
Cu5 -0.00019 -0.00224 -0.00010
Cu6 0.00002 0.00242 0.00006
Cu7 0.00024 -0.00036 -0.00031
Cu8 0.00001 -0.00326 0.00185
Cu9 0.00009 -0.00009 -0.00359
Cu10 -0.00010 -0.00038 -0.00244
Cu11 -0.00004 0.00028 0.00094
Cu12 -0.00019 0.01267 -0.01414

Na10 moved by 0.01500 0.00000 0.00000
O1 0.00006 -0.00017 0.00141
O2 0.00010 0.00029 0.00121
O3 -0.00013 0.00000 0.00260
O4 0.00004 0.00034 0.00134
O5 0.00008 0.00107 -0.00089
O6 0.00009 -0.00183 0.00074
O7 0.00049 -0.00107 0.00065
O8 -0.00010 -0.00172 -0.00035
O9 0.00005 0.00171 0.00149
O10 -0.00007 -0.00175 0.00020
O11 0.00023 -0.00298 -0.00108
O12 -0.00008 0.00301 0.00144
O13 0.01232 -0.00100 0.00003
O14 0.00069 -0.00165 -0.00140
O15 -0.00017 -0.00027 0.00044
O16 0.00003 -0.00362 -0.00187
O17 0.00183 0.00022 0.00006
O18 0.00145 0.00135 -0.00194
O19 -0.00007 0.00794 0.00065
O20 0.00005 0.00361 0.00020
O21 0.00011 0.00099 0.00231
O22 0.01995 -0.00285 -0.00362
O23 0.00028 -0.00234 0.00134
O24 -0.00018 -0.00010 0.00291
Na1 0.00000 0.00073 -0.00008
Na2 0.00004 -0.00433 -0.00104
Na3 -0.00020 0.00050 0.00193
Na4 0.00005 0.00009 0.00093
Na5 -0.00007 -0.00365 -0.00054
Na6 -0.00002 -0.00050 0.00022
Na7 0.00010 -0.00251 -0.00228
Na8 0.00267 -0.00041 0.00101
Na9 -0.00010 0.00097 -0.00007
Na10 -0.04503 0.00340 0.00323
Na11 0.00273 0.00159 0.00005
Na12 0.00006 -0.00352 -0.00169
Fe1 -0.00010 -0.00090 -0.00135
Fe2 0.00007 0.00425 -0.00034
Fe3 -0.00007 0.00040 -0.00117
Fe4 -0.00015 0.00288 0.00060
Fe5 0.00009 -0.00211 0.00022
Fe6 -0.00011 0.00328 0.00002
Fe7 -0.00110 -0.00074 -0.00581
Fe8 -0.00155 0.00181 -0.00140
Fe9 0.00241 -0.00155 0.00084
Fe10 0.00008 -0.00032 -0.00274
Fe11 0.00007 -0.00204 -0.00149
Fe12 0.00362 -0.00275 0.00279
Cu1 0.00013 0.00136 -0.00067
Cu2 0.00001 0.00117 0.00287
Cu3 -0.00036 0.00300 -0.00222
Cu4 -0.00014 0.00074 -0.00117
Cu5 -0.00019 -0.00163 -0.00003
Cu6 0.00002 0.00264 -0.00052
Cu7 0.00024 0.00017 -0.00010
Cu8 0.00001 -0.00367 0.00205
Cu9 0.00009 -0.00026 -0.00326
Cu10 -0.00010 -0.00094 -0.00140
Cu11 -0.00005 0.00019 0.00063
Cu12 -0.00017 0.00356 0.00408

Na10 moved by -0.01500 0.00000 0.00000
O1 0.00005 -0.00018 0.00141
O2 0.00007 0.00028 0.00120
O3 -0.00014 -0.00001 0.00261
O4 0.00004 0.00034 0.00135
O5 0.00008 0.00105 -0.00087
O6 0.00008 -0.00185 0.00077
O7 0.00048 -0.00106 0.00070
O8 -0.00010 -0.00172 -0.00032
O9 0.00002 0.00168 0.00147
O10 -0.00007 -0.00177 0.00021
O11 0.00023 -0.00298 -0.00106
O12 -0.00009 0.00303 0.00143
O13 -0.01227 0.00140 0.00215
O14 0.00046 -0.00170 -0.00140
O15 -0.00005 -0.00025 0.00058
O16 -0.00005 -0.00353 -0.00188
O17 -0.00187 0.00016 0.00013
O18 -0.00149 0.00131 -0.00196
O19 -0.00015 0.00794 0.00063
O20 -0.00004 0.00365 0.00020
O21 -0.00004 0.00096 0.00235
O22 -0.01943 0.00111 -0.00019
O23 0.00005 -0.00227 0.00130
O24 -0.00013 -0.00006 0.00299
Na1 0.00000 0.00075 -0.00009
Na2 0.00004 -0.00433 -0.00104
Na3 -0.00020 0.00047 0.00191
Na4 0.00005 0.00010 0.00092
Na5 -0.00007 -0.00366 -0.00055
Na6 -0.00001 -0.00048 0.00022
Na7 0.00010 -0.00253 -0.00229
Na8 -0.00273 -0.00039 0.00113
Na9 -0.00011 0.00092 -0.00006
Na10 0.04519 -0.00360 -0.00220
Na11 -0.00293 0.00183 -0.00067
Na12 0.00007 -0.00353 -0.00170
Fe1 -0.00010 -0.00090 -0.00135
Fe2 0.00008 0.00426 -0.00035
Fe3 -0.00007 0.00041 -0.00119
Fe4 -0.00014 0.00293 0.00048
Fe5 0.00010 -0.00209 0.00016
Fe6 -0.00011 0.00329 -0.00002
Fe7 0.00113 -0.00089 -0.00602
Fe8 0.00069 0.00229 -0.00124
Fe9 -0.00238 -0.00114 0.00094
Fe10 -0.00016 -0.00030 -0.00272
Fe11 -0.00018 -0.00206 -0.00143
Fe12 -0.00333 -0.00306 0.00310
Cu1 0.00013 0.00136 -0.00066
Cu2 0.00001 0.00118 0.00288
Cu3 -0.00036 0.00299 -0.00223
Cu4 -0.00014 0.00074 -0.00117
Cu5 -0.00019 -0.00164 -0.00003
Cu6 0.00002 0.00261 -0.00053
Cu7 0.00024 0.00017 -0.00010
Cu8 0.00001 -0.00368 0.00204
Cu9 0.00009 -0.00025 -0.00326
Cu10 -0.00010 -0.00094 -0.00140
Cu11 -0.00005 0.00019 0.00063
Cu12 -0.00019 0.00353 0.00409

Na10 moved by -0.00146 0.01493 -0.00002
O1 0.00006 0.00029 0.00221
O2 0.00008 0.00031 0.00494
O3 -0.00013 -0.00219 0.00446
O4 0.00004 -0.00045 0.00146
O5 0.00008 0.00215 -0.00146
O6 0.00009 -0.00069 0.00028
O7 0.00048 -0.00134 -0.00080
O8 -0.00010 -0.00213 -0.00173
O9 0.00004 0.00128 0.00442
O10 -0.00007 -0.00122 0.00110
O11 0.00023 -0.00375 -0.00085
O12 -0.00009 0.00117 0.00281
O13 -0.00237 0.01010 0.00260
O14 0.00051 0.00142 -0.00368
O15 -0.00021 -0.00191 -0.00364
O16 -0.00003 -0.01039 -0.00417
O17 -0.00025 -0.00272 0.00384
O18 -0.00016 0.00833 -0.00303
O19 -0.00011 0.00208 0.00281
O20 0.00000 -0.00147 0.00076
O21 0.00003 0.00401 -0.00039
O22 -0.00352 0.01535 0.00421
O23 0.00010 -0.00994 0.00008
O24 -0.00015 -0.00177 -0.00125
Na1 0.00000 -0.00079 -0.00091
Na2 0.00004 -0.00364 -0.00102
Na3 -0.00019 0.00127 0.00259
Na4 0.00005 -0.00093 0.00053
Na5 -0.00007 -0.00293 -0.00020
Na6 -0.00001 -0.00213 -0.00047
Na7 0.00010 -0.00118 -0.00170
Na8 -0.00028 -0.00686 -0.00410
Na9 -0.00012 0.00292 0.00069
Na10 0.00792 -0.08017 -0.00882
Na11 -0.00045 -0.00462 -0.00604
Na12 0.00007 -0.00248 -0.00156
Fe1 -0.00010 -0.00015 -0.00324
Fe2 0.00007 0.00517 -0.00261
Fe3 -0.00007 0.00017 -0.00082
Fe4 -0.00020 0.00140 0.00392
Fe5 0.00009 -0.00337 0.00335
Fe6 -0.00010 0.00309 0.00026
Fe7 0.00018 0.00677 0.00806
Fe8 -0.00019 0.00832 0.01067
Fe9 -0.00044 0.02259 0.00131
Fe10 -0.00006 0.00527 -0.01032
Fe11 -0.00005 0.00317 -0.00705
Fe12 -0.00015 0.02574 0.00031
Cu1 0.00013 0.00219 -0.00042
Cu2 0.00000 0.00097 0.00279
Cu3 -0.00035 0.00362 -0.00189
Cu4 -0.00014 0.00048 -0.00123
Cu5 -0.00019 -0.00120 0.00001
Cu6 0.00002 0.00542 0.00034
Cu7 0.00024 -0.00015 -0.00014
Cu8 0.00000 -0.00167 0.00289
Cu9 0.00009 -0.00052 -0.00338
Cu10 -0.00010 0.00111 -0.00127
Cu11 -0.00004 -0.00002 0.00054
Cu12 -0.00019 0.00669 0.00393

Na10 moved by 0.00146 -0.01493 0.00002
O1 0.00005 -0.00065 0.00062
O2 0.00009 0.00025 -0.00253
O3 -0.00014 0.00216 0.00076
O4 0.00004 0.00114 0.00124
O5 0.00008 -0.00003 -0.00029
O6 0.00008 -0.00298 0.00122
O7 0.00049 -0.00080 0.00215
O8 -0.00010 -0.00131 0.00107
O9 0.00004 0.00211 -0.00146
O10 -0.00007 -0.00230 -0.00068
O11 0.00023 -0.00221 -0.00130
O12 -0.00008 0.00488 0.00006
O13 0.00224 -0.00992 -0.00061
O14 0.00064 -0.00479 0.00087
O15 -0.00001 0.00139 0.00469
O16 0.00001 0.00324 0.00040
O17 0.00020 0.00369 -0.00395
O18 0.00011 -0.00686 -0.00002
O19 -0.00011 0.01377 -0.00155
O20 0.00001 0.00875 -0.00035
O21 0.00004 -0.00205 0.00507
O22 0.00431 -0.01667 -0.00772
O23 0.00024 0.00535 0.00256
O24 -0.00015 0.00162 0.00716
Na1 -0.00001 0.00227 0.00074
Na2 0.00004 -0.00502 -0.00106
Na3 -0.00021 -0.00030 0.00124
Na4 0.00005 0.00112 0.00132
Na5 -0.00007 -0.00438 -0.00090
Na6 -0.00001 0.00116 0.00091
Na7 0.00010 -0.00386 -0.00287
Na8 0.00022 0.00614 0.00603
Na9 -0.00009 -0.00103 -0.00082
Na10 -0.00783 0.08042 0.00914
Na11 0.00024 0.00795 0.00561
Na12 0.00006 -0.00457 -0.00183
Fe1 -0.00010 -0.00165 0.00054
Fe2 0.00007 0.00336 0.00192
Fe3 -0.00007 0.00064 -0.00154
Fe4 -0.00009 0.00442 -0.00284
Fe5 0.00009 -0.00084 -0.00298
Fe6 -0.00011 0.00348 -0.00026
Fe7 -0.00015 -0.00836 -0.01971
Fe8 -0.00067 -0.00428 -0.01348
Fe9 0.00044 -0.02503 0.00043
Fe10 -0.00001 -0.00587 0.00484
Fe11 -0.00006 -0.00728 0.00413
Fe12 0.00046 -0.03185 0.00567
Cu1 0.00013 0.00053 -0.00091
Cu2 0.00001 0.00139 0.00296
Cu3 -0.00036 0.00238 -0.00256
Cu4 -0.00014 0.00100 -0.00110
Cu5 -0.00019 -0.00207 -0.00007
Cu6 0.00002 -0.00017 -0.00139
Cu7 0.00024 0.00049 -0.00006
Cu8 0.00002 -0.00568 0.00120
Cu9 0.00009 0.00001 -0.00315
Cu10 -0.00010 -0.00298 -0.00153
Cu11 -0.00005 0.00039 0.00072
Cu12 -0.00017 0.00038 0.00424

Na10 moved by -0.00005 -0.00382 0.01450
O1 0.00005 0.00045 -0.00031
O2 0.00008 0.00268 -0.00122
O3 -0.00014 0.00177 0.00159
O4 0.00004 0.00071 -0.00016
O5 0.00008 0.00136 -0.00288
O6 0.00008 -0.00163 -0.00124
O7 0.00048 -0.00202 -0.00159
O8 -0.00010 -0.00234 -0.00235
O9 0.00004 0.00377 -0.00057
O10 -0.00007 -0.00110 -0.00132
O11 0.00023 -0.00272 -0.00240
O12 -0.00008 0.00443 0.00028
O13 -0.00078 -0.00480 0.01456
O14 0.00060 -0.00441 -0.00601
O15 0.00000 -0.00259 -0.00023
O16 -0.00002 -0.00565 0.00234
O17 -0.00003 0.00788 0.00597
O18 -0.00002 -0.00126 0.01163
O19 -0.00012 0.01124 0.00157
O20 0.00000 0.00624 0.00168
O21 0.00003 -0.00150 -0.00150
O22 -0.00076 -0.00238 0.01662
O23 0.00005 -0.00305 0.00460
O24 -0.00015 -0.00190 0.00216
Na1 0.00000 0.00025 0.00126
Na2 0.00004 -0.00458 -0.00086
Na3 -0.00019 0.00109 0.00220
Na4 0.00005 -0.00017 0.00163
Na5 -0.00007 -0.00333 -0.00019
Na6 -0.00001 -0.00095 0.00147
Na7 0.00010 -0.00173 -0.00217
Na8 -0.00010 -0.00381 0.01618
Na9 -0.00012 0.00168 -0.00027
Na10 0.00198 0.01196 -0.06555
Na11 0.00028 -0.00239 0.01483
Na12 0.00007 -0.00413 -0.00176
Fe1 -0.00010 -0.00226 0.00125
Fe2 0.00008 0.00272 0.00206
Fe3 -0.00007 -0.00010 0.00159
Fe4 -0.00014 0.00492 0.00462
Fe5 0.00009 -0.00086 0.00369
Fe6 -0.00010 0.00299 0.00245
Fe7 0.00007 0.01021 -0.00137
Fe8 -0.00073 0.01006 0.00274
Fe9 0.00007 -0.00658 -0.01436
Fe10 -0.00002 -0.00591 0.00097
Fe11 -0.00007 -0.00695 0.00154
Fe12 -0.00001 -0.00972 -0.01291
Cu1 0.00013 0.00089 -0.00087
Cu2 0.00001 0.00105 0.00281
Cu3 -0.00035 0.00349 -0.00175
Cu4 -0.00014 0.00063 -0.00118
Cu5 -0.00019 -0.00165 0.00002
Cu6 0.00002 0.00284 -0.00041
Cu7 0.00024 0.00012 -0.00013
Cu8 0.00001 -0.00431 0.00146
Cu9 0.00009 -0.00022 -0.00330
Cu10 -0.00010 -0.00191 -0.00137
Cu11 -0.00005 0.00023 0.00075
Cu12 -0.00019 0.00335 0.00372

Na10 moved by 0.00005 0.00382 -0.01450
O1 0.00005 -0.00080 0.00313
O2 0.00009 -0.00208 0.00363
O3 -0.00013 -0.00178 0.00363
O4 0.00004 -0.00003 0.00285
O5 0.00008 0.00076 0.00111
O6 0.00009 -0.00204 0.00276
O7 0.00049 -0.00009 0.00297
O8 -0.00010 -0.00111 0.00167
O9 0.00004 -0.00041 0.00352
O10 -0.00007 -0.00242 0.00175
O11 0.00023 -0.00323 0.00026
O12 -0.00009 0.00161 0.00258
O13 0.00083 0.00464 -0.01291
O14 0.00055 0.00111 0.00328
O15 -0.00023 0.00210 0.00125
O16 0.00000 -0.00148 -0.00608
O17 0.00000 -0.00705 -0.00614
O18 -0.00002 0.00274 -0.01469
O19 -0.00009 0.00459 -0.00028
O20 0.00001 0.00104 -0.00129
O21 0.00004 0.00339 0.00612
O22 0.00127 0.00153 -0.01956
O23 0.00029 -0.00157 -0.00197
O24 -0.00015 0.00173 0.00377
Na1 0.00000 0.00125 -0.00144
Na2 0.00004 -0.00408 -0.00121
Na3 -0.00020 -0.00014 0.00164
Na4 0.00005 0.00037 0.00022
Na5 -0.00007 -0.00397 -0.00090
Na6 -0.00001 -0.00004 -0.00102
Na7 0.00010 -0.00331 -0.00240
Na8 0.00004 0.00296 -0.01390
Na9 -0.00010 0.00021 0.00014
Na10 -0.00180 -0.01184 0.06575
Na11 -0.00051 0.00587 -0.01557
Na12 0.00006 -0.00292 -0.00163
Fe1 -0.00010 0.00047 -0.00394
Fe2 0.00007 0.00579 -0.00276
Fe3 -0.00007 0.00091 -0.00393
Fe4 -0.00015 0.00084 -0.00359
Fe5 0.00009 -0.00331 -0.00329
Fe6 -0.00011 0.00357 -0.00247
Fe7 -0.00004 -0.01169 -0.01048
Fe8 -0.00012 -0.00609 -0.00538
Fe9 -0.00004 0.00369 0.01620
Fe10 -0.00005 0.00529 -0.00648
Fe11 -0.00004 0.00285 -0.00443
Fe12 0.00029 0.00416 0.01874
Cu1 0.00013 0.00183 -0.00046
Cu2 0.00001 0.00130 0.00294
Cu3 -0.00036 0.00250 -0.00271
Cu4 -0.00014 0.00085 -0.00115
Cu5 -0.00019 -0.00163 -0.00009
Cu6 0.00002 0.00241 -0.00064
Cu7 0.00024 0.00022 -0.00007
Cu8 0.00001 -0.00304 0.00263
Cu9 0.00009 -0.00029 -0.00322
Cu10 -0.00010 0.00004 -0.00143
Cu11 -0.00005 0.00015 0.00051
Cu12 -0.00017 0.00373 0.00445

Na11 moved by 0.01500 0.00000 0.00000
O1 0.00007 -0.00018 0.00141
O2 0.00009 0.00028 0.00121
O3 -0.00013 0.00000 0.00261
O4 0.00004 0.00034 0.00135
O5 0.00008 0.00106 -0.00087
O6 0.00019 -0.00184 0.00076
O7 0.00047 -0.00106 0.00071
O8 -0.00010 -0.00172 -0.00033
O9 0.00188 0.00165 0.00149
O10 -0.00007 -0.00176 0.00021
O11 0.00023 -0.00298 -0.00106
O12 -0.00003 0.00302 0.00143
O13 0.00015 -0.00020 0.00077
O14 0.01926 -0.00111 -0.00080
O15 -0.00002 -0.00020 0.00063
O16 -0.00004 -0.00355 -0.00183
O17 0.01098 0.00182 0.00139
O18 -0.00001 0.00127 -0.00190
O19 -0.00010 0.00792 0.00065
O20 0.00005 0.00367 0.00018
O21 0.00003 0.00097 0.00234
O22 0.00200 -0.00027 -0.00155
O23 0.00019 -0.00228 0.00129
O24 -0.00015 -0.00008 0.00296
Na1 0.00250 0.00075 -0.00011
Na2 0.00004 -0.00433 -0.00104
Na3 -0.00020 0.00047 0.00191
Na4 0.00005 0.00010 0.00092
Na5 -0.00007 -0.00365 -0.00055
Na6 -0.00001 -0.00049 0.00022
Na7 0.00010 -0.00252 -0.00229
Na8 -0.00003 -0.00039 0.00102
Na9 -0.00011 0.00092 -0.00006
Na10 0.00292 -0.00035 0.00080
Na11 -0.04100 -0.00112 -0.00243
Na12 0.00007 -0.00353 -0.00169
Fe1 0.00001 -0.00090 -0.00135
Fe2 0.00007 0.00426 -0.00035
Fe3 -0.00007 0.00041 -0.00118
Fe4 -0.00177 0.00287 0.00048
Fe5 0.00009 -0.00210 0.00019
Fe6 -0.00010 0.00329 -0.00002
Fe7 0.00001 -0.00079 -0.00590
Fe8 0.00207 0.00275 -0.00145
Fe9 -0.00109 -0.00151 0.00070
Fe10 -0.00004 -0.00030 -0.00274
Fe11 0.00185 -0.00196 -0.00138
Fe12 0.00023 -0.00284 0.00301
Cu1 0.00013 0.00136 -0.00066
Cu2 0.00001 0.00118 0.00288
Cu3 -0.00036 0.00299 -0.00223
Cu4 -0.00014 0.00074 -0.00117
Cu5 -0.00019 -0.00164 -0.00003
Cu6 0.00002 0.00262 -0.00053
Cu7 0.00024 0.00017 -0.00010
Cu8 0.00001 -0.00368 0.00204
Cu9 0.00009 -0.00026 -0.00326
Cu10 -0.00010 -0.00094 -0.00140
Cu11 -0.00005 0.00019 0.00063
Cu12 -0.00018 0.00354 0.00408

Na11 moved by -0.01500 0.00000 0.00000
O1 0.00004 -0.00018 0.00142
O2 0.00008 0.00029 0.00120
O3 -0.00014 0.00000 0.00260
O4 0.00004 0.00034 0.00135
O5 0.00008 0.00106 -0.00088
O6 -0.00002 -0.00183 0.00074
O7 0.00050 -0.00108 0.00064
O8 -0.00010 -0.00172 -0.00034
O9 -0.00180 0.00170 0.00148
O10 -0.00007 -0.00176 0.00020
O11 0.00023 -0.00298 -0.00108
O12 -0.00014 0.00302 0.00144
O13 -0.00008 -0.00017 0.00073
O14 -0.01812 -0.00317 -0.00306
O15 -0.00021 -0.00030 0.00044
O16 0.00002 -0.00360 -0.00190
O17 -0.01102 -0.00066 -0.00063
O18 -0.00003 0.00124 -0.00190
O19 -0.00011 0.00794 0.00063
O20 -0.00005 0.00361 0.00020
O21 0.00003 0.00098 0.00233
O22 -0.00150 -0.00027 -0.00139
O23 0.00015 -0.00230 0.00133
O24 -0.00015 -0.00008 0.00294
Na1 -0.00251 0.00074 -0.00016
Na2 0.00004 -0.00433 -0.00104
Na3 -0.00020 0.00049 0.00193
Na4 0.00005 0.00009 0.00093
Na5 -0.00007 -0.00365 -0.00054
Na6 -0.00001 -0.00049 0.00022
Na7 0.00010 -0.00252 -0.00228
Na8 -0.00003 -0.00039 0.00101
Na9 -0.00010 0.00096 -0.00008
Na10 -0.00274 -0.00020 0.00000
Na11 0.04080 0.00471 0.00240
Na12 0.00006 -0.00352 -0.00169
Fe1 -0.00021 -0.00090 -0.00136
Fe2 0.00007 0.00426 -0.00034
Fe3 -0.00007 0.00040 -0.00117
Fe4 0.00148 0.00299 0.00065
Fe5 0.00009 -0.00210 0.00020
Fe6 -0.00011 0.00328 0.00002
Fe7 0.00002 -0.00080 -0.00588
Fe8 -0.00291 0.00119 -0.00127
Fe9 0.00112 -0.00134 0.00098
Fe10 -0.00003 -0.00031 -0.00273
Fe11 -0.00197 -0.00206 -0.00150
Fe12 0.00006 -0.00283 0.00295
Cu1 0.00013 0.00136 -0.00067
Cu2 0.00001 0.00117 0.00287
Cu3 -0.00036 0.00301 -0.00222
Cu4 -0.00014 0.00074 -0.00117
Cu5 -0.00019 -0.00163 -0.00003
Cu6 0.00002 0.00264 -0.00052
Cu7 0.00024 0.00017 -0.00010
Cu8 0.00000 -0.00367 0.00205
Cu9 0.00009 -0.00026 -0.00326
Cu10 -0.00010 -0.00094 -0.00140
Cu11 -0.00005 0.00019 0.00063
Cu12 -0.00018 0.00354 0.00408

Na11 moved by -0.00146 0.01493 -0.00002
O1 0.00006 -0.00015 0.00497
O2 0.00008 0.00072 0.00244
O3 -0.00013 -0.00089 0.00304
O4 0.00004 -0.00169 0.00324
O5 0.00008 0.00161 0.00031
O6 0.00005 0.00166 -0.00220
O7 0.00046 -0.00297 -0.00474
O8 -0.00010 -0.00239 0.00027
O9 -0.00015 -0.00405 0.00628
O10 -0.00007 -0.00062 -0.00021
O11 0.00023 -0.00371 -0.00238
O12 -0.00010 -0.00130 0.00268
O13 0.00004 0.00297 -0.00209
O14 -0.00050 0.01181 0.00264
O15 -0.00018 -0.00509 -0.00234
O16 -0.00001 -0.00673 -0.00626
O17 0.00002 0.00941 -0.00018
O18 -0.00003 0.00095 0.00240
O19 -0.00011 0.00549 0.00269
O20 0.00000 -0.00203 -0.00354
O21 0.00003 0.00206 0.00229
O22 0.00061 -0.00184 0.00389
O23 0.00010 -0.00820 0.00308
O24 -0.00015 -0.00042 0.00216
Na1 -0.00025 -0.00459 -0.00670
Na2 0.00004 -0.00306 -0.00119
Na3 -0.00019 0.00230 0.00314
Na4 0.00005 -0.00159 0.00008
Na5 -0.00007 -0.00286 -0.00056
Na6 -0.00001 -0.00153 -0.00028
Na7 0.00010 -0.00189 -0.00212
Na8 -0.00003 -0.00209 0.00005
Na9 -0.00013 0.00338 -0.00014
Na10 -0.00029 -0.00651 -0.00567
Na11 0.00097 -0.05777 -0.01814
Na12 0.00007 -0.00177 -0.00111
Fe1 -0.00010 0.00366 -0.00778
Fe2 0.00007 0.00428 -0.00042
Fe3 -0.00007 0.00112 -0.00381
Fe4 -0.00005 0.01034 0.01860
Fe5 0.00009 -0.00235 -0.00021
Fe6 -0.00010 0.00220 0.00319
Fe7 0.00001 -0.00156 -0.00371
Fe8 0.00028 0.01991 -0.00123
Fe9 0.00006 0.00642 0.01710
Fe10 -0.00004 0.00099 -0.00565
Fe11 -0.00015 0.01881 0.00009
Fe12 0.00006 0.00451 -0.00503
Cu1 0.00013 0.00189 -0.00048
Cu2 0.00000 0.00094 0.00279
Cu3 -0.00034 0.00442 -0.00107
Cu4 -0.00014 0.00060 -0.00128
Cu5 -0.00019 -0.00108 0.00010
Cu6 0.00002 0.00434 -0.00003
Cu7 0.00024 -0.00012 -0.00006
Cu8 0.00000 -0.00137 0.00354
Cu9 0.00009 -0.00034 -0.00338
Cu10 -0.00010 -0.00001 -0.00141
Cu11 -0.00004 -0.00008 0.00044
Cu12 -0.00019 0.00595 0.00389

Na11 moved by 0.00146 -0.01493 0.00002
O1 0.00005 -0.00020 -0.00214
O2 0.00009 -0.00016 -0.00003
O3 -0.00014 0.00088 0.00217
O4 0.00004 0.00238 -0.00054
O5 0.00008 0.00052 -0.00206
O6 0.00012 -0.00534 0.00368
O7 0.00051 0.00080 0.00607
O8 -0.00010 -0.00105 -0.00094
O9 0.00022 0.00778 -0.00347
O10 -0.00007 -0.00291 0.00062
O11 0.00022 -0.00226 0.00022
O12 -0.00007 0.00734 0.00020
O13 0.00003 -0.00333 0.00361
O14 0.00180 -0.01556 -0.00593
O15 -0.00003 0.00458 0.00343
O16 -0.00001 -0.00040 0.00255
O17 -0.00015 -0.00840 0.00079
O18 -0.00002 0.00156 -0.00620
O19 -0.00010 0.01037 -0.00141
O20 0.00000 0.00931 0.00391
O21 0.00003 -0.00011 0.00238
O22 -0.00014 0.00062 -0.00642
O23 0.00024 0.00361 -0.00047
O24 -0.00015 0.00026 0.00375
Na1 0.00024 0.00599 0.00660
Na2 0.00004 -0.00561 -0.00089
Na3 -0.00021 -0.00134 0.00069
Na4 0.00005 0.00178 0.00177
Na5 -0.00007 -0.00444 -0.00053
Na6 -0.00001 0.00056 0.00072
Na7 0.00010 -0.00316 -0.00246
Na8 -0.00003 0.00131 0.00197
Na9 -0.00008 -0.00150 0.00002
Na10 0.00049 0.00606 0.00627
Na11 -0.00119 0.06127 0.01750
Na12 0.00006 -0.00528 -0.00228
Fe1 -0.00010 -0.00545 0.00506
Fe2 0.00007 0.00424 -0.00027
Fe3 -0.00007 -0.00031 0.00145
Fe4 -0.00025 -0.00449 -0.01770
Fe5 0.00009 -0.00186 0.00059
Fe6 -0.00011 0.00438 -0.00317
Fe7 0.00002 -0.00004 -0.00808
Fe8 -0.00114 -0.01620 -0.00146
Fe9 -0.00002 -0.00921 -0.01523
Fe10 -0.00004 -0.00159 0.00018
Fe11 0.00002 -0.02260 -0.00299
Fe12 0.00022 -0.01018 0.01100
Cu1 0.00013 0.00083 -0.00085
Cu2 0.00001 0.00141 0.00297
Cu3 -0.00037 0.00158 -0.00338
Cu4 -0.00014 0.00088 -0.00105
Cu5 -0.00019 -0.00218 -0.00016
Cu6 0.00002 0.00091 -0.00102
Cu7 0.00024 0.00046 -0.00014
Cu8 0.00002 -0.00598 0.00055
Cu9 0.00009 -0.00017 -0.00315
Cu10 -0.00010 -0.00187 -0.00139
Cu11 -0.00005 0.00046 0.00082
Cu12 -0.00017 0.00112 0.00428

Na11 moved by -0.00005 -0.00382 0.01450
O1 0.00006 0.00182 -0.00093
O2 0.00009 0.00093 -0.00068
O3 -0.00013 0.00040 0.00121
O4 0.00004 0.00190 -0.00003
O5 0.00008 0.00164 -0.00272
O6 0.00007 -0.00448 -0.00447
O7 0.00046 -0.00418 -0.00206
O8 -0.00010 -0.00127 -0.00200
O9 0.00005 0.01134 0.00578
O10 -0.00007 -0.00160 -0.00210
O11 0.00023 -0.00437 -0.00348
O12 -0.00008 0.00546 0.00256
O13 0.00005 -0.00364 -0.00363
O14 0.00161 -0.00400 0.01334
O15 -0.00009 -0.00283 0.00503
O16 -0.00001 -0.00631 -0.00265
O17 0.00058 -0.00518 0.01266
O18 -0.00004 0.00365 -0.00507
O19 -0.00011 0.01040 -0.00088
O20 0.00001 0.00211 0.00405
O21 0.00003 0.00109 0.00034
O22 0.00032 0.00634 0.00406
O23 0.00028 0.00170 0.00160
O24 -0.00015 -0.00075 0.00095
Na1 0.00001 -0.00442 0.01400
Na2 0.00004 -0.00512 -0.00106
Na3 -0.00020 0.00133 0.00202
Na4 0.00005 -0.00035 0.00232
Na5 -0.00007 -0.00390 -0.00031
Na6 -0.00001 -0.00069 0.00103
Na7 0.00010 -0.00223 -0.00202
Na8 -0.00003 -0.00068 0.00254
Na9 -0.00010 0.00052 -0.00081
Na10 0.00047 -0.00430 0.01570
Na11 -0.00154 -0.00034 -0.05968
Na12 0.00006 -0.00415 -0.00218
Fe1 -0.00011 -0.00547 0.00190
Fe2 0.00007 0.00400 0.00246
Fe3 -0.00007 -0.00099 0.00177
Fe4 -0.00016 0.01779 0.00877
Fe5 0.00009 -0.00255 0.00306
Fe6 -0.00011 0.00520 0.00479
Fe7 0.00001 0.00105 -0.00257
Fe8 -0.00124 -0.00323 -0.01256
Fe9 -0.00003 0.01005 0.00574
Fe10 -0.00003 -0.00211 0.00029
Fe11 -0.00009 -0.00666 -0.01594
Fe12 0.00025 -0.00984 0.00811
Cu1 0.00013 0.00142 -0.00080
Cu2 0.00000 0.00123 0.00284
Cu3 -0.00035 0.00405 -0.00137
Cu4 -0.00014 0.00063 -0.00129
Cu5 -0.00018 -0.00098 0.00022
Cu6 0.00002 0.00365 -0.00030
Cu7 0.00024 0.00008 -0.00001
Cu8 0.00001 -0.00375 0.00210
Cu9 0.00009 -0.00031 -0.00338
Cu10 -0.00010 -0.00171 -0.00134
Cu11 -0.00005 0.00030 0.00070
Cu12 -0.00017 0.00234 0.00438

Na11 moved by 0.00005 0.00382 -0.01450
O1 0.00005 -0.00219 0.00376
O2 0.00008 -0.00036 0.00309
O3 -0.00014 -0.00040 0.00400
O4 0.00004 -0.00122 0.00272
O5 0.00008 0.00048 0.00096
O6 0.00010 0.00088 0.00603
O7 0.00051 0.00205 0.00338
O8 -0.00010 -0.00218 0.00132
O9 0.00003 -0.00774 -0.00307
O10 -0.00007 -0.00192 0.00253
O11 0.00023 -0.00157 0.00135
O12 -0.00008 0.00059 0.00030
O13 0.00002 0.00320 0.00508
O14 -0.00047 0.00026 -0.01645
O15 -0.00014 0.00229 -0.00398
O16 -0.00001 -0.00085 -0.00105
O17 -0.00063 0.00579 -0.01237
O18 -0.00001 -0.00111 0.00127
O19 -0.00011 0.00547 0.00217
O20 0.00000 0.00518 -0.00366
O21 0.00003 0.00086 0.00432
O22 0.00016 -0.00742 -0.00653
O23 0.00006 -0.00630 0.00103
O24 -0.00015 0.00057 0.00493
Na1 -0.00002 0.00599 -0.01439
Na2 0.00004 -0.00354 -0.00101
Na3 -0.00020 -0.00036 0.00182
Na4 0.00005 0.00055 -0.00048
Na5 -0.00007 -0.00339 -0.00078
Na6 -0.00001 -0.00029 -0.00058
Na7 0.00010 -0.00280 -0.00255
Na8 -0.00003 -0.00011 -0.00050
Na9 -0.00012 0.00137 0.00068
Na10 -0.00027 0.00368 -0.01478
Na11 0.00136 0.00427 0.05917
Na12 0.00007 -0.00290 -0.00120
Fe1 -0.00009 0.00368 -0.00458
Fe2 0.00007 0.00452 -0.00316
Fe3 -0.00007 0.00180 -0.00412
Fe4 -0.00013 -0.01213 -0.00765
Fe5 0.00009 -0.00165 -0.00266
Fe6 -0.00010 0.00133 -0.00482
Fe7 0.00001 -0.00261 -0.00919
Fe8 0.00039 0.00737 0.00978
Fe9 0.00005 -0.01275 -0.00408
Fe10 -0.00004 0.00149 -0.00576
Fe11 -0.00002 0.00247 0.01313
Fe12 0.00004 0.00415 -0.00218
Cu1 0.00013 0.00130 -0.00054
Cu2 0.00001 0.00112 0.00291
Cu3 -0.00036 0.00195 -0.00307
Cu4 -0.00014 0.00084 -0.00105
Cu5 -0.00019 -0.00230 -0.00029
Cu6 0.00002 0.00160 -0.00075
Cu7 0.00024 0.00026 -0.00019
Cu8 0.00001 -0.00360 0.00199
Cu9 0.00009 -0.00020 -0.00315
Cu10 -0.00010 -0.00017 -0.00147
Cu11 -0.00005 0.00008 0.00057
Cu12 -0.00019 0.00474 0.00378

Na12 moved by 0.01500 0.00000 0.00000
O1 0.00003 -0.00019 0.00139
O2 0.00009 0.00028 0.00121
O3 -0.00013 -0.00001 0.00260
O4 0.00012 0.00035 0.00134
O5 0.00008 0.00106 -0.00089
O6 0.00009 -0.00184 0.00075
O7 0.00049 -0.00107 0.00068
O8 -0.00010 -0.00172 -0.00034
O9 0.00014 0.00168 0.00149
O10 -0.00007 -0.00177 0.00021
O11 0.00023 -0.00298 -0.00107
O12 0.01889 0.00239 0.00078
O13 0.00005 -0.00019 0.00075
O14 0.00058 -0.00168 -0.00140
O15 -0.00011 -0.00026 0.00052
O16 0.00006 -0.00358 -0.00187
O17 0.00001 0.00022 0.00008
O18 -0.00002 0.00125 -0.00190
O19 -0.00011 0.00793 0.00064
O20 0.00137 0.00377 0.00013
O21 0.00003 0.00098 0.00233
O22 0.00025 -0.00030 -0.00144
O23 0.00016 -0.00230 0.00131
O24 -0.00015 -0.00008 0.00295
Na1 0.00000 0.00075 -0.00008
Na2 0.00190 -0.00434 -0.00105
Na3 -0.00021 0.00048 0.00192
Na4 0.00005 0.00010 0.00093
Na5 -0.00007 -0.00365 -0.00054
Na6 -0.00001 -0.00049 0.00022
Na7 0.00010 -0.00252 -0.00229
Na8 -0.00003 -0.00039 0.00101
Na9 -0.00003 0.00095 -0.00006
Na10 0.00009 -0.00027 0.00034
Na11 -0.00011 0.00170 -0.00026
Na12 -0.02125 -0.00306 -0.00062
Fe1 -0.00156 -0.00087 -0.00130
Fe2 0.00007 0.00426 -0.00034
Fe3 -0.00007 0.00040 -0.00116
Fe4 -0.00015 0.00291 0.00054
Fe5 0.00009 -0.00210 0.00020
Fe6 -0.00011 0.00329 0.00000
Fe7 0.00002 -0.00080 -0.00589
Fe8 -0.00043 0.00203 -0.00135
Fe9 0.00011 -0.00141 0.00088
Fe10 -0.00004 -0.00030 -0.00273
Fe11 0.00296 -0.00223 -0.00151
Fe12 0.00014 -0.00283 0.00298
Cu1 0.00012 0.00136 -0.00067
Cu2 0.00000 0.00118 0.00287
Cu3 -0.00036 0.00300 -0.00222
Cu4 -0.00015 0.00074 -0.00117
Cu5 -0.00018 -0.00163 -0.00003
Cu6 -0.00013 0.00262 -0.00053
Cu7 0.00025 0.00017 -0.00010
Cu8 -0.00396 -0.00355 0.00158
Cu9 0.00018 -0.00026 -0.00326
Cu10 -0.00012 -0.00093 -0.00140
Cu11 0.00104 0.00025 0.00077
Cu12 -0.00010 0.00354 0.00408

Na12 moved by -0.01500 0.00000 0.00000
O1 0.00008 -0.00018 0.00141
O2 0.00008 0.00028 0.00121
O3 -0.00014 0.00000 0.00260
O4 -0.00004 0.00035 0.00134
O5 0.00008 0.00106 -0.00088
O6 0.00008 -0.00184 0.00075
O7 0.00048 -0.00107 0.00068
O8 -0.00010 -0.00172 -0.00034
O9 -0.00007 0.00169 0.00148
O10 -0.00007 -0.00176 0.00021
O11 0.00023 -0.00298 -0.00107
O12 -0.01906 0.00264 0.00104
O13 0.00002 -0.00018 0.00075
O14 0.00058 -0.00168 -0.00140
O15 -0.00011 -0.00026 0.00052
O16 -0.00008 -0.00357 -0.00187
O17 -0.00006 0.00022 0.00009
O18 -0.00002 0.00125 -0.00190
O19 -0.00011 0.00793 0.00064
O20 -0.00137 0.00361 0.00021
O21 0.00003 0.00098 0.00233
O22 0.00025 -0.00029 -0.00144
O23 0.00018 -0.00230 0.00131
O24 -0.00015 -0.00008 0.00295
Na1 0.00000 0.00074 -0.00008
Na2 -0.00181 -0.00432 -0.00109
Na3 -0.00019 0.00048 0.00192
Na4 0.00005 0.00010 0.00093
Na5 -0.00007 -0.00365 -0.00055
Na6 -0.00001 -0.00049 0.00022
Na7 0.00010 -0.00252 -0.00229
Na8 -0.00003 -0.00039 0.00101
Na9 -0.00019 0.00094 -0.00007
Na10 0.00009 -0.00027 0.00034
Na11 -0.00011 0.00170 -0.00025
Na12 0.02138 -0.00306 -0.00148
Fe1 0.00136 -0.00088 -0.00132
Fe2 0.00007 0.00426 -0.00035
Fe3 -0.00007 0.00040 -0.00117
Fe4 -0.00014 0.00291 0.00054
Fe5 0.00009 -0.00210 0.00020
Fe6 -0.00011 0.00329 0.00000
Fe7 0.00001 -0.00080 -0.00589
Fe8 -0.00043 0.00203 -0.00135
Fe9 -0.00008 -0.00141 0.00087
Fe10 -0.00004 -0.00030 -0.00274
Fe11 -0.00308 -0.00202 -0.00146
Fe12 0.00014 -0.00283 0.00298
Cu1 0.00013 0.00136 -0.00066
Cu2 0.00001 0.00118 0.00288
Cu3 -0.00035 0.00300 -0.00223
Cu4 -0.00013 0.00074 -0.00117
Cu5 -0.00019 -0.00164 -0.00003
Cu6 0.00017 0.00263 -0.00052
Cu7 0.00023 0.00017 -0.00010
Cu8 0.00399 -0.00375 0.00232
Cu9 0.00000 -0.00025 -0.00326
Cu10 -0.00008 -0.00094 -0.00141
Cu11 -0.00113 0.00015 0.00055
Cu12 -0.00026 0.00354 0.00409

Na12 moved by -0.00146 0.01493 -0.00002
O1 0.00006 -0.00138 -0.00319
O2 0.00009 -0.00079 0.00059
O3 -0.00014 -0.00124 0.00202
O4 0.00003 0.00317 -0.00264
O5 0.00008 0.00096 -0.00305
O6 0.00009 -0.00367 -0.00042
O7 0.00048 -0.00226 -0.00039
O8 -0.00010 -0.00016 -0.00173
O9 0.00002 -0.00213 0.00120
O10 -0.00007 -0.00308 -0.00094
O11 0.00023 -0.00404 -0.00194
O12 -0.00194 0.01486 0.00679
O13 0.00003 -0.00080 0.00237
O14 0.00058 -0.00333 -0.00198
O15 -0.00010 -0.00011 0.00029
O16 -0.00001 -0.00080 0.00147
O17 -0.00003 -0.00254 0.00354
O18 -0.00002 0.00013 -0.00140
O19 -0.00011 0.00574 0.00067
O20 -0.00011 0.01187 0.00477
O21 0.00003 0.00078 0.00185
O22 0.00025 -0.00167 -0.00072
O23 0.00016 -0.00293 0.00243
O24 -0.00015 0.00095 0.00291
Na1 -0.00001 0.00281 0.00077
Na2 -0.00014 -0.00829 -0.00423
Na3 -0.00020 0.00017 0.00304
Na4 0.00005 0.00152 0.00206
Na5 -0.00007 -0.00534 -0.00046
Na6 -0.00001 0.00036 0.00083
Na7 0.00010 -0.00369 -0.00228
Na8 -0.00003 0.00034 0.00107
Na9 -0.00010 0.00167 -0.00095
Na10 0.00010 0.00078 0.00000
Na11 -0.00011 0.00345 -0.00043
Na12 0.00205 -0.04516 -0.00226
Fe1 0.00004 0.00651 0.01349
Fe2 0.00007 0.00546 0.00095
Fe3 -0.00007 -0.00092 0.00344
Fe4 -0.00014 0.00416 0.00180
Fe5 0.00009 -0.00277 0.00181
Fe6 -0.00011 0.00489 0.00154
Fe7 0.00001 -0.00139 -0.00653
Fe8 -0.00044 0.00249 -0.00192
Fe9 0.00001 0.00094 -0.00661
Fe10 -0.00004 0.00118 -0.00238
Fe11 -0.00043 0.02193 -0.00569
Fe12 0.00013 -0.00126 0.00159
Cu1 0.00013 0.00197 -0.00049
Cu2 0.00001 0.00193 0.00218
Cu3 -0.00035 0.00360 -0.00182
Cu4 -0.00014 0.00061 -0.00087
Cu5 -0.00019 -0.00108 0.00042
Cu6 0.00004 0.00086 -0.00117
Cu7 0.00024 0.00009 -0.00009
Cu8 0.00050 -0.00959 -0.01005
Cu9 0.00009 -0.00056 -0.00262
Cu10 -0.00010 0.00002 -0.00116
Cu11 -0.00010 0.00143 0.00173
Cu12 -0.00019 0.00343 0.00267

Na12 moved by 0.00146 -0.01493 0.00002
O1 0.00005 0.00100 0.00600
O2 0.00008 0.00135 0.00183
O3 -0.00014 0.00123 0.00319
O4 0.00005 -0.00248 0.00531
O5 0.00008 0.00115 0.00128
O6 0.00008 -0.00001 0.00192
O7 0.00049 0.00012 0.00174
O8 -0.00010 -0.00327 0.00105
O9 0.00005 0.00553 0.00179
O10 -0.00007 -0.00045 0.00135
O11 0.00022 -0.00193 -0.00021
O12 0.00197 -0.00924 -0.00444
O13 0.00004 0.00042 -0.00086
O14 0.00057 -0.00002 -0.00083
O15 -0.00012 -0.00039 0.00075
O16 -0.00001 -0.00634 -0.00520
O17 -0.00002 0.00297 -0.00339
O18 -0.00002 0.00237 -0.00240
O19 -0.00011 0.01011 0.00061
O20 0.00010 -0.00552 -0.00378
O21 0.00003 0.00117 0.00281
O22 0.00025 0.00108 -0.00216
O23 0.00017 -0.00166 0.00020
O24 -0.00015 -0.00111 0.00299
Na1 0.00000 -0.00133 -0.00094
Na2 0.00023 -0.00043 0.00220
Na3 -0.00020 0.00079 0.00080
Na4 0.00005 -0.00132 -0.00020
Na5 -0.00007 -0.00197 -0.00063
Na6 -0.00001 -0.00133 -0.00039
Na7 0.00010 -0.00136 -0.00230
Na8 -0.00003 -0.00112 0.00095
Na9 -0.00011 0.00026 0.00082
Na10 0.00009 -0.00131 0.00069
Na11 -0.00010 -0.00005 -0.00007
Na12 -0.00210 0.03980 -0.00107
Fe1 -0.00025 -0.00830 -0.01632
Fe2 0.00007 0.00307 -0.00165
Fe3 -0.00007 0.00173 -0.00577
Fe4 -0.00015 0.00164 -0.00072
Fe5 0.00009 -0.00144 -0.00142
Fe6 -0.00010 0.00168 -0.00155
Fe7 0.00001 -0.00021 -0.00526
Fe8 -0.00042 0.00157 -0.00079
Fe9 0.00002 -0.00375 0.00834
Fe10 -0.00003 -0.00178 -0.00309
Fe11 0.00034 -0.02647 0.00279
Fe12 0.00016 -0.00439 0.00436
Cu1 0.00013 0.00075 -0.00084
Cu2 0.00001 0.00041 0.00358
Cu3 -0.00036 0.00240 -0.00263
Cu4 -0.00014 0.00088 -0.00147
Cu5 -0.00018 -0.00219 -0.00049
Cu6 0.00001 0.00439 0.00011
Cu7 0.00024 0.00026 -0.00011
Cu8 -0.00049 0.00233 0.01401
Cu9 0.00010 0.00005 -0.00391
Cu10 -0.00010 -0.00190 -0.00165
Cu11 0.00000 -0.00105 -0.00042
Cu12 -0.00017 0.00364 0.00548

Na12 moved by -0.00005 -0.00382 0.01450
O1 0.00005 -0.00131 -0.00016
O2 0.00008 0.00011 0.00115
O3 -0.00013 -0.00029 0.00230
O4 0.00004 0.00079 -0.00146
O5 0.00008 0.00097 -0.00223
O6 0.00009 -0.00250 0.00082
O7 0.00049 -0.00133 0.00071
O8 -0.00010 -0.00102 -0.00148
O9 0.00004 -0.00035 0.00477
O10 -0.00007 -0.00233 0.00004
O11 0.00023 -0.00349 -0.00113
O12 -0.00026 0.00459 0.01626
O13 0.00004 0.00031 0.00010
O14 0.00057 -0.00210 -0.00127
O15 -0.00012 -0.00109 0.00073
O16 -0.00001 -0.00296 -0.00296
O17 -0.00003 0.00098 0.00101
O18 -0.00002 0.00139 -0.00219
O19 -0.00011 0.00839 0.00060
O20 -0.00005 -0.00334 0.00631
O21 0.00003 0.00114 0.00150
O22 0.00025 -0.00022 -0.00164
O23 0.00017 -0.00224 0.00084
O24 -0.00015 0.00024 0.00214
Na1 0.00000 0.00141 -0.00025
Na2 0.00006 -0.00896 0.01078
Na3 -0.00020 0.00160 0.00123
Na4 0.00005 0.00076 0.00125
Na5 -0.00007 -0.00421 -0.00043
Na6 -0.00001 -0.00026 0.00051
Na7 0.00010 -0.00264 -0.00212
Na8 -0.00003 -0.00044 0.00120
Na9 -0.00011 0.00171 0.00095
Na10 0.00009 -0.00040 0.00040
Na11 -0.00011 0.00183 -0.00055
Na12 0.00056 0.00740 -0.06742
Fe1 -0.00009 0.00888 0.00604
Fe2 0.00007 0.00467 -0.00029
Fe3 -0.00007 0.00043 0.00146
Fe4 -0.00016 0.00354 0.00002
Fe5 0.00009 -0.00253 0.00174
Fe6 -0.00011 0.00377 0.00000
Fe7 0.00001 -0.00132 -0.00462
Fe8 -0.00040 0.00226 -0.00114
Fe9 0.00001 -0.00382 0.00242
Fe10 -0.00003 -0.00032 -0.00269
Fe11 -0.00004 -0.00713 -0.01305
Fe12 0.00014 -0.00296 0.00351
Cu1 0.00013 0.00124 -0.00046
Cu2 0.00001 0.00088 0.00372
Cu3 -0.00036 0.00268 -0.00204
Cu4 -0.00014 0.00103 -0.00176
Cu5 -0.00018 -0.00134 -0.00027
Cu6 0.00002 0.00262 0.00029
Cu7 0.00024 0.00043 -0.00018
Cu8 -0.00037 -0.00809 0.03415
Cu9 0.00009 0.00002 -0.00293
Cu10 -0.00010 -0.00093 -0.00134
Cu11 0.00003 0.00050 0.00298
Cu12 -0.00018 0.00338 0.00408

Na12 moved by 0.00005 0.00382 -0.01450
O1 0.00006 0.00096 0.00294
O2 0.00009 0.00045 0.00127
O3 -0.00014 0.00028 0.00291
O4 0.00004 -0.00005 0.00418
O5 0.00008 0.00116 0.00047
O6 0.00008 -0.00119 0.00068
O7 0.00048 -0.00082 0.00064
O8 -0.00010 -0.00241 0.00081
O9 0.00004 0.00371 -0.00181
O10 -0.00007 -0.00120 0.00038
O11 0.00023 -0.00249 -0.00102
O12 0.00010 0.00110 -0.01362
O13 0.00003 -0.00069 0.00142
O14 0.00058 -0.00126 -0.00154
O15 -0.00010 0.00057 0.00031
O16 -0.00001 -0.00420 -0.00076
O17 -0.00002 -0.00056 -0.00083
O18 -0.00002 0.00111 -0.00161
O19 -0.00011 0.00747 0.00068
O20 0.00005 0.00987 -0.00550
O21 0.00003 0.00081 0.00317
O22 0.00025 -0.00038 -0.00125
O23 0.00017 -0.00237 0.00177
O24 -0.00015 -0.00040 0.00377
Na1 0.00000 0.00008 0.00009
Na2 0.00003 0.00035 -0.01309
Na3 -0.00020 -0.00064 0.00260
Na4 0.00005 -0.00056 0.00060
Na5 -0.00007 -0.00309 -0.00065
Na6 -0.00001 -0.00071 -0.00007
Na7 0.00010 -0.00240 -0.00246
Na8 -0.00003 -0.00035 0.00082
Na9 -0.00010 0.00018 -0.00107
Na10 0.00009 -0.00013 0.00029
Na11 -0.00011 0.00158 0.00004
Na12 -0.00042 -0.01312 0.06260
Fe1 -0.00011 -0.01081 -0.00868
Fe2 0.00007 0.00385 -0.00041
Fe3 -0.00007 0.00034 -0.00381
Fe4 -0.00013 0.00228 0.00106
Fe5 0.00009 -0.00168 -0.00136
Fe6 -0.00010 0.00281 0.00000
Fe7 0.00001 -0.00028 -0.00718
Fe8 -0.00046 0.00181 -0.00156
Fe9 0.00002 0.00102 -0.00073
Fe10 -0.00004 -0.00029 -0.00278
Fe11 -0.00007 0.00311 0.01005
Fe12 0.00014 -0.00270 0.00245
Cu1 0.00013 0.00147 -0.00088
Cu2 0.00000 0.00146 0.00204
Cu3 -0.00035 0.00332 -0.00241
Cu4 -0.00013 0.00046 -0.00058
Cu5 -0.00019 -0.00193 0.00019
Cu6 0.00002 0.00264 -0.00134
Cu7 0.00024 -0.00008 -0.00003
Cu8 0.00038 0.00044 -0.02877
Cu9 0.00009 -0.00052 -0.00358
Cu10 -0.00010 -0.00095 -0.00146
Cu11 -0.00013 -0.00005 -0.00159
Cu12 -0.00019 0.00370 0.00410

Fe1 moved by 0.01500 0.00000 0.00000
O1 0.04501 -0.00111 0.00020
O2 0.00008 0.00028 0.00121
O3 -0.00014 -0.00001 0.00260
O4 0.01255 0.00027 0.00141
O5 -0.00034 0.00105 -0.00088
O6 0.00011 -0.00185 0.00073
O7 0.00048 -0.00107 0.00067
O8 0.00005 -0.00174 -0.00032
O9 0.01279 0.00204 0.00135
O10 -0.00006 -0.00175 0.00021
O11 0.00023 -0.00298 -0.00108
O12 0.02707 0.00498 0.00388
O13 0.00003 -0.00019 0.00076
O14 0.00061 -0.00170 -0.00141
O15 -0.00011 -0.00027 0.00052
O16 0.00000 -0.00357 -0.00186
O17 0.00019 0.00024 0.00012
O18 -0.00002 0.00125 -0.00189
O19 -0.00011 0.00793 0.00064
O20 -0.00032 0.00371 0.00020
O21 0.00003 0.00098 0.00234
O22 0.00025 -0.00030 -0.00143
O23 0.00017 -0.00231 0.00132
O24 -0.00016 -0.00008 0.00295
Na1 0.00246 0.00078 -0.00006
Na2 0.00351 -0.00430 -0.00105
Na3 -0.00020 0.00049 0.00192
Na4 -0.00117 0.00010 0.00094
Na5 0.00004 -0.00365 -0.00054
Na6 -0.00002 -0.00049 0.00022
Na7 0.00010 -0.00252 -0.00229
Na8 -0.00003 -0.00039 0.00101
Na9 -0.00011 0.00094 -0.00007
Na10 0.00009 -0.00026 0.00034
Na11 0.00001 0.00173 -0.00027
Na12 -0.00140 -0.00355 -0.00172
Fe1 -0.11177 -0.00194 -0.00294
Fe2 0.00007 0.00426 -0.00034
Fe3 0.00553 0.00049 -0.00121
Fe4 -0.00014 0.00293 0.00055
Fe5 -0.00004 -0.00210 0.00019
Fe6 -0.00011 0.00329 0.00001
Fe7 0.00002 -0.00080 -0.00590
Fe8 -0.00043 0.00204 -0.00136
Fe9 -0.00013 -0.00142 0.00084
Fe10 -0.00004 -0.00030 -0.00274
Fe11 0.00578 -0.00250 -0.00100
Fe12 0.00014 -0.00282 0.00297
Cu1 0.00013 0.00136 -0.00066
Cu2 0.00001 0.00118 0.00287
Cu3 -0.00036 0.00300 -0.00222
Cu4 -0.00013 0.00074 -0.00117
Cu5 -0.00019 -0.00163 -0.00003
Cu6 0.00003 0.00262 -0.00052
Cu7 0.00024 0.00017 -0.00010
Cu8 0.00000 -0.00368 0.00204
Cu9 0.00009 -0.00026 -0.00326
Cu10 -0.00010 -0.00094 -0.00140
Cu11 -0.00005 0.00019 0.00063
Cu12 -0.00018 0.00354 0.00408

Fe1 moved by -0.01500 0.00000 0.00000
O1 -0.04493 -0.00243 -0.00156
O2 0.00008 0.00029 0.00121
O3 -0.00013 0.00000 0.00261
O4 -0.01247 0.00016 0.00134
O5 0.00050 0.00102 -0.00085
O6 0.00006 -0.00181 0.00075
O7 0.00049 -0.00106 0.00068
O8 -0.00025 -0.00176 -0.00033
O9 -0.01272 0.00170 0.00145
O10 -0.00008 -0.00174 0.00023
O11 0.00023 -0.00297 -0.00107
O12 -0.02720 0.00367 0.00216
O13 0.00004 -0.00019 0.00076
O14 0.00055 -0.00168 -0.00141
O15 -0.00011 -0.00025 0.00052
O16 -0.00002 -0.00358 -0.00186
O17 -0.00024 0.00023 0.00008
O18 -0.00002 0.00125 -0.00190
O19 -0.00011 0.00793 0.00064
O20 0.00033 0.00364 0.00022
O21 0.00003 0.00097 0.00234
O22 0.00025 -0.00030 -0.00144
O23 0.00017 -0.00230 0.00131
O24 -0.00014 -0.00009 0.00296
Na1 -0.00246 0.00063 -0.00005
Na2 -0.00343 -0.00425 -0.00105
Na3 -0.00020 0.00048 0.00192
Na4 0.00127 0.00014 0.00097
Na5 -0.00017 -0.00366 -0.00053
Na6 -0.00001 -0.00049 0.00021
Na7 0.00010 -0.00252 -0.00229
Na8 -0.00003 -0.00039 0.00101
Na9 -0.00011 0.00094 -0.00006
Na10 0.00009 -0.00027 0.00034
Na11 -0.00022 0.00171 -0.00026
Na12 0.00153 -0.00356 -0.00173
Fe1 0.11155 0.00060 0.00141
Fe2 0.00007 0.00425 -0.00036
Fe3 -0.00567 0.00077 -0.00161
Fe4 -0.00015 0.00290 0.00055
Fe5 0.00022 -0.00209 0.00018
Fe6 -0.00010 0.00326 -0.00001
Fe7 0.00001 -0.00079 -0.00590
Fe8 -0.00043 0.00203 -0.00135
Fe9 0.00016 -0.00140 0.00086
Fe10 -0.00004 -0.00031 -0.00274
Fe11 -0.00590 -0.00209 -0.00157
Fe12 0.00014 -0.00283 0.00298
Cu1 0.00013 0.00136 -0.00067
Cu2 0.00001 0.00118 0.00287
Cu3 -0.00036 0.00299 -0.00223
Cu4 -0.00014 0.00074 -0.00117
Cu5 -0.00019 -0.00164 -0.00004
Cu6 0.00002 0.00263 -0.00052
Cu7 0.00024 0.00017 -0.00010
Cu8 0.00001 -0.00368 0.00204
Cu9 0.00009 -0.00026 -0.00326
Cu10 -0.00010 -0.00094 -0.00140
Cu11 -0.00005 0.00019 0.00063
Cu12 -0.00018 0.00354 0.00408

Fe1 moved by -0.00146 0.01493 -0.00002
O1 -0.00333 0.07251 0.01217
O2 0.00009 0.00058 0.00008
O3 -0.00013 -0.00150 0.00097
O4 -0.00116 0.03667 0.01228
O5 0.00012 0.01070 -0.00130
O6 0.00010 -0.01119 -0.00355
O7 0.00047 -0.00531 -0.00119
O8 -0.00010 0.00033 0.00599
O9 -0.00107 0.05501 0.00267
O10 -0.00007 -0.00346 -0.00411
O11 0.00023 -0.00581 -0.00413
O12 -0.00221 0.06986 0.00869
O13 0.00004 -0.00022 0.00356
O14 0.00060 -0.00785 -0.00111
O15 -0.00006 -0.00318 0.00133
O16 0.00000 -0.00128 0.00133
O17 -0.00001 0.00144 0.00936
O18 -0.00002 0.00064 -0.00121
O19 -0.00011 0.00617 0.00054
O20 0.00003 0.01558 0.00490
O21 0.00003 0.00163 0.00435
O22 0.00030 -0.00234 0.00060
O23 0.00017 -0.00417 0.00206
O24 -0.00015 -0.00004 0.00508
Na1 -0.00019 0.02312 -0.00018
Na2 -0.00035 0.02240 -0.00230
Na3 -0.00020 0.00110 0.00245
Na4 0.00013 0.00714 0.01502
Na5 -0.00008 0.00051 -0.00334
Na6 -0.00001 -0.00165 0.00116
Na7 0.00010 -0.00218 -0.00280
Na8 -0.00003 -0.00057 0.00050
Na9 -0.00011 0.00139 -0.00068
Na10 0.00009 0.00050 -0.00087
Na11 -0.00012 0.00627 -0.00374
Na12 0.00021 0.00388 0.01045
Fe1 0.00946 -0.21672 -0.02282
Fe2 0.00007 0.00544 0.00361
Fe3 -0.00074 -0.04735 -0.01303
Fe4 -0.00017 0.00932 0.00080
Fe5 0.00010 -0.00419 -0.00367
Fe6 -0.00012 0.00862 0.00595
Fe7 0.00001 -0.00086 -0.00921
Fe8 -0.00049 0.00378 -0.00324
Fe9 0.00001 -0.00407 -0.00655
Fe10 -0.00004 0.00051 -0.00203
Fe11 -0.00088 -0.04799 -0.02669
Fe12 0.00013 -0.00073 0.00124
Cu1 0.00013 0.00231 -0.00046
Cu2 0.00000 0.00020 0.00283
Cu3 -0.00035 0.00507 -0.00142
Cu4 -0.00014 0.00056 -0.00091
Cu5 -0.00018 -0.00070 0.00082
Cu6 0.00002 0.00146 -0.00070
Cu7 0.00024 -0.00004 -0.00022
Cu8 0.00002 -0.00531 0.00081
Cu9 0.00009 -0.00032 -0.00316
Cu10 -0.00010 -0.00021 -0.00127
Cu11 -0.00005 0.00019 0.00039
Cu12 -0.00018 0.00443 0.00389

Fe1 moved by 0.00146 -0.01493 0.00002
O1 0.00408 -0.07298 -0.01043
O2 0.00008 -0.00005 0.00233
O3 -0.00014 0.00148 0.00425
O4 0.00123 -0.03399 -0.01130
O5 0.00004 -0.00859 -0.00052
O6 0.00007 0.00763 0.00511
O7 0.00050 0.00320 0.00255
O8 -0.00010 -0.00368 -0.00676
O9 0.00111 -0.05446 0.00297
O10 -0.00007 -0.00009 0.00455
O11 0.00022 -0.00014 0.00202
O12 0.00152 -0.06359 -0.00467
O13 0.00003 -0.00016 -0.00206
O14 0.00055 0.00452 -0.00172
O15 -0.00016 0.00268 -0.00030
O16 -0.00001 -0.00582 -0.00504
O17 -0.00004 -0.00107 -0.00911
O18 -0.00002 0.00184 -0.00259
O19 -0.00011 0.00967 0.00073
O20 -0.00002 -0.00828 -0.00442
O21 0.00003 0.00031 0.00028
O22 0.00020 0.00174 -0.00350
O23 0.00017 -0.00043 0.00056
O24 -0.00015 -0.00009 0.00079
Na1 0.00020 -0.02204 0.00008
Na2 0.00041 -0.03059 0.00014
Na3 -0.00020 -0.00014 0.00138
Na4 -0.00004 -0.00693 -0.01338
Na5 -0.00006 -0.00783 0.00222
Na6 -0.00001 0.00071 -0.00071
Na7 0.00010 -0.00289 -0.00177
Na8 -0.00003 -0.00019 0.00153
Na9 -0.00010 0.00049 0.00055
Na10 0.00010 -0.00101 0.00156
Na11 -0.00010 -0.00285 0.00328
Na12 -0.00008 -0.01092 -0.01370
Fe1 -0.00975 0.21544 0.01905
Fe2 0.00007 0.00310 -0.00433
Fe3 0.00059 0.04780 0.01093
Fe4 -0.00012 -0.00356 0.00030
Fe5 0.00008 -0.00002 0.00416
Fe6 -0.00010 -0.00208 -0.00603
Fe7 0.00001 -0.00075 -0.00254
Fe8 -0.00037 0.00028 0.00056
Fe9 0.00002 0.00123 0.00822
Fe10 -0.00003 -0.00109 -0.00344
Fe11 0.00079 0.04429 0.02361
Fe12 0.00016 -0.00491 0.00472
Cu1 0.00013 0.00041 -0.00086
Cu2 0.00001 0.00216 0.00293
Cu3 -0.00036 0.00092 -0.00304
Cu4 -0.00014 0.00093 -0.00142
Cu5 -0.00019 -0.00258 -0.00089
Cu6 0.00002 0.00377 -0.00036
Cu7 0.00024 0.00038 0.00002
Cu8 0.00000 -0.00208 0.00325
Cu9 0.00009 -0.00019 -0.00336
Cu10 -0.00010 -0.00166 -0.00153
Cu11 -0.00005 0.00019 0.00088
Cu12 -0.00018 0.00265 0.00428

Fe1 moved by -0.00005 -0.00382 0.01450
O1 0.00062 0.00640 0.07458
O2 0.00009 -0.00330 -0.00161
O3 -0.00013 -0.00278 0.00106
O4 -0.00001 0.00010 0.02110
O5 0.00009 -0.00110 -0.02016
O6 0.00009 -0.00612 0.00603
O7 0.00050 -0.00157 0.00309
O8 -0.00010 0.00739 -0.01661
O9 -0.00019 -0.03025 0.03925
O10 -0.00006 -0.01008 -0.00174
O11 0.00023 -0.00645 -0.00020
O12 0.00047 0.00218 0.06730
O13 0.00004 0.00210 -0.00933
O14 0.00058 0.00469 0.00168
O15 -0.00008 0.00096 0.00076
O16 -0.00002 -0.00408 -0.01179
O17 -0.00002 0.00512 -0.01639
O18 -0.00003 0.00112 -0.00450
O19 -0.00011 0.00771 -0.00078
O20 0.00003 -0.00390 -0.02112
O21 0.00003 0.00177 -0.00922
O22 0.00023 0.00259 -0.00337
O23 0.00019 -0.00171 0.00016
O24 -0.00015 0.00395 -0.00755
Na1 0.00000 -0.00473 -0.01539
Na2 0.00004 -0.01529 -0.01542
Na3 -0.00020 0.00066 0.00190
Na4 0.00002 0.01536 0.00690
Na5 -0.00007 -0.01360 0.00208
Na6 -0.00001 0.00424 0.00469
Na7 0.00010 -0.00643 -0.00050
Na8 -0.00003 0.00057 0.00398
Na9 -0.00010 0.00033 0.00001
Na10 0.00009 -0.00229 0.00276
Na11 -0.00010 -0.00569 0.00224
Na12 0.00007 0.00910 0.00637
Fe1 -0.00150 0.03436 -0.29104
Fe2 0.00006 0.00955 0.00187
Fe3 0.00011 -0.00433 0.07000
Fe4 -0.00017 0.00129 -0.00499
Fe5 0.00008 -0.00741 0.02182
Fe6 -0.00012 0.00871 -0.00305
Fe7 0.00000 -0.00433 0.00969
Fe8 -0.00050 0.00034 -0.00051
Fe9 0.00002 -0.00361 0.02046
Fe10 -0.00004 0.00143 0.00043
Fe11 0.00034 -0.00663 0.07441
Fe12 0.00017 -0.00410 0.00613
Cu1 0.00013 0.00246 -0.00025
Cu2 0.00001 0.00417 0.00223
Cu3 -0.00037 0.00229 -0.00201
Cu4 -0.00014 0.00105 -0.00155
Cu5 -0.00018 -0.00009 -0.00016
Cu6 0.00003 0.00378 -0.00015
Cu7 0.00024 -0.00005 0.00058
Cu8 -0.00003 0.00152 0.00649
Cu9 0.00009 -0.00023 -0.00359
Cu10 -0.00010 -0.00086 -0.00179
Cu11 -0.00004 -0.00029 -0.00032
Cu12 -0.00018 0.00409 0.00501

Fe1 moved by 0.00005 0.00382 -0.01450
O1 -0.00050 -0.00796 -0.07257
O2 0.00008 0.00387 0.00403
O3 -0.00014 0.00277 0.00414
O4 0.00010 0.00356 -0.02124
O5 0.00007 0.00323 0.01846
O6 0.00008 0.00236 -0.00455
O7 0.00047 -0.00059 -0.00173
O8 -0.00010 -0.01084 0.01593
O9 0.00025 0.02929 -0.03257
O10 -0.00008 0.00655 0.00213
O11 0.00023 0.00046 -0.00197
O12 -0.00064 0.00496 -0.06367
O13 0.00003 -0.00248 0.01085
O14 0.00057 -0.00807 -0.00447
O15 -0.00014 -0.00150 0.00029
O16 0.00000 -0.00307 0.00807
O17 -0.00003 -0.00470 0.01662
O18 -0.00002 0.00139 0.00071
O19 -0.00011 0.00816 0.00206
O20 -0.00002 0.01126 0.02151
O21 0.00003 0.00017 0.01391
O22 0.00027 -0.00319 0.00049
O23 0.00014 -0.00289 0.00246
O24 -0.00015 -0.00411 0.01346
Na1 -0.00001 0.00636 0.01514
Na2 0.00005 0.00648 0.01345
Na3 -0.00020 0.00033 0.00193
Na4 0.00007 -0.01524 -0.00498
Na5 -0.00007 0.00632 -0.00318
Na6 -0.00001 -0.00524 -0.00425
Na7 0.00010 0.00139 -0.00407
Na8 -0.00003 -0.00136 -0.00196
Na9 -0.00011 0.00157 -0.00013
Na10 0.00009 0.00176 -0.00208
Na11 -0.00011 0.00911 -0.00275
Na12 0.00006 -0.01609 -0.00980
Fe1 0.00129 -0.03450 0.28744
Fe2 0.00008 -0.00103 -0.00255
Fe3 -0.00025 0.00526 -0.07334
Fe4 -0.00012 0.00457 0.00604
Fe5 0.00010 0.00323 -0.02147
Fe6 -0.00009 -0.00210 0.00309
Fe7 0.00003 0.00273 -0.02151
Fe8 -0.00036 0.00374 -0.00220
Fe9 0.00001 0.00076 -0.01874
Fe10 -0.00003 -0.00204 -0.00591
Fe11 -0.00044 0.00222 -0.07635
Fe12 0.00012 -0.00156 -0.00018
Cu1 0.00013 0.00026 -0.00108
Cu2 0.00000 -0.00182 0.00352
Cu3 -0.00034 0.00370 -0.00243
Cu4 -0.00014 0.00043 -0.00079
Cu5 -0.00019 -0.00317 0.00009
Cu6 0.00002 0.00147 -0.00091
Cu7 0.00024 0.00039 -0.00077
Cu8 0.00005 -0.00889 -0.00243
Cu9 0.00009 -0.00026 -0.00293
Cu10 -0.00010 -0.00102 -0.00102
Cu11 -0.00005 0.00066 0.00158
Cu12 -0.00018 0.00299 0.00316

Fe2 moved by 0.01500 0.00000 0.00000
O1 0.00006 -0.00018 0.00141
O2 0.01150 -0.00003 0.00136
O3 0.06260 -0.00230 -0.00015
O4 0.00004 0.00034 0.00135
O5 0.00008 0.00107 -0.00086
O6 -0.00044 -0.00183 0.00076
O7 0.00071 -0.00105 0.00067
O8 -0.00009 -0.00171 -0.00033
O9 0.00004 0.00169 0.00148
O10 0.03332 -0.00075 0.00148
O11 0.00831 -0.00291 -0.00114
O12 -0.00008 0.00302 0.00144
O13 0.00003 -0.00018 0.00074
O14 0.00055 -0.00168 -0.00140
O15 -0.00011 -0.00025 0.00052
O16 -0.00004 -0.00357 -0.00187
O17 -0.00002 0.00022 0.00008
O18 0.00007 0.00123 -0.00192
O19 -0.00039 0.00787 0.00064
O20 0.00001 0.00364 0.00020
O21 0.00008 0.00100 0.00233
O22 0.00024 -0.00029 -0.00145
O23 0.00017 -0.00231 0.00131
O24 -0.00014 -0.00008 0.00295
Na1 0.00000 0.00074 -0.00008
Na2 0.00004 -0.00433 -0.00104
Na3 -0.00020 0.00048 0.00192
Na4 -0.00141 0.00006 0.00088
Na5 -0.00007 -0.00365 -0.00055
Na6 0.00440 -0.00040 0.00019
Na7 0.00010 -0.00253 -0.00229
Na8 0.00007 -0.00041 0.00103
Na9 -0.00011 0.00094 -0.00007
Na10 0.00009 -0.00027 0.00035
Na11 -0.00011 0.00170 -0.00025
Na12 0.00007 -0.00352 -0.00170
Fe1 -0.00010 -0.00090 -0.00135
Fe2 -0.13002 0.00548 0.00155
Fe3 -0.00007 0.00040 -0.00119
Fe4 -0.00017 0.00290 0.00054
Fe5 0.00008 -0.00212 0.00018
Fe6 0.00638 0.00320 0.00001
Fe7 0.00002 -0.00081 -0.00588
Fe8 -0.00043 0.00203 -0.00135
Fe9 0.00001 -0.00141 0.00088
Fe10 0.00675 0.00003 -0.00311
Fe11 -0.00006 -0.00206 -0.00146
Fe12 0.00004 -0.00282 0.00300
Cu1 0.00023 0.00129 -0.00071
Cu2 -0.00001 0.00118 0.00288
Cu3 -0.00058 0.00301 -0.00224
Cu4 -0.00011 0.00075 -0.00117
Cu5 -0.00134 -0.00157 -0.00004
Cu6 0.00008 0.00262 -0.00052
Cu7 0.00009 0.00018 -0.00010
Cu8 0.00000 -0.00368 0.00204
Cu9 0.00008 -0.00025 -0.00327
Cu10 0.00005 -0.00093 -0.00141
Cu11 -0.00005 0.00019 0.00063
Cu12 -0.00018 0.00355 0.00408

Fe2 moved by -0.01500 0.00000 0.00000
O1 0.00004 -0.00019 0.00140
O2 -0.01133 0.00013 0.00133
O3 -0.06285 -0.00152 0.00079
O4 0.00004 0.00034 0.00134
O5 0.00008 0.00104 -0.00087
O6 0.00061 -0.00179 0.00074
O7 0.00026 -0.00104 0.00069
O8 -0.00011 -0.00172 -0.00033
O9 0.00004 0.00170 0.00147
O10 -0.03349 0.00002 0.00249
O11 -0.00785 -0.00252 -0.00143
O12 -0.00008 0.00302 0.00143
O13 0.00004 -0.00019 0.00075
O14 0.00061 -0.00167 -0.00140
O15 -0.00011 -0.00025 0.00052
O16 0.00002 -0.00358 -0.00187
O17 -0.00003 0.00022 0.00008
O18 -0.00012 0.00124 -0.00188
O19 0.00017 0.00792 0.00064
O20 -0.00001 0.00363 0.00019
O21 -0.00001 0.00098 0.00234
O22 0.00026 -0.00029 -0.00144
O23 0.00017 -0.00229 0.00131
O24 -0.00016 -0.00009 0.00295
Na1 0.00000 0.00074 -0.00007
Na2 0.00004 -0.00433 -0.00103
Na3 -0.00020 0.00048 0.00192
Na4 0.00150 0.00008 0.00090
Na5 -0.00007 -0.00365 -0.00055
Na6 -0.00443 -0.00044 0.00020
Na7 0.00010 -0.00252 -0.00229
Na8 -0.00013 -0.00040 0.00102
Na9 -0.00011 0.00094 -0.00007
Na10 0.00010 -0.00027 0.00034
Na11 -0.00011 0.00170 -0.00025
Na12 0.00007 -0.00352 -0.00169
Fe1 -0.00010 -0.00090 -0.00134
Fe2 0.13017 0.00382 -0.00099
Fe3 -0.00006 0.00042 -0.00117
Fe4 -0.00012 0.00290 0.00053
Fe5 0.00010 -0.00210 0.00018
Fe6 -0.00659 0.00292 0.00048
Fe7 0.00001 -0.00080 -0.00589
Fe8 -0.00043 0.00203 -0.00135
Fe9 0.00002 -0.00140 0.00087
Fe10 -0.00682 -0.00019 -0.00280
Fe11 -0.00006 -0.00206 -0.00145
Fe12 0.00024 -0.00284 0.00297
Cu1 0.00002 0.00135 -0.00067
Cu2 0.00002 0.00118 0.00288
Cu3 -0.00014 0.00301 -0.00224
Cu4 -0.00017 0.00073 -0.00117
Cu5 0.00097 -0.00159 0.00001
Cu6 -0.00003 0.00263 -0.00052
Cu7 0.00038 0.00018 -0.00009
Cu8 0.00002 -0.00367 0.00205
Cu9 0.00010 -0.00025 -0.00326
Cu10 -0.00025 -0.00094 -0.00140
Cu11 -0.00004 0.00019 0.00063
Cu12 -0.00018 0.00354 0.00408

Fe2 moved by -0.00146 0.01493 -0.00002
O1 0.00005 -0.00247 -0.00391
O2 -0.00109 0.05792 -0.00193
O3 -0.00622 0.05864 0.02500
O4 0.00004 -0.00310 -0.00229
O5 0.00008 -0.00951 -0.00489
O6 0.00012 0.00925 -0.00160
O7 0.00046 0.00258 0.00519
O8 -0.00010 -0.00664 -0.00093
O9 0.00004 0.00186 -0.00103
O10 -0.00408 0.06751 0.00545
O11 -0.00074 0.05042 -0.02784
O12 -0.00009 0.00132 -0.00150
O13 0.00003 -0.00302 0.00359
O14 0.00060 -0.00052 -0.00065
O15 -0.00008 0.00079 0.00199
O16 -0.00002 -0.00821 -0.00071
O17 -0.00003 -0.00081 0.00019
O18 -0.00004 0.00432 0.00818
O19 -0.00009 0.02373 0.00599
O20 0.00000 0.00150 -0.00137
O21 0.00002 -0.00717 0.00514
O22 0.00033 -0.00007 0.00124
O23 0.00016 0.00149 0.00358
O24 -0.00015 -0.00406 0.00532
Na1 0.00000 -0.00017 0.00179
Na2 0.00004 -0.00236 -0.00007
Na3 -0.00020 0.00001 0.00117
Na4 0.00018 0.00786 0.01618
Na5 -0.00007 -0.00105 0.00006
Na6 -0.00044 0.02978 -0.00158
Na7 0.00010 -0.00021 -0.00232
Na8 -0.00004 0.00456 -0.00405
Na9 -0.00010 -0.00016 -0.00052
Na10 0.00009 0.00063 -0.00100
Na11 -0.00010 0.00172 -0.00053
Na12 0.00007 -0.00233 -0.00096
Fe1 -0.00010 0.00026 0.00441
Fe2 0.01348 -0.23065 0.01098
Fe3 -0.00006 0.00623 0.00508
Fe4 -0.00010 -0.00058 -0.00138
Fe5 0.00010 0.00575 -0.00163
Fe6 -0.00055 -0.04421 -0.01056
Fe7 0.00002 0.00433 -0.01186
Fe8 -0.00062 0.00118 -0.00322
Fe9 0.00003 0.00151 -0.00042
Fe10 -0.00057 -0.04961 -0.02666
Fe11 -0.00005 -0.00124 0.00096
Fe12 0.00017 -0.00743 -0.00359
Cu1 0.00011 0.01582 0.00448
Cu2 0.00001 0.00086 0.00310
Cu3 -0.00039 0.00640 -0.00475
Cu4 -0.00014 -0.00012 -0.00126
Cu5 -0.00003 0.01851 0.00156
Cu6 0.00002 0.00446 -0.00029
Cu7 0.00025 -0.00022 0.00034
Cu8 0.00000 -0.00294 0.00294
Cu9 0.00010 -0.00009 -0.00369
Cu10 -0.00012 -0.00381 0.00059
Cu11 -0.00004 0.00033 0.00051
Cu12 -0.00018 0.00127 0.00401

Fe2 moved by 0.00146 -0.01493 0.00002
O1 0.00005 0.00215 0.00671
O2 0.00128 -0.05476 0.00154
O3 0.00675 -0.05857 -0.02130
O4 0.00004 0.00378 0.00495
O5 0.00008 0.01153 0.00308
O6 0.00005 -0.01295 0.00318
O7 0.00052 -0.00485 -0.00376
O8 -0.00010 0.00318 0.00026
O9 0.00004 0.00156 0.00399
O10 0.00334 -0.07081 -0.00385
O11 0.00115 -0.05933 0.02930
O12 -0.00008 0.00473 0.00437
O13 0.00004 0.00267 -0.00207
O14 0.00055 -0.00283 -0.00212
O15 -0.00014 -0.00134 -0.00093
O16 0.00000 0.00106 -0.00301
O17 -0.00002 0.00126 -0.00001
O18 -0.00001 -0.00176 -0.01207
O19 -0.00013 -0.00796 -0.00480
O20 0.00000 0.00578 0.00178
O21 0.00005 0.00909 -0.00043
O22 0.00017 -0.00051 -0.00414
O23 0.00018 -0.00613 -0.00097
O24 -0.00015 0.00388 0.00060
Na1 0.00000 0.00162 -0.00198
Na2 0.00004 -0.00630 -0.00200
Na3 -0.00020 0.00098 0.00268
Na4 -0.00008 -0.00770 -0.01414
Na5 -0.00007 -0.00624 -0.00115
Na6 0.00037 -0.03024 0.00194
Na7 0.00010 -0.00483 -0.00225
Na8 -0.00002 -0.00535 0.00601
Na9 -0.00011 0.00207 0.00039
Na10 0.00010 -0.00119 0.00168
Na11 -0.00011 0.00167 0.00001
Na12 0.00006 -0.00472 -0.00243
Fe1 -0.00010 -0.00209 -0.00709
Fe2 -0.01349 0.23877 -0.01228
Fe3 -0.00007 -0.00541 -0.00736
Fe4 -0.00019 0.00644 0.00238
Fe5 0.00009 -0.00991 0.00199
Fe6 0.00036 0.05125 0.01024
Fe7 0.00000 -0.00593 0.00004
Fe8 -0.00024 0.00290 0.00052
Fe9 0.00000 -0.00434 0.00214
Fe10 0.00048 0.04865 0.02158
Fe11 -0.00006 -0.00290 -0.00389
Fe12 0.00011 0.00181 0.00961
Cu1 0.00016 -0.01302 -0.00581
Cu2 0.00000 0.00148 0.00265
Cu3 -0.00032 -0.00035 0.00033
Cu4 -0.00013 0.00159 -0.00108
Cu5 -0.00035 -0.02194 -0.00158
Cu6 0.00003 0.00079 -0.00075
Cu7 0.00023 0.00054 -0.00054
Cu8 0.00002 -0.00442 0.00114
Cu9 0.00009 -0.00042 -0.00284
Cu10 -0.00008 0.00202 -0.00337
Cu11 -0.00005 0.00005 0.00075
Cu12 -0.00018 0.00585 0.00417

Fe2 moved by -0.00005 -0.00382 0.01450
O1 0.00005 -0.00636 0.00011
O2 0.00013 -0.03520 0.03883
O3 -0.00070 -0.00405 0.06208
O4 0.00004 -0.00193 0.00255
O5 0.00007 -0.00279 0.00497
O6 0.00010 -0.00047 -0.01489
O7 0.00043 0.01043 -0.00924
O8 -0.00010 -0.00235 0.00238
O9 0.00004 -0.00045 -0.00103
O10 -0.00063 0.00527 0.06362
O11 0.00038 -0.02794 0.05855
O12 -0.00009 0.00113 0.00020
O13 0.00004 0.00351 -0.00128
O14 0.00045 -0.00010 -0.00903
O15 -0.00043 0.00410 -0.00628
O16 0.00000 -0.00078 -0.00270
O17 -0.00002 0.00090 -0.00210
O18 -0.00005 0.00316 -0.01754
O19 -0.00010 -0.00723 -0.01747
O20 0.00000 0.00334 -0.00104
O21 0.00004 0.00925 0.00423
O22 0.00000 0.00228 -0.00986
O23 0.00015 -0.00544 -0.00489
O24 -0.00015 0.00207 0.00298
Na1 -0.00001 0.00391 0.00378
Na2 0.00004 -0.00309 -0.00098
Na3 -0.00019 -0.00245 0.00256
Na4 0.00004 0.01389 0.00772
Na5 -0.00007 -0.00347 -0.00055
Na6 -0.00003 -0.00959 -0.01627
Na7 0.00010 -0.00299 -0.00226
Na8 -0.00003 -0.00791 0.00474
Na9 -0.00010 0.00057 0.00120
Na10 0.00010 -0.00268 0.00251
Na11 -0.00011 0.00164 0.00261
Na12 0.00007 -0.00257 -0.00149
Fe1 -0.00009 0.00266 0.00040
Fe2 0.00153 0.07571 -0.31876
Fe3 -0.00006 0.00476 -0.00493
Fe4 -0.00010 -0.00501 0.01473
Fe5 0.00009 -0.00493 -0.00605
Fe6 -0.00034 -0.01305 0.06964
Fe7 0.00000 -0.00505 -0.00320
Fe8 0.00028 0.00135 0.00623
Fe9 0.00001 -0.00325 0.00359
Fe10 -0.00028 0.00821 0.07453
Fe11 -0.00005 -0.00133 0.00168
Fe12 0.00017 -0.00222 0.01833
Cu1 0.00016 0.01763 0.00300
Cu2 0.00001 0.00066 0.00267
Cu3 -0.00027 -0.00656 -0.00174
Cu4 -0.00013 0.00172 -0.00006
Cu5 -0.00032 -0.02098 -0.01064
Cu6 0.00002 0.00191 -0.00107
Cu7 0.00024 -0.00004 -0.00099
Cu8 0.00001 -0.00277 0.00144
Cu9 0.00009 -0.00092 -0.00249
Cu10 -0.00010 0.00921 0.00074
Cu11 -0.00004 0.00014 0.00038
Cu12 -0.00018 0.00665 0.00580

Fe2 moved by 0.00005 0.00382 -0.01450
O1 0.00006 0.00599 0.00273
O2 0.00002 0.04042 -0.04081
O3 0.00046 0.00277 -0.05735
O4 0.00004 0.00263 0.00016
O5 0.00009 0.00495 -0.00673
O6 0.00007 -0.00324 0.01626
O7 0.00054 -0.01245 0.01064
O8 -0.00010 -0.00109 -0.00306
O9 0.00004 0.00382 0.00398
O10 0.00045 -0.00783 -0.06239
O11 0.00011 0.01658 -0.05611
O12 -0.00008 0.00491 0.00267
O13 0.00003 -0.00390 0.00278
O14 0.00071 -0.00324 0.00621
O15 0.00021 -0.00459 0.00731
O16 -0.00002 -0.00639 -0.00104
O17 -0.00003 -0.00048 0.00226
O18 0.00000 -0.00067 0.01377
O19 -0.00011 0.02315 0.01888
O20 0.00000 0.00391 0.00141
O21 0.00003 -0.00733 0.00042
O22 0.00050 -0.00287 0.00697
O23 0.00019 0.00089 0.00752
O24 -0.00015 -0.00224 0.00291
Na1 0.00000 -0.00239 -0.00393
Na2 0.00004 -0.00557 -0.00109
Na3 -0.00020 0.00339 0.00127
Na4 0.00006 -0.01358 -0.00591
Na5 -0.00007 -0.00382 -0.00055
Na6 0.00001 0.00847 0.01685
Na7 0.00010 -0.00204 -0.00231
Na8 -0.00003 0.00719 -0.00275
Na9 -0.00011 0.00130 -0.00133
Na10 0.00009 0.00217 -0.00183
Na11 -0.00010 0.00179 -0.00311
Na12 0.00006 -0.00448 -0.00189
Fe1 -0.00011 -0.00446 -0.00311
Fe2 -0.00139 -0.06646 0.31747
Fe3 -0.00007 -0.00397 0.00255
Fe4 -0.00019 0.01075 -0.01361
Fe5 0.00009 0.00073 0.00646
Fe6 0.00012 0.01945 -0.06845
Fe7 0.00002 0.00348 -0.00858
Fe8 -0.00114 0.00271 -0.00892
Fe9 0.00002 0.00046 -0.00184
Fe10 0.00022 -0.00870 -0.08124
Fe11 -0.00006 -0.00277 -0.00457
Fe12 0.00012 -0.00344 -0.01245
Cu1 0.00010 -0.01471 -0.00426
Cu2 0.00000 0.00170 0.00310
Cu3 -0.00044 0.01259 -0.00278
Cu4 -0.00014 -0.00027 -0.00228
Cu5 -0.00006 0.01778 0.01052
Cu6 0.00002 0.00335 0.00003
Cu7 0.00024 0.00035 0.00079
Cu8 0.00001 -0.00458 0.00265
Cu9 0.00009 0.00042 -0.00405
Cu10 -0.00010 -0.01112 -0.00351
Cu11 -0.00005 0.00024 0.00088
Cu12 -0.00018 0.00041 0.00238

Fe3 moved by 0.01500 0.00000 0.00000
O1 0.01212 0.00011 0.00128
O2 0.00009 0.00029 0.00121
O3 -0.00013 0.00000 0.00260
O4 0.02299 0.00209 0.00339
O5 0.04599 -0.00032 -0.00253
O6 0.00011 -0.00186 0.00075
O7 0.00049 -0.00107 0.00068
O8 0.01245 -0.00184 -0.00027
O9 0.00026 0.00171 0.00151
O10 -0.00007 -0.00176 0.00019
O11 0.00023 -0.00298 -0.00108
O12 -0.00047 0.00308 0.00143
O13 0.00004 -0.00019 0.00076
O14 0.00058 -0.00168 -0.00140
O15 -0.00011 -0.00026 0.00052
O16 -0.00003 -0.00358 -0.00186
O17 -0.00003 0.00022 0.00009
O18 -0.00002 0.00125 -0.00190
O19 -0.00011 0.00793 0.00064
O20 0.00001 0.00364 0.00021
O21 -0.00028 0.00096 0.00233
O22 0.00025 -0.00030 -0.00144
O23 0.00017 -0.00230 0.00131
O24 0.00003 -0.00010 0.00296
Na1 0.00011 0.00076 -0.00010
Na2 -0.00167 -0.00437 -0.00108
Na3 -0.00020 0.00048 0.00192
Na4 0.00340 0.00008 0.00095
Na5 0.00382 -0.00363 -0.00056
Na6 -0.00117 -0.00047 0.00025
Na7 0.00023 -0.00253 -0.00228
Na8 -0.00003 -0.00039 0.00101
Na9 -0.00011 0.00094 -0.00007
Na10 0.00009 -0.00027 0.00034
Na11 -0.00011 0.00170 -0.00026
Na12 0.00006 -0.00353 -0.00169
Fe1 0.00550 -0.00124 -0.00099
Fe2 0.00007 0.00425 -0.00034
Fe3 -0.10901 0.00005 -0.00176
Fe4 -0.00014 0.00292 0.00053
Fe5 0.00588 -0.00195 0.00008
Fe6 -0.00012 0.00330 0.00001
Fe7 -0.00012 -0.00080 -0.00590
Fe8 -0.00043 0.00203 -0.00135
Fe9 0.00002 -0.00141 0.00086
Fe10 -0.00004 -0.00031 -0.00274
Fe11 -0.00019 -0.00207 -0.00148
Fe12 0.00014 -0.00283 0.00297
Cu1 0.00013 0.00136 -0.00067
Cu2 0.00001 0.00117 0.00288
Cu3 -0.00035 0.00300 -0.00222
Cu4 -0.00013 0.00074 -0.00117
Cu5 -0.00019 -0.00164 -0.00003
Cu6 0.00002 0.00263 -0.00052
Cu7 0.00024 0.00017 -0.00010
Cu8 0.00001 -0.00368 0.00204
Cu9 0.00009 -0.00026 -0.00326
Cu10 -0.00010 -0.00094 -0.00140
Cu11 -0.00005 0.00019 0.00063
Cu12 -0.00018 0.00354 0.00408

Fe3 moved by -0.01500 0.00000 0.00000
O1 -0.01201 -0.00010 0.00133
O2 0.00008 0.00030 0.00122
O3 -0.00014 0.00001 0.00261
O4 -0.02288 0.00106 0.00214
O5 -0.04585 -0.00098 -0.00331
O6 0.00006 -0.00184 0.00075
O7 0.00048 -0.00106 0.00068
O8 -0.01265 -0.00198 -0.00024
O9 -0.00019 0.00170 0.00148
O10 -0.00008 -0.00174 0.00020
O11 0.00022 -0.00297 -0.00107
O12 0.00031 0.00304 0.00145
O13 0.00003 -0.00019 0.00075
O14 0.00058 -0.00168 -0.00140
O15 -0.00011 -0.00026 0.00052
O16 0.00001 -0.00358 -0.00186
O17 -0.00002 0.00022 0.00008
O18 -0.00002 0.00125 -0.00189
O19 -0.00011 0.00794 0.00065
O20 0.00000 0.00363 0.00020
O21 0.00035 0.00093 0.00235
O22 0.00025 -0.00029 -0.00144
O23 0.00017 -0.00230 0.00131
O24 -0.00033 -0.00011 0.00295
Na1 -0.00011 0.00075 -0.00009
Na2 0.00176 -0.00436 -0.00107
Na3 -0.00020 0.00048 0.00192
Na4 -0.00330 0.00001 0.00095
Na5 -0.00395 -0.00355 -0.00057
Na6 0.00114 -0.00047 0.00024
Na7 -0.00004 -0.00253 -0.00227
Na8 -0.00003 -0.00039 0.00100
Na9 -0.00011 0.00094 -0.00007
Na10 0.00009 -0.00027 0.00034
Na11 -0.00011 0.00170 -0.00026
Na12 0.00007 -0.00353 -0.00169
Fe1 -0.00570 -0.00099 -0.00133
Fe2 0.00008 0.00424 -0.00035
Fe3 0.10886 0.00168 0.00080
Fe4 -0.00015 0.00291 0.00054
Fe5 -0.00569 -0.00178 -0.00020
Fe6 -0.00009 0.00328 0.00001
Fe7 0.00015 -0.00079 -0.00590
Fe8 -0.00043 0.00203 -0.00135
Fe9 0.00001 -0.00140 0.00087
Fe10 -0.00004 -0.00031 -0.00275
Fe11 0.00008 -0.00206 -0.00146
Fe12 0.00014 -0.00283 0.00297
Cu1 0.00013 0.00136 -0.00067
Cu2 0.00000 0.00118 0.00288
Cu3 -0.00036 0.00299 -0.00223
Cu4 -0.00014 0.00074 -0.00117
Cu5 -0.00018 -0.00164 -0.00004
Cu6 0.00002 0.00263 -0.00052
Cu7 0.00024 0.00017 -0.00010
Cu8 0.00001 -0.00368 0.00205
Cu9 0.00009 -0.00026 -0.00326
Cu10 -0.00010 -0.00094 -0.00140
Cu11 -0.00005 0.00019 0.00063
Cu12 -0.00018 0.00354 0.00408

Fe3 moved by -0.00146 0.01493 -0.00002
O1 -0.00106 0.04996 0.00264
O2 0.00009 -0.00176 -0.00313
O3 -0.00013 -0.00362 -0.00026
O4 -0.00186 0.06711 0.00426
O5 -0.00371 0.07617 0.00902
O6 0.00009 -0.00873 0.00158
O7 0.00049 -0.00472 0.00064
O8 -0.00128 0.04811 -0.00176
O9 0.00004 0.00289 0.01069
O10 -0.00005 -0.01232 -0.00404
O11 0.00023 -0.00765 -0.00251
O12 -0.00005 0.01445 0.00414
O13 0.00004 0.00043 0.00311
O14 0.00060 -0.00357 -0.00022
O15 -0.00006 -0.00201 0.00134
O16 0.00000 -0.00329 0.00026
O17 -0.00002 -0.00002 0.00325
O18 -0.00003 0.00147 -0.00263
O19 -0.00011 0.00597 -0.00083
O20 0.00000 0.00526 0.00409
O21 0.00007 0.01088 0.00199
O22 0.00028 -0.00079 -0.00062
O23 0.00018 -0.00354 0.00143
O24 -0.00015 0.00224 0.00948
Na1 -0.00002 0.00538 -0.00366
Na2 0.00020 0.00366 0.01252
Na3 -0.00020 0.00107 0.00202
Na4 -0.00025 0.02599 -0.00056
Na5 -0.00051 0.02338 -0.00387
Na6 0.00009 0.00677 0.01439
Na7 0.00009 0.00148 -0.00517
Na8 -0.00003 -0.00157 0.00184
Na9 -0.00011 0.00156 -0.00019
Na10 0.00009 -0.00049 -0.00024
Na11 -0.00010 0.00243 -0.00151
Na12 0.00006 -0.00487 -0.00201
Fe1 -0.00077 -0.04829 -0.01907
Fe2 0.00006 0.01006 0.00565
Fe3 0.00964 -0.22831 -0.01240
Fe4 -0.00017 0.00670 -0.00147
Fe5 -0.00055 -0.05101 -0.00869
Fe6 -0.00012 0.01078 -0.00002
Fe7 0.00002 -0.00280 -0.01015
Fe8 -0.00049 0.00274 -0.00238
Fe9 0.00001 -0.00130 -0.00313
Fe10 -0.00004 0.00125 0.00082
Fe11 -0.00006 -0.00402 -0.00917
Fe12 0.00014 -0.00185 0.00308
Cu1 0.00013 0.00284 -0.00045
Cu2 0.00000 -0.00148 0.00305
Cu3 -0.00035 0.00513 -0.00182
Cu4 -0.00014 -0.00011 -0.00092
Cu5 -0.00018 -0.00036 0.00098
Cu6 0.00002 0.00251 -0.00071
Cu7 0.00024 0.00015 -0.00040
Cu8 0.00002 -0.00445 0.00113
Cu9 0.00009 -0.00037 -0.00310
Cu10 -0.00010 0.00017 -0.00110
Cu11 -0.00005 0.00027 0.00076
Cu12 -0.00018 0.00410 0.00402

Fe3 moved by 0.00146 -0.01493 0.00002
O1 0.00115 -0.05258 0.00253
O2 0.00008 0.00229 0.00557
O3 -0.00014 0.00362 0.00550
O4 0.00144 -0.06601 -0.00037
O5 0.00456 -0.07429 -0.01207
O6 0.00008 0.00509 -0.00011
O7 0.00048 0.00261 0.00070
O8 0.00110 -0.04937 -0.00121
O9 0.00004 0.00042 -0.00764
O10 -0.00009 0.00893 0.00451
O11 0.00023 0.00173 0.00036
O12 -0.00012 -0.00840 -0.00121
O13 0.00003 -0.00080 -0.00164
O14 0.00056 0.00020 -0.00260
O15 -0.00016 0.00149 -0.00030
O16 -0.00001 -0.00381 -0.00402
O17 -0.00003 0.00045 -0.00306
O18 -0.00002 0.00101 -0.00117
O19 -0.00011 0.00988 0.00212
O20 0.00001 0.00204 -0.00364
O21 0.00000 -0.00894 0.00262
O22 0.00023 0.00018 -0.00227
O23 0.00016 -0.00107 0.00119
O24 -0.00015 -0.00232 -0.00368
Na1 0.00001 -0.00388 0.00355
Na2 -0.00011 -0.01230 -0.01439
Na3 -0.00020 -0.00010 0.00181
Na4 0.00037 -0.02627 0.00251
Na5 0.00034 -0.03020 0.00265
Na6 -0.00012 -0.00774 -0.01415
Na7 0.00011 -0.00655 0.00057
Na8 -0.00003 0.00082 0.00020
Na9 -0.00010 0.00033 0.00006
Na10 0.00010 -0.00002 0.00094
Na11 -0.00011 0.00100 0.00100
Na12 0.00007 -0.00221 -0.00140
Fe1 0.00058 0.04688 0.01615
Fe2 0.00008 -0.00158 -0.00642
Fe3 -0.00996 0.22891 0.01002
Fe4 -0.00012 -0.00090 0.00257
Fe5 0.00073 0.04646 0.00936
Fe6 -0.00009 -0.00427 0.00006
Fe7 0.00000 0.00118 -0.00154
Fe8 -0.00036 0.00133 -0.00031
Fe9 0.00002 -0.00153 0.00487
Fe10 -0.00003 -0.00184 -0.00631
Fe11 -0.00005 -0.00010 0.00616
Fe12 0.00015 -0.00379 0.00287
Cu1 0.00013 -0.00013 -0.00089
Cu2 0.00001 0.00379 0.00271
Cu3 -0.00036 0.00086 -0.00264
Cu4 -0.00013 0.00159 -0.00141
Cu5 -0.00019 -0.00293 -0.00105
Cu6 0.00002 0.00272 -0.00034
Cu7 0.00024 0.00020 0.00020
Cu8 0.00000 -0.00292 0.00294
Cu9 0.00009 -0.00014 -0.00342
Cu10 -0.00010 -0.00204 -0.00170
Cu11 -0.00005 0.00011 0.00051
Cu12 -0.00018 0.00298 0.00414

Fe3 moved by -0.00005 -0.00382 0.01450
O1 -0.00009 -0.02985 0.04105
O2 0.00009 -0.00741 -0.00021
O3 -0.00013 -0.00221 0.00330
O4 0.00045 -0.00455 0.06557
O5 0.00022 0.00690 0.07312
O6 0.00008 0.00616 0.00384
O7 0.00049 0.00106 0.00199
O8 -0.00018 -0.01793 0.03285
O9 0.00003 0.00764 -0.01734
O10 -0.00007 -0.00568 0.00646
O11 0.00023 -0.00287 0.00175
O12 -0.00008 -0.00409 -0.01831
O13 0.00004 0.00188 -0.01200
O14 0.00055 0.00198 -0.00223
O15 -0.00017 0.00095 -0.00067
O16 0.00000 0.00229 -0.01144
O17 -0.00002 0.00353 -0.01065
O18 -0.00002 -0.00189 -0.00477
O19 -0.00010 0.00528 -0.00057
O20 0.00000 0.00265 -0.01183
O21 0.00005 -0.00206 -0.01730
O22 0.00016 0.00009 -0.00411
O23 0.00016 -0.00283 -0.00010
O24 -0.00015 0.00799 -0.01563
Na1 0.00000 -0.00793 0.00256
Na2 0.00004 0.01066 0.00543
Na3 -0.00020 -0.00050 0.00181
Na4 0.00004 -0.00840 -0.01576
Na5 -0.00007 -0.01595 -0.01499
Na6 -0.00001 0.01409 0.00579
Na7 0.00010 -0.01229 0.00145
Na8 -0.00002 0.00402 0.00542
Na9 -0.00011 0.00046 0.00005
Na10 0.00011 0.00015 0.00334
Na11 -0.00011 -0.00103 0.00234
Na12 0.00007 0.00130 0.00220
Fe1 0.00011 -0.00031 0.07228
Fe2 0.00007 0.00882 -0.00402
Fe3 -0.00073 0.04776 -0.30302
Fe4 -0.00014 -0.00122 0.00124
Fe5 0.00021 -0.00216 0.07361
Fe6 -0.00010 0.00058 -0.00688
Fe7 -0.00001 -0.00725 0.01824
Fe8 -0.00028 0.00141 0.00089
Fe9 0.00000 -0.00615 0.01634
Fe10 -0.00004 0.00435 -0.00040
Fe11 -0.00004 -0.00588 0.02111
Fe12 0.00014 -0.00155 0.00601
Cu1 0.00013 0.00228 -0.00019
Cu2 0.00001 0.00229 0.00394
Cu3 -0.00036 0.00240 -0.00297
Cu4 -0.00013 0.00291 -0.00132
Cu5 -0.00019 -0.00213 -0.00005
Cu6 0.00003 0.00038 -0.00074
Cu7 0.00024 0.00015 0.00029
Cu8 -0.00001 -0.00211 0.00383
Cu9 0.00009 -0.00006 -0.00334
Cu10 -0.00010 -0.00023 -0.00169
Cu11 -0.00004 -0.00011 0.00012
Cu12 -0.00018 0.00429 0.00434

Fe3 moved by 0.00005 0.00382 -0.01450
O1 0.00019 0.02527 -0.03410
O2 0.00008 0.00798 0.00260
O3 -0.00014 0.00219 0.00190
O4 -0.00037 0.00619 -0.06216
O5 -0.00004 -0.00585 -0.07550
O6 0.00009 -0.00984 -0.00232
O7 0.00048 -0.00320 -0.00063
O8 -0.00002 0.01857 -0.03755
O9 0.00005 -0.00426 0.02030
O10 -0.00008 0.00208 -0.00605
O11 0.00023 -0.00312 -0.00389
O12 -0.00009 0.01011 0.02111
O13 0.00003 -0.00227 0.01352
O14 0.00061 -0.00533 -0.00056
O15 -0.00005 -0.00147 0.00171
O16 -0.00002 -0.00946 0.00773
O17 -0.00003 -0.00310 0.01082
O18 -0.00002 0.00442 0.00097
O19 -0.00011 0.01058 0.00185
O20 0.00000 0.00464 0.01223
O21 0.00002 0.00403 0.02206
O22 0.00034 -0.00067 0.00123
O23 0.00018 -0.00176 0.00273
O24 -0.00015 -0.00817 0.02156
Na1 -0.00001 0.00939 -0.00272
Na2 0.00004 -0.01925 -0.00756
Na3 -0.00020 0.00147 0.00203
Na4 0.00005 0.00872 0.01750
Na5 -0.00006 0.00853 0.01404
Na6 -0.00002 -0.01515 -0.00527
Na7 0.00010 0.00728 -0.00603
Na8 -0.00004 -0.00483 -0.00341
Na9 -0.00011 0.00142 -0.00018
Na10 0.00008 -0.00069 -0.00266
Na11 -0.00010 0.00443 -0.00285
Na12 0.00006 -0.00833 -0.00559
Fe1 -0.00031 -0.00165 -0.07395
Fe2 0.00008 -0.00027 0.00336
Fe3 0.00058 -0.04657 0.30047
Fe4 -0.00015 0.00704 -0.00018
Fe5 -0.00003 -0.00197 -0.07429
Fe6 -0.00011 0.00602 0.00686
Fe7 0.00003 0.00570 -0.03011
Fe8 -0.00058 0.00265 -0.00359
Fe9 0.00002 0.00335 -0.01462
Fe10 -0.00003 -0.00496 -0.00505
Fe11 -0.00007 0.00174 -0.02401
Fe12 0.00014 -0.00412 -0.00006
Cu1 0.00013 0.00045 -0.00114
Cu2 0.00000 0.00006 0.00180
Cu3 -0.00035 0.00359 -0.00147
Cu4 -0.00014 -0.00143 -0.00102
Cu5 -0.00018 -0.00113 -0.00002
Cu6 0.00002 0.00487 -0.00029
Cu7 0.00024 0.00019 -0.00049
Cu8 0.00003 -0.00524 0.00025
Cu9 0.00009 -0.00045 -0.00318
Cu10 -0.00010 -0.00165 -0.00112
Cu11 -0.00005 0.00049 0.00114
Cu12 -0.00018 0.00279 0.00383

Fe4 moved by 0.01500 0.00000 0.00000
O1 0.00008 -0.00012 0.00144
O2 0.00010 0.00027 0.00121
O3 -0.00013 -0.00007 0.00258
O4 0.00004 0.00037 0.00136
O5 0.00008 0.00109 -0.00088
O6 0.00746 -0.00139 0.00007
O7 0.02815 -0.00150 0.00022
O8 -0.00010 -0.00170 -0.00033
O9 0.00003 0.00168 0.00151
O10 0.00037 -0.00179 0.00011
O11 0.00034 -0.00312 -0.00113
O12 -0.00009 0.00303 0.00145
O13 0.00004 -0.00013 0.00076
O14 0.05749 -0.00127 0.00043
O15 0.01123 0.00036 0.00111
O16 -0.00001 -0.00354 -0.00187
O17 -0.00001 0.00024 0.00006
O18 -0.00003 0.00120 -0.00181
O19 -0.00010 0.00783 0.00067
O20 0.00000 0.00365 0.00021
O21 0.00003 0.00099 0.00234
O22 -0.00006 0.00008 -0.00100
O23 0.00042 -0.00263 0.00123
O24 -0.00015 -0.00006 0.00295
Na1 0.00245 0.00087 -0.00017
Na2 0.00004 -0.00433 -0.00103
Na3 0.00389 0.00119 0.00180
Na4 0.00013 0.00004 0.00094
Na5 -0.00006 -0.00366 -0.00055
Na6 -0.00001 -0.00050 0.00023
Na7 0.00010 -0.00253 -0.00229
Na8 -0.00003 -0.00041 0.00099
Na9 -0.00003 0.00099 0.00005
Na10 0.00009 -0.00033 0.00033
Na11 -0.00173 0.00162 -0.00030
Na12 0.00006 -0.00352 -0.00170
Fe1 -0.00010 -0.00092 -0.00139
Fe2 0.00005 0.00431 -0.00028
Fe3 -0.00007 0.00037 -0.00118
Fe4 -0.12216 0.00297 -0.00644
Fe5 0.00009 -0.00212 0.00019
Fe6 0.00699 0.00376 -0.00015
Fe7 0.00001 -0.00083 -0.00589
Fe8 0.00646 -0.00045 0.00468
Fe9 0.00001 -0.00145 0.00088
Fe10 -0.00004 -0.00024 -0.00277
Fe11 -0.00005 -0.00206 -0.00146
Fe12 0.00017 -0.00255 0.00263
Cu1 0.00014 0.00139 -0.00066
Cu2 -0.00006 0.00118 0.00288
Cu3 -0.00121 0.00294 -0.00231
Cu4 -0.00009 0.00073 -0.00116
Cu5 -0.00022 -0.00160 -0.00002
Cu6 0.00002 0.00261 -0.00052
Cu7 0.00024 0.00017 -0.00010
Cu8 0.00001 -0.00368 0.00204
Cu9 0.00009 -0.00026 -0.00326
Cu10 -0.00010 -0.00090 -0.00140
Cu11 -0.00005 0.00019 0.00063
Cu12 -0.00017 0.00359 0.00407

Fe4 moved by -0.01500 0.00000 0.00000
O1 0.00003 -0.00021 0.00140
O2 0.00007 0.00030 0.00120
O3 -0.00014 0.00004 0.00261
O4 0.00004 0.00032 0.00134
O5 0.00008 0.00104 -0.00088
O6 -0.00734 -0.00236 0.00151
O7 -0.02720 -0.00260 -0.00212
O8 -0.00010 -0.00174 -0.00035
O9 0.00004 0.00167 0.00146
O10 -0.00051 -0.00175 0.00026
O11 0.00012 -0.00288 -0.00103
O12 -0.00008 0.00300 0.00143
O13 0.00003 -0.00024 0.00073
O14 -0.05643 0.00205 0.00143
O15 -0.01142 -0.00052 -0.00001
O16 -0.00001 -0.00362 -0.00187
O17 -0.00004 0.00017 0.00008
O18 -0.00001 0.00131 -0.00199
O19 -0.00012 0.00802 0.00061
O20 0.00000 0.00360 0.00018
O21 0.00003 0.00096 0.00232
O22 0.00056 -0.00064 -0.00199
O23 -0.00009 -0.00196 0.00146
O24 -0.00015 -0.00010 0.00294
Na1 -0.00246 0.00070 -0.00005
Na2 0.00004 -0.00434 -0.00105
Na3 -0.00427 -0.00032 0.00209
Na4 -0.00003 0.00012 0.00092
Na5 -0.00007 -0.00364 -0.00054
Na6 -0.00002 -0.00048 0.00022
Na7 0.00010 -0.00251 -0.00228
Na8 -0.00003 -0.00038 0.00104
Na9 -0.00018 0.00094 -0.00022
Na10 0.00010 -0.00021 0.00036
Na11 0.00152 0.00173 -0.00025
Na12 0.00007 -0.00353 -0.00168
Fe1 -0.00010 -0.00088 -0.00134
Fe2 0.00010 0.00422 -0.00039
Fe3 -0.00007 0.00043 -0.00118
Fe4 0.12200 0.00078 0.00599
Fe5 0.00009 -0.00209 0.00020
Fe6 -0.00721 0.00299 0.00005
Fe7 0.00001 -0.00077 -0.00588
Fe8 -0.00735 0.00406 -0.00710
Fe9 0.00002 -0.00136 0.00088
Fe10 -0.00003 -0.00036 -0.00269
Fe11 -0.00006 -0.00203 -0.00145
Fe12 0.00011 -0.00314 0.00332
Cu1 0.00012 0.00133 -0.00067
Cu2 0.00007 0.00118 0.00287
Cu3 0.00049 0.00304 -0.00219
Cu4 -0.00018 0.00074 -0.00117
Cu5 -0.00015 -0.00166 -0.00005
Cu6 0.00002 0.00265 -0.00053
Cu7 0.00023 0.00018 -0.00010
Cu8 0.00001 -0.00366 0.00205
Cu9 0.00009 -0.00025 -0.00327
Cu10 -0.00010 -0.00097 -0.00141
Cu11 -0.00004 0.00018 0.00063
Cu12 -0.00019 0.00351 0.00410

Fe4 moved by -0.00146 0.01493 -0.00002
O1 0.00005 -0.00707 0.00268
O2 0.00008 0.00076 0.00502
O3 -0.00014 0.00301 0.00666
O4 0.00004 -0.00338 0.00213
O5 0.00008 -0.00100 0.00120
O6 -0.00062 0.02684 0.02278
O7 -0.00132 0.05070 0.00182
O8 -0.00010 -0.00368 0.00091
O9 0.00004 -0.00783 -0.00309
O10 -0.00013 -0.00005 0.01151
O11 0.00023 0.01092 0.00539
O12 -0.00009 -0.00098 -0.00004
O13 0.00004 0.00020 0.00002
O14 -0.00473 0.07915 0.02119
O15 -0.00073 0.05585 -0.00308
O16 -0.00001 -0.00620 -0.00367
O17 -0.00004 -0.00266 -0.00511
O18 -0.00004 0.00221 0.00024
O19 -0.00011 0.00904 0.00315
O20 0.00000 0.00025 -0.00376
O21 0.00003 0.00064 0.00347
O22 -0.00006 0.01148 0.00093
O23 0.00039 -0.00344 0.00789
O24 -0.00015 -0.00129 0.00353
Na1 -0.00014 0.02559 0.00007
Na2 0.00004 -0.00302 -0.00115
Na3 0.00033 0.02771 0.00684
Na4 0.00004 0.00528 -0.00331
Na5 -0.00007 -0.00223 -0.00045
Na6 -0.00001 0.00008 -0.00140
Na7 0.00010 -0.00153 -0.00241
Na8 -0.00003 -0.00091 0.00028
Na9 -0.00013 0.00664 -0.00406
Na10 0.00007 -0.00178 0.00203
Na11 -0.00001 0.00912 0.01720
Na12 0.00007 -0.00226 -0.00071
Fe1 -0.00009 0.00557 -0.00135
Fe2 0.00008 0.00074 -0.00939
Fe3 -0.00006 0.00421 -0.00444
Fe4 0.01297 -0.21949 -0.02499
Fe5 0.00010 -0.00066 -0.00214
Fe6 -0.00068 -0.04083 -0.03205
Fe7 0.00001 0.00000 -0.00634
Fe8 -0.00495 -0.03367 -0.02372
Fe9 0.00003 0.00047 0.00560
Fe10 -0.00003 -0.00115 -0.00714
Fe11 -0.00003 0.00306 0.00534
Fe12 0.00015 -0.00567 -0.00127
Cu1 0.00012 -0.00006 -0.00089
Cu2 0.00001 0.00059 0.00229
Cu3 -0.00021 0.00950 0.00600
Cu4 -0.00014 0.00097 -0.00134
Cu5 -0.00021 -0.00486 -0.00120
Cu6 0.00002 0.00395 -0.00015
Cu7 0.00024 0.00000 -0.00019
Cu8 0.00000 -0.00208 0.00328
Cu9 0.00010 -0.00013 -0.00335
Cu10 -0.00010 -0.00162 -0.00163
Cu11 -0.00004 -0.00009 0.00052
Cu12 -0.00018 0.00518 0.00380

Fe4 moved by 0.00146 -0.01493 0.00002
O1 0.00006 0.00668 0.00018
O2 0.00009 -0.00019 -0.00263
O3 -0.00013 -0.00303 -0.00148
O4 0.00004 0.00405 0.00058
O5 0.00008 0.00313 -0.00294
O6 0.00077 -0.02850 -0.02265
O7 0.00269 -0.05289 -0.00125
O8 -0.00010 0.00023 -0.00158
O9 0.00004 0.01111 0.00599
O10 -0.00002 -0.00342 -0.01113
O11 0.00023 -0.01688 -0.00759
O12 -0.00008 0.00700 0.00291
O13 0.00003 -0.00057 0.00148
O14 0.00508 -0.08222 -0.02247
O15 0.00068 -0.06058 0.00735
O16 0.00000 -0.00096 -0.00007
O17 -0.00001 0.00311 0.00525
O18 0.00000 0.00030 -0.00404
O19 -0.00011 0.00681 -0.00187
O20 0.00000 0.00701 0.00413
O21 0.00003 0.00132 0.00120
O22 0.00058 -0.01216 -0.00384
O23 -0.00005 -0.00116 -0.00525
O24 -0.00015 0.00112 0.00237
Na1 0.00012 -0.02366 -0.00029
Na2 0.00004 -0.00563 -0.00093
Na3 -0.00073 -0.02726 -0.00302
Na4 0.00006 -0.00507 0.00510
Na5 -0.00007 -0.00507 -0.00064
Na6 -0.00001 -0.00107 0.00184
Na7 0.00010 -0.00351 -0.00216
Na8 -0.00003 0.00012 0.00175
Na9 -0.00008 -0.00481 0.00396
Na10 0.00012 0.00124 -0.00136
Na11 -0.00020 -0.00571 -0.01748
Na12 0.00006 -0.00478 -0.00268
Fe1 -0.00011 -0.00732 -0.00138
Fe2 0.00007 0.00778 0.00875
Fe3 -0.00007 -0.00339 0.00205
Fe4 -0.01300 0.22741 0.02318
Fe5 0.00009 -0.00355 0.00252
Fe6 0.00045 0.04693 0.03223
Fe7 0.00001 -0.00160 -0.00544
Fe8 0.00408 0.03814 0.02100
Fe9 0.00000 -0.00328 -0.00384
Fe10 -0.00004 0.00055 0.00168
Fe11 -0.00008 -0.00715 -0.00818
Fe12 0.00014 0.00001 0.00724
Cu1 0.00013 0.00279 -0.00043
Cu2 0.00001 0.00176 0.00347
Cu3 -0.00050 -0.00339 -0.01038
Cu4 -0.00014 0.00051 -0.00100
Cu5 -0.00016 0.00162 0.00114
Cu6 0.00002 0.00131 -0.00090
Cu7 0.00024 0.00034 -0.00001
Cu8 0.00002 -0.00527 0.00082
Cu9 0.00009 -0.00038 -0.00317
Cu10 -0.00010 -0.00025 -0.00118
Cu11 -0.00005 0.00047 0.00074
Cu12 -0.00018 0.00191 0.00437

Fe4 moved by -0.00005 -0.00382 0.01450
O1 0.00006 0.00566 0.00364
O2 0.00009 0.00202 -0.00668
O3 -0.00013 -0.00130 -0.00498
O4 0.00004 0.00180 0.00190
O5 0.00008 0.00386 -0.00225
O6 -0.00014 -0.00767 0.01638
O7 0.00082 -0.00354 0.05465
O8 -0.00010 -0.00072 -0.00151
O9 0.00002 -0.00196 0.00619
O10 -0.00008 0.00157 -0.01340
O11 0.00024 -0.01245 -0.01837
O12 -0.00009 0.00264 0.00366
O13 0.00003 -0.00282 -0.00202
O14 -0.00091 0.01019 0.06915
O15 0.00274 -0.02706 0.04000
O16 -0.00001 -0.00606 -0.00341
O17 -0.00004 -0.00657 -0.00203
O18 0.00000 0.00335 -0.01167
O19 -0.00009 0.01284 -0.00606
O20 0.00000 0.00168 0.00030
O21 0.00003 0.00121 0.00011
O22 -0.00060 0.00290 -0.02197
O23 0.00006 0.01031 -0.01017
O24 -0.00015 -0.00040 0.00117
Na1 -0.00001 -0.00415 -0.01431
Na2 0.00004 -0.00390 -0.00062
Na3 -0.00042 -0.00682 -0.01358
Na4 0.00005 -0.00632 0.00317
Na5 -0.00007 -0.00395 -0.00056
Na6 -0.00001 -0.00225 0.00231
Na7 0.00010 -0.00250 -0.00200
Na8 -0.00003 0.00013 0.00362
Na9 0.00002 -0.00947 0.00477
Na10 0.00015 0.00344 0.00490
Na11 -0.00018 0.01752 0.00813
Na12 0.00006 -0.00263 -0.00214
Fe1 -0.00010 -0.00232 -0.00679
Fe2 0.00008 0.00336 0.01564
Fe3 -0.00007 -0.00253 -0.00015
Fe4 -0.00621 0.03675 -0.26213
Fe5 0.00009 -0.00322 0.00312
Fe6 -0.00023 -0.00281 0.06574
Fe7 0.00001 0.00029 -0.00274
Fe8 0.00526 -0.00514 0.05515
Fe9 0.00003 0.00244 0.00366
Fe10 -0.00003 -0.00352 0.00847
Fe11 -0.00005 0.00216 -0.00435
Fe12 0.00018 -0.01352 0.02082
Cu1 0.00013 0.00332 -0.00058
Cu2 -0.00001 0.00183 0.00285
Cu3 -0.00036 0.01525 0.00961
Cu4 -0.00014 0.00016 -0.00157
Cu5 -0.00017 0.00366 0.00264
Cu6 0.00002 0.00380 -0.00046
Cu7 0.00024 -0.00045 0.00037
Cu8 0.00001 -0.00375 0.00294
Cu9 0.00010 -0.00052 -0.00379
Cu10 -0.00010 -0.00263 -0.00119
Cu11 -0.00004 0.00075 0.00072
Cu12 -0.00017 -0.00191 0.00570

Fe4 moved by 0.00005 0.00382 -0.01450
O1 0.00005 -0.00603 -0.00084
O2 0.00008 -0.00145 0.00909
O3 -0.00014 0.00132 0.01020
O4 0.00004 -0.00112 0.00078
O5 0.00008 -0.00175 0.00049
O6 0.00030 0.00641 -0.01701
O7 0.00014 0.00001 -0.05469
O8 -0.00010 -0.00273 0.00083
O9 0.00005 0.00540 -0.00324
O10 -0.00006 -0.00511 0.01382
O11 0.00021 0.00655 0.01632
O12 -0.00008 0.00341 -0.00080
O13 0.00004 0.00242 0.00352
O14 0.00204 -0.01254 -0.07161
O15 -0.00277 0.02216 -0.03600
O16 0.00000 -0.00110 -0.00032
O17 -0.00001 0.00699 0.00222
O18 -0.00005 -0.00082 0.00781
O19 -0.00012 0.00307 0.00732
O20 0.00000 0.00558 0.00010
O21 0.00003 0.00073 0.00455
O22 0.00112 -0.00343 0.01896
O23 0.00029 -0.01479 0.01271
O24 -0.00015 0.00023 0.00473
Na1 0.00001 0.00554 0.01426
Na2 0.00004 -0.00476 -0.00146
Na3 0.00003 0.00791 0.01735
Na4 0.00005 0.00655 -0.00134
Na5 -0.00007 -0.00335 -0.00053
Na6 -0.00001 0.00129 -0.00187
Na7 0.00010 -0.00254 -0.00257
Na8 -0.00003 -0.00090 -0.00159
Na9 -0.00023 0.01124 -0.00488
Na10 0.00003 -0.00392 -0.00418
Na11 -0.00004 -0.01396 -0.00871
Na12 0.00007 -0.00442 -0.00125
Fe1 -0.00010 0.00050 0.00412
Fe2 0.00007 0.00517 -0.01638
Fe3 -0.00006 0.00334 -0.00219
Fe4 0.00553 -0.02890 0.26356
Fe5 0.00010 -0.00098 -0.00273
Fe6 0.00002 0.00960 -0.06647
Fe7 0.00001 -0.00187 -0.00904
Fe8 -0.00593 0.00904 -0.05725
Fe9 0.00000 -0.00523 -0.00193
Fe10 -0.00004 0.00289 -0.01392
Fe11 -0.00007 -0.00630 0.00141
Fe12 0.00010 0.00774 -0.01473
Cu1 0.00013 -0.00061 -0.00075
Cu2 0.00002 0.00052 0.00290
Cu3 -0.00035 -0.00923 -0.01398
Cu4 -0.00013 0.00132 -0.00078
Cu5 -0.00020 -0.00696 -0.00273
Cu6 0.00002 0.00146 -0.00058
Cu7 0.00024 0.00079 -0.00058
Cu8 0.00001 -0.00360 0.00115
Cu9 0.00009 0.00000 -0.00273
Cu10 -0.00010 0.00073 -0.00162
Cu11 -0.00005 -0.00036 0.00055
Cu12 -0.00019 0.00895 0.00248

Fe5 moved by 0.01500 0.00000 0.00000
O1 0.00023 -0.00016 0.00143
O2 0.00009 0.00028 0.00119
O3 -0.00013 -0.00001 0.00260
O4 -0.00039 0.00039 0.00135
O5 0.01150 0.00133 -0.00102
O6 0.00008 -0.00184 0.00076
O7 0.00049 -0.00107 0.00068
O8 0.02927 -0.00007 0.00161
O9 0.00003 0.00169 0.00148
O10 -0.00004 -0.00178 0.00020
O11 0.00023 -0.00299 -0.00107
O12 -0.00008 0.00302 0.00144
O13 -0.00021 -0.00021 0.00075
O14 0.00058 -0.00168 -0.00140
O15 -0.00011 -0.00026 0.00052
O16 0.00013 -0.00360 -0.00185
O17 -0.00001 0.00022 0.00009
O18 -0.00001 0.00126 -0.00189
O19 -0.00011 0.00793 0.00064
O20 -0.00001 0.00364 0.00020
O21 0.04000 -0.00043 0.00064
O22 0.00025 -0.00029 -0.00144
O23 0.00017 -0.00230 0.00131
O24 0.01202 -0.00024 0.00304
Na1 0.00000 0.00074 -0.00009
Na2 0.00003 -0.00433 -0.00104
Na3 -0.00020 0.00048 0.00192
Na4 0.00014 0.00012 0.00091
Na5 -0.00199 -0.00369 -0.00059
Na6 0.00407 -0.00058 0.00025
Na7 0.00321 -0.00249 -0.00230
Na8 -0.00121 -0.00035 0.00106
Na9 -0.00011 0.00094 -0.00007
Na10 0.00009 -0.00027 0.00034
Na11 -0.00011 0.00170 -0.00026
Na12 0.00006 -0.00353 -0.00170
Fe1 -0.00023 -0.00091 -0.00137
Fe2 0.00006 0.00427 -0.00033
Fe3 0.00572 0.00011 -0.00084
Fe4 -0.00015 0.00291 0.00053
Fe5 -0.10846 -0.00228 -0.00027
Fe6 -0.00010 0.00330 -0.00001
Fe7 0.00633 -0.00065 -0.00598
Fe8 -0.00043 0.00203 -0.00135
Fe9 -0.00013 -0.00141 0.00086
Fe10 -0.00004 -0.00031 -0.00273
Fe11 -0.00005 -0.00206 -0.00147
Fe12 0.00014 -0.00283 0.00297
Cu1 0.00012 0.00136 -0.00067
Cu2 -0.00001 0.00117 0.00287
Cu3 -0.00036 0.00300 -0.00222
Cu4 -0.00014 0.00074 -0.00117
Cu5 -0.00019 -0.00164 -0.00003
Cu6 0.00001 0.00263 -0.00052
Cu7 0.00024 0.00017 -0.00010
Cu8 0.00001 -0.00368 0.00205
Cu9 0.00009 -0.00026 -0.00326
Cu10 -0.00010 -0.00094 -0.00140
Cu11 -0.00005 0.00019 0.00063
Cu12 -0.00018 0.00354 0.00408

Fe5 moved by -0.01500 0.00000 0.00000
O1 -0.00012 -0.00016 0.00140
O2 0.00008 0.00030 0.00120
O3 -0.00014 0.00000 0.00260
O4 0.00047 0.00036 0.00135
O5 -0.01135 0.00119 -0.00098
O6 0.00009 -0.00184 0.00075
O7 0.00048 -0.00106 0.00068
O8 -0.02945 -0.00067 0.00087
O9 0.00004 0.00170 0.00147
O10 -0.00010 -0.00177 0.00020
O11 0.00022 -0.00298 -0.00107
O12 -0.00009 0.00302 0.00143
O13 0.00028 -0.00023 0.00075
O14 0.00058 -0.00168 -0.00140
O15 -0.00011 -0.00026 0.00052
O16 -0.00015 -0.00359 -0.00188
O17 -0.00004 0.00022 0.00008
O18 -0.00003 0.00127 -0.00189
O19 -0.00011 0.00794 0.00064
O20 0.00002 0.00364 0.00020
O21 -0.03993 -0.00078 0.00021
O22 0.00025 -0.00030 -0.00144
O23 0.00017 -0.00229 0.00132
O24 -0.01232 -0.00049 0.00320
Na1 0.00000 0.00074 -0.00008
Na2 0.00005 -0.00433 -0.00103
Na3 -0.00020 0.00048 0.00192
Na4 -0.00005 0.00010 0.00092
Na5 0.00186 -0.00368 -0.00059
Na6 -0.00410 -0.00052 0.00024
Na7 -0.00301 -0.00245 -0.00231
Na8 0.00115 -0.00038 0.00101
Na9 -0.00011 0.00094 -0.00007
Na10 0.00010 -0.00026 0.00034
Na11 -0.00011 0.00170 -0.00025
Na12 0.00007 -0.00352 -0.00169
Fe1 0.00003 -0.00090 -0.00134
Fe2 0.00008 0.00425 -0.00034
Fe3 -0.00586 0.00029 -0.00108
Fe4 -0.00015 0.00290 0.00053
Fe5 0.10864 -0.00132 0.00134
Fe6 -0.00011 0.00328 0.00000
Fe7 -0.00630 -0.00046 -0.00630
Fe8 -0.00043 0.00203 -0.00135
Fe9 0.00016 -0.00140 0.00088
Fe10 -0.00003 -0.00032 -0.00274
Fe11 -0.00006 -0.00206 -0.00145
Fe12 0.00014 -0.00283 0.00297
Cu1 0.00013 0.00136 -0.00067
Cu2 0.00002 0.00117 0.00288
Cu3 -0.00035 0.00300 -0.00223
Cu4 -0.00013 0.00074 -0.00116
Cu5 -0.00019 -0.00164 -0.00003
Cu6 0.00004 0.00262 -0.00052
Cu7 0.00024 0.00017 -0.00010
Cu8 0.00001 -0.00368 0.00205
Cu9 0.00009 -0.00025 -0.00326
Cu10 -0.00010 -0.00094 -0.00140
Cu11 -0.00005 0.00019 0.00063
Cu12 -0.00018 0.00354 0.00408

Fe5 moved by -0.00146 0.01493 -0.00002
O1 0.00005 0.00165 0.00910
O2 0.00009 -0.01076 -0.00256
O3 -0.00013 -0.00512 0.00164
O4 0.00008 0.01132 0.00287
O5 -0.00101 0.04909 0.00147
O6 0.00009 -0.00399 0.00197
O7 0.00049 -0.00310 0.00077
O8 -0.00289 0.06673 0.00490
O9 0.00004 0.00137 0.00444
O10 -0.00006 -0.00909 0.00160
O11 0.00023 -0.00711 -0.00064
O12 -0.00008 0.00427 0.00440
O13 0.00007 0.00987 0.00235
O14 0.00057 -0.00209 -0.00103
O15 -0.00011 -0.00112 0.00049
O16 0.00000 -0.00327 0.00344
O17 -0.00003 0.00055 0.00231
O18 -0.00003 -0.00105 -0.00582
O19 -0.00011 0.00404 -0.00197
O20 0.00001 0.00384 0.00232
O21 -0.00331 0.07441 0.00905
O22 0.00023 0.00016 -0.00223
O23 0.00018 -0.00427 0.00034
O24 -0.00121 0.06687 -0.01551
Na1 0.00000 0.00148 -0.00121
Na2 0.00004 -0.00581 -0.00085
Na3 -0.00020 0.00109 0.00210
Na4 0.00004 0.00461 -0.00282
Na5 0.00012 0.00549 0.01435
Na6 -0.00044 0.02764 -0.00202
Na7 -0.00025 0.02126 -0.00678
Na8 0.00010 0.00659 0.01482
Na9 -0.00011 0.00157 0.00008
Na10 0.00009 -0.00152 0.00127
Na11 -0.00010 0.00147 -0.00078
Na12 0.00006 -0.00421 -0.00232
Fe1 -0.00009 -0.00299 -0.00746
Fe2 0.00006 0.01206 -0.00116
Fe3 -0.00070 -0.04817 -0.01438
Fe4 -0.00016 0.00436 -0.00024
Fe5 0.01012 -0.24174 0.00703
Fe6 -0.00012 0.00759 -0.00214
Fe7 -0.00073 -0.04855 -0.02059
Fe8 -0.00040 0.00236 -0.00113
Fe9 0.00002 -0.00252 -0.00325
Fe10 -0.00005 0.00579 0.00265
Fe11 -0.00006 -0.00169 -0.00525
Fe12 0.00014 -0.00111 0.00609
Cu1 0.00013 0.00305 -0.00026
Cu2 0.00000 0.00015 0.00231
Cu3 -0.00036 0.00403 -0.00192
Cu4 -0.00014 -0.00129 -0.00141
Cu5 -0.00018 -0.00001 0.00042
Cu6 0.00002 0.00470 -0.00083
Cu7 0.00024 -0.00045 -0.00025
Cu8 0.00001 -0.00354 0.00141
Cu9 0.00009 -0.00055 -0.00315
Cu10 -0.00010 0.00088 -0.00108
Cu11 -0.00005 0.00024 0.00069
Cu12 -0.00018 0.00461 0.00435

Fe5 moved by 0.00146 -0.01493 0.00002
O1 0.00006 -0.00209 -0.00617
O2 0.00008 0.01147 0.00502
O3 -0.00014 0.00515 0.00356
O4 0.00000 -0.01060 -0.00011
O5 0.00115 -0.04892 -0.00109
O6 0.00008 0.00029 -0.00048
O7 0.00048 0.00097 0.00058
O8 0.00213 -0.06979 -0.00438
O9 0.00003 0.00200 -0.00144
O10 -0.00008 0.00560 -0.00123
O11 0.00022 0.00117 -0.00152
O12 -0.00008 0.00180 -0.00148
O13 0.00000 -0.01024 -0.00088
O14 0.00058 -0.00128 -0.00177
O15 -0.00011 0.00060 0.00055
O16 -0.00002 -0.00377 -0.00726
O17 -0.00002 -0.00012 -0.00216
O18 -0.00001 0.00354 0.00206
O19 -0.00011 0.01184 0.00328
O20 0.00000 0.00346 -0.00191
O21 0.00401 -0.07270 -0.00566
O22 0.00027 -0.00077 -0.00065
O23 0.00016 -0.00033 0.00230
O24 0.00096 -0.06424 0.01816
Na1 0.00000 0.00003 0.00104
Na2 0.00004 -0.00289 -0.00125
Na3 -0.00020 -0.00013 0.00174
Na4 0.00006 -0.00440 0.00473
Na5 -0.00025 -0.01275 -0.01518
Na6 0.00045 -0.02913 0.00259
Na7 0.00042 -0.02588 0.00207
Na8 -0.00016 -0.00737 -0.01300
Na9 -0.00010 0.00032 -0.00022
Na10 0.00010 0.00102 -0.00058
Na11 -0.00011 0.00196 0.00028
Na12 0.00007 -0.00286 -0.00109
Fe1 -0.00011 0.00119 0.00466
Fe2 0.00008 -0.00361 0.00052
Fe3 0.00058 0.04932 0.01176
Fe4 -0.00013 0.00147 0.00132
Fe5 -0.01006 0.23663 -0.00550
Fe6 -0.00009 -0.00103 0.00217
Fe7 0.00074 0.04652 0.00901
Fe8 -0.00046 0.00171 -0.00158
Fe9 0.00001 -0.00031 0.00504
Fe10 -0.00003 -0.00644 -0.00820
Fe11 -0.00005 -0.00243 0.00231
Fe12 0.00014 -0.00454 -0.00017
Cu1 0.00012 -0.00034 -0.00107
Cu2 0.00001 0.00219 0.00343
Cu3 -0.00036 0.00196 -0.00253
Cu4 -0.00013 0.00274 -0.00093
Cu5 -0.00019 -0.00327 -0.00049
Cu6 0.00003 0.00051 -0.00022
Cu7 0.00024 0.00078 0.00004
Cu8 0.00001 -0.00383 0.00267
Cu9 0.00009 0.00004 -0.00337
Cu10 -0.00010 -0.00277 -0.00173
Cu11 -0.00005 0.00014 0.00057
Cu12 -0.00018 0.00246 0.00381

Fe5 moved by -0.00005 -0.00382 0.01450
O1 0.00005 0.00552 -0.01689
O2 0.00009 -0.00330 0.00755
O3 -0.00014 -0.00009 0.00498
O4 0.00005 -0.00829 -0.01906
O5 -0.00002 -0.02680 0.03690
O6 0.00008 0.00309 -0.00042
O7 0.00049 0.00145 0.00038
O8 0.00007 -0.00516 0.06577
O9 0.00003 0.00543 -0.00948
O10 -0.00008 0.00802 0.00303
O11 0.00023 0.00082 -0.00033
O12 -0.00009 0.00165 -0.01020
O13 0.00006 -0.00038 -0.02012
O14 0.00055 -0.00049 -0.00332
O15 -0.00017 0.00021 -0.00093
O16 0.00002 0.01042 -0.01678
O17 -0.00002 0.00335 -0.01089
O18 -0.00002 -0.00529 -0.00290
O19 -0.00011 0.00521 0.00197
O20 0.00000 0.00711 -0.00772
O21 0.00004 0.00516 0.07418
O22 0.00013 -0.00275 -0.00383
O23 0.00015 -0.00425 0.00080
O24 -0.00030 -0.03744 0.05505
Na1 0.00000 -0.00269 0.00237
Na2 0.00004 0.00173 0.00306
Na3 -0.00020 -0.00018 0.00187
Na4 0.00005 -0.00943 0.00387
Na5 -0.00006 0.01297 0.00503
Na6 -0.00002 -0.01085 -0.01733
Na7 0.00010 -0.01348 -0.01377
Na8 -0.00001 0.01326 0.00702
Na9 -0.00011 0.00092 0.00001
Na10 0.00012 0.00313 0.00441
Na11 -0.00011 0.00138 0.00264
Na12 0.00007 -0.00178 0.00043
Fe1 -0.00009 -0.00415 0.02086
Fe2 0.00008 0.00051 -0.00687
Fe3 0.00007 0.00420 0.07434
Fe4 -0.00014 0.00028 0.00306
Fe5 -0.00020 0.06403 -0.32566
Fe6 -0.00009 -0.00255 0.00088
Fe7 0.00016 -0.00734 0.07426
Fe8 -0.00020 0.00252 0.00092
Fe9 -0.00002 -0.01031 0.01992
Fe10 -0.00004 0.00373 -0.00638
Fe11 -0.00005 -0.00647 0.01376
Fe12 0.00012 0.00109 0.00408
Cu1 0.00013 0.00080 -0.00046
Cu2 0.00000 -0.00140 0.00284
Cu3 -0.00036 0.00300 -0.00262
Cu4 -0.00013 0.00097 0.00007
Cu5 -0.00019 -0.00334 0.00003
Cu6 0.00004 -0.00476 -0.00145
Cu7 0.00024 0.00173 -0.00063
Cu8 0.00001 -0.00462 0.00236
Cu9 0.00009 0.00032 -0.00272
Cu10 -0.00010 -0.00026 -0.00184
Cu11 -0.00005 -0.00008 0.00024
Cu12 -0.00018 0.00399 0.00364

Fe5 moved by 0.00005 0.00382 -0.01450
O1 0.00006 -0.00588 0.01972
O2 0.00008 0.00377 -0.00514
O3 -0.00014 0.00006 0.00024
O4 0.00003 0.00896 0.02171
O5 0.00016 0.02486 -0.03441
O6 0.00009 -0.00676 0.00193
O7 0.00048 -0.00358 0.00098
O8 -0.00029 0.00274 -0.06575
O9 0.00004 -0.00205 0.01244
O10 -0.00006 -0.01154 -0.00260
O11 0.00023 -0.00680 -0.00181
O12 -0.00008 0.00440 0.01307
O13 0.00001 0.00002 0.02170
O14 0.00060 -0.00286 0.00052
O15 -0.00005 -0.00073 0.00197
O16 -0.00003 -0.01757 0.01307
O17 -0.00003 -0.00293 0.01107
O18 -0.00003 0.00779 -0.00093
O19 -0.00011 0.01064 -0.00071
O20 0.00001 0.00015 0.00812
O21 0.00004 -0.00427 -0.07022
O22 0.00037 0.00217 0.00094
O23 0.00019 -0.00036 0.00182
O24 0.00001 0.04285 -0.05431
Na1 0.00000 0.00417 -0.00254
Na2 0.00004 -0.01038 -0.00514
Na3 -0.00020 0.00114 0.00196
Na4 0.00004 0.00959 -0.00200
Na5 -0.00008 -0.02021 -0.00619
Na6 -0.00001 0.01003 0.01763
Na7 0.00010 0.00834 0.00933
Na8 -0.00005 -0.01412 -0.00493
Na9 -0.00010 0.00097 -0.00014
Na10 0.00007 -0.00369 -0.00373
Na11 -0.00010 0.00202 -0.00315
Na12 0.00006 -0.00527 -0.00382
Fe1 -0.00011 0.00232 -0.02353
Fe2 0.00007 0.00805 0.00614
Fe3 -0.00020 -0.00348 -0.07563
Fe4 -0.00015 0.00554 -0.00200
Fe5 0.00037 -0.06970 0.32705
Fe6 -0.00012 0.00913 -0.00089
Fe7 -0.00014 0.00592 -0.08724
Fe8 -0.00066 0.00155 -0.00362
Fe9 0.00004 0.00752 -0.01822
Fe10 -0.00003 -0.00430 0.00094
Fe11 -0.00006 0.00236 -0.01668
Fe12 0.00017 -0.00675 0.00190
Cu1 0.00013 0.00193 -0.00088
Cu2 0.00001 0.00376 0.00293
Cu3 -0.00035 0.00299 -0.00183
Cu4 -0.00014 0.00053 -0.00241
Cu5 -0.00018 0.00006 -0.00010
Cu6 0.00001 0.00997 0.00043
Cu7 0.00024 -0.00139 0.00043
Cu8 0.00001 -0.00275 0.00174
Cu9 0.00009 -0.00081 -0.00380
Cu10 -0.00010 -0.00162 -0.00096
Cu11 -0.00005 0.00045 0.00102
Cu12 -0.00018 0.00309 0.00454

Fe6 moved by 0.01500 0.00000 0.00000
O1 0.00006 -0.00018 0.00143
O2 0.00021 0.00026 0.00117
O3 -0.00047 -0.00007 0.00259
O4 0.00005 0.00034 0.00136
O5 0.00012 0.00109 -0.00087
O6 0.05004 -0.00042 0.00273
O7 0.00512 -0.00107 0.00074
O8 -0.00010 -0.00171 -0.00034
O9 0.00005 0.00168 0.00148
O10 0.01108 -0.00203 0.00028
O11 0.05377 -0.00505 -0.00393
O12 -0.00008 0.00302 0.00144
O13 0.00004 -0.00018 0.00074
O14 0.00124 -0.00168 -0.00138
O15 0.00038 -0.00023 0.00049
O16 -0.00001 -0.00357 -0.00187
O17 -0.00002 0.00022 0.00008
O18 -0.00003 0.00125 -0.00191
O19 -0.00010 0.00792 0.00062
O20 0.00001 0.00364 0.00020
O21 0.00003 0.00099 0.00232
O22 0.00025 -0.00030 -0.00146
O23 0.00017 -0.00229 0.00131
O24 -0.00015 -0.00008 0.00294
Na1 -0.00159 0.00068 -0.00016
Na2 0.00004 -0.00433 -0.00104
Na3 -0.00011 0.00047 0.00192
Na4 0.00382 0.00024 0.00088
Na5 -0.00007 -0.00366 -0.00054
Na6 0.00007 -0.00051 0.00024
Na7 0.00011 -0.00253 -0.00229
Na8 -0.00003 -0.00039 0.00102
Na9 -0.00011 0.00094 -0.00007
Na10 0.00009 -0.00026 0.00035
Na11 -0.00010 0.00171 -0.00025
Na12 0.00007 -0.00352 -0.00170
Fe1 -0.00010 -0.00089 -0.00136
Fe2 0.00656 0.00465 -0.00072
Fe3 -0.00008 0.00039 -0.00119
Fe4 0.00695 0.00285 0.00054
Fe5 0.00009 -0.00212 0.00021
Fe6 -0.13329 0.00372 0.00132
Fe7 0.00001 -0.00081 -0.00588
Fe8 -0.00041 0.00206 -0.00139
Fe9 0.00001 -0.00141 0.00087
Fe10 -0.00017 -0.00029 -0.00270
Fe11 -0.00006 -0.00205 -0.00146
Fe12 0.00015 -0.00284 0.00300
Cu1 0.00009 0.00137 -0.00066
Cu2 -0.00004 0.00118 0.00288
Cu3 -0.00268 0.00316 -0.00222
Cu4 -0.00022 0.00075 -0.00116
Cu5 -0.00070 -0.00169 -0.00009
Cu6 0.00000 0.00263 -0.00053
Cu7 0.00027 0.00016 -0.00010
Cu8 0.00001 -0.00368 0.00205
Cu9 0.00010 -0.00026 -0.00326
Cu10 -0.00009 -0.00093 -0.00140
Cu11 -0.00005 0.00019 0.00063
Cu12 -0.00018 0.00354 0.00409

Fe6 moved by -0.01500 0.00000 0.00000
O1 0.00005 -0.00022 0.00141
O2 -0.00004 0.00027 0.00125
O3 0.00019 0.00000 0.00262
O4 0.00003 0.00033 0.00135
O5 0.00004 0.00105 -0.00087
O6 -0.04988 0.00001 0.00347
O7 -0.00415 -0.00070 0.00041
O8 -0.00011 -0.00173 -0.00033
O9 0.00003 0.00167 0.00145
O10 -0.01123 -0.00184 0.00033
O11 -0.05327 -0.00407 -0.00258
O12 -0.00009 0.00301 0.00143
O13 0.00003 -0.00019 0.00075
O14 -0.00009 -0.00161 -0.00143
O15 -0.00060 -0.00024 0.00059
O16 -0.00001 -0.00359 -0.00187
O17 -0.00002 0.00022 0.00007
O18 -0.00001 0.00125 -0.00188
O19 -0.00012 0.00794 0.00065
O20 0.00000 0.00363 0.00018
O21 0.00003 0.00097 0.00234
O22 0.00025 -0.00028 -0.00143
O23 0.00017 -0.00230 0.00132
O24 -0.00015 -0.00009 0.00295
Na1 0.00159 0.00075 -0.00006
Na2 0.00004 -0.00432 -0.00104
Na3 -0.00029 0.00052 0.00191
Na4 -0.00373 0.00008 0.00090
Na5 -0.00007 -0.00364 -0.00054
Na6 -0.00010 -0.00049 0.00022
Na7 0.00009 -0.00252 -0.00229
Na8 -0.00003 -0.00039 0.00101
Na9 -0.00011 0.00095 -0.00007
Na10 0.00009 -0.00027 0.00034
Na11 -0.00011 0.00169 -0.00024
Na12 0.00006 -0.00352 -0.00169
Fe1 -0.00010 -0.00087 -0.00134
Fe2 -0.00642 0.00431 -0.00038
Fe3 -0.00006 0.00042 -0.00119
Fe4 -0.00724 0.00263 0.00070
Fe5 0.00009 -0.00209 0.00018
Fe6 0.13304 0.00243 -0.00136
Fe7 0.00001 -0.00079 -0.00590
Fe8 -0.00045 0.00199 -0.00132
Fe9 0.00001 -0.00140 0.00088
Fe10 0.00010 -0.00031 -0.00277
Fe11 -0.00006 -0.00205 -0.00143
Fe12 0.00014 -0.00283 0.00296
Cu1 0.00017 0.00135 -0.00067
Cu2 0.00005 0.00117 0.00287
Cu3 0.00197 0.00301 -0.00215
Cu4 -0.00005 0.00075 -0.00117
Cu5 0.00032 -0.00164 -0.00003
Cu6 0.00004 0.00263 -0.00052
Cu7 0.00020 0.00017 -0.00010
Cu8 0.00001 -0.00367 0.00205
Cu9 0.00009 -0.00026 -0.00326
Cu10 -0.00011 -0.00094 -0.00140
Cu11 -0.00004 0.00019 0.00063
Cu12 -0.00018 0.00354 0.00408

Fe6 moved by -0.00146 0.01493 -0.00002
O1 0.00006 -0.01053 -0.00298
O2 0.00006 0.00291 0.01279
O3 -0.00010 0.01430 0.00975
O4 0.00004 -0.00453 0.00005
O5 0.00007 -0.00675 0.00118
O6 -0.00540 0.06820 0.01571
O7 -0.00018 0.04741 -0.01574
O8 -0.00011 -0.00561 0.00135
O9 0.00004 -0.00071 -0.00451
O10 -0.00122 0.04933 0.00554
O11 -0.00510 0.05058 0.01908
O12 -0.00009 -0.00022 -0.00247
O13 0.00003 -0.00109 0.00186
O14 0.00041 0.01070 -0.00420
O15 -0.00033 0.00194 0.00624
O16 -0.00002 -0.00681 -0.00203
O17 -0.00003 0.00023 -0.00176
O18 -0.00002 0.00196 0.00128
O19 -0.00011 0.01237 0.00447
O20 0.00000 0.00165 -0.00314
O21 0.00003 -0.00142 0.00525
O22 0.00028 0.00091 -0.00024
O23 0.00017 -0.00061 0.00255
O24 -0.00015 -0.00266 0.00506
Na1 0.00012 0.00895 0.01717
Na2 0.00004 -0.00203 -0.00017
Na3 -0.00021 0.00397 -0.00003
Na4 -0.00024 0.02924 0.00014
Na5 -0.00007 -0.00133 -0.00039
Na6 -0.00002 0.00463 -0.00475
Na7 0.00010 -0.00085 -0.00255
Na8 -0.00003 0.00021 -0.00066
Na9 -0.00011 0.00086 -0.00058
Na10 0.00009 -0.00047 -0.00002
Na11 -0.00010 0.00060 0.00143
Na12 0.00007 -0.00193 -0.00077
Fe1 -0.00009 0.00445 0.00566
Fe2 -0.00042 -0.04369 -0.02955
Fe3 -0.00006 0.00795 -0.00200
Fe4 -0.00043 -0.04068 -0.01762
Fe5 0.00010 0.00220 -0.00470
Fe6 0.01352 -0.22390 -0.01201
Fe7 0.00002 0.00161 -0.00927
Fe8 -0.00056 -0.00067 -0.00327
Fe9 0.00002 0.00004 0.00226
Fe10 -0.00001 -0.00448 -0.01176
Fe11 -0.00004 -0.00081 0.00466
Fe12 0.00014 -0.00445 0.00011
Cu1 0.00012 -0.00171 -0.00076
Cu2 0.00000 0.00175 0.00295
Cu3 0.00004 0.03237 0.00514
Cu4 -0.00013 0.00059 -0.00123
Cu5 -0.00015 0.00579 0.00506
Cu6 0.00002 0.00411 -0.00009
Cu7 0.00024 -0.00034 -0.00010
Cu8 0.00000 -0.00281 0.00341
Cu9 0.00010 -0.00010 -0.00368
Cu10 -0.00010 -0.00357 -0.00184
Cu11 -0.00004 0.00019 0.00059
Cu12 -0.00018 0.00280 0.00409

Fe6 moved by 0.00146 -0.01493 0.00002
O1 0.00005 0.01009 0.00576
O2 0.00011 -0.00229 -0.01050
O3 -0.00017 -0.01440 -0.00464
O4 0.00004 0.00521 0.00265
O5 0.00009 0.00885 -0.00290
O6 0.00490 -0.07199 -0.01310
O7 0.00113 -0.05294 0.02027
O8 -0.00010 0.00217 -0.00202
O9 0.00004 0.00414 0.00745
O10 0.00108 -0.05015 -0.00768
O11 0.00623 -0.05635 -0.02242
O12 -0.00008 0.00626 0.00532
O13 0.00004 0.00074 -0.00035
O14 0.00075 -0.01408 0.00150
O15 0.00012 -0.00257 -0.00514
O16 0.00000 -0.00031 -0.00170
O17 -0.00002 0.00023 0.00194
O18 -0.00003 0.00054 -0.00510
O19 -0.00010 0.00343 -0.00322
O20 0.00000 0.00563 0.00354
O21 0.00004 0.00339 -0.00057
O22 0.00022 -0.00151 -0.00260
O23 0.00017 -0.00404 0.00009
O24 -0.00015 0.00251 0.00084
Na1 -0.00012 -0.00752 -0.01715
Na2 0.00004 -0.00664 -0.00191
Na3 -0.00019 -0.00300 0.00392
Na4 0.00031 -0.02857 0.00164
Na5 -0.00007 -0.00597 -0.00070
Na6 0.00000 -0.00561 0.00513
Na7 0.00010 -0.00420 -0.00202
Na8 -0.00003 -0.00102 0.00268
Na9 -0.00011 0.00106 0.00045
Na10 0.00010 -0.00008 0.00069
Na11 -0.00011 0.00278 -0.00197
Na12 0.00006 -0.00513 -0.00261
Fe1 -0.00011 -0.00625 -0.00830
Fe2 0.00054 0.05182 0.02924
Fe3 -0.00008 -0.00711 -0.00038
Fe4 0.00015 0.04699 0.01843
Fe5 0.00009 -0.00642 0.00506
Fe6 -0.01367 0.23100 0.01131
Fe7 0.00001 -0.00323 -0.00251
Fe8 -0.00031 0.00475 0.00051
Fe9 0.00001 -0.00287 -0.00054
Fe10 -0.00006 0.00391 0.00638
Fe11 -0.00007 -0.00334 -0.00757
Fe12 0.00014 -0.00117 0.00584
Cu1 0.00014 0.00450 -0.00055
Cu2 0.00001 0.00056 0.00281
Cu3 -0.00078 -0.02682 -0.00964
Cu4 -0.00014 0.00088 -0.00112
Cu5 -0.00021 -0.00890 -0.00509
Cu6 0.00002 0.00113 -0.00095
Cu7 0.00024 0.00068 -0.00010
Cu8 0.00002 -0.00454 0.00067
Cu9 0.00009 -0.00041 -0.00284
Cu10 -0.00010 0.00174 -0.00096
Cu11 -0.00005 0.00018 0.00067
Cu12 -0.00018 0.00430 0.00408

Fe6 moved by -0.00005 -0.00382 0.01450
O1 0.00004 -0.00419 0.00701
O2 0.00009 0.00274 -0.01386
O3 -0.00014 -0.01139 -0.01489
O4 0.00004 0.00009 0.00416
O5 0.00008 0.00791 0.00160
O6 -0.00034 0.01427 0.07429
O7 0.00090 -0.01782 0.04974
O8 -0.00010 -0.00052 0.00029
O9 0.00003 -0.00540 -0.00079
O10 -0.00005 -0.02984 0.03272
O11 -0.00050 -0.00779 0.05973
O12 -0.00009 0.00087 0.00214
O13 0.00004 0.00012 -0.00176
O14 0.00038 -0.00197 -0.01653
O15 -0.00064 0.01063 -0.01157
O16 -0.00001 -0.00369 -0.00365
O17 -0.00003 -0.00244 -0.00310
O18 -0.00002 0.00280 -0.00991
O19 -0.00010 0.00628 -0.00710
O20 0.00001 0.00137 -0.00183
O21 0.00004 0.00399 0.00057
O22 -0.00008 0.00232 -0.01173
O23 0.00008 0.00099 -0.00402
O24 -0.00015 0.00116 0.00139
Na1 -0.00005 0.01668 0.00796
Na2 0.00004 -0.00372 -0.00086
Na3 -0.00023 -0.00795 0.00126
Na4 0.00002 -0.00660 -0.01503
Na5 -0.00007 -0.00402 -0.00104
Na6 -0.00001 -0.00724 0.00327
Na7 0.00010 -0.00278 -0.00193
Na8 -0.00003 -0.00212 0.00332
Na9 -0.00010 -0.00266 0.00162
Na10 0.00011 0.00005 0.00296
Na11 -0.00012 0.00510 0.00494
Na12 0.00007 -0.00244 -0.00154
Fe1 -0.00009 0.00354 -0.00468
Fe2 -0.00021 0.00657 0.07296
Fe3 -0.00007 -0.00158 -0.00784
Fe4 -0.00037 -0.01713 0.06335
Fe5 0.00009 -0.00529 0.00178
Fe6 0.00147 0.04982 -0.29598
Fe7 0.00001 -0.00212 -0.00250
Fe8 0.00063 -0.00037 0.01035
Fe9 0.00002 -0.00038 0.00443
Fe10 -0.00004 -0.00037 0.01333
Fe11 -0.00004 0.00180 0.00164
Fe12 0.00016 -0.00671 0.01400
Cu1 0.00014 0.00802 0.00096
Cu2 0.00003 0.00196 0.00385
Cu3 -0.00064 -0.00857 -0.02390
Cu4 -0.00014 -0.00075 -0.00121
Cu5 -0.00014 0.01472 0.00804
Cu6 0.00002 0.00283 -0.00076
Cu7 0.00023 0.00049 0.00044
Cu8 0.00000 -0.00278 0.00220
Cu9 0.00009 -0.00064 -0.00336
Cu10 -0.00010 0.00133 -0.00064
Cu11 -0.00005 0.00028 0.00033
Cu12 -0.00018 0.00261 0.00536

Fe6 moved by 0.00005 0.00382 -0.01450
O1 0.00006 0.00389 -0.00418
O2 0.00008 -0.00219 0.01630
O3 -0.00013 0.01141 0.02022
O4 0.00004 0.00061 -0.00146
O5 0.00007 -0.00580 -0.00337
O6 0.00047 -0.01661 -0.07198
O7 0.00011 0.01149 -0.04543
O8 -0.00010 -0.00293 -0.00097
O9 0.00004 0.00877 0.00377
O10 -0.00012 0.03035 -0.03593
O11 0.00100 0.00041 -0.06272
O12 -0.00008 0.00517 0.00074
O13 0.00003 -0.00051 0.00326
O14 0.00077 -0.00143 0.01364
O15 0.00042 -0.01105 0.01260
O16 -0.00001 -0.00348 -0.00009
O17 -0.00002 0.00284 0.00325
O18 -0.00002 -0.00029 0.00611
O19 -0.00012 0.00962 0.00839
O20 0.00000 0.00589 0.00223
O21 0.00003 -0.00205 0.00409
O22 0.00058 -0.00290 0.00878
O23 0.00026 -0.00555 0.00662
O24 -0.00015 -0.00132 0.00450
Na1 0.00004 -0.01505 -0.00818
Na2 0.00004 -0.00495 -0.00122
Na3 -0.00017 0.00883 0.00259
Na4 0.00007 0.00664 0.01701
Na5 -0.00007 -0.00328 -0.00005
Na6 -0.00001 0.00632 -0.00285
Na7 0.00010 -0.00226 -0.00263
Na8 -0.00003 0.00135 -0.00129
Na9 -0.00012 0.00452 -0.00175
Na10 0.00007 -0.00057 -0.00227
Na11 -0.00009 -0.00165 -0.00543
Na12 0.00006 -0.00462 -0.00185
Fe1 -0.00011 -0.00536 0.00196
Fe2 0.00037 0.00218 -0.07485
Fe3 -0.00007 0.00237 0.00551
Fe4 0.00007 0.02271 -0.06163
Fe5 0.00010 0.00110 -0.00138
Fe6 -0.00171 -0.04340 0.29708
Fe7 0.00002 0.00054 -0.00928
Fe8 -0.00148 0.00441 -0.01299
Fe9 0.00001 -0.00241 -0.00268
Fe10 -0.00004 -0.00022 -0.01886
Fe11 -0.00007 -0.00590 -0.00456
Fe12 0.00012 0.00101 -0.00801
Cu1 0.00011 -0.00534 -0.00230
Cu2 -0.00002 0.00042 0.00194
Cu3 -0.00008 0.01483 0.01938
Cu4 -0.00013 0.00220 -0.00115
Cu5 -0.00023 -0.01788 -0.00802
Cu6 0.00002 0.00243 -0.00028
Cu7 0.00025 -0.00014 -0.00065
Cu8 0.00002 -0.00457 0.00189
Cu9 0.00010 0.00013 -0.00316
Cu10 -0.00010 -0.00323 -0.00216
Cu11 -0.00005 0.00010 0.00093
Cu12 -0.00018 0.00446 0.00281

Fe7 moved by 0.01500 0.00000 0.00000
O1 0.00005 -0.00018 0.00142
O2 0.00013 0.00025 0.00120
O3 -0.00013 -0.00001 0.00260
O4 0.00004 0.00034 0.00135
O5 0.00021 0.00109 -0.00087
O6 0.00009 -0.00184 0.00076
O7 0.00048 -0.00107 0.00068
O8 -0.00055 -0.00167 -0.00034
O9 0.00004 0.00169 0.00149
O10 -0.00007 -0.00177 0.00022
O11 0.00023 -0.00298 -0.00107
O12 -0.00009 0.00301 0.00144
O13 0.03238 -0.00131 -0.00070
O14 0.00058 -0.00167 -0.00140
O15 -0.00011 -0.00025 0.00052
O16 0.00966 -0.00357 -0.00189
O17 -0.00033 0.00022 0.00008
O18 -0.00001 0.00124 -0.00191
O19 -0.00012 0.00792 0.00063
O20 0.00015 0.00361 0.00023
O21 0.01252 0.00125 0.00227
O22 0.00026 -0.00028 -0.00144
O23 0.00017 -0.00230 0.00131
O24 0.04857 0.00196 0.00571
Na1 0.00000 0.00074 -0.00009
Na2 0.00004 -0.00433 -0.00104
Na3 -0.00020 0.00048 0.00192
Na4 0.00005 0.00010 0.00092
Na5 -0.00007 -0.00365 -0.00054
Na6 0.00008 -0.00047 0.00020
Na7 -0.00238 -0.00258 -0.00235
Na8 0.00355 -0.00055 0.00104
Na9 -0.00011 0.00094 -0.00007
Na10 -0.00102 -0.00019 0.00044
Na11 -0.00011 0.00170 -0.00026
Na12 0.00007 -0.00352 -0.00169
Fe1 -0.00010 -0.00090 -0.00136
Fe2 0.00008 0.00427 -0.00036
Fe3 -0.00020 0.00040 -0.00119
Fe4 -0.00015 0.00290 0.00053
Fe5 0.00640 -0.00248 0.00061
Fe6 -0.00011 0.00329 -0.00001
Fe7 -0.11505 -0.00157 -0.00766
Fe8 -0.00043 0.00203 -0.00135
Fe9 0.00664 -0.00135 0.00096
Fe10 -0.00004 -0.00029 -0.00272
Fe11 -0.00021 -0.00206 -0.00148
Fe12 0.00014 -0.00283 0.00299
Cu1 0.00012 0.00136 -0.00066
Cu2 0.00001 0.00118 0.00288
Cu3 -0.00035 0.00300 -0.00223
Cu4 -0.00015 0.00073 -0.00117
Cu5 -0.00019 -0.00163 -0.00003
Cu6 -0.00029 0.00264 -0.00053
Cu7 0.00022 0.00016 -0.00010
Cu8 -0.00012 -0.00367 0.00205
Cu9 0.00012 -0.00026 -0.00326
Cu10 -0.00008 -0.00093 -0.00140
Cu11 -0.00006 0.00019 0.00063
Cu12 -0.00019 0.00354 0.00408

Fe7 moved by -0.01500 0.00000 0.00000
O1 0.00006 -0.00017 0.00140
O2 0.00004 0.00029 0.00120
O3 -0.00014 0.00000 0.00260
O4 0.00004 0.00033 0.00133
O5 -0.00005 0.00108 -0.00092
O6 0.00008 -0.00183 0.00075
O7 0.00049 -0.00106 0.00068
O8 0.00035 -0.00172 -0.00036
O9 0.00003 0.00169 0.00147
O10 -0.00007 -0.00175 0.00021
O11 0.00023 -0.00297 -0.00107
O12 -0.00008 0.00301 0.00143
O13 -0.03232 -0.00171 -0.00134
O14 0.00058 -0.00168 -0.00139
O15 -0.00011 -0.00025 0.00053
O16 -0.00968 -0.00401 -0.00154
O17 0.00029 0.00016 0.00010
O18 -0.00003 0.00128 -0.00190
O19 -0.00009 0.00794 0.00064
O20 -0.00015 0.00362 0.00018
O21 -0.01246 0.00111 0.00224
O22 0.00024 -0.00027 -0.00142
O23 0.00017 -0.00228 0.00132
O24 -0.04885 0.00107 0.00449
Na1 0.00000 0.00074 -0.00008
Na2 0.00004 -0.00432 -0.00103
Na3 -0.00020 0.00048 0.00192
Na4 0.00005 0.00009 0.00093
Na5 -0.00006 -0.00364 -0.00053
Na6 -0.00010 -0.00050 0.00022
Na7 0.00258 -0.00255 -0.00233
Na8 -0.00361 -0.00036 0.00102
Na9 -0.00011 0.00094 -0.00007
Na10 0.00121 -0.00030 0.00029
Na11 -0.00010 0.00170 -0.00026
Na12 0.00006 -0.00352 -0.00169
Fe1 -0.00010 -0.00090 -0.00133
Fe2 0.00007 0.00425 -0.00034
Fe3 0.00007 0.00041 -0.00114
Fe4 -0.00014 0.00290 0.00053
Fe5 -0.00622 -0.00221 0.00032
Fe6 -0.00010 0.00328 0.00000
Fe7 0.11506 -0.00027 -0.00497
Fe8 -0.00043 0.00203 -0.00136
Fe9 -0.00660 -0.00099 0.00026
Fe10 -0.00003 -0.00032 -0.00273
Fe11 0.00010 -0.00205 -0.00144
Fe12 0.00014 -0.00286 0.00297
Cu1 0.00014 0.00135 -0.00066
Cu2 0.00001 0.00117 0.00288
Cu3 -0.00036 0.00299 -0.00223
Cu4 -0.00012 0.00074 -0.00117
Cu5 -0.00019 -0.00164 -0.00004
Cu6 0.00034 0.00254 -0.00055
Cu7 0.00026 0.00017 -0.00010
Cu8 0.00013 -0.00369 0.00205
Cu9 0.00007 -0.00025 -0.00326
Cu10 -0.00012 -0.00094 -0.00140
Cu11 -0.00004 0.00019 0.00063
Cu12 -0.00017 0.00353 0.00408

Fe7 moved by -0.00146 0.01493 -0.00002
O1 0.00006 -0.00059 0.00441
O2 0.00009 -0.00815 0.00278
O3 -0.00013 -0.00432 0.00330
O4 0.00004 0.00232 0.00492
O5 0.00008 0.00272 0.00764
O6 0.00009 -0.00282 0.00086
O7 0.00048 -0.00271 -0.00024
O8 -0.00006 0.00934 0.00320
O9 0.00004 0.00206 0.00312
O10 -0.00007 -0.00468 0.00174
O11 0.00023 -0.00598 -0.00052
O12 -0.00008 0.00410 0.00338
O13 -0.00249 0.06786 0.00464
O14 0.00055 -0.00183 -0.00260
O15 -0.00015 -0.00153 -0.00105
O16 -0.00075 0.04587 -0.02029
O17 0.00000 0.00985 -0.00071
O18 -0.00003 -0.00950 -0.00530
O19 -0.00010 0.00229 -0.00030
O20 0.00003 0.00583 0.00398
O21 -0.00117 0.04775 0.00805
O22 0.00008 -0.00339 -0.00526
O23 0.00015 -0.00701 -0.00051
O24 -0.00474 0.06839 0.01932
Na1 0.00000 0.00093 -0.00039
Na2 0.00004 -0.00578 -0.00187
Na3 -0.00020 0.00138 0.00242
Na4 0.00005 0.00131 -0.00021
Na5 -0.00007 -0.00591 -0.00055
Na6 -0.00002 0.00482 -0.00387
Na7 0.00033 0.00868 0.01456
Na8 -0.00048 0.02691 0.00045
Na9 -0.00011 0.00229 0.00041
Na10 0.00027 0.00730 0.01351
Na11 -0.00010 0.00096 0.00143
Na12 0.00006 -0.00413 -0.00239
Fe1 -0.00010 -0.00096 -0.00503
Fe2 0.00006 0.00939 -0.00337
Fe3 -0.00006 -0.00159 -0.00845
Fe4 -0.00018 0.00371 0.00185
Fe5 -0.00059 -0.04944 -0.01943
Fe6 -0.00011 0.00572 -0.00073
Fe7 0.01058 -0.21667 -0.01240
Fe8 -0.00013 0.00336 0.00143
Fe9 -0.00088 -0.04705 -0.01282
Fe10 -0.00005 0.00805 -0.00352
Fe11 -0.00005 -0.00437 -0.00404
Fe12 0.00011 0.00403 0.00729
Cu1 0.00013 0.00298 -0.00037
Cu2 0.00001 0.00172 0.00275
Cu3 -0.00035 0.00381 -0.00181
Cu4 -0.00014 0.00033 -0.00166
Cu5 -0.00018 -0.00034 0.00006
Cu6 0.00005 0.01873 0.00091
Cu7 0.00024 -0.00097 -0.00007
Cu8 0.00003 -0.00159 0.00037
Cu9 0.00009 -0.00104 -0.00353
Cu10 -0.00010 0.00141 -0.00088
Cu11 -0.00004 0.00041 0.00096
Cu12 -0.00018 0.00584 0.00441

Fe7 moved by 0.00146 -0.01493 0.00002
O1 0.00005 0.00022 -0.00155
O2 0.00008 0.00874 -0.00042
O3 -0.00014 0.00432 0.00189
O4 0.00004 -0.00160 -0.00218
O5 0.00008 -0.00068 -0.00929
O6 0.00008 -0.00088 0.00064
O7 0.00049 0.00056 0.00160
O8 -0.00015 -0.01274 -0.00380
O9 0.00004 0.00133 -0.00018
O10 -0.00008 0.00113 -0.00134
O11 0.00022 0.00001 -0.00164
O12 -0.00009 0.00198 -0.00050
O13 0.00310 -0.06835 -0.00420
O14 0.00061 -0.00155 -0.00020
O15 -0.00006 0.00101 0.00211
O16 0.00079 -0.05011 0.01345
O17 -0.00005 -0.00939 0.00083
O18 -0.00002 0.01212 0.00155
O19 -0.00011 0.01360 0.00158
O20 -0.00002 0.00155 -0.00365
O21 0.00122 -0.04815 -0.00114
O22 0.00042 0.00278 0.00241
O23 0.00019 0.00243 0.00315
O24 0.00379 -0.06864 -0.01235
Na1 0.00000 0.00058 0.00023
Na2 0.00004 -0.00291 -0.00022
Na3 -0.00020 -0.00041 0.00142
Na4 0.00005 -0.00108 0.00206
Na5 -0.00007 -0.00144 -0.00057
Na6 0.00000 -0.00578 0.00437
Na7 -0.00012 -0.01364 -0.01881
Na8 0.00045 -0.02818 0.00166
Na9 -0.00010 -0.00040 -0.00055
Na10 -0.00009 -0.00782 -0.01300
Na11 -0.00011 0.00248 -0.00193
Na12 0.00007 -0.00295 -0.00101
Fe1 -0.00010 -0.00085 0.00230
Fe2 0.00008 -0.00087 0.00271
Fe3 -0.00008 0.00239 0.00600
Fe4 -0.00011 0.00212 -0.00078
Fe5 0.00080 0.04563 0.01955
Fe6 -0.00010 0.00087 0.00074
Fe7 -0.01052 0.21500 0.00120
Fe8 -0.00073 0.00072 -0.00414
Fe9 0.00089 0.04378 0.01478
Fe10 -0.00002 -0.00871 -0.00190
Fe11 -0.00006 0.00022 0.00117
Fe12 0.00017 -0.00971 -0.00140
Cu1 0.00012 -0.00026 -0.00096
Cu2 0.00001 0.00064 0.00300
Cu3 -0.00036 0.00219 -0.00264
Cu4 -0.00014 0.00115 -0.00068
Cu5 -0.00019 -0.00293 -0.00013
Cu6 0.00000 -0.01339 -0.00197
Cu7 0.00024 0.00129 -0.00013
Cu8 -0.00001 -0.00581 0.00369
Cu9 0.00009 0.00053 -0.00300
Cu10 -0.00009 -0.00329 -0.00192
Cu11 -0.00005 -0.00003 0.00031
Cu12 -0.00018 0.00124 0.00376

Fe7 moved by -0.00005 -0.00382 0.01450
O1 0.00005 0.00342 -0.01014
O2 0.00007 0.01178 0.00352
O3 -0.00014 0.00418 0.00296
O4 0.00003 -0.00198 -0.01193
O5 0.00008 0.00754 -0.02038
O6 0.00008 0.00033 -0.00125
O7 0.00048 0.00003 -0.00070
O8 -0.00009 -0.00945 -0.02390
O9 0.00003 0.00449 -0.00816
O10 -0.00008 0.00440 -0.00147
O11 0.00022 0.00059 -0.00205
O12 -0.00009 0.00410 -0.00720
O13 0.00012 0.00591 0.07000
O14 0.00058 -0.00277 -0.00362
O15 -0.00012 -0.00027 -0.00019
O16 -0.00019 -0.02076 0.04507
O17 0.00002 0.00181 -0.01539
O18 0.00000 0.00020 0.00486
O19 -0.00011 0.00802 0.00373
O20 -0.00001 0.01145 -0.00916
O21 -0.00004 -0.02166 0.03544
O22 0.00018 -0.00585 -0.00141
O23 0.00013 -0.00274 0.00320
O24 0.00016 0.00527 0.07409
Na1 -0.00001 -0.00019 0.00244
Na2 0.00004 -0.00159 0.00178
Na3 -0.00020 0.00000 0.00196
Na4 0.00005 -0.00399 0.00349
Na5 -0.00006 0.00351 0.00450
Na6 -0.00001 -0.01098 0.00358
Na7 0.00010 0.01845 0.00342
Na8 -0.00003 -0.01059 -0.01664
Na9 -0.00011 0.00079 -0.00041
Na10 0.00018 0.01127 0.00509
Na11 -0.00012 0.00401 0.00319
Na12 0.00006 -0.00399 -0.00040
Fe1 -0.00010 -0.00410 0.01434
Fe2 0.00008 -0.00283 0.00160
Fe3 -0.00007 -0.00325 0.02378
Fe4 -0.00014 0.00227 0.00323
Fe5 0.00025 -0.00426 0.08273
Fe6 -0.00009 -0.00062 0.00271
Fe7 -0.00073 0.04676 -0.32807
Fe8 -0.00029 0.00328 -0.00047
Fe9 0.00036 -0.01543 0.06820
Fe10 -0.00003 -0.00546 -0.00905
Fe11 -0.00006 -0.00804 0.01407
Fe12 0.00010 -0.00016 -0.00225
Cu1 0.00013 -0.00031 -0.00034
Cu2 0.00000 -0.00073 0.00259
Cu3 -0.00034 0.00255 -0.00243
Cu4 -0.00014 -0.00089 -0.00135
Cu5 -0.00018 -0.00272 -0.00023
Cu6 0.00002 -0.01377 -0.00685
Cu7 0.00024 -0.00040 -0.00063
Cu8 0.00002 -0.00859 0.00105
Cu9 0.00009 0.00076 -0.00209
Cu10 -0.00010 -0.00161 -0.00182
Cu11 -0.00005 0.00001 0.00046
Cu12 -0.00018 0.00289 0.00291

Fe7 moved by 0.00005 0.00382 -0.01450
O1 0.00005 -0.00378 0.01295
O2 0.00010 -0.01121 -0.00108
O3 -0.00013 -0.00420 0.00226
O4 0.00005 0.00267 0.01462
O5 0.00007 -0.00540 0.01860
O6 0.00009 -0.00400 0.00276
O7 0.00049 -0.00215 0.00207
O8 -0.00011 0.00600 0.02313
O9 0.00004 -0.00112 0.01112
O10 -0.00006 -0.00791 0.00190
O11 0.00024 -0.00654 -0.00009
O12 -0.00008 0.00195 0.01007
O13 -0.00004 -0.00738 -0.06942
O14 0.00058 -0.00057 0.00083
O15 -0.00010 -0.00025 0.00123
O16 0.00019 0.01842 -0.05272
O17 -0.00007 -0.00137 0.01565
O18 -0.00005 0.00225 -0.00866
O19 -0.00011 0.00784 -0.00244
O20 0.00002 -0.00421 0.00953
O21 0.00009 0.01973 -0.02706
O22 0.00032 0.00526 -0.00150
O23 0.00021 -0.00188 -0.00058
O24 -0.00048 -0.00415 -0.06739
Na1 0.00000 0.00166 -0.00261
Na2 0.00004 -0.00706 -0.00386
Na3 -0.00020 0.00097 0.00187
Na4 0.00005 0.00417 -0.00164
Na5 -0.00007 -0.01079 -0.00558
Na6 -0.00002 0.00996 -0.00312
Na7 0.00010 -0.02341 -0.00808
Na8 -0.00003 0.00996 0.01854
Na9 -0.00010 0.00111 0.00029
Na10 0.00001 -0.01187 -0.00435
Na11 -0.00009 -0.00063 -0.00370
Na12 0.00007 -0.00306 -0.00298
Fe1 -0.00010 0.00230 -0.01703
Fe2 0.00006 0.01135 -0.00230
Fe3 -0.00007 0.00403 -0.02606
Fe4 -0.00015 0.00354 -0.00216
Fe5 -0.00006 -0.00012 -0.08118
Fe6 -0.00012 0.00718 -0.00272
Fe7 0.00075 -0.04949 0.31669
Fe8 -0.00057 0.00079 -0.00222
Fe9 -0.00034 0.01286 -0.06759
Fe10 -0.00004 0.00486 0.00354
Fe11 -0.00005 0.00397 -0.01701
Fe12 0.00019 -0.00547 0.00823
Cu1 0.00013 0.00303 -0.00101
Cu2 0.00001 0.00305 0.00316
Cu3 -0.00037 0.00345 -0.00202
Cu4 -0.00013 0.00236 -0.00098
Cu5 -0.00019 -0.00056 0.00017
Cu6 0.00002 0.01896 0.00579
Cu7 0.00024 0.00075 0.00043
Cu8 0.00000 0.00119 0.00309
Cu9 0.00009 -0.00122 -0.00441
Cu10 -0.00010 -0.00028 -0.00099
Cu11 -0.00004 0.00035 0.00079
Cu12 -0.00018 0.00420 0.00527

Fe8 moved by 0.01500 0.00000 0.00000
O1 0.00005 -0.00002 0.00142
O2 0.00009 0.00047 0.00066
O3 -0.00012 0.00024 0.00222
O4 0.00004 0.00034 0.00131
O5 0.00008 0.00112 -0.00101
O6 0.00049 -0.00108 -0.00031
O7 0.00022 -0.00120 -0.00055
O8 -0.00010 -0.00174 -0.00047
O9 0.00005 0.00173 0.00166
O10 -0.00006 -0.00160 -0.00029
O11 0.00022 -0.00310 -0.00162
O12 -0.00008 0.00300 0.00150
O13 0.00003 -0.00076 0.00046
O14 0.00618 -0.00157 -0.00170
O15 0.03378 0.00456 0.00793
O16 -0.00001 -0.00394 -0.00191
O17 0.00002 -0.00034 0.00025
O18 0.00001 0.00159 -0.00330
O19 0.00014 0.00890 -0.00001
O20 0.00001 0.00342 0.00022
O21 0.00003 0.00087 0.00213
O22 0.05206 0.00849 0.01226
O23 0.00403 -0.00182 -0.00015
O24 -0.00015 -0.00022 0.00280
Na1 0.00005 0.00040 -0.00020
Na2 0.00004 -0.00436 -0.00107
Na3 -0.00136 0.00068 0.00175
Na4 0.00005 -0.00008 0.00101
Na5 -0.00007 -0.00362 -0.00052
Na6 -0.00001 -0.00052 0.00036
Na7 0.00010 -0.00245 -0.00227
Na8 -0.00003 -0.00025 0.00136
Na9 0.00407 0.00054 -0.00057
Na10 -0.00102 -0.00014 0.00008
Na11 0.00238 0.00272 -0.00086
Na12 0.00006 -0.00353 -0.00167
Fe1 -0.00010 -0.00096 -0.00144
Fe2 0.00007 0.00407 0.00034
Fe3 -0.00007 0.00034 -0.00104
Fe4 0.00678 -0.00081 0.00528
Fe5 0.00009 -0.00207 0.00044
Fe6 -0.00008 0.00317 0.00106
Fe7 0.00001 -0.00050 -0.00566
Fe8 -0.11332 -0.00729 -0.02268
Fe9 0.00002 -0.00087 0.00088
Fe10 -0.00003 -0.00090 -0.00174
Fe11 -0.00005 -0.00186 -0.00174
Fe12 0.00561 -0.00505 0.00481
Cu1 0.00012 0.00131 -0.00071
Cu2 0.00001 0.00114 0.00284
Cu3 -0.00035 0.00332 -0.00193
Cu4 -0.00014 0.00073 -0.00120
Cu5 -0.00019 -0.00154 0.00001
Cu6 0.00001 0.00277 -0.00050
Cu7 0.00024 0.00016 -0.00007
Cu8 0.00001 -0.00363 0.00211
Cu9 0.00009 -0.00024 -0.00328
Cu10 -0.00009 -0.00128 -0.00140
Cu11 -0.00002 0.00018 0.00062
Cu12 0.00015 0.00313 0.00409

Fe8 moved by -0.01500 0.00000 0.00000
O1 0.00005 -0.00033 0.00141
O2 0.00008 0.00010 0.00175
O3 -0.00015 -0.00025 0.00299
O4 0.00004 0.00034 0.00138
O5 0.00008 0.00100 -0.00075
O6 -0.00032 -0.00260 0.00179
O7 0.00075 -0.00096 0.00192
O8 -0.00010 -0.00170 -0.00021
O9 0.00002 0.00166 0.00131
O10 -0.00008 -0.00193 0.00070
O11 0.00024 -0.00286 -0.00053
O12 -0.00009 0.00304 0.00138
O13 0.00003 0.00037 0.00103
O14 -0.00501 -0.00208 -0.00092
O15 -0.03441 -0.00739 -0.00990
O16 -0.00001 -0.00322 -0.00183
O17 -0.00007 0.00074 -0.00008
O18 -0.00005 0.00093 -0.00051
O19 -0.00036 0.00696 0.00131
O20 0.00000 0.00384 0.00018
O21 0.00003 0.00108 0.00253
O22 -0.05089 -0.00659 -0.01078
O23 -0.00368 -0.00287 0.00282
O24 -0.00015 0.00005 0.00309
Na1 -0.00006 0.00108 0.00003
Na2 0.00004 -0.00430 -0.00100
Na3 0.00095 0.00029 0.00208
Na4 0.00005 0.00027 0.00084
Na5 -0.00007 -0.00368 -0.00057
Na6 -0.00001 -0.00046 0.00008
Na7 0.00010 -0.00259 -0.00230
Na8 -0.00003 -0.00054 0.00068
Na9 -0.00427 0.00118 0.00049
Na10 0.00122 -0.00041 0.00064
Na11 -0.00261 0.00079 0.00030
Na12 0.00007 -0.00351 -0.00172
Fe1 -0.00010 -0.00084 -0.00127
Fe2 0.00007 0.00445 -0.00103
Fe3 -0.00007 0.00047 -0.00132
Fe4 -0.00703 0.00692 -0.00430
Fe5 0.00009 -0.00213 -0.00005
Fe6 -0.00013 0.00341 -0.00105
Fe7 0.00001 -0.00110 -0.00611
Fe8 0.11217 0.01144 0.01839
Fe9 0.00001 -0.00192 0.00087
Fe10 -0.00004 0.00028 -0.00373
Fe11 -0.00006 -0.00224 -0.00119
Fe12 -0.00537 -0.00069 0.00126
Cu1 0.00013 0.00140 -0.00062
Cu2 0.00001 0.00121 0.00291
Cu3 -0.00036 0.00267 -0.00253
Cu4 -0.00014 0.00075 -0.00113
Cu5 -0.00019 -0.00174 -0.00008
Cu6 0.00003 0.00249 -0.00054
Cu7 0.00024 0.00018 -0.00013
Cu8 0.00001 -0.00372 0.00198
Cu9 0.00010 -0.00027 -0.00324
Cu10 -0.00011 -0.00059 -0.00140
Cu11 -0.00008 0.00019 0.00064
Cu12 -0.00052 0.00398 0.00407

Fe8 moved by -0.00146 0.01493 -0.00002
O1 0.00005 -0.00107 0.00218
O2 0.00009 0.00118 0.00123
O3 -0.00014 0.00119 0.00299
O4 0.00004 -0.00079 0.00160
O5 0.00008 0.00089 -0.00080
O6 0.00014 -0.00038 0.00606
O7 0.00104 0.00610 0.00082
O8 -0.00010 -0.00241 -0.00055
O9 0.00002 -0.00170 0.00194
O10 -0.00007 -0.00139 0.00139
O11 0.00023 -0.00146 0.00012
O12 -0.00009 0.00137 0.00165
O13 0.00004 -0.00218 -0.00140
O14 -0.00073 0.03190 -0.00280
O15 0.00192 0.04688 0.00475
O16 -0.00001 -0.00619 -0.00336
O17 -0.00005 -0.00578 -0.00206
O18 0.00004 0.00682 -0.00583
O19 -0.00015 0.01103 0.00257
O20 0.00000 0.00098 -0.00078
O21 0.00003 0.00089 0.00168
O22 0.00210 0.04402 0.01229
O23 -0.00031 0.00085 0.01686
O24 -0.00015 -0.00089 0.00215
Na1 0.00000 0.00318 -0.00216
Na2 0.00004 -0.00393 -0.00123
Na3 -0.00031 0.00521 0.01001
Na4 0.00005 0.00032 0.00034
Na5 -0.00007 -0.00308 -0.00040
Na6 -0.00001 -0.00066 0.00019
Na7 0.00010 -0.00187 -0.00217
Na8 -0.00003 -0.00057 0.00219
Na9 -0.00054 0.02258 -0.00249
Na10 -0.00004 0.00600 0.01037
Na11 0.00043 0.01990 -0.00086
Na12 0.00007 -0.00306 -0.00134
Fe1 -0.00010 0.00086 -0.00264
Fe2 0.00007 0.00342 -0.00134
Fe3 -0.00007 0.00111 -0.00165
Fe4 -0.00306 -0.03301 -0.01689
Fe5 0.00009 -0.00178 0.00075
Fe6 -0.00007 0.00058 -0.00327
Fe7 0.00001 0.00049 -0.00428
Fe8 0.00120 -0.12545 -0.02333
Fe9 0.00003 0.00218 0.00387
Fe10 -0.00003 -0.00317 -0.00247
Fe11 -0.00004 0.00162 -0.00150
Fe12 -0.00102 -0.03187 -0.00135
Cu1 0.00013 0.00089 -0.00080
Cu2 0.00001 0.00089 0.00279
Cu3 -0.00033 0.00262 -0.00244
Cu4 -0.00014 0.00074 -0.00115
Cu5 -0.00019 -0.00227 -0.00032
Cu6 0.00003 0.00367 -0.00010
Cu7 0.00024 0.00009 -0.00023
Cu8 0.00001 -0.00250 0.00263
Cu9 0.00010 -0.00019 -0.00332
Cu10 -0.00011 -0.00135 -0.00152
Cu11 -0.00004 -0.00016 0.00068
Cu12 -0.00036 0.00879 0.00270

Fe8 moved by 0.00146 -0.01493 0.00002
O1 0.00005 0.00072 0.00066
O2 0.00008 -0.00062 0.00118
O3 -0.00013 -0.00121 0.00222
O4 0.00004 0.00148 0.00110
O5 0.00008 0.00123 -0.00096
O6 0.00002 -0.00325 -0.00457
O7 -0.00005 -0.00824 0.00048
O8 -0.00010 -0.00103 -0.00012
O9 0.00006 0.00508 0.00102
O10 -0.00007 -0.00213 -0.00098
O11 0.00023 -0.00451 -0.00228
O12 -0.00008 0.00466 0.00123
O13 0.00003 0.00182 0.00289
O14 0.00200 -0.03379 -0.00167
O15 -0.00209 -0.04718 -0.00447
O16 0.00000 -0.00096 -0.00039
O17 0.00000 0.00619 0.00220
O18 -0.00008 -0.00433 0.00207
O19 -0.00006 0.00479 -0.00129
O20 0.00001 0.00629 0.00117
O21 0.00003 0.00106 0.00298
O22 -0.00175 -0.04519 -0.01465
O23 0.00067 -0.00590 -0.01394
O24 -0.00015 0.00072 0.00374
Na1 -0.00001 -0.00170 0.00196
Na2 0.00004 -0.00473 -0.00084
Na3 -0.00009 -0.00424 -0.00625
Na4 0.00005 -0.00013 0.00151
Na5 -0.00007 -0.00422 -0.00069
Na6 -0.00001 -0.00032 0.00025
Na7 0.00010 -0.00317 -0.00240
Na8 -0.00003 -0.00022 -0.00017
Na9 0.00038 -0.02118 0.00238
Na10 0.00022 -0.00652 -0.00960
Na11 -0.00064 -0.01617 0.00035
Na12 0.00006 -0.00399 -0.00205
Fe1 -0.00010 -0.00266 -0.00008
Fe2 0.00007 0.00510 0.00066
Fe3 -0.00007 -0.00031 -0.00071
Fe4 0.00277 0.03848 0.01786
Fe5 0.00009 -0.00243 -0.00036
Fe6 -0.00014 0.00598 0.00331
Fe7 0.00001 -0.00209 -0.00750
Fe8 -0.00216 0.12913 0.02240
Fe9 0.00000 -0.00498 -0.00210
Fe10 -0.00004 0.00258 -0.00302
Fe11 -0.00008 -0.00572 -0.00142
Fe12 0.00129 0.02649 0.00722
Cu1 0.00012 0.00184 -0.00053
Cu2 0.00001 0.00147 0.00296
Cu3 -0.00038 0.00339 -0.00200
Cu4 -0.00014 0.00074 -0.00118
Cu5 -0.00018 -0.00099 0.00026
Cu6 0.00002 0.00159 -0.00095
Cu7 0.00024 0.00024 0.00004
Cu8 0.00001 -0.00485 0.00147
Cu9 0.00009 -0.00033 -0.00320
Cu10 -0.00009 -0.00051 -0.00129
Cu11 -0.00005 0.00054 0.00058
Cu12 0.00000 -0.00174 0.00549

Fe8 moved by -0.00005 -0.00382 0.01450
O1 0.00006 0.00198 0.00048
O2 0.00008 0.00167 -0.00444
O3 -0.00014 0.00188 -0.00135
O4 0.00004 0.00125 0.00058
O5 0.00008 0.00170 -0.00241
O6 -0.00040 0.00155 -0.00904
O7 -0.00025 -0.00566 -0.01464
O8 -0.00010 -0.00140 -0.00159
O9 0.00006 0.00592 0.00301
O10 -0.00008 -0.00029 -0.00518
O11 0.00024 -0.00479 -0.00734
O12 -0.00008 0.00429 0.00185
O13 0.00002 -0.00491 -0.00047
O14 -0.00053 -0.01785 0.02106
O15 0.00435 0.00407 0.04571
O16 -0.00001 -0.00553 -0.00103
O17 -0.00004 -0.00178 0.00395
O18 -0.00014 0.00315 -0.01350
O19 -0.00015 0.01571 -0.00591
O20 0.00000 0.00356 0.00142
O21 0.00003 -0.00014 0.00068
O22 0.01017 0.01498 0.05501
O23 -0.00172 0.01448 0.00171
O24 -0.00015 -0.00088 0.00207
Na1 -0.00003 -0.00395 0.00123
Na2 0.00004 -0.00523 -0.00134
Na3 -0.00023 0.01024 0.01004
Na4 0.00005 -0.00151 0.00226
Na5 -0.00007 -0.00373 -0.00035
Na6 -0.00001 -0.00061 0.00169
Na7 0.00010 -0.00233 -0.00223
Na8 -0.00003 0.00139 0.00380
Na9 -0.00053 -0.00489 -0.00983
Na10 0.00009 0.00990 0.00495
Na11 -0.00041 -0.00287 -0.01122
Na12 0.00006 -0.00420 -0.00172
Fe1 -0.00010 -0.00320 -0.00066
Fe2 0.00008 0.00267 0.00700
Fe3 -0.00007 -0.00078 0.00092
Fe4 0.00592 -0.00878 0.05520
Fe5 0.00009 -0.00196 0.00237
Fe6 -0.00015 0.00217 0.01202
Fe7 0.00002 0.00157 -0.00472
Fe8 -0.01745 0.00931 -0.19470
Fe9 0.00002 0.00151 -0.00151
Fe10 -0.00002 -0.00543 0.00743
Fe11 -0.00006 -0.00330 -0.00524
Fe12 0.00181 -0.01810 0.04756
Cu1 0.00013 0.00116 -0.00110
Cu2 0.00000 0.00100 0.00263
Cu3 -0.00033 0.00689 0.00135
Cu4 -0.00014 0.00068 -0.00168
Cu5 -0.00018 -0.00023 0.00055
Cu6 0.00002 0.00343 -0.00084
Cu7 0.00024 0.00023 0.00035
Cu8 0.00001 -0.00439 0.00247
Cu9 0.00009 -0.00023 -0.00342
Cu10 -0.00009 -0.00412 -0.00143
Cu11 -0.00006 0.00068 0.00051
Cu12 -0.00009 -0.00592 0.00699

Fe8 moved by 0.00005 0.00382 -0.01450
O1 0.00005 -0.00232 0.00234
O2 0.00009 -0.00110 0.00683
O3 -0.00013 -0.00188 0.00655
O4 0.00004 -0.00056 0.00212
O5 0.00008 0.00042 0.00065
O6 0.00059 -0.00522 0.01048
O7 0.00125 0.00350 0.01597
O8 -0.00010 -0.00205 0.00091
O9 0.00001 -0.00251 -0.00005
O10 -0.00006 -0.00323 0.00558
O11 0.00022 -0.00118 0.00518
O12 -0.00009 0.00176 0.00102
O13 0.00005 0.00452 0.00198
O14 0.00165 0.01713 -0.02583
O15 -0.00493 -0.00574 -0.04542
O16 -0.00001 -0.00163 -0.00270
O17 -0.00001 0.00223 -0.00377
O18 0.00009 -0.00066 0.00964
O19 -0.00007 0.00020 0.00718
O20 0.00000 0.00370 -0.00102
O21 0.00003 0.00208 0.00398
O22 -0.00910 -0.01434 -0.05697
O23 0.00202 -0.01968 0.00157
O24 -0.00015 0.00072 0.00383
Na1 0.00003 0.00542 -0.00141
Na2 0.00004 -0.00344 -0.00075
Na3 -0.00017 -0.00935 -0.00624
Na4 0.00005 0.00169 -0.00040
Na5 -0.00007 -0.00357 -0.00074
Na6 -0.00001 -0.00037 -0.00125
Na7 0.00010 -0.00272 -0.00234
Na8 -0.00003 -0.00216 -0.00177
Na9 0.00032 0.00680 0.00961
Na10 0.00011 -0.01035 -0.00426
Na11 0.00018 0.00625 0.01073
Na12 0.00007 -0.00286 -0.00167
Fe1 -0.00010 0.00138 -0.00204
Fe2 0.00007 0.00584 -0.00767
Fe3 -0.00007 0.00158 -0.00326
Fe4 -0.00659 0.01487 -0.05470
Fe5 0.00009 -0.00224 -0.00198
Fe6 -0.00006 0.00442 -0.01198
Fe7 0.00001 -0.00316 -0.00706
Fe8 0.01672 -0.00755 0.19337
Fe9 0.00000 -0.00432 0.00324
Fe10 -0.00006 0.00480 -0.01285
Fe11 -0.00005 -0.00082 0.00232
Fe12 -0.00146 0.01242 -0.04108
Cu1 0.00013 0.00156 -0.00024
Cu2 0.00001 0.00134 0.00312
Cu3 -0.00038 -0.00089 -0.00579
Cu4 -0.00014 0.00080 -0.00066
Cu5 -0.00019 -0.00304 -0.00062
Cu6 0.00002 0.00183 -0.00021
Cu7 0.00024 0.00011 -0.00055
Cu8 0.00001 -0.00296 0.00162
Cu9 0.00010 -0.00028 -0.00309
Cu10 -0.00011 0.00223 -0.00138
Cu11 -0.00003 -0.00030 0.00074
Cu12 -0.00027 0.01293 0.00120

Fe9 moved by 0.01500 0.00000 0.00000
O1 0.00006 -0.00018 0.00142
O2 0.00007 0.00026 0.00122
O3 -0.00016 -0.00002 0.00261
O4 0.00004 0.00035 0.00136
O5 0.00007 0.00106 -0.00086
O6 0.00009 -0.00184 0.00075
O7 0.00048 -0.00107 0.00067
O8 -0.00009 -0.00171 -0.00032
O9 -0.00025 0.00171 0.00145
O10 -0.00007 -0.00177 0.00021
O11 0.00023 -0.00299 -0.00107
O12 0.00010 0.00302 0.00146
O13 0.01316 0.00023 0.00060
O14 0.00059 -0.00168 -0.00141
O15 -0.00011 -0.00026 0.00051
O16 0.05419 -0.00124 0.00136
O17 0.03669 0.00023 0.00018
O18 0.00001 0.00120 -0.00190
O19 -0.00007 0.00792 0.00064
O20 0.01056 0.00368 0.00025
O21 0.00018 0.00100 0.00238
O22 0.00027 -0.00033 -0.00146
O23 0.00018 -0.00232 0.00131
O24 -0.00036 -0.00001 0.00297
Na1 -0.00001 0.00074 -0.00008
Na2 0.00004 -0.00434 -0.00104
Na3 -0.00020 0.00049 0.00192
Na4 0.00005 0.00010 0.00092
Na5 -0.00007 -0.00366 -0.00055
Na6 -0.00001 -0.00048 0.00021
Na7 0.00007 -0.00254 -0.00228
Na8 0.00008 -0.00035 0.00099
Na9 -0.00010 0.00095 -0.00006
Na10 0.00249 -0.00051 0.00038
Na11 -0.00121 0.00166 -0.00028
Na12 0.00016 -0.00353 -0.00170
Fe1 -0.00025 -0.00091 -0.00136
Fe2 0.00007 0.00427 -0.00036
Fe3 -0.00006 0.00040 -0.00119
Fe4 -0.00015 0.00291 0.00055
Fe5 -0.00005 -0.00211 0.00015
Fe6 -0.00011 0.00329 0.00000
Fe7 0.00663 -0.00130 -0.00537
Fe8 -0.00043 0.00204 -0.00133
Fe9 -0.12662 -0.00338 -0.00317
Fe10 -0.00001 -0.00028 -0.00276
Fe11 0.00592 -0.00221 -0.00120
Fe12 0.00014 -0.00279 0.00298
Cu1 0.00014 0.00137 -0.00067
Cu2 0.00001 0.00118 0.00288
Cu3 -0.00035 0.00300 -0.00222
Cu4 -0.00013 0.00074 -0.00117
Cu5 -0.00019 -0.00163 -0.00003
Cu6 -0.00003 0.00268 -0.00048
Cu7 0.00023 0.00017 -0.00009
Cu8 -0.00135 -0.00372 0.00204
Cu9 -0.00003 -0.00027 -0.00327
Cu10 -0.00009 -0.00093 -0.00140
Cu11 -0.00011 0.00019 0.00063
Cu12 -0.00024 0.00355 0.00409

Fe9 moved by -0.01500 0.00000 0.00000
O1 0.00005 -0.00018 0.00142
O2 0.00010 0.00029 0.00120
O3 -0.00012 0.00000 0.00260
O4 0.00004 0.00033 0.00135
O5 0.00009 0.00106 -0.00089
O6 0.00008 -0.00183 0.00076
O7 0.00049 -0.00105 0.00070
O8 -0.00011 -0.00173 -0.00035
O9 0.00033 0.00163 0.00152
O10 -0.00007 -0.00175 0.00021
O11 0.00023 -0.00297 -0.00107
O12 -0.00027 0.00297 0.00143
O13 -0.01309 -0.00024 0.00077
O14 0.00056 -0.00165 -0.00137
O15 -0.00011 -0.00024 0.00053
O16 -0.05419 -0.00271 -0.00066
O17 -0.03682 -0.00245 -0.00392
O18 -0.00006 0.00126 -0.00190
O19 -0.00014 0.00793 0.00064
O20 -0.01055 0.00335 0.00027
O21 -0.00011 0.00099 0.00230
O22 0.00023 -0.00025 -0.00145
O23 0.00016 -0.00228 0.00132
O24 0.00005 -0.00009 0.00294
Na1 0.00000 0.00074 -0.00010
Na2 0.00004 -0.00432 -0.00103
Na3 -0.00020 0.00047 0.00192
Na4 0.00005 0.00009 0.00092
Na5 -0.00007 -0.00364 -0.00054
Na6 -0.00001 -0.00050 0.00022
Na7 0.00013 -0.00251 -0.00228
Na8 -0.00014 -0.00040 0.00101
Na9 -0.00011 0.00093 -0.00007
Na10 -0.00230 -0.00010 0.00036
Na11 0.00100 0.00179 -0.00016
Na12 -0.00003 -0.00353 -0.00168
Fe1 0.00005 -0.00088 -0.00136
Fe2 0.00008 0.00425 -0.00035
Fe3 -0.00007 0.00041 -0.00117
Fe4 -0.00014 0.00289 0.00051
Fe5 0.00024 -0.00210 0.00022
Fe6 -0.00011 0.00327 -0.00002
Fe7 -0.00661 -0.00080 -0.00600
Fe8 -0.00043 0.00201 -0.00136
Fe9 0.12673 0.00001 0.00431
Fe10 -0.00006 -0.00031 -0.00273
Fe11 -0.00602 -0.00148 -0.00218
Fe12 0.00015 -0.00285 0.00299
Cu1 0.00012 0.00135 -0.00067
Cu2 0.00000 0.00117 0.00287
Cu3 -0.00036 0.00299 -0.00223
Cu4 -0.00014 0.00074 -0.00117
Cu5 -0.00018 -0.00164 -0.00003
Cu6 0.00008 0.00266 -0.00052
Cu7 0.00025 0.00017 -0.00010
Cu8 0.00137 -0.00376 0.00199
Cu9 0.00021 -0.00026 -0.00326
Cu10 -0.00011 -0.00094 -0.00140
Cu11 0.00002 0.00020 0.00064
Cu12 -0.00012 0.00353 0.00408

Fe9 moved by -0.00146 0.01493 -0.00002
O1 0.00005 0.00013 0.00342
O2 0.00009 -0.00333 0.00293
O3 -0.00013 -0.00341 0.00291
O4 0.00004 0.00169 0.00396
O5 0.00008 0.00029 0.00292
O6 0.00009 -0.00218 -0.00078
O7 0.00047 -0.00300 -0.00202
O8 -0.00010 0.00031 0.00456
O9 0.00006 0.01086 0.00037
O10 -0.00007 -0.00324 0.00034
O11 0.00023 -0.00526 -0.00160
O12 -0.00007 0.00610 0.00637
O13 -0.00119 0.05125 0.00209
O14 0.00054 -0.00448 -0.00594
O15 -0.00016 -0.00293 -0.00183
O16 -0.00485 0.05107 0.01682
O17 -0.00176 0.06771 0.00499
O18 -0.00001 -0.00719 -0.00022
O19 -0.00011 0.00261 0.00157
O20 -0.00086 0.03700 -0.00397
O21 0.00003 0.00144 0.01223
O22 -0.00004 -0.01130 -0.00393
O23 0.00010 -0.00831 0.00082
O24 -0.00014 0.01060 0.00968
Na1 0.00000 0.00019 0.00157
Na2 0.00004 -0.00527 -0.00197
Na3 -0.00019 0.00189 0.00261
Na4 0.00005 0.00056 0.00059
Na5 -0.00007 -0.00536 -0.00169
Na6 -0.00001 0.00126 -0.00109
Na7 0.00010 -0.00567 -0.00216
Na8 -0.00004 0.00595 -0.00313
Na9 -0.00012 0.00289 0.00047
Na10 -0.00033 0.02337 0.00138
Na11 -0.00009 0.00953 0.01345
Na12 0.00006 -0.00120 -0.00359
Fe1 -0.00009 -0.00357 -0.00427
Fe2 0.00007 0.00720 -0.00149
Fe3 -0.00007 0.00051 -0.00607
Fe4 -0.00019 0.00479 0.00497
Fe5 0.00011 -0.00321 -0.00936
Fe6 -0.00011 0.00476 0.00143
Fe7 -0.00079 -0.04601 -0.03271
Fe8 0.00009 0.00567 0.00259
Fe9 0.01071 -0.19604 -0.00720
Fe10 -0.00005 0.00545 -0.00593
Fe11 -0.00095 -0.04732 -0.01640
Fe12 0.00005 0.00659 0.00133
Cu1 0.00013 0.00254 -0.00003
Cu2 0.00001 0.00165 0.00292
Cu3 -0.00035 0.00399 -0.00139
Cu4 -0.00014 0.00116 -0.00156
Cu5 -0.00018 -0.00057 0.00007
Cu6 0.00004 0.01208 0.00443
Cu7 0.00024 0.00014 0.00000
Cu8 0.00007 0.01792 0.00678
Cu9 0.00010 -0.00031 -0.00356
Cu10 -0.00011 0.00112 -0.00142
Cu11 -0.00003 0.00067 0.00062
Cu12 -0.00018 0.00629 0.00410

Fe9 moved by 0.00146 -0.01493 0.00002
O1 0.00005 -0.00049 -0.00063
O2 0.00008 0.00384 -0.00053
O3 -0.00014 0.00338 0.00230
O4 0.00004 -0.00094 -0.00127
O5 0.00008 0.00181 -0.00464
O6 0.00008 -0.00154 0.00227
O7 0.00050 0.00084 0.00337
O8 -0.00010 -0.00371 -0.00518
O9 0.00001 -0.00746 0.00249
O10 -0.00007 -0.00032 0.00007
O11 0.00022 -0.00073 -0.00055
O12 -0.00010 0.00008 -0.00359
O13 0.00122 -0.05473 0.00220
O14 0.00062 0.00108 0.00314
O15 -0.00006 0.00240 0.00289
O16 0.00419 -0.05839 -0.01938
O17 0.00224 -0.06731 -0.00576
O18 -0.00003 0.00969 -0.00362
O19 -0.00011 0.01325 -0.00031
O20 0.00089 -0.02735 0.00218
O21 0.00003 0.00041 -0.00744
O22 0.00055 0.01079 0.00107
O23 0.00024 0.00372 0.00179
O24 -0.00016 -0.01073 -0.00369
Na1 0.00000 0.00134 -0.00170
Na2 0.00004 -0.00345 -0.00012
Na3 -0.00021 -0.00091 0.00122
Na4 0.00005 -0.00034 0.00128
Na5 -0.00007 -0.00199 0.00059
Na6 -0.00001 -0.00220 0.00153
Na7 0.00010 0.00056 -0.00244
Na8 -0.00002 -0.00670 0.00521
Na9 -0.00009 -0.00099 -0.00060
Na10 0.00055 -0.02425 -0.00063
Na11 -0.00012 -0.00608 -0.01413
Na12 0.00007 -0.00590 0.00016
Fe1 -0.00011 0.00172 0.00167
Fe2 0.00008 0.00135 0.00080
Fe3 -0.00007 0.00028 0.00370
Fe4 -0.00010 0.00106 -0.00390
Fe5 0.00008 -0.00099 0.00963
Fe6 -0.00010 0.00185 -0.00142
Fe7 0.00084 0.04484 0.02064
Fe8 -0.00096 -0.00160 -0.00533
Fe9 -0.01056 0.19437 0.00822
Fe10 -0.00003 -0.00603 0.00049
Fe11 0.00082 0.04274 0.01375
Fe12 0.00023 -0.01228 0.00467
Cu1 0.00013 0.00019 -0.00131
Cu2 0.00001 0.00071 0.00283
Cu3 -0.00036 0.00201 -0.00306
Cu4 -0.00014 0.00033 -0.00078
Cu5 -0.00019 -0.00269 -0.00013
Cu6 0.00000 -0.00699 -0.00551
Cu7 0.00024 0.00021 -0.00020
Cu8 -0.00004 -0.02509 -0.00269
Cu9 0.00008 -0.00019 -0.00296
Cu10 -0.00009 -0.00299 -0.00138
Cu11 -0.00006 -0.00027 0.00064
Cu12 -0.00018 0.00079 0.00408

Fe9 moved by -0.00005 -0.00382 0.01450
O1 0.00005 0.00198 -0.00973
O2 0.00008 0.00475 -0.00035
O3 -0.00014 0.00227 0.00253
O4 0.00004 0.00381 -0.00792
O5 0.00008 0.00404 -0.01121
O6 0.00008 -0.00413 -0.00229
O7 0.00047 -0.00317 -0.00154
O8 -0.00010 -0.00195 -0.01194
O9 0.00005 0.00385 -0.01550
O10 -0.00007 -0.00077 -0.00202
O11 0.00023 -0.00315 -0.00278
O12 -0.00008 0.01186 -0.01118
O13 -0.00011 -0.03282 0.04088
O14 0.00059 -0.00828 -0.00436
O15 -0.00007 -0.00207 0.00149
O16 0.00054 -0.01031 0.06516
O17 0.00159 0.00570 0.06691
O18 -0.00004 0.00930 0.00039
O19 -0.00011 0.01117 0.00047
O20 -0.00016 0.00720 0.02791
O21 0.00003 0.00598 -0.01244
O22 0.00041 -0.00255 0.00462
O23 0.00016 -0.00170 0.00307
O24 -0.00013 -0.00491 -0.01558
Na1 -0.00001 0.00397 0.00436
Na2 0.00004 -0.00703 0.00032
Na3 -0.00020 0.00123 0.00232
Na4 0.00005 0.00008 0.00376
Na5 -0.00007 -0.00278 0.00166
Na6 -0.00001 -0.00347 0.00259
Na7 0.00010 0.00269 0.00059
Na8 -0.00003 -0.00887 0.00364
Na9 -0.00011 0.00144 -0.00038
Na10 0.00009 -0.00589 -0.01513
Na11 -0.00022 0.01537 0.00529
Na12 0.00007 -0.01137 -0.00156
Fe1 -0.00011 -0.00735 0.01712
Fe2 0.00008 0.00227 0.00233
Fe3 -0.00007 -0.00349 0.01454
Fe4 -0.00013 0.00702 0.00341
Fe5 0.00009 -0.00584 0.02066
Fe6 -0.00011 0.00427 0.00355
Fe7 0.00038 -0.00258 0.06586
Fe8 -0.00056 0.00401 -0.00396
Fe9 -0.00270 0.04100 -0.29095
Fe10 -0.00003 -0.00489 -0.00155
Fe11 0.00040 -0.01780 0.06762
Fe12 0.00013 -0.00558 -0.00209
Cu1 0.00013 0.00092 -0.00204
Cu2 0.00000 0.00079 0.00242
Cu3 -0.00035 0.00415 -0.00182
Cu4 -0.00014 -0.00032 -0.00104
Cu5 -0.00019 -0.00153 0.00021
Cu6 0.00001 0.02126 0.00499
Cu7 0.00024 -0.00047 -0.00050
Cu8 0.00013 -0.01809 -0.01308
Cu9 0.00009 -0.00179 -0.00356
Cu10 -0.00010 -0.00144 -0.00015
Cu11 -0.00005 0.00150 0.00225
Cu12 -0.00019 0.00256 0.00376

Fe9 moved by 0.00005 0.00382 -0.01450
O1 0.00006 -0.00235 0.01255
O2 0.00009 -0.00418 0.00277
O3 -0.00013 -0.00227 0.00269
O4 0.00004 -0.00313 0.01060
O5 0.00008 -0.00191 0.00944
O6 0.00009 0.00046 0.00379
O7 0.00050 0.00103 0.00289
O8 -0.00010 -0.00149 0.01124
O9 0.00002 -0.00048 0.01851
O10 -0.00007 -0.00275 0.00244
O11 0.00023 -0.00282 0.00063
O12 -0.00008 -0.00582 0.01403
O13 0.00015 0.02817 -0.03576
O14 0.00056 0.00492 0.00153
O15 -0.00015 0.00155 -0.00045
O16 -0.00057 0.00469 -0.06794
O17 -0.00167 -0.00644 -0.06779
O18 -0.00001 -0.00680 -0.00417
O19 -0.00010 0.00468 0.00083
O20 0.00019 0.00323 -0.03001
O21 0.00004 -0.00402 0.01711
O22 0.00009 0.00190 -0.00750
O23 0.00018 -0.00292 -0.00045
O24 -0.00017 0.00476 0.02138
Na1 0.00001 -0.00251 -0.00452
Na2 0.00004 -0.00162 -0.00239
Na3 -0.00020 -0.00026 0.00152
Na4 0.00005 0.00011 -0.00191
Na5 -0.00007 -0.00451 -0.00274
Na6 -0.00001 0.00248 -0.00215
Na7 0.00010 -0.00771 -0.00516
Na8 -0.00003 0.00805 -0.00160
Na9 -0.00010 0.00045 0.00025
Na10 0.00009 0.00549 0.01572
Na11 0.00000 -0.01203 -0.00574
Na12 0.00006 0.00435 -0.00185
Fe1 -0.00009 0.00558 -0.01982
Fe2 0.00007 0.00625 -0.00303
Fe3 -0.00007 0.00429 -0.01687
Fe4 -0.00016 -0.00121 -0.00232
Fe5 0.00010 0.00159 -0.02022
Fe6 -0.00010 0.00229 -0.00355
Fe7 -0.00034 0.00068 -0.07652
Fe8 -0.00030 0.00007 0.00128
Fe9 0.00279 -0.04256 0.29175
Fe10 -0.00005 0.00428 -0.00393
Fe11 -0.00053 0.01391 -0.07159
Fe12 0.00015 -0.00005 0.00802
Cu1 0.00013 0.00180 0.00070
Cu2 0.00001 0.00155 0.00334
Cu3 -0.00037 0.00185 -0.00263
Cu4 -0.00014 0.00180 -0.00130
Cu5 -0.00018 -0.00174 -0.00027
Cu6 0.00003 -0.01620 -0.00614
Cu7 0.00024 0.00080 0.00031
Cu8 -0.00011 0.01051 0.01717
Cu9 0.00009 0.00134 -0.00291
Cu10 -0.00010 -0.00046 -0.00267
Cu11 -0.00004 -0.00116 -0.00102
Cu12 -0.00018 0.00453 0.00442

Fe10 moved by 0.01500 0.00000 0.00000
O1 0.00005 -0.00018 0.00141
O2 0.02893 0.00116 0.00226
O3 0.00779 0.00012 0.00247
O4 0.00004 0.00035 0.00135
O5 0.00009 0.00105 -0.00087
O6 0.00009 -0.00184 0.00075
O7 0.00047 -0.00107 0.00067
O8 -0.00010 -0.00172 -0.00033
O9 0.00004 0.00170 0.00148
O10 -0.00046 -0.00176 0.00021
O11 0.00038 -0.00297 -0.00109
O12 -0.00009 0.00302 0.00143
O13 0.00006 -0.00016 0.00075
O14 0.00058 -0.00168 -0.00141
O15 -0.00011 -0.00026 0.00051
O16 0.00004 -0.00357 -0.00187
O17 -0.00004 0.00023 0.00007
O18 0.01131 0.00093 -0.00162
O19 0.06607 0.00547 -0.00210
O20 0.00001 0.00365 0.00020
O21 0.00002 0.00099 0.00235
O22 0.00044 -0.00032 -0.00151
O23 -0.00037 -0.00236 0.00131
O24 -0.00014 -0.00008 0.00295
Na1 0.00000 0.00074 -0.00008
Na2 0.00004 -0.00433 -0.00104
Na3 -0.00020 0.00048 0.00192
Na4 0.00004 0.00010 0.00093
Na5 -0.00007 -0.00365 -0.00055
Na6 -0.00143 -0.00051 0.00019
Na7 0.00010 -0.00253 -0.00229
Na8 0.00415 -0.00036 0.00099
Na9 -0.00010 0.00095 -0.00006
Na10 0.00021 -0.00030 0.00036
Na11 -0.00011 0.00170 -0.00025
Na12 0.00007 -0.00353 -0.00170
Fe1 -0.00010 -0.00090 -0.00135
Fe2 0.00686 0.00419 -0.00029
Fe3 -0.00007 0.00040 -0.00118
Fe4 -0.00015 0.00291 0.00055
Fe5 0.00009 -0.00210 0.00018
Fe6 -0.00024 0.00329 0.00001
Fe7 0.00001 -0.00082 -0.00590
Fe8 -0.00042 0.00204 -0.00131
Fe9 0.00004 -0.00142 0.00088
Fe10 -0.13041 0.00134 -0.00093
Fe11 -0.00006 -0.00207 -0.00145
Fe12 0.00599 -0.00254 0.00276
Cu1 -0.00004 0.00138 -0.00067
Cu2 0.00002 0.00118 0.00287
Cu3 -0.00035 0.00300 -0.00222
Cu4 -0.00013 0.00074 -0.00116
Cu5 -0.00021 -0.00163 -0.00004
Cu6 0.00002 0.00263 -0.00052
Cu7 0.00030 0.00016 -0.00010
Cu8 -0.00003 -0.00368 0.00205
Cu9 -0.00004 -0.00025 -0.00326
Cu10 0.00108 -0.00102 -0.00142
Cu11 -0.00008 0.00019 0.00063
Cu12 0.00018 0.00356 0.00408

Fe10 moved by -0.01500 0.00000 0.00000
O1 0.00005 -0.00018 0.00141
O2 -0.02878 0.00211 0.00341
O3 -0.00806 0.00031 0.00232
O4 0.00004 0.00034 0.00134
O5 0.00007 0.00105 -0.00089
O6 0.00008 -0.00183 0.00075
O7 0.00050 -0.00106 0.00068
O8 -0.00011 -0.00173 -0.00034
O9 0.00004 0.00169 0.00148
O10 0.00031 -0.00172 0.00018
O11 0.00008 -0.00295 -0.00107
O12 -0.00008 0.00301 0.00143
O13 0.00001 -0.00018 0.00076
O14 0.00057 -0.00167 -0.00140
O15 -0.00011 -0.00025 0.00052
O16 -0.00005 -0.00358 -0.00187
O17 -0.00001 0.00022 0.00008
O18 -0.01136 0.00109 -0.00186
O19 -0.06627 0.00625 -0.00129
O20 0.00000 0.00364 0.00020
O21 0.00004 0.00096 0.00234
O22 0.00006 -0.00030 -0.00141
O23 0.00071 -0.00231 0.00131
O24 -0.00016 -0.00009 0.00295
Na1 0.00000 0.00074 -0.00008
Na2 0.00004 -0.00433 -0.00103
Na3 -0.00020 0.00048 0.00192
Na4 0.00005 0.00010 0.00093
Na5 -0.00007 -0.00365 -0.00054
Na6 0.00140 -0.00052 0.00018
Na7 0.00009 -0.00252 -0.00229
Na8 -0.00421 -0.00031 0.00099
Na9 -0.00012 0.00094 -0.00007
Na10 -0.00003 -0.00027 0.00034
Na11 -0.00010 0.00170 -0.00025
Na12 0.00006 -0.00352 -0.00170
Fe1 -0.00010 -0.00090 -0.00134
Fe2 -0.00671 0.00394 0.00012
Fe3 -0.00007 0.00041 -0.00116
Fe4 -0.00014 0.00290 0.00054
Fe5 0.00010 -0.00208 0.00020
Fe6 0.00003 0.00327 0.00000
Fe7 0.00002 -0.00079 -0.00590
Fe8 -0.00044 0.00203 -0.00136
Fe9 -0.00001 -0.00141 0.00087
Fe10 0.13035 -0.00055 -0.00303
Fe11 -0.00006 -0.00206 -0.00146
Fe12 -0.00571 -0.00267 0.00279
Cu1 0.00030 0.00141 -0.00064
Cu2 -0.00001 0.00118 0.00287
Cu3 -0.00036 0.00300 -0.00223
Cu4 -0.00014 0.00073 -0.00117
Cu5 -0.00016 -0.00163 -0.00004
Cu6 0.00002 0.00263 -0.00052
Cu7 0.00018 0.00016 -0.00010
Cu8 0.00005 -0.00368 0.00205
Cu9 0.00023 -0.00025 -0.00326
Cu10 -0.00128 -0.00096 -0.00139
Cu11 -0.00002 0.00019 0.00063
Cu12 -0.00054 0.00354 0.00408

Fe10 moved by -0.00146 0.01493 -0.00002
O1 0.00005 -0.00008 -0.00059
O2 -0.00353 0.06924 0.00449
O3 -0.00102 0.04513 -0.01793
O4 0.00004 -0.00183 -0.00130
O5 0.00008 -0.00131 -0.00583
O6 0.00008 -0.00058 0.00167
O7 0.00049 0.00089 0.00278
O8 -0.00010 -0.00518 -0.00378
O9 0.00004 0.00093 0.00113
O10 -0.00004 0.00831 -0.00342
O11 0.00019 0.00152 0.00199
O12 -0.00009 0.00126 0.00052
O13 0.00001 -0.00831 0.00338
O14 0.00064 -0.00155 0.00158
O15 -0.00001 0.00205 0.00381
O16 -0.00002 -0.00934 -0.00050
O17 -0.00003 -0.00269 0.00173
O18 -0.00113 0.06181 -0.01093
O19 -0.00645 0.06883 0.02294
O20 0.00000 0.00047 0.00002
O21 0.00002 -0.01019 -0.00118
O22 0.00045 0.00114 0.00932
O23 0.00023 0.01351 0.00287
O24 -0.00015 -0.00471 0.00306
Na1 0.00000 0.00067 -0.00024
Na2 0.00004 -0.00258 -0.00028
Na3 -0.00021 -0.00098 0.00104
Na4 0.00005 -0.00071 0.00264
Na5 -0.00007 -0.00152 0.00043
Na6 0.00013 0.00766 0.01503
Na7 0.00010 0.00003 -0.00192
Na8 -0.00047 0.02909 -0.00164
Na9 -0.00009 -0.00166 -0.00071
Na10 0.00007 0.00531 -0.00399
Na11 -0.00010 0.00298 -0.00177
Na12 0.00007 -0.00205 -0.00132
Fe1 -0.00010 -0.00011 0.00064
Fe2 -0.00046 -0.04463 -0.00491
Fe3 -0.00007 0.00194 0.00403
Fe4 -0.00009 0.00207 -0.00300
Fe5 0.00010 0.00402 0.00598
Fe6 -0.00008 -0.00087 -0.00125
Fe7 0.00003 0.00760 -0.00901
Fe8 -0.00101 -0.00090 -0.00739
Fe9 0.00003 0.00434 -0.00235
Fe10 0.01346 -0.22981 0.00089
Fe11 -0.00005 0.00014 -0.00184
Fe12 -0.00033 -0.05197 -0.01580
Cu1 0.00016 0.01458 -0.00066
Cu2 0.00001 0.00077 0.00304
Cu3 -0.00036 0.00202 -0.00324
Cu4 -0.00014 0.00038 -0.00113
Cu5 -0.00020 -0.00097 -0.00115
Cu6 0.00002 0.00521 -0.00016
Cu7 0.00023 -0.00023 -0.00008
Cu8 0.00000 -0.00236 0.00247
Cu9 0.00011 -0.00049 -0.00318
Cu10 -0.00023 0.01909 0.00422
Cu11 -0.00004 0.00082 0.00023
Cu12 -0.00021 0.00387 0.01055

Fe10 moved by 0.00146 -0.01493 0.00002
O1 0.00005 -0.00025 0.00341
O2 0.00311 -0.06829 -0.00080
O3 0.00072 -0.04735 0.02613
O4 0.00004 0.00253 0.00399
O5 0.00008 0.00348 0.00405
O6 0.00009 -0.00310 -0.00013
O7 0.00048 -0.00307 -0.00142
O8 -0.00010 0.00174 0.00307
O9 0.00004 0.00248 0.00184
O10 -0.00010 -0.01185 0.00393
O11 0.00027 -0.00762 -0.00402
O12 -0.00008 0.00479 0.00236
O13 0.00006 0.00791 -0.00184
O14 0.00052 -0.00180 -0.00440
O15 -0.00021 -0.00259 -0.00280
O16 0.00000 0.00218 -0.00322
O17 -0.00002 0.00315 -0.00155
O18 0.00111 -0.05689 0.00430
O19 0.00711 -0.05304 -0.02332
O20 0.00000 0.00680 0.00038
O21 0.00004 0.01204 0.00579
O22 0.00005 -0.00164 -0.01230
O23 0.00011 -0.01819 -0.00032
O24 -0.00015 0.00453 0.00285
Na1 0.00000 0.00080 0.00007
Na2 0.00004 -0.00609 -0.00180
Na3 -0.00019 0.00197 0.00280
Na4 0.00005 0.00086 -0.00081
Na5 -0.00007 -0.00578 -0.00152
Na6 -0.00016 -0.00866 -0.01440
Na7 0.00010 -0.00507 -0.00265
Na8 0.00038 -0.02938 0.00357
Na9 -0.00012 0.00358 0.00060
Na10 0.00011 -0.00585 0.00461
Na11 -0.00011 0.00040 0.00126
Na12 0.00006 -0.00501 -0.00207
Fe1 -0.00010 -0.00171 -0.00334
Fe2 0.00062 0.05358 0.00376
Fe3 -0.00007 -0.00116 -0.00636
Fe4 -0.00020 0.00376 0.00408
Fe5 0.00009 -0.00821 -0.00552
Fe6 -0.00013 0.00750 0.00116
Fe7 0.00000 -0.00916 -0.00282
Fe8 0.00016 0.00498 0.00473
Fe9 0.00000 -0.00715 0.00406
Fe10 -0.01380 0.22821 -0.00605
Fe11 -0.00006 -0.00427 -0.00108
Fe12 0.00060 0.04596 0.02209
Cu1 0.00010 -0.01189 -0.00065
Cu2 0.00001 0.00158 0.00272
Cu3 -0.00035 0.00401 -0.00120
Cu4 -0.00013 0.00109 -0.00121
Cu5 -0.00018 -0.00225 0.00110
Cu6 0.00002 0.00004 -0.00088
Cu7 0.00025 0.00056 -0.00012
Cu8 0.00001 -0.00500 0.00162
Cu9 0.00008 -0.00003 -0.00335
Cu10 0.00004 -0.02098 -0.00708
Cu11 -0.00005 -0.00046 0.00103
Cu12 -0.00016 0.00331 -0.00235

Fe10 moved by -0.00005 -0.00382 0.01450
O1 0.00005 -0.00184 -0.00093
O2 -0.00053 0.00614 0.06078
O3 -0.00005 -0.01758 0.05412
O4 0.00004 -0.00122 -0.00005
O5 0.00008 -0.00446 -0.00220
O6 0.00010 0.00064 -0.00710
O7 0.00045 0.00233 -0.00578
O8 -0.00010 -0.00315 0.00099
O9 0.00004 0.00255 -0.00037
O10 -0.00008 -0.00060 -0.01599
O11 0.00021 0.00860 -0.01307
O12 -0.00008 0.00277 0.00007
O13 0.00005 0.00832 0.00286
O14 0.00038 0.00033 -0.00849
O15 -0.00050 -0.00050 -0.00779
O16 0.00000 -0.00011 -0.00148
O17 -0.00001 0.00422 -0.00136
O18 0.00009 -0.03806 0.04291
O19 -0.00062 0.00144 0.06258
O20 0.00000 0.00545 0.00013
O21 0.00003 -0.00220 0.00830
O22 -0.00024 0.00449 -0.01799
O23 0.00018 -0.01895 -0.01140
O24 -0.00015 -0.00058 0.00563
Na1 0.00000 0.00056 0.00212
Na2 0.00004 -0.00385 -0.00087
Na3 -0.00019 0.00092 0.00337
Na4 0.00004 0.00264 0.00442
Na5 -0.00007 -0.00299 -0.00045
Na6 -0.00001 0.01244 0.00629
Na7 0.00010 -0.00230 -0.00270
Na8 -0.00005 -0.01078 -0.01514
Na9 -0.00012 0.00447 0.00261
Na10 0.00009 -0.00902 0.00321
Na11 -0.00011 -0.00144 0.00241
Na12 0.00007 -0.00355 -0.00165
Fe1 -0.00010 -0.00041 0.00149
Fe2 -0.00014 -0.00652 0.07311
Fe3 -0.00006 0.00348 0.00073
Fe4 -0.00020 -0.00115 0.01150
Fe5 0.00010 0.00159 -0.00356
Fe6 -0.00008 -0.00446 0.01411
Fe7 0.00001 -0.00374 -0.01158
Fe8 0.00068 0.00316 0.01042
Fe9 0.00000 -0.00598 0.00207
Fe10 0.00119 0.06126 -0.31458
Fe11 -0.00006 -0.00390 0.00108
Fe12 0.00009 0.00993 0.07257
Cu1 0.00007 -0.02067 -0.00409
Cu2 0.00001 0.00088 0.00284
Cu3 -0.00032 0.00104 -0.00153
Cu4 -0.00013 0.00182 -0.00101
Cu5 -0.00017 -0.00824 -0.00079
Cu6 0.00002 0.00143 0.00030
Cu7 0.00024 0.00108 -0.00083
Cu8 0.00002 -0.00320 0.00117
Cu9 0.00009 -0.00069 -0.00270
Cu10 -0.00009 0.01266 -0.00585
Cu11 -0.00005 -0.00020 0.00011
Cu12 -0.00019 0.01577 0.00708

Fe10 moved by 0.00005 0.00382 -0.01450
O1 0.00005 0.00146 0.00375
O2 0.00067 -0.00474 -0.05767
O3 -0.00020 0.01281 -0.04437
O4 0.00004 0.00189 0.00276
O5 0.00008 0.00657 0.00046
O6 0.00007 -0.00430 0.00858
O7 0.00052 -0.00443 0.00716
O8 -0.00010 -0.00030 -0.00165
O9 0.00004 0.00083 0.00332
O10 -0.00006 -0.00296 0.01627
O11 0.00025 -0.01445 0.01092
O12 -0.00008 0.00327 0.00279
O13 0.00002 -0.00872 -0.00138
O14 0.00077 -0.00369 0.00571
O15 0.00028 0.00001 0.00888
O16 -0.00002 -0.00706 -0.00226
O17 -0.00004 -0.00380 0.00152
O18 -0.00017 0.04557 -0.05168
O19 0.00044 0.01324 -0.06159
O20 0.00001 0.00181 0.00026
O21 0.00004 0.00419 -0.00364
O22 0.00074 -0.00511 0.01512
O23 0.00015 0.01448 0.01411
O24 -0.00015 0.00041 0.00026
Na1 0.00000 0.00093 -0.00228
Na2 0.00004 -0.00481 -0.00121
Na3 -0.00021 0.00002 0.00046
Na4 0.00005 -0.00241 -0.00256
Na5 -0.00007 -0.00431 -0.00064
Na6 -0.00002 -0.01331 -0.00590
Na7 0.00010 -0.00274 -0.00187
Na8 -0.00001 0.00988 0.01732
Na9 -0.00009 -0.00262 -0.00275
Na10 0.00010 0.00855 -0.00256
Na11 -0.00010 0.00487 -0.00292
Na12 0.00006 -0.00349 -0.00173
Fe1 -0.00010 -0.00138 -0.00419
Fe2 0.00027 0.01500 -0.07253
Fe3 -0.00007 -0.00266 -0.00309
Fe4 -0.00009 0.00696 -0.01045
Fe5 0.00009 -0.00581 0.00393
Fe6 -0.00014 0.01096 -0.01405
Fe7 0.00001 0.00214 -0.00016
Fe8 -0.00154 0.00091 -0.01317
Fe9 0.00003 0.00319 -0.00032
Fe10 -0.00125 -0.06214 0.30886
Fe11 -0.00005 -0.00020 -0.00398
Fe12 0.00020 -0.01556 -0.06774
Cu1 0.00018 0.02334 0.00278
Cu2 0.00001 0.00147 0.00291
Cu3 -0.00039 0.00495 -0.00294
Cu4 -0.00014 -0.00036 -0.00132
Cu5 -0.00020 0.00497 0.00067
Cu6 0.00002 0.00384 -0.00134
Cu7 0.00024 -0.00076 0.00064
Cu8 0.00000 -0.00415 0.00293
Cu9 0.00009 0.00017 -0.00381
Cu10 -0.00011 -0.01425 0.00309
Cu11 -0.00005 0.00058 0.00112
Cu12 -0.00017 -0.00872 0.00118

Fe11 moved by 0.01500 0.00000 0.00000
O1 -0.00038 -0.00017 0.00138
O2 0.00008 0.00027 0.00121
O3 -0.00013 -0.00002 0.00260
O4 0.00021 0.00035 0.00136
O5 0.00008 0.00106 -0.00088
O6 0.00009 -0.00184 0.00074
O7 0.00049 -0.00108 0.00066
O8 -0.00011 -0.00171 -0.00033
O9 0.04693 0.00137 0.00101
O10 -0.00007 -0.00177 0.00020
O11 0.00023 -0.00299 -0.00108
O12 0.01225 0.00302 0.00148
O13 0.00024 -0.00016 0.00080
O14 0.00061 -0.00171 -0.00142
O15 -0.00011 -0.00027 0.00052
O16 -0.00007 -0.00348 -0.00186
O17 0.01319 0.00064 -0.00001
O18 -0.00002 0.00124 -0.00189
O19 -0.00012 0.00791 0.00065
O20 0.04640 0.00635 0.00384
O21 0.00003 0.00097 0.00234
O22 0.00027 -0.00035 -0.00143
O23 0.00018 -0.00232 0.00132
O24 -0.00013 -0.00007 0.00296
Na1 -0.00126 0.00073 -0.00008
Na2 0.00014 -0.00434 -0.00104
Na3 -0.00020 0.00049 0.00192
Na4 0.00004 0.00010 0.00093
Na5 -0.00007 -0.00365 -0.00055
Na6 -0.00001 -0.00049 0.00022
Na7 0.00010 -0.00253 -0.00229
Na8 -0.00003 -0.00039 0.00101
Na9 -0.00011 0.00095 -0.00006
Na10 0.00022 -0.00023 0.00031
Na11 0.00180 0.00178 -0.00023
Na12 0.00308 -0.00357 -0.00170
Fe1 0.00574 -0.00095 -0.00121
Fe2 0.00007 0.00427 -0.00034
Fe3 -0.00020 0.00039 -0.00117
Fe4 -0.00014 0.00292 0.00056
Fe5 0.00010 -0.00210 0.00018
Fe6 -0.00011 0.00329 0.00001
Fe7 -0.00014 -0.00081 -0.00592
Fe8 -0.00043 0.00206 -0.00135
Fe9 0.00598 -0.00197 0.00145
Fe10 -0.00004 -0.00029 -0.00274
Fe11 -0.13333 -0.00436 -0.00536
Fe12 0.00014 -0.00280 0.00296
Cu1 0.00009 0.00136 -0.00066
Cu2 0.00000 0.00118 0.00288
Cu3 -0.00036 0.00300 -0.00222
Cu4 -0.00013 0.00074 -0.00117
Cu5 -0.00019 -0.00163 -0.00003
Cu6 -0.00010 0.00260 -0.00052
Cu7 0.00024 0.00017 -0.00010
Cu8 -0.00078 -0.00365 0.00209
Cu9 0.00016 -0.00025 -0.00326
Cu10 -0.00004 -0.00093 -0.00141
Cu11 -0.00012 0.00018 0.00063
Cu12 -0.00021 0.00355 0.00408

Fe11 moved by -0.01500 0.00000 0.00000
O1 0.00049 -0.00023 0.00145
O2 0.00009 0.00029 0.00121
O3 -0.00014 0.00000 0.00261
O4 -0.00013 0.00029 0.00135
O5 0.00008 0.00106 -0.00087
O6 0.00008 -0.00181 0.00077
O7 0.00049 -0.00105 0.00069
O8 -0.00010 -0.00173 -0.00033
O9 -0.04692 -0.00100 -0.00254
O10 -0.00007 -0.00176 0.00022
O11 0.00023 -0.00297 -0.00106
O12 -0.01242 0.00285 0.00136
O13 -0.00017 -0.00018 0.00074
O14 0.00055 -0.00164 -0.00140
O15 -0.00011 -0.00024 0.00052
O16 0.00006 -0.00358 -0.00185
O17 -0.01324 0.00012 0.00008
O18 -0.00002 0.00125 -0.00190
O19 -0.00010 0.00793 0.00064
O20 -0.04634 0.00400 0.00060
O21 0.00004 0.00097 0.00234
O22 0.00023 -0.00028 -0.00145
O23 0.00016 -0.00229 0.00132
O24 -0.00017 -0.00009 0.00295
Na1 0.00125 0.00081 -0.00001
Na2 -0.00005 -0.00434 -0.00102
Na3 -0.00020 0.00048 0.00192
Na4 0.00005 0.00009 0.00091
Na5 -0.00007 -0.00364 -0.00054
Na6 -0.00001 -0.00049 0.00022
Na7 0.00010 -0.00252 -0.00229
Na8 -0.00003 -0.00039 0.00101
Na9 -0.00011 0.00094 -0.00006
Na10 -0.00003 -0.00026 0.00034
Na11 -0.00201 0.00157 -0.00022
Na12 -0.00295 -0.00340 -0.00171
Fe1 -0.00593 -0.00039 -0.00193
Fe2 0.00007 0.00425 -0.00036
Fe3 0.00007 0.00042 -0.00120
Fe4 -0.00015 0.00288 0.00053
Fe5 0.00009 -0.00210 0.00018
Fe6 -0.00011 0.00327 -0.00002
Fe7 0.00017 -0.00079 -0.00589
Fe8 -0.00043 0.00202 -0.00134
Fe9 -0.00596 -0.00134 0.00062
Fe10 -0.00004 -0.00030 -0.00274
Fe11 0.13324 -0.00004 0.00293
Fe12 0.00014 -0.00283 0.00298
Cu1 0.00016 0.00135 -0.00066
Cu2 0.00001 0.00117 0.00288
Cu3 -0.00036 0.00299 -0.00223
Cu4 -0.00014 0.00074 -0.00117
Cu5 -0.00018 -0.00164 -0.00004
Cu6 0.00014 0.00263 -0.00052
Cu7 0.00023 0.00017 -0.00010
Cu8 0.00079 -0.00368 0.00203
Cu9 0.00003 -0.00025 -0.00326
Cu10 -0.00016 -0.00094 -0.00140
Cu11 0.00003 0.00019 0.00063
Cu12 -0.00016 0.00353 0.00408

Fe11 moved by -0.00146 0.01493 -0.00002
O1 0.00009 0.00949 0.00195
O2 0.00009 -0.00059 0.00163
O3 -0.00014 -0.00167 0.00211
O4 0.00004 0.00203 0.00785
O5 0.00008 0.00147 0.00160
O6 0.00008 -0.00355 -0.00355
O7 0.00047 -0.00385 -0.00307
O8 -0.00010 -0.00147 0.00235
O9 -0.00300 0.07157 0.01127
O10 -0.00007 -0.00150 -0.00104
O11 0.00023 -0.00462 -0.00302
O12 -0.00131 0.03229 0.01820
O13 0.00004 0.00099 0.01006
O14 0.00058 -0.01069 -0.00639
O15 -0.00012 -0.00389 -0.00002
O16 0.00000 0.00937 0.00407
O17 -0.00111 0.05267 0.00250
O18 -0.00002 -0.00126 -0.00005
O19 -0.00011 0.00494 0.00164
O20 -0.00348 0.06316 0.01004
O21 0.00004 0.00060 0.00540
O22 0.00022 -0.00724 0.00084
O23 0.00013 -0.00605 0.00204
O24 -0.00015 0.00107 0.00656
Na1 0.00005 0.00758 0.01425
Na2 0.00003 -0.00010 -0.00354
Na3 -0.00019 0.00169 0.00266
Na4 0.00005 -0.00108 0.00199
Na5 -0.00007 -0.00346 -0.00126
Na6 -0.00001 -0.00048 -0.00030
Na7 0.00010 -0.00352 -0.00283
Na8 -0.00003 0.00073 -0.00025
Na9 -0.00012 0.00204 -0.00030
Na10 0.00009 0.00497 -0.00330
Na11 -0.00023 0.02223 0.00055
Na12 -0.00035 0.02091 -0.00060
Fe1 -0.00087 -0.04723 -0.01812
Fe2 0.00007 0.00509 0.00061
Fe3 -0.00006 -0.00156 -0.00560
Fe4 -0.00016 0.00799 0.00620
Fe5 0.00009 -0.00174 -0.00426
Fe6 -0.00011 0.00456 0.00428
Fe7 0.00002 -0.00311 -0.01272
Fe8 -0.00024 0.00571 -0.00164
Fe9 -0.00091 -0.04627 -0.02756
Fe10 -0.00004 0.00191 -0.00405
Fe11 0.01080 -0.19956 -0.02499
Fe12 0.00009 0.00221 -0.00044
Cu1 0.00013 0.00209 -0.00010
Cu2 0.00000 0.00124 0.00275
Cu3 -0.00035 0.00429 -0.00120
Cu4 -0.00014 0.00083 -0.00136
Cu5 -0.00018 -0.00078 0.00031
Cu6 0.00004 -0.00077 -0.00087
Cu7 0.00024 0.00017 0.00010
Cu8 0.00007 0.00533 0.01018
Cu9 0.00008 -0.00012 -0.00331
Cu10 -0.00011 -0.00008 -0.00179
Cu11 -0.00003 -0.00032 -0.00049
Cu12 -0.00018 0.00542 0.00405

Fe11 moved by 0.00146 -0.01493 0.00002
O1 0.00002 -0.00984 0.00081
O2 0.00008 0.00113 0.00077
O3 -0.00014 0.00164 0.00309
O4 0.00004 -0.00124 -0.00524
O5 0.00008 0.00064 -0.00339
O6 0.00009 -0.00017 0.00508
O7 0.00051 0.00172 0.00446
O8 -0.00010 -0.00194 -0.00305
O9 0.00368 -0.06811 -0.00915
O10 -0.00007 -0.00206 0.00145
O11 0.00023 -0.00135 0.00088
O12 0.00113 -0.02422 -0.01673
O13 0.00003 -0.00143 -0.00849
O14 0.00058 0.00743 0.00366
O15 -0.00010 0.00340 0.00107
O16 -0.00002 -0.01645 -0.00775
O17 0.00102 -0.05536 0.00041
O18 -0.00002 0.00374 -0.00377
O19 -0.00011 0.01091 -0.00036
O20 0.00290 -0.05585 -0.00852
O21 0.00003 0.00134 -0.00073
O22 0.00028 0.00667 -0.00376
O23 0.00021 0.00146 0.00058
O24 -0.00015 -0.00121 -0.00065
Na1 -0.00007 -0.00607 -0.01462
Na2 0.00005 -0.00858 0.00143
Na3 -0.00021 -0.00073 0.00117
Na4 0.00005 0.00131 -0.00011
Na5 -0.00007 -0.00388 0.00017
Na6 -0.00001 -0.00048 0.00075
Na7 0.00010 -0.00155 -0.00175
Na8 -0.00003 -0.00149 0.00228
Na9 -0.00009 -0.00016 0.00017
Na10 0.00010 -0.00549 0.00404
Na11 0.00004 -0.01917 -0.00101
Na12 0.00045 -0.02751 -0.00285
Fe1 0.00065 0.04501 0.01561
Fe2 0.00007 0.00345 -0.00129
Fe3 -0.00008 0.00235 0.00334
Fe4 -0.00013 -0.00220 -0.00520
Fe5 0.00009 -0.00247 0.00467
Fe6 -0.00011 0.00204 -0.00431
Fe7 0.00000 0.00149 0.00090
Fe8 -0.00062 -0.00167 -0.00104
Fe9 0.00096 0.04385 0.02914
Fe10 -0.00003 -0.00249 -0.00140
Fe11 -0.01084 0.19635 0.02067
Fe12 0.00020 -0.00787 0.00642
Cu1 0.00012 0.00064 -0.00122
Cu2 0.00001 0.00112 0.00301
Cu3 -0.00037 0.00170 -0.00326
Cu4 -0.00013 0.00065 -0.00098
Cu5 -0.00019 -0.00249 -0.00037
Cu6 0.00000 0.00597 -0.00019
Cu7 0.00024 0.00017 -0.00030
Cu8 -0.00006 -0.01279 -0.00615
Cu9 0.00010 -0.00037 -0.00320
Cu10 -0.00009 -0.00180 -0.00102
Cu11 -0.00006 0.00069 0.00173
Cu12 -0.00018 0.00166 0.00412

Fe11 moved by -0.00005 -0.00382 0.01450
O1 0.00007 -0.00034 -0.01940
O2 0.00008 0.00013 -0.00123
O3 -0.00013 -0.00101 0.00073
O4 0.00004 0.01135 -0.01395
O5 0.00008 0.00246 -0.01283
O6 0.00010 -0.01033 -0.00204
O7 0.00048 -0.00425 0.00044
O8 -0.00010 0.00305 -0.01036
O9 0.00140 0.00880 0.07448
O10 -0.00007 -0.00550 -0.00322
O11 0.00023 -0.00656 -0.00313
O12 -0.00008 0.01228 0.01320
O13 0.00004 0.00350 -0.01347
O14 0.00061 -0.00607 0.00294
O15 -0.00006 -0.00157 0.00263
O16 -0.00001 -0.01269 -0.01918
O17 -0.00030 -0.03182 0.03797
O18 -0.00003 0.00406 -0.00376
O19 -0.00011 0.00974 -0.00062
O20 0.00112 0.00386 0.06255
O21 0.00003 0.00300 -0.00687
O22 0.00039 0.00580 -0.00015
O23 0.00021 -0.00084 0.00111
O24 -0.00015 0.00076 -0.00691
Na1 -0.00007 0.01672 0.00673
Na2 0.00005 -0.01517 0.00063
Na3 -0.00020 0.00172 0.00173
Na4 0.00004 0.00482 0.00597
Na5 -0.00007 -0.00753 0.00087
Na6 -0.00001 0.00047 0.00326
Na7 0.00010 -0.00276 -0.00060
Na8 -0.00003 -0.00226 0.00336
Na9 -0.00010 0.00174 0.00022
Na10 0.00006 -0.00704 0.00284
Na11 -0.00007 -0.00205 -0.01463
Na12 0.00006 -0.01393 -0.01458
Fe1 0.00020 -0.01325 0.07141
Fe2 0.00007 0.00641 0.00315
Fe3 -0.00007 -0.00650 0.02056
Fe4 -0.00015 0.00819 -0.00205
Fe5 0.00009 -0.00585 0.01558
Fe6 -0.00012 0.00891 0.00357
Fe7 0.00000 -0.00275 0.01072
Fe8 -0.00074 0.00103 -0.00507
Fe9 0.00057 -0.00451 0.07438
Fe10 -0.00003 -0.00123 0.00003
Fe11 -0.00304 0.02678 -0.28581
Fe12 0.00019 -0.00620 0.00513
Cu1 0.00013 0.00185 -0.00047
Cu2 0.00001 0.00205 0.00320
Cu3 -0.00035 0.00359 -0.00142
Cu4 -0.00014 0.00082 -0.00197
Cu5 -0.00018 -0.00013 -0.00010
Cu6 0.00002 0.00880 0.00154
Cu7 0.00024 -0.00006 0.00022
Cu8 0.00000 0.00805 0.01233
Cu9 0.00009 -0.00064 -0.00406
Cu10 -0.00010 -0.00127 -0.00126
Cu11 -0.00004 -0.00005 0.00095
Cu12 -0.00017 0.00346 0.00474

Fe11 moved by 0.00005 0.00382 -0.01450
O1 0.00004 -0.00003 0.02228
O2 0.00009 0.00044 0.00365
O3 -0.00014 0.00100 0.00450
O4 0.00004 -0.01068 0.01662
O5 0.00008 -0.00036 0.01108
O6 0.00007 0.00664 0.00352
O7 0.00049 0.00209 0.00089
O8 -0.00010 -0.00648 0.00969
O9 -0.00134 -0.00673 -0.07256
O10 -0.00008 0.00198 0.00364
O11 0.00023 0.00058 0.00097
O12 -0.00007 -0.00386 -0.01246
O13 0.00003 -0.00389 0.01502
O14 0.00054 0.00264 -0.00577
O15 -0.00016 0.00101 -0.00159
O16 -0.00001 0.00558 0.01539
O17 0.00022 0.02804 -0.03438
O18 -0.00001 -0.00156 -0.00003
O19 -0.00011 0.00614 0.00190
O20 -0.00110 0.00476 -0.06118
O21 0.00003 -0.00104 0.01154
O22 0.00011 -0.00642 -0.00272
O23 0.00013 -0.00378 0.00151
O24 -0.00015 -0.00091 0.01282
Na1 0.00006 -0.01531 -0.00683
Na2 0.00004 0.00652 -0.00272
Na3 -0.00020 -0.00074 0.00211
Na4 0.00005 -0.00464 -0.00412
Na5 -0.00007 0.00023 -0.00196
Na6 -0.00001 -0.00145 -0.00282
Na7 0.00010 -0.00229 -0.00397
Na8 -0.00003 0.00148 -0.00134
Na9 -0.00011 0.00016 -0.00034
Na10 0.00012 0.00650 -0.00215
Na11 -0.00015 0.00558 0.01404
Na12 0.00007 0.00673 0.01126
Fe1 -0.00041 0.01171 -0.07510
Fe2 0.00008 0.00211 -0.00386
Fe3 -0.00006 0.00733 -0.02292
Fe4 -0.00014 -0.00233 0.00316
Fe5 0.00010 0.00164 -0.01520
Fe6 -0.00009 -0.00233 -0.00355
Fe7 0.00003 0.00110 -0.02252
Fe8 -0.00012 0.00306 0.00237
Fe9 -0.00052 0.00140 -0.07163
Fe10 -0.00004 0.00063 -0.00551
Fe11 0.00295 -0.02878 0.28176
Fe12 0.00009 0.00056 0.00082
Cu1 0.00013 0.00087 -0.00088
Cu2 0.00000 0.00030 0.00257
Cu3 -0.00036 0.00241 -0.00302
Cu4 -0.00014 0.00067 -0.00036
Cu5 -0.00020 -0.00314 0.00003
Cu6 0.00002 -0.00355 -0.00260
Cu7 0.00024 0.00040 -0.00043
Cu8 0.00002 -0.01554 -0.00839
Cu9 0.00009 0.00015 -0.00244
Cu10 -0.00010 -0.00062 -0.00154
Cu11 -0.00005 0.00042 0.00032
Cu12 -0.00019 0.00362 0.00344

Fe12 moved by 0.01500 0.00000 0.00000
O1 0.00005 -0.00017 0.00140
O2 -0.00032 0.00027 0.00119
O3 0.00008 0.00003 0.00253
O4 0.00004 0.00036 0.00134
O5 0.00008 0.00105 -0.00088
O6 0.00009 -0.00184 0.00072
O7 0.00049 -0.00109 0.00061
O8 -0.00010 -0.00171 -0.00033
O9 0.00004 0.00173 0.00145
O10 -0.00007 -0.00177 0.00018
O11 0.00022 -0.00298 -0.00110
O12 -0.00008 0.00305 0.00142
O13 0.00004 -0.00010 0.00084
O14 0.00068 -0.00168 -0.00136
O15 0.00028 -0.00040 0.00044
O16 -0.00002 -0.00352 -0.00183
O17 -0.00001 0.00037 0.00009
O18 0.03039 0.00295 0.00025
O19 0.00736 0.00817 0.00024
O20 0.00000 0.00369 0.00020
O21 0.00004 0.00095 0.00235
O22 0.00925 -0.00146 -0.00009
O23 0.03197 -0.00479 -0.00109
O24 -0.00015 -0.00006 0.00299
Na1 0.00000 0.00073 -0.00006
Na2 0.00004 -0.00434 -0.00104
Na3 -0.00019 0.00051 0.00196
Na4 0.00005 0.00010 0.00094
Na5 -0.00007 -0.00366 -0.00055
Na6 -0.00002 -0.00047 0.00023
Na7 0.00010 -0.00254 -0.00229
Na8 -0.00133 -0.00039 0.00094
Na9 -0.00198 0.00099 -0.00007
Na10 0.00357 -0.00019 0.00016
Na11 -0.00002 0.00159 -0.00014
Na12 0.00006 -0.00354 -0.00170
Fe1 -0.00010 -0.00092 -0.00132
Fe2 -0.00003 0.00427 -0.00030
Fe3 -0.00007 0.00040 -0.00117
Fe4 -0.00012 0.00291 0.00063
Fe5 0.00009 -0.00210 0.00017
Fe6 -0.00010 0.00329 0.00005
Fe7 0.00001 -0.00083 -0.00596
Fe8 0.00509 0.00151 0.00020
Fe9 0.00001 -0.00152 0.00081
Fe10 0.00581 -0.00036 -0.00249
Fe11 -0.00006 -0.00213 -0.00142
Fe12 -0.09235 -0.00050 0.00057
Cu1 0.00015 0.00134 -0.00067
Cu2 0.00001 0.00118 0.00288
Cu3 -0.00036 0.00301 -0.00221
Cu4 -0.00012 0.00074 -0.00117
Cu5 -0.00020 -0.00163 -0.00003
Cu6 0.00007 0.00261 -0.00054
Cu7 0.00024 0.00018 -0.00009
Cu8 0.00003 -0.00370 0.00204
Cu9 0.00020 -0.00026 -0.00326
Cu10 0.00015 -0.00096 -0.00140
Cu11 -0.00004 0.00020 0.00063
Cu12 0.00119 0.00347 0.00411

Fe12 moved by -0.01500 0.00000 0.00000
O1 0.00005 -0.00017 0.00142
O2 0.00049 0.00033 0.00119
O3 -0.00035 0.00000 0.00264
O4 0.00004 0.00033 0.00135
O5 0.00008 0.00107 -0.00088
O6 0.00008 -0.00182 0.00074
O7 0.00048 -0.00107 0.00068
O8 -0.00010 -0.00173 -0.00035
O9 0.00004 0.00168 0.00150
O10 -0.00007 -0.00175 0.00021
O11 0.00024 -0.00298 -0.00107
O12 -0.00008 0.00301 0.00144
O13 0.00003 -0.00025 0.00070
O14 0.00047 -0.00166 -0.00155
O15 -0.00050 -0.00018 0.00053
O16 0.00000 -0.00361 -0.00188
O17 -0.00004 0.00014 0.00009
O18 -0.03039 0.00223 -0.00066
O19 -0.00757 0.00793 0.00076
O20 0.00000 0.00360 0.00020
O21 0.00002 0.00097 0.00231
O22 -0.00874 0.00041 -0.00247
O23 -0.03158 -0.00298 0.00098
O24 -0.00016 -0.00010 0.00292
Na1 0.00000 0.00073 -0.00010
Na2 0.00004 -0.00432 -0.00104
Na3 -0.00021 0.00048 0.00190
Na4 0.00005 0.00009 0.00092
Na5 -0.00007 -0.00364 -0.00054
Na6 -0.00001 -0.00050 0.00023
Na7 0.00010 -0.00251 -0.00228
Na8 0.00127 -0.00043 0.00101
Na9 0.00177 0.00100 0.00000
Na10 -0.00339 -0.00027 0.00043
Na11 -0.00019 0.00174 -0.00032
Na12 0.00007 -0.00351 -0.00169
Fe1 -0.00010 -0.00089 -0.00136
Fe2 0.00017 0.00424 -0.00036
Fe3 -0.00007 0.00040 -0.00117
Fe4 -0.00018 0.00290 0.00055
Fe5 0.00009 -0.00210 0.00022
Fe6 -0.00011 0.00328 0.00000
Fe7 0.00001 -0.00077 -0.00585
Fe8 -0.00589 0.00277 -0.00289
Fe9 0.00002 -0.00134 0.00088
Fe10 -0.00588 -0.00055 -0.00247
Fe11 -0.00006 -0.00202 -0.00149
Fe12 0.09246 -0.00449 0.00432
Cu1 0.00010 0.00136 -0.00066
Cu2 0.00001 0.00117 0.00288
Cu3 -0.00036 0.00300 -0.00223
Cu4 -0.00015 0.00074 -0.00117
Cu5 -0.00017 -0.00163 -0.00004
Cu6 -0.00003 0.00264 -0.00052
Cu7 0.00024 0.00017 -0.00010
Cu8 -0.00001 -0.00366 0.00205
Cu9 -0.00001 -0.00027 -0.00326
Cu10 -0.00035 -0.00086 -0.00140
Cu11 -0.00005 0.00019 0.00063
Cu12 -0.00155 0.00353 0.00411

Fe12 moved by -0.00146 0.01493 -0.00002
O1 0.00005 -0.00100 0.00149
O2 0.00014 0.01009 -0.00332
O3 -0.00017 0.00514 0.00500
O4 0.00004 -0.00169 0.00058
O5 0.00008 0.00098 -0.00256
O6 0.00004 -0.00189 0.00488
O7 0.00050 0.00233 0.00687
O8 -0.00010 -0.00378 -0.00264
O9 0.00004 -0.00117 0.00259
O10 -0.00007 -0.00038 0.00123
O11 0.00022 0.00001 0.00089
O12 -0.00009 0.00030 0.00174
O13 0.00000 -0.01230 -0.00310
O14 0.00049 -0.00221 0.01106
O15 -0.00049 0.01178 0.00787
O16 -0.00002 -0.01023 -0.00288
O17 -0.00004 -0.00889 0.00123
O18 -0.00293 0.07081 -0.00147
O19 -0.00085 0.03852 -0.00282
O20 0.00000 -0.00124 0.00010
O21 0.00003 -0.00178 -0.00208
O22 -0.00054 0.07626 -0.02933
O23 -0.00297 0.05417 0.01737
O24 -0.00015 -0.00335 0.00021
Na1 -0.00001 0.00211 -0.00145
Na2 0.00004 -0.00272 -0.00064
Na3 -0.00022 -0.00223 0.00078
Na4 0.00005 0.00008 0.00065
Na5 -0.00007 -0.00213 0.00010
Na6 -0.00001 -0.00111 0.00191
Na7 0.00010 -0.00040 -0.00177
Na8 0.00011 0.00820 0.01588
Na9 0.00016 0.00438 0.01318
Na10 -0.00011 0.02878 0.00080
Na11 -0.00012 0.00907 -0.00556
Na12 0.00007 -0.00196 -0.00141
Fe1 -0.00010 0.00119 -0.00212
Fe2 0.00009 -0.00033 -0.00101
Fe3 -0.00007 0.00137 0.00040
Fe4 0.00015 0.00007 -0.01120
Fe5 0.00009 -0.00040 0.00469
Fe6 -0.00011 0.00166 -0.00445
Fe7 0.00003 0.00608 -0.00130
Fe8 -0.00312 -0.02744 -0.02497
Fe9 0.00004 0.00807 0.00051
Fe10 -0.00052 -0.04905 -0.00283
Fe11 -0.00004 0.00300 -0.00363
Fe12 0.01109 -0.24800 0.01215
Cu1 0.00012 0.00066 -0.00096
Cu2 0.00001 0.00086 0.00292
Cu3 -0.00037 0.00106 -0.00391
Cu4 -0.00014 0.00056 -0.00087
Cu5 -0.00019 -0.00310 -0.00064
Cu6 0.00001 0.00516 0.00074
Cu7 0.00024 -0.00022 -0.00044
Cu8 0.00000 -0.00106 0.00252
Cu9 0.00008 -0.00046 -0.00331
Cu10 -0.00012 0.00779 -0.00256
Cu11 -0.00004 0.00062 0.00051
Cu12 -0.00028 0.02940 0.00437

Fe12 moved by 0.00146 -0.01493 0.00002
O1 0.00005 0.00065 0.00134
O2 0.00003 -0.00953 0.00584
O3 -0.00010 -0.00528 0.00032
O4 0.00004 0.00239 0.00213
O5 0.00008 0.00116 0.00081
O6 0.00013 -0.00178 -0.00336
O7 0.00047 -0.00448 -0.00551
O8 -0.00010 0.00035 0.00196
O9 0.00004 0.00456 0.00038
O10 -0.00007 -0.00316 -0.00077
O11 0.00024 -0.00601 -0.00301
O12 -0.00008 0.00574 0.00114
O13 0.00007 0.01183 0.00454
O14 0.00066 -0.00114 -0.01383
O15 0.00027 -0.01223 -0.00683
O16 0.00000 0.00307 -0.00085
O17 -0.00001 0.00927 -0.00104
O18 0.00232 -0.06780 -0.00113
O19 0.00062 -0.02424 0.00601
O20 0.00000 0.00849 0.00031
O21 0.00003 0.00377 0.00673
O22 0.00101 -0.07309 0.02207
O23 0.00402 -0.05982 -0.01662
O24 -0.00015 0.00319 0.00566
Na1 0.00000 -0.00063 0.00127
Na2 0.00004 -0.00594 -0.00144
Na3 -0.00018 0.00320 0.00307
Na4 0.00005 0.00011 0.00119
Na5 -0.00007 -0.00517 -0.00119
Na6 -0.00001 0.00010 -0.00149
Na7 0.00010 -0.00465 -0.00280
Na8 -0.00017 -0.00900 -0.01365
Na9 -0.00037 -0.00249 -0.01347
Na10 0.00027 -0.02884 -0.00017
Na11 -0.00009 -0.00564 0.00499
Na12 0.00006 -0.00510 -0.00197
Fe1 -0.00010 -0.00300 -0.00059
Fe2 0.00005 0.00890 0.00021
Fe3 -0.00007 -0.00057 -0.00276
Fe4 -0.00044 0.00572 0.01224
Fe5 0.00009 -0.00383 -0.00428
Fe6 -0.00010 0.00494 0.00441
Fe7 0.00000 -0.00767 -0.01042
Fe8 0.00227 0.03128 0.02240
Fe9 -0.00001 -0.01083 0.00120
Fe10 0.00046 0.04883 -0.00307
Fe11 -0.00007 -0.00710 0.00069
Fe12 -0.01092 0.24026 -0.00279
Cu1 0.00014 0.00210 -0.00036
Cu2 0.00000 0.00149 0.00283
Cu3 -0.00034 0.00495 -0.00054
Cu4 -0.00013 0.00092 -0.00147
Cu5 -0.00019 -0.00015 0.00057
Cu6 0.00003 0.00010 -0.00179
Cu7 0.00024 0.00056 0.00024
Cu8 0.00002 -0.00630 0.00156
Cu9 0.00010 -0.00006 -0.00320
Cu10 -0.00008 -0.00963 -0.00019
Cu11 -0.00005 -0.00026 0.00075
Cu12 -0.00006 -0.02243 0.00374

Fe12 moved by -0.00005 -0.00382 0.01450
O1 0.00006 0.00088 -0.00069
O2 0.00007 0.00039 -0.01323
O3 -0.00014 0.00911 -0.00749
O4 0.00004 0.00112 -0.00005
O5 0.00008 -0.00021 -0.00280
O6 0.00015 0.00064 -0.00746
O7 0.00046 -0.00272 -0.01032
O8 -0.00010 -0.00230 -0.00107
O9 0.00004 0.00538 -0.00006
O10 -0.00007 -0.00013 -0.00759
O11 0.00023 -0.00126 -0.00772
O12 -0.00008 0.00517 0.00025
O13 0.00004 -0.00086 0.00778
O14 0.00055 0.00237 -0.01626
O15 -0.00086 -0.00657 -0.01727
O16 -0.00001 -0.00368 0.00006
O17 -0.00003 0.00900 0.00171
O18 0.00031 0.00561 0.06014
O19 -0.00022 0.01073 0.03343
O20 0.00000 0.00641 0.00074
O21 0.00003 -0.00419 0.00187
O22 0.00211 -0.05686 0.06455
O23 -0.00077 -0.01301 0.05490
O24 -0.00015 -0.00087 0.00519
Na1 0.00001 -0.00184 0.00204
Na2 0.00004 -0.00549 -0.00137
Na3 -0.00017 0.00498 0.00573
Na4 0.00005 -0.00014 0.00299
Na5 -0.00007 -0.00382 -0.00057
Na6 -0.00001 0.00188 0.00323
Na7 0.00010 -0.00261 -0.00270
Na8 -0.00001 0.01178 0.00516
Na9 -0.00020 0.01735 0.00778
Na10 -0.00010 -0.01032 -0.01622
Na11 -0.00008 -0.00791 0.00418
Na12 0.00006 -0.00527 -0.00158
Fe1 -0.00010 -0.00312 0.00156
Fe2 0.00008 -0.00098 0.01354
Fe3 -0.00007 0.00027 0.00148
Fe4 -0.00056 -0.00049 0.02013
Fe5 0.00010 0.00051 0.00093
Fe6 -0.00008 0.00093 0.01138
Fe7 0.00002 0.00166 -0.01119
Fe8 0.00182 0.00569 0.04768
Fe9 0.00000 -0.00544 -0.00450
Fe10 -0.00009 -0.00607 0.06312
Fe11 -0.00007 -0.00667 0.00039
Fe12 -0.00178 0.06437 -0.28011
Cu1 0.00012 -0.00216 -0.00202
Cu2 0.00000 0.00082 0.00250
Cu3 -0.00033 0.00539 0.00036
Cu4 -0.00013 0.00077 -0.00090
Cu5 -0.00019 -0.00222 0.00012
Cu6 0.00002 0.00159 0.00009
Cu7 0.00024 -0.00042 -0.00043
Cu8 0.00001 -0.00454 0.00180
Cu9 0.00010 0.00137 -0.00380
Cu10 -0.00010 -0.02085 -0.00139
Cu11 -0.00005 -0.00098 0.00159
Cu12 -0.00026 0.00788 -0.00963

Fe12 moved by 0.00005 0.00382 -0.01450
O1 0.00005 -0.00124 0.00351
O2 0.00010 0.00014 0.01550
O3 -0.00013 -0.00902 0.01269
O4 0.00004 -0.00044 0.00275
O5 0.00008 0.00231 0.00105
O6 0.00002 -0.00433 0.00900
O7 0.00051 0.00061 0.01176
O8 -0.00010 -0.00116 0.00040
O9 0.00004 -0.00201 0.00300
O10 -0.00007 -0.00338 0.00799
O11 0.00022 -0.00466 0.00559
O12 -0.00009 0.00088 0.00261
O13 0.00003 0.00051 -0.00629
O14 0.00059 -0.00581 0.01359
O15 0.00064 0.00612 0.01850
O16 -0.00001 -0.00351 -0.00382
O17 -0.00002 -0.00860 -0.00158
O18 -0.00035 -0.00209 -0.06322
O19 0.00001 0.00188 -0.02867
O20 0.00001 0.00083 -0.00037
O21 0.00004 0.00612 0.00282
O22 -0.00181 0.06293 -0.07316
O23 0.00115 0.00778 -0.05240
O24 -0.00015 0.00069 0.00072
Na1 -0.00001 0.00334 -0.00221
Na2 0.00004 -0.00316 -0.00072
Na3 -0.00023 -0.00406 -0.00192
Na4 0.00005 0.00034 -0.00114
Na5 -0.00007 -0.00348 -0.00052
Na6 -0.00001 -0.00283 -0.00278
Na7 0.00010 -0.00243 -0.00188
Na8 -0.00005 -0.01246 -0.00317
Na9 -0.00001 -0.01563 -0.00789
Na10 0.00029 0.00972 0.01705
Na11 -0.00014 0.01141 -0.00471
Na12 0.00007 -0.00178 -0.00180
Fe1 -0.00010 0.00133 -0.00426
Fe2 0.00006 0.00944 -0.01417
Fe3 -0.00007 0.00055 -0.00384
Fe4 0.00027 0.00635 -0.01921
Fe5 0.00009 -0.00469 -0.00056
Fe6 -0.00013 0.00562 -0.01143
Fe7 0.00001 -0.00325 -0.00061
Fe8 -0.00268 -0.00151 -0.05092
Fe9 0.00002 0.00265 0.00628
Fe10 0.00002 0.00548 -0.06742
Fe11 -0.00004 0.00258 -0.00327
Fe12 0.00224 -0.07402 0.28694
Cu1 0.00013 0.00485 0.00065
Cu2 0.00001 0.00152 0.00326
Cu3 -0.00038 0.00058 -0.00482
Cu4 -0.00014 0.00070 -0.00143
Cu5 -0.00018 -0.00107 -0.00020
Cu6 0.00002 0.00367 -0.00111
Cu7 0.00024 0.00074 0.00022
Cu8 0.00001 -0.00279 0.00230
Cu9 0.00009 -0.00188 -0.00272
Cu10 -0.00010 0.01890 -0.00136
Cu11 -0.00005 0.00135 -0.00033
Cu12 -0.00011 -0.00057 0.01773

Cu1 moved by 0.01500 0.00000 0.00000
O1 0.00006 -0.00018 0.00141
O2 0.00101 0.00029 0.00120
O3 0.00540 -0.00006 0.00260
O4 0.00004 0.00034 0.00135
O5 0.00008 0.00106 -0.00088
O6 0.00014 -0.00184 0.00076
O7 0.00044 -0.00107 0.00068
O8 -0.00011 -0.00171 -0.00034
O9 0.00005 0.00170 0.00148
O10 0.00006 -0.00176 0.00022
O11 0.00109 -0.00301 -0.00106
O12 -0.00009 0.00302 0.00144
O13 0.00002 -0.00019 0.00075
O14 0.00058 -0.00168 -0.00140
O15 -0.00011 -0.00026 0.00052
O16 -0.00041 -0.00359 -0.00187
O17 -0.00002 0.00022 0.00008
O18 0.00003 0.00125 -0.00190
O19 0.00091 0.00794 0.00063
O20 0.00031 0.00364 0.00020
O21 0.00004 0.00098 0.00233
O22 0.00024 -0.00030 -0.00144
O23 -0.00004 -0.00231 0.00131
O24 -0.00012 -0.00008 0.00295
Na1 0.00000 0.00074 -0.00008
Na2 0.00005 -0.00433 -0.00103
Na3 -0.00021 0.00048 0.00192
Na4 0.00005 0.00009 0.00092
Na5 -0.00007 -0.00366 -0.00054
Na6 -0.00001 -0.00049 0.00022
Na7 -0.00011 -0.00253 -0.00229
Na8 -0.00003 -0.00039 0.00101
Na9 -0.00009 0.00094 -0.00007
Na10 0.00009 -0.00027 0.00034
Na11 -0.00011 0.00170 -0.00025
Na12 0.00006 -0.00352 -0.00170
Fe1 -0.00010 -0.00090 -0.00135
Fe2 0.00018 0.00424 -0.00037
Fe3 -0.00007 0.00040 -0.00117
Fe4 -0.00014 0.00291 0.00053
Fe5 0.00009 -0.00211 0.00019
Fe6 -0.00014 0.00329 -0.00001
Fe7 0.00001 -0.00080 -0.00589
Fe8 -0.00043 0.00204 -0.00135
Fe9 0.00002 -0.00141 0.00088
Fe10 -0.00021 -0.00031 -0.00271
Fe11 -0.00009 -0.00206 -0.00146
Fe12 0.00017 -0.00283 0.00298
Cu1 -0.08974 0.00270 -0.00062
Cu2 0.00011 0.00118 0.00289
Cu3 0.00011 0.00299 -0.00221
Cu4 0.00147 0.00074 -0.00115
Cu5 0.02084 -0.00178 0.00082
Cu6 0.00081 0.00262 -0.00052
Cu7 0.03626 -0.00110 -0.00032
Cu8 -0.00094 -0.00369 0.00203
Cu9 0.00182 -0.00024 -0.00328
Cu10 0.01979 -0.00077 -0.00208
Cu11 0.00012 0.00019 0.00062
Cu12 0.00091 0.00355 0.00408

Cu1 moved by -0.01500 0.00000 0.00000
O1 0.00005 -0.00017 0.00142
O2 -0.00084 0.00032 0.00119
O3 -0.00567 -0.00065 0.00240
O4 0.00004 0.00034 0.00135
O5 0.00008 0.00107 -0.00087
O6 0.00003 -0.00185 0.00076
O7 0.00053 -0.00109 0.00067
O8 -0.00010 -0.00170 -0.00033
O9 0.00002 0.00170 0.00148
O10 -0.00020 -0.00175 0.00027
O11 -0.00063 -0.00302 -0.00103
O12 -0.00008 0.00302 0.00144
O13 0.00005 -0.00018 0.00075
O14 0.00057 -0.00168 -0.00140
O15 -0.00011 -0.00026 0.00052
O16 0.00040 -0.00358 -0.00188
O17 -0.00003 0.00022 0.00008
O18 -0.00007 0.00126 -0.00193
O19 -0.00113 0.00790 0.00060
O20 -0.00030 0.00364 0.00020
O21 0.00003 0.00099 0.00233
O22 0.00026 -0.00029 -0.00145
O23 0.00038 -0.00232 0.00131
O24 -0.00018 -0.00008 0.00295
Na1 0.00000 0.00074 -0.00009
Na2 0.00004 -0.00433 -0.00104
Na3 -0.00019 0.00048 0.00192
Na4 0.00005 0.00009 0.00092
Na5 -0.00006 -0.00366 -0.00054
Na6 -0.00002 -0.00050 0.00022
Na7 0.00030 -0.00254 -0.00229
Na8 -0.00003 -0.00040 0.00102
Na9 -0.00012 0.00094 -0.00007
Na10 0.00009 -0.00027 0.00034
Na11 -0.00011 0.00170 -0.00025
Na12 0.00007 -0.00352 -0.00170
Fe1 -0.00010 -0.00090 -0.00135
Fe2 -0.00003 0.00427 -0.00043
Fe3 -0.00007 0.00039 -0.00118
Fe4 -0.00015 0.00291 0.00054
Fe5 0.00010 -0.00211 0.00019
Fe6 -0.00007 0.00332 -0.00003
Fe7 0.00002 -0.00081 -0.00589
Fe8 -0.00043 0.00203 -0.00135
Fe9 0.00001 -0.00141 0.00087
Fe10 0.00013 -0.00035 -0.00260
Fe11 -0.00002 -0.00206 -0.00146
Fe12 0.00012 -0.00281 0.00300
Cu1 0.09000 0.00307 -0.00017
Cu2 -0.00010 0.00117 0.00291
Cu3 -0.00082 0.00298 -0.00220
Cu4 -0.00174 0.00073 -0.00114
Cu5 -0.02122 -0.00173 0.00051
Cu6 -0.00077 0.00261 -0.00051
Cu7 -0.03578 -0.00091 -0.00030
Cu8 0.00096 -0.00368 0.00203
Cu9 -0.00163 -0.00023 -0.00330
Cu10 -0.01999 -0.00074 -0.00207
Cu11 -0.00021 0.00019 0.00059
Cu12 -0.00127 0.00355 0.00407

Cu1 moved by -0.00146 0.01493 -0.00002
O1 0.00005 -0.00141 0.00021
O2 -0.00001 -0.00629 0.00473
O3 -0.00028 0.11821 0.03003
O4 0.00004 -0.00090 0.00053
O5 0.00008 -0.00092 -0.00162
O6 0.00008 -0.00121 -0.00180
O7 0.00048 0.00121 -0.00044
O8 -0.00010 -0.00267 -0.00070
O9 0.00004 0.00100 0.00066
O10 -0.00009 -0.00424 -0.00719
O11 0.00013 0.00410 -0.00596
O12 -0.00008 0.00202 0.00060
O13 0.00003 -0.00149 0.00131
O14 0.00058 -0.00156 -0.00204
O15 -0.00012 0.00120 0.00036
O16 0.00003 -0.00530 -0.00186
O17 -0.00003 -0.00061 -0.00010
O18 -0.00001 0.00001 0.00202
O19 -0.00022 0.01521 0.00687
O20 -0.00003 0.00275 -0.00037
O21 0.00003 -0.00113 0.00264
O22 0.00028 -0.00046 -0.00050
O23 0.00018 -0.00031 0.00266
O24 -0.00015 -0.00114 0.00345
Na1 -0.00001 0.00138 0.00070
Na2 0.00004 -0.00344 -0.00071
Na3 -0.00020 -0.00068 0.00194
Na4 0.00004 0.00159 0.00223
Na5 -0.00007 -0.00335 -0.00001
Na6 -0.00002 0.00204 0.00075
Na7 0.00012 -0.00162 -0.00272
Na8 -0.00003 0.00123 0.00035
Na9 -0.00010 -0.00006 -0.00053
Na10 0.00009 0.00056 0.00008
Na11 -0.00011 0.00223 -0.00005
Na12 0.00006 -0.00292 -0.00165
Fe1 -0.00010 0.00005 0.00003
Fe2 0.00003 0.01885 0.02020
Fe3 -0.00007 0.00189 0.00015
Fe4 -0.00012 0.00149 0.00218
Fe5 0.00010 -0.00041 0.00006
Fe6 -0.00009 0.00020 0.00606
Fe7 0.00002 0.00082 -0.00718
Fe8 -0.00047 0.00155 -0.00169
Fe9 0.00002 -0.00022 0.00073
Fe10 -0.00003 0.01304 -0.02193
Fe11 -0.00005 -0.00133 -0.00076
Fe12 0.00013 -0.00355 -0.00082
Cu1 0.00838 -0.20532 -0.02839
Cu2 0.00000 0.00093 0.00371
Cu3 -0.00040 0.00162 -0.00323
Cu4 -0.00029 0.00646 -0.00668
Cu5 -0.00221 -0.00728 -0.00845
Cu6 -0.00007 0.00375 0.00073
Cu7 -0.00310 0.05901 0.01167
Cu8 0.00010 -0.00371 0.00266
Cu9 -0.00008 0.00411 0.00451
Cu10 -0.00205 -0.00757 -0.01191
Cu11 -0.00006 0.00048 0.00047
Cu12 -0.00029 0.00213 0.00402

Cu1 moved by 0.00146 -0.01493 0.00002
O1 0.00005 0.00106 0.00262
O2 0.00017 0.00683 -0.00235
O3 0.00019 -0.10716 -0.02203
O4 0.00004 0.00160 0.00218
O5 0.00008 0.00304 -0.00013
O6 0.00009 -0.00246 0.00331
O7 0.00049 -0.00335 0.00180
O8 -0.00010 -0.00079 0.00002
O9 0.00004 0.00239 0.00229
O10 -0.00006 0.00071 0.00763
O11 0.00032 -0.01007 0.00383
O12 -0.00008 0.00403 0.00227
O13 0.00004 0.00112 0.00019
O14 0.00057 -0.00180 -0.00075
O15 -0.00010 -0.00172 0.00069
O16 -0.00004 -0.00187 -0.00188
O17 -0.00002 0.00105 0.00026
O18 -0.00004 0.00250 -0.00584
O19 0.00000 0.00068 -0.00563
O20 0.00003 0.00451 0.00076
O21 0.00004 0.00308 0.00202
O22 0.00022 -0.00013 -0.00238
O23 0.00016 -0.00431 -0.00003
O24 -0.00015 0.00097 0.00245
Na1 0.00000 0.00010 -0.00087
Na2 0.00004 -0.00523 -0.00137
Na3 -0.00020 0.00165 0.00189
Na4 0.00005 -0.00141 -0.00039
Na5 -0.00007 -0.00394 -0.00109
Na6 -0.00001 -0.00303 -0.00031
Na7 0.00008 -0.00342 -0.00185
Na8 -0.00003 -0.00202 0.00168
Na9 -0.00011 0.00195 0.00040
Na10 0.00009 -0.00109 0.00061
Na11 -0.00011 0.00117 -0.00046
Na12 0.00007 -0.00414 -0.00173
Fe1 -0.00010 -0.00186 -0.00273
Fe2 0.00011 -0.01003 -0.02069
Fe3 -0.00007 -0.00109 -0.00251
Fe4 -0.00017 0.00432 -0.00112
Fe5 0.00009 -0.00379 0.00033
Fe6 -0.00012 0.00638 -0.00606
Fe7 0.00001 -0.00241 -0.00460
Fe8 -0.00039 0.00251 -0.00102
Fe9 0.00001 -0.00258 0.00102
Fe10 -0.00003 -0.01337 0.01639
Fe11 -0.00006 -0.00279 -0.00215
Fe12 0.00015 -0.00209 0.00677
Cu1 -0.00876 0.19990 0.02473
Cu2 0.00002 0.00142 0.00205
Cu3 -0.00031 0.00435 -0.00120
Cu4 0.00001 -0.00556 0.00486
Cu5 0.00190 0.00424 0.00827
Cu6 0.00010 0.00150 -0.00178
Cu7 0.00405 -0.06162 -0.01260
Cu8 -0.00008 -0.00363 0.00142
Cu9 0.00025 -0.00474 -0.01142
Cu10 0.00180 0.00565 0.00929
Cu11 -0.00003 -0.00010 0.00078
Cu12 -0.00008 0.00493 0.00415

Cu1 moved by -0.00005 -0.00382 0.01450
O1 0.00005 -0.00005 0.00139
O2 0.00008 0.00030 0.00046
O3 -0.00015 -0.00478 0.00088
O4 0.00004 0.00036 0.00111
O5 0.00008 0.00118 -0.00107
O6 0.00008 -0.00186 0.00109
O7 0.00050 -0.00099 0.00087
O8 -0.00010 -0.00167 -0.00036
O9 0.00004 0.00158 0.00132
O10 -0.00007 -0.00128 0.00107
O11 0.00024 -0.00091 0.00295
O12 -0.00008 0.00301 0.00134
O13 0.00004 -0.00005 0.00069
O14 0.00058 -0.00170 -0.00113
O15 -0.00010 -0.00024 0.00083
O16 0.00000 -0.00169 -0.00157
O17 -0.00002 0.00003 0.00058
O18 -0.00002 0.00111 -0.00196
O19 -0.00010 0.00269 0.00255
O20 0.00001 0.00195 0.00031
O21 0.00003 0.00110 0.00207
O22 0.00026 -0.00051 -0.00103
O23 0.00017 -0.00244 0.00161
O24 -0.00015 -0.00028 0.00264
Na1 0.00000 0.00071 -0.00016
Na2 0.00004 -0.00444 -0.00087
Na3 -0.00020 0.00046 0.00187
Na4 0.00005 -0.00006 0.00089
Na5 -0.00007 -0.00350 -0.00068
Na6 -0.00001 -0.00064 0.00037
Na7 0.00010 -0.00241 -0.00229
Na8 -0.00003 -0.00040 0.00111
Na9 -0.00011 0.00088 -0.00012
Na10 0.00009 -0.00024 0.00027
Na11 -0.00011 0.00175 -0.00039
Na12 0.00006 -0.00352 -0.00145
Fe1 -0.00010 -0.00096 -0.00124
Fe2 0.00006 0.00556 -0.00072
Fe3 -0.00007 0.00023 -0.00099
Fe4 -0.00015 0.00305 0.00015
Fe5 0.00009 -0.00214 0.00053
Fe6 -0.00011 0.00401 0.00005
Fe7 0.00001 -0.00092 -0.00516
Fe8 -0.00046 0.00203 -0.00172
Fe9 0.00001 -0.00108 -0.00029
Fe10 -0.00004 -0.00369 -0.00122
Fe11 -0.00006 -0.00170 -0.00128
Fe12 0.00014 -0.00293 0.00256
Cu1 0.00026 0.02798 -0.08112
Cu2 0.00000 0.00099 0.00271
Cu3 -0.00036 0.00270 -0.00035
Cu4 -0.00014 -0.00314 0.00150
Cu5 -0.00012 -0.00934 0.03612
Cu6 0.00002 0.00314 0.00049
Cu7 0.00013 -0.00296 -0.00631
Cu8 -0.00001 -0.00283 0.00016
Cu9 0.00010 0.00310 0.00126
Cu10 -0.00016 -0.00731 0.03283
Cu11 -0.00005 0.00026 0.00166
Cu12 -0.00018 0.00256 0.00513

Cu1 moved by 0.00005 0.00382 -0.01450
O1 0.00005 -0.00030 0.00143
O2 0.00009 0.00031 0.00193
O3 -0.00012 0.00382 0.00429
O4 0.00004 0.00034 0.00159
O5 0.00008 0.00094 -0.00067
O6 0.00009 -0.00183 0.00041
O7 0.00047 -0.00116 0.00048
O8 -0.00010 -0.00177 -0.00031
O9 0.00004 0.00181 0.00163
O10 -0.00007 -0.00224 -0.00060
O11 0.00021 -0.00509 -0.00505
O12 -0.00008 0.00304 0.00153
O13 0.00003 -0.00033 0.00081
O14 0.00057 -0.00166 -0.00168
O15 -0.00012 -0.00028 0.00020
O16 -0.00002 -0.00553 -0.00219
O17 -0.00003 0.00040 -0.00043
O18 -0.00002 0.00139 -0.00186
O19 -0.00011 0.01328 -0.00133
O20 -0.00001 0.00531 0.00004
O21 0.00003 0.00085 0.00261
O22 0.00024 -0.00008 -0.00187
O23 0.00017 -0.00221 0.00098
O24 -0.00015 0.00012 0.00327
Na1 0.00000 0.00077 -0.00001
Na2 0.00004 -0.00423 -0.00121
Na3 -0.00020 0.00050 0.00198
Na4 0.00005 0.00026 0.00096
Na5 -0.00007 -0.00383 -0.00042
Na6 -0.00001 -0.00035 0.00007
Na7 0.00010 -0.00265 -0.00230
Na8 -0.00003 -0.00038 0.00091
Na9 -0.00011 0.00102 -0.00002
Na10 0.00009 -0.00029 0.00042
Na11 -0.00011 0.00166 -0.00012
Na12 0.00007 -0.00355 -0.00194
Fe1 -0.00010 -0.00086 -0.00146
Fe2 0.00009 0.00296 -0.00015
Fe3 -0.00007 0.00056 -0.00138
Fe4 -0.00014 0.00277 0.00094
Fe5 0.00009 -0.00206 -0.00016
Fe6 -0.00011 0.00262 -0.00006
Fe7 0.00001 -0.00066 -0.00664
Fe8 -0.00040 0.00205 -0.00097
Fe9 0.00002 -0.00172 0.00205
Fe10 -0.00003 0.00310 -0.00415
Fe11 -0.00006 -0.00242 -0.00162
Fe12 0.00014 -0.00271 0.00344
Cu1 -0.00001 -0.02393 0.07985
Cu2 0.00001 0.00133 0.00305
Cu3 -0.00035 0.00333 -0.00407
Cu4 -0.00013 0.00414 -0.00355
Cu5 -0.00025 0.00562 -0.03402
Cu6 0.00002 0.00212 -0.00149
Cu7 0.00035 0.00361 0.00608
Cu8 0.00003 -0.00458 0.00395
Cu9 0.00009 -0.00381 -0.00815
Cu10 -0.00003 0.00583 -0.03775
Cu11 -0.00005 0.00008 -0.00040
Cu12 -0.00018 0.00459 0.00311

Cu2 moved by 0.01500 0.00000 0.00000
O1 0.00006 -0.00017 0.00141
O2 0.00010 0.00028 0.00120
O3 -0.00011 -0.00001 0.00260
O4 0.00006 0.00035 0.00134
O5 0.00009 0.00107 -0.00088
O6 0.00005 -0.00183 0.00075
O7 0.00137 -0.00105 0.00067
O8 -0.00008 -0.00170 -0.00033
O9 0.00004 0.00170 0.00148
O10 -0.00009 -0.00175 0.00020
O11 -0.00031 -0.00295 -0.00109
O12 -0.00009 0.00302 0.00143
O13 0.00003 -0.00018 0.00076
O14 0.00061 -0.00167 -0.00139
O15 -0.00010 -0.00026 0.00053
O16 0.00000 -0.00358 -0.00187
O17 -0.00002 0.00022 0.00008
O18 -0.00002 0.00125 -0.00190
O19 -0.00012 0.00793 0.00064
O20 0.00002 0.00364 0.00020
O21 0.00004 0.00098 0.00234
O22 0.00025 -0.00029 -0.00144
O23 0.00018 -0.00231 0.00131
O24 -0.00015 -0.00008 0.00295
Na1 0.00000 0.00073 -0.00008
Na2 0.00003 -0.00433 -0.00103
Na3 0.00010 0.00045 0.00183
Na4 0.00005 0.00009 0.00093
Na5 0.00510 -0.00394 -0.00057
Na6 -0.00001 -0.00049 0.00022
Na7 0.00009 -0.00252 -0.00229
Na8 -0.00003 -0.00039 0.00101
Na9 -0.00010 0.00094 -0.00007
Na10 0.00009 -0.00027 0.00034
Na11 -0.00011 0.00170 -0.00026
Na12 0.00006 -0.00352 -0.00169
Fe1 -0.00010 -0.00091 -0.00134
Fe2 0.00006 0.00425 -0.00033
Fe3 -0.00007 0.00039 -0.00117
Fe4 -0.00021 0.00290 0.00051
Fe5 0.00008 -0.00211 0.00018
Fe6 -0.00015 0.00327 0.00001
Fe7 0.00001 -0.00080 -0.00590
Fe8 -0.00043 0.00203 -0.00136
Fe9 0.00002 -0.00141 0.00087
Fe10 -0.00003 -0.00030 -0.00274
Fe11 -0.00006 -0.00206 -0.00146
Fe12 0.00014 -0.00283 0.00298
Cu1 0.00024 0.00137 -0.00066
Cu2 -0.08644 -0.00026 0.00352
Cu3 0.04053 0.00447 -0.00176
Cu4 0.03822 0.00096 -0.00214
Cu5 0.00013 -0.00165 -0.00003
Cu6 -0.00007 0.00263 -0.00053
Cu7 0.00118 0.00017 -0.00011
Cu8 -0.00002 -0.00368 0.00205
Cu9 0.00036 -0.00026 -0.00326
Cu10 -0.00016 -0.00094 -0.00140
Cu11 -0.00005 0.00019 0.00064
Cu12 -0.00022 0.00354 0.00409

Cu2 moved by -0.01500 0.00000 0.00000
O1 0.00005 -0.00018 0.00141
O2 0.00007 0.00028 0.00121
O3 -0.00016 0.00000 0.00260
O4 0.00002 0.00034 0.00135
O5 0.00007 0.00106 -0.00088
O6 0.00012 -0.00185 0.00076
O7 -0.00040 -0.00106 0.00071
O8 -0.00012 -0.00172 -0.00034
O9 0.00004 0.00169 0.00148
O10 -0.00006 -0.00176 0.00021
O11 0.00076 -0.00297 -0.00104
O12 -0.00008 0.00302 0.00144
O13 0.00004 -0.00019 0.00075
O14 0.00054 -0.00168 -0.00141
O15 -0.00012 -0.00025 0.00051
O16 -0.00002 -0.00358 -0.00187
O17 -0.00003 0.00022 0.00008
O18 -0.00002 0.00125 -0.00190
O19 -0.00009 0.00793 0.00064
O20 -0.00002 0.00364 0.00020
O21 0.00003 0.00097 0.00233
O22 0.00025 -0.00029 -0.00145
O23 0.00016 -0.00230 0.00131
O24 -0.00016 -0.00008 0.00295
Na1 0.00000 0.00074 -0.00008
Na2 0.00005 -0.00433 -0.00104
Na3 -0.00049 0.00053 0.00204
Na4 0.00005 0.00010 0.00092
Na5 -0.00523 -0.00363 -0.00054
Na6 -0.00001 -0.00049 0.00022
Na7 0.00010 -0.00253 -0.00229
Na8 -0.00003 -0.00039 0.00101
Na9 -0.00011 0.00094 -0.00007
Na10 0.00009 -0.00027 0.00034
Na11 -0.00011 0.00170 -0.00025
Na12 0.00007 -0.00352 -0.00170
Fe1 -0.00010 -0.00090 -0.00135
Fe2 0.00009 0.00425 -0.00035
Fe3 -0.00007 0.00041 -0.00117
Fe4 -0.00008 0.00291 0.00055
Fe5 0.00011 -0.00210 0.00020
Fe6 -0.00006 0.00330 -0.00003
Fe7 0.00001 -0.00080 -0.00589
Fe8 -0.00043 0.00203 -0.00134
Fe9 0.00001 -0.00141 0.00087
Fe10 -0.00005 -0.00030 -0.00273
Fe11 -0.00005 -0.00206 -0.00146
Fe12 0.00014 -0.00283 0.00298
Cu1 0.00002 0.00137 -0.00066
Cu2 0.08645 -0.00026 0.00392
Cu3 -0.04124 0.00405 -0.00199
Cu4 -0.03849 0.00108 -0.00263
Cu5 -0.00051 -0.00169 -0.00003
Cu6 0.00011 0.00263 -0.00052
Cu7 -0.00071 0.00017 -0.00011
Cu8 0.00004 -0.00368 0.00205
Cu9 -0.00017 -0.00025 -0.00326
Cu10 -0.00004 -0.00095 -0.00141
Cu11 -0.00004 0.00019 0.00064
Cu12 -0.00014 0.00354 0.00409

Cu2 moved by -0.00146 0.01493 -0.00002
O1 0.00005 0.00086 0.00035
O2 0.00008 0.00083 0.00160
O3 -0.00014 0.00064 0.00295
O4 0.00004 0.00359 -0.00048
O5 0.00008 0.00214 -0.00059
O6 0.00009 -0.00130 0.00043
O7 0.00046 0.00307 0.00167
O8 -0.00010 0.00233 0.00209
O9 0.00004 0.00199 0.00050
O10 -0.00007 -0.00120 0.00028
O11 0.00029 -0.00210 -0.00048
O12 -0.00009 0.00228 0.00013
O13 0.00004 -0.00028 0.00151
O14 0.00058 -0.00122 -0.00138
O15 -0.00011 0.00066 0.00048
O16 -0.00001 -0.00444 -0.00164
O17 -0.00002 0.00023 0.00000
O18 -0.00002 0.00160 -0.00153
O19 -0.00011 0.00811 0.00081
O20 0.00000 0.00313 -0.00031
O21 0.00003 0.00139 0.00385
O22 0.00026 -0.00002 -0.00122
O23 0.00017 -0.00197 0.00158
O24 -0.00015 -0.00085 0.00451
Na1 0.00000 0.00034 0.00008
Na2 0.00005 -0.00541 0.00257
Na3 -0.00027 0.00061 0.00229
Na4 0.00005 -0.00051 0.00095
Na5 -0.00068 0.01348 -0.00017
Na6 -0.00001 -0.00113 -0.00005
Na7 0.00010 -0.00146 -0.00392
Na8 -0.00003 -0.00078 0.00066
Na9 -0.00010 0.00058 -0.00058
Na10 0.00009 -0.00047 0.00016
Na11 -0.00011 0.00147 -0.00026
Na12 0.00007 -0.00277 -0.00180
Fe1 -0.00010 -0.00187 0.00147
Fe2 0.00008 0.00395 -0.00097
Fe3 -0.00007 -0.00223 -0.00071
Fe4 -0.00014 0.00234 0.00107
Fe5 0.00009 -0.00313 -0.00274
Fe6 -0.00009 0.00390 0.00092
Fe7 0.00001 -0.00026 -0.00769
Fe8 -0.00046 0.00174 -0.00159
Fe9 0.00002 -0.00093 0.00060
Fe10 -0.00004 -0.00071 -0.00315
Fe11 -0.00005 -0.00200 -0.00054
Fe12 0.00014 -0.00315 0.00254
Cu1 0.00012 0.00112 -0.00092
Cu2 0.00869 -0.09764 0.00160
Cu3 -0.00442 0.06130 0.02047
Cu4 -0.00397 0.00332 -0.01952
Cu5 -0.00021 0.00972 -0.00760
Cu6 0.00003 0.00292 -0.00025
Cu7 0.00014 -0.00067 -0.00025
Cu8 0.00000 -0.00342 0.00228
Cu9 0.00006 -0.00074 -0.00362
Cu10 -0.00009 -0.00080 -0.00108
Cu11 -0.00005 0.00025 0.00071
Cu12 -0.00017 0.00362 0.00388

Cu2 moved by 0.00146 -0.01493 0.00002
O1 0.00005 -0.00123 0.00248
O2 0.00009 -0.00027 0.00082
O3 -0.00013 -0.00063 0.00227
O4 0.00004 -0.00293 0.00316
O5 0.00008 -0.00001 -0.00117
O6 0.00008 -0.00240 0.00109
O7 0.00051 -0.00524 -0.00028
O8 -0.00010 -0.00576 -0.00276
O9 0.00004 0.00139 0.00245
O10 -0.00007 -0.00233 0.00015
O11 0.00016 -0.00377 -0.00164
O12 -0.00008 0.00377 0.00275
O13 0.00003 -0.00010 -0.00002
O14 0.00057 -0.00215 -0.00144
O15 -0.00011 -0.00118 0.00054
O16 -0.00001 -0.00271 -0.00209
O17 -0.00002 0.00021 0.00016
O18 -0.00002 0.00090 -0.00227
O19 -0.00011 0.00776 0.00047
O20 0.00000 0.00413 0.00069
O21 0.00003 0.00055 0.00082
O22 0.00024 -0.00057 -0.00168
O23 0.00017 -0.00262 0.00103
O24 -0.00015 0.00066 0.00139
Na1 0.00000 0.00115 -0.00025
Na2 0.00004 -0.00326 -0.00465
Na3 -0.00013 0.00035 0.00158
Na4 0.00005 0.00071 0.00090
Na5 0.00060 -0.02145 -0.00097
Na6 -0.00001 0.00015 0.00049
Na7 0.00009 -0.00362 -0.00071
Na8 -0.00003 0.00000 0.00137
Na9 -0.00011 0.00131 0.00046
Na10 0.00010 -0.00005 0.00053
Na11 -0.00011 0.00194 -0.00024
Na12 0.00006 -0.00429 -0.00159
Fe1 -0.00010 0.00008 -0.00418
Fe2 0.00007 0.00457 0.00027
Fe3 -0.00006 0.00304 -0.00162
Fe4 -0.00015 0.00350 0.00003
Fe5 0.00009 -0.00108 0.00311
Fe6 -0.00012 0.00270 -0.00098
Fe7 0.00001 -0.00133 -0.00409
Fe8 -0.00040 0.00233 -0.00109
Fe9 0.00001 -0.00187 0.00114
Fe10 -0.00004 0.00011 -0.00232
Fe11 -0.00006 -0.00212 -0.00237
Fe12 0.00014 -0.00252 0.00343
Cu1 0.00013 0.00161 -0.00044
Cu2 -0.00814 0.09728 0.00372
Cu3 0.00323 -0.05243 -0.02393
Cu4 0.00359 -0.00206 0.01723
Cu5 -0.00015 -0.01228 0.00696
Cu6 0.00001 0.00234 -0.00079
Cu7 0.00033 0.00097 0.00006
Cu8 0.00002 -0.00394 0.00181
Cu9 0.00012 0.00025 -0.00290
Cu10 -0.00011 -0.00110 -0.00173
Cu11 -0.00005 0.00012 0.00055
Cu12 -0.00019 0.00347 0.00430

Cu2 moved by -0.00005 -0.00382 0.01450
O1 0.00005 -0.00049 0.00170
O2 0.00009 0.00017 0.00116
O3 -0.00013 0.00041 0.00267
O4 0.00004 -0.00189 0.00185
O5 0.00008 0.00098 -0.00127
O6 0.00008 -0.00177 0.00063
O7 0.00048 0.00088 0.00093
O8 -0.00010 -0.00126 -0.00147
O9 0.00004 0.00173 0.00166
O10 -0.00007 -0.00195 0.00016
O11 0.00024 -0.00432 -0.00084
O12 -0.00008 0.00410 0.00188
O13 0.00003 -0.00007 0.00075
O14 0.00058 -0.00165 -0.00133
O15 -0.00008 -0.00037 0.00140
O16 -0.00001 -0.00327 -0.00167
O17 -0.00002 0.00022 0.00025
O18 -0.00002 0.00115 -0.00183
O19 -0.00010 0.00770 0.00089
O20 0.00001 0.00313 0.00002
O21 0.00003 0.00100 0.00207
O22 0.00026 -0.00028 -0.00127
O23 0.00017 -0.00207 0.00120
O24 -0.00015 0.00017 0.00296
Na1 0.00000 0.00076 -0.00013
Na2 0.00004 -0.00237 -0.00395
Na3 -0.00034 0.00015 0.00117
Na4 0.00005 0.00020 0.00097
Na5 -0.00006 -0.00732 0.00007
Na6 -0.00001 -0.00042 0.00030
Na7 0.00010 -0.00314 -0.00258
Na8 -0.00003 -0.00038 0.00105
Na9 -0.00011 0.00160 0.00052
Na10 0.00009 -0.00029 0.00031
Na11 -0.00011 0.00168 -0.00031
Na12 0.00006 -0.00441 -0.00101
Fe1 -0.00010 -0.00070 -0.00273
Fe2 0.00007 0.00455 -0.00035
Fe3 -0.00007 0.00124 -0.00017
Fe4 -0.00014 0.00248 0.00022
Fe5 0.00009 -0.00239 0.00075
Fe6 -0.00011 0.00320 0.00072
Fe7 0.00001 -0.00106 -0.00574
Fe8 -0.00045 0.00202 -0.00156
Fe9 0.00002 -0.00148 0.00049
Fe10 -0.00004 -0.00004 -0.00262
Fe11 -0.00006 -0.00220 -0.00141
Fe12 0.00014 -0.00270 0.00273
Cu1 0.00012 0.00224 -0.00057
Cu2 0.00011 0.02451 -0.05443
Cu3 -0.00044 0.00177 -0.00565
Cu4 -0.00002 -0.00838 0.05466
Cu5 -0.00020 -0.01171 0.00448
Cu6 0.00002 0.00248 -0.00038
Cu7 0.00024 -0.00146 0.00287
Cu8 0.00001 -0.00359 0.00125
Cu9 0.00009 0.00079 -0.00344
Cu10 -0.00010 -0.00116 -0.00172
Cu11 -0.00005 0.00001 -0.00010
Cu12 -0.00018 0.00336 0.00372

Cu2 moved by 0.00005 0.00382 -0.01450
O1 0.00005 0.00014 0.00112
O2 0.00008 0.00041 0.00125
O3 -0.00014 -0.00037 0.00254
O4 0.00004 0.00257 0.00084
O5 0.00008 0.00115 -0.00049
O6 0.00009 -0.00191 0.00088
O7 0.00049 -0.00305 0.00043
O8 -0.00010 -0.00214 0.00080
O9 0.00004 0.00166 0.00129
O10 -0.00007 -0.00157 0.00026
O11 0.00022 -0.00161 -0.00133
O12 -0.00009 0.00195 0.00099
O13 0.00004 -0.00030 0.00076
O14 0.00057 -0.00171 -0.00147
O15 -0.00014 -0.00014 -0.00035
O16 -0.00001 -0.00389 -0.00207
O17 -0.00002 0.00022 -0.00009
O18 -0.00002 0.00135 -0.00198
O19 -0.00011 0.00818 0.00038
O20 0.00000 0.00413 0.00036
O21 0.00003 0.00095 0.00260
O22 0.00024 -0.00031 -0.00162
O23 0.00017 -0.00254 0.00141
O24 -0.00015 -0.00035 0.00294
Na1 0.00000 0.00072 -0.00003
Na2 0.00005 -0.00627 0.00187
Na3 -0.00006 0.00084 0.00274
Na4 0.00005 -0.00001 0.00088
Na5 -0.00007 0.00012 -0.00119
Na6 -0.00001 -0.00057 0.00014
Na7 0.00010 -0.00193 -0.00205
Na8 -0.00003 -0.00041 0.00097
Na9 -0.00010 0.00030 -0.00066
Na10 0.00009 -0.00024 0.00038
Na11 -0.00011 0.00173 -0.00020
Na12 0.00007 -0.00265 -0.00238
Fe1 -0.00010 -0.00110 0.00003
Fe2 0.00007 0.00396 -0.00034
Fe3 -0.00007 -0.00044 -0.00217
Fe4 -0.00015 0.00333 0.00084
Fe5 0.00009 -0.00183 -0.00037
Fe6 -0.00011 0.00336 -0.00074
Fe7 0.00001 -0.00054 -0.00604
Fe8 -0.00041 0.00205 -0.00115
Fe9 0.00001 -0.00133 0.00125
Fe10 -0.00004 -0.00056 -0.00284
Fe11 -0.00006 -0.00192 -0.00150
Fe12 0.00014 -0.00295 0.00324
Cu1 0.00014 0.00050 -0.00078
Cu2 -0.00009 -0.02315 0.06360
Cu3 -0.00027 0.00381 0.00101
Cu4 -0.00025 0.01056 -0.05993
Cu5 -0.00018 0.00902 -0.00482
Cu6 0.00002 0.00279 -0.00067
Cu7 0.00023 0.00177 -0.00306
Cu8 0.00001 -0.00379 0.00284
Cu9 0.00009 -0.00128 -0.00308
Cu10 -0.00010 -0.00075 -0.00108
Cu11 -0.00005 0.00036 0.00135
Cu12 -0.00018 0.00375 0.00449

Cu3 moved by 0.01500 0.00000 0.00000
O1 0.00005 -0.00018 0.00142
O2 0.00005 0.00029 0.00119
O3 -0.00019 0.00000 0.00259
O4 0.00003 0.00033 0.00135
O5 0.00008 0.00106 -0.00088
O6 0.00058 -0.00187 0.00080
O7 0.00767 -0.00058 0.00144
O8 -0.00009 -0.00171 -0.00034
O9 0.00004 0.00168 0.00148
O10 -0.00042 -0.00174 0.00023
O11 -0.00062 -0.00283 -0.00114
O12 -0.00008 0.00302 0.00144
O13 0.00003 -0.00019 0.00074
O14 0.00065 -0.00173 -0.00143
O15 -0.00006 -0.00025 0.00047
O16 -0.00002 -0.00358 -0.00187
O17 -0.00002 0.00021 0.00007
O18 -0.00002 0.00125 -0.00191
O19 -0.00012 0.00793 0.00063
O20 0.00001 0.00363 0.00019
O21 0.00003 0.00098 0.00233
O22 0.00025 -0.00029 -0.00147
O23 0.00019 -0.00227 0.00130
O24 -0.00015 -0.00009 0.00295
Na1 0.00000 0.00075 -0.00009
Na2 0.00002 -0.00432 -0.00104
Na3 -0.00330 0.00024 0.00272
Na4 0.00005 0.00010 0.00092
Na5 0.00022 -0.00366 -0.00054
Na6 -0.00001 -0.00049 0.00022
Na7 0.00001 -0.00252 -0.00229
Na8 -0.00003 -0.00039 0.00102
Na9 -0.00010 0.00093 -0.00006
Na10 0.00009 -0.00026 0.00035
Na11 -0.00011 0.00171 -0.00024
Na12 0.00006 -0.00352 -0.00170
Fe1 -0.00010 -0.00089 -0.00136
Fe2 -0.00015 0.00422 -0.00030
Fe3 -0.00006 0.00040 -0.00118
Fe4 -0.00100 0.00296 0.00053
Fe5 0.00009 -0.00210 0.00019
Fe6 -0.00243 0.00342 -0.00018
Fe7 0.00002 -0.00080 -0.00588
Fe8 -0.00043 0.00206 -0.00133
Fe9 0.00002 -0.00140 0.00088
Fe10 -0.00003 -0.00031 -0.00271
Fe11 -0.00006 -0.00205 -0.00145
Fe12 0.00014 -0.00284 0.00299
Cu1 0.00059 0.00137 -0.00068
Cu2 0.04089 0.00008 0.00259
Cu3 -0.06810 0.00343 -0.00287
Cu4 0.00197 0.00078 -0.00114
Cu5 0.02369 -0.00151 -0.00048
Cu6 0.00001 0.00263 -0.00052
Cu7 0.00049 0.00015 -0.00009
Cu8 0.00003 -0.00368 0.00205
Cu9 0.00015 -0.00026 -0.00325
Cu10 -0.00012 -0.00094 -0.00140
Cu11 -0.00010 0.00019 0.00063
Cu12 -0.00022 0.00354 0.00408

Cu3 moved by -0.01500 0.00000 0.00000
O1 0.00006 -0.00017 0.00140
O2 0.00012 0.00026 0.00124
O3 -0.00008 -0.00001 0.00264
O4 0.00005 0.00035 0.00134
O5 0.00008 0.00106 -0.00088
O6 -0.00041 -0.00177 0.00066
O7 -0.00671 -0.00191 -0.00055
O8 -0.00012 -0.00173 -0.00034
O9 0.00004 0.00171 0.00148
O10 0.00028 -0.00180 0.00017
O11 0.00107 -0.00320 -0.00095
O12 -0.00008 0.00302 0.00143
O13 0.00004 -0.00018 0.00077
O14 0.00051 -0.00159 -0.00133
O15 -0.00016 -0.00027 0.00060
O16 0.00000 -0.00358 -0.00186
O17 -0.00003 0.00023 0.00009
O18 -0.00002 0.00125 -0.00188
O19 -0.00010 0.00796 0.00066
O20 0.00000 0.00365 0.00021
O21 0.00003 0.00097 0.00234
O22 0.00025 -0.00030 -0.00140
O23 0.00015 -0.00235 0.00133
O24 -0.00015 -0.00006 0.00295
Na1 -0.00001 0.00072 -0.00008
Na2 0.00007 -0.00434 -0.00103
Na3 0.00288 0.00078 0.00099
Na4 0.00005 0.00010 0.00094
Na5 -0.00035 -0.00368 -0.00055
Na6 -0.00001 -0.00048 0.00022
Na7 0.00019 -0.00253 -0.00228
Na8 -0.00003 -0.00039 0.00101
Na9 -0.00011 0.00096 -0.00008
Na10 0.00009 -0.00027 0.00033
Na11 -0.00011 0.00169 -0.00027
Na12 0.00007 -0.00353 -0.00170
Fe1 -0.00010 -0.00091 -0.00134
Fe2 0.00029 0.00433 -0.00044
Fe3 -0.00007 0.00040 -0.00117
Fe4 0.00071 0.00283 0.00052
Fe5 0.00010 -0.00210 0.00020
Fe6 0.00222 0.00304 0.00032
Fe7 0.00001 -0.00080 -0.00591
Fe8 -0.00043 0.00201 -0.00140
Fe9 0.00001 -0.00141 0.00086
Fe10 -0.00004 -0.00030 -0.00279
Fe11 -0.00006 -0.00207 -0.00146
Fe12 0.00014 -0.00281 0.00296
Cu1 -0.00034 0.00137 -0.00067
Cu2 -0.04088 -0.00024 0.00240
Cu3 0.06743 0.00533 0.00124
Cu4 -0.00224 0.00066 -0.00123
Cu5 -0.02406 -0.00152 -0.00117
Cu6 0.00003 0.00263 -0.00053
Cu7 -0.00001 0.00020 -0.00013
Cu8 -0.00001 -0.00368 0.00205
Cu9 0.00003 -0.00025 -0.00327
Cu10 -0.00008 -0.00096 -0.00142
Cu11 0.00001 0.00019 0.00064
Cu12 -0.00015 0.00356 0.00411

Cu3 moved by -0.00146 0.01493 -0.00002
O1 0.00005 -0.00243 0.00139
O2 0.00009 -0.00036 0.00355
O3 -0.00014 0.00232 0.00663
O4 0.00004 -0.00204 0.00136
O5 0.00008 -0.00055 -0.00086
O6 0.00008 -0.00694 0.00032
O7 0.00072 0.04497 0.05128
O8 -0.00011 -0.00333 -0.00095
O9 0.00004 -0.00026 0.00077
O10 -0.00001 -0.00498 0.00381
O11 0.00041 0.00253 0.00574
O12 -0.00009 0.00185 0.00136
O13 0.00003 -0.00100 0.00047
O14 0.00054 -0.00418 -0.00634
O15 -0.00026 0.00355 -0.00512
O16 -0.00001 -0.00535 -0.00247
O17 -0.00003 -0.00103 -0.00108
O18 -0.00002 0.00156 -0.00228
O19 -0.00011 0.01072 0.00112
O20 0.00000 0.00327 -0.00061
O21 0.00003 0.00013 0.00223
O22 0.00016 0.00022 -0.00428
O23 0.00014 -0.00024 -0.00008
O24 -0.00015 -0.00036 0.00296
Na1 -0.00001 0.00315 0.00068
Na2 0.00005 -0.00317 -0.00134
Na3 -0.00019 -0.00402 -0.00469
Na4 0.00005 0.00218 0.00077
Na5 -0.00009 -0.00293 -0.00025
Na6 -0.00001 0.00066 -0.00016
Na7 0.00011 -0.00216 -0.00168
Na8 -0.00003 0.00016 0.00104
Na9 -0.00010 -0.00072 0.00017
Na10 0.00010 0.00035 0.00101
Na11 -0.00011 0.00311 0.00119
Na12 0.00006 -0.00293 -0.00186
Fe1 -0.00010 0.00116 -0.00152
Fe2 0.00010 0.00766 -0.00931
Fe3 -0.00007 0.00252 -0.00122
Fe4 -0.00011 0.00935 0.01480
Fe5 0.00010 -0.00107 0.00046
Fe6 0.00020 0.03314 -0.00411
Fe7 0.00001 0.00001 -0.00615
Fe8 -0.00011 0.00169 0.00253
Fe9 0.00002 -0.00042 0.00231
Fe10 -0.00004 -0.00129 -0.00502
Fe11 -0.00005 -0.00077 -0.00051
Fe12 0.00015 -0.00476 0.00493
Cu1 0.00009 0.00001 -0.00135
Cu2 -0.00353 0.05661 0.01634
Cu3 0.00500 -0.12731 -0.06058
Cu4 -0.00033 0.00527 0.00477
Cu5 -0.00262 -0.01272 -0.01277
Cu6 0.00002 0.00379 -0.00072
Cu7 0.00022 -0.00006 -0.00162
Cu8 0.00002 -0.00405 0.00346
Cu9 0.00010 -0.00041 -0.00330
Cu10 -0.00010 -0.00330 -0.00178
Cu11 -0.00004 0.00038 0.00131
Cu12 -0.00017 0.00288 0.00523

Cu3 moved by 0.00146 -0.01493 0.00002
O1 0.00006 0.00210 0.00143
O2 0.00008 0.00092 -0.00115
O3 -0.00013 -0.00234 -0.00141
O4 0.00004 0.00276 0.00133
O5 0.00008 0.00269 -0.00090
O6 0.00010 0.00329 0.00114
O7 0.00042 -0.04488 -0.04612
O8 -0.00010 -0.00008 0.00029
O9 0.00004 0.00368 0.00218
O10 -0.00013 0.00147 -0.00343
O11 0.00005 -0.00831 -0.00807
O12 -0.00008 0.00422 0.00150
O13 0.00004 0.00063 0.00104
O14 0.00061 0.00086 0.00362
O15 0.00005 -0.00413 0.00620
O16 -0.00001 -0.00180 -0.00126
O17 -0.00002 0.00148 0.00125
O18 -0.00003 0.00094 -0.00151
O19 -0.00011 0.00514 0.00017
O20 0.00001 0.00400 0.00100
O21 0.00003 0.00183 0.00244
O22 0.00034 -0.00082 0.00142
O23 0.00020 -0.00438 0.00271
O24 -0.00015 0.00019 0.00295
Na1 0.00000 -0.00170 -0.00085
Na2 0.00004 -0.00550 -0.00074
Na3 -0.00022 0.00513 0.00852
Na4 0.00005 -0.00201 0.00108
Na5 -0.00004 -0.00436 -0.00082
Na6 -0.00001 -0.00165 0.00060
Na7 0.00009 -0.00289 -0.00292
Na8 -0.00003 -0.00095 0.00098
Na9 -0.00011 0.00263 -0.00030
Na10 0.00009 -0.00089 -0.00033
Na11 -0.00010 0.00028 -0.00171
Na12 0.00007 -0.00413 -0.00152
Fe1 -0.00010 -0.00299 -0.00116
Fe2 0.00005 0.00091 0.00863
Fe3 -0.00007 -0.00175 -0.00113
Fe4 -0.00018 -0.00353 -0.01375
Fe5 0.00009 -0.00314 -0.00009
Fe6 -0.00039 -0.02600 0.00427
Fe7 0.00001 -0.00161 -0.00565
Fe8 -0.00076 0.00239 -0.00528
Fe9 0.00001 -0.00240 -0.00058
Fe10 -0.00004 0.00070 -0.00046
Fe11 -0.00006 -0.00336 -0.00240
Fe12 0.00014 -0.00088 0.00101
Cu1 0.00017 0.00273 0.00003
Cu2 0.00402 -0.05710 -0.01155
Cu3 -0.00631 0.13323 0.05365
Cu4 0.00006 -0.00390 -0.00754
Cu5 0.00219 0.00925 0.01275
Cu6 0.00003 0.00147 -0.00032
Cu7 0.00025 0.00038 0.00144
Cu8 0.00000 -0.00331 0.00063
Cu9 0.00009 -0.00008 -0.00321
Cu10 -0.00010 0.00141 -0.00104
Cu11 -0.00006 -0.00001 -0.00004
Cu12 -0.00019 0.00422 0.00296

Cu3 moved by -0.00005 -0.00382 0.01450
O1 0.00005 -0.00053 0.00146
O2 0.00008 0.00096 0.00077
O3 -0.00013 0.00028 0.00149
O4 0.00004 0.00094 0.00145
O5 0.00008 0.00122 -0.00052
O6 0.00007 -0.00587 0.00460
O7 0.00112 0.02671 0.04019
O8 -0.00010 -0.00174 0.00016
O9 0.00004 0.00085 0.00092
O10 -0.00008 -0.00049 0.00221
O11 0.00012 -0.00236 0.00068
O12 -0.00008 0.00272 0.00098
O13 0.00003 -0.00037 0.00062
O14 0.00055 -0.00343 -0.00427
O15 -0.00022 0.00187 -0.00287
O16 -0.00001 -0.00389 -0.00207
O17 -0.00003 -0.00047 -0.00039
O18 -0.00002 0.00163 -0.00274
O19 -0.00011 0.00860 0.00005
O20 0.00001 0.00272 -0.00033
O21 0.00003 0.00108 0.00248
O22 0.00020 0.00011 -0.00334
O23 0.00015 -0.00121 0.00037
O24 -0.00015 -0.00023 0.00304
Na1 0.00000 0.00183 -0.00002
Na2 0.00004 -0.00443 -0.00056
Na3 0.00077 -0.00994 0.02577
Na4 0.00005 0.00027 0.00031
Na5 -0.00007 -0.00307 -0.00096
Na6 -0.00001 -0.00077 0.00011
Na7 0.00010 -0.00205 -0.00220
Na8 -0.00003 -0.00051 0.00115
Na9 -0.00010 0.00003 0.00052
Na10 0.00010 -0.00010 0.00073
Na11 -0.00011 0.00246 0.00051
Na12 0.00007 -0.00330 -0.00136
Fe1 -0.00010 -0.00066 -0.00089
Fe2 0.00007 0.00095 0.00181
Fe3 -0.00007 0.00025 -0.00181
Fe4 -0.00019 0.00922 0.01073
Fe5 0.00009 -0.00207 -0.00020
Fe6 -0.00015 0.00279 -0.01856
Fe7 0.00001 -0.00060 -0.00592
Fe8 -0.00022 0.00195 0.00115
Fe9 0.00002 -0.00085 0.00111
Fe10 -0.00003 -0.00103 -0.00171
Fe11 -0.00005 -0.00139 -0.00063
Fe12 0.00015 -0.00396 0.00462
Cu1 0.00012 0.00073 0.00111
Cu2 -0.00008 0.00838 0.00176
Cu3 -0.00190 -0.02061 -0.10923
Cu4 -0.00017 0.00252 0.00618
Cu5 0.00010 -0.00785 0.03949
Cu6 0.00002 0.00249 -0.00019
Cu7 0.00023 0.00128 0.00153
Cu8 0.00000 -0.00304 0.00163
Cu9 0.00008 -0.00031 -0.00381
Cu10 -0.00010 -0.00047 -0.00119
Cu11 -0.00005 0.00013 0.00008
Cu12 -0.00018 0.00270 0.00403

Cu3 moved by 0.00005 0.00382 -0.01450
O1 0.00006 0.00019 0.00136
O2 0.00009 -0.00040 0.00165
O3 -0.00014 -0.00027 0.00372
O4 0.00004 -0.00022 0.00125
O5 0.00008 0.00091 -0.00123
O6 0.00010 0.00224 -0.00314
O7 -0.00010 -0.02667 -0.03742
O8 -0.00010 -0.00170 -0.00082
O9 0.00004 0.00256 0.00204
O10 -0.00007 -0.00304 -0.00182
O11 0.00034 -0.00365 -0.00286
O12 -0.00008 0.00334 0.00188
O13 0.00004 0.00001 0.00088
O14 0.00060 0.00013 0.00155
O15 0.00000 -0.00243 0.00397
O16 -0.00001 -0.00325 -0.00165
O17 -0.00002 0.00092 0.00056
O18 -0.00002 0.00087 -0.00105
O19 -0.00011 0.00726 0.00124
O20 0.00000 0.00455 0.00072
O21 0.00003 0.00087 0.00219
O22 0.00031 -0.00071 0.00049
O23 0.00019 -0.00341 0.00227
O24 -0.00015 0.00006 0.00285
Na1 0.00000 -0.00037 -0.00014
Na2 0.00004 -0.00424 -0.00152
Na3 -0.00112 0.01065 -0.02087
Na4 0.00005 -0.00009 0.00155
Na5 -0.00006 -0.00422 -0.00014
Na6 -0.00001 -0.00021 0.00033
Na7 0.00010 -0.00301 -0.00238
Na8 -0.00003 -0.00027 0.00088
Na9 -0.00011 0.00188 -0.00066
Na10 0.00009 -0.00043 -0.00005
Na11 -0.00010 0.00093 -0.00103
Na12 0.00006 -0.00377 -0.00202
Fe1 -0.00010 -0.00117 -0.00180
Fe2 0.00007 0.00760 -0.00252
Fe3 -0.00007 0.00055 -0.00055
Fe4 -0.00010 -0.00342 -0.00973
Fe5 0.00009 -0.00213 0.00058
Fe6 -0.00006 0.00365 0.01878
Fe7 0.00001 -0.00100 -0.00586
Fe8 -0.00064 0.00213 -0.00389
Fe9 0.00001 -0.00197 0.00062
Fe10 -0.00004 0.00043 -0.00376
Fe11 -0.00006 -0.00274 -0.00228
Fe12 0.00014 -0.00168 0.00131
Cu1 0.00013 0.00200 -0.00245
Cu2 0.00009 -0.00563 0.00419
Cu3 0.00111 0.02425 0.10490
Cu4 -0.00010 -0.00144 -0.00909
Cu5 -0.00048 0.00509 -0.04191
Cu6 0.00002 0.00277 -0.00085
Cu7 0.00024 -0.00096 -0.00171
Cu8 0.00002 -0.00433 0.00245
Cu9 0.00010 -0.00017 -0.00271
Cu10 -0.00010 -0.00142 -0.00163
Cu11 -0.00005 0.00024 0.00119
Cu12 -0.00018 0.00440 0.00415

Cu4 moved by 0.01500 0.00000 0.00000
O1 0.00005 -0.00018 0.00141
O2 0.00006 0.00029 0.00121
O3 -0.00061 0.00002 0.00261
O4 0.00003 0.00034 0.00134
O5 0.00008 0.00106 -0.00088
O6 0.00008 -0.00184 0.00075
O7 -0.00005 -0.00104 0.00071
O8 -0.00004 -0.00172 -0.00035
O9 0.00004 0.00170 0.00148
O10 -0.00007 -0.00176 0.00021
O11 0.00204 -0.00298 -0.00109
O12 -0.00008 0.00302 0.00144
O13 0.00002 -0.00018 0.00076
O14 0.00057 -0.00167 -0.00140
O15 -0.00011 -0.00026 0.00052
O16 -0.00016 -0.00359 -0.00187
O17 -0.00003 0.00022 0.00008
O18 -0.00002 0.00125 -0.00190
O19 -0.00018 0.00794 0.00064
O20 -0.00005 0.00364 0.00020
O21 0.00004 0.00098 0.00233
O22 0.00025 -0.00029 -0.00144
O23 0.00010 -0.00231 0.00131
O24 -0.00014 -0.00007 0.00296
Na1 0.00000 0.00074 -0.00008
Na2 0.00002 -0.00433 -0.00104
Na3 -0.00013 0.00048 0.00192
Na4 0.00005 0.00009 0.00092
Na5 -0.00015 -0.00365 -0.00054
Na6 -0.00001 -0.00049 0.00022
Na7 0.00406 -0.00271 -0.00237
Na8 -0.00003 -0.00039 0.00101
Na9 -0.00011 0.00094 -0.00007
Na10 0.00009 -0.00027 0.00034
Na11 -0.00011 0.00170 -0.00025
Na12 0.00005 -0.00352 -0.00170
Fe1 -0.00010 -0.00090 -0.00135
Fe2 0.00010 0.00425 -0.00034
Fe3 -0.00007 0.00040 -0.00117
Fe4 -0.00010 0.00291 0.00054
Fe5 0.00009 -0.00211 0.00020
Fe6 -0.00019 0.00328 -0.00001
Fe7 0.00000 -0.00080 -0.00590
Fe8 -0.00043 0.00203 -0.00135
Fe9 0.00002 -0.00141 0.00087
Fe10 -0.00003 -0.00030 -0.00273
Fe11 -0.00005 -0.00206 -0.00146
Fe12 0.00016 -0.00283 0.00298
Cu1 0.00174 0.00138 -0.00068
Cu2 0.03836 0.00082 0.00432
Cu3 0.00175 0.00301 -0.00225
Cu4 -0.11235 -0.00006 -0.00211
Cu5 0.03741 -0.00051 0.00028
Cu6 0.00025 0.00263 -0.00052
Cu7 0.02687 0.00029 -0.00079
Cu8 0.00003 -0.00368 0.00205
Cu9 0.00113 -0.00025 -0.00327
Cu10 -0.00023 -0.00094 -0.00140
Cu11 0.00023 0.00019 0.00063
Cu12 -0.00008 0.00355 0.00409

Cu4 moved by -0.01500 0.00000 0.00000
O1 0.00006 -0.00018 0.00141
O2 0.00011 0.00028 0.00121
O3 0.00034 0.00001 0.00262
O4 0.00005 0.00034 0.00134
O5 0.00008 0.00106 -0.00088
O6 0.00009 -0.00184 0.00075
O7 0.00102 -0.00108 0.00067
O8 -0.00016 -0.00172 -0.00034
O9 0.00004 0.00169 0.00148
O10 -0.00008 -0.00176 0.00021
O11 -0.00158 -0.00294 -0.00106
O12 -0.00009 0.00302 0.00144
O13 0.00005 -0.00018 0.00075
O14 0.00059 -0.00168 -0.00140
O15 -0.00011 -0.00025 0.00052
O16 0.00014 -0.00359 -0.00187
O17 -0.00001 0.00022 0.00008
O18 -0.00002 0.00125 -0.00190
O19 -0.00003 0.00794 0.00064
O20 0.00006 0.00364 0.00020
O21 0.00003 0.00098 0.00233
O22 0.00025 -0.00029 -0.00144
O23 0.00024 -0.00230 0.00131
O24 -0.00016 -0.00008 0.00295
Na1 0.00000 0.00074 -0.00008
Na2 0.00007 -0.00433 -0.00103
Na3 -0.00027 0.00048 0.00193
Na4 0.00005 0.00010 0.00093
Na5 0.00002 -0.00366 -0.00054
Na6 -0.00001 -0.00049 0.00022
Na7 -0.00387 -0.00254 -0.00229
Na8 -0.00003 -0.00039 0.00101
Na9 -0.00010 0.00094 -0.00007
Na10 0.00009 -0.00027 0.00034
Na11 -0.00011 0.00170 -0.00025
Na12 0.00008 -0.00352 -0.00170
Fe1 -0.00010 -0.00090 -0.00135
Fe2 0.00004 0.00426 -0.00035
Fe3 -0.00007 0.00040 -0.00117
Fe4 -0.00019 0.00290 0.00054
Fe5 0.00010 -0.00210 0.00020
Fe6 -0.00002 0.00329 0.00000
Fe7 0.00002 -0.00080 -0.00590
Fe8 -0.00043 0.00203 -0.00135
Fe9 0.00001 -0.00141 0.00087
Fe10 -0.00004 -0.00030 -0.00274
Fe11 -0.00006 -0.00206 -0.00146
Fe12 0.00013 -0.00283 0.00298
Cu1 -0.00148 0.00136 -0.00069
Cu2 -0.03835 0.00094 0.00384
Cu3 -0.00246 0.00299 -0.00220
Cu4 0.11207 -0.00063 -0.00128
Cu5 -0.03779 -0.00027 0.00024
Cu6 -0.00021 0.00262 -0.00052
Cu7 -0.02640 0.00039 -0.00121
Cu8 -0.00001 -0.00368 0.00204
Cu9 -0.00095 -0.00025 -0.00329
Cu10 0.00003 -0.00094 -0.00140
Cu11 -0.00033 0.00019 0.00062
Cu12 -0.00028 0.00354 0.00409

Cu4 moved by -0.00146 0.01493 -0.00002
O1 0.00005 0.00022 0.00099
O2 0.00009 0.00113 0.00086
O3 -0.00009 0.00214 0.00098
O4 0.00004 -0.00030 0.00056
O5 0.00008 0.00202 -0.00146
O6 0.00008 -0.00158 0.00160
O7 0.00050 -0.00254 0.00122
O8 -0.00011 0.00128 -0.00153
O9 0.00004 0.00182 0.00134
O10 -0.00007 -0.00091 0.00016
O11 0.00008 0.00305 0.00087
O12 -0.00008 0.00322 0.00131
O13 0.00004 0.00007 0.00162
O14 0.00058 -0.00163 -0.00114
O15 -0.00011 -0.00058 0.00070
O16 0.00000 -0.00377 -0.00115
O17 -0.00002 0.00016 0.00053
O18 -0.00002 0.00162 -0.00206
O19 -0.00010 0.00777 0.00061
O20 0.00001 0.00282 0.00003
O21 0.00003 0.00178 0.00269
O22 0.00026 -0.00010 -0.00136
O23 0.00018 -0.00200 0.00118
O24 -0.00015 0.00182 0.00485
Na1 0.00000 0.00048 -0.00020
Na2 0.00005 -0.00381 -0.00150
Na3 -0.00020 0.00043 0.00181
Na4 0.00005 -0.00043 0.00089
Na5 -0.00005 -0.00325 0.00137
Na6 -0.00001 -0.00116 0.00021
Na7 -0.00035 0.00936 0.00194
Na8 -0.00003 -0.00091 0.00090
Na9 -0.00011 0.00114 0.00013
Na10 0.00009 -0.00053 0.00016
Na11 -0.00011 0.00157 -0.00040
Na12 0.00007 -0.00366 -0.00144
Fe1 -0.00010 -0.00108 -0.00109
Fe2 0.00008 0.00341 0.00045
Fe3 -0.00007 -0.00044 0.00082
Fe4 -0.00015 0.00314 0.00000
Fe5 0.00009 -0.00411 -0.00010
Fe6 -0.00009 0.00315 -0.00156
Fe7 0.00001 -0.00121 -0.00766
Fe8 -0.00044 0.00204 -0.00141
Fe9 0.00001 -0.00100 -0.00010
Fe10 -0.00004 -0.00066 -0.00170
Fe11 -0.00006 -0.00198 -0.00136
Fe12 0.00014 -0.00300 0.00298
Cu1 -0.00002 0.00767 -0.00306
Cu2 -0.00372 0.00400 -0.00634
Cu3 -0.00050 0.00767 0.00114
Cu4 0.01127 -0.10149 -0.00225
Cu5 -0.00428 0.06253 0.01616
Cu6 -0.00001 0.00326 -0.00007
Cu7 -0.00243 0.00228 -0.01235
Cu8 0.00000 -0.00338 0.00154
Cu9 -0.00001 -0.00043 -0.00387
Cu10 -0.00008 -0.00050 -0.00236
Cu11 -0.00007 0.00003 0.00071
Cu12 -0.00019 0.00343 0.00420

Cu4 moved by 0.00146 -0.01493 0.00002
O1 0.00005 -0.00058 0.00184
O2 0.00008 -0.00057 0.00155
O3 -0.00018 -0.00209 0.00424
O4 0.00004 0.00097 0.00215
O5 0.00008 0.00009 -0.00029
O6 0.00009 -0.00210 -0.00009
O7 0.00048 0.00040 0.00018
O8 -0.00010 -0.00478 0.00085
O9 0.00004 0.00157 0.00163
O10 -0.00007 -0.00262 0.00025
O11 0.00037 -0.00888 -0.00295
O12 -0.00008 0.00282 0.00157
O13 0.00003 -0.00044 -0.00013
O14 0.00058 -0.00172 -0.00165
O15 -0.00011 0.00006 0.00034
O16 -0.00002 -0.00340 -0.00262
O17 -0.00003 0.00028 -0.00037
O18 -0.00002 0.00088 -0.00175
O19 -0.00012 0.00811 0.00066
O20 -0.00001 0.00449 0.00038
O21 0.00003 0.00016 0.00197
O22 0.00024 -0.00049 -0.00153
O23 0.00016 -0.00263 0.00144
O24 -0.00015 -0.00199 0.00103
Na1 0.00000 0.00100 0.00003
Na2 0.00004 -0.00485 -0.00059
Na3 -0.00020 0.00054 0.00204
Na4 0.00005 0.00063 0.00096
Na5 -0.00009 -0.00417 -0.00241
Na6 -0.00001 0.00019 0.00024
Na7 0.00058 -0.01484 -0.00675
Na8 -0.00003 0.00014 0.00113
Na9 -0.00011 0.00075 -0.00027
Na10 0.00010 0.00000 0.00053
Na11 -0.00011 0.00184 -0.00011
Na12 0.00006 -0.00340 -0.00196
Fe1 -0.00010 -0.00072 -0.00163
Fe2 0.00007 0.00512 -0.00114
Fe3 -0.00007 0.00126 -0.00320
Fe4 -0.00014 0.00268 0.00107
Fe5 0.00009 -0.00007 0.00052
Fe6 -0.00012 0.00344 0.00154
Fe7 0.00001 -0.00039 -0.00411
Fe8 -0.00042 0.00203 -0.00129
Fe9 0.00001 -0.00183 0.00187
Fe10 -0.00004 0.00006 -0.00376
Fe11 -0.00006 -0.00215 -0.00157
Fe12 0.00014 -0.00264 0.00300
Cu1 0.00028 -0.00437 0.00126
Cu2 0.00384 -0.00141 0.01194
Cu3 -0.00021 -0.00150 -0.00533
Cu4 -0.01112 0.09964 -0.00064
Cu5 0.00341 -0.06292 -0.01539
Cu6 0.00005 0.00198 -0.00095
Cu7 0.00283 -0.00206 0.01223
Cu8 0.00002 -0.00400 0.00256
Cu9 0.00019 -0.00008 -0.00263
Cu10 -0.00011 -0.00139 -0.00045
Cu11 -0.00002 0.00034 0.00054
Cu12 -0.00017 0.00367 0.00400

Cu4 moved by -0.00005 -0.00382 0.01450
O1 0.00005 -0.00029 0.00165
O2 0.00009 0.00007 0.00099
O3 -0.00013 -0.00105 0.00328
O4 0.00004 0.00034 0.00162
O5 0.00008 0.00079 -0.00090
O6 0.00008 -0.00171 0.00064
O7 0.00047 -0.00041 0.00074
O8 -0.00010 -0.00335 -0.00077
O9 0.00004 0.00176 0.00200
O10 -0.00007 -0.00172 -0.00003
O11 0.00023 -0.00181 -0.00186
O12 -0.00008 0.00253 0.00182
O13 0.00004 -0.00014 0.00069
O14 0.00058 -0.00151 -0.00113
O15 -0.00009 0.00003 0.00076
O16 -0.00001 -0.00399 -0.00229
O17 -0.00003 0.00041 0.00009
O18 -0.00002 0.00117 -0.00201
O19 -0.00011 0.00854 0.00019
O20 0.00000 0.00473 0.00095
O21 0.00003 0.00096 0.00182
O22 0.00025 -0.00045 -0.00121
O23 0.00018 -0.00335 0.00153
O24 -0.00015 0.00076 0.00245
Na1 0.00000 0.00067 -0.00017
Na2 0.00004 -0.00446 -0.00063
Na3 -0.00020 0.00066 0.00250
Na4 0.00005 0.00013 0.00092
Na5 -0.00007 -0.00416 -0.00088
Na6 -0.00001 -0.00036 0.00033
Na7 0.00007 -0.00028 -0.00091
Na8 -0.00003 -0.00032 0.00108
Na9 -0.00010 0.00083 -0.00069
Na10 0.00009 -0.00026 0.00036
Na11 -0.00011 0.00163 -0.00037
Na12 0.00007 -0.00320 -0.00227
Fe1 -0.00010 -0.00061 -0.00173
Fe2 0.00007 0.00439 0.00054
Fe3 -0.00007 0.00085 -0.00177
Fe4 -0.00014 0.00268 0.00023
Fe5 0.00009 -0.00182 0.00145
Fe6 -0.00010 0.00327 0.00036
Fe7 0.00001 -0.00117 -0.00575
Fe8 -0.00046 0.00204 -0.00184
Fe9 0.00002 -0.00189 0.00115
Fe10 -0.00004 -0.00017 -0.00284
Fe11 -0.00006 -0.00226 -0.00234
Fe12 0.00014 -0.00249 0.00332
Cu1 0.00011 -0.00551 0.00079
Cu2 0.00013 -0.01761 0.05926
Cu3 -0.00034 0.00799 0.00642
Cu4 -0.00023 0.02545 -0.10962
Cu5 -0.00032 -0.00301 -0.00691
Cu6 0.00002 0.00174 -0.00057
Cu7 0.00037 -0.00438 0.04483
Cu8 0.00002 -0.00393 0.00203
Cu9 0.00009 -0.00057 -0.00118
Cu10 -0.00010 -0.00017 -0.00021
Cu11 -0.00005 0.00038 -0.00017
Cu12 -0.00019 0.00369 0.00424

Cu4 moved by 0.00005 0.00382 -0.01450
O1 0.00005 -0.00006 0.00116
O2 0.00008 0.00050 0.00143
O3 -0.00014 0.00104 0.00194
O4 0.00004 0.00036 0.00108
O5 0.00008 0.00134 -0.00085
O6 0.00009 -0.00196 0.00086
O7 0.00050 -0.00167 0.00065
O8 -0.00010 -0.00008 0.00009
O9 0.00004 0.00163 0.00095
O10 -0.00007 -0.00180 0.00044
O11 0.00022 -0.00414 -0.00029
O12 -0.00008 0.00349 0.00104
O13 0.00003 -0.00023 0.00082
O14 0.00057 -0.00184 -0.00166
O15 -0.00012 -0.00055 0.00028
O16 -0.00001 -0.00317 -0.00145
O17 -0.00002 0.00003 0.00007
O18 -0.00002 0.00133 -0.00179
O19 -0.00010 0.00733 0.00110
O20 0.00000 0.00254 -0.00056
O21 0.00003 0.00100 0.00285
O22 0.00025 -0.00014 -0.00167
O23 0.00016 -0.00125 0.00110
O24 -0.00015 -0.00092 0.00346
Na1 0.00000 0.00081 0.00000
Na2 0.00004 -0.00421 -0.00143
Na3 -0.00020 0.00032 0.00134
Na4 0.00005 0.00006 0.00093
Na5 -0.00006 -0.00321 -0.00017
Na6 -0.00001 -0.00062 0.00011
Na7 0.00013 -0.00471 -0.00362
Na8 -0.00003 -0.00046 0.00094
Na9 -0.00011 0.00105 0.00056
Na10 0.00009 -0.00027 0.00033
Na11 -0.00011 0.00178 -0.00014
Na12 0.00006 -0.00385 -0.00112
Fe1 -0.00010 -0.00120 -0.00095
Fe2 0.00007 0.00413 -0.00122
Fe3 -0.00007 -0.00006 -0.00057
Fe4 -0.00015 0.00313 0.00082
Fe5 0.00009 -0.00239 -0.00107
Fe6 -0.00011 0.00329 -0.00035
Fe7 0.00001 -0.00043 -0.00604
Fe8 -0.00040 0.00202 -0.00086
Fe9 0.00001 -0.00092 0.00059
Fe10 -0.00004 -0.00043 -0.00264
Fe11 -0.00006 -0.00185 -0.00058
Fe12 0.00014 -0.00317 0.00263
Cu1 0.00014 0.00878 -0.00241
Cu2 -0.00012 0.01927 -0.05059
Cu3 -0.00038 -0.00165 -0.01034
Cu4 -0.00004 -0.02410 0.10650
Cu5 -0.00005 -0.00083 0.00676
Cu6 0.00002 0.00353 -0.00044
Cu7 0.00011 0.00516 -0.04748
Cu8 0.00000 -0.00344 0.00207
Cu9 0.00010 0.00006 -0.00536
Cu10 -0.00010 -0.00172 -0.00262
Cu11 -0.00005 0.00000 0.00143
Cu12 -0.00017 0.00341 0.00396

Cu5 moved by 0.01500 0.00000 0.00000
O1 0.00006 -0.00018 0.00141
O2 -0.00002 0.00028 0.00121
O3 0.00040 0.00002 0.00259
O4 0.00004 0.00034 0.00135
O5 0.00008 0.00106 -0.00088
O6 0.00022 -0.00183 0.00074
O7 0.00158 -0.00108 0.00067
O8 -0.00009 -0.00173 -0.00034
O9 0.00004 0.00170 0.00148
O10 0.00063 -0.00176 0.00021
O11 0.00381 -0.00262 -0.00090
O12 -0.00009 0.00302 0.00144
O13 0.00004 -0.00018 0.00075
O14 0.00059 -0.00167 -0.00140
O15 -0.00012 -0.00026 0.00053
O16 0.00013 -0.00357 -0.00186
O17 -0.00002 0.00022 0.00008
O18 -0.00005 0.00125 -0.00190
O19 -0.00017 0.00791 0.00064
O20 0.00004 0.00364 0.00021
O21 0.00003 0.00098 0.00233
O22 0.00025 -0.00029 -0.00144
O23 0.00023 -0.00230 0.00132
O24 -0.00017 -0.00008 0.00295
Na1 0.00000 0.00074 -0.00008
Na2 0.00004 -0.00433 -0.00104
Na3 -0.00033 0.00049 0.00193
Na4 0.00005 0.00010 0.00093
Na5 -0.00017 -0.00364 -0.00055
Na6 -0.00001 -0.00049 0.00022
Na7 0.00042 -0.00253 -0.00229
Na8 -0.00003 -0.00039 0.00101
Na9 -0.00010 0.00094 -0.00006
Na10 0.00009 -0.00027 0.00034
Na11 -0.00011 0.00170 -0.00026
Na12 0.00007 -0.00352 -0.00169
Fe1 -0.00010 -0.00090 -0.00135
Fe2 -0.00108 0.00426 -0.00038
Fe3 -0.00007 0.00040 -0.00118
Fe4 -0.00018 0.00289 0.00052
Fe5 0.00009 -0.00210 0.00020
Fe6 -0.00061 0.00325 0.00000
Fe7 0.00001 -0.00080 -0.00589
Fe8 -0.00043 0.00203 -0.00135
Fe9 0.00001 -0.00141 0.00087
Fe10 -0.00006 -0.00030 -0.00272
Fe11 -0.00006 -0.00206 -0.00146
Fe12 0.00013 -0.00283 0.00297
Cu1 0.02116 0.00147 -0.00122
Cu2 0.00032 0.00121 0.00286
Cu3 0.02352 0.00273 -0.00107
Cu4 0.03746 -0.00066 -0.00147
Cu5 -0.08971 -0.00046 -0.00040
Cu6 -0.00053 0.00261 -0.00053
Cu7 0.00257 0.00019 -0.00010
Cu8 -0.00006 -0.00366 0.00203
Cu9 0.00003 -0.00027 -0.00327
Cu10 0.00065 -0.00090 -0.00140
Cu11 -0.00020 0.00019 0.00062
Cu12 -0.00021 0.00352 0.00406

Cu5 moved by -0.01500 0.00000 0.00000
O1 0.00005 -0.00016 0.00142
O2 0.00019 0.00028 0.00117
O3 -0.00067 -0.00011 0.00259
O4 0.00004 0.00035 0.00135
O5 0.00007 0.00107 -0.00088
O6 -0.00005 -0.00182 0.00083
O7 -0.00061 -0.00109 0.00075
O8 -0.00012 -0.00171 -0.00034
O9 0.00003 0.00171 0.00149
O10 -0.00077 -0.00171 0.00016
O11 -0.00336 -0.00401 -0.00167
O12 -0.00008 0.00302 0.00145
O13 0.00003 -0.00018 0.00075
O14 0.00057 -0.00168 -0.00138
O15 -0.00009 -0.00027 0.00053
O16 -0.00015 -0.00359 -0.00187
O17 -0.00003 0.00023 0.00009
O18 0.00001 0.00125 -0.00190
O19 -0.00005 0.00793 0.00063
O20 -0.00004 0.00366 0.00022
O21 0.00003 0.00098 0.00233
O22 0.00025 -0.00030 -0.00143
O23 0.00010 -0.00231 0.00132
O24 -0.00014 -0.00007 0.00294
Na1 0.00000 0.00073 -0.00010
Na2 0.00004 -0.00433 -0.00104
Na3 -0.00007 0.00049 0.00191
Na4 0.00004 0.00007 0.00092
Na5 0.00003 -0.00365 -0.00054
Na6 -0.00001 -0.00050 0.00023
Na7 -0.00022 -0.00254 -0.00229
Na8 -0.00003 -0.00039 0.00101
Na9 -0.00011 0.00094 -0.00007
Na10 0.00009 -0.00027 0.00034
Na11 -0.00011 0.00170 -0.00026
Na12 0.00006 -0.00352 -0.00170
Fe1 -0.00010 -0.00091 -0.00136
Fe2 0.00123 0.00416 -0.00012
Fe3 -0.00006 0.00039 -0.00117
Fe4 -0.00011 0.00294 0.00050
Fe5 0.00009 -0.00211 0.00020
Fe6 0.00040 0.00329 -0.00009
Fe7 0.00001 -0.00081 -0.00589
Fe8 -0.00043 0.00204 -0.00137
Fe9 0.00002 -0.00142 0.00087
Fe10 -0.00001 -0.00028 -0.00274
Fe11 -0.00005 -0.00207 -0.00148
Fe12 0.00016 -0.00282 0.00298
Cu1 -0.02090 0.00151 -0.00149
Cu2 -0.00031 0.00121 0.00288
Cu3 -0.02423 0.00292 -0.00180
Cu4 -0.03774 -0.00030 -0.00137
Cu5 0.08935 0.00047 0.00113
Cu6 0.00057 0.00260 -0.00054
Cu7 -0.00209 0.00015 -0.00018
Cu8 0.00008 -0.00367 0.00205
Cu9 0.00015 -0.00025 -0.00329
Cu10 -0.00085 -0.00089 -0.00141
Cu11 0.00010 0.00019 0.00061
Cu12 -0.00015 0.00353 0.00407

Cu5 moved by -0.00146 0.01493 -0.00002
O1 0.00005 -0.00177 0.00046
O2 0.00010 -0.00163 0.00556
O3 -0.00019 0.00537 0.00850
O4 0.00004 0.00019 0.00084
O5 0.00008 -0.00080 -0.00062
O6 0.00008 -0.00372 -0.00629
O7 0.00036 0.00546 -0.00332
O8 -0.00010 -0.00264 0.00052
O9 0.00004 0.00060 -0.00007
O10 -0.00014 -0.00743 0.00180
O11 0.00060 0.09119 0.04830
O12 -0.00009 0.00219 0.00033
O13 0.00003 -0.00101 0.00092
O14 0.00055 -0.00123 -0.00357
O15 -0.00018 0.00175 -0.00089
O16 -0.00003 -0.00476 -0.00195
O17 -0.00003 -0.00052 -0.00059
O18 -0.00001 0.00123 -0.00028
O19 -0.00011 0.01038 0.00336
O20 0.00000 0.00254 -0.00090
O21 0.00003 -0.00032 0.00310
O22 0.00023 0.00007 -0.00210
O23 0.00015 -0.00026 0.00149
O24 -0.00015 -0.00157 0.00336
Na1 -0.00001 0.00211 0.00125
Na2 0.00004 -0.00409 -0.00022
Na3 -0.00019 -0.00072 0.00113
Na4 0.00005 0.00236 0.00160
Na5 -0.00006 -0.00179 -0.00131
Na6 -0.00001 0.00114 -0.00033
Na7 0.00007 -0.00081 -0.00179
Na8 -0.00003 0.00038 0.00054
Na9 -0.00010 -0.00006 0.00029
Na10 0.00010 0.00017 0.00044
Na11 -0.00011 0.00225 0.00056
Na12 0.00007 -0.00297 -0.00125
Fe1 -0.00010 0.00003 0.00048
Fe2 0.00020 0.02463 -0.01494
Fe3 -0.00007 0.00167 -0.00134
Fe4 -0.00011 -0.00031 0.00513
Fe5 0.00009 -0.00049 -0.00113
Fe6 -0.00009 0.01072 0.01876
Fe7 0.00001 0.00049 -0.00667
Fe8 -0.00033 0.00141 -0.00009
Fe9 0.00002 -0.00035 0.00125
Fe10 -0.00003 0.00034 -0.00936
Fe11 -0.00005 -0.00120 0.00031
Fe12 0.00014 -0.00429 0.00200
Cu1 -0.00196 -0.00452 -0.00988
Cu2 -0.00001 0.01181 -0.00459
Cu3 -0.00263 -0.00785 -0.01196
Cu4 -0.00368 0.06199 0.01381
Cu5 0.00771 -0.18914 -0.04753
Cu6 0.00008 0.00271 0.00003
Cu7 -0.00001 0.00402 0.00726
Cu8 0.00001 -0.00277 0.00213
Cu9 0.00009 0.00012 -0.00420
Cu10 -0.00017 -0.00220 -0.00204
Cu11 -0.00003 0.00002 0.00041
Cu12 -0.00018 0.00195 0.00325

Cu5 moved by 0.00146 -0.01493 0.00002
O1 0.00006 0.00144 0.00235
O2 0.00007 0.00221 -0.00318
O3 -0.00008 -0.00528 -0.00340
O4 0.00004 0.00051 0.00184
O5 0.00008 0.00294 -0.00114
O6 0.00009 0.00007 0.00787
O7 0.00062 -0.00762 0.00470
O8 -0.00010 -0.00077 -0.00120
O9 0.00004 0.00280 0.00303
O10 -0.00001 0.00392 -0.00145
O11 0.00007 -0.08993 -0.04538
O12 -0.00008 0.00385 0.00255
O13 0.00004 0.00064 0.00059
O14 0.00060 -0.00213 0.00080
O15 -0.00004 -0.00228 0.00195
O16 0.00001 -0.00240 -0.00179
O17 -0.00002 0.00097 0.00076
O18 -0.00003 0.00128 -0.00353
O19 -0.00011 0.00548 -0.00209
O20 0.00000 0.00473 0.00131
O21 0.00003 0.00228 0.00157
O22 0.00027 -0.00066 -0.00077
O23 0.00019 -0.00437 0.00114
O24 -0.00015 0.00142 0.00255
Na1 0.00000 -0.00064 -0.00143
Na2 0.00004 -0.00458 -0.00183
Na3 -0.00021 0.00170 0.00271
Na4 0.00005 -0.00219 0.00025
Na5 -0.00007 -0.00553 0.00022
Na6 -0.00001 -0.00214 0.00077
Na7 0.00013 -0.00423 -0.00279
Na8 -0.00003 -0.00116 0.00149
Na9 -0.00011 0.00195 -0.00043
Na10 0.00009 -0.00070 0.00024
Na11 -0.00010 0.00115 -0.00108
Na12 0.00006 -0.00408 -0.00215
Fe1 -0.00010 -0.00185 -0.00318
Fe2 -0.00004 -0.01576 0.01425
Fe3 -0.00007 -0.00089 -0.00099
Fe4 -0.00018 0.00615 -0.00410
Fe5 0.00009 -0.00374 0.00151
Fe6 -0.00013 -0.00401 -0.01864
Fe7 0.00001 -0.00209 -0.00512
Fe8 -0.00053 0.00266 -0.00264
Fe9 0.00001 -0.00247 0.00048
Fe10 -0.00004 -0.00092 0.00390
Fe11 -0.00006 -0.00292 -0.00324
Fe12 0.00014 -0.00135 0.00396
Cu1 0.00217 0.00701 0.00868
Cu2 0.00001 -0.01019 0.01097
Cu3 0.00199 0.01409 0.00733
Cu4 0.00389 -0.06347 -0.01704
Cu5 -0.00880 0.18182 0.04306
Cu6 -0.00004 0.00255 -0.00107
Cu7 0.00047 -0.00377 -0.00780
Cu8 0.00001 -0.00460 0.00196
Cu9 0.00010 -0.00065 -0.00235
Cu10 -0.00003 0.00034 -0.00076
Cu11 -0.00006 0.00037 0.00085
Cu12 -0.00018 0.00515 0.00494

Cu5 moved by -0.00005 -0.00382 0.01450
O1 0.00005 -0.00069 0.00142
O2 0.00008 0.00048 0.00199
O3 -0.00015 -0.00308 0.00442
O4 0.00004 -0.00066 0.00145
O5 0.00008 0.00069 -0.00103
O6 0.00009 -0.00208 -0.00011
O7 0.00051 0.00089 0.00321
O8 -0.00010 -0.00220 -0.00093
O9 0.00004 0.00148 0.00173
O10 -0.00009 -0.00358 0.00147
O11 0.00034 0.02363 0.01112
O12 -0.00008 0.00258 0.00162
O13 0.00004 -0.00009 0.00069
O14 0.00057 -0.00145 -0.00166
O15 -0.00012 0.00023 0.00007
O16 -0.00001 -0.00385 -0.00152
O17 -0.00002 0.00029 0.00010
O18 -0.00002 0.00142 -0.00194
O19 -0.00011 0.00815 0.00030
O20 0.00000 0.00415 0.00059
O21 0.00003 0.00098 0.00212
O22 0.00024 -0.00017 -0.00162
O23 0.00017 -0.00228 0.00133
O24 -0.00015 0.00039 0.00275
Na1 0.00000 0.00096 0.00009
Na2 0.00004 -0.00364 -0.00141
Na3 -0.00019 -0.00016 0.00288
Na4 0.00005 0.00061 0.00104
Na5 -0.00006 -0.00415 0.00012
Na6 -0.00001 -0.00027 0.00005
Na7 0.00010 -0.00281 -0.00228
Na8 -0.00003 -0.00043 0.00101
Na9 -0.00010 0.00064 -0.00024
Na10 0.00009 -0.00034 0.00038
Na11 -0.00011 0.00168 -0.00018
Na12 0.00007 -0.00323 -0.00193
Fe1 -0.00010 -0.00031 -0.00173
Fe2 0.00005 0.00060 -0.00667
Fe3 -0.00007 0.00106 -0.00088
Fe4 -0.00014 0.00261 0.00172
Fe5 0.00009 -0.00208 0.00072
Fe6 -0.00013 0.00633 0.00449
Fe7 0.00001 -0.00104 -0.00587
Fe8 -0.00041 0.00192 -0.00118
Fe9 0.00002 -0.00158 0.00103
Fe10 -0.00003 -0.00154 -0.00208
Fe11 -0.00006 -0.00195 -0.00190
Fe12 0.00014 -0.00303 0.00322
Cu1 0.00021 -0.00503 0.03356
Cu2 0.00000 -0.00899 0.00778
Cu3 -0.00010 -0.00674 0.03880
Cu4 -0.00022 0.00022 -0.00785
Cu5 -0.00051 0.00193 -0.09737
Cu6 0.00003 0.00243 -0.00193
Cu7 0.00023 0.00172 0.00406
Cu8 0.00001 -0.00371 0.00247
Cu9 0.00009 0.00025 -0.00170
Cu10 -0.00010 -0.00078 0.00006
Cu11 -0.00004 0.00022 0.00004
Cu12 -0.00018 0.00345 0.00407

Cu5 moved by 0.00005 0.00382 -0.01450
O1 0.00005 0.00035 0.00140
O2 0.00009 0.00006 0.00040
O3 -0.00012 0.00300 0.00079
O4 0.00004 0.00134 0.00124
O5 0.00008 0.00144 -0.00074
O6 0.00008 -0.00157 0.00167
O7 0.00046 -0.00300 -0.00174
O8 -0.00010 -0.00124 0.00025
O9 0.00004 0.00191 0.00123
O10 -0.00006 0.00010 -0.00111
O11 0.00012 -0.02955 -0.01365
O12 -0.00008 0.00346 0.00125
O13 0.00003 -0.00028 0.00081
O14 0.00058 -0.00190 -0.00111
O15 -0.00009 -0.00076 0.00099
O16 -0.00001 -0.00329 -0.00222
O17 -0.00002 0.00016 0.00008
O18 -0.00002 0.00107 -0.00184
O19 -0.00011 0.00770 0.00100
O20 0.00000 0.00312 -0.00018
O21 0.00003 0.00097 0.00254
O22 0.00026 -0.00042 -0.00125
O23 0.00017 -0.00232 0.00131
O24 -0.00015 -0.00056 0.00315
Na1 0.00000 0.00050 -0.00026
Na2 0.00004 -0.00503 -0.00066
Na3 -0.00021 0.00114 0.00097
Na4 0.00005 -0.00043 0.00081
Na5 -0.00007 -0.00317 -0.00120
Na6 -0.00001 -0.00071 0.00040
Na7 0.00010 -0.00222 -0.00230
Na8 -0.00003 -0.00035 0.00102
Na9 -0.00011 0.00124 0.00011
Na10 0.00009 -0.00019 0.00030
Na11 -0.00011 0.00172 -0.00034
Na12 0.00006 -0.00382 -0.00146
Fe1 -0.00010 -0.00149 -0.00097
Fe2 0.00009 0.00792 0.00621
Fe3 -0.00007 -0.00026 -0.00146
Fe4 -0.00015 0.00322 -0.00069
Fe5 0.00009 -0.00213 -0.00032
Fe6 -0.00008 0.00022 -0.00459
Fe7 0.00001 -0.00056 -0.00591
Fe8 -0.00045 0.00215 -0.00154
Fe9 0.00001 -0.00123 0.00070
Fe10 -0.00004 0.00097 -0.00343
Fe11 -0.00006 -0.00217 -0.00103
Fe12 0.00014 -0.00262 0.00271
Cu1 0.00005 0.00814 -0.03705
Cu2 0.00001 0.01076 -0.00178
Cu3 -0.00060 0.01225 -0.04101
Cu4 -0.00006 0.00172 0.00564
Cu5 0.00012 -0.00475 0.09751
Cu6 0.00002 0.00281 0.00088
Cu7 0.00025 -0.00166 -0.00467
Cu8 0.00001 -0.00364 0.00162
Cu9 0.00009 -0.00077 -0.00484
Cu10 -0.00010 -0.00108 -0.00289
Cu11 -0.00005 0.00017 0.00122
Cu12 -0.00018 0.00363 0.00408

Cu6 moved by 0.01500 0.00000 0.00000
O1 0.00006 -0.00018 0.00141
O2 0.00003 0.00028 0.00122
O3 -0.00070 -0.00002 0.00262
O4 0.00004 0.00035 0.00135
O5 0.00008 0.00106 -0.00088
O6 0.00009 -0.00184 0.00075
O7 0.00048 -0.00107 0.00067
O8 -0.00011 -0.00172 -0.00034
O9 0.00009 0.00170 0.00147
O10 -0.00008 -0.00177 0.00021
O11 0.00040 -0.00299 -0.00108
O12 -0.00009 0.00303 0.00143
O13 0.00079 -0.00021 0.00077
O14 0.00058 -0.00168 -0.00141
O15 -0.00011 -0.00026 0.00052
O16 0.00544 -0.00333 -0.00175
O17 0.00003 0.00022 0.00006
O18 -0.00001 0.00125 -0.00190
O19 0.00069 0.00797 0.00064
O20 0.00133 0.00368 0.00018
O21 0.00002 0.00098 0.00235
O22 0.00024 -0.00030 -0.00145
O23 -0.00028 -0.00231 0.00131
O24 -0.00042 -0.00005 0.00295
Na1 0.00000 0.00074 -0.00008
Na2 0.00004 -0.00433 -0.00104
Na3 -0.00020 0.00048 0.00192
Na4 0.00005 0.00010 0.00093
Na5 -0.00006 -0.00365 -0.00054
Na6 -0.00001 -0.00049 0.00022
Na7 -0.00093 -0.00251 -0.00233
Na8 -0.00003 -0.00039 0.00101
Na9 -0.00012 0.00095 -0.00006
Na10 0.00010 -0.00026 0.00034
Na11 -0.00011 0.00171 -0.00025
Na12 -0.00009 -0.00353 -0.00171
Fe1 -0.00010 -0.00091 -0.00134
Fe2 0.00013 0.00427 -0.00035
Fe3 -0.00007 0.00040 -0.00117
Fe4 -0.00015 0.00291 0.00054
Fe5 0.00008 -0.00211 0.00019
Fe6 -0.00012 0.00329 0.00000
Fe7 -0.00030 -0.00077 -0.00596
Fe8 -0.00044 0.00204 -0.00135
Fe9 -0.00004 -0.00139 0.00092
Fe10 -0.00003 -0.00030 -0.00276
Fe11 -0.00018 -0.00207 -0.00144
Fe12 0.00019 -0.00284 0.00299
Cu1 0.00092 0.00135 -0.00069
Cu2 -0.00008 0.00118 0.00287
Cu3 -0.00036 0.00299 -0.00223
Cu4 0.00009 0.00073 -0.00116
Cu5 -0.00074 -0.00162 -0.00001
Cu6 -0.05826 0.00116 0.00046
Cu7 0.00132 0.00012 -0.00015
Cu8 0.02902 -0.00349 0.00108
Cu9 0.02175 0.00068 -0.00326
Cu10 -0.00171 -0.00091 -0.00140
Cu11 0.00054 0.00020 0.00061
Cu12 0.00139 0.00353 0.00409

Cu6 moved by -0.01500 0.00000 0.00000
O1 0.00005 -0.00018 0.00141
O2 0.00014 0.00027 0.00121
O3 0.00043 -0.00002 0.00262
O4 0.00004 0.00035 0.00135
O5 0.00008 0.00106 -0.00087
O6 0.00008 -0.00184 0.00075
O7 0.00049 -0.00108 0.00067
O8 -0.00009 -0.00172 -0.00033
O9 -0.00002 0.00170 0.00147
O10 -0.00006 -0.00177 0.00021
O11 0.00006 -0.00298 -0.00107
O12 -0.00008 0.00303 0.00144
O13 -0.00072 -0.00020 0.00075
O14 0.00058 -0.00168 -0.00141
O15 -0.00011 -0.00026 0.00052
O16 -0.00546 -0.00328 -0.00173
O17 -0.00008 0.00022 0.00005
O18 -0.00003 0.00125 -0.00190
O19 -0.00091 0.00796 0.00064
O20 -0.00133 0.00366 0.00016
O21 0.00005 0.00097 0.00235
O22 0.00026 -0.00030 -0.00145
O23 0.00062 -0.00231 0.00130
O24 0.00012 -0.00008 0.00297
Na1 0.00000 0.00074 -0.00008
Na2 0.00004 -0.00433 -0.00104
Na3 -0.00020 0.00048 0.00192
Na4 0.00005 0.00010 0.00092
Na5 -0.00007 -0.00366 -0.00055
Na6 -0.00001 -0.00048 0.00022
Na7 0.00113 -0.00254 -0.00228
Na8 -0.00003 -0.00039 0.00101
Na9 -0.00009 0.00095 -0.00007
Na10 0.00009 -0.00026 0.00035
Na11 -0.00011 0.00171 -0.00025
Na12 0.00022 -0.00353 -0.00170
Fe1 -0.00011 -0.00091 -0.00135
Fe2 0.00002 0.00427 -0.00035
Fe3 -0.00007 0.00040 -0.00118
Fe4 -0.00015 0.00291 0.00054
Fe5 0.00011 -0.00210 0.00017
Fe6 -0.00009 0.00329 0.00000
Fe7 0.00033 -0.00076 -0.00595
Fe8 -0.00042 0.00203 -0.00134
Fe9 0.00007 -0.00142 0.00092
Fe10 -0.00004 -0.00030 -0.00275
Fe11 0.00007 -0.00208 -0.00145
Fe12 0.00009 -0.00282 0.00299
Cu1 -0.00066 0.00136 -0.00069
Cu2 0.00009 0.00118 0.00288
Cu3 -0.00035 0.00300 -0.00222
Cu4 -0.00037 0.00074 -0.00115
Cu5 0.00036 -0.00163 -0.00002
Cu6 0.05830 0.00142 0.00033
Cu7 -0.00084 0.00013 -0.00012
Cu8 -0.02900 -0.00346 0.00113
Cu9 -0.02157 0.00043 -0.00328
Cu10 0.00152 -0.00092 -0.00138
Cu11 -0.00063 0.00020 0.00061
Cu12 -0.00175 0.00354 0.00410

Cu6 moved by -0.00146 0.01493 -0.00002
O1 0.00005 -0.00041 0.00147
O2 0.00009 -0.00192 0.00147
O3 -0.00008 -0.00163 0.00246
O4 0.00004 0.00198 0.00230
O5 0.00008 -0.00001 0.00135
O6 0.00009 -0.00295 0.00002
O7 0.00048 -0.00243 -0.00038
O8 -0.00010 -0.00029 0.00322
O9 0.00003 0.00235 -0.00079
O10 -0.00007 -0.00320 0.00004
O11 0.00021 -0.00433 -0.00125
O12 -0.00008 0.00536 0.00054
O13 -0.00004 -0.00681 0.00143
O14 0.00057 -0.00325 -0.00283
O15 -0.00013 -0.00132 -0.00028
O16 -0.00067 0.07581 0.01752
O17 -0.00001 -0.00159 -0.00852
O18 -0.00002 -0.00151 -0.00178
O19 -0.00018 0.00605 0.00078
O20 -0.00013 0.01028 -0.00339
O21 0.00003 -0.00202 0.00607
O22 0.00020 -0.00271 -0.00210
O23 0.00019 -0.00306 0.00084
O24 -0.00012 -0.00151 0.01034
Na1 -0.00001 0.00161 0.00070
Na2 0.00004 -0.00585 -0.00141
Na3 -0.00020 0.00113 0.00237
Na4 0.00005 0.00107 0.00103
Na5 -0.00007 -0.00546 -0.00145
Na6 -0.00001 0.00109 -0.00012
Na7 0.00021 -0.00512 -0.00845
Na8 -0.00003 0.00216 0.00074
Na9 -0.00011 0.00160 0.00031
Na10 0.00011 0.00255 0.00131
Na11 -0.00012 0.00343 0.00126
Na12 0.00008 -0.00531 -0.00217
Fe1 -0.00010 -0.00207 -0.00046
Fe2 0.00006 0.00610 -0.00060
Fe3 -0.00007 0.00029 -0.00353
Fe4 -0.00016 0.00424 0.00210
Fe5 0.00010 -0.00001 -0.00687
Fe6 -0.00011 0.00478 0.00060
Fe7 0.00009 0.01516 -0.01852
Fe8 -0.00029 0.00310 -0.00024
Fe9 0.00003 0.00804 0.02263
Fe10 -0.00004 0.00230 -0.00330
Fe11 -0.00006 -0.00546 0.00404
Fe12 0.00012 -0.00028 0.00256
Cu1 0.00006 0.00249 0.00015
Cu2 0.00001 0.00146 0.00279
Cu3 -0.00035 0.00417 -0.00206
Cu4 -0.00016 0.00138 -0.00192
Cu5 -0.00013 -0.00156 -0.00020
Cu6 0.00583 -0.15386 -0.02756
Cu7 0.00013 0.01289 0.01650
Cu8 -0.00283 -0.01249 -0.01164
Cu9 -0.00205 0.04792 -0.00106
Cu10 0.00005 0.00148 -0.00143
Cu11 -0.00010 0.00134 0.00133
Cu12 -0.00033 0.00485 0.00400

Cu6 moved by 0.00146 -0.01493 0.00002
O1 0.00006 0.00006 0.00135
O2 0.00008 0.00245 0.00095
O3 -0.00019 0.00159 0.00274
O4 0.00004 -0.00127 0.00040
O5 0.00008 0.00211 -0.00308
O6 0.00008 -0.00074 0.00148
O7 0.00049 0.00029 0.00173
O8 -0.00010 -0.00313 -0.00386
O9 0.00004 0.00104 0.00371
O10 -0.00008 -0.00034 0.00037
O11 0.00025 -0.00163 -0.00090
O12 -0.00009 0.00072 0.00231
O13 0.00011 0.00640 0.00012
O14 0.00059 -0.00013 0.00002
O15 -0.00009 0.00079 0.00132
O16 0.00055 -0.09128 -0.02458
O17 -0.00004 0.00202 0.00858
O18 -0.00003 0.00397 -0.00201
O19 -0.00003 0.00979 0.00051
O20 0.00014 -0.00294 0.00374
O21 0.00004 0.00393 -0.00135
O22 0.00030 0.00208 -0.00079
O23 0.00015 -0.00155 0.00178
O24 -0.00018 0.00132 -0.00436
Na1 0.00000 -0.00012 -0.00086
Na2 0.00004 -0.00283 -0.00067
Na3 -0.00020 -0.00016 0.00147
Na4 0.00005 -0.00086 0.00082
Na5 -0.00007 -0.00186 0.00035
Na6 -0.00001 -0.00205 0.00056
Na7 -0.00002 0.00008 0.00383
Na8 -0.00003 -0.00290 0.00128
Na9 -0.00010 0.00030 -0.00045
Na10 0.00008 -0.00304 -0.00061
Na11 -0.00009 0.00000 -0.00175
Na12 0.00005 -0.00178 -0.00122
Fe1 -0.00010 0.00024 -0.00223
Fe2 0.00008 0.00244 -0.00008
Fe3 -0.00007 0.00051 0.00115
Fe4 -0.00013 0.00159 -0.00101
Fe5 0.00009 -0.00418 0.00719
Fe6 -0.00011 0.00180 -0.00060
Fe7 -0.00007 -0.01694 0.00669
Fe8 -0.00057 0.00098 -0.00245
Fe9 0.00000 -0.01108 -0.02096
Fe10 -0.00003 -0.00287 -0.00218
Fe11 -0.00005 0.00127 -0.00689
Fe12 0.00016 -0.00534 0.00338
Cu1 0.00020 0.00024 -0.00149
Cu2 0.00000 0.00088 0.00296
Cu3 -0.00036 0.00185 -0.00239
Cu4 -0.00011 0.00010 -0.00042
Cu5 -0.00024 -0.00172 0.00014
Cu6 -0.00528 0.16509 0.02886
Cu7 0.00037 -0.01214 -0.01583
Cu8 0.00274 0.00475 0.01590
Cu9 0.00191 -0.04583 -0.00531
Cu10 -0.00026 -0.00334 -0.00137
Cu11 0.00001 -0.00086 -0.00017
Cu12 -0.00003 0.00227 0.00418

Cu6 moved by -0.00005 -0.00382 0.01450
O1 0.00005 -0.00013 0.00131
O2 0.00009 0.00065 0.00091
O3 -0.00013 0.00194 0.00250
O4 0.00004 0.00032 0.00111
O5 0.00008 0.00126 -0.00104
O6 0.00008 -0.00182 0.00096
O7 0.00048 -0.00115 0.00064
O8 -0.00010 -0.00151 -0.00065
O9 0.00004 0.00171 0.00158
O10 -0.00007 -0.00162 0.00042
O11 0.00023 -0.00347 -0.00053
O12 -0.00009 0.00275 0.00125
O13 0.00004 -0.00113 0.00118
O14 0.00058 -0.00171 -0.00124
O15 -0.00009 -0.00007 0.00084
O16 -0.00004 0.00241 0.00339
O17 -0.00003 0.00023 0.00045
O18 -0.00003 0.00124 -0.00245
O19 -0.00011 0.00807 0.00001
O20 -0.00001 0.00455 0.00372
O21 0.00003 0.00132 0.00258
O22 0.00024 -0.00063 -0.00138
O23 0.00018 -0.00427 0.00151
O24 -0.00015 0.00090 0.00297
Na1 0.00000 0.00071 -0.00014
Na2 0.00004 -0.00420 -0.00086
Na3 -0.00020 0.00028 0.00190
Na4 0.00005 -0.00001 0.00089
Na5 -0.00007 -0.00350 -0.00041
Na6 -0.00001 -0.00068 0.00022
Na7 0.00007 -0.00472 0.00583
Na8 -0.00003 -0.00044 0.00100
Na9 -0.00010 0.00113 -0.00064
Na10 0.00009 -0.00013 0.00043
Na11 -0.00011 0.00176 -0.00028
Na12 0.00006 -0.00370 -0.00092
Fe1 -0.00010 -0.00078 -0.00123
Fe2 0.00007 0.00402 -0.00078
Fe3 -0.00007 0.00024 -0.00085
Fe4 -0.00014 0.00294 0.00031
Fe5 0.00009 -0.00294 0.00096
Fe6 -0.00011 0.00333 -0.00029
Fe7 0.00001 -0.00348 -0.00872
Fe8 -0.00045 0.00218 -0.00183
Fe9 0.00003 0.00099 0.00223
Fe10 -0.00003 -0.00061 -0.00169
Fe11 -0.00005 -0.00155 -0.00086
Fe12 0.00014 -0.00224 0.00401
Cu1 0.00012 0.00230 0.00041
Cu2 0.00000 0.00136 0.00312
Cu3 -0.00035 0.00251 -0.00199
Cu4 -0.00014 0.00099 -0.00093
Cu5 -0.00018 -0.00111 -0.00125
Cu6 0.00031 0.01528 -0.07274
Cu7 0.00022 0.00275 0.00958
Cu8 -0.00008 -0.01296 0.04692
Cu9 -0.00001 -0.01188 -0.00395
Cu10 -0.00009 -0.00059 -0.00156
Cu11 -0.00005 -0.00038 -0.00082
Cu12 -0.00020 0.00332 0.00486

Cu6 moved by 0.00005 0.00382 -0.01450
O1 0.00005 -0.00022 0.00151
O2 0.00008 -0.00010 0.00151
O3 -0.00014 -0.00194 0.00274
O4 0.00004 0.00038 0.00159
O5 0.00008 0.00086 -0.00070
O6 0.00009 -0.00187 0.00054
O7 0.00049 -0.00101 0.00070
O8 -0.00010 -0.00191 -0.00001
O9 0.00004 0.00169 0.00135
O10 -0.00007 -0.00191 0.00001
O11 0.00023 -0.00251 -0.00160
O12 -0.00008 0.00333 0.00161
O13 0.00003 0.00069 0.00036
O14 0.00057 -0.00166 -0.00158
O15 -0.00013 -0.00046 0.00018
O16 0.00002 -0.00911 -0.00697
O17 -0.00002 0.00019 -0.00036
O18 -0.00002 0.00125 -0.00134
O19 -0.00010 0.00781 0.00127
O20 0.00002 0.00272 -0.00344
O21 0.00004 0.00063 0.00212
O22 0.00026 0.00003 -0.00153
O23 0.00016 -0.00030 0.00109
O24 -0.00015 -0.00104 0.00300
Na1 0.00000 0.00078 -0.00002
Na2 0.00004 -0.00448 -0.00122
Na3 -0.00020 0.00069 0.00195
Na4 0.00005 0.00021 0.00096
Na5 -0.00007 -0.00381 -0.00068
Na6 -0.00001 -0.00029 0.00022
Na7 0.00013 -0.00049 -0.01009
Na8 -0.00003 -0.00033 0.00102
Na9 -0.00011 0.00077 0.00053
Na10 0.00009 -0.00038 0.00026
Na11 -0.00011 0.00166 -0.00021
Na12 0.00007 -0.00337 -0.00247
Fe1 -0.00010 -0.00104 -0.00145
Fe2 0.00007 0.00452 0.00007
Fe3 -0.00007 0.00055 -0.00151
Fe4 -0.00015 0.00289 0.00079
Fe5 0.00010 -0.00128 -0.00061
Fe6 -0.00011 0.00326 0.00028
Fe7 0.00001 0.00195 -0.00327
Fe8 -0.00041 0.00189 -0.00084
Fe9 0.00000 -0.00379 -0.00028
Fe10 -0.00004 0.00001 -0.00381
Fe11 -0.00006 -0.00262 -0.00202
Fe12 0.00015 -0.00341 0.00195
Cu1 0.00014 0.00044 -0.00180
Cu2 0.00001 0.00099 0.00264
Cu3 -0.00036 0.00350 -0.00246
Cu4 -0.00013 0.00046 -0.00141
Cu5 -0.00019 -0.00214 0.00119
Cu6 -0.00028 -0.01143 0.07326
Cu7 0.00026 -0.00195 -0.00925
Cu8 0.00011 0.00614 -0.04539
Cu9 0.00019 0.01130 -0.00254
Cu10 -0.00011 -0.00130 -0.00120
Cu11 -0.00004 0.00082 0.00204
Cu12 -0.00016 0.00379 0.00332

Cu7 moved by 0.01500 0.00000 0.00000
O1 0.00005 -0.00018 0.00141
O2 0.00016 0.00029 0.00121
O3 0.00183 0.00001 0.00262
O4 0.00004 0.00034 0.00134
O5 0.00008 0.00106 -0.00088
O6 0.00007 -0.00184 0.00076
O7 0.00041 -0.00108 0.00068
O8 -0.00010 -0.00171 -0.00034
O9 0.00003 0.00170 0.00148
O10 -0.00005 -0.00176 0.00021
O11 -0.00037 -0.00295 -0.00106
O12 -0.00008 0.00302 0.00144
O13 0.00001 -0.00018 0.00075
O14 0.00058 -0.00168 -0.00140
O15 -0.00011 -0.00025 0.00052
O16 -0.00050 -0.00361 -0.00187
O17 -0.00002 0.00022 0.00008
O18 -0.00005 0.00126 -0.00190
O19 -0.00060 0.00796 0.00063
O20 -0.00012 0.00365 0.00020
O21 0.00003 0.00098 0.00234
O22 0.00025 -0.00029 -0.00145
O23 0.00016 -0.00231 0.00131
O24 -0.00014 -0.00008 0.00295
Na1 0.00000 0.00074 -0.00008
Na2 0.00004 -0.00433 -0.00104
Na3 -0.00019 0.00048 0.00192
Na4 0.00005 0.00010 0.00092
Na5 -0.00010 -0.00365 -0.00054
Na6 -0.00001 -0.00049 0.00022
Na7 -0.00141 -0.00246 -0.00231
Na8 -0.00003 -0.00039 0.00101
Na9 -0.00011 0.00094 -0.00007
Na10 0.00009 -0.00027 0.00034
Na11 -0.00011 0.00170 -0.00025
Na12 0.00008 -0.00352 -0.00170
Fe1 -0.00010 -0.00090 -0.00135
Fe2 -0.00007 0.00426 -0.00035
Fe3 -0.00007 0.00040 -0.00117
Fe4 -0.00014 0.00291 0.00054
Fe5 0.00009 -0.00211 0.00019
Fe6 -0.00007 0.00329 -0.00001
Fe7 0.00000 -0.00080 -0.00590
Fe8 -0.00043 0.00203 -0.00135
Fe9 0.00001 -0.00141 0.00088
Fe10 0.00002 -0.00031 -0.00274
Fe11 -0.00005 -0.00206 -0.00146
Fe12 0.00014 -0.00283 0.00299
Cu1 0.03614 0.00252 -0.00045
Cu2 0.00095 0.00117 0.00291
Cu3 -0.00011 0.00300 -0.00223
Cu4 0.02650 0.00050 -0.00002
Cu5 0.00215 -0.00165 -0.00003
Cu6 0.00111 0.00265 -0.00050
Cu7 -0.09776 -0.00104 -0.00060
Cu8 0.00009 -0.00369 0.00205
Cu9 0.03019 -0.00008 -0.00415
Cu10 0.00129 -0.00094 -0.00140
Cu11 0.00049 0.00020 0.00060
Cu12 -0.00018 0.00355 0.00410

Cu7 moved by -0.01500 0.00000 0.00000
O1 0.00006 -0.00018 0.00141
O2 0.00001 0.00028 0.00121
O3 -0.00210 0.00003 0.00262
O4 0.00004 0.00034 0.00135
O5 0.00008 0.00106 -0.00088
O6 0.00010 -0.00184 0.00075
O7 0.00056 -0.00107 0.00067
O8 -0.00010 -0.00172 -0.00034
O9 0.00004 0.00170 0.00148
O10 -0.00010 -0.00176 0.00021
O11 0.00082 -0.00299 -0.00108
O12 -0.00009 0.00302 0.00144
O13 0.00006 -0.00019 0.00076
O14 0.00058 -0.00168 -0.00140
O15 -0.00011 -0.00025 0.00052
O16 0.00048 -0.00361 -0.00187
O17 -0.00003 0.00022 0.00008
O18 0.00000 0.00125 -0.00190
O19 0.00039 0.00797 0.00064
O20 0.00013 0.00365 0.00020
O21 0.00004 0.00098 0.00234
O22 0.00025 -0.00029 -0.00144
O23 0.00018 -0.00231 0.00131
O24 -0.00017 -0.00007 0.00295
Na1 0.00000 0.00074 -0.00008
Na2 0.00005 -0.00433 -0.00104
Na3 -0.00021 0.00048 0.00192
Na4 0.00005 0.00010 0.00093
Na5 -0.00003 -0.00365 -0.00054
Na6 -0.00001 -0.00049 0.00022
Na7 0.00161 -0.00255 -0.00228
Na8 -0.00003 -0.00039 0.00101
Na9 -0.00010 0.00094 -0.00007
Na10 0.00009 -0.00027 0.00034
Na11 -0.00011 0.00170 -0.00025
Na12 0.00005 -0.00352 -0.00170
Fe1 -0.00010 -0.00090 -0.00135
Fe2 0.00022 0.00427 -0.00035
Fe3 -0.00007 0.00040 -0.00117
Fe4 -0.00015 0.00290 0.00054
Fe5 0.00009 -0.00211 0.00019
Fe6 -0.00014 0.00329 0.00000
Fe7 0.00003 -0.00080 -0.00591
Fe8 -0.00043 0.00203 -0.00135
Fe9 0.00002 -0.00141 0.00088
Fe10 -0.00009 -0.00030 -0.00275
Fe11 -0.00006 -0.00206 -0.00146
Fe12 0.00014 -0.00283 0.00299
Cu1 -0.03589 0.00265 -0.00044
Cu2 -0.00094 0.00117 0.00289
Cu3 -0.00060 0.00299 -0.00222
Cu4 -0.02677 0.00059 -0.00045
Cu5 -0.00252 -0.00163 -0.00002
Cu6 -0.00106 0.00269 -0.00046
Cu7 0.09823 -0.00125 -0.00001
Cu8 -0.00007 -0.00369 0.00204
Cu9 -0.03000 -0.00004 -0.00436
Cu10 -0.00149 -0.00093 -0.00141
Cu11 -0.00059 0.00019 0.00060
Cu12 -0.00018 0.00355 0.00409

Cu7 moved by -0.00146 0.01493 -0.00002
O1 0.00005 0.00003 0.00155
O2 0.00008 0.00063 0.00085
O3 -0.00032 0.00422 0.00323
O4 0.00004 0.00039 0.00151
O5 0.00008 0.00129 -0.00109
O6 0.00009 -0.00147 0.00085
O7 0.00052 0.00007 0.00148
O8 -0.00010 -0.00245 -0.00100
O9 0.00004 0.00191 0.00169
O10 -0.00008 -0.00139 0.00036
O11 0.00028 -0.00339 -0.00045
O12 -0.00008 0.00339 0.00165
O13 0.00004 0.00021 0.00105
O14 0.00058 -0.00140 -0.00103
O15 -0.00011 -0.00067 0.00074
O16 0.00003 -0.00287 0.00103
O17 -0.00003 0.00049 0.00058
O18 -0.00002 0.00154 -0.00167
O19 -0.00006 0.00639 -0.00011
O20 0.00001 0.00394 0.00029
O21 0.00003 0.00151 0.00206
O22 0.00027 0.00005 -0.00133
O23 0.00017 -0.00109 0.00154
O24 -0.00015 0.00251 0.00273
Na1 0.00000 0.00046 -0.00021
Na2 0.00004 -0.00455 -0.00131
Na3 -0.00020 0.00099 0.00154
Na4 0.00005 -0.00018 0.00088
Na5 -0.00006 -0.00321 -0.00076
Na6 -0.00001 -0.00079 0.00026
Na7 0.00028 0.01003 -0.00478
Na8 -0.00003 -0.00071 0.00096
Na9 -0.00011 0.00104 0.00051
Na10 0.00009 -0.00059 0.00021
Na11 -0.00011 0.00142 -0.00042
Na12 0.00007 -0.00361 -0.00145
Fe1 -0.00010 -0.00112 -0.00163
Fe2 0.00009 0.00389 -0.00064
Fe3 -0.00007 0.00038 -0.00122
Fe4 -0.00015 0.00274 -0.00015
Fe5 0.00009 -0.00271 0.00163
Fe6 -0.00011 0.00278 0.00018
Fe7 0.00001 -0.00192 -0.00679
Fe8 -0.00044 0.00196 -0.00131
Fe9 0.00002 -0.00144 0.00023
Fe10 -0.00004 -0.00069 -0.00189
Fe11 -0.00006 -0.00207 -0.00169
Fe12 0.00014 -0.00321 0.00229
Cu1 -0.00371 0.06311 0.01220
Cu2 -0.00008 0.00035 0.00097
Cu3 -0.00041 0.00279 -0.00113
Cu4 -0.00274 0.00299 -0.00566
Cu5 -0.00039 0.00230 0.00287
Cu6 -0.00010 0.01491 0.00481
Cu7 0.01013 -0.09958 -0.00450
Cu8 0.00001 -0.00337 0.00319
Cu9 -0.00289 -0.00198 -0.01481
Cu10 -0.00023 0.00312 -0.00132
Cu11 -0.00010 -0.00045 0.00035
Cu12 -0.00018 0.00314 0.00207

Cu7 moved by 0.00146 -0.01493 0.00002
O1 0.00005 -0.00038 0.00128
O2 0.00009 -0.00007 0.00157
O3 0.00004 -0.00413 0.00202
O4 0.00004 0.00031 0.00120
O5 0.00008 0.00083 -0.00066
O6 0.00008 -0.00220 0.00066
O7 0.00046 -0.00220 -0.00010
O8 -0.00010 -0.00100 0.00034
O9 0.00004 0.00148 0.00126
O10 -0.00007 -0.00214 0.00006
O11 0.00018 -0.00254 -0.00168
O12 -0.00008 0.00267 0.00122
O13 0.00003 -0.00059 0.00045
O14 0.00057 -0.00196 -0.00176
O15 -0.00011 0.00014 0.00030
O16 -0.00005 -0.00438 -0.00481
O17 -0.00002 -0.00004 -0.00044
O18 -0.00002 0.00096 -0.00214
O19 -0.00016 0.00954 0.00137
O20 0.00000 0.00337 0.00010
O21 0.00003 0.00043 0.00262
O22 0.00023 -0.00064 -0.00156
O23 0.00017 -0.00354 0.00108
O24 -0.00015 -0.00270 0.00317
Na1 0.00000 0.00102 0.00004
Na2 0.00004 -0.00413 -0.00077
Na3 -0.00020 -0.00002 0.00230
Na4 0.00005 0.00037 0.00097
Na5 -0.00007 -0.00410 -0.00035
Na6 -0.00001 -0.00019 0.00018
Na7 -0.00010 -0.01570 0.00042
Na8 -0.00003 -0.00007 0.00106
Na9 -0.00010 0.00086 -0.00064
Na10 0.00010 0.00006 0.00048
Na11 -0.00011 0.00199 -0.00009
Na12 0.00006 -0.00345 -0.00194
Fe1 -0.00010 -0.00070 -0.00107
Fe2 0.00006 0.00465 -0.00004
Fe3 -0.00007 0.00043 -0.00116
Fe4 -0.00014 0.00308 0.00121
Fe5 0.00009 -0.00149 -0.00126
Fe6 -0.00010 0.00379 -0.00019
Fe7 0.00001 0.00034 -0.00501
Fe8 -0.00042 0.00211 -0.00139
Fe9 0.00001 -0.00138 0.00155
Fe10 -0.00003 0.00009 -0.00359
Fe11 -0.00006 -0.00207 -0.00121
Fe12 0.00014 -0.00244 0.00369
Cu1 0.00350 -0.05751 -0.01284
Cu2 0.00009 0.00200 0.00474
Cu3 -0.00031 0.00323 -0.00332
Cu4 0.00253 -0.00137 0.00319
Cu5 0.00002 -0.00548 -0.00264
Cu6 0.00012 -0.01009 -0.00660
Cu7 -0.00914 0.09750 0.00405
Cu8 0.00001 -0.00401 0.00093
Cu9 0.00299 0.00133 0.00847
Cu10 0.00003 -0.00463 -0.00173
Cu11 0.00001 0.00080 0.00090
Cu12 -0.00018 0.00396 0.00611

Cu7 moved by -0.00005 -0.00382 0.01450
O1 0.00005 -0.00017 0.00106
O2 0.00009 0.00016 0.00182
O3 -0.00014 -0.00074 0.00260
O4 0.00004 0.00064 0.00096
O5 0.00008 0.00111 -0.00083
O6 0.00009 -0.00199 0.00041
O7 0.00047 -0.00126 -0.00035
O8 -0.00010 -0.00073 0.00015
O9 0.00004 0.00149 0.00098
O10 -0.00007 -0.00203 0.00030
O11 0.00021 -0.00468 -0.00138
O12 -0.00008 0.00280 0.00101
O13 0.00003 -0.00030 0.00083
O14 0.00057 -0.00182 -0.00183
O15 -0.00013 -0.00011 0.00008
O16 -0.00001 -0.00411 -0.00119
O17 -0.00002 0.00009 0.00009
O18 -0.00002 0.00122 -0.00163
O19 -0.00011 0.00915 0.00143
O20 0.00001 0.00281 -0.00078
O21 0.00003 0.00085 0.00280
O22 0.00025 -0.00017 -0.00163
O23 0.00016 -0.00158 0.00097
O24 -0.00015 -0.00077 0.00326
Na1 0.00000 0.00091 0.00008
Na2 0.00004 -0.00431 -0.00064
Na3 -0.00020 0.00024 0.00188
Na4 0.00005 0.00023 0.00100
Na5 -0.00007 -0.00359 -0.00044
Na6 -0.00001 -0.00042 0.00013
Na7 0.00008 -0.00976 -0.00132
Na8 -0.00003 -0.00035 0.00091
Na9 -0.00010 0.00085 -0.00002
Na10 0.00009 -0.00022 0.00034
Na11 -0.00011 0.00181 -0.00012
Na12 0.00006 -0.00350 -0.00183
Fe1 -0.00010 -0.00097 -0.00064
Fe2 0.00007 0.00478 -0.00104
Fe3 -0.00007 0.00012 -0.00086
Fe4 -0.00014 0.00286 0.00115
Fe5 0.00009 -0.00209 -0.00074
Fe6 -0.00010 0.00342 0.00049
Fe7 0.00001 -0.00048 -0.00619
Fe8 -0.00040 0.00193 -0.00094
Fe9 0.00002 -0.00130 0.00067
Fe10 -0.00004 -0.00019 -0.00367
Fe11 -0.00006 -0.00187 -0.00102
Fe12 0.00014 -0.00306 0.00275
Cu1 0.00002 -0.00253 -0.00696
Cu2 0.00000 0.00122 0.00629
Cu3 -0.00033 0.00159 -0.00128
Cu4 -0.00001 -0.01191 0.04420
Cu5 -0.00016 0.00483 0.00576
Cu6 0.00000 0.01487 0.01129
Cu7 0.00026 0.02131 -0.11427
Cu8 0.00000 -0.00426 0.00278
Cu9 0.00009 -0.00790 0.04575
Cu10 -0.00010 -0.00530 -0.00087
Cu11 -0.00004 -0.00066 0.00315
Cu12 -0.00018 0.00386 0.00506

Cu7 moved by 0.00005 0.00382 -0.01450
O1 0.00005 -0.00018 0.00177
O2 0.00008 0.00042 0.00059
O3 -0.00013 0.00076 0.00261
O4 0.00004 0.00005 0.00174
O5 0.00008 0.00102 -0.00092
O6 0.00008 -0.00168 0.00111
O7 0.00050 -0.00087 0.00173
O8 -0.00010 -0.00272 -0.00082
O9 0.00004 0.00191 0.00199
O10 -0.00007 -0.00149 0.00012
O11 0.00025 -0.00124 -0.00076
O12 -0.00008 0.00325 0.00186
O13 0.00004 -0.00007 0.00067
O14 0.00058 -0.00154 -0.00096
O15 -0.00009 -0.00042 0.00097
O16 -0.00001 -0.00307 -0.00254
O17 -0.00002 0.00035 0.00007
O18 -0.00002 0.00129 -0.00218
O19 -0.00011 0.00671 -0.00017
O20 -0.00001 0.00449 0.00118
O21 0.00003 0.00110 0.00186
O22 0.00025 -0.00042 -0.00125
O23 0.00018 -0.00303 0.00166
O24 -0.00015 0.00062 0.00264
Na1 0.00000 0.00056 -0.00025
Na2 0.00004 -0.00435 -0.00145
Na3 -0.00020 0.00073 0.00194
Na4 0.00005 -0.00005 0.00085
Na5 -0.00007 -0.00371 -0.00066
Na6 -0.00001 -0.00056 0.00031
Na7 0.00012 0.00456 -0.00327
Na8 -0.00003 -0.00044 0.00112
Na9 -0.00011 0.00104 -0.00011
Na10 0.00009 -0.00031 0.00034
Na11 -0.00011 0.00159 -0.00039
Na12 0.00007 -0.00355 -0.00155
Fe1 -0.00010 -0.00084 -0.00207
Fe2 0.00007 0.00373 0.00035
Fe3 -0.00007 0.00069 -0.00150
Fe4 -0.00015 0.00295 -0.00010
Fe5 0.00009 -0.00212 0.00113
Fe6 -0.00011 0.00315 -0.00051
Fe7 0.00001 -0.00111 -0.00560
Fe8 -0.00046 0.00214 -0.00176
Fe9 0.00001 -0.00151 0.00109
Fe10 -0.00004 -0.00043 -0.00178
Fe11 -0.00006 -0.00225 -0.00190
Fe12 0.00014 -0.00260 0.00322
Cu1 0.00024 0.00480 0.00563
Cu2 0.00001 0.00110 -0.00053
Cu3 -0.00038 0.00445 -0.00318
Cu4 -0.00026 0.01291 -0.04407
Cu5 -0.00021 -0.00784 -0.00541
Cu6 0.00004 -0.01017 -0.01290
Cu7 0.00021 -0.02047 0.11444
Cu8 0.00002 -0.00311 0.00135
Cu9 0.00010 0.00783 -0.05478
Cu10 -0.00010 0.00376 -0.00214
Cu11 -0.00005 0.00104 -0.00192
Cu12 -0.00018 0.00323 0.00311

Cu8 moved by 0.01500 0.00000 0.00000
O1 0.00006 -0.00018 0.00142
O2 0.00010 0.00029 0.00121
O3 0.00011 0.00000 0.00261
O4 0.00004 0.00033 0.00135
O5 0.00008 0.00106 -0.00088
O6 0.00009 -0.00183 0.00075
O7 0.00049 -0.00106 0.00068
O8 -0.00011 -0.00173 -0.00034
O9 0.00016 0.00170 0.00150
O10 -0.00007 -0.00176 0.00021
O11 0.00023 -0.00297 -0.00107
O12 -0.00006 0.00301 0.00146
O13 -0.00018 -0.00017 0.00074
O14 0.00058 -0.00167 -0.00140
O15 -0.00011 -0.00025 0.00052
O16 0.00069 -0.00360 -0.00188
O17 0.00045 0.00023 0.00008
O18 -0.00003 0.00126 -0.00190
O19 -0.00036 0.00794 0.00064
O20 0.00852 0.00345 -0.00002
O21 0.00002 0.00098 0.00233
O22 0.00024 -0.00029 -0.00144
O23 0.00011 -0.00230 0.00131
O24 -0.00023 -0.00008 0.00294
Na1 0.00000 0.00074 -0.00009
Na2 0.00004 -0.00432 -0.00104
Na3 -0.00020 0.00048 0.00192
Na4 0.00005 0.00009 0.00092
Na5 -0.00007 -0.00365 -0.00054
Na6 -0.00001 -0.00049 0.00022
Na7 -0.00003 -0.00252 -0.00228
Na8 -0.00003 -0.00040 0.00101
Na9 -0.00013 0.00094 -0.00007
Na10 0.00010 -0.00027 0.00034
Na11 -0.00010 0.00169 -0.00026
Na12 -0.00391 -0.00345 -0.00197
Fe1 -0.00010 -0.00090 -0.00137
Fe2 0.00006 0.00425 -0.00035
Fe3 -0.00007 0.00041 -0.00118
Fe4 -0.00014 0.00290 0.00054
Fe5 0.00009 -0.00210 0.00020
Fe6 -0.00010 0.00328 -0.00001
Fe7 -0.00011 -0.00081 -0.00587
Fe8 -0.00043 0.00203 -0.00135
Fe9 -0.00135 -0.00144 0.00089
Fe10 -0.00007 -0.00031 -0.00274
Fe11 -0.00084 -0.00206 -0.00146
Fe12 0.00016 -0.00284 0.00298
Cu1 -0.00082 0.00137 -0.00067
Cu2 -0.00002 0.00117 0.00288
Cu3 -0.00034 0.00300 -0.00223
Cu4 -0.00011 0.00074 -0.00117
Cu5 -0.00026 -0.00165 -0.00004
Cu6 0.02903 0.00242 0.00043
Cu7 0.00032 0.00017 -0.00010
Cu8 -0.06301 -0.00430 0.00160
Cu9 0.00221 -0.00033 -0.00336
Cu10 0.00103 -0.00096 -0.00140
Cu11 0.02760 0.00122 0.00067
Cu12 0.00081 0.00356 0.00410

Cu8 moved by -0.01500 0.00000 0.00000
O1 0.00005 -0.00018 0.00138
O2 0.00007 0.00028 0.00121
O3 -0.00038 -0.00002 0.00259
O4 0.00004 0.00036 0.00132
O5 0.00008 0.00106 -0.00089
O6 0.00008 -0.00185 0.00074
O7 0.00048 -0.00107 0.00067
O8 -0.00010 -0.00170 -0.00034
O9 -0.00009 0.00166 0.00141
O10 -0.00007 -0.00177 0.00020
O11 0.00023 -0.00300 -0.00108
O12 -0.00011 0.00303 0.00137
O13 0.00025 -0.00019 0.00078
O14 0.00057 -0.00169 -0.00141
O15 -0.00011 -0.00026 0.00052
O16 -0.00071 -0.00351 -0.00185
O17 -0.00050 0.00017 0.00012
O18 -0.00002 0.00125 -0.00190
O19 0.00014 0.00794 0.00067
O20 -0.00852 0.00414 0.00080
O21 0.00005 0.00098 0.00233
O22 0.00026 -0.00030 -0.00144
O23 0.00023 -0.00230 0.00131
O24 -0.00008 -0.00008 0.00295
Na1 0.00000 0.00076 -0.00007
Na2 0.00004 -0.00435 -0.00103
Na3 -0.00020 0.00048 0.00192
Na4 0.00005 0.00010 0.00093
Na5 -0.00007 -0.00366 -0.00054
Na6 -0.00001 -0.00048 0.00022
Na7 0.00023 -0.00253 -0.00228
Na8 -0.00003 -0.00039 0.00101
Na9 -0.00008 0.00095 -0.00006
Na10 0.00009 -0.00026 0.00034
Na11 -0.00011 0.00172 -0.00025
Na12 0.00403 -0.00366 -0.00123
Fe1 -0.00010 -0.00091 -0.00130
Fe2 0.00009 0.00427 -0.00034
Fe3 -0.00007 0.00039 -0.00114
Fe4 -0.00015 0.00292 0.00054
Fe5 0.00009 -0.00211 0.00020
Fe6 -0.00011 0.00329 0.00001
Fe7 0.00014 -0.00082 -0.00589
Fe8 -0.00043 0.00203 -0.00135
Fe9 0.00138 -0.00130 0.00071
Fe10 0.00000 -0.00029 -0.00275
Fe11 0.00073 -0.00203 -0.00143
Fe12 0.00012 -0.00282 0.00297
Cu1 0.00107 0.00137 -0.00062
Cu2 0.00003 0.00119 0.00289
Cu3 -0.00038 0.00298 -0.00222
Cu4 -0.00016 0.00075 -0.00119
Cu5 -0.00012 -0.00163 -0.00004
Cu6 -0.02899 0.00237 0.00041
Cu7 0.00015 0.00016 -0.00008
Cu8 0.06304 -0.00486 0.00011
Cu9 -0.00202 -0.00023 -0.00326
Cu10 -0.00122 -0.00095 -0.00145
Cu11 -0.02770 0.00110 0.00068
Cu12 -0.00117 0.00356 0.00410

Cu8 moved by -0.00146 0.01493 -0.00002
O1 0.00005 -0.00013 -0.00096
O2 0.00008 -0.00090 0.00051
O3 -0.00016 -0.00118 0.00131
O4 0.00004 0.00231 0.00018
O5 0.00008 0.00073 -0.00128
O6 0.00009 -0.00319 -0.00012
O7 0.00049 -0.00184 0.00004
O8 -0.00010 -0.00079 -0.00011
O9 0.00003 -0.00045 -0.00442
O10 -0.00007 -0.00269 -0.00071
O11 0.00023 -0.00384 -0.00181
O12 -0.00009 0.00647 -0.00349
O13 0.00005 -0.00257 0.00321
O14 0.00058 -0.00370 -0.00197
O15 -0.00009 -0.00141 0.00097
O16 -0.00007 0.00288 0.00309
O17 -0.00007 -0.00481 0.00096
O18 -0.00002 -0.00048 -0.00206
O19 -0.00008 0.00534 0.00009
O20 -0.00128 0.04904 0.03995
O21 0.00003 0.00004 0.00329
O22 0.00022 -0.00280 -0.00091
O23 0.00017 -0.00503 0.00151
O24 -0.00014 0.00058 0.00494
Na1 -0.00001 0.00233 0.00101
Na2 0.00004 -0.00628 -0.00133
Na3 -0.00020 0.00106 0.00164
Na4 0.00005 0.00099 0.00165
Na5 -0.00007 -0.00452 -0.00078
Na6 -0.00001 0.00041 0.00049
Na7 0.00011 -0.00351 -0.00270
Na8 -0.00003 0.00097 0.00096
Na9 -0.00011 0.00176 -0.00027
Na10 0.00010 0.00175 0.00022
Na11 -0.00011 0.00402 0.00028
Na12 0.00056 -0.00955 -0.00762
Fe1 -0.00010 -0.00253 0.00362
Fe2 0.00007 0.00501 0.00078
Fe3 -0.00007 -0.00037 0.00024
Fe4 -0.00015 0.00451 0.00089
Fe5 0.00009 -0.00196 -0.00074
Fe6 -0.00011 0.00417 0.00115
Fe7 0.00004 0.00130 -0.01040
Fe8 -0.00039 0.00322 -0.00177
Fe9 0.00016 0.01992 -0.00820
Fe10 -0.00004 0.00103 -0.00190
Fe11 0.00003 0.00698 0.01306
Fe12 0.00012 -0.00020 0.00277
Cu1 0.00022 0.00133 0.00024
Cu2 0.00001 0.00143 0.00305
Cu3 -0.00036 0.00264 -0.00166
Cu4 -0.00014 0.00105 -0.00134
Cu5 -0.00017 -0.00073 0.00017
Cu6 -0.00276 -0.00584 -0.01278
Cu7 0.00023 0.00048 -0.00062
Cu8 0.00658 -0.13362 -0.04322
Cu9 -0.00011 0.01552 0.01701
Cu10 -0.00021 0.00080 -0.00039
Cu11 -0.00290 0.04786 -0.00003
Cu12 -0.00028 0.00707 0.00430

Cu8 moved by 0.00146 -0.01493 0.00002
O1 0.00006 -0.00021 0.00375
O2 0.00009 0.00145 0.00190
O3 -0.00011 0.00118 0.00391
O4 0.00004 -0.00159 0.00250
O5 0.00008 0.00139 -0.00048
O6 0.00008 -0.00051 0.00161
O7 0.00049 -0.00032 0.00131
O8 -0.00010 -0.00263 -0.00056
O9 0.00004 0.00382 0.00726
O10 -0.00007 -0.00085 0.00113
O11 0.00023 -0.00214 -0.00034
O12 -0.00008 -0.00036 0.00633
O13 0.00002 0.00217 -0.00166
O14 0.00057 0.00031 -0.00085
O15 -0.00013 0.00087 0.00007
O16 0.00005 -0.01021 -0.00669
O17 0.00002 0.00521 -0.00075
O18 -0.00002 0.00296 -0.00174
O19 -0.00013 0.01050 0.00119
O20 0.00125 -0.04495 -0.04350
O21 0.00003 0.00190 0.00140
O22 0.00028 0.00218 -0.00198
O23 0.00017 0.00040 0.00111
O24 -0.00016 -0.00072 0.00098
Na1 0.00000 -0.00082 -0.00116
Na2 0.00004 -0.00241 -0.00075
Na3 -0.00020 -0.00008 0.00220
Na4 0.00005 -0.00078 0.00021
Na5 -0.00007 -0.00281 -0.00032
Na6 -0.00001 -0.00137 -0.00004
Na7 0.00009 -0.00155 -0.00188
Na8 -0.00003 -0.00173 0.00106
Na9 -0.00011 0.00014 0.00014
Na10 0.00009 -0.00226 0.00046
Na11 -0.00010 -0.00058 -0.00078
Na12 -0.00042 0.00235 0.00430
Fe1 -0.00010 0.00068 -0.00624
Fe2 0.00007 0.00353 -0.00147
Fe3 -0.00007 0.00116 -0.00257
Fe4 -0.00014 0.00133 0.00020
Fe5 0.00009 -0.00225 0.00111
Fe6 -0.00010 0.00243 -0.00115
Fe7 -0.00001 -0.00291 -0.00144
Fe8 -0.00047 0.00087 -0.00092
Fe9 -0.00014 -0.02308 0.00988
Fe10 -0.00004 -0.00162 -0.00357
Fe11 -0.00014 -0.01116 -0.01597
Fe12 0.00016 -0.00543 0.00319
Cu1 0.00004 0.00141 -0.00155
Cu2 0.00000 0.00091 0.00270
Cu3 -0.00036 0.00338 -0.00279
Cu4 -0.00013 0.00043 -0.00101
Cu5 -0.00020 -0.00255 -0.00024
Cu6 0.00289 0.01140 0.01156
Cu7 0.00024 -0.00015 0.00039
Cu8 -0.00625 0.12667 0.05013
Cu9 0.00032 -0.01553 -0.02247
Cu10 0.00001 -0.00271 -0.00242
Cu11 0.00244 -0.04474 0.00143
Cu12 -0.00009 0.00003 0.00388

Cu8 moved by -0.00005 -0.00382 0.01450
O1 0.00005 -0.00003 -0.00001
O2 0.00009 0.00018 0.00160
O3 -0.00013 -0.00020 0.00423
O4 0.00004 0.00150 0.00037
O5 0.00008 0.00128 -0.00141
O6 0.00009 -0.00262 0.00027
O7 0.00048 -0.00216 0.00012
O8 -0.00010 -0.00107 -0.00071
O9 0.00004 0.00089 -0.00134
O10 -0.00007 -0.00217 0.00043
O11 0.00023 -0.00356 -0.00102
O12 -0.00008 0.00479 -0.00104
O13 0.00003 0.00016 0.00246
O14 0.00057 -0.00250 -0.00215
O15 -0.00014 -0.00065 -0.00021
O16 0.00000 -0.00727 0.00053
O17 -0.00002 -0.00307 0.00242
O18 -0.00002 0.00131 -0.00160
O19 -0.00011 0.00917 0.00037
O20 -0.00030 0.02666 0.02611
O21 0.00003 0.00132 0.00249
O22 0.00024 -0.00054 -0.00175
O23 0.00016 -0.00164 0.00095
O24 -0.00015 0.00114 0.00288
Na1 -0.00001 0.00147 0.00049
Na2 0.00004 -0.00535 -0.00072
Na3 -0.00020 0.00088 0.00260
Na4 0.00005 0.00038 0.00122
Na5 -0.00007 -0.00447 -0.00068
Na6 -0.00001 -0.00048 0.00024
Na7 0.00010 -0.00328 -0.00155
Na8 -0.00003 -0.00047 0.00081
Na9 -0.00011 0.00118 0.00029
Na10 0.00009 0.00005 0.00000
Na11 -0.00011 0.00258 0.00004
Na12 -0.00030 -0.01355 0.02756
Fe1 -0.00010 -0.00168 0.00155
Fe2 0.00007 0.00494 -0.00100
Fe3 -0.00007 -0.00028 0.00003
Fe4 -0.00015 0.00370 0.00165
Fe5 0.00009 -0.00275 0.00059
Fe6 -0.00011 0.00440 0.00022
Fe7 0.00001 -0.00296 -0.00618
Fe8 -0.00037 0.00231 -0.00067
Fe9 0.00004 -0.00229 -0.01083
Fe10 -0.00004 -0.00022 -0.00371
Fe11 -0.00003 0.00358 0.00732
Fe12 0.00014 -0.00302 0.00291
Cu1 0.00013 0.00198 -0.00261
Cu2 0.00001 0.00134 0.00210
Cu3 -0.00035 0.00447 -0.00241
Cu4 -0.00013 0.00017 -0.00128
Cu5 -0.00020 -0.00180 0.00036
Cu6 -0.00010 -0.00876 0.04652
Cu7 0.00024 0.00118 0.00102
Cu8 0.00087 -0.01524 -0.11976
Cu9 0.00008 0.01285 0.01553
Cu10 -0.00010 -0.00103 -0.00075
Cu11 -0.00016 -0.00362 0.00111
Cu12 -0.00018 0.00291 0.00403

Cu8 moved by 0.00005 0.00382 -0.01450
O1 0.00005 -0.00033 0.00281
O2 0.00008 0.00038 0.00081
O3 -0.00014 0.00020 0.00095
O4 0.00004 -0.00081 0.00231
O5 0.00008 0.00084 -0.00036
O6 0.00008 -0.00107 0.00123
O7 0.00049 0.00004 0.00126
O8 -0.00010 -0.00237 0.00002
O9 0.00004 0.00247 0.00422
O10 -0.00007 -0.00136 -0.00002
O11 0.00022 -0.00240 -0.00114
O12 -0.00008 0.00128 0.00387
O13 0.00004 -0.00053 -0.00093
O14 0.00058 -0.00087 -0.00064
O15 -0.00008 0.00012 0.00127
O16 -0.00002 0.00011 -0.00425
O17 -0.00003 0.00347 -0.00221
O18 -0.00003 0.00118 -0.00220
O19 -0.00010 0.00668 0.00093
O20 0.00031 -0.02083 -0.02626
O21 0.00003 0.00064 0.00216
O22 0.00026 -0.00007 -0.00112
O23 0.00017 -0.00300 0.00168
O24 -0.00015 -0.00130 0.00300
Na1 0.00000 0.00003 -0.00064
Na2 0.00004 -0.00333 -0.00136
Na3 -0.00020 0.00009 0.00123
Na4 0.00005 -0.00019 0.00063
Na5 -0.00007 -0.00284 -0.00041
Na6 -0.00001 -0.00050 0.00021
Na7 0.00010 -0.00176 -0.00301
Na8 -0.00003 -0.00031 0.00121
Na9 -0.00010 0.00071 -0.00043
Na10 0.00009 -0.00057 0.00068
Na11 -0.00010 0.00085 -0.00055
Na12 0.00045 0.00676 -0.03230
Fe1 -0.00010 -0.00015 -0.00421
Fe2 0.00007 0.00358 0.00032
Fe3 -0.00007 0.00108 -0.00236
Fe4 -0.00014 0.00212 -0.00059
Fe5 0.00009 -0.00146 -0.00018
Fe6 -0.00010 0.00218 -0.00021
Fe7 0.00002 0.00134 -0.00558
Fe8 -0.00049 0.00177 -0.00204
Fe9 -0.00001 -0.00045 0.01237
Fe10 -0.00004 -0.00037 -0.00174
Fe11 -0.00009 -0.00767 -0.01015
Fe12 0.00014 -0.00261 0.00305
Cu1 0.00012 0.00076 0.00132
Cu2 0.00001 0.00101 0.00366
Cu3 -0.00036 0.00153 -0.00203
Cu4 -0.00014 0.00131 -0.00107
Cu5 -0.00018 -0.00150 -0.00043
Cu6 0.00013 0.01346 -0.04497
Cu7 0.00024 -0.00086 -0.00125
Cu8 -0.00087 0.00897 0.12232
Cu9 0.00011 -0.01249 -0.02121
Cu10 -0.00010 -0.00089 -0.00210
Cu11 0.00007 0.00381 0.00022
Cu12 -0.00018 0.00418 0.00419

Cu9 moved by 0.01500 0.00000 0.00000
O1 0.00005 -0.00018 0.00141
O2 0.00014 0.00028 0.00122
O3 -0.00059 0.00002 0.00261
O4 0.00004 0.00034 0.00134
O5 0.00008 0.00106 -0.00088
O6 0.00007 -0.00184 0.00075
O7 0.00044 -0.00107 0.00067
O8 -0.00010 -0.00171 -0.00034
O9 0.00002 0.00169 0.00147
O10 -0.00009 -0.00177 0.00021
O11 0.00010 -0.00299 -0.00107
O12 -0.00008 0.00302 0.00143
O13 0.00005 -0.00019 0.00076
O14 0.00058 -0.00168 -0.00141
O15 -0.00011 -0.00025 0.00051
O16 0.00166 -0.00361 -0.00188
O17 -0.00002 0.00022 0.00008
O18 0.00007 0.00125 -0.00190
O19 0.00152 0.00798 0.00065
O20 -0.00093 0.00360 0.00017
O21 0.00002 0.00098 0.00234
O22 0.00024 -0.00030 -0.00145
O23 -0.00022 -0.00230 0.00130
O24 -0.00020 -0.00008 0.00296
Na1 0.00000 0.00074 -0.00008
Na2 0.00004 -0.00433 -0.00103
Na3 -0.00020 0.00048 0.00193
Na4 0.00005 0.00010 0.00093
Na5 -0.00008 -0.00366 -0.00054
Na6 -0.00001 -0.00049 0.00022
Na7 0.00000 -0.00254 -0.00229
Na8 -0.00003 -0.00039 0.00101
Na9 -0.00015 0.00095 -0.00007
Na10 0.00009 -0.00026 0.00034
Na11 -0.00011 0.00171 -0.00025
Na12 0.00015 -0.00353 -0.00170
Fe1 -0.00010 -0.00090 -0.00134
Fe2 0.00006 0.00427 -0.00036
Fe3 -0.00007 0.00040 -0.00117
Fe4 -0.00014 0.00291 0.00055
Fe5 0.00009 -0.00210 0.00019
Fe6 -0.00010 0.00330 0.00000
Fe7 0.00004 -0.00080 -0.00591
Fe8 -0.00043 0.00204 -0.00135
Fe9 -0.00010 -0.00141 0.00087
Fe10 -0.00017 -0.00030 -0.00275
Fe11 0.00001 -0.00206 -0.00145
Fe12 0.00025 -0.00283 0.00299
Cu1 0.00185 0.00135 -0.00063
Cu2 0.00027 0.00117 0.00288
Cu3 -0.00030 0.00301 -0.00222
Cu4 0.00091 0.00074 -0.00115
Cu5 -0.00024 -0.00164 -0.00004
Cu6 0.02168 0.00187 -0.00054
Cu7 0.03033 -0.00007 0.00099
Cu8 0.00212 -0.00365 0.00212
Cu9 -0.12062 -0.00054 -0.00361
Cu10 0.02676 0.00007 -0.00127
Cu11 0.03392 0.00042 -0.00034
Cu12 0.00157 0.00357 0.00411

Cu9 moved by -0.01500 0.00000 0.00000
O1 0.00006 -0.00018 0.00141
O2 0.00003 0.00028 0.00122
O3 0.00032 0.00000 0.00261
O4 0.00004 0.00034 0.00134
O5 0.00008 0.00106 -0.00088
O6 0.00010 -0.00184 0.00075
O7 0.00053 -0.00107 0.00067
O8 -0.00010 -0.00171 -0.00034
O9 0.00006 0.00169 0.00147
O10 -0.00006 -0.00177 0.00021
O11 0.00036 -0.00300 -0.00108
O12 -0.00009 0.00302 0.00143
O13 0.00002 -0.00019 0.00075
O14 0.00058 -0.00168 -0.00140
O15 -0.00011 -0.00025 0.00052
O16 -0.00167 -0.00361 -0.00187
O17 -0.00003 0.00022 0.00008
O18 -0.00011 0.00125 -0.00190
O19 -0.00173 0.00798 0.00065
O20 0.00094 0.00364 0.00019
O21 0.00005 0.00098 0.00234
O22 0.00026 -0.00029 -0.00144
O23 0.00056 -0.00229 0.00130
O24 -0.00010 -0.00008 0.00296
Na1 0.00000 0.00074 -0.00008
Na2 0.00005 -0.00433 -0.00104
Na3 -0.00020 0.00048 0.00192
Na4 0.00005 0.00010 0.00093
Na5 -0.00005 -0.00365 -0.00054
Na6 -0.00001 -0.00049 0.00022
Na7 0.00019 -0.00254 -0.00229
Na8 -0.00003 -0.00039 0.00101
Na9 -0.00006 0.00095 -0.00007
Na10 0.00009 -0.00027 0.00034
Na11 -0.00011 0.00170 -0.00025
Na12 -0.00002 -0.00353 -0.00170
Fe1 -0.00010 -0.00090 -0.00134
Fe2 0.00008 0.00427 -0.00036
Fe3 -0.00007 0.00040 -0.00117
Fe4 -0.00015 0.00290 0.00054
Fe5 0.00009 -0.00210 0.00019
Fe6 -0.00011 0.00329 0.00001
Fe7 -0.00001 -0.00080 -0.00591
Fe8 -0.00042 0.00203 -0.00134
Fe9 0.00013 -0.00141 0.00087
Fe10 0.00010 -0.00030 -0.00275
Fe11 -0.00012 -0.00206 -0.00145
Fe12 0.00004 -0.00283 0.00298
Cu1 -0.00160 0.00135 -0.00066
Cu2 -0.00026 0.00119 0.00289
Cu3 -0.00042 0.00298 -0.00221
Cu4 -0.00118 0.00074 -0.00115
Cu5 -0.00013 -0.00161 -0.00003
Cu6 -0.02164 0.00161 -0.00055
Cu7 -0.02986 -0.00002 0.00080
Cu8 -0.00211 -0.00363 0.00213
Cu9 0.12080 -0.00032 -0.00321
Cu10 -0.02696 0.00002 -0.00126
Cu11 -0.03401 0.00045 -0.00055
Cu12 -0.00193 0.00356 0.00409

Cu9 moved by -0.00146 0.01493 -0.00002
O1 0.00005 -0.00009 0.00138
O2 0.00008 0.00070 0.00170
O3 -0.00008 0.00127 0.00429
O4 0.00004 0.00035 0.00133
O5 0.00008 0.00129 -0.00100
O6 0.00009 -0.00187 0.00096
O7 0.00049 -0.00113 0.00068
O8 -0.00010 -0.00165 -0.00058
O9 0.00004 0.00164 0.00151
O10 -0.00007 -0.00163 0.00071
O11 0.00024 -0.00304 -0.00081
O12 -0.00008 0.00310 0.00132
O13 0.00003 0.00035 0.00081
O14 0.00057 -0.00170 -0.00136
O15 -0.00012 -0.00051 0.00061
O16 -0.00015 0.00136 -0.00040
O17 -0.00003 0.00023 0.00094
O18 -0.00003 0.00175 -0.00247
O19 -0.00027 0.01383 0.00109
O20 0.00012 0.00222 0.00093
O21 0.00004 0.00141 0.00208
O22 0.00024 -0.00018 -0.00167
O23 0.00021 -0.00417 0.00052
O24 -0.00015 0.00017 0.00247
Na1 0.00000 0.00071 -0.00015
Na2 0.00004 -0.00430 -0.00126
Na3 -0.00020 0.00050 0.00165
Na4 0.00005 -0.00003 0.00085
Na5 -0.00006 -0.00355 -0.00031
Na6 -0.00001 -0.00077 0.00017
Na7 0.00011 -0.00293 -0.00163
Na8 -0.00003 -0.00078 0.00103
Na9 -0.00010 0.00136 -0.00012
Na10 0.00009 -0.00053 0.00031
Na11 -0.00011 0.00162 -0.00033
Na12 0.00005 -0.00385 -0.00149
Fe1 -0.00010 -0.00097 -0.00133
Fe2 0.00007 0.00444 -0.00102
Fe3 -0.00007 0.00028 -0.00100
Fe4 -0.00015 0.00303 0.00032
Fe5 0.00009 -0.00240 0.00068
Fe6 -0.00011 0.00346 -0.00035
Fe7 0.00001 -0.00158 -0.00510
Fe8 -0.00041 0.00211 -0.00129
Fe9 0.00002 -0.00147 -0.00077
Fe10 -0.00002 -0.00053 -0.00327
Fe11 -0.00006 -0.00194 -0.00180
Fe12 0.00014 -0.00303 0.00462
Cu1 -0.00004 0.00586 0.00420
Cu2 -0.00002 0.00070 0.00383
Cu3 -0.00036 0.00282 -0.00234
Cu4 -0.00023 0.00055 -0.00157
Cu5 -0.00019 -0.00123 0.00059
Cu6 -0.00181 0.04821 -0.00015
Cu7 -0.00266 -0.00139 -0.00881
Cu8 -0.00026 0.01159 0.01866
Cu9 0.01176 -0.12615 -0.01792
Cu10 -0.00287 0.05274 0.00700
Cu11 -0.00340 -0.00291 -0.01230
Cu12 -0.00036 0.00673 0.00536

Cu9 moved by 0.00146 -0.01493 0.00002
O1 0.00005 -0.00026 0.00142
O2 0.00009 -0.00014 0.00076
O3 -0.00019 -0.00126 0.00099
O4 0.00004 0.00036 0.00135
O5 0.00008 0.00084 -0.00075
O6 0.00008 -0.00182 0.00054
O7 0.00048 -0.00103 0.00064
O8 -0.00010 -0.00174 -0.00008
O9 0.00003 0.00174 0.00140
O10 -0.00007 -0.00190 -0.00027
O11 0.00021 -0.00297 -0.00134
O12 -0.00008 0.00296 0.00152
O13 0.00004 -0.00073 0.00071
O14 0.00058 -0.00166 -0.00146
O15 -0.00010 -0.00001 0.00041
O16 0.00015 -0.00865 -0.00336
O17 -0.00002 0.00020 -0.00078
O18 -0.00001 0.00077 -0.00133
O19 0.00005 0.00227 0.00021
O20 -0.00011 0.00497 -0.00063
O21 0.00003 0.00054 0.00261
O22 0.00026 -0.00040 -0.00123
O23 0.00012 -0.00042 0.00205
O24 -0.00016 -0.00034 0.00346
Na1 0.00000 0.00078 -0.00001
Na2 0.00004 -0.00438 -0.00081
Na3 -0.00020 0.00046 0.00219
Na4 0.00005 0.00023 0.00100
Na5 -0.00007 -0.00377 -0.00077
Na6 -0.00001 -0.00020 0.00027
Na7 0.00009 -0.00213 -0.00297
Na8 -0.00003 0.00000 0.00099
Na9 -0.00011 0.00055 0.00000
Na10 0.00009 0.00000 0.00038
Na11 -0.00011 0.00179 -0.00017
Na12 0.00008 -0.00323 -0.00188
Fe1 -0.00010 -0.00085 -0.00133
Fe2 0.00007 0.00411 0.00028
Fe3 -0.00007 0.00051 -0.00134
Fe4 -0.00014 0.00279 0.00079
Fe5 0.00009 -0.00182 -0.00033
Fe6 -0.00010 0.00314 0.00035
Fe7 0.00002 -0.00001 -0.00673
Fe8 -0.00045 0.00196 -0.00138
Fe9 0.00000 -0.00135 0.00249
Fe10 -0.00005 -0.00007 -0.00227
Fe11 -0.00005 -0.00218 -0.00107
Fe12 0.00015 -0.00264 0.00138
Cu1 0.00031 -0.00298 -0.00522
Cu2 0.00003 0.00168 0.00196
Cu3 -0.00035 0.00316 -0.00211
Cu4 -0.00004 0.00090 -0.00082
Cu5 -0.00018 -0.00201 -0.00065
Cu6 0.00217 -0.04553 -0.00100
Cu7 0.00322 0.00191 0.00841
Cu8 0.00025 -0.01945 -0.01555
Cu9 -0.01151 0.12577 0.01194
Cu10 0.00230 -0.05205 -0.00929
Cu11 0.00321 0.00299 0.01376
Cu12 0.00000 0.00069 0.00268

Cu9 moved by -0.00005 -0.00382 0.01450
O1 0.00005 -0.00021 0.00151
O2 0.00008 0.00022 0.00052
O3 -0.00014 -0.00045 0.00290
O4 0.00004 0.00020 0.00158
O5 0.00008 0.00099 -0.00095
O6 0.00008 -0.00167 0.00086
O7 0.00048 -0.00082 0.00111
O8 -0.00010 -0.00217 -0.00060
O9 0.00004 0.00172 0.00182
O10 -0.00007 -0.00153 -0.00003
O11 0.00022 -0.00225 -0.00156
O12 -0.00008 0.00283 0.00152
O13 0.00003 0.00001 0.00055
O14 0.00058 -0.00158 -0.00113
O15 -0.00009 -0.00034 0.00075
O16 -0.00001 -0.00207 -0.00319
O17 -0.00002 0.00034 0.00012
O18 -0.00002 0.00111 -0.00152
O19 -0.00011 0.00523 -0.00042
O20 0.00002 0.00441 0.00075
O21 0.00003 0.00094 0.00197
O22 0.00025 -0.00021 -0.00120
O23 0.00017 -0.00072 0.00144
O24 -0.00015 -0.00026 0.00257
Na1 0.00000 0.00064 -0.00018
Na2 0.00004 -0.00428 -0.00125
Na3 -0.00020 0.00062 0.00168
Na4 0.00005 0.00004 0.00093
Na5 -0.00007 -0.00331 -0.00058
Na6 -0.00001 -0.00045 0.00034
Na7 0.00010 -0.00179 -0.00235
Na8 -0.00003 -0.00033 0.00109
Na9 -0.00011 0.00044 0.00018
Na10 0.00009 -0.00031 0.00029
Na11 -0.00011 0.00162 -0.00037
Na12 0.00006 -0.00283 -0.00124
Fe1 -0.00010 -0.00079 -0.00165
Fe2 0.00007 0.00381 0.00048
Fe3 -0.00007 0.00058 -0.00126
Fe4 -0.00014 0.00279 0.00005
Fe5 0.00009 -0.00192 0.00063
Fe6 -0.00010 0.00285 -0.00013
Fe7 0.00001 -0.00085 -0.00502
Fe8 -0.00045 0.00196 -0.00153
Fe9 0.00001 -0.00167 0.00088
Fe10 -0.00004 -0.00016 -0.00204
Fe11 -0.00006 -0.00215 -0.00216
Fe12 0.00014 -0.00284 0.00201
Cu1 0.00013 0.00818 0.00511
Cu2 0.00000 0.00095 0.00237
Cu3 -0.00035 0.00301 -0.00277
Cu4 -0.00013 0.00019 0.00086
Cu5 -0.00017 -0.00264 0.00113
Cu6 -0.00008 -0.00721 -0.00083
Cu7 0.00023 -0.01087 0.05062
Cu8 -0.00004 0.01118 0.02072
Cu9 0.00034 0.01741 -0.12588
Cu10 -0.00019 -0.00665 -0.00513
Cu11 -0.00005 -0.01022 0.05194
Cu12 -0.00018 0.00134 0.00372

Cu9 moved by 0.00005 0.00382 -0.01450
O1 0.00005 -0.00015 0.00131
O2 0.00009 0.00034 0.00190
O3 -0.00013 0.00046 0.00233
O4 0.00004 0.00048 0.00112
O5 0.00008 0.00113 -0.00080
O6 0.00009 -0.00201 0.00065
O7 0.00049 -0.00134 0.00024
O8 -0.00010 -0.00126 -0.00007
O9 0.00004 0.00167 0.00112
O10 -0.00007 -0.00200 0.00046
O11 0.00024 -0.00373 -0.00059
O12 -0.00008 0.00324 0.00134
O13 0.00004 -0.00039 0.00097
O14 0.00058 -0.00178 -0.00169
O15 -0.00013 -0.00018 0.00028
O16 -0.00001 -0.00512 -0.00056
O17 -0.00003 0.00008 0.00004
O18 -0.00002 0.00140 -0.00227
O19 -0.00010 0.01065 0.00170
O20 -0.00002 0.00277 -0.00039
O21 0.00003 0.00101 0.00271
O22 0.00025 -0.00037 -0.00170
O23 0.00017 -0.00384 0.00118
O24 -0.00015 0.00009 0.00335
Na1 0.00000 0.00084 0.00002
Na2 0.00004 -0.00438 -0.00084
Na3 -0.00020 0.00034 0.00216
Na4 0.00005 0.00016 0.00092
Na5 -0.00007 -0.00400 -0.00051
Na6 -0.00001 -0.00053 0.00010
Na7 0.00010 -0.00326 -0.00224
Na8 -0.00003 -0.00045 0.00093
Na9 -0.00011 0.00146 -0.00029
Na10 0.00009 -0.00022 0.00040
Na11 -0.00011 0.00180 -0.00013
Na12 0.00007 -0.00424 -0.00212
Fe1 -0.00010 -0.00102 -0.00104
Fe2 0.00007 0.00472 -0.00120
Fe3 -0.00007 0.00022 -0.00109
Fe4 -0.00015 0.00303 0.00104
Fe5 0.00009 -0.00229 -0.00026
Fe6 -0.00011 0.00374 0.00011
Fe7 0.00001 -0.00074 -0.00679
Fe8 -0.00040 0.00211 -0.00115
Fe9 0.00002 -0.00112 0.00085
Fe10 -0.00003 -0.00045 -0.00345
Fe11 -0.00005 -0.00197 -0.00070
Fe12 0.00014 -0.00283 0.00394
Cu1 0.00012 -0.00505 -0.00598
Cu2 0.00001 0.00139 0.00339
Cu3 -0.00036 0.00301 -0.00171
Cu4 -0.00014 0.00129 -0.00319
Cu5 -0.00020 -0.00065 -0.00121
Cu6 0.00012 0.01266 -0.00029
Cu7 0.00023 0.01074 -0.04836
Cu8 0.00006 -0.01928 -0.01737
Cu9 -0.00016 -0.01770 0.12010
Cu10 0.00000 0.00440 0.00242
Cu11 -0.00003 0.01115 -0.05335
Cu12 -0.00018 0.00598 0.00425

Cu10 moved by 0.01500 0.00000 0.00000
O1 0.00005 -0.00017 0.00141
O2 0.00016 0.00029 0.00124
O3 -0.00029 -0.00005 0.00263
O4 0.00004 0.00035 0.00135
O5 0.00008 0.00106 -0.00087
O6 0.00010 -0.00184 0.00075
O7 0.00053 -0.00107 0.00067
O8 -0.00011 -0.00172 -0.00033
O9 0.00001 0.00170 0.00147
O10 -0.00003 -0.00177 0.00021
O11 0.00017 -0.00300 -0.00107
O12 -0.00008 0.00303 0.00144
O13 0.00005 -0.00018 0.00076
O14 0.00058 -0.00168 -0.00141
O15 -0.00011 -0.00026 0.00051
O16 0.00075 -0.00360 -0.00187
O17 -0.00003 0.00022 0.00008
O18 0.00075 0.00128 -0.00191
O19 0.00159 0.00760 0.00064
O20 -0.00048 0.00364 0.00019
O21 0.00003 0.00098 0.00234
O22 0.00032 -0.00028 -0.00146
O23 0.00162 -0.00231 0.00126
O24 -0.00019 -0.00007 0.00296
Na1 0.00000 0.00074 -0.00008
Na2 0.00004 -0.00434 -0.00104
Na3 -0.00020 0.00049 0.00191
Na4 0.00005 0.00010 0.00092
Na5 -0.00006 -0.00365 -0.00055
Na6 -0.00001 -0.00049 0.00022
Na7 0.00007 -0.00253 -0.00229
Na8 -0.00002 -0.00040 0.00101
Na9 0.00012 0.00095 -0.00006
Na10 0.00010 -0.00027 0.00034
Na11 -0.00011 0.00170 -0.00025
Na12 0.00005 -0.00353 -0.00170
Fe1 -0.00010 -0.00091 -0.00135
Fe2 0.00022 0.00428 -0.00037
Fe3 -0.00007 0.00040 -0.00118
Fe4 -0.00015 0.00290 0.00054
Fe5 0.00010 -0.00211 0.00019
Fe6 -0.00010 0.00329 0.00000
Fe7 0.00004 -0.00080 -0.00591
Fe8 -0.00042 0.00202 -0.00133
Fe9 0.00002 -0.00141 0.00088
Fe10 0.00114 -0.00031 -0.00279
Fe11 0.00000 -0.00207 -0.00145
Fe12 0.00040 -0.00285 0.00303
Cu1 0.02002 0.00121 0.00000
Cu2 -0.00006 0.00119 0.00288
Cu3 -0.00038 0.00297 -0.00221
Cu4 -0.00027 0.00073 -0.00114
Cu5 0.00057 -0.00161 -0.00001
Cu6 -0.00159 0.00260 -0.00052
Cu7 0.00163 0.00015 -0.00007
Cu8 0.00113 -0.00367 0.00205
Cu9 0.02696 -0.00115 -0.00337
Cu10 -0.07669 0.00028 -0.00128
Cu11 -0.00024 0.00022 0.00064
Cu12 0.02237 0.00375 0.00334

Cu10 moved by -0.01500 0.00000 0.00000
O1 0.00006 -0.00018 0.00141
O2 0.00001 0.00028 0.00125
O3 0.00002 -0.00005 0.00262
O4 0.00004 0.00035 0.00135
O5 0.00008 0.00106 -0.00087
O6 0.00007 -0.00184 0.00075
O7 0.00045 -0.00107 0.00067
O8 -0.00010 -0.00171 -0.00033
O9 0.00007 0.00170 0.00147
O10 -0.00011 -0.00177 0.00021
O11 0.00029 -0.00299 -0.00108
O12 -0.00009 0.00303 0.00143
O13 0.00001 -0.00018 0.00075
O14 0.00058 -0.00168 -0.00141
O15 -0.00011 -0.00026 0.00051
O16 -0.00077 -0.00361 -0.00187
O17 -0.00002 0.00022 0.00007
O18 -0.00079 0.00127 -0.00190
O19 -0.00181 0.00756 0.00065
O20 0.00048 0.00365 0.00019
O21 0.00004 0.00098 0.00234
O22 0.00018 -0.00030 -0.00146
O23 -0.00128 -0.00231 0.00128
O24 -0.00011 -0.00008 0.00296
Na1 0.00000 0.00074 -0.00008
Na2 0.00004 -0.00434 -0.00104
Na3 -0.00020 0.00049 0.00192
Na4 0.00005 0.00010 0.00092
Na5 -0.00007 -0.00365 -0.00055
Na6 -0.00001 -0.00049 0.00021
Na7 0.00013 -0.00253 -0.00229
Na8 -0.00004 -0.00040 0.00101
Na9 -0.00033 0.00095 -0.00006
Na10 0.00009 -0.00027 0.00035
Na11 -0.00011 0.00170 -0.00025
Na12 0.00008 -0.00353 -0.00169
Fe1 -0.00010 -0.00091 -0.00134
Fe2 -0.00008 0.00429 -0.00036
Fe3 -0.00007 0.00040 -0.00118
Fe4 -0.00014 0.00291 0.00055
Fe5 0.00009 -0.00210 0.00018
Fe6 -0.00012 0.00329 0.00001
Fe7 -0.00001 -0.00080 -0.00591
Fe8 -0.00044 0.00204 -0.00134
Fe9 0.00001 -0.00140 0.00088
Fe10 -0.00121 -0.00028 -0.00282
Fe11 -0.00011 -0.00206 -0.00144
Fe12 -0.00011 -0.00287 0.00304
Cu1 -0.01977 0.00120 -0.00001
Cu2 0.00007 0.00119 0.00287
Cu3 -0.00034 0.00298 -0.00222
Cu4 0.00000 0.00073 -0.00115
Cu5 -0.00094 -0.00161 -0.00001
Cu6 0.00164 0.00260 -0.00053
Cu7 -0.00115 0.00014 -0.00009
Cu8 -0.00112 -0.00367 0.00205
Cu9 -0.02677 -0.00122 -0.00338
Cu10 0.07650 0.00039 -0.00122
Cu11 0.00015 0.00023 0.00068
Cu12 -0.02273 0.00377 0.00329

Cu10 moved by -0.00146 0.01493 -0.00002
O1 0.00005 -0.00073 0.00095
O2 0.00008 -0.00236 -0.00694
O3 -0.00011 0.00643 -0.00261
O4 0.00004 -0.00078 0.00080
O5 0.00008 -0.00026 -0.00193
O6 0.00008 -0.00121 0.00050
O7 0.00048 0.00087 0.00155
O8 -0.00010 -0.00316 -0.00107
O9 0.00004 0.00120 0.00148
O10 -0.00008 -0.00085 -0.00335
O11 0.00023 0.00091 -0.00306
O12 -0.00009 0.00221 0.00142
O13 0.00003 -0.00264 0.00077
O14 0.00064 -0.00173 0.00010
O15 0.00000 0.00101 0.00286
O16 -0.00008 -0.00539 -0.00208
O17 -0.00002 -0.00104 0.00013
O18 -0.00009 -0.00583 0.00160
O19 -0.00016 0.11101 -0.00164
O20 0.00005 0.00317 0.00056
O21 0.00003 -0.00140 0.00158
O22 0.00042 -0.00257 0.00298
O23 0.00001 0.00353 0.00752
O24 -0.00015 -0.00150 0.00272
Na1 0.00000 0.00099 -0.00003
Na2 0.00004 -0.00346 -0.00087
Na3 -0.00020 -0.00056 0.00104
Na4 0.00005 0.00052 0.00166
Na5 -0.00007 -0.00250 -0.00034
Na6 -0.00001 0.00112 0.00166
Na7 0.00010 -0.00137 -0.00208
Na8 -0.00003 0.00243 0.00164
Na9 -0.00012 -0.00096 -0.00113
Na10 0.00009 0.00177 -0.00012
Na11 -0.00010 0.00263 -0.00080
Na12 0.00007 -0.00257 -0.00143
Fe1 -0.00010 -0.00017 -0.00107
Fe2 0.00006 0.00137 0.00934
Fe3 -0.00007 0.00151 -0.00015
Fe4 -0.00011 0.00222 -0.00136
Fe5 0.00009 -0.00028 0.00137
Fe6 -0.00010 0.00065 0.00164
Fe7 0.00001 0.00154 -0.00596
Fe8 -0.00077 0.00157 -0.00472
Fe9 0.00002 0.00064 0.00091
Fe10 -0.00019 0.01992 0.01645
Fe11 -0.00006 -0.00120 -0.00156
Fe12 0.00007 0.00590 -0.01520
Cu1 -0.00178 -0.00520 -0.00927
Cu2 0.00001 0.00134 0.00269
Cu3 -0.00034 0.00066 -0.00236
Cu4 -0.00012 0.00117 -0.00026
Cu5 -0.00026 -0.00290 -0.00021
Cu6 0.00019 0.00503 0.00046
Cu7 0.00010 0.00386 -0.00359
Cu8 -0.00010 -0.00192 0.00245
Cu9 -0.00232 0.05080 0.00462
Cu10 0.00706 -0.18031 0.00428
Cu11 -0.00004 0.00581 0.00951
Cu12 -0.00240 -0.00885 -0.01207

Cu10 moved by 0.00146 -0.01493 0.00002
O1 0.00005 0.00038 0.00188
O2 0.00009 0.00292 0.00937
O3 -0.00016 -0.00639 0.00793
O4 0.00004 0.00148 0.00189
O5 0.00008 0.00239 0.00018
O6 0.00009 -0.00247 0.00100
O7 0.00049 -0.00302 -0.00020
O8 -0.00010 -0.00026 0.00040
O9 0.00003 0.00219 0.00148
O10 -0.00007 -0.00267 0.00380
O11 0.00023 -0.00690 0.00092
O12 -0.00008 0.00383 0.00146
O13 0.00004 0.00228 0.00074
O14 0.00051 -0.00162 -0.00291
O15 -0.00022 -0.00152 -0.00185
O16 0.00006 -0.00176 -0.00165
O17 -0.00003 0.00150 0.00004
O18 0.00004 0.00835 -0.00541
O19 0.00008 -0.08485 0.00180
O20 -0.00005 0.00412 -0.00017
O21 0.00003 0.00337 0.00310
O22 0.00008 0.00202 -0.00591
O23 0.00032 -0.00808 -0.00495
O24 -0.00015 0.00134 0.00318
Na1 0.00000 0.00049 -0.00014
Na2 0.00004 -0.00520 -0.00120
Na3 -0.00020 0.00153 0.00281
Na4 0.00005 -0.00034 0.00018
Na5 -0.00006 -0.00482 -0.00076
Na6 -0.00001 -0.00210 -0.00122
Na7 0.00010 -0.00369 -0.00250
Na8 -0.00003 -0.00323 0.00037
Na9 -0.00009 0.00285 0.00103
Na10 0.00009 -0.00232 0.00080
Na11 -0.00011 0.00077 0.00029
Na12 0.00006 -0.00449 -0.00197
Fe1 -0.00010 -0.00163 -0.00163
Fe2 0.00008 0.00717 -0.01006
Fe3 -0.00007 -0.00071 -0.00220
Fe4 -0.00018 0.00359 0.00246
Fe5 0.00009 -0.00394 -0.00100
Fe6 -0.00011 0.00595 -0.00166
Fe7 0.00001 -0.00315 -0.00583
Fe8 -0.00009 0.00249 0.00205
Fe9 0.00001 -0.00346 0.00084
Fe10 0.00011 -0.02019 -0.02183
Fe11 -0.00005 -0.00292 -0.00135
Fe12 0.00021 -0.01146 0.02114
Cu1 0.00211 0.00801 0.00783
Cu2 0.00000 0.00104 0.00304
Cu3 -0.00037 0.00536 -0.00209
Cu4 -0.00015 0.00028 -0.00209
Cu5 -0.00011 -0.00036 0.00016
Cu6 -0.00014 0.00021 -0.00154
Cu7 0.00037 -0.00388 0.00369
Cu8 0.00012 -0.00542 0.00167
Cu9 0.00288 -0.05399 -0.01163
Cu10 -0.00775 0.17085 -0.00569
Cu11 -0.00006 -0.00561 -0.00874
Cu12 0.00198 0.01578 0.02063

Cu10 moved by -0.00005 -0.00382 0.01450
O1 0.00005 -0.00019 0.00171
O2 0.00009 0.00046 0.00435
O3 -0.00012 0.00105 0.00618
O4 0.00004 0.00036 0.00157
O5 0.00008 0.00111 -0.00047
O6 0.00009 -0.00185 0.00056
O7 0.00048 -0.00133 0.00029
O8 -0.00010 -0.00151 0.00003
O9 0.00004 0.00198 0.00164
O10 -0.00007 -0.00237 0.00027
O11 0.00023 -0.00329 -0.00129
O12 -0.00008 0.00335 0.00187
O13 0.00004 0.00016 0.00065
O14 0.00056 -0.00157 -0.00184
O15 -0.00014 -0.00039 -0.00016
O16 -0.00001 -0.00439 -0.00243
O17 -0.00002 0.00071 -0.00053
O18 -0.00002 0.00290 -0.00267
O19 -0.00013 -0.02623 0.00273
O20 -0.00001 0.00527 0.00048
O21 0.00003 0.00126 0.00269
O22 0.00021 0.00017 -0.00244
O23 0.00016 -0.00458 0.00189
O24 -0.00015 -0.00008 0.00322
Na1 0.00000 0.00065 -0.00006
Na2 0.00004 -0.00442 -0.00126
Na3 -0.00020 0.00065 0.00210
Na4 0.00005 0.00014 0.00082
Na5 -0.00007 -0.00384 -0.00062
Na6 -0.00001 -0.00060 -0.00017
Na7 0.00010 -0.00280 -0.00248
Na8 -0.00003 -0.00093 0.00079
Na9 -0.00011 0.00068 0.00106
Na10 0.00009 -0.00067 0.00053
Na11 -0.00011 0.00145 -0.00005
Na12 0.00007 -0.00354 -0.00164
Fe1 -0.00010 -0.00097 -0.00177
Fe2 0.00007 0.00696 -0.00019
Fe3 -0.00007 0.00041 -0.00165
Fe4 -0.00015 0.00286 0.00119
Fe5 0.00009 -0.00226 -0.00047
Fe6 -0.00011 0.00354 0.00023
Fe7 0.00001 -0.00090 -0.00616
Fe8 -0.00034 0.00204 -0.00052
Fe9 0.00001 -0.00195 0.00212
Fe10 -0.00004 0.00002 -0.01077
Fe11 -0.00006 -0.00265 -0.00139
Fe12 0.00015 -0.00621 0.00736
Cu1 0.00005 -0.00745 0.03518
Cu2 0.00001 0.00146 0.00268
Cu3 -0.00035 0.00324 -0.00206
Cu4 -0.00014 -0.00031 -0.00043
Cu5 -0.00019 -0.00192 0.00135
Cu6 0.00002 0.00198 -0.00096
Cu7 0.00024 -0.00078 0.00163
Cu8 0.00003 -0.00314 0.00288
Cu9 -0.00001 -0.00561 -0.00711
Cu10 0.00015 0.04865 -0.09266
Cu11 -0.00005 0.00839 0.00868
Cu12 -0.00024 -0.00308 0.04556

Cu10 moved by 0.00005 0.00382 -0.01450
O1 0.00005 -0.00016 0.00111
O2 0.00008 0.00010 -0.00187
O3 -0.00015 -0.00110 -0.00099
O4 0.00004 0.00033 0.00113
O5 0.00008 0.00101 -0.00128
O6 0.00008 -0.00183 0.00094
O7 0.00049 -0.00081 0.00105
O8 -0.00010 -0.00192 -0.00070
O9 0.00004 0.00141 0.00131
O10 -0.00007 -0.00117 0.00014
O11 0.00023 -0.00268 -0.00086
O12 -0.00008 0.00269 0.00100
O13 0.00003 -0.00052 0.00086
O14 0.00060 -0.00178 -0.00098
O15 -0.00008 -0.00013 0.00118
O16 -0.00001 -0.00277 -0.00132
O17 -0.00002 -0.00026 0.00069
O18 -0.00002 -0.00034 -0.00113
O19 -0.00009 0.04261 -0.00106
O20 0.00001 0.00199 -0.00009
O21 0.00003 0.00071 0.00199
O22 0.00029 -0.00073 -0.00047
O23 0.00018 0.00005 0.00066
O24 -0.00015 -0.00008 0.00269
Na1 0.00000 0.00083 -0.00011
Na2 0.00004 -0.00424 -0.00082
Na3 -0.00020 0.00032 0.00174
Na4 0.00005 0.00005 0.00103
Na5 -0.00007 -0.00346 -0.00047
Na6 -0.00001 -0.00038 0.00060
Na7 0.00010 -0.00226 -0.00210
Na8 -0.00003 0.00014 0.00122
Na9 -0.00011 0.00122 -0.00117
Na10 0.00009 0.00012 0.00016
Na11 -0.00011 0.00195 -0.00045
Na12 0.00006 -0.00353 -0.00175
Fe1 -0.00010 -0.00084 -0.00092
Fe2 0.00008 0.00162 -0.00049
Fe3 -0.00007 0.00040 -0.00070
Fe4 -0.00014 0.00294 -0.00010
Fe5 0.00009 -0.00195 0.00085
Fe6 -0.00011 0.00303 -0.00022
Fe7 0.00001 -0.00070 -0.00563
Fe8 -0.00052 0.00203 -0.00215
Fe9 0.00001 -0.00087 -0.00038
Fe10 -0.00003 -0.00068 0.00509
Fe11 -0.00005 -0.00147 -0.00152
Fe12 0.00013 0.00055 -0.00131
Cu1 0.00019 0.00967 -0.03436
Cu2 0.00001 0.00091 0.00307
Cu3 -0.00036 0.00274 -0.00238
Cu4 -0.00013 0.00177 -0.00188
Cu5 -0.00019 -0.00134 -0.00138
Cu6 0.00002 0.00327 -0.00006
Cu7 0.00024 0.00079 -0.00162
Cu8 -0.00001 -0.00422 0.00121
Cu9 0.00019 0.00540 0.00044
Cu10 -0.00034 -0.05059 0.09004
Cu11 -0.00004 -0.00847 -0.00784
Cu12 -0.00011 0.01067 -0.03965

Cu11 moved by 0.01500 0.00000 0.00000
O1 0.00006 -0.00018 0.00141
O2 0.00009 0.00028 0.00121
O3 -0.00014 0.00000 0.00261
O4 0.00004 0.00034 0.00135
O5 0.00008 0.00106 -0.00088
O6 0.00009 -0.00184 0.00075
O7 0.00050 -0.00107 0.00068
O8 -0.00010 -0.00172 -0.00033
O9 0.00007 0.00169 0.00148
O10 -0.00008 -0.00177 0.00021
O11 0.00024 -0.00299 -0.00107
O12 -0.00008 0.00302 0.00143
O13 0.00002 -0.00019 0.00075
O14 0.00057 -0.00168 -0.00140
O15 -0.00011 -0.00026 0.00052
O16 -0.00033 -0.00361 -0.00187
O17 -0.00006 0.00022 0.00008
O18 0.00000 0.00125 -0.00190
O19 -0.00046 0.00798 0.00064
O20 0.00100 0.00363 0.00020
O21 0.00003 0.00097 0.00234
O22 0.00028 -0.00030 -0.00144
O23 0.00104 -0.00229 0.00131
O24 -0.00014 -0.00008 0.00296
Na1 0.00000 0.00074 -0.00008
Na2 0.00005 -0.00433 -0.00103
Na3 -0.00020 0.00048 0.00192
Na4 0.00005 0.00010 0.00093
Na5 -0.00006 -0.00366 -0.00054
Na6 -0.00001 -0.00049 0.00022
Na7 0.00010 -0.00253 -0.00229
Na8 -0.00003 -0.00039 0.00101
Na9 -0.00014 0.00095 -0.00007
Na10 0.00009 -0.00026 0.00034
Na11 -0.00011 0.00171 -0.00025
Na12 0.00115 -0.00349 -0.00163
Fe1 -0.00010 -0.00090 -0.00134
Fe2 0.00007 0.00427 -0.00035
Fe3 -0.00007 0.00040 -0.00117
Fe4 -0.00015 0.00291 0.00054
Fe5 0.00009 -0.00210 0.00019
Fe6 -0.00011 0.00329 0.00000
Fe7 0.00000 -0.00079 -0.00591
Fe8 -0.00040 0.00204 -0.00136
Fe9 -0.00005 -0.00141 0.00088
Fe10 -0.00007 -0.00030 -0.00275
Fe11 -0.00013 -0.00206 -0.00145
Fe12 0.00015 -0.00282 0.00299
Cu1 0.00030 0.00137 -0.00067
Cu2 0.00000 0.00118 0.00287
Cu3 -0.00041 0.00301 -0.00222
Cu4 0.00014 0.00074 -0.00116
Cu5 -0.00034 -0.00164 -0.00003
Cu6 0.00060 0.00262 -0.00051
Cu7 0.00078 0.00015 -0.00008
Cu8 0.02766 -0.00463 0.00199
Cu9 0.03405 -0.00052 -0.00211
Cu10 -0.00030 -0.00098 -0.00144
Cu11 -0.09441 0.00030 -0.00066
Cu12 0.02923 0.00463 0.00420

Cu11 moved by -0.01500 0.00000 0.00000
O1 0.00005 -0.00018 0.00142
O2 0.00008 0.00028 0.00122
O3 -0.00013 -0.00001 0.00262
O4 0.00004 0.00034 0.00135
O5 0.00008 0.00106 -0.00087
O6 0.00008 -0.00184 0.00075
O7 0.00047 -0.00107 0.00068
O8 -0.00010 -0.00172 -0.00033
O9 0.00000 0.00170 0.00148
O10 -0.00007 -0.00176 0.00021
O11 0.00021 -0.00299 -0.00107
O12 -0.00008 0.00303 0.00145
O13 0.00005 -0.00018 0.00075
O14 0.00058 -0.00168 -0.00140
O15 -0.00011 -0.00025 0.00052
O16 0.00031 -0.00360 -0.00189
O17 0.00001 0.00023 0.00007
O18 -0.00005 0.00126 -0.00190
O19 0.00024 0.00796 0.00065
O20 -0.00099 0.00364 0.00018
O21 0.00003 0.00098 0.00234
O22 0.00022 -0.00029 -0.00145
O23 -0.00070 -0.00229 0.00131
O24 -0.00016 -0.00008 0.00295
Na1 0.00000 0.00074 -0.00008
Na2 0.00004 -0.00433 -0.00104
Na3 -0.00019 0.00048 0.00192
Na4 0.00005 0.00010 0.00092
Na5 -0.00007 -0.00365 -0.00055
Na6 -0.00001 -0.00049 0.00022
Na7 0.00009 -0.00252 -0.00229
Na8 -0.00003 -0.00039 0.00101
Na9 -0.00008 0.00095 -0.00006
Na10 0.00009 -0.00027 0.00034
Na11 -0.00011 0.00170 -0.00025
Na12 -0.00102 -0.00360 -0.00183
Fe1 -0.00010 -0.00090 -0.00136
Fe2 0.00008 0.00426 -0.00036
Fe3 -0.00007 0.00040 -0.00118
Fe4 -0.00014 0.00290 0.00054
Fe5 0.00009 -0.00210 0.00019
Fe6 -0.00010 0.00329 0.00000
Fe7 0.00002 -0.00080 -0.00590
Fe8 -0.00046 0.00203 -0.00134
Fe9 0.00008 -0.00142 0.00089
Fe10 -0.00001 -0.00030 -0.00275
Fe11 0.00002 -0.00207 -0.00146
Fe12 0.00014 -0.00284 0.00299
Cu1 -0.00004 0.00137 -0.00067
Cu2 0.00001 0.00118 0.00287
Cu3 -0.00030 0.00300 -0.00222
Cu4 -0.00041 0.00074 -0.00117
Cu5 -0.00004 -0.00163 -0.00003
Cu6 -0.00056 0.00262 -0.00051
Cu7 -0.00030 0.00016 -0.00009
Cu8 -0.02764 -0.00468 0.00203
Cu9 -0.03387 -0.00049 -0.00232
Cu10 0.00010 -0.00096 -0.00142
Cu11 0.09432 0.00063 -0.00024
Cu12 -0.02959 0.00444 0.00417

Cu11 moved by -0.00146 0.01493 -0.00002
O1 0.00005 -0.00014 0.00168
O2 0.00009 0.00018 0.00127
O3 -0.00013 0.00000 0.00269
O4 0.00004 0.00021 0.00155
O5 0.00008 0.00104 -0.00071
O6 0.00008 -0.00171 0.00064
O7 0.00048 -0.00115 0.00045
O8 -0.00010 -0.00176 -0.00019
O9 0.00003 0.00196 0.00183
O10 -0.00007 -0.00175 0.00024
O11 0.00023 -0.00296 -0.00120
O12 -0.00008 0.00310 0.00199
O13 0.00004 -0.00012 0.00060
O14 0.00058 -0.00141 -0.00159
O15 -0.00013 0.00007 0.00000
O16 0.00002 -0.00429 -0.00225
O17 -0.00002 0.00067 -0.00046
O18 -0.00002 0.00130 -0.00135
O19 -0.00007 0.00898 0.00064
O20 -0.00011 0.00905 0.00110
O21 0.00003 0.00094 0.00246
O22 0.00026 0.00022 -0.00151
O23 0.00007 0.00289 0.00177
O24 -0.00015 -0.00018 0.00312
Na1 0.00000 0.00057 -0.00012
Na2 0.00004 -0.00414 -0.00096
Na3 -0.00020 0.00047 0.00228
Na4 0.00005 0.00003 0.00087
Na5 -0.00007 -0.00368 -0.00059
Na6 -0.00001 -0.00049 0.00016
Na7 0.00010 -0.00256 -0.00246
Na8 -0.00003 -0.00045 0.00093
Na9 -0.00010 0.00091 -0.00023
Na10 0.00009 -0.00047 0.00033
Na11 -0.00011 0.00143 -0.00021
Na12 0.00001 -0.00229 -0.00112
Fe1 -0.00010 -0.00090 -0.00185
Fe2 0.00007 0.00440 -0.00036
Fe3 -0.00007 0.00048 -0.00147
Fe4 -0.00014 0.00262 0.00103
Fe5 0.00009 -0.00205 -0.00006
Fe6 -0.00010 0.00329 0.00009
Fe7 0.00001 -0.00058 -0.00602
Fe8 -0.00044 0.00168 -0.00095
Fe9 0.00002 -0.00094 0.00238
Fe10 -0.00003 0.00034 -0.00297
Fe11 -0.00005 -0.00257 -0.00184
Fe12 0.00015 -0.00238 0.00191
Cu1 0.00011 0.00165 -0.00052
Cu2 0.00001 0.00124 0.00272
Cu3 -0.00035 0.00319 -0.00223
Cu4 -0.00016 0.00058 -0.00100
Cu5 -0.00017 -0.00181 -0.00004
Cu6 -0.00004 0.00366 -0.00081
Cu7 0.00019 -0.00045 -0.00115
Cu8 -0.00244 0.04128 0.01037
Cu9 -0.00317 -0.00308 -0.01518
Cu10 -0.00008 0.00486 0.00902
Cu11 0.00892 -0.11402 -0.00897
Cu12 -0.00313 0.05509 0.00625

Cu11 moved by 0.00146 -0.01493 0.00002
O1 0.00005 -0.00021 0.00115
O2 0.00008 0.00038 0.00114
O3 -0.00014 0.00000 0.00253
O4 0.00004 0.00047 0.00115
O5 0.00008 0.00108 -0.00105
O6 0.00009 -0.00196 0.00087
O7 0.00049 -0.00097 0.00092
O8 -0.00010 -0.00169 -0.00048
O9 0.00004 0.00143 0.00112
O10 -0.00007 -0.00177 0.00018
O11 0.00023 -0.00300 -0.00095
O12 -0.00008 0.00295 0.00089
O13 0.00003 -0.00026 0.00090
O14 0.00058 -0.00194 -0.00120
O15 -0.00009 -0.00059 0.00105
O16 -0.00004 -0.00297 -0.00150
O17 -0.00003 -0.00023 0.00061
O18 -0.00002 0.00120 -0.00246
O19 -0.00014 0.00695 0.00064
O20 0.00012 -0.00179 -0.00075
O21 0.00003 0.00100 0.00221
O22 0.00024 -0.00082 -0.00137
O23 0.00027 -0.00748 0.00083
O24 -0.00015 0.00003 0.00278
Na1 0.00000 0.00091 -0.00005
Na2 0.00004 -0.00452 -0.00112
Na3 -0.00020 0.00049 0.00156
Na4 0.00005 0.00016 0.00098
Na5 -0.00007 -0.00362 -0.00049
Na6 -0.00001 -0.00048 0.00028
Na7 0.00010 -0.00249 -0.00210
Na8 -0.00003 -0.00033 0.00110
Na9 -0.00011 0.00104 0.00005
Na10 0.00009 -0.00006 0.00036
Na11 -0.00011 0.00198 -0.00029
Na12 0.00012 -0.00477 -0.00232
Fe1 -0.00010 -0.00090 -0.00086
Fe2 0.00007 0.00412 -0.00033
Fe3 -0.00007 0.00033 -0.00089
Fe4 -0.00015 0.00319 0.00003
Fe5 0.00009 -0.00215 0.00045
Fe6 -0.00011 0.00328 -0.00010
Fe7 0.00001 -0.00102 -0.00579
Fe8 -0.00042 0.00239 -0.00177
Fe9 0.00001 -0.00188 -0.00060
Fe10 -0.00004 -0.00095 -0.00250
Fe11 -0.00006 -0.00157 -0.00108
Fe12 0.00014 -0.00326 0.00408
Cu1 0.00015 0.00107 -0.00085
Cu2 0.00001 0.00111 0.00304
Cu3 -0.00036 0.00280 -0.00221
Cu4 -0.00011 0.00089 -0.00131
Cu5 -0.00020 -0.00146 -0.00001
Cu6 0.00008 0.00147 -0.00016
Cu7 0.00029 0.00080 0.00094
Cu8 0.00283 -0.05136 -0.00639
Cu9 0.00345 0.00282 0.00854
Cu10 -0.00011 -0.00657 -0.01133
Cu11 -0.00913 0.11410 0.00961
Cu12 0.00238 -0.04530 0.00234

Cu11 moved by -0.00005 -0.00382 0.01450
O1 0.00005 -0.00008 0.00192
O2 0.00008 0.00050 0.00160
O3 -0.00014 -0.00058 0.00257
O4 0.00004 0.00008 0.00143
O5 0.00008 0.00106 -0.00066
O6 0.00008 -0.00172 0.00092
O7 0.00048 -0.00113 0.00090
O8 -0.00010 -0.00173 -0.00008
O9 0.00004 0.00199 0.00152
O10 -0.00007 -0.00169 0.00031
O11 0.00023 -0.00284 -0.00056
O12 -0.00008 0.00389 0.00276
O13 0.00004 -0.00024 0.00050
O14 0.00058 -0.00156 -0.00133
O15 -0.00011 -0.00007 0.00077
O16 -0.00001 -0.00397 -0.00143
O17 -0.00003 0.00051 -0.00028
O18 -0.00002 0.00147 -0.00245
O19 -0.00010 0.00948 0.00228
O20 -0.00001 0.00567 0.00030
O21 0.00003 0.00098 0.00245
O22 0.00025 -0.00043 -0.00151
O23 0.00017 -0.00548 0.00058
O24 -0.00015 -0.00028 0.00303
Na1 0.00000 0.00059 -0.00016
Na2 0.00004 -0.00394 -0.00128
Na3 -0.00020 0.00017 0.00213
Na4 0.00005 -0.00001 0.00081
Na5 -0.00007 -0.00377 -0.00069
Na6 -0.00001 -0.00057 0.00013
Na7 0.00010 -0.00220 -0.00247
Na8 -0.00003 -0.00046 0.00104
Na9 -0.00010 0.00179 -0.00012
Na10 0.00009 -0.00030 0.00044
Na11 -0.00011 0.00159 -0.00025
Na12 0.00016 -0.00282 0.00065
Fe1 -0.00010 -0.00114 -0.00223
Fe2 0.00007 0.00412 -0.00063
Fe3 -0.00007 0.00050 -0.00158
Fe4 -0.00014 0.00287 0.00047
Fe5 0.00009 -0.00206 -0.00011
Fe6 -0.00011 0.00325 -0.00034
Fe7 0.00001 -0.00054 -0.00595
Fe8 -0.00043 0.00217 -0.00156
Fe9 0.00001 -0.00153 0.00213
Fe10 -0.00004 -0.00085 -0.00329
Fe11 -0.00006 -0.00300 -0.00133
Fe12 0.00014 -0.00307 0.00419
Cu1 0.00014 0.00116 0.00028
Cu2 0.00000 0.00123 0.00222
Cu3 -0.00036 0.00362 -0.00261
Cu4 -0.00013 0.00085 -0.00198
Cu5 -0.00018 -0.00181 -0.00067
Cu6 0.00002 0.00301 -0.00168
Cu7 0.00024 0.00006 0.00264
Cu8 -0.00010 -0.01615 0.00011
Cu9 0.00008 -0.01234 0.05041
Cu10 -0.00012 0.00671 0.00681
Cu11 0.00012 0.02043 -0.06501
Cu12 -0.00029 -0.00134 0.00393

Cu11 moved by 0.00005 0.00382 -0.01450
O1 0.00005 -0.00028 0.00090
O2 0.00009 0.00007 0.00083
O3 -0.00013 0.00057 0.00266
O4 0.00004 0.00061 0.00126
O5 0.00008 0.00106 -0.00110
O6 0.00009 -0.00196 0.00058
O7 0.00049 -0.00100 0.00046
O8 -0.00010 -0.00171 -0.00060
O9 0.00004 0.00139 0.00143
O10 -0.00007 -0.00184 0.00011
O11 0.00023 -0.00311 -0.00159
O12 -0.00008 0.00214 0.00009
O13 0.00003 -0.00013 0.00101
O14 0.00057 -0.00180 -0.00148
O15 -0.00011 -0.00044 0.00027
O16 -0.00001 -0.00324 -0.00228
O17 -0.00002 -0.00008 0.00045
O18 -0.00002 0.00104 -0.00135
O19 -0.00011 0.00642 -0.00097
O20 0.00002 0.00162 0.00009
O21 0.00003 0.00097 0.00222
O22 0.00025 -0.00017 -0.00138
O23 0.00017 0.00085 0.00204
O24 -0.00015 0.00013 0.00287
Na1 0.00000 0.00090 -0.00001
Na2 0.00004 -0.00472 -0.00078
Na3 -0.00020 0.00080 0.00172
Na4 0.00005 0.00020 0.00104
Na5 -0.00007 -0.00355 -0.00040
Na6 -0.00001 -0.00041 0.00031
Na7 0.00010 -0.00287 -0.00210
Na8 -0.00003 -0.00032 0.00098
Na9 -0.00011 0.00015 -0.00005
Na10 0.00009 -0.00023 0.00025
Na11 -0.00011 0.00182 -0.00026
Na12 -0.00003 -0.00431 -0.00417
Fe1 -0.00010 -0.00066 -0.00046
Fe2 0.00007 0.00442 -0.00007
Fe3 -0.00007 0.00030 -0.00077
Fe4 -0.00015 0.00294 0.00061
Fe5 0.00009 -0.00215 0.00050
Fe6 -0.00011 0.00333 0.00034
Fe7 0.00001 -0.00106 -0.00585
Fe8 -0.00043 0.00189 -0.00114
Fe9 0.00002 -0.00127 -0.00038
Fe10 -0.00004 0.00025 -0.00220
Fe11 -0.00006 -0.00110 -0.00158
Fe12 0.00015 -0.00261 0.00178
Cu1 0.00012 0.00160 -0.00162
Cu2 0.00001 0.00111 0.00355
Cu3 -0.00035 0.00240 -0.00185
Cu4 -0.00014 0.00061 -0.00034
Cu5 -0.00019 -0.00148 0.00061
Cu6 0.00002 0.00212 0.00063
Cu7 0.00024 0.00026 -0.00283
Cu8 0.00012 0.00898 0.00388
Cu9 0.00010 0.01131 -0.05428
Cu10 -0.00008 -0.00811 -0.00917
Cu11 -0.00020 -0.01970 0.06319
Cu12 -0.00007 0.00811 0.00435

Cu12 moved by 0.01500 0.00000 0.00000
O1 0.00006 -0.00018 0.00141
O2 0.00010 0.00027 0.00121
O3 -0.00043 -0.00001 0.00260
O4 0.00004 0.00034 0.00134
O5 0.00008 0.00106 -0.00088
O6 0.00008 -0.00184 0.00074
O7 0.00050 -0.00108 0.00066
O8 -0.00010 -0.00171 -0.00034
O9 0.00006 0.00170 0.00147
O10 -0.00007 -0.00176 0.00020
O11 0.00021 -0.00298 -0.00108
O12 -0.00008 0.00302 0.00143
O13 0.00004 -0.00017 0.00076
O14 0.00053 -0.00165 -0.00140
O15 -0.00010 -0.00027 0.00050
O16 -0.00048 -0.00357 -0.00185
O17 -0.00002 0.00024 0.00009
O18 0.00021 0.00124 -0.00184
O19 -0.00277 0.00789 0.00063
O20 0.00000 0.00364 0.00019
O21 0.00003 0.00098 0.00234
O22 0.00082 -0.00016 -0.00141
O23 0.00663 -0.00262 0.00141
O24 -0.00013 -0.00008 0.00296
Na1 0.00000 0.00074 -0.00008
Na2 0.00004 -0.00433 -0.00103
Na3 -0.00020 0.00048 0.00193
Na4 0.00005 0.00010 0.00093
Na5 -0.00006 -0.00365 -0.00054
Na6 -0.00001 -0.00049 0.00022
Na7 0.00013 -0.00253 -0.00229
Na8 -0.00003 -0.00039 0.00100
Na9 0.00631 0.00099 -0.00016
Na10 0.00010 -0.00028 0.00033
Na11 -0.00011 0.00169 -0.00025
Na12 0.00015 -0.00352 -0.00169
Fe1 -0.00010 -0.00090 -0.00134
Fe2 0.00007 0.00426 -0.00034
Fe3 -0.00007 0.00040 -0.00117
Fe4 -0.00014 0.00290 0.00057
Fe5 0.00009 -0.00210 0.00019
Fe6 -0.00010 0.00329 0.00001
Fe7 0.00001 -0.00081 -0.00590
Fe8 -0.00009 0.00186 -0.00127
Fe9 -0.00004 -0.00142 0.00086
Fe10 0.00032 -0.00027 -0.00276
Fe11 -0.00008 -0.00206 -0.00145
Fe12 0.00151 -0.00279 0.00283
Cu1 0.00122 0.00136 -0.00066
Cu2 -0.00003 0.00118 0.00288
Cu3 -0.00039 0.00300 -0.00223
Cu4 -0.00004 0.00074 -0.00118
Cu5 -0.00021 -0.00164 -0.00003
Cu6 0.00159 0.00264 -0.00055
Cu7 0.00024 0.00017 -0.00008
Cu8 0.00100 -0.00371 0.00205
Cu9 0.00184 -0.00031 -0.00322
Cu10 0.02245 -0.00116 -0.00063
Cu11 0.02937 -0.00069 0.00057
Cu12 -0.06993 0.00501 0.00334

Cu12 moved by -0.01500 0.00000 0.00000
O1 0.00005 -0.00018 0.00141
O2 0.00007 0.00027 0.00120
O3 0.00016 -0.00001 0.00260
O4 0.00004 0.00034 0.00135
O5 0.00008 0.00106 -0.00088
O6 0.00009 -0.00183 0.00074
O7 0.00047 -0.00107 0.00067
O8 -0.00010 -0.00172 -0.00034
O9 0.00001 0.00169 0.00148
O10 -0.00008 -0.00176 0.00020
O11 0.00025 -0.00298 -0.00108
O12 -0.00008 0.00302 0.00144
O13 0.00003 -0.00019 0.00075
O14 0.00062 -0.00170 -0.00143
O15 -0.00013 -0.00023 0.00050
O16 0.00046 -0.00359 -0.00187
O17 -0.00003 0.00022 0.00008
O18 -0.00026 0.00126 -0.00187
O19 0.00256 0.00794 0.00065
O20 0.00000 0.00364 0.00020
O21 0.00003 0.00098 0.00233
O22 -0.00032 -0.00037 -0.00147
O23 -0.00629 -0.00236 0.00137
O24 -0.00017 -0.00008 0.00295
Na1 0.00000 0.00074 -0.00008
Na2 0.00005 -0.00433 -0.00103
Na3 -0.00020 0.00048 0.00192
Na4 0.00005 0.00010 0.00093
Na5 -0.00007 -0.00365 -0.00054
Na6 -0.00002 -0.00049 0.00022
Na7 0.00007 -0.00252 -0.00229
Na8 -0.00003 -0.00039 0.00101
Na9 -0.00652 0.00102 -0.00021
Na10 0.00009 -0.00027 0.00035
Na11 -0.00011 0.00170 -0.00026
Na12 -0.00002 -0.00352 -0.00170
Fe1 -0.00010 -0.00090 -0.00135
Fe2 0.00008 0.00426 -0.00034
Fe3 -0.00007 0.00040 -0.00117
Fe4 -0.00015 0.00290 0.00055
Fe5 0.00009 -0.00210 0.00019
Fe6 -0.00011 0.00328 0.00001
Fe7 0.00002 -0.00080 -0.00589
Fe8 -0.00077 0.00216 -0.00137
Fe9 0.00007 -0.00141 0.00088
Fe10 -0.00040 -0.00029 -0.00275
Fe11 -0.00003 -0.00206 -0.00147
Fe12 -0.00123 -0.00284 0.00296
Cu1 -0.00096 0.00136 -0.00066
Cu2 0.00005 0.00118 0.00288
Cu3 -0.00032 0.00300 -0.00222
Cu4 -0.00023 0.00074 -0.00117
Cu5 -0.00016 -0.00164 -0.00003
Cu6 -0.00154 0.00264 -0.00053
Cu7 0.00024 0.00017 -0.00009
Cu8 -0.00098 -0.00371 0.00205
Cu9 -0.00166 -0.00029 -0.00323
Cu10 -0.02265 -0.00115 -0.00065
Cu11 -0.02946 -0.00091 0.00052
Cu12 0.06956 0.00485 0.00358

Cu12 moved by -0.00146 0.01493 -0.00002
O1 0.00005 -0.00082 0.00086
O2 0.00008 0.00047 -0.00310
O3 -0.00011 0.00447 0.00053
O4 0.00004 -0.00027 0.00065
O5 0.00008 0.00038 -0.00159
O6 0.00008 -0.00237 0.00206
O7 0.00049 0.00035 0.00390
O8 -0.00010 -0.00234 -0.00082
O9 0.00003 0.00036 0.00109
O10 -0.00007 -0.00138 -0.00048
O11 0.00022 -0.00099 -0.00084
O12 -0.00009 0.00180 0.00077
O13 0.00003 -0.00319 0.00051
O14 0.00076 -0.00340 0.00153
O15 0.00033 -0.00040 0.00711
O16 0.00003 -0.00591 -0.00199
O17 -0.00003 -0.00250 0.00003
O18 -0.00009 -0.00197 -0.00893
O19 0.00013 0.01800 -0.00497
O20 0.00000 0.00103 -0.00050
O21 0.00003 -0.00071 0.00162
O22 0.00014 -0.00738 0.00100
O23 -0.00069 0.06805 -0.02750
O24 -0.00015 -0.00125 0.00288
Na1 -0.00001 0.00175 -0.00019
Na2 0.00004 -0.00370 -0.00031
Na3 -0.00020 -0.00130 0.00040
Na4 0.00005 0.00061 0.00118
Na5 -0.00007 -0.00347 -0.00039
Na6 -0.00001 0.00026 0.00109
Na7 0.00010 -0.00201 -0.00248
Na8 -0.00003 0.00169 0.00243
Na9 -0.00074 -0.00440 -0.01097
Na10 0.00011 0.00288 0.00098
Na11 -0.00011 0.00411 -0.00085
Na12 0.00006 -0.00364 -0.00189
Fe1 -0.00010 -0.00002 -0.00055
Fe2 0.00008 0.00199 0.00225
Fe3 -0.00007 0.00096 -0.00026
Fe4 -0.00010 0.00454 -0.00462
Fe5 0.00009 -0.00103 0.00093
Fe6 -0.00011 0.00254 -0.00115
Fe7 0.00002 0.00150 -0.00596
Fe8 -0.00088 0.00726 -0.00966
Fe9 0.00003 0.00134 0.00059
Fe10 -0.00007 0.00001 0.00993
Fe11 -0.00004 -0.00019 -0.00104
Fe12 -0.00003 0.02322 0.01417
Cu1 0.00002 -0.00003 -0.00208
Cu2 0.00001 0.00125 0.00269
Cu3 -0.00036 0.00233 -0.00328
Cu4 -0.00014 0.00062 -0.00105
Cu5 -0.00019 -0.00324 -0.00055
Cu6 -0.00014 0.00391 -0.00041
Cu7 0.00024 -0.00025 0.00010
Cu8 -0.00008 -0.00017 0.00232
Cu9 -0.00007 0.00261 -0.00470
Cu10 -0.00225 -0.01315 -0.01186
Cu11 -0.00263 0.04900 0.00879
Cu12 0.00644 -0.13776 0.04261

Cu12 moved by 0.00146 -0.01493 0.00002
O1 0.00005 0.00047 0.00197
O2 0.00009 0.00010 0.00556
O3 -0.00016 -0.00451 0.00470
O4 0.00004 0.00096 0.00206
O5 0.00008 0.00175 -0.00015
O6 0.00009 -0.00131 -0.00056
O7 0.00048 -0.00250 -0.00255
O8 -0.00010 -0.00110 0.00015
O9 0.00004 0.00304 0.00187
O10 -0.00007 -0.00215 0.00090
O11 0.00023 -0.00498 -0.00131
O12 -0.00008 0.00426 0.00210
O13 0.00004 0.00283 0.00100
O14 0.00040 0.00005 -0.00435
O15 -0.00055 -0.00014 -0.00609
O16 -0.00005 -0.00126 -0.00177
O17 -0.00002 0.00296 0.00012
O18 0.00004 0.00448 0.00516
O19 -0.00034 -0.00203 0.00652
O20 0.00001 0.00626 0.00090
O21 0.00004 0.00267 0.00306
O22 0.00035 0.00686 -0.00393
O23 0.00111 -0.06601 0.02669
O24 -0.00015 0.00109 0.00303
Na1 0.00000 -0.00028 0.00003
Na2 0.00004 -0.00497 -0.00177
Na3 -0.00019 0.00228 0.00344
Na4 0.00005 -0.00041 0.00067
Na5 -0.00007 -0.00384 -0.00070
Na6 -0.00001 -0.00124 -0.00066
Na7 0.00010 -0.00304 -0.00210
Na8 -0.00003 -0.00249 -0.00041
Na9 0.00051 0.00622 0.01091
Na10 0.00008 -0.00343 -0.00030
Na11 -0.00010 -0.00072 0.00035
Na12 0.00007 -0.00343 -0.00150
Fe1 -0.00010 -0.00180 -0.00215
Fe2 0.00007 0.00656 -0.00296
Fe3 -0.00007 -0.00016 -0.00211
Fe4 -0.00019 0.00128 0.00571
Fe5 0.00009 -0.00318 -0.00056
Fe6 -0.00011 0.00404 0.00115
Fe7 0.00001 -0.00310 -0.00583
Fe8 0.00003 -0.00320 0.00702
Fe9 0.00000 -0.00417 0.00117
Fe10 -0.00001 -0.00057 -0.01541
Fe11 -0.00007 -0.00395 -0.00186
Fe12 0.00030 -0.02864 -0.00825
Cu1 0.00023 0.00277 0.00075
Cu2 0.00000 0.00110 0.00306
Cu3 -0.00035 0.00369 -0.00117
Cu4 -0.00013 0.00086 -0.00128
Cu5 -0.00019 -0.00004 0.00049
Cu6 0.00018 0.00133 -0.00061
Cu7 0.00024 0.00057 -0.00033
Cu8 0.00011 -0.00721 0.00177
Cu9 0.00025 -0.00343 -0.00152
Cu10 0.00214 0.01146 0.00890
Cu11 0.00291 -0.05140 -0.00794
Cu12 -0.00731 0.14080 -0.03107

Cu12 moved by -0.00005 -0.00382 0.01450
O1 0.00005 -0.00004 0.00108
O2 0.00008 -0.00118 0.00066
O3 -0.00013 0.00009 0.00214
O4 0.00004 0.00090 0.00130
O5 0.00008 0.00095 -0.00078
O6 0.00009 -0.00168 -0.00044
O7 0.00049 -0.00121 -0.00075
O8 -0.00010 -0.00153 -0.00003
O9 0.00004 0.00209 0.00109
O10 -0.00007 -0.00194 -0.00046
O11 0.00023 -0.00336 -0.00183
O12 -0.00008 0.00331 0.00090
O13 0.00004 0.00041 0.00144
O14 0.00051 -0.00106 -0.00306
O15 -0.00034 -0.00030 -0.00283
O16 -0.00001 -0.00396 -0.00217
O17 -0.00003 0.00097 -0.00001
O18 0.00001 0.00090 0.00435
O19 -0.00010 0.00743 0.00133
O20 0.00000 0.00345 -0.00032
O21 0.00003 0.00095 0.00291
O22 0.00038 0.00351 -0.00189
O23 0.00030 -0.03971 0.02483
O24 -0.00015 0.00024 0.00350
Na1 0.00000 0.00053 0.00023
Na2 0.00004 -0.00485 -0.00093
Na3 -0.00019 0.00142 0.00276
Na4 0.00005 0.00016 0.00114
Na5 -0.00007 -0.00417 -0.00080
Na6 -0.00001 -0.00019 0.00020
Na7 0.00010 -0.00295 -0.00249
Na8 -0.00003 -0.00044 0.00023
Na9 -0.00012 -0.00198 0.01979
Na10 0.00009 -0.00124 -0.00023
Na11 -0.00011 0.00089 0.00015
Na12 0.00006 -0.00486 -0.00201
Fe1 -0.00010 -0.00132 -0.00068
Fe2 0.00007 0.00478 0.00068
Fe3 -0.00007 0.00020 -0.00118
Fe4 -0.00017 0.00220 0.00342
Fe5 0.00009 -0.00212 -0.00038
Fe6 -0.00010 0.00348 0.00157
Fe7 0.00001 -0.00108 -0.00697
Fe8 -0.00031 -0.00067 0.00336
Fe9 0.00002 -0.00210 0.00062
Fe10 -0.00004 0.00593 -0.00138
Fe11 -0.00006 -0.00258 -0.00092
Fe12 0.00015 -0.00925 -0.01354
Cu1 0.00013 0.00166 0.00069
Cu2 0.00001 0.00095 0.00248
Cu3 -0.00037 0.00429 -0.00173
Cu4 -0.00013 0.00087 -0.00104
Cu5 -0.00019 -0.00205 -0.00012
Cu6 0.00001 0.00221 0.00019
Cu7 0.00024 -0.00169 0.00030
Cu8 0.00000 -0.00437 0.00195
Cu9 0.00009 0.00014 -0.00266
Cu10 -0.00015 -0.01388 0.04087
Cu11 -0.00015 -0.01065 -0.00128
Cu12 -0.00008 0.07356 -0.07328

Cu12 moved by 0.00005 0.00382 -0.01450
O1 0.00005 -0.00031 0.00175
O2 0.00009 0.00174 0.00177
O3 -0.00014 -0.00010 0.00309
O4 0.00004 -0.00021 0.00140
O5 0.00008 0.00117 -0.00097
O6 0.00008 -0.00199 0.00194
O7 0.00048 -0.00095 0.00208
O8 -0.00010 -0.00191 -0.00064
O9 0.00004 0.00131 0.00186
O10 -0.00007 -0.00158 0.00088
O11 0.00023 -0.00260 -0.00031
O12 -0.00009 0.00275 0.00197
O13 0.00003 -0.00076 0.00006
O14 0.00064 -0.00228 0.00023
O15 0.00012 -0.00020 0.00382
O16 -0.00001 -0.00321 -0.00157
O17 -0.00002 -0.00051 0.00017
O18 -0.00005 0.00160 -0.00808
O19 -0.00011 0.00839 -0.00005
O20 0.00000 0.00383 0.00070
O21 0.00003 0.00101 0.00176
O22 0.00012 -0.00404 -0.00101
O23 0.00003 0.03802 -0.02290
O24 -0.00015 -0.00040 0.00240
Na1 0.00000 0.00094 -0.00040
Na2 0.00004 -0.00382 -0.00115
Na3 -0.00020 -0.00045 0.00110
Na4 0.00005 0.00003 0.00071
Na5 -0.00007 -0.00314 -0.00029
Na6 -0.00001 -0.00079 0.00024
Na7 0.00010 -0.00209 -0.00208
Na8 -0.00003 -0.00036 0.00178
Na9 -0.00009 0.00416 -0.02050
Na10 0.00010 0.00068 0.00090
Na11 -0.00011 0.00250 -0.00066
Na12 0.00007 -0.00219 -0.00137
Fe1 -0.00010 -0.00049 -0.00202
Fe2 0.00007 0.00375 -0.00137
Fe3 -0.00007 0.00060 -0.00118
Fe4 -0.00012 0.00360 -0.00230
Fe5 0.00009 -0.00209 0.00076
Fe6 -0.00011 0.00309 -0.00157
Fe7 0.00001 -0.00053 -0.00481
Fe8 -0.00055 0.00470 -0.00599
Fe9 0.00001 -0.00071 0.00113
Fe10 -0.00003 -0.00646 -0.00410
Fe11 -0.00006 -0.00155 -0.00198
Fe12 0.00014 0.00346 0.01940
Cu1 0.00013 0.00107 -0.00203
Cu2 0.00001 0.00139 0.00327
Cu3 -0.00034 0.00174 -0.00273
Cu4 -0.00014 0.00061 -0.00131
Cu5 -0.00018 -0.00123 0.00005
Cu6 0.00003 0.00305 -0.00125
Cu7 0.00024 0.00202 -0.00051
Cu8 0.00001 -0.00297 0.00214
Cu9 0.00009 -0.00092 -0.00363
Cu10 -0.00005 0.01147 -0.04129
Cu11 0.00006 0.01127 0.00242
Cu12 -0.00026 -0.06903 0.08023
```

### The modes' shifts

Each relaxed mode's eigenvector was applied to the two cells' dynamical matrices, which gives its frequency in each to first order and keeps the modes paired. The bulk modulus from the two cells is 2.2660/0.02400 = 94.4 GPa. For the highest mode the slope is (643.30 − 631.82)/2.2660 = 5.07 cm⁻¹ per GPa, and its Grüneisen parameter, the modulus times the slope over the frequency, is 94.4 × 5.07/637.5 = 0.75. An error bar is half the difference between the slopes from squeezing and from stretching, so it holds both the noise and the curvature.

| cm⁻¹ | Symmetry | Squeezed | Stretched | Slope (cm⁻¹ per GPa) | Grüneisen parameter | Kinetic energy and motion |
| --- | --- | --- | --- | --- | --- | --- |
| 38.25 | A | 37.54 | 38.93 | -0.61 ± 0.01 | -1.52 | Cu 62%, Fe 19% |
| 42.09 | A | 42.44 | 41.95 | 0.22 ± 0.09 | 0.49 | Cu 62%, Fe 19% |
| 44.61 | A | 44.76 | 44.71 | 0.02 ± 0.11 | 0.04 | Cu 81% |
| 56.15 | A | 57.10 | 55.28 | 0.80 ± 0.01 | 1.35 | Cu 37%, Fe 35%, O 19% |
| 56.41 | A | 56.45 | 56.38 | 0.03 ± 0.01 | 0.06 | Cu 80% |
| 63.19 | A | 64.43 | 62.00 | 1.07 ± 0.01 | 1.60 | Fe 46%, O 22%, Cu 18% |
| 70.13 | A | 70.80 | 69.56 | 0.55 ± 0.03 | 0.74 | Cu 51%, Fe 25% |
| 73.59 | A | 74.12 | 73.23 | 0.40 ± 0.07 | 0.51 | Cu 55%, Fe 26% |
| 79.42 | A | 80.56 | 78.48 | 0.92 ± 0.07 | 1.09 | Cu 66%, Fe 16% |
| 86.09 | A | 87.28 | 85.07 | 0.98 ± 0.06 | 1.07 | Cu 62%, Fe 21% |
| 87.38 | A | 88.20 | 86.56 | 0.72 ± 0.02 | 0.78 | Fe 45%, Na 31%, O 21% |
| 93.76 | A | 94.33 | 93.20 | 0.50 ± 0.02 | 0.50 | Fe 46%, Na 23%, O 21% |
| 94.90 | A | 96.33 | 93.67 | 1.17 ± 0.06 | 1.17 | Fe 37%, Cu 25%, Na 22% |
| 96.90 | A | 98.28 | 95.59 | 1.18 ± 0.01 | 1.15 | Cu 39%, Fe 28%, Na 20% |
| 97.89 | A | 99.46 | 96.45 | 1.33 ± 0.02 | 1.28 | Cu 41%, Fe 27%, Na 17% |
| 101.35 | A | 102.35 | 100.49 | 0.82 ± 0.05 | 0.77 | Cu 76% |
| 104.72 | A | 106.17 | 103.32 | 1.26 ± 0.01 | 1.14 | Cu 37%, Fe 34%, Na 16% |
| 105.40 | A | 107.04 | 103.92 | 1.38 ± 0.04 | 1.23 | Cu 67%, Fe 16% |
| 107.89 | A | 108.63 | 107.19 | 0.64 ± 0.01 | 0.56 | Fe 37%, Cu 34%, Na 15% |
| 108.72 | A | 110.90 | 106.84 | 1.79 ± 0.09 | 1.56 | Cu 38%, Fe 31%, Na 18% |
| 115.83 | A | 118.42 | 113.45 | 2.19 ± 0.04 | 1.79 | Cu 47%, Fe 23%, Na 19% |
| 120.67 | A | 121.36 | 120.01 | 0.59 ± 0.01 | 0.47 | Cu 75% |
| 125.26 | A | 127.22 | 123.51 | 1.64 ± 0.05 | 1.23 | Cu 70%, Fe 16% |
| 129.22 | A | 130.55 | 127.93 | 1.16 ± 0.02 | 0.85 | Na 68%, Fe 21% |
| 131.15 | A | 133.42 | 129.04 | 1.93 ± 0.03 | 1.39 | Na 34%, Cu 28%, Fe 27% |
| 134.53 | A | 136.80 | 132.39 | 1.95 ± 0.01 | 1.37 | Cu 36%, Fe 29%, Na 24% |
| 137.42 | A | 139.83 | 135.17 | 2.06 ± 0.02 | 1.41 | Cu 43%, Na 28%, Fe 21% |
| 140.68 | A | 143.44 | 138.11 | 2.35 ± 0.02 | 1.58 | Na 47%, Fe 31% |
| 141.49 | A | 142.87 | 140.15 | 1.20 ± 0.02 | 0.80 | Na 50%, Fe 30% |
| 145.16 | A | 147.50 | 143.00 | 1.99 ± 0.03 | 1.29 | Na 40%, Fe 30%, Cu 19% |
| 146.01 | A | 146.80 | 145.24 | 0.69 ± 0.02 | 0.45 | Cu 70%, Na 18% |
| 148.07 | A | 148.40 | 147.78 | 0.27 ± 0.02 | 0.17 | Na 68%, Fe 22% |
| 149.09 | A | 150.03 | 148.15 | 0.83 ± 0.02 | 0.52 | Na 40%, Cu 37%, Fe 16% |
| 150.17 | A | 152.46 | 148.11 | 1.92 ± 0.06 | 1.21 | Na 40%, Cu 33%, Fe 18% |
| 153.22 | A | 154.83 | 151.69 | 1.38 ± 0.01 | 0.85 | Cu 35%, Fe 29%, Na 27% |
| 155.81 | A | 157.80 | 153.91 | 1.72 ± 0.02 | 1.04 | Fe 42%, Cu 25%, Na 20% |
| 156.74 | A | 158.75 | 154.72 | 1.78 ± 0.05 | 1.07 | Fe 38%, Na 33%, Cu 20% |
| 158.80 | A | 160.91 | 156.63 | 1.89 ± 0.09 | 1.12 | Cu 78% |
| 160.38 | A | 162.96 | 157.91 | 2.23 ± 0.02 | 1.31 | Fe 45%, Na 33% |
| 161.91 | A | 163.44 | 160.42 | 1.34 ± 0.03 | 0.78 | Fe 39%, Na 29%, Cu 23% |
| 162.48 | A | 164.16 | 160.82 | 1.47 ± 0.04 | 0.86 | Cu 64%, Na 26% |
| 163.31 | A | 166.24 | 160.51 | 2.53 ± 0.02 | 1.46 | Cu 35%, Fe 31%, Na 29% |
| 164.39 | A | 166.82 | 161.95 | 2.15 ± 0.07 | 1.23 | Fe 40%, Na 36%, Cu 18% |
| 164.98 | A | 167.20 | 162.79 | 1.94 ± 0.04 | 1.11 | Fe 34%, Cu 31%, Na 30% |
| 166.01 | A | 168.05 | 164.07 | 1.76 ± 0.01 | 1.00 | Cu 39%, Fe 30%, Na 23% |
| 167.88 | A | 171.19 | 164.80 | 2.82 ± 0.03 | 1.59 | Fe 44%, Na 24%, Cu 17% |
| 170.21 | A | 172.99 | 167.58 | 2.39 ± 0.01 | 1.32 | Cu 37%, Fe 29%, Na 25% |
| 171.88 | A | 174.89 | 168.86 | 2.66 ± 0.08 | 1.46 | Cu 59%, Na 30% |
| 172.02 | A | 174.03 | 170.06 | 1.75 ± 0.03 | 0.96 | Fe 51%, Cu 25% |
| 173.73 | A | 175.87 | 171.65 | 1.86 ± 0.03 | 1.01 | Fe 44%, Na 29%, Cu 20% |
| 174.77 | A | 177.17 | 172.47 | 2.08 ± 0.02 | 1.12 | Fe 35%, Na 29%, Cu 29% |
| 176.04 | A | 178.36 | 173.75 | 2.04 ± 0.04 | 1.09 | Cu 54%, Fe 31% |
| 177.94 | A | 181.20 | 174.81 | 2.82 ± 0.03 | 1.50 | Na 46%, Fe 33%, Cu 16% |
| 178.38 | A | 181.50 | 175.37 | 2.70 ± 0.03 | 1.43 | Na 38%, Fe 36%, Cu 20% |
| 178.73 | A | 181.75 | 175.76 | 2.64 ± 0.06 | 1.40 | Na 49%, Fe 41% |
| 181.91 | A | 183.61 | 180.39 | 1.42 ± 0.05 | 0.74 | Fe 33%, Cu 30%, Na 29% |
| 182.39 | A | 185.43 | 179.43 | 2.65 ± 0.04 | 1.37 | Na 52%, Fe 38% |
| 183.64 | A | 186.13 | 181.26 | 2.15 ± 0.02 | 1.10 | Fe 46%, Na 30%, Cu 16% |
| 184.30 | A | 188.27 | 180.37 | 3.49 ± 0.08 | 1.79 | Na 65%, Fe 30% |
| 185.55 | A | 188.70 | 182.44 | 2.76 ± 0.06 | 1.41 | Fe 49%, Na 43% |
| 187.18 | A | 190.50 | 184.07 | 2.84 ± 0.02 | 1.43 | Cu 46%, Fe 27%, Na 20% |
| 190.25 | A | 193.65 | 186.93 | 2.96 ± 0.04 | 1.47 | Na 71%, Fe 17% |
| 190.60 | A | 193.57 | 187.75 | 2.57 ± 0.02 | 1.27 | Na 57%, Cu 20%, Fe 17% |
| 191.37 | A | 194.07 | 188.71 | 2.37 ± 0.05 | 1.17 | Fe 56%, Na 37% |
| 193.15 | A | 196.11 | 190.22 | 2.60 ± 0.06 | 1.27 | Cu 66%, Na 22% |
| 193.98 | A | 197.26 | 190.76 | 2.87 ± 0.06 | 1.40 | Na 38%, Fe 36%, Cu 24% |
| 194.62 | A | 197.34 | 191.92 | 2.39 ± 0.06 | 1.16 | Fe 53%, Na 37% |
| 198.30 | A | 201.53 | 195.19 | 2.80 ± 0.03 | 1.33 | Na 44%, Cu 30%, Fe 22% |
| 199.03 | A | 202.04 | 196.25 | 2.56 ± 0.04 | 1.21 | Na 44%, Cu 32%, Fe 20% |
| 201.05 | A | 204.97 | 197.29 | 3.39 ± 0.03 | 1.59 | Na 58%, Cu 24% |
| 201.72 | A | 204.55 | 199.11 | 2.40 ± 0.04 | 1.12 | Na 51%, Cu 26%, Fe 18% |
| 205.71 | A | 208.94 | 202.59 | 2.80 ± 0.03 | 1.29 | Cu 41%, Na 34%, Fe 18% |
| 207.43 | A | 210.19 | 204.82 | 2.37 ± 0.01 | 1.08 | Cu 57%, Na 27% |
| 209.90 | A | 213.91 | 206.02 | 3.48 ± 0.04 | 1.57 | Cu 60%, Na 26% |
| 216.53 | A | 219.26 | 213.94 | 2.34 ± 0.01 | 1.02 | Cu 56%, Na 25% |
| 218.28 | A | 220.41 | 216.16 | 1.88 ± 0.05 | 0.81 | Cu 99% |
| 219.53 | A | 223.10 | 216.04 | 3.12 ± 0.05 | 1.34 | Cu 50%, Na 37% |
| 224.11 | A | 227.55 | 220.81 | 2.97 ± 0.03 | 1.25 | Na 52%, Cu 28% |
| 227.69 | A | 229.44 | 225.98 | 1.53 ± 0.03 | 0.63 | Cu 100% |
| 229.04 | A | 232.21 | 225.93 | 2.77 ± 0.06 | 1.14 | Cu 43%, Na 42% |
| 231.05 | A | 235.34 | 226.92 | 3.72 ± 0.04 | 1.52 | Na 57%, Cu 25% |
| 235.04 | A | 239.32 | 230.91 | 3.71 ± 0.04 | 1.49 | Na 48%, Cu 27%, Fe 17% |
| 235.71 | A | 239.33 | 232.22 | 3.13 ± 0.04 | 1.26 | Cu 49%, Na 25%, Fe 20% |
| 241.65 | A | 245.09 | 238.53 | 2.89 ± 0.07 | 1.13 | Na 46%, Cu 28%, Fe 20% |
| 241.85 | A | 245.37 | 238.52 | 3.02 ± 0.01 | 1.18 | Cu 55%, Na 34% |
| 245.13 | A | 248.61 | 241.77 | 3.02 ± 0.03 | 1.16 | Na 54%, Cu 30% |
| 251.62 | A | 254.86 | 248.48 | 2.81 ± 0.04 | 1.06 | Na 47%, Cu 35% |
| 254.84 | A | 258.62 | 251.15 | 3.29 ± 0.05 | 1.22 | Na 62%, Cu 21% |
| 259.20 | A | 263.03 | 255.45 | 3.34 ± 0.06 | 1.22 | Na 61%, Fe 26% |
| 261.20 | A | 265.72 | 256.85 | 3.92 ± 0.04 | 1.42 | Na 60%, Fe 21% |
| 263.40 | A | 268.24 | 258.70 | 4.21 ± 0.06 | 1.51 | Na 55%, Fe 21%, Cu 17% |
| 264.62 | A | 269.49 | 259.85 | 4.26 ± 0.07 | 1.52 | Cu 43%, Na 32%, Fe 17% |
| 271.40 | A | 275.77 | 267.11 | 3.82 ± 0.07 | 1.33 | Cu 52%, Na 27% |
| 274.37 | A | 278.76 | 270.08 | 3.83 ± 0.06 | 1.32 | Na 58%, Fe 22% |
| 279.69 | A | 285.21 | 274.36 | 4.79 ± 0.05 | 1.62 | Na 50%, Fe 20%, Cu 18% |
| 286.12 | A | 291.85 | 280.54 | 4.99 ± 0.07 | 1.65 | Na 69%, Fe 16% |
| 294.49 | A | 298.98 | 290.16 | 3.89 ± 0.04 | 1.25 | Na 41%, Fe 38%, O 16% |
| 297.37 | A | 302.23 | 292.61 | 4.25 ± 0.07 | 1.35 | Na 58%, Fe 25% |
| 299.07 | A | 304.05 | 294.23 | 4.33 ± 0.07 | 1.37 | Fe 42%, Na 27%, O 24% |
| 302.92 | A | 308.95 | 297.01 | 5.27 ± 0.10 | 1.64 | Na 58%, Fe 21% |
| 306.04 | A | 311.15 | 301.02 | 4.47 ± 0.09 | 1.38 | O 40%, Fe 33%, Na 26%; stretches Fe–O |
| 306.51 | A | 312.39 | 300.70 | 5.16 ± 0.11 | 1.59 | O 82%, Fe 15%; stretches Fe–O |
| 310.97 | A | 316.54 | 305.50 | 4.87 ± 0.09 | 1.48 | Fe 44%, Na 30%, O 22% |
| 315.22 | A | 321.25 | 309.31 | 5.27 ± 0.09 | 1.58 | O 38%, Fe 33%, Na 25%; stretches Fe–O |
| 321.90 | A | 327.52 | 316.35 | 4.93 ± 0.11 | 1.45 | Na 61%, O 18% |
| 326.56 | A | 330.22 | 322.71 | 3.31 ± 0.18 | 0.96 | O 78%; stretches Fe–O |
| 328.58 | A | 332.71 | 324.40 | 3.66 ± 0.13 | 1.05 | O 77%, Fe 18%; stretches Fe–O |
| 332.77 | A | 336.80 | 328.77 | 3.54 ± 0.08 | 1.01 | O 68%, Fe 21%; stretches Fe–O |
| 334.72 | A | 340.49 | 328.94 | 5.10 ± 0.15 | 1.44 | O 76%, Fe 21%; stretches Fe–O |
| 337.40 | A | 340.87 | 333.96 | 3.05 ± 0.08 | 0.85 | Fe 52%, O 38% |
| 338.78 | A | 342.50 | 334.97 | 3.32 ± 0.13 | 0.93 | O 80%; stretches Fe–O |
| 339.76 | A | 344.87 | 334.63 | 4.52 ± 0.14 | 1.26 | O 84%; stretches Fe–O |
| 340.43 | A | 346.20 | 334.69 | 5.08 ± 0.13 | 1.41 | O 81%, Fe 16%; stretches Fe–O |
| 344.01 | A | 349.58 | 338.48 | 4.90 ± 0.12 | 1.34 | O 88%; stretches Fe–O |
| 345.68 | A | 351.16 | 340.30 | 4.79 ± 0.09 | 1.31 | O 44%, Fe 41% |
| 346.39 | A | 350.58 | 342.19 | 3.71 ± 0.11 | 1.01 | O 89%; stretches Fe–O |
| 353.09 | A | 357.97 | 348.20 | 4.31 ± 0.12 | 1.15 | O 91%; stretches Fe–O |
| 353.87 | A | 358.69 | 349.12 | 4.22 ± 0.09 | 1.13 | O 89%; stretches Fe–O |
| 354.20 | A | 359.42 | 348.99 | 4.60 ± 0.13 | 1.23 | O 89%; stretches Fe–O |
| 356.05 | A | 360.07 | 352.12 | 3.51 ± 0.06 | 0.93 | O 87%; stretches Fe–O |
| 360.23 | A | 365.43 | 354.90 | 4.65 ± 0.19 | 1.22 | O 85%; stretches Fe–O |
| 363.30 | A | 368.43 | 358.26 | 4.49 ± 0.09 | 1.17 | O 77%, Fe 19%; stretches Fe–O |
| 366.35 | A | 371.45 | 361.31 | 4.47 ± 0.10 | 1.15 | O 97%; stretches Fe–O |
| 368.41 | A | 374.14 | 362.71 | 5.05 ± 0.13 | 1.29 | O 93%; stretches Fe–O |
| 371.92 | A | 378.23 | 365.73 | 5.52 ± 0.10 | 1.40 | O 85%; stretches Fe–O |
| 374.37 | A | 380.60 | 368.24 | 5.46 ± 0.11 | 1.38 | O 91%; stretches Fe–O |
| 377.23 | A | 382.22 | 372.30 | 4.38 ± 0.09 | 1.10 | O 92%; stretches Fe–O |
| 379.49 | A | 384.66 | 374.37 | 4.54 ± 0.11 | 1.13 | O 91%; stretches Fe–O |
| 382.21 | A | 387.37 | 377.09 | 4.53 ± 0.11 | 1.12 | O 92%; stretches Fe–O |
| 383.82 | A | 389.28 | 378.41 | 4.80 ± 0.11 | 1.18 | O 88%; stretches Fe–O |
| 385.09 | A | 390.78 | 379.50 | 4.98 ± 0.09 | 1.22 | O 86%; stretches Fe–O |
| 387.04 | A | 392.89 | 381.31 | 5.11 ± 0.09 | 1.25 | O 86%; stretches Fe–O |
| 388.02 | A | 393.75 | 382.42 | 5.00 ± 0.08 | 1.22 | O 82%, Fe 16%; stretches Fe–O |
| 392.39 | A | 397.95 | 386.88 | 4.89 ± 0.11 | 1.18 | O 92%; stretches Fe–O |
| 393.63 | A | 398.86 | 388.47 | 4.58 ± 0.10 | 1.10 | O 91%; stretches Fe–O |
| 397.56 | A | 402.93 | 392.27 | 4.71 ± 0.10 | 1.12 | O 84%; stretches Fe–O |
| 400.94 | A | 406.09 | 395.79 | 4.54 ± 0.12 | 1.07 | O 95%; stretches Fe–O |
| 402.97 | A | 407.88 | 398.09 | 4.32 ± 0.11 | 1.01 | O 91%; stretches Fe–O |
| 407.07 | A | 412.94 | 401.26 | 5.15 ± 0.11 | 1.20 | O 84%; stretches Fe–O |
| 408.81 | A | 415.07 | 402.61 | 5.50 ± 0.13 | 1.27 | O 90%; stretches Fe–O |
| 411.18 | A | 417.15 | 405.33 | 5.22 ± 0.10 | 1.20 | O 83%; stretches Fe–O |
| 418.83 | A | 424.21 | 413.52 | 4.72 ± 0.10 | 1.06 | O 75%, Fe 22%; stretches Fe–O |
| 428.96 | A | 435.17 | 422.74 | 5.49 ± 0.16 | 1.21 | O 93%; stretches Fe–O |
| 430.78 | A | 436.97 | 424.66 | 5.43 ± 0.13 | 1.19 | O 83%; stretches Fe–O |
| 438.02 | A | 443.74 | 432.98 | 4.75 ± 0.18 | 1.02 | O 80%, Fe 19%; stretches Fe–O |
| 446.48 | A | 451.88 | 441.16 | 4.73 ± 0.10 | 1.00 | O 84%; stretches Fe–O |
| 448.60 | A | 452.97 | 444.25 | 3.85 ± 0.10 | 0.81 | O 80%, Fe 19%; stretches Fe–O |
| 451.16 | A | 457.59 | 444.91 | 5.60 ± 0.08 | 1.17 | O 75%, Fe 24%; stretches Fe–O |
| 452.92 | A | 457.99 | 448.06 | 4.38 ± 0.03 | 0.91 | O 83%, Fe 15%; stretches Fe–O |
| 456.76 | A | 462.40 | 451.28 | 4.91 ± 0.07 | 1.01 | O 85%; stretches Fe–O |
| 461.00 | A | 466.88 | 455.28 | 5.12 ± 0.07 | 1.05 | O 80%, Fe 19%; stretches Fe–O |
| 462.90 | A | 468.88 | 456.97 | 5.25 ± 0.13 | 1.07 | O 87%; stretches Fe–O |
| 465.64 | A | 470.02 | 461.31 | 3.85 ± 0.09 | 0.78 | O 90%; stretches Fe–O |
| 470.90 | A | 476.67 | 465.30 | 5.02 ± 0.07 | 1.01 | O 91%; stretches Fe–O |
| 475.06 | A | 480.45 | 469.88 | 4.67 ± 0.04 | 0.93 | O 84%; stretches Fe–O |
| 483.71 | A | 488.75 | 478.76 | 4.41 ± 0.09 | 0.86 | O 81%, Fe 18%; stretches Fe–O |
| 484.87 | A | 491.07 | 478.75 | 5.44 ± 0.11 | 1.06 | O 85%; stretches Fe–O |
| 486.28 | A | 492.51 | 480.16 | 5.45 ± 0.11 | 1.06 | O 82%, Fe 17%; stretches Fe–O |
| 492.53 | A | 498.30 | 486.90 | 5.03 ± 0.08 | 0.96 | O 87%; stretches Fe–O |
| 498.33 | A | 503.93 | 492.82 | 4.90 ± 0.10 | 0.93 | O 90%; stretches Fe–O |
| 509.88 | A | 514.84 | 504.92 | 4.38 ± 0.12 | 0.81 | O 87%; stretches Fe–O |
| 524.82 | A | 529.93 | 519.76 | 4.49 ± 0.10 | 0.81 | O 92%; stretches Fe–O |
| 533.85 | A | 539.15 | 528.61 | 4.65 ± 0.11 | 0.82 | O 89%; stretches Fe–O |
| 543.56 | A | 548.74 | 538.44 | 4.54 ± 0.10 | 0.79 | O 90%; stretches Fe–O |
| 552.53 | A | 558.25 | 546.89 | 5.01 ± 0.10 | 0.86 | O 89%; stretches Fe–O |
| 560.64 | A | 565.98 | 555.34 | 4.70 ± 0.11 | 0.79 | O 91%; stretches Fe–O |
| 563.47 | A | 569.35 | 557.69 | 5.14 ± 0.10 | 0.86 | O 92%; stretches Fe–O |
| 566.13 | A | 571.62 | 560.67 | 4.83 ± 0.12 | 0.81 | O 91%; stretches Fe–O |
| 571.53 | A | 577.77 | 565.38 | 5.47 ± 0.11 | 0.90 | O 88%; stretches Fe–O |
| 575.56 | A | 581.66 | 569.52 | 5.36 ± 0.12 | 0.88 | O 85%; stretches Fe–O |
| 580.56 | A | 585.41 | 575.77 | 4.25 ± 0.10 | 0.69 | O 82%, Fe 16%; stretches Fe–O |
| 589.74 | A | 597.31 | 582.20 | 6.67 ± 0.18 | 1.07 | O 94%; stretches Fe–O and Cu–O |
| 594.85 | A | 602.85 | 586.87 | 7.05 ± 0.18 | 1.12 | O 91%; stretches Fe–O and Cu–O |
| 595.83 | A | 602.25 | 589.46 | 5.65 ± 0.14 | 0.89 | O 92%; stretches Fe–O and Cu–O |
| 603.95 | A | 612.66 | 595.21 | 7.70 ± 0.23 | 1.20 | O 87%; stretches Fe–O and Cu–O |
| 616.78 | A | 622.22 | 611.36 | 4.79 ± 0.12 | 0.73 | O 92%; stretches Fe–O and Cu–O |
| 637.54 | A | 643.30 | 631.82 | 5.07 ± 0.12 | 0.75 | O 91%; stretches Cu–O and Fe–O |

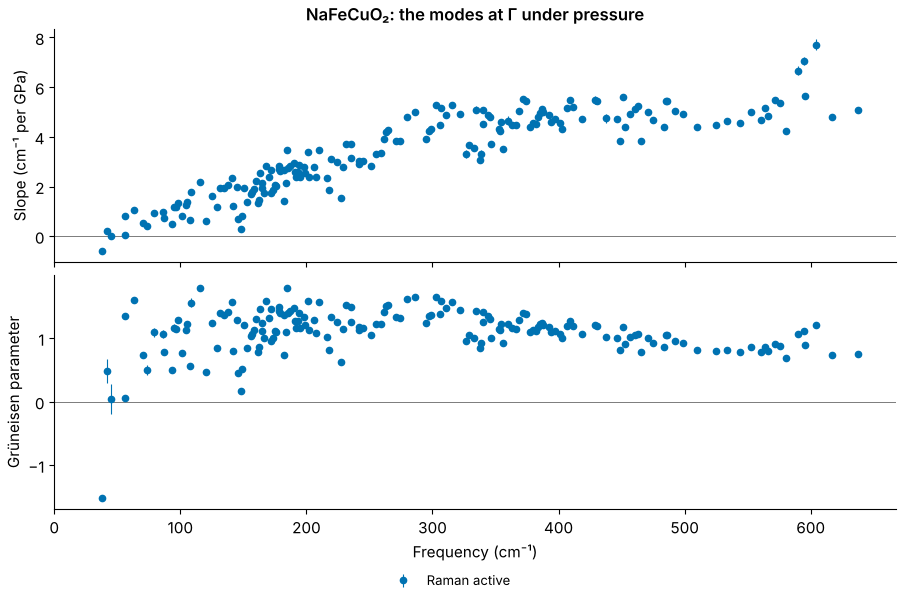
The slope with pressure (top) and the Grüneisen parameter (bottom) of each mode at Γ of polymorph S1 of NaFeCuO2. An error bar is half the difference between the slopes from squeezing and from stretching.

The error bars are numerical, and rounded up. They leave out the functional's own error, which is usually the larger, and all effects of temperature.

```
Our DFT code, r²SCAN+rVV10+U with spin, the stress and forces of a strained cell: 60 atoms (P1 at rest), 13×3×3 k-points, 500 eV, 146 s (median of 12 runs) on one NVIDIA H100 GPU
Our DFT code, r²SCAN+rVV10+U with spin, the forces in the squeezed cell: 60 atoms (P1 at rest), 12×3×3 k-points, 500 eV, 28 s (median of 361 runs) on one NVIDIA H100 GPU
Our DFT code, r²SCAN+rVV10+U with spin, the forces in the stretched cell: 60 atoms (P1 at rest), 12×3×3 k-points, 500 eV, 26 s (median of 361 runs) on one NVIDIA H100 GPU
```

